# Simulated properties of Y2Si3Se3F30, polymorph F2 (part 1 of 2)

The nominal charges in Y2Si3Se3F30 are Y +3, Si +4, Se +4 and F -1. A structure search gave the polymorphs and their orderings their names. “The learned potential” is the interatomic potential of that search. PET-MAD and PET-OMat are open learned potentials, and are named wherever they're used. Our DFT code, like VASP, is a plane-wave DFT code. These logs supplement a report on the compound, whose other calculations supply the inputs that aren't derived here.

F2-1, one ordering of polymorph F2, as relaxed in r²SCAN+rVV10 with no U, in fractional coordinates:
P1; a 6.129, b 7.628, c 12.024, α 75.9, β 86.6, γ 80.4
Y 0.471 0.032 0.446
Y 0.072 0.449 0.340
Si 0.593 0.500 0.481
Si 0.953 0.984 0.306
Si 0.109 0.761 0.697
Se 0.983 0.806 0.047
Se 0.538 0.443 0.128
Se 0.546 0.150 0.740
F 0.299 0.601 0.199
F 0.682 0.012 0.275
F 0.718 0.320 0.046
F 0.677 0.519 0.342
F 0.215 0.806 0.574
F 0.326 0.533 0.442
F 0.715 0.893 0.065
F 0.866 0.469 0.510
F 0.269 0.208 0.723
F 0.934 0.696 0.943
F 0.029 0.000 0.169
F 0.954 0.617 0.704
F 0.514 0.978 0.636
F 0.970 0.754 0.328
F 0.293 0.689 0.788
F 0.534 0.955 0.844
F 0.323 0.364 0.082
F 0.168 0.201 0.481
F 0.510 0.631 0.015
F 0.535 0.271 0.845
F 0.220 0.951 0.345
F 0.610 0.269 0.494
F 0.578 0.728 0.466
F 0.938 0.217 0.285
F 0.384 0.273 0.301
F 0.864 0.973 0.444
F 0.899 0.578 0.155
F 0.012 0.000 0.938
F 0.521 0.468 0.619
F 0.970 0.944 0.717
Y has 8 or 9 F at 2.16–2.43 Å; Si has 4 or 6 F at 1.55–1.72 Å; Se has 3 or 4 F at 1.69–2.02 Å (uncounted ones from 2.05).
By those neighbours, the Y polyhedra share edges with one another and form isolated groups; no two Si share an anion; no two Se share an anion. All the bonds between cations and anions together form isolated groups and sheets.

A calculation below may use another cell or other axes, or relax the structure again.

## Charges and bonding of Y2Si3Se3F30 in polymorph F2

Values are for ordering F2-1 (P1) alone. It stands for 100% of this polymorph's weight at 300 K, which includes any orderings that have no DFT of their own.

Bader's analysis divides space at the surfaces across which the electron density has no gradient, so that each nucleus has a basin. The basins were found in the density of all electrons, rebuilt from the projector-augmented waves, with the weights of Yu and Trinkle in critic2. The smooth valence density was then added up in them, since a grid can't resolve the cusps at the nuclei.

The cell has 38 atoms, and these vectors in Å, which fix the axes x, y and z and all fractional coordinates: a₁ = (6.1291, -0.0163, -0.0068); a₂ = (1.2977, 7.5170, 0.0023); a₃ = (0.7248, 2.8374, 11.6618). The density is that of r²SCAN+rVV10 in VASP at 600 eV, on a 4×3×2 mesh of k-points, and is tabulated on a grid of 108×128×216 points.

```
       N       E                     dE             d eps       ncg     rms          rms(c)
DAV:   1    -0.307426748169E+03   -0.30743E+03   -0.63647E+00  6464   0.181E+01    0.437E+00
DAV:   2    -0.307316965488E+03    0.10978E+00   -0.80335E-01  6992   0.646E+00    0.314E+00
DAV:   3    -0.307306160223E+03    0.10805E-01   -0.10197E-01  6792   0.163E+00    0.141E+00
DAV:   4    -0.307304308827E+03    0.18514E-02   -0.20308E-02  6952   0.110E+00    0.529E-01
DAV:   5    -0.307301824778E+03    0.24840E-02   -0.46333E-03  7216   0.517E-01    0.148E-01
DAV:   6    -0.307301648311E+03    0.17647E-03   -0.24693E-03  7312   0.286E-01    0.122E-01
DAV:   7    -0.307301446086E+03    0.20223E-03   -0.36663E-04  8184   0.208E-01    0.322E-02
DAV:   8    -0.307301441111E+03    0.49747E-05   -0.33998E-04  6872   0.112E-01    0.325E-02
DAV:   9    -0.307301426808E+03    0.14303E-04   -0.31739E-05  4128   0.544E-02    0.234E-02
DAV:  10    -0.307301436537E+03   -0.97285E-05   -0.41060E-05  4464   0.404E-02
   1 F= -.30730144E+03 E0= -.30730144E+03  d E =-.491169E-47
```

This is critic2's table, with the atoms in order of atomic number. Volumes are in bohr³, each of 0.14818 Å³. The last column has the valence electrons in each basin, and the columns cp, ncp and mult, which label the sites, aren't used. Nor are Pop and Lap, the sums of the whole density and its Laplacian, which the cusps spoil.

```
* Integrated atomic properties
# Integrable properties 1 to 4
# Id   cp   ncp   Name  Z   mult     Volume            Pop             Lap          electrons
  1    1    1      F    9   --   9.55392127E+01  9.76835538E+00  1.06939652E-02  7.71131429E+00
  2    2    2      F    9   --   9.83484477E+01  9.81122002E+00  4.83805192E-01  7.83860144E+00
  3    3    3      F    9   --   1.29083000E+02  9.60461941E+00 -3.03094965E-02  7.59107642E+00
  4    4    4      F    9   --   8.64705349E+01  9.84618581E+00 -3.86085342E-01  7.84287181E+00
  5    5    5      F    9   --   9.35237172E+01  9.87007488E+00 -6.94172357E-02  7.83497085E+00
  6    6    6      F    9   --   8.96453864E+01  9.84258735E+00  5.45499307E-01  7.84055458E+00
  7    7    7      F    9   --   1.14634534E+02  9.57406842E+00  7.84720538E-02  7.55493419E+00
  8    8    8      F    9   --   1.01884054E+02  9.82572667E+00  3.50501416E-01  7.83436570E+00
  9    9    9      F    9   --   1.22609656E+02  9.57406994E+00  1.73247587E+00  7.55646225E+00
  10   10   10     F    9   --   1.12015559E+02  9.65917732E+00  3.27811462E-01  7.58749637E+00
  11   11   11     F    9   --   1.11562119E+02  9.83216506E+00 -4.85446006E-01  7.81403041E+00
  12   12   12     F    9   --   1.58116114E+02  9.96051483E+00  3.01206423E-01  7.81783746E+00
  13   13   13     F    9   --   9.96548707E+01  9.68765284E+00  3.14665281E-01  7.72065636E+00
  14   14   14     F    9   --   8.26939822E+01  9.81702659E+00  1.15555735E+00  7.83823779E+00
  15   15   15     F    9   --   1.29922560E+02  9.81774712E+00 -7.95184080E-02  7.81986561E+00
  16   16   16     F    9   --   1.08252794E+02  9.54683979E+00 -7.99952345E-01  7.56463791E+00
  17   17   17     F    9   --   1.32580226E+02  9.57207047E+00 -1.48792500E-02  7.57774137E+00
  18   18   18     F    9   --   9.74524531E+01  9.81680115E+00 -4.37606286E-02  7.77878269E+00
  19   19   19     F    9   --   1.05905864E+02  9.66056120E+00 -1.41784123E-01  7.57818307E+00
  20   20   20     F    9   --   1.43348832E+02  9.56469286E+00  1.54468187E+00  7.58782932E+00
  21   21   21     F    9   --   9.34589021E+01  9.82616002E+00  5.43308947E-01  7.83742734E+00
  22   22   22     F    9   --   8.43060144E+01  9.83627739E+00  9.45508593E-01  7.84668326E+00
  23   23   23     F    9   --   8.71007437E+01  9.83030945E+00  6.76507308E-01  7.83447664E+00
  24   24   24     F    9   --   8.77909449E+01  9.82044347E+00  1.56798633E+00  7.84222010E+00
  25   25   25     F    9   --   8.16824926E+01  9.77655505E+00  9.75858559E-02  7.77297288E+00
  26   26   26     F    9   --   9.01260449E+01  9.82656964E+00 -1.26897952E+00  7.84133083E+00
  27   27   27     F    9   --   8.85941975E+01  9.71011059E+00  5.84489980E-02  7.70243659E+00
  28   28   28     F    9   --   1.36844709E+02  9.59920211E+00  2.99141894E-01  7.59721647E+00
  29   29   29     F    9   --   1.03005900E+02  9.87607230E+00 -7.24512314E-02  7.82246973E+00
  30   30   30     F    9   --   1.12492450E+02  9.85549302E+00  6.68667238E-01  7.83048483E+00
  31   31   31     Si   14  --   1.58342498E+01  1.15107831E+01 -2.17301975E+00  6.48379768E-01
  32   32   32     Si   14  --   1.58916038E+01  1.15909190E+01 -2.27825672E+00  6.48123392E-01
  33   33   33     Si   14  --   1.88471220E+01  1.05010190E+01 -1.94023530E-01  6.94734567E-01
  34   34   34     Se   34  --   8.09110514E+01  3.65999651E+01 -7.70785400E-01  3.55929694E+00
  35   35   35     Se   34  --   7.40852839E+01  3.06083862E+01 -5.34145126E-01  3.56158191E+00
  36   36   36     Se   34  --   8.70888325E+01  3.59792069E+01 -2.54343552E+00  3.55250340E+00
  37   37   37     Y    39  --   7.77712234E+01  3.59034691E+01  4.82566227E-01  8.56181858E+00
  38   38   38     Y    39  --   7.82168349E+01  3.50744050E+01 -2.98841955E-01  8.55539163E+00
------------------------------------------------------------------------------------------------
  Sum                            3.62729252E+03  5.00377504E+02 -1.94477767E-12  2.61999999E+02
```

critic2 took 10.5 s, reading the grids included, with 16 threads (AMD EPYC).

The basins hold 262.000 of the cell's 262 valence electrons, and fill 537.51 of its 537.51 Å³. An atom's charge is the valence count that the calculation gives it, less the electrons N in its basin. Its radius is that of a sphere of the basin's volume.

| Site | Atoms | Fractional position | Valence | N | Charge (e) | Volume (Å³) | Radius (Å) |
| --- | --- | --- | --- | --- | --- | --- | --- |
| Y1 | 1 | 0.471 0.032 0.446 | 11 | 8.562 | +2.438 | 11.52 | 1.40 |
| Y2 | 1 | 0.072 0.449 0.340 | 11 | 8.555 | +2.445 | 11.59 | 1.40 |
| Si1 | 1 | 0.593 0.500 0.481 | 4 | 0.648 | +3.352 | 2.35 | 0.82 |
| Si2 | 1 | 0.953 0.984 0.306 | 4 | 0.648 | +3.352 | 2.35 | 0.83 |
| Si3 | 1 | 0.109 0.761 0.697 | 4 | 0.695 | +3.305 | 2.79 | 0.87 |
| Se1 | 1 | 0.983 0.806 0.047 | 6 | 3.559 | +2.441 | 11.99 | 1.42 |
| Se2 | 1 | 0.538 0.443 0.128 | 6 | 3.562 | +2.438 | 10.98 | 1.38 |
| Se3 | 1 | 0.546 0.150 0.740 | 6 | 3.553 | +2.447 | 12.91 | 1.46 |
| F1 | 1 | 0.299 0.601 0.199 | 7 | 7.711 | -0.711 | 14.16 | 1.50 |
| F2 | 1 | 0.682 0.012 0.275 | 7 | 7.839 | -0.839 | 14.57 | 1.52 |
| F3 | 1 | 0.718 0.320 0.046 | 7 | 7.591 | -0.591 | 19.13 | 1.66 |
| F4 | 1 | 0.677 0.519 0.342 | 7 | 7.843 | -0.843 | 12.81 | 1.45 |
| F5 | 1 | 0.215 0.806 0.574 | 7 | 7.835 | -0.835 | 13.86 | 1.49 |
| F6 | 1 | 0.326 0.533 0.442 | 7 | 7.841 | -0.841 | 13.28 | 1.47 |
| F7 | 1 | 0.715 0.893 0.065 | 7 | 7.555 | -0.555 | 16.99 | 1.59 |
| F8 | 1 | 0.866 0.469 0.510 | 7 | 7.834 | -0.834 | 15.10 | 1.53 |
| F9 | 1 | 0.269 0.208 0.723 | 7 | 7.556 | -0.556 | 18.17 | 1.63 |
| F10 | 1 | 0.934 0.696 0.943 | 7 | 7.588 | -0.588 | 16.60 | 1.58 |
| F11 | 1 | 0.029 0.000 0.169 | 7 | 7.814 | -0.814 | 16.53 | 1.58 |
| F12 | 1 | 0.954 0.617 0.704 | 7 | 7.818 | -0.818 | 23.43 | 1.78 |
| F13 | 1 | 0.514 0.978 0.636 | 7 | 7.721 | -0.721 | 14.77 | 1.52 |
| F14 | 1 | 0.970 0.754 0.328 | 7 | 7.838 | -0.838 | 12.25 | 1.43 |
| F15 | 1 | 0.293 0.689 0.788 | 7 | 7.820 | -0.820 | 19.25 | 1.66 |
| F16 | 1 | 0.534 0.955 0.844 | 7 | 7.565 | -0.565 | 16.04 | 1.56 |
| F17 | 1 | 0.323 0.364 0.082 | 7 | 7.578 | -0.578 | 19.65 | 1.67 |
| F18 | 1 | 0.168 0.201 0.481 | 7 | 7.779 | -0.779 | 14.44 | 1.51 |
| F19 | 1 | 0.510 0.631 0.015 | 7 | 7.578 | -0.578 | 15.69 | 1.55 |
| F20 | 1 | 0.535 0.271 0.845 | 7 | 7.588 | -0.588 | 21.24 | 1.72 |
| F21 | 1 | 0.220 0.951 0.345 | 7 | 7.837 | -0.837 | 13.85 | 1.49 |
| F22 | 1 | 0.610 0.269 0.494 | 7 | 7.847 | -0.847 | 12.49 | 1.44 |
| F23 | 1 | 0.578 0.728 0.466 | 7 | 7.835 | -0.835 | 12.91 | 1.46 |
| F24 | 1 | 0.938 0.217 0.285 | 7 | 7.842 | -0.842 | 13.01 | 1.46 |
| F25 | 1 | 0.384 0.273 0.301 | 7 | 7.773 | -0.773 | 12.10 | 1.42 |
| F26 | 1 | 0.864 0.973 0.444 | 7 | 7.841 | -0.841 | 13.36 | 1.47 |
| F27 | 1 | 0.899 0.578 0.155 | 7 | 7.702 | -0.702 | 13.13 | 1.46 |
| F28 | 1 | 0.012 0.000 0.938 | 7 | 7.597 | -0.597 | 20.28 | 1.69 |
| F29 | 1 | 0.521 0.468 0.619 | 7 | 7.822 | -0.822 | 15.26 | 1.54 |
| F30 | 1 | 0.970 0.944 0.717 | 7 | 7.830 | -0.830 | 16.67 | 1.58 |

For an error bar the charges were found again in r²SCAN with lighter settings: 500 eV, a 2×2×1 mesh, a grid of 90×108×180 points and no rVV10.

```
* Integrated atomic properties
# Integrable properties 1 to 4
# Id   cp   ncp   Name  Z   mult     Volume            Pop             Lap          electrons
  1    1    1      F    9   --   9.52267300E+01  9.80670798E+00 -1.68249926E-02  7.71254996E+00
  2    2    2      F    9   --   9.82701451E+01  9.76670984E+00  3.15392043E-01  7.83822949E+00
  3    3    3      F    9   --   1.29099000E+02  9.52129841E+00 -3.69861104E-01  7.59110154E+00
  4    4    4      F    9   --   8.62021116E+01  9.90482958E+00 -6.12536499E-01  7.84210411E+00
  5    5    5      F    9   --   9.36394580E+01  9.81968676E+00 -5.11496588E-02  7.83340599E+00
  6    6    6      F    9   --   8.99512957E+01  9.77462103E+00  2.49431582E-01  7.84098369E+00
  7    7    7      F    9   --   1.14038612E+02  9.50288453E+00 -9.79207029E-02  7.55401869E+00
  8    8    8      F    9   --   1.01240819E+02  9.87358954E+00 -1.31199961E-01  7.83367288E+00
  9    9    9      F    9   --   1.22645211E+02  9.52803379E+00  4.57293092E-01  7.55510399E+00
  10   10   10     F    9   --   1.10734193E+02  9.71610931E+00  1.85093747E-01  7.58671765E+00
  11   11   11     F    9   --   1.12664694E+02  9.78043581E+00  3.36057370E-01  7.81410197E+00
  12   12   12     F    9   --   1.56220794E+02  9.79748034E+00  4.64446102E-01  7.81582709E+00
  13   13   13     F    9   --   9.93925260E+01  9.65949381E+00  6.44254693E-01  7.72193452E+00
  14   14   14     F    9   --   8.29020199E+01  9.80984708E+00  8.45789450E-02  7.83927312E+00
  15   15   15     F    9   --   1.29911561E+02  9.77499756E+00 -2.45618792E-01  7.81816968E+00
  16   16   16     F    9   --   1.08472360E+02  9.76416829E+00  2.42546777E-01  7.56473578E+00
  17   17   17     F    9   --   1.31524490E+02  9.63356282E+00  1.41480321E-02  7.57687652E+00
  18   18   18     F    9   --   9.74217764E+01  9.75760582E+00 -7.52333925E-02  7.77970375E+00
  19   19   19     F    9   --   1.05900527E+02  9.61360890E+00  1.18790562E-01  7.57805419E+00
  20   20   20     F    9   --   1.43299442E+02  9.66411606E+00 -1.76906103E+00  7.58787048E+00
  21   21   21     F    9   --   9.38885180E+01  9.87945266E+00  5.69041405E-01  7.83771381E+00
  22   22   22     F    9   --   8.43355086E+01  1.01307494E+01  4.54929983E-01  7.84721000E+00
  23   23   23     F    9   --   8.77047640E+01  9.84758759E+00  6.05774148E-01  7.83593746E+00
  24   24   24     F    9   --   8.79004750E+01  9.77103428E+00  8.77357625E-01  7.84313846E+00
  25   25   25     F    9   --   8.16749465E+01  9.70609441E+00  7.52472523E-02  7.77431806E+00
  26   26   26     F    9   --   9.00102042E+01  9.94299708E+00 -3.03938625E-01  7.84111381E+00
  27   27   27     F    9   --   8.84523835E+01  9.70262721E+00  9.16184248E-02  7.70329831E+00
  28   28   28     F    9   --   1.36158016E+02  9.81245448E+00 -2.27451733E-01  7.59759633E+00
  29   29   29     F    9   --   1.03130205E+02  9.77862127E+00  1.94014734E-01  7.82235328E+00
  30   30   30     F    9   --   1.11802413E+02  9.93298799E+00 -8.36558033E-03  7.82879203E+00
  31   31   31     Si   14  --   1.58199743E+01  1.04388215E+01 -1.71228155E+00  6.48595882E-01
  32   32   32     Si   14  --   1.58760958E+01  1.07991366E+01 -1.96055568E+00  6.48280092E-01
  33   33   33     Si   14  --   1.89479539E+01  1.05283386E+01 -2.68141331E-01  6.99620682E-01
  34   34   34     Se   34  --   8.09312158E+01  3.01036957E+01 -2.04965807E-01  3.55863574E+00
  35   35   35     Se   34  --   7.40696520E+01  3.11890143E+01  2.27292635E-01  3.56126321E+00
  36   36   36     Se   34  --   8.66602657E+01  3.34205165E+01  1.37600955E+00  3.55287734E+00
  37   37   37     Y    39  --   7.79301880E+01  3.49423329E+01  2.17960438E-01  8.55986327E+00
  38   38   38     Y    39  --   7.83556184E+01  3.49358626E+01  3.33147469E-01  8.55349714E+00
  39    --   --    ??   --  --   4.31924149E-01  2.90035230E-04 -1.13223433E-01  2.89761735E-04
  40    --   --    ??   --  --   1.50165837E+00  6.15480772E-04 -3.19702097E-02  6.14326416E-04
  41    --   --    ??   --  --   3.96075597E-01  1.99946848E-04 -1.64482878E-02  1.99535955E-04
  42    --   --    ??   --  --   9.65919922E-01  1.46304208E-04  9.37687682E-02  1.43786720E-04
  43    --   --    ??   --  --   1.59077555E+00  2.22824979E-04 -1.14470037E-02  2.18868195E-04
------------------------------------------------------------------------------------------------
  Sum                            3.62729252E+03  4.89333587E+02  5.85868853E-12  2.62000006E+02
```

critic2 took 4.1 s, reading the grids included, with 16 threads (Intel(R) Xeon(R) Processor).

Then they were found with those settings in the hybrid HSE06.

```
       N       E                     dE             d eps       ncg     rms          rms(c)
DAV:   1    -0.254649658392E+03   -0.25465E+03   -0.27511E+00  1545   0.941E+00    0.335E+00
DAV:   2    -0.254675317048E+03   -0.25659E-01   -0.18602E-01  1680   0.199E+00    0.243E+00
DAV:   3    -0.254666785428E+03    0.85316E-02   -0.13951E-02  1860   0.599E-01    0.181E+00
DAV:   4    -0.254662684076E+03    0.41014E-02   -0.46291E-03  1350   0.330E-01    0.134E+00
DAV:   5    -0.254660973788E+03    0.17103E-02   -0.25613E-03  1305   0.223E-01    0.101E+00
DAV:   6    -0.254660209509E+03    0.76428E-03   -0.82868E-04   870   0.181E-01    0.763E-01
DAV:   7    -0.254659864288E+03    0.34522E-03   -0.71567E-04   780   0.152E-01    0.578E-01
DAV:   8    -0.254659721802E+03    0.14249E-03   -0.56533E-04   780   0.154E-01    0.439E-01
DAV:   9    -0.254659675036E+03    0.46766E-04   -0.45548E-04   780   0.128E-01    0.338E-01
DAV:  10    -0.254659665915E+03    0.91208E-05   -0.30307E-04   780   0.113E-01    0.259E-01
DAV:  11    -0.254659669448E+03   -0.35327E-05   -0.21315E-04   780   0.853E-02    0.202E-01
DAV:  12    -0.254659675575E+03   -0.61277E-05   -0.14360E-04   780   0.794E-02    0.156E-01
DAV:  13    -0.254659681380E+03   -0.58048E-05   -0.10136E-04   780   0.580E-02    0.121E-01
DAV:  14    -0.254659685711E+03   -0.43309E-05   -0.68752E-05   780   0.536E-02
   1 F= -.25465969E+03 E0= -.25465969E+03  d E =-.791157E-39
```

```
* Integrated atomic properties
# Integrable properties 1 to 4
# Id   cp   ncp   Name  Z   mult     Volume            Pop             Lap          electrons
  1    1    1      F    9   --   9.55984539E+01  9.82481603E+00 -1.16841805E-02  7.73059072E+00
  2    2    2      F    9   --   9.83793435E+01  9.76794030E+00  2.94754835E-01  7.83929874E+00
  3    3    3      F    9   --   1.29339952E+02  9.53397996E+00 -2.87353009E-01  7.60377566E+00
  4    4    4      F    9   --   8.62047987E+01  9.90615484E+00 -5.99795618E-01  7.84327792E+00
  5    5    5      F    9   --   9.35355523E+01  9.81706555E+00 -5.81464951E-02  7.83067187E+00
  6    6    6      F    9   --   8.99001345E+01  9.77521458E+00  2.55769209E-01  7.84128006E+00
  7    7    7      F    9   --   1.14491363E+02  9.51117481E+00 -9.70253685E-02  7.56243403E+00
  8    8    8      F    9   --   1.01224214E+02  9.87460768E+00 -1.42035642E-01  7.83438775E+00
  9    9    9      F    9   --   1.22953778E+02  9.53673995E+00  3.02919182E-01  7.56375359E+00
  10   10   10     F    9   --   1.10939579E+02  9.72521150E+00  2.19788966E-01  7.59604311E+00
  11   11   11     F    9   --   1.12702163E+02  9.78557825E+00  2.92056559E-01  7.81913063E+00
  12   12   12     F    9   --   1.56464420E+02  9.79531405E+00  4.38931003E-01  7.81363971E+00
  13   13   13     F    9   --   9.96328309E+01  9.67603767E+00  9.32104067E-01  7.73829298E+00
  14   14   14     F    9   --   8.28493065E+01  9.81055368E+00  1.06679213E-01  7.83976260E+00
  15   15   15     F    9   --   1.29868138E+02  9.77239220E+00 -2.48539369E-01  7.81572921E+00
  16   16   16     F    9   --   1.08521039E+02  9.77266915E+00  1.75186217E-01  7.57344407E+00
  17   17   17     F    9   --   1.31944014E+02  9.64175467E+00  4.13754766E-03  7.58523282E+00
  18   18   18     F    9   --   9.76082098E+01  9.76988698E+00 -7.44089873E-02  7.79167548E+00
  19   19   19     F    9   --   1.05954967E+02  9.62253447E+00  8.73603237E-02  7.58717927E+00
  20   20   20     F    9   --   1.43460777E+02  9.67582161E+00 -1.98068299E+00  7.59962064E+00
  21   21   21     F    9   --   9.38216226E+01  9.88007246E+00  5.61118150E-01  7.83808474E+00
  22   22   22     F    9   --   8.43440179E+01  1.01320260E+01  3.87103445E-01  7.84841103E+00
  23   23   23     F    9   --   8.76293798E+01  9.84829217E+00  6.07097218E-01  7.83636609E+00
  24   24   24     F    9   --   8.79017339E+01  9.77253338E+00  8.58624059E-01  7.84450167E+00
  25   25   25     F    9   --   8.18932161E+01  9.72132544E+00  6.82756776E-02  7.78929788E+00
  26   26   26     F    9   --   9.00418082E+01  9.94355963E+00 -2.97965985E-01  7.84147663E+00
  27   27   27     F    9   --   8.87401394E+01  9.72216280E+00  8.20850715E-02  7.72279964E+00
  28   28   28     F    9   --   1.36555921E+02  9.82482270E+00 -2.37122628E-01  7.61021489E+00
  29   29   29     F    9   --   1.03123341E+02  9.78244805E+00  1.93393965E-01  7.82592748E+00
  30   30   30     F    9   --   1.11806336E+02  9.93130394E+00 -1.35840389E-02  7.82736052E+00
  31   31   31     Si   14  --   1.59460539E+01  1.04539459E+01 -1.70931282E+00  6.63090131E-01
  32   32   32     Si   14  --   1.60036117E+01  1.08143353E+01 -1.88126298E+00  6.62864570E-01
  33   33   33     Si   14  --   1.90334464E+01  1.05382947E+01 -2.67563680E-01  7.09131105E-01
  34   34   34     Se   34  --   7.98406858E+01  3.00496163E+01 -2.17899816E-01  3.50580557E+00
  35   35   35     Se   34  --   7.31095290E+01  3.11340068E+01  2.54014072E-01  3.50735922E+00
  36   36   36     Se   34  --   8.56813136E+01  3.33698514E+01  1.48440816E+00  3.50330859E+00
  37   37   37     Y    39  --   7.74827643E+01  3.49124346E+01  2.37417265E-01  8.52999845E+00
  38   38   38     Y    39  --   7.79209034E+01  3.49055925E+01  3.40142405E-01  8.52335836E+00
  39    --   --    ??   --  --   4.28333944E-01  2.81276731E-04 -1.12504416E-01  2.82432054E-04
  40    --   --    ??   --  --   1.48552487E+00  5.94622562E-04 -2.00680039E-02  5.94528448E-04
  41    --   --    ??   --  --   3.83677159E-01  1.91962573E-04 -1.90777982E-02  1.92232825E-04
  42    --   --    ??   --  --   9.52214833E-01  1.42744164E-04  1.00111589E-01  1.41841047E-04
  43    --   --    ??   --  --   1.59390701E+00  2.18106843E-04 -7.44437198E-03  2.17869775E-04
------------------------------------------------------------------------------------------------
  Sum                            3.62729252E+03  4.89333501E+02 -5.80753935E-12  2.62000006E+02
```

The error bar is the root of the sum of the squares of the two changes in each element's mean. It covers the settings and the choice between these two functionals, and not the choice of how to divide space.

| Element | First run (e) | Lighter settings (e) | HSE06 (e) | ± |
| --- | --- | --- | --- | --- |
| Y | +2.441 | +2.443 | +2.473 | 0.030 |
| Si | +3.336 | +3.334 | +3.322 | 0.013 |
| Se | +2.442 | +2.442 | +2.495 | 0.052 |
| F | -0.741 | -0.741 | -0.746 | 0.006 |

Hirshfeld's rule divides space otherwise. It shares the density at each point among the atoms in proportion to their free, neutral densities, and usually gives smaller charges. Here it was applied to the smooth valence density of the first run.

```
* Integrated atomic properties
# Integrable properties 1 to 4
# Id   cp   ncp   Name  Z   mult     Volume            Pop             Lap          electrons
  1    1    1      F    9   --   6.76776768E+01  9.29459774E+00 -2.05862840E+00  7.23315521E+00
  2    2    2      F    9   --   6.76354799E+01  9.15020507E+00 -2.42612956E+00  7.17204643E+00
  3    3    3      F    9   --   1.04191244E+02  9.16831172E+00 -1.58473275E+00  7.14433039E+00
  4    4    4      F    9   --   5.97195225E+01  9.17509808E+00 -2.50829632E+00  7.16631546E+00
  5    5    5      F    9   --   6.14992990E+01  9.13462422E+00 -2.55127251E+00  7.08965912E+00
  6    6    6      F    9   --   5.99887436E+01  9.15709296E+00 -2.60017490E+00  7.14938480E+00
  7    7    7      F    9   --   9.40972575E+01  9.10705488E+00 -1.62017666E+00  7.07589075E+00
  8    8    8      F    9   --   6.96204850E+01  9.16351313E+00 -2.43020559E+00  7.16661455E+00
  9    9    9      F    9   --   9.70651988E+01  9.09401778E+00 -1.68313524E+00  7.06437403E+00
  10   10   10     F    9   --   8.85175476E+01  9.18276784E+00 -1.71402931E+00  7.10005163E+00
  11   11   11     F    9   --   7.83694895E+01  9.20733437E+00 -2.25839867E+00  7.18178683E+00
  12   12   12     F    9   --   1.05388919E+02  9.28254774E+00 -2.13828689E+00  7.12921025E+00
  13   13   13     F    9   --   6.81645295E+01  9.20410536E+00 -2.06931269E+00  7.23324808E+00
  14   14   14     F    9   --   5.70012873E+01  9.14256138E+00 -2.60489898E+00  7.15806420E+00
  15   15   15     F    9   --   9.27751723E+01  9.15154203E+00 -2.07537448E+00  7.14310581E+00
  16   16   16     F    9   --   8.80734489E+01  9.08941027E+00 -1.60964658E+00  7.09566539E+00
  17   17   17     F    9   --   1.04613719E+02  9.09164399E+00 -1.70468344E+00  7.08612948E+00
  18   18   18     F    9   --   6.73465981E+01  9.32038226E+00 -2.12448651E+00  7.28179631E+00
  19   19   19     F    9   --   8.56577080E+01  9.20574189E+00 -1.64179999E+00  7.11221111E+00
  20   20   20     F    9   --   1.10836157E+02  9.11984623E+00 -1.56190956E+00  7.13212090E+00
  21   21   21     F    9   --   6.17624723E+01  9.13833641E+00 -2.61182130E+00  7.14363296E+00
  22   22   22     F    9   --   5.68196657E+01  9.15362209E+00 -2.63861964E+00  7.15882040E+00
  23   23   23     F    9   --   5.85729940E+01  9.15244271E+00 -2.61692525E+00  7.15075795E+00
  24   24   24     F    9   --   5.91457038E+01  9.14017964E+00 -2.61006875E+00  7.15698553E+00
  25   25   25     F    9   --   5.71517230E+01  9.25718661E+00 -2.30550779E+00  7.25230252E+00
  26   26   26     F    9   --   6.12737122E+01  9.15112195E+00 -2.51355917E+00  7.16075261E+00
  27   27   27     F    9   --   6.43120556E+01  9.24097302E+00 -2.03373839E+00  7.22888973E+00
  28   28   28     F    9   --   1.06773374E+02  9.16594385E+00 -1.57809754E+00  7.15359887E+00
  29   29   29     F    9   --   7.24091302E+01  9.24804739E+00 -2.26276831E+00  7.18737882E+00
  30   30   30     F    9   --   7.66328514E+01  9.17457645E+00 -2.24736442E+00  7.13952575E+00
  31   31   31     Si   14  --   1.15477831E+02  1.44072628E+01  9.83845395E+00  3.58258022E+00
  32   32   32     Si   14  --   1.16518473E+02  1.44858284E+01  9.84481766E+00  3.58047418E+00
  33   33   33     Si   14  --   1.87168129E+02  1.32188071E+01  8.75960267E+00  3.45393980E+00
  34   34   34     Se   34  --   1.65509725E+02  3.83127218E+01  6.36829772E+00  5.31251633E+00
  35   35   35     Se   34  --   1.53423534E+02  3.23176733E+01  6.41257794E+00  5.31200279E+00
  36   36   36     Se   34  --   1.78680349E+02  3.76796838E+01  6.25678655E+00  5.29385207E+00
  37   37   37     Y    39  --   2.07076855E+02  3.77504916E+01  8.43166581E+00  1.04031264E+01
  38   38   38     Y    39  --   2.00344456E+02  3.69402057E+01  8.47184727E+00  1.04137012E+01
------------------------------------------------------------------------------------------------
  Sum                            3.62729252E+03  5.00377504E+02  5.07894171E-10  2.61999999E+02
```

critic2 took 16.6 s, reading the grids included, with 16 threads (AMD EPYC).

| Element | Valence | Mean N | Hirshfeld charge (e) | Bader charge (e) |
| --- | --- | --- | --- | --- |
| Y | 11 | 10.408 | +0.592 | +2.441 |
| Si | 4 | 3.539 | +0.461 | +3.336 |
| Se | 6 | 5.306 | +0.694 | +2.442 |
| F | 7 | 7.155 | -0.155 | -0.741 |

The nominal charges are oxidation states that were assumed with the composition, and not calculated, so they need not be this structure's. Against them the mean Bader charges are Y +2.44 for +3 (81%), Si +3.34 for +4 (83%), Se +2.44 for +4 (61%) and F -0.74 for -1 (74%).

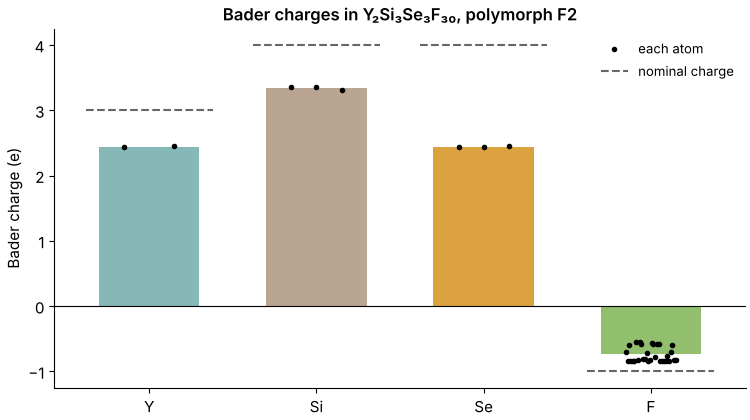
The Bader charge of each atom (dots) and each element's mean (bars), with the assumed nominal charges (dashed).

Neighbours are pairs with no third atom in the sphere that they span, and within 1.2 times either atom's nearest distance, with each distance scaled by the two covalent radii. A contact with under a fifth of the density of the densest one between the same elements is left out, as is one whose line dips twice. Along each pair's straight line the density of all electrons was interpolated, and its least value found. That lies close to the bond critical point of an unbent bond. It is low where closed shells touch, and higher where electrons are shared. Its place divides the distance into two radii.

| Pair | Distance (Å) | In the cell | Least density (e/Å³) | First radius (Å) | Second radius (Å) |
| --- | --- | --- | --- | --- | --- |
| Se1–F7 | 1.690 | 1 | 1.359 | 0.81 | 0.88 |
| Se3–F9 | 1.690 | 1 | 1.358 | 0.81 | 0.88 |
| Se3–F16 | 1.702 | 1 | 1.322 | 0.82 | 0.89 |
| Se2–F17 | 1.706 | 1 | 1.313 | 0.82 | 0.89 |
| Se2–F19 | 1.714 | 1 | 1.283 | 0.82 | 0.89 |
| Se1–F10 | 1.717 | 1 | 1.274 | 0.82 | 0.89 |
| Se3–F20 | 1.729 | 1 | 1.247 | 0.83 | 0.90 |
| Se2–F3 | 1.744 | 1 | 1.206 | 0.84 | 0.91 |
| Se1–F28 | 1.749 | 1 | 1.192 | 0.84 | 0.91 |
| Se2–F1 | 2.021 | 1 | 0.656 | 1.01 | 1.01 |
| Se1–F27 | 2.023 | 1 | 0.653 | 1.01 | 1.01 |
| Si3–F12 | 1.555 | 1 | 1.175 | 0.65 | 0.90 |
| Si3–F15 | 1.556 | 1 | 1.171 | 0.65 | 0.90 |
| Si3–F30 | 1.569 | 1 | 1.117 | 0.66 | 0.91 |
| Si3–F5 | 1.572 | 1 | 1.105 | 0.66 | 0.91 |
| Si1–F29 | 1.664 | 1 | 0.867 | 0.68 | 0.98 |
| Si2–F11 | 1.666 | 1 | 0.856 | 0.68 | 0.98 |
| Si2–F21 | 1.685 | 1 | 0.793 | 0.69 | 0.99 |
| Si1–F23 | 1.690 | 1 | 0.776 | 0.69 | 1.00 |
| Si1–F8 | 1.692 | 1 | 0.801 | 0.69 | 1.00 |
| Si2–F2 | 1.692 | 1 | 0.799 | 0.69 | 1.00 |
| Si1–F6 | 1.694 | 1 | 0.776 | 0.69 | 1.00 |
| Si2–F14 | 1.696 | 1 | 0.766 | 0.70 | 1.00 |
| Si1–F4 | 1.697 | 1 | 0.788 | 0.70 | 1.00 |
| Si2–F26 | 1.705 | 1 | 0.772 | 0.70 | 1.01 |
| Si1–F22 | 1.715 | 1 | 0.732 | 0.70 | 1.01 |
| Si2–F24 | 1.718 | 1 | 0.726 | 0.70 | 1.01 |
| Y1–F18 | 2.158 | 1 | 0.495 | 1.14 | 1.01 |
| Y1–F25 | 2.219 | 1 | 0.413 | 1.18 | 1.04 |
| Y2–F18 | 2.234 | 1 | 0.405 | 1.16 | 1.07 |
| Y2–F25 | 2.244 | 1 | 0.391 | 1.17 | 1.08 |
| Y1–F13 | 2.246 | 1 | 0.382 | 1.19 | 1.06 |
| Y1–F23 | 2.263 | 1 | 0.341 | 1.20 | 1.06 |
| Y1–F21 | 2.269 | 1 | 0.341 | 1.20 | 1.07 |
| Y2–F14 | 2.275 | 1 | 0.329 | 1.21 | 1.07 |
| Y2–F6 | 2.292 | 1 | 0.321 | 1.21 | 1.08 |
| Y2–F24 | 2.321 | 1 | 0.299 | 1.23 | 1.09 |
| Y1–F22 | 2.324 | 1 | 0.295 | 1.23 | 1.09 |
| Y2–F1 | 2.338 | 1 | 0.303 | 1.22 | 1.12 |
| Y2–F8 | 2.364 | 1 | 0.283 | 1.23 | 1.13 |
| Y1–F26 | 2.373 | 1 | 0.279 | 1.23 | 1.14 |
| Y2–F4 | 2.391 | 1 | 0.265 | 1.24 | 1.15 |
| Y1–F2 | 2.393 | 1 | 0.262 | 1.24 | 1.15 |
| Y2–F27 | 2.431 | 1 | 0.236 | 1.26 | 1.17 |
| Y1–F5 | 2.667 | 1 | 0.111 | 1.39 | 1.28 |

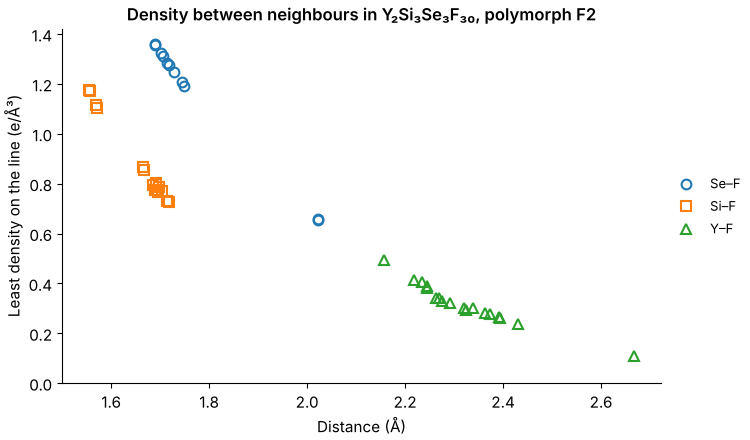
The least electron density on the straight line between each pair of neighbours, against their distance.

This is the density in e/Å³ along the densest contact of each pair of elements, against the share of the way from the first atom to the second.

| Share | Se–F, 1.69 Å | Si–F, 1.55 Å | Y–F, 2.16 Å |
| --- | --- | --- | --- |
| 0.15 | 77.4 | 39.1 | 32 |
| 0.20 | 33.6 | 17 | 8.41 |
| 0.25 | 12.9 | 7.01 | 4.42 |
| 0.30 | 5.16 | 3.03 | 2.9 |
| 0.35 | 2.52 | 1.61 | 1.81 |
| 0.40 | 1.65 | 1.21 | 1.09 |
| 0.45 | 1.39 | 1.21 | 0.685 |
| 0.50 | 1.38 | 1.43 | 0.515 |
| 0.55 | 1.55 | 1.81 | 0.512 |
| 0.60 | 1.91 | 2.39 | 0.664 |
| 0.65 | 2.52 | 3.25 | 1.02 |
| 0.70 | 3.52 | 4.52 | 1.71 |
| 0.75 | 5.05 | 6.32 | 2.96 |
| 0.80 | 7.2 | 8.65 | 5.15 |
| 0.85 | 9.95 | 11.8 | 8.59 |

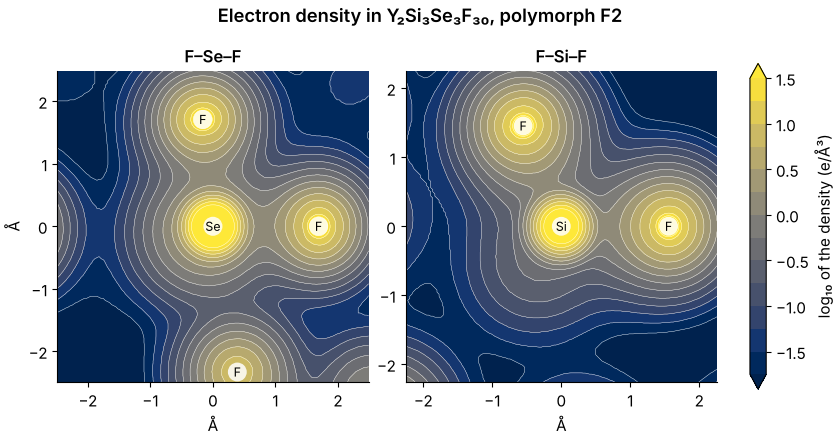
The density of all electrons in planes through F–Se–F and F–Si–F, with contours a quarter of a decade apart. Atoms within 0.35 Å of a plane are labelled.

The electron localisation function, ELF, is near 1 where electrons pair, 0.5 in a uniform gas, and near 0 between closed shells. It was found from the smooth valence orbitals on a grid of 40×48×72 points, so it is only qualitative near a nucleus, and means nothing inside the cores. These are its values along the same lines.

| Share | Se–F | Si–F | Y–F |
| --- | --- | --- | --- |
| 0.25 | 0.65 | 0.28 | 0.71 |
| 0.30 | 0.66 | 0.47 | 0.70 |
| 0.35 | 0.68 | 0.63 | 0.62 |
| 0.40 | 0.70 | 0.72 | 0.47 |
| 0.45 | 0.70 | 0.78 | 0.27 |
| 0.50 | 0.70 | 0.81 | 0.16 |
| 0.55 | 0.73 | 0.82 | 0.19 |
| 0.60 | 0.75 | 0.83 | 0.40 |
| 0.65 | 0.76 | 0.81 | 0.68 |
| 0.70 | 0.75 | 0.78 | 0.81 |
| 0.75 | 0.70 | 0.72 | 0.83 |

| Pair | Mean ELF where the density is least |
| --- | --- |
| Se–F | 0.63 |
| Si–F | 0.71 |
| Y–F | 0.09 |

Only the outer shell of Si counts in this ELF, which raises it beside that element even where a bond is ionic. A high value there doesn't show covalent bonding.

Its maxima above 0.6 that lie over 0.45 Å from every nucleus mark bonding pairs, lone pairs, or the closed outer shell of an anion or a cation. One this close to a heavy atom can lie inside its core. In a void with almost no density the function is unreliable. Those over 0.5 Å beyond the nearest atom's covalent radius aren't listed. This is the highest beside each site.

| Nearest site | ELF | Fractional position | Distance (Å) | Next nearest | Its distance (Å) |
| --- | --- | --- | --- | --- | --- |
| Se3 | 0.99 | 0.650 0.167 0.708 | 0.74 | F20 | 2.03 |
| Se2 | 0.98 | 0.600 0.438 0.181 | 0.75 | F3 | 2.07 |
| Se1 | 0.98 | 0.100 0.792 0.069 | 0.77 | F28 | 1.98 |
| F9 | 0.87 | 0.250 0.167 0.694 | 0.55 | Se3 | 1.90 |
| F17 | 0.87 | 0.250 0.375 0.111 | 0.55 | Se2 | 1.95 |
| F7 | 0.87 | 0.675 0.833 0.083 | 0.54 | Se1 | 1.90 |
| F16 | 0.87 | 0.550 0.896 0.819 | 0.59 | Se3 | 1.94 |
| F10 | 0.87 | 0.950 0.625 0.958 | 0.52 | Se1 | 1.97 |
| F19 | 0.87 | 0.450 0.688 0.028 | 0.56 | Se2 | 1.97 |
| F20 | 0.87 | 0.600 0.312 0.833 | 0.54 | Se3 | 1.94 |
| F28 | 0.86 | 0.050 0.042 0.958 | 0.53 | Se1 | 1.95 |
| F3 | 0.86 | 0.800 0.312 0.069 | 0.58 | Se2 | 1.93 |
| F8 | 0.86 | 0.900 0.438 0.556 | 0.57 | Si1 | 2.06 |
| F2 | 0.86 | 0.650 0.062 0.236 | 0.55 | Si2 | 2.02 |
| F26 | 0.86 | 0.925 0.979 0.472 | 0.54 | Si2 | 1.99 |
| F11 | 0.86 | 0.000 0.062 0.139 | 0.53 | Si2 | 1.97 |
| F4 | 0.86 | 0.625 0.562 0.306 | 0.56 | Si1 | 2.06 |
| F29 | 0.86 | 0.550 0.521 0.639 | 0.57 | Si1 | 1.94 |
| F5 | 0.86 | 0.200 0.771 0.542 | 0.54 | Si3 | 1.91 |
| F15 | 0.86 | 0.375 0.708 0.778 | 0.54 | Si3 | 1.88 |
| F12 | 0.86 | 0.975 0.542 0.708 | 0.56 | Si3 | 1.96 |
| F6 | 0.86 | 0.275 0.562 0.472 | 0.53 | Si1 | 1.93 |
| F21 | 0.86 | 0.275 0.896 0.333 | 0.53 | Si2 | 1.99 |
| F24 | 0.86 | 0.875 0.250 0.250 | 0.57 | Si2 | 1.96 |
| F1 | 0.86 | 0.350 0.646 0.208 | 0.54 | Se2 | 2.16 |
| F22 | 0.86 | 0.675 0.229 0.528 | 0.58 | Si1 | 1.99 |
| F13 | 0.86 | 0.500 0.917 0.667 | 0.54 | Se3 | 2.23 |
| F30 | 0.86 | 0.975 0.979 0.750 | 0.54 | Si3 | 1.96 |
| F27 | 0.85 | 0.950 0.521 0.139 | 0.56 | Se1 | 2.22 |
| F23 | 0.85 | 0.650 0.750 0.444 | 0.53 | Si1 | 1.94 |
| F14 | 0.85 | 0.900 0.729 0.347 | 0.52 | Si2 | 1.96 |
| F18 | 0.85 | 0.100 0.188 0.514 | 0.56 | F8 | 2.37 |
| F25 | 0.85 | 0.350 0.229 0.278 | 0.55 | Y1 | 2.29 |
| Y1 | 0.77 | 0.400 0.979 0.472 | 0.66 | F21 | 2.01 |
| Y2 | 0.76 | 0.125 0.479 0.375 | 0.65 | F6 | 1.67 |

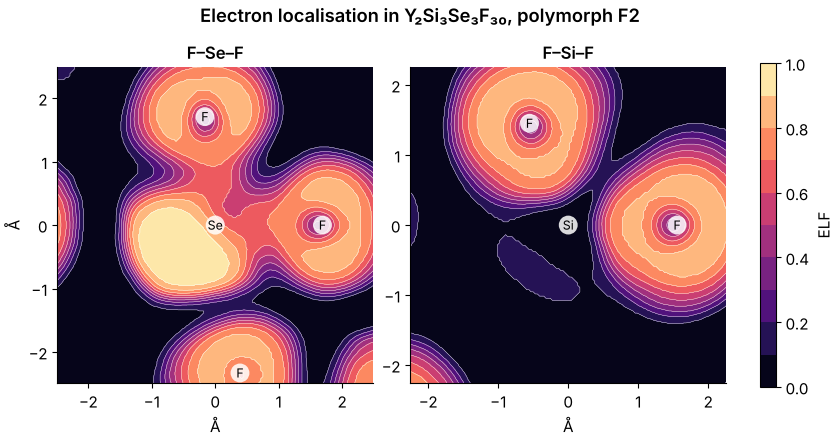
The electron localisation function of the valence electrons in planes through F–Se–F and F–Si–F. Atoms within 0.35 Å of a plane are labelled, and values inside their cores mean nothing. Any specks or ragged edges where the density is low are numerical noise.

VASP averages an electron's electrostatic energy in the smooth density over a small sphere round each nucleus. Between atoms of one element, a lower energy tends to bind the core electrons more tightly. It isn't a core level, which also feels exchange and correlation, and the true shape of the atom's own shells inside its sphere. So calculated core levels can split by more or less. These are VASP's values in eV, with the atoms in order of atomic number.

```
 average (electrostatic) potential at core
       1-121.0372       2-121.4854       3-121.9466       4-121.5120       5-122.8409
       6-121.6916       7-123.1398       8-121.3520       9-123.2288      10-123.0080
      11-121.3837      12-122.3499      13-121.1910      14-121.7247      15-122.3692
      16-123.0794      17-122.8218      18-120.1806      19-122.8339      20-122.3485
      21-121.8021      22-121.7486      23-121.7850      24-121.7877      25-120.8616
      26-121.5016      27-121.2507      28-122.2438      29-121.3333      30-122.6826
      31 -92.1448      32 -92.2224      33 -92.5748      34 -66.0149      35 -65.7607
      36 -66.1037      37 -42.8238      38 -42.9400
```

| Site | Energy at the core (eV) | Below the element's mean (eV) | Madelung potential of the Bader charges (V) | Of the nominal charges (V) |
| --- | --- | --- | --- | --- |
| Y1 | -42.824 | -0.06 | -20.12 | -24.24 |
| Y2 | -42.940 | +0.06 | -19.64 | -23.31 |
| Si1 | -92.145 | -0.17 | -33.33 | -38.96 |
| Si2 | -92.222 | -0.09 | -33.47 | -39.24 |
| Si3 | -92.575 | +0.26 | -33.99 | -42.00 |
| Se1 | -66.015 | +0.06 | -23.64 | -38.24 |
| Se2 | -65.761 | -0.20 | -23.32 | -37.27 |
| Se3 | -66.104 | +0.14 | -23.84 | -38.68 |
| F1 | -121.037 | -0.91 | +10.74 | +16.64 |
| F2 | -121.485 | -0.47 | +14.20 | +17.66 |
| F3 | -121.947 | 0.00 | +5.66 | +10.10 |
| F4 | -121.512 | -0.44 | +15.41 | +19.75 |
| F5 | -122.841 | +0.89 | +14.92 | +17.84 |
| F6 | -121.692 | -0.26 | +14.78 | +18.35 |
| F7 | -123.140 | +1.19 | +6.35 | +11.71 |
| F8 | -121.352 | -0.60 | +13.82 | +17.07 |
| F9 | -123.229 | +1.28 | +6.61 | +11.90 |
| F10 | -123.008 | +1.06 | +6.68 | +11.16 |
| F11 | -121.384 | -0.57 | +13.13 | +16.70 |
| F12 | -122.350 | +0.40 | +12.54 | +14.30 |
| F13 | -121.191 | -0.76 | +9.71 | +13.86 |
| F14 | -121.725 | -0.23 | +15.12 | +18.99 |
| F15 | -122.369 | +0.42 | +11.98 | +13.02 |
| F16 | -123.079 | +1.13 | +5.67 | +9.90 |
| F17 | -122.822 | +0.87 | +6.70 | +12.08 |
| F18 | -120.181 | -1.77 | +10.41 | +13.50 |
| F19 | -122.834 | +0.88 | +6.23 | +11.15 |
| F20 | -122.349 | +0.40 | +5.26 | +9.14 |
| F21 | -121.802 | -0.15 | +14.51 | +17.91 |
| F22 | -121.749 | -0.20 | +15.86 | +20.09 |
| F23 | -121.785 | -0.17 | +14.52 | +17.91 |
| F24 | -121.788 | -0.16 | +15.15 | +18.94 |
| F25 | -120.862 | -1.09 | +12.14 | +16.79 |
| F26 | -121.502 | -0.45 | +14.58 | +18.05 |
| F27 | -121.251 | -0.70 | +9.95 | +15.42 |
| F28 | -122.244 | +0.29 | +5.83 | +9.95 |
| F29 | -121.333 | -0.62 | +13.34 | +16.68 |
| F30 | -122.683 | +0.73 | +13.93 | +16.35 |

The Madelung potentials are Ewald sums over point charges at the other nuclei. A higher one binds electrons more tightly, but it leaves out the atom's own charge and the shapes of its neighbours, so it need not follow small shifts. Their energy, E = ½ Σ qV, is -11.41 eV per atom with the Bader charges and -20.17 with the nominal ones.

## Elastic constants of Y2Si3Se3F30, polymorph F2

The elastic tensor says how hard the crystal is to deform in each way, and so whether it is mechanically stable, how stiff a polycrystal or a film of it would be, and how fast sound travels in it. It is found here by straining the cell a little, relaxing the atoms and reading the stress.

The values are for this polymorph's structure F2-1.

### The set-up

The calculations are in VASP, with the projector augmented-wave method, plane waves up to 600 eV and r²SCAN+rVV10. The cell has 38 atoms, and its k-mesh is 3×3×2, centred on Γ. There is no spin polarisation or spin–orbit coupling. Every distorted cell keeps that mesh and the same Fourier grids, of which the finer is 128×160×250, so that the errors of the grids cancel between cells. VASP calculates one fixed geometry at a time, which is called a point, and a quasi-Newton optimiser outside it moves the atoms between points, with a first guess at the curvatures that it corrects as it goes. The first point of a run starts from rough orbitals in PBE.

The cell had already been relaxed, and the atoms were now relaxed again within it. A soft crystal's stress depends strongly on where its atoms sit, so the limit on forces is 3 meV/Å, or 6 after eight points. VASP's input for the last of these points was:

```
ENCUT = 600
PREC = Normal
LASPH = True
GGA_COMPAT = False
LMAXMIX = 6
LREAL = False
ISIF = 2
ALGO = Normal
EDIFF = 1.9e-06
NELM = 100
NELMIN = 5
NBANDS = 166
ISMEAR = 0
SIGMA = 0.03
NGXF = 128
NGYF = 160
NGZF = 250
NGX = 40
NGY = 48
NGZ = 80
AMIX = 0.4
AMIX_MAG = 0.6
BMIX_MAG = 0.3
AMIN = 0.1
METAGGA = R2SCAN
LUSE_VDW = True
IVDW_NL = 2
BPARAM = 11.95
CPARAM = 0.0093
```

At the first point the electrons settled in these cycles, whose columns are the step, the energy in eV, its change, the change of the band energy, the number of evaluations, and the residuals of the orbitals and of the density:

```
DAV:   1    -0.307435676407E+03   -0.30744E+03   -0.57301E+00  5100   0.168E+01    0.425E+00
DAV:   2    -0.307318632377E+03    0.11704E+00   -0.72613E-01  5370   0.580E+00    0.312E+00
DAV:   3    -0.307308631722E+03    0.10001E-01   -0.89070E-02  5355   0.146E+00    0.150E+00
DAV:   4    -0.307306422783E+03    0.22089E-02   -0.16731E-02  5580   0.981E-01    0.530E-01
DAV:   5    -0.307304123637E+03    0.22991E-02   -0.40283E-03  5730   0.504E-01    0.160E-01
DAV:   6    -0.307304021421E+03    0.10222E-03   -0.21699E-03  5565   0.255E-01    0.119E-01
DAV:   7    -0.307303786663E+03    0.23476E-03   -0.29695E-04  5955   0.188E-01    0.317E-02
DAV:   8    -0.307303793575E+03   -0.69121E-05   -0.30103E-04  5355   0.978E-02    0.306E-02
DAV:   9    -0.307303786673E+03    0.69019E-05   -0.32271E-05  5130   0.522E-02    0.183E-02
DAV:  10    -0.307303790572E+03   -0.38991E-05   -0.29412E-05  5190   0.451E-02    0.103E-02
DAV:  11    -0.307303792734E+03   -0.21611E-05   -0.23179E-05  5310   0.268E-02    0.369E-03
DAV:  12    -0.307303792466E+03    0.26757E-06   -0.99527E-07  2865   0.705E-03
```

For each point the next listing has VASP's last cycle, its energy in eV and its stress, and then the largest force. The stress is in kbar, in the order xx, yy, zz, xy, yz, zx, and is positive in compression. Below, stresses are multiplied by −0.1, to be in GPa and positive in tension, and are put in the order xx, yy, zz, yz, xz, xy.

```
point 1
DAV:  12    -0.307303792466E+03    0.26757E-06   -0.99527E-07  2865   0.705E-03
   1 F= -.30730379E+03 E0= -.30730379E+03  d E =-.730888E-43
  in kB      -3.78323    -3.78508    -3.82123     0.04561    -0.02483    -0.07541
  largest force 29.1 meV/Å
point 2
DAV:   7    -0.307303925855E+03    0.15985E-05   -0.69693E-06  5025   0.195E-02
   1 F= -.30730393E+03 E0= -.30730393E+03  d E =-.227811E-40
  in kB      -4.27567    -4.09326    -4.06009     0.02594     0.05465     0.04922
  largest force 22.7 meV/Å
point 3
DAV:   7    -0.307304064786E+03   -0.68147E-06   -0.32836E-06  3795   0.206E-02
   1 F= -.30730406E+03 E0= -.30730406E+03  d E =-.677873E-13
  in kB      -4.12332    -3.94366    -3.97932    -0.02308     0.04907    -0.09677
  largest force 10.0 meV/Å
point 4
DAV:  11    -0.307297888764E+03   -0.74191E-06   -0.11876E-06  3105   0.132E-02
   1 F= -.30729789E+03 E0= -.30729789E+03  d E =-.599861E-42
  in kB      -4.09419    -4.20023    -4.55261    -0.42910     0.13787    -1.11078
  largest force 132.5 meV/Å
point 5
DAV:   9    -0.307304173511E+03   -0.17164E-05   -0.12108E-05  4950   0.230E-02
   1 F= -.30730417E+03 E0= -.30730417E+03  d E =-.227713E-12
  in kB      -3.82222    -3.67643    -3.89848    -0.08006     0.01478    -0.21686
  largest force 12.9 meV/Å
point 6
DAV:   6    -0.307304236537E+03    0.31096E-06   -0.65262E-06  4470   0.177E-02
   1 F= -.30730424E+03 E0= -.30730424E+03  d E =-.275465E-12
  in kB      -3.90430    -3.78446    -3.90962    -0.05147     0.02552    -0.20272
  largest force 9.0 meV/Å
point 7
DAV:   9    -0.307297069072E+03    0.42200E-06   -0.15437E-05  5100   0.410E-02
   1 F= -.30729707E+03 E0= -.30729707E+03  d E =-.679558E-12
  in kB      -5.47477    -5.48377    -4.47016     0.20390     0.21251    -0.04096
  largest force 187.6 meV/Å
point 8
DAV:  11    -0.307304110344E+03   -0.76421E-06   -0.62414E-07  2955   0.668E-03
   1 F= -.30730411E+03 E0= -.30730411E+03  d E =-.206664E-12
  in kB      -3.99567    -3.96362    -3.76502     0.03136     0.05722    -0.01841
  largest force 16.7 meV/Å
point 9
DAV:   6    -0.307304239035E+03   -0.13753E-05   -0.10647E-05  5055   0.262E-02
   1 F= -.30730424E+03 E0= -.30730424E+03  d E =-.259640E-12
  in kB      -3.97599    -3.89355    -3.89374     0.00272     0.05021    -0.07477
  largest force 12.0 meV/Å
point 10
DAV:  11    -0.307298533745E+03   -0.14626E-05   -0.21114E-06  3330   0.159E-02
   1 F= -.30729853E+03 E0= -.30729853E+03  d E =-.626665E-11
  in kB      -3.98497    -3.50918    -5.18432    -0.41361    -0.00392    -0.72022
  largest force 106.2 meV/Å
point 11
DAV:  11    -0.307303991781E+03   -0.76063E-06   -0.60136E-07  2790   0.588E-03
   1 F= -.30730399E+03 E0= -.30730399E+03  d E =-.119599E-11
  in kB      -3.65178    -3.44258    -3.87716    -0.09788    -0.00116    -0.32883
  largest force 23.9 meV/Å
point 12
DAV:   6    -0.307304169073E+03   -0.15827E-05   -0.15503E-05  5070   0.290E-02
   1 F= -.30730417E+03 E0= -.30730417E+03  d E =-.279645E-12
  in kB      -3.87546    -3.72571    -4.00214    -0.04179     0.02798    -0.18676
  largest force 16.2 meV/Å
point 13
DAV:  10    -0.307295284583E+03   -0.14270E-05   -0.73590E-06  4620   0.124E-02
   1 F= -.30729528E+03 E0= -.30729528E+03  d E =-.332403E-49
  in kB      -5.73913    -6.26306    -4.94481     0.42302     0.40226     1.11163
  largest force 211.6 meV/Å
point 14
DAV:  11    -0.307304056863E+03   -0.72519E-06   -0.49165E-07  2925   0.694E-03
   1 F= -.30730406E+03 E0= -.30730406E+03  d E =-.222656E-12
  in kB      -4.21248    -4.11830    -3.93132     0.01626     0.14470     0.07139
  largest force 22.0 meV/Å
point 15
DAV:   6    -0.307304206220E+03    0.14905E-05   -0.12763E-05  5010   0.299E-02
   1 F= -.30730421E+03 E0= -.30730421E+03  d E =-.790198E-13
  in kB      -4.04521    -4.00337    -3.96145     0.03663     0.07951    -0.04259
  largest force 16.1 meV/Å
point 16
DAV:  12    -0.307277804981E+03    0.13503E-05   -0.20792E-06  2820   0.193E-02
   1 F= -.30727780E+03 E0= -.30727780E+03  d E =-.355137E-43
  in kB      -1.33549    -1.82764    -4.88013     0.15861    -1.02212    -1.82421
  largest force 202.8 meV/Å
point 17
DAV:  12    -0.307303957390E+03   -0.11407E-05   -0.23242E-06  2880   0.176E-02
   1 F= -.30730396E+03 E0= -.30730396E+03  d E =-.282704E-12
  in kB      -3.46239    -3.41194    -3.75446    -0.05778    -0.10405    -0.31517
  largest force 21.8 meV/Å
point 18
DAV:   7    -0.307304256318E+03    0.11362E-06   -0.23235E-06  3330   0.210E-02
   1 F= -.30730426E+03 E0= -.30730426E+03  d E =-.334822E-12
  in kB      -3.90403    -3.82439    -4.01998    -0.02538    -0.01032    -0.17571
  largest force 5.9 meV/Å
point 19
DAV:   5    -0.307304256116E+03   -0.12074E-07   -0.16814E-07  2250   0.381E-03
   1 F= -.30730426E+03 E0= -.30730426E+03  d E =-.359911E-12
  in kB      -3.82219    -3.74358    -3.93365    -0.02393    -0.01100    -0.17695
  largest force 5.4 meV/Å
```

The last point's cell, and its atoms' positions in Å and forces in eV/Å, follow. The atoms are in the order 30 F, 3 Si, 3 Se and 2 Y.

```
  volume of cell :      537.51
      direct lattice vectors                 reciprocal lattice vectors
     6.129168500 -0.000000000  0.000000000     0.163154268 -0.027719866 -0.003089294
     1.277716200  7.520413300  0.000000000     0.000000000  0.132971415 -0.032442146
     0.704180000  2.845076700 11.661185400    -0.000000000 -0.000000000  0.085754575

 POSITION                                       TOTAL-FORCE (eV/Angst)
 -----------------------------------------------------------------------------------
      2.74128      5.08036      2.31889         0.000319      0.000469      0.000801
      4.39507      0.87280      3.20392        -0.000579      0.000130      0.000019
      4.83558      2.53121      0.53381         0.000627      0.000691     -0.000774
      5.05967      4.87352      3.99528        -0.000366     -0.000227     -0.000553
      2.75523      7.70208      6.69256        -0.000551     -0.002127     -0.000493
      2.99392      5.26009      5.15678        -0.000675      0.000736      0.000399
      5.56268      6.89862      0.76822        -0.001921     -0.000585     -0.000058
      6.26999      4.98018      5.95563         0.000236     -0.000042      0.001125
      2.42649      3.62457      8.43348        -0.000124      0.001553      0.000078
      7.26606      7.92145     11.00302         0.000764     -0.001511      0.000423
      1.57639      7.99969      1.96922        -0.000045      0.000035     -0.000314
      7.10440      6.67196      8.19920        -0.001381     -0.003435      0.000162
      4.85084      9.16367      7.42517        -0.000037      0.000216      0.000037
      7.14060      6.60149      3.82323        -0.000044      0.000331     -0.000228
      3.21386      7.42096      9.19538         0.001201     -0.001981     -0.001588
      5.08837      9.59544      9.84743        -0.000674      0.001279     -0.000156
      2.49618      2.96628      0.96786         0.000753     -0.000844      0.000775
      1.63200      2.88024      5.61650        -0.000423      0.000003     -0.000262
      3.93469      4.78230      0.16381        -0.001452      0.000772      0.000546
      4.22731      4.44875      9.84118        -0.000560     -0.000436     -0.000379
      2.80934      8.13149      4.02101        -0.000124     -0.000073      0.000702
      4.43713      3.42604      5.76153        -0.000800      0.000085      0.000027
      4.80706      6.79563      5.44092        -0.000950      0.000367     -0.000330
      6.23307      2.43824      3.32522         0.000165      0.000988      0.000309
      2.91851      2.90377      3.51231         0.000151      0.000740      0.000355
      6.85232      8.57736      5.17851         0.000565      0.000782     -0.000098
      6.36284      4.78906      1.80999        -0.000198     -0.000628      0.000054
      0.71946      2.67008     10.93537         0.000526      0.003545     -0.004064
      4.22806      5.28376      7.22388        -0.000916      0.000009      0.001020
      7.66513      9.15948      8.35478        -0.000216      0.002115      0.001880
      4.61943      5.12505      5.61428         0.000230      0.000150     -0.000752
      7.32067      8.26827      3.56831         0.000123     -0.000172      0.000043
      2.12042      7.72120      8.12950         0.001859     -0.001460     -0.000647
      7.08019      6.18976      0.54198         0.002883     -0.001272      0.002261
      3.95072      3.69187      1.48737         0.001551      0.000863     -0.000103
      4.05944      3.23228      8.62415        -0.000078     -0.000749      0.000346
      3.24647      1.50840      5.20613         0.000190     -0.000128     -0.000573
      1.25969      4.34460      3.97103        -0.000029     -0.000186      0.000015
 -----------------------------------------------------------------------------------
    total drift:                               -0.003338     -0.000214      0.001315
```

This is the unstrained structure of polymorph F2. Reduced by its symmetry, with the conventional cell in Å and degrees and one atom of each site, it is:

```
P1; a 6.129, b 7.628, c 12.024, α 75.9, β 86.6, γ 80.4
Y 0.472 0.032 0.446
Y 0.073 0.449 0.341
Si 0.594 0.499 0.481
Si 0.954 0.984 0.306
Si 0.107 0.763 0.697
Se 0.982 0.805 0.046
Se 0.538 0.443 0.128
Se 0.546 0.150 0.740
F 0.299 0.600 0.199
F 0.683 0.012 0.275
F 0.717 0.319 0.046
F 0.678 0.518 0.343
F 0.215 0.807 0.574
F 0.327 0.532 0.442
F 0.714 0.892 0.066
F 0.867 0.469 0.511
F 0.269 0.208 0.723
F 0.932 0.696 0.944
F 0.029 0.000 0.169
F 0.949 0.621 0.703
F 0.514 0.978 0.637
F 0.970 0.754 0.328
F 0.290 0.688 0.789
F 0.534 0.956 0.844
F 0.322 0.363 0.083
F 0.169 0.201 0.482
F 0.509 0.631 0.014
F 0.536 0.272 0.844
F 0.221 0.951 0.345
F 0.611 0.269 0.494
F 0.579 0.727 0.467
F 0.939 0.216 0.285
F 0.385 0.272 0.301
F 0.864 0.973 0.444
F 0.900 0.578 0.155
F 0.010 0.000 0.938
F 0.521 0.468 0.619
F 0.971 0.947 0.716
Y has 8 or 9 F at 2.16–2.43 Å; Si has 4 or 6 F at 1.55–1.72 Å; Se has 3 or 4 F at 1.69–2.02 Å.
```

Tensors and directions refer to the frame that has x along a and y in the plane of a and b. In it the conventional cell's vectors, in Å, are:

```
a = 6.1292 0.0000 0.0000
b = 1.2777 7.5204 0.0000
c = 0.7042 2.8451 11.6612
```

### The strained cells

Hooke's law in Voigt's notation is σ = C ε, where the indices 1 to 6 stand for xx, yy, zz, yz, xz and xy, and a shear is the engineering strain, twice the tensor's entry. The symmetry of this cell leaves 21 independent constants. Each strain gives six stresses, and 6 strains fix them all. Each is taken with both signs, and half the difference of the two stresses is used, which cancels the stress at rest and the term of second order. In each run the first point has the atoms carried along by the strain, and the later ones relax them at a fixed cell. The last geometry is calculated again, from its own orbitals, since the stress settles later than the energy. The forces' change between such repeats is their noise, and can take them a little over the limit.

Strain 1 is ε₁ = 1%.

```
point 1
DAV:  12    -0.307269314328E+03   -0.51421E-06   -0.12306E-06  2895   0.857E-03
   1 F= -.30726931E+03 E0= -.30726931E+03  d E =-.262852E-47
  in kB     -23.56756    -9.75588   -10.19193     0.73108    -0.60070    -0.94679
  largest force 457.2 meV/Å
point 2
DAV:  10    -0.307297011196E+03    0.23234E-06   -0.26409E-06  2940   0.125E-02
   1 F= -.30729701E+03 E0= -.30729701E+03  d E =-.613677E-46
  in kB      -6.63400    -5.32747    -4.99939     0.40695    -0.03498    -0.24447
  largest force 32.5 meV/Å
point 3
DAV:   7    -0.307297023156E+03    0.10565E-05   -0.14426E-05  5475   0.331E-02
   1 F= -.30729702E+03 E0= -.30729702E+03  d E =-.129115E-40
  in kB      -6.79809    -5.35994    -4.70208     0.25160    -0.17371    -0.27597
  largest force 26.3 meV/Å
point 4
DAV:   7    -0.307296447039E+03   -0.17391E-05   -0.17315E-06  2865   0.182E-02
   1 F= -.30729645E+03 E0= -.30729645E+03  d E =-.347049E-11
  in kB      -7.48322    -5.43294    -4.57139     0.24373    -0.22742    -0.27129
  largest force 17.1 meV/Å
point 5
DAV:  14    -0.307297222321E+03    0.65957E-07   -0.35951E-08  2250   0.128E-03
   1 F= -.30729722E+03 E0= -.30729722E+03  d E =-.295809E-41
  in kB      -7.39864    -5.35820    -4.70000     0.27055    -0.12188    -0.29378
  largest force 10.6 meV/Å
point 6
DAV:  14    -0.307297333677E+03   -0.47439E-08   -0.10265E-08  2250   0.569E-04
   1 F= -.30729733E+03 E0= -.30729733E+03  d E =-.132236E-41
  in kB      -7.86035    -5.53099    -4.89530     0.31330    -0.09939    -0.27078
  largest force 25.4 meV/Å
point 7
DAV:  14    -0.307297495622E+03    0.13584E-07   -0.25908E-08  2250   0.746E-04
   1 F= -.30729750E+03 E0= -.30729750E+03  d E =-.552046E-41
  in kB      -7.27208    -5.32589    -4.69846     0.30726    -0.14210    -0.21015
  largest force 9.9 meV/Å
point 8
DAV:  14    -0.307297601592E+03    0.11212E-07   -0.27866E-08  2250   0.129E-03
   1 F= -.30729760E+03 E0= -.30729760E+03  d E =-.888748E-42
  in kB      -6.84922    -5.20225    -4.71033     0.32254    -0.12468    -0.18167
  largest force 5.0 meV/Å
point 9
DAV:  14    -0.307297626584E+03   -0.10215E-07   -0.60476E-09  2250   0.267E-04
   1 F= -.30729763E+03 E0= -.30729763E+03  d E =-.162030E-41
  in kB      -6.78974    -5.17294    -4.67821     0.31424    -0.10479    -0.17825
  largest force 2.9 meV/Å
point 10
DAV:  14    -0.307297626593E+03    0.41109E-09   -0.10002E-10  2040   0.539E-05
   1 F= -.30729763E+03 E0= -.30729763E+03  d E =-.172931E-41
  in kB      -6.79014    -5.17337    -4.67863     0.31423    -0.10480    -0.17822
  largest force 3.0 meV/Å
```

The last point's cell, positions and forces are:

```
  volume of cell :      542.88
      direct lattice vectors                 reciprocal lattice vectors
     6.190460200  0.000000000  0.000000000     0.161538879 -0.027719867 -0.003089293
     1.290493400  7.520413300 -0.000000000     0.000000000  0.132971415 -0.032442146
     0.711221800  2.845076700 11.661185400    -0.000000000  0.000000000  0.085754575

 POSITION                                       TOTAL-FORCE (eV/Angst)
 -----------------------------------------------------------------------------------
      2.75824      5.08408      2.32363        -0.000109      0.000169      0.000038
      4.44669      0.88257      3.21730        -0.000396     -0.000326     -0.000082
      4.86819      2.54305      0.54976         0.000143      0.000493     -0.000435
      5.10599      4.87756      3.97700        -0.000060      0.000258     -0.000195
      2.79604      7.71003      6.69521        -0.000478      0.000481     -0.000503
      3.02851      5.25818      5.13129        -0.000470      0.000161      0.000254
      5.63240      6.89604      0.78034        -0.000516     -0.000548      0.000277
      6.30466      4.96573      5.94368         0.000955      0.000293      0.000238
      2.47660      3.60833      8.44454        -0.001253      0.000558     -0.000271
      7.34450      7.91896     11.01451        -0.000234      0.000136      0.000224
      1.58124      8.00532      1.98989         0.000552      0.000014      0.000183
      7.20837      6.66273      8.19190        -0.000497     -0.000499     -0.000734
      4.90758      9.16007      7.41136         0.000400      0.000116     -0.000101
      7.20358      6.60212      3.83685         0.000242     -0.000353      0.000131
      3.24178      7.44087      9.20002        -0.000007     -0.000261     -0.000711
      5.17774      9.58292      9.83436        -0.001228      0.000215     -0.000172
      2.52799      2.98847      0.95128        -0.000702      0.000218     -0.000579
      1.66459      2.88814      5.62043        -0.000293      0.000210      0.000312
      3.98531      4.80380      0.18124         0.000160      0.001921      0.000060
      4.29359      4.43920      9.82641         0.000657      0.000167      0.000428
      2.81479      8.13226      4.04329         0.000774     -0.000197     -0.000036
      4.46743      3.41986      5.72994         0.000220     -0.000355     -0.000178
      4.84419      6.79127      5.42881         0.000442      0.000367      0.000172
      6.28919      2.44145      3.35145        -0.000019      0.000146      0.000194
      2.91732      2.89164      3.49528         0.000497      0.000099     -0.000360
      6.90935      8.57185      5.19624         0.000312     -0.000203      0.000537
      6.43965      4.78653      1.81880         0.000322      0.000148     -0.000175
      2.01077     10.18845     10.94438        -0.000348      0.000313     -0.000141
      4.25766      5.27142      7.20148         0.000192     -0.000155     -0.000067
      7.73918      9.15766      8.34811        -0.000042     -0.000077     -0.000211
      4.65418      5.11918      5.59189         0.000210     -0.000078      0.000637
      7.38678      8.27111      3.58890        -0.000067     -0.000228     -0.000130
      2.15050      7.72587      8.12734         0.000876      0.000697      0.000662
      7.15015      6.18818      0.55270        -0.000216     -0.000262     -0.000135
      3.97692      3.70444      1.49704         0.000305     -0.002804      0.000884
      4.11413      3.22311      8.61018        -0.000323     -0.001030     -0.001151
      3.27115      1.50568      5.19556         0.000311      0.000005      0.000849
      1.26676      4.34428      3.97448        -0.000311      0.000191      0.000285
 -----------------------------------------------------------------------------------
    total drift:                               -0.002166      0.001573      0.000740
```

Strain 1 reversed is ε₁ = −1%.

```
point 1
DAV:  12    -0.307270637682E+03   -0.28171E-06   -0.90737E-07  2760   0.670E-03
   1 F= -.30727064E+03 E0= -.30727064E+03  d E =-.792055E-49
  in kB      17.39823     2.62748     2.64049    -0.89261     0.65167     0.76689
  largest force 502.4 meV/Å
point 2
DAV:  12    -0.307296548114E+03   -0.21315E-07   -0.16868E-06  2760   0.699E-03
   1 F= -.30729655E+03 E0= -.30729655E+03  d E =-.557029E-13
  in kB      -1.65073    -2.61844    -2.96580    -0.80422     0.30742     0.18455
  largest force 56.1 meV/Å
point 3
DAV:  10    -0.307294791043E+03   -0.14915E-05   -0.10649E-06  3060   0.808E-03
   1 F= -.30729479E+03 E0= -.30729479E+03  d E =-.286767E-44
  in kB      -2.72827    -2.83461    -4.11235     0.17232     0.09012    -0.36150
  largest force 95.3 meV/Å
point 4
DAV:   9    -0.307300544178E+03   -0.98647E-06   -0.90826E-06  4395   0.149E-02
   1 F= -.30730054E+03 E0= -.30730054E+03  d E =-.120930E-12
  in kB      -0.39402    -2.10620    -2.77317    -0.34847     0.25757    -0.08109
  largest force 36.0 meV/Å
point 5
DAV:   8    -0.307300372442E+03    0.11740E-05   -0.43014E-06  4050   0.214E-02
   1 F= -.30730037E+03 E0= -.30730037E+03  d E =-.243002E-43
  in kB      -0.63655    -2.41985    -3.01466    -0.18637     0.18427    -0.00335
  largest force 24.5 meV/Å
point 6
DAV:   7    -0.307300868003E+03    0.95383E-06   -0.16554E-06  2940   0.113E-02
   1 F= -.30730087E+03 E0= -.30730087E+03  d E =-.133818E-40
  in kB      -0.76709    -2.35774    -3.00293    -0.32554     0.25038    -0.01893
  largest force 4.7 meV/Å
point 7
DAV:   6    -0.307300873170E+03    0.12779E-06   -0.57115E-07  2595   0.757E-03
   1 F= -.30730087E+03 E0= -.30730087E+03  d E =-.732424E-41
  in kB      -0.72587    -2.35687    -3.03691    -0.33292     0.24544    -0.05373
  largest force 3.6 meV/Å
point 8
DAV:   5    -0.307300878199E+03   -0.13007E-05   -0.78267E-06  4515   0.115E-02
   1 F= -.30730088E+03 E0= -.30730088E+03  d E =-.287645E-13
  in kB      -0.72179    -2.36426    -3.02202    -0.33427     0.24628    -0.04182
  largest force 2.1 meV/Å
point 9
DAV:   5    -0.307300878185E+03   -0.21155E-07   -0.77590E-08  2250   0.164E-03
   1 F= -.30730088E+03 E0= -.30730088E+03  d E =-.295992E-13
  in kB      -0.71317    -2.35319    -3.01154    -0.33561     0.24492    -0.04165
  largest force 2.4 meV/Å
```

The last point's cell, positions and forces are:

```
  volume of cell :      532.13
      direct lattice vectors                 reciprocal lattice vectors
     6.067876800  0.000000000 -0.000000000     0.164802291 -0.027719866 -0.003089294
     1.264939000  7.520413300 -0.000000000    -0.000000000  0.132971415 -0.032442146
     0.697138200  2.845076700 11.661185400     0.000000000  0.000000000  0.085754575

 POSITION                                       TOTAL-FORCE (eV/Angst)
 -----------------------------------------------------------------------------------
      2.72500      5.07764      2.31261        -0.000038     -0.000848     -0.000051
      4.34108      0.86755      3.18758         0.000134     -0.000250     -0.000122
      4.80781      2.52447      0.51613        -0.000691      0.000463     -0.000645
      5.00989      4.87289      4.01244        -0.000213      0.000267      0.000201
      2.70907      7.69166      6.69095        -0.000106     -0.000840      0.000131
      2.95614      5.26506      5.18093         0.000132     -0.000238      0.000353
      5.49462      6.90044      0.75213         0.000650      0.000386      0.000674
      6.23160      4.99641      5.96639         0.000408      0.000322      0.000057
      2.37678      3.63722      8.42394         0.001019     -0.000972     -0.000301
      7.19870      7.92243     10.99391        -0.000717      0.000983      0.000436
      0.30511      0.47923      1.94722         0.000060     -0.000442      0.000316
      7.00853      6.66815      8.21675        -0.000496      0.000305      0.001115
      4.79256      9.16641      7.43738         0.000103      0.000350      0.000387
      7.07456      6.60395      3.80594         0.000086     -0.000235     -0.000397
      3.19693      7.39324      9.18854         0.000598      0.000367     -0.000583
      5.00164      9.60269      9.85848        -0.000339      0.000656     -0.001050
      2.46804      2.94193      0.98432         0.001694      0.001511      0.000717
      1.59666      2.87524      5.61237         0.000363     -0.000173      0.000350
      3.88331      4.76229      0.14644         0.000598      0.000156      0.000930
      4.16105      4.45327      9.85693        -0.000597     -0.000433      0.000104
      2.80062      8.13328      3.99848        -0.000038     -0.000236     -0.000405
      4.40290      3.43411      5.79102        -0.000369     -0.000367     -0.000624
      4.76647      6.80233      5.45256        -0.000065     -0.000020      0.000437
      6.17516      2.43875      3.29931        -0.000097     -0.000114      0.000383
      2.91737      2.91850      3.52978        -0.000084     -0.000135      0.000168
      6.79186      8.58491      5.15888        -0.000079     -0.000499     -0.000400
      6.28801      4.79379      1.80237         0.000471      0.000242      0.000034
      0.72356      2.67386     10.92700        -0.000764     -0.000380     -0.000319
      4.19441      5.29660      7.24502         0.000462     -0.000166      0.000424
      7.59174      9.14999      8.37232         0.000414      0.000272     -0.000625
      4.58127      5.13290      5.63555         0.000031      0.000002     -0.000244
      7.25165      8.26904      3.54646        -0.000051      0.000067     -0.000275
      2.09432      7.70748      8.13670         0.000045     -0.000031      0.000024
      7.01459      6.19419      0.53277        -0.001174     -0.000106      0.000395
      3.92594      3.68073      1.47712         0.000124     -0.001234     -0.000961
      4.00498      3.23789      8.63771        -0.001311      0.001447     -0.000253
      3.21783      1.51324      5.21547        -0.000208      0.000049     -0.000223
      1.25125      4.34780      3.96696         0.000045     -0.000128     -0.000160
 -----------------------------------------------------------------------------------
    total drift:                               -0.002584      0.000643      0.000000
```

Strain 2 is ε₂ = 1%.

```
point 1
DAV:  12    -0.307266798735E+03   -0.11703E-05   -0.97575E-07  2940   0.696E-03
   1 F= -.30726680E+03 E0= -.30726680E+03  d E =-.797849E-11
  in kB      -9.83975   -24.98783   -10.52533    -0.01126     0.22927     0.10962
  largest force 485.1 meV/Å
point 2
DAV:  10    -0.307288611426E+03   -0.15467E-06   -0.57333E-06  3420   0.103E-02
   1 F= -.30728861E+03 E0= -.30728861E+03  d E =-.161598E-35
  in kB      -5.40693   -11.68623    -5.00667     0.16074     0.29729    -0.15556
  largest force 33.1 meV/Å
point 3
DAV:   7    -0.307288790775E+03    0.43528E-06   -0.28671E-06  3510   0.204E-02
   1 F= -.30728879E+03 E0= -.30728879E+03  d E =-.654423E-33
  in kB      -5.32430   -11.75307    -4.60991     0.17216     0.15643    -0.24819
  largest force 13.2 meV/Å
point 4
DAV:   6    -0.307288920986E+03    0.10299E-06   -0.55272E-06  4395   0.151E-02
   1 F= -.30728892E+03 E0= -.30728892E+03  d E =-.740182E-33
  in kB      -5.36454   -11.87934    -4.54359     0.14383     0.16717    -0.18275
  largest force 7.2 meV/Å
point 5
DAV:  11    -0.307276551522E+03   -0.17435E-05   -0.10409E-06  2670   0.111E-02
   1 F= -.30727655E+03 E0= -.30727655E+03  d E =-.158521E-33
  in kB      -6.37893   -13.43621    -4.97117     0.09535     0.50288     0.32396
  largest force 251.4 meV/Å
point 6
DAV:  10    -0.307288894861E+03   -0.14764E-05   -0.24924E-06  3135   0.103E-02
   1 F= -.30728889E+03 E0= -.30728889E+03  d E =-.122270E-32
  in kB      -5.30018   -11.87177    -4.51412     0.12111     0.17438    -0.17837
  largest force 7.3 meV/Å
point 7
DAV:   6    -0.307288913276E+03    0.31043E-06   -0.73180E-07  2700   0.903E-03
   1 F= -.30728891E+03 E0= -.30728891E+03  d E =-.505421E-33
  in kB      -5.31115   -11.87783    -4.55224     0.13690     0.17319    -0.16122
  largest force 5.5 meV/Å
point 8
DAV:   6    -0.307288941015E+03   -0.36747E-07   -0.88747E-07  2700   0.103E-02
   1 F= -.30728894E+03 E0= -.30728894E+03  d E =-.590716E-33
  in kB      -5.35413   -11.83984    -4.59425     0.14465     0.19066    -0.17679
  largest force 10.5 meV/Å
point 9
DAV:   6    -0.307288916300E+03   -0.11148E-05   -0.37449E-06  4215   0.129E-02
   1 F= -.30728892E+03 E0= -.30728892E+03  d E =-.112424E-32
  in kB      -5.34246   -11.82490    -4.68277     0.18546     0.20900    -0.19953
  largest force 8.6 meV/Å
point 10
DAV:  11    -0.307281439424E+03   -0.10345E-05   -0.92935E-07  2820   0.797E-03
   1 F= -.30728144E+03 E0= -.30728144E+03  d E =-.121406E-29
  in kB      -5.69284   -11.98727    -6.09148     0.65954     0.55176    -0.36519
  largest force 134.7 meV/Å
point 11
DAV:  10    -0.307288831241E+03   -0.18653E-05   -0.33657E-06  3885   0.139E-02
   1 F= -.30728883E+03 E0= -.30728883E+03  d E =-.180467E-32
  in kB      -5.20960   -11.71688    -4.63355     0.21572     0.20265    -0.18950
  largest force 13.2 meV/Å
point 12
DAV:   5    -0.307288858268E+03   -0.93787E-06   -0.55447E-06  4170   0.127E-02
   1 F= -.30728886E+03 E0= -.30728886E+03  d E =-.176958E-32
  in kB      -5.29723   -11.81170    -4.71308     0.20291     0.20371    -0.19523
  largest force 7.5 meV/Å
point 13
DAV:  10    -0.307268313623E+03   -0.11358E-05   -0.12905E-05  5010   0.264E-02
   1 F= -.30726831E+03 E0= -.30726831E+03  d E =-.131203E-34
  in kB      -7.66888   -14.71431    -6.44291    -0.32794     0.58108    -0.47755
  largest force 417.3 meV/Å
point 14
DAV:  12    -0.307288912304E+03   -0.15052E-05   -0.19248E-06  2790   0.961E-03
   1 F= -.30728891E+03 E0= -.30728891E+03  d E =-.182491E-32
  in kB      -5.38841   -11.91461    -4.67224     0.16318     0.19096    -0.20865
  largest force 10.1 meV/Å
point 15
DAV:   5    -0.307288921279E+03   -0.88566E-06   -0.18977E-05  5940   0.230E-02
   1 F= -.30728892E+03 E0= -.30728892E+03  d E =-.103247E-32
  in kB      -5.47977   -11.99655    -4.73368     0.15870     0.19760    -0.19135
  largest force 12.6 meV/Å
point 16
DAV:  13    -0.307269498622E+03   -0.18739E-05   -0.60750E-06  3720   0.152E-02
   1 F= -.30726950E+03 E0= -.30726950E+03  d E =-.160225E-41
  in kB      -8.70126   -15.07007    -6.54858    -0.03098     0.25691     0.58195
  largest force 298.1 meV/Å
point 17
DAV:  12    -0.307288776482E+03    0.17962E-05   -0.13577E-05  4935   0.233E-02
   1 F= -.30728878E+03 E0= -.30728878E+03  d E =-.139719E-33
  in kB      -5.48894   -12.04568    -4.65992     0.12016     0.25673    -0.09492
  largest force 13.6 meV/Å
point 18
DAV:   7    -0.307288884956E+03   -0.35533E-06   -0.25713E-06  2655   0.109E-02
   1 F= -.30728888E+03 E0= -.30728888E+03  d E =-.385698E-33
  in kB      -5.44694   -11.97295    -4.65796     0.15052     0.20938    -0.13454
  largest force 8.4 meV/Å
point 19
DAV:   5    -0.307288884663E+03    0.36503E-07   -0.11323E-07  2250   0.217E-03
   1 F= -.30728888E+03 E0= -.30728888E+03  d E =-.429368E-33
  in kB      -5.43213   -11.95692    -4.64188     0.14910     0.20955    -0.13477
  largest force 8.3 meV/Å
```

The last point's cell, positions and forces are:

```
  volume of cell :      542.88
      direct lattice vectors                 reciprocal lattice vectors
     6.129168500 -0.000000000  0.000000000     0.163154268 -0.027445412 -0.003089294
     1.277716200  7.595617400 -0.000000000     0.000000000  0.131654867 -0.032442146
     0.704180000  2.873527500 11.661185400     0.000000000  0.000000000  0.085754575

 POSITION                                       TOTAL-FORCE (eV/Angst)
 -----------------------------------------------------------------------------------
      2.73797      5.11518      2.32467         0.000436      0.000137     -0.000513
      4.38493      0.87963      3.20933        -0.000283     -0.000305     -0.000681
      4.83678      2.57031      0.53672        -0.000591      0.000497      0.002312
      5.05187      4.92892      3.98689         0.000172     -0.000045     -0.001863
      2.76211      7.79565      6.69304         0.000835      0.001734     -0.000263
      2.98035      5.31095      5.14696        -0.000123      0.000203     -0.001767
      5.56193      6.94908      0.77613         0.001947     -0.001767      0.001098
      6.25873      5.03215      5.94742        -0.000832      0.000079     -0.001425
      2.43569      3.65135      8.43071         0.005256     -0.000987      0.001467
      7.29321      8.00675     11.02000         0.000131      0.001580      0.001617
      0.28938      0.49343      1.97402        -0.000469     -0.000397     -0.000974
      7.11728      6.75249      8.19769         0.001927      0.002925      0.001498
      4.85761      9.26789      7.41329         0.002224      0.000556      0.000602
      7.13787      6.67413      3.81687         0.000184      0.000975     -0.000773
      3.22998      7.49834      9.19106        -0.000723      0.001909      0.000669
      5.11448      9.70190      9.83221         0.001159      0.003879     -0.003676
      2.49706      3.00942      0.96024        -0.000201      0.000750      0.000932
      1.62914      2.91161      5.61242         0.000396     -0.000152     -0.000565
      3.94423      4.82681      0.17428        -0.000167     -0.001006      0.000677
      4.24787      4.48034      9.82344        -0.000644     -0.002836      0.000431
      2.80004      8.21644      4.02882        -0.000257      0.000560     -0.000408
      4.42431      3.47475      5.74587         0.000004      0.000209     -0.001739
      4.78983      6.85547      5.43292        -0.000248     -0.000161     -0.000282
      6.22139      2.44980      3.34164         0.000087      0.000141     -0.000185
      2.90508      2.92734      3.50724        -0.000144      0.000500     -0.000686
      6.83894      8.65127      5.18545         0.000150     -0.000277     -0.000462
      6.36319      4.83127      1.81947         0.000191     -0.000500     -0.000540
      2.01299     10.27648     10.96005        -0.002526     -0.002908      0.003113
      4.21573      5.33207      7.21395        -0.000337     -0.000440     -0.001834
      7.67544      9.24053      8.36917         0.000227     -0.001879     -0.000109
      4.60685      5.18098      5.60426        -0.000103      0.000399      0.000841
      7.31151      8.34762      3.57397        -0.000091     -0.000411      0.001089
      2.13132      7.80422      8.13223        -0.001027      0.000458     -0.000246
      7.08582      6.24975      0.56443        -0.002247      0.001955     -0.001952
      3.95014      3.72818      1.49168         0.000186      0.000547     -0.000698
      4.07141      3.26493      8.60684        -0.004561     -0.005798      0.003922
      3.23864      1.52583      5.20056         0.000128     -0.000015      0.000511
      1.24948      4.38407      3.97093        -0.000067     -0.000109      0.000862
 -----------------------------------------------------------------------------------
    total drift:                               -0.000225      0.000723      0.000456
```

Strain 2 reversed is ε₂ = −1%.

```
point 1
DAV:  12    -0.307267855365E+03   -0.76250E-06   -0.10127E-06  2850   0.720E-03
   1 F= -.30726786E+03 E0= -.30726786E+03  d E =-.721666E-14
  in kB       2.53154    18.98263     3.03522    -0.01030    -0.28578    -0.47421
  largest force 527.5 meV/Å
point 2
DAV:   9    -0.307290116063E+03   -0.10466E-05   -0.34828E-06  3195   0.194E-02
   1 F= -.30729012E+03 E0= -.30729012E+03  d E =-.144675E-11
  in kB      -2.60743     5.09002    -2.76776    -0.35105    -0.22627    -0.06732
  largest force 43.0 meV/Å
point 3
DAV:   9    -0.307290039745E+03   -0.45336E-06   -0.43518E-06  3435   0.168E-02
   1 F= -.30729004E+03 E0= -.30729004E+03  d E =-.185302E-12
  in kB      -2.34121     4.46430    -3.43995    -0.14856     0.02921    -0.08621
  largest force 42.2 meV/Å
point 4
DAV:   7    -0.307291214161E+03    0.70451E-06   -0.75332E-06  4710   0.273E-02
   1 F= -.30729121E+03 E0= -.30729121E+03  d E =-.640989E-11
  in kB      -2.68707     4.82399    -3.32156    -0.28359    -0.11042    -0.02953
  largest force 8.6 meV/Å
point 5
DAV:   6    -0.307291126275E+03   -0.24503E-06   -0.13137E-05  5505   0.234E-02
   1 F= -.30729113E+03 E0= -.30729113E+03  d E =-.896267E-11
  in kB      -2.69195     4.85264    -3.23589    -0.29502    -0.05889    -0.12763
  largest force 6.9 meV/Å
point 6
DAV:   8    -0.307289735790E+03    0.10215E-05   -0.72077E-06  4620   0.199E-02
   1 F= -.30728974E+03 E0= -.30728974E+03  d E =-.437418E-11
  in kB      -2.78917     4.67204    -3.49434    -0.27512     0.03586    -0.41746
  largest force 25.0 meV/Å
point 7
DAV:   7    -0.307290996295E+03   -0.71905E-07   -0.50880E-06  4275   0.168E-02
   1 F= -.30729100E+03 E0= -.30729100E+03  d E =-.136418E-10
  in kB      -2.75737     4.73652    -3.39272    -0.27333    -0.11227    -0.18923
  largest force 11.3 meV/Å
point 8
DAV:   6    -0.307291134970E+03   -0.47871E-06   -0.21250E-06  2835   0.165E-02
   1 F= -.30729113E+03 E0= -.30729113E+03  d E =-.124553E-10
  in kB      -2.59973     4.92235    -3.19904    -0.25758    -0.11741    -0.15651
  largest force 4.5 meV/Å
point 9
DAV:   6    -0.307291164157E+03    0.27016E-06   -0.66723E-07  2640   0.106E-02
   1 F= -.30729116E+03 E0= -.30729116E+03  d E =-.111197E-10
  in kB      -2.55067     4.95503    -3.21958    -0.26987    -0.09854    -0.13903
  largest force 5.0 meV/Å
point 10
DAV:   5    -0.307291164275E+03   -0.10594E-07   -0.11942E-07  2250   0.243E-03
   1 F= -.30729116E+03 E0= -.30729116E+03  d E =-.117220E-10
  in kB      -2.53514     4.96886    -3.20739    -0.27002    -0.09888    -0.13859
  largest force 5.3 meV/Å
```

The last point's cell, positions and forces are:

```
  volume of cell :      532.13
      direct lattice vectors                 reciprocal lattice vectors
     6.129168500 -0.000000000  0.000000000     0.163154268 -0.027999865 -0.003089294
     1.277716200  7.445209200  0.000000000     0.000000000  0.134314560 -0.032442145
     0.704180000  2.816625900 11.661185400    -0.000000000 -0.000000000  0.085754575

 POSITION                                       TOTAL-FORCE (eV/Angst)
 -----------------------------------------------------------------------------------
      2.74410      5.04555      2.31528         0.000955     -0.000063     -0.001319
      4.40498      0.86908      3.19360        -0.000567     -0.000694     -0.000262
      4.84364      2.50582      0.52496         0.001850     -0.001108     -0.000176
      5.06785      4.81457      4.00727        -0.000285      0.000690     -0.000133
      2.74005      7.59689      6.69150        -0.001108      0.003289      0.001995
      3.00765      5.20842      5.16978        -0.000503     -0.000811     -0.001004
      5.56641      6.85090      0.75301         0.001449     -0.000717     -0.002436
      6.28237      4.92937      5.96637        -0.000252      0.000187      0.000008
      2.41349      3.60041      8.42810        -0.000987     -0.001118      0.001775
      7.24343      7.83360     10.98707         0.002632      0.001639     -0.001041
      1.58620      7.90998      1.96184         0.000149      0.000697      0.000309
      7.09418      6.58011      8.21515         0.000722      0.000156     -0.004209
      4.83766      9.05778      7.43613        -0.001158      0.001171      0.001168
      7.14111      6.53264      3.83006         0.000378     -0.001257     -0.001042
      3.20516      7.33704      9.19745        -0.001862     -0.001566     -0.001694
      5.05065      9.48896      9.86144         0.000131      0.000188      0.002064
      2.50301      2.91955      0.97909        -0.000500      0.000728     -0.001845
      1.63163      2.84700      5.62044         0.000239      0.000310      0.001031
      3.92056      4.74503      0.15592         0.000166      0.000654     -0.000412
      4.19820      4.41600      9.85854         0.001493      0.000787      0.001627
      2.81803      8.04817      4.01131         0.000097      0.000119     -0.000063
      4.44944      3.37827      5.78465         0.000519     -0.000477      0.000762
      4.82465      6.73488      5.44801         0.000230      0.001363      0.001008
      6.24705      2.42810      3.30239        -0.000495      0.000646      0.000855
      2.93577      2.88424      3.52130        -0.000023      0.000179     -0.000900
      6.86420      8.50929      5.16717         0.000454     -0.001108      0.000311
      6.36220      4.75360      1.80161         0.001179      0.000584     -0.000283
      0.70832      2.65762     10.90537         0.002577      0.000227      0.000343
      4.24205      5.23835      7.23684        -0.000577     -0.000602      0.000188
      7.65498      9.06854      8.34308        -0.001690     -0.002360      0.002819
      4.63269      5.06916      5.62762         0.000218     -0.000133     -0.000663
      7.32914      8.19132      3.55944         0.000427     -0.000317      0.000273
      2.11046      7.62833      8.13021         0.001026     -0.000300     -0.001548
      7.07792      6.13124      0.51731        -0.004065     -0.001421      0.003114
      3.95572      3.66032      1.48308        -0.001970      0.000524      0.002525
      4.04172      3.19862      8.64073        -0.000913      0.000051     -0.002737
      3.25304      1.49225      5.21048         0.000028     -0.000160     -0.000237
      1.27089      4.30568      3.97326         0.000034      0.000023     -0.000171
 -----------------------------------------------------------------------------------
    total drift:                               -0.001365     -0.000588     -0.001353
```

Strain 3 is ε₃ = 1%.

```
point 1
DAV:  12    -0.307268209608E+03   -0.32177E-06   -0.97204E-07  2775   0.702E-03
   1 F= -.30726821E+03 E0= -.30726821E+03  d E =-.101770E-41
  in kB     -10.07614   -10.32395   -24.25529     0.04130     0.24185     0.61785
  largest force 446.9 meV/Å
point 2
DAV:  11    -0.307297986427E+03    0.11522E-05   -0.40091E-06  3315   0.167E-02
   1 F= -.30729799E+03 E0= -.30729799E+03  d E =-.107128E-11
  in kB      -5.20096    -5.01820    -6.01662     0.02991    -0.01184    -0.17969
  largest force 42.7 meV/Å
point 3
DAV:   9    -0.307298031042E+03    0.12278E-05   -0.88553E-06  4800   0.205E-02
   1 F= -.30729803E+03 E0= -.30729803E+03  d E =-.543949E-12
  in kB      -3.97031    -3.97177    -5.30292     0.00499     0.06283    -0.25636
  largest force 39.9 meV/Å
point 4
DAV:   7    -0.307298890360E+03    0.56935E-06   -0.54645E-06  4440   0.191E-02
   1 F= -.30729889E+03 E0= -.30729889E+03  d E =-.893776E-38
  in kB      -4.73803    -4.49297    -6.17743    -0.07075     0.02159    -0.08531
  largest force 11.8 meV/Å
point 5
DAV:   7    -0.307298762416E+03    0.16349E-07   -0.17958E-06  3180   0.118E-02
   1 F= -.30729876E+03 E0= -.30729876E+03  d E =-.173973E-35
  in kB      -5.03603    -4.74501    -6.40538    -0.02089    -0.01609    -0.12769
  largest force 19.1 meV/Å
point 6
DAV:   6    -0.307298905938E+03    0.61212E-06   -0.16657E-06  2760   0.158E-02
   1 F= -.30729891E+03 E0= -.30729891E+03  d E =-.197181E-36
  in kB      -4.83507    -4.57769    -6.24133    -0.03323     0.00159    -0.10683
  largest force 7.5 meV/Å
point 7
DAV:   9    -0.307298776395E+03    0.13739E-06   -0.15883E-06  2670   0.987E-03
   1 F= -.30729878E+03 E0= -.30729878E+03  d E =-.139868E-38
  in kB      -4.38147    -4.22545    -5.86803    -0.06626     0.09896    -0.13784
  largest force 21.3 meV/Å
point 8
DAV:   6    -0.307298949753E+03   -0.59057E-06   -0.13597E-05  5565   0.250E-02
   1 F= -.30729895E+03 E0= -.30729895E+03  d E =-.720270E-37
  in kB      -4.74404    -4.52923    -6.18194    -0.04048     0.04021    -0.12950
  largest force 6.6 meV/Å
point 9
DAV:   6    -0.307298925597E+03   -0.95705E-06   -0.12435E-06  2730   0.132E-02
   1 F= -.30729893E+03 E0= -.30729893E+03  d E =-.300912E-36
  in kB      -4.75052    -4.52129    -6.13382    -0.06136     0.00356    -0.12179
  largest force 2.9 meV/Å
point 10
DAV:   5    -0.307298925697E+03   -0.59055E-07   -0.13481E-07  2250   0.299E-03
   1 F= -.30729893E+03 E0= -.30729893E+03  d E =-.287518E-36
  in kB      -4.72711    -4.49622    -6.10673    -0.06043     0.00427    -0.12273
  largest force 3.3 meV/Å
```

The last point's cell, positions and forces are:

```
  volume of cell :      542.88
      direct lattice vectors                 reciprocal lattice vectors
     6.129168500 -0.000000000  0.000000000     0.163154268 -0.027719866 -0.003058707
     1.277716200  7.520413300  0.000000000     0.000000000  0.132971415 -0.032120936
     0.704180000  2.845076700 11.777797300    -0.000000000 -0.000000000  0.084905520

 POSITION                                       TOTAL-FORCE (eV/Angst)
 -----------------------------------------------------------------------------------
      2.73285      5.08241      2.35811         0.000573      0.000404     -0.000151
      4.38404      0.87506      3.24373         0.000155      0.000134     -0.000239
      4.82662      2.54109      0.56345        -0.000561     -0.000312     -0.000969
      5.04939      4.88126      4.03950         0.000480     -0.000014     -0.001401
      2.73877      7.70888      6.75952         0.000394     -0.000234      0.000300
      2.98269      5.26342      5.20061        -0.000430     -0.000471      0.000503
      5.57066      6.90451      0.75571         0.001172     -0.001615      0.001528
      6.25911      4.98715      5.99970         0.000439      0.000231      0.000411
      2.44516      3.61857      8.51910        -0.001326      0.000116      0.000176
      7.29747      7.90641     11.15086         0.000418      0.000605     -0.001476
      1.56688      8.00366      2.01117         0.000190      0.000276     -0.000252
      7.10877      6.66590      8.28177        -0.000441     -0.000385      0.000487
      4.84899      9.16476      7.47142         0.001095     -0.000261      0.000247
      7.13154      6.60555      3.86609        -0.000112     -0.000627     -0.000677
      3.23214      7.39772      9.25741         0.000846     -0.001694      0.000526
      5.12823      9.57675      9.89585        -0.000626     -0.000566      0.000483
      2.48957      2.97094      1.00671        -0.000785      0.002292     -0.001156
      1.62215      2.88643      5.66078        -0.000126      0.000223      0.000664
      3.92500      4.79147      0.20147         0.001684      0.001520      0.000439
      4.27748      4.42897      9.89732        -0.001090      0.000381      0.000397
      2.79793      8.13717      4.06667        -0.000280     -0.000145      0.000310
      4.42863      3.42962      5.80276        -0.000008     -0.000658     -0.000561
      4.79140      6.80142      5.48994        -0.000344     -0.000282      0.000167
      6.22212      2.44324      3.36582        -0.000749     -0.000437      0.000223
      2.90880      2.90911      3.55487        -0.000302     -0.000318     -0.001379
      6.84016      8.58253      5.21881        -0.000350     -0.000056      0.001226
      6.34876      4.80246      1.84650         0.001808     -0.000171     -0.000785
      2.04056     10.17109     11.07425        -0.002117      0.002409      0.000871
      4.21653      5.28244      7.26943        -0.000247     -0.000846      0.000423
      7.68003      9.14904      8.45965         0.000843      0.000592      0.001991
      4.60803      5.12942      5.65938         0.000113      0.000098     -0.000447
      7.30970      8.27220      3.60919         0.000094      0.000006      0.000155
      2.12813      7.71143      8.20686        -0.000789     -0.000215     -0.001216
      7.09008      6.18742      0.56967        -0.000466      0.000897      0.000761
      3.94424      3.69809      1.52357        -0.000048     -0.001815      0.001068
      4.08045      3.22076      8.67577         0.000448      0.000939     -0.002587
      3.23638      1.51449      5.24920         0.000225     -0.000089     -0.000245
      1.24884      4.34956      4.01239         0.000221      0.000087      0.000189
 -----------------------------------------------------------------------------------
    total drift:                               -0.001266      0.001992     -0.000239
```

Strain 3 reversed is ε₃ = −1%.

```
point 1
DAV:  12    -0.307270054530E+03   -0.97351E-06   -0.10324E-06  2820   0.726E-03
   1 F= -.30727005E+03 E0= -.30727005E+03  d E =-.136623E-18
  in kB       2.76986     3.26668    17.84443    -0.07064    -0.26458    -1.11014
  largest force 484.8 meV/Å
point 2
DAV:  12    -0.307300302109E+03    0.18145E-06   -0.27128E-06  2790   0.139E-02
   1 F= -.30730030E+03 E0= -.30730030E+03  d E =-.168127E-14
  in kB      -2.54833    -2.61732    -1.12113    -0.01436     0.19885    -0.24828
  largest force 70.8 meV/Å
point 3
DAV:  10    -0.307299612013E+03   -0.18755E-05   -0.41572E-07  2685   0.683E-03
   1 F= -.30729961E+03 E0= -.30729961E+03  d E =-.841054E-49
  in kB      -3.76024    -3.26021    -1.87666    -0.09238     0.03349     0.14728
  largest force 57.8 meV/Å
point 4
DAV:   9    -0.307301765868E+03   -0.76025E-06   -0.30390E-06  3165   0.129E-02
   1 F= -.30730177E+03 E0= -.30730177E+03  d E =-.125048E-11
  in kB      -2.88486    -2.92644    -1.19972     0.07809     0.05714    -0.15555
  largest force 16.5 meV/Å
point 5
DAV:   7    -0.307301809603E+03    0.69740E-06   -0.29606E-06  3480   0.184E-02
   1 F= -.30730181E+03 E0= -.30730181E+03  d E =-.147978E-47
  in kB      -3.28095    -3.24676    -1.53408    -0.09263     0.10984    -0.03058
  largest force 12.9 meV/Å
point 6
DAV:   6    -0.307302057927E+03    0.11947E-07   -0.61823E-06  4125   0.161E-02
   1 F= -.30730206E+03 E0= -.30730206E+03  d E =-.457913E-48
  in kB      -3.09022    -3.09401    -1.46890    -0.00382     0.10331    -0.09358
  largest force 6.9 meV/Å
point 7
DAV:  11    -0.307291677932E+03   -0.11388E-05   -0.12868E-06  2835   0.960E-03
   1 F= -.30729168E+03 E0= -.30729168E+03  d E =-.544332E-12
  in kB      -2.77707    -3.22637    -2.41087     0.56199     0.22356    -0.63335
  largest force 113.2 meV/Å
point 8
DAV:  10    -0.307302021826E+03   -0.55341E-06   -0.65575E-07  2640   0.829E-03
   1 F= -.30730202E+03 E0= -.30730202E+03  d E =-.338345E-47
  in kB      -2.91819    -2.96400    -1.46610     0.09110     0.07505    -0.22395
  largest force 8.6 meV/Å
point 9
DAV:   6    -0.307302069987E+03   -0.18390E-06   -0.87246E-07  2685   0.110E-02
   1 F= -.30730207E+03 E0= -.30730207E+03  d E =-.718439E-46
  in kB      -3.02955    -3.07811    -1.58542     0.06040     0.07360    -0.20233
  largest force 5.2 meV/Å
point 10
DAV:   5    -0.307302070228E+03   -0.48440E-07   -0.12196E-07  2250   0.274E-03
   1 F= -.30730207E+03 E0= -.30730207E+03  d E =-.825636E-46
  in kB      -3.01314    -3.06021    -1.56669     0.05945     0.07411    -0.20259
  largest force 5.0 meV/Å
```

The last point's cell, positions and forces are:

```
  volume of cell :      532.13
      direct lattice vectors                 reciprocal lattice vectors
     6.129168500 -0.000000000  0.000000000     0.163154268 -0.027719866 -0.003120499
     1.277716200  7.520413300  0.000000000     0.000000000  0.132971415 -0.032769844
     0.704180000  2.845076700 11.544573500    -0.000000000 -0.000000000  0.086620783

 POSITION                                       TOTAL-FORCE (eV/Angst)
 -----------------------------------------------------------------------------------
      2.75039      5.07832      2.27979         0.000017      0.000286      0.000067
      4.40734      0.87252      3.16384        -0.000024     -0.000521     -0.000744
      4.85151      2.52474      0.50666        -0.000264      0.000816     -0.000317
      5.07088      4.86463      3.95174         0.000023      0.000247      0.000375
      2.77218      7.69230      6.62355        -0.002869     -0.001910     -0.001130
      3.00637      5.25751      5.11391        -0.000010      0.000187      0.000649
      5.55490      6.89164      0.78029        -0.000468     -0.001695      0.000354
      6.28234      4.97335      5.91140        -0.000008      0.000514     -0.001188
      2.40504      3.64003      8.33621         0.002285     -0.002582      0.001125
      7.23445      7.93598     10.85625         0.002118      0.000231      0.002498
      0.30866      0.47600      1.92658        -0.000208      0.000248      0.000897
      7.10426      6.66759      8.11386        -0.000157      0.001000      0.001953
      4.84802      9.16436      7.38173         0.000656      0.001499      0.000073
      7.15060      6.59872      3.78021         0.000454      0.000897      0.000362
      3.19926      7.43510      9.12913        -0.000182      0.000300     -0.001799
      5.02454      9.62163      9.80218         0.003642     -0.000226     -0.003403
      2.50831      2.95624      0.93459         0.000417     -0.001450      0.001210
      1.64130      2.87340      5.57166         0.000409      0.000138     -0.000269
      3.94242      4.77162      0.12665        -0.001671      0.000534     -0.000104
      4.16696      4.47305      9.78428        -0.001807     -0.000929      0.000980
      2.82226      8.12698      3.97410        -0.000705      0.000386     -0.000505
      4.44592      3.42314      5.72321        -0.000157      0.000079     -0.000299
      4.82463      6.79015      5.39044         0.000366     -0.000687      0.000231
      6.24629      2.43441      3.28346        -0.000031     -0.000502     -0.000120
      2.93227      2.90107      3.47318         0.000145     -0.000037      0.000082
      6.86588      8.57405      5.13762        -0.000063     -0.000209     -0.000536
      6.37870      4.77735      1.77324        -0.000805      0.000742     -0.000564
      0.67293      2.68997     10.79532        -0.000795      0.001089     -0.000070
      4.24216      5.28724      7.17879        -0.000282     -0.001179     -0.000593
      7.65022      9.16011      8.25182         0.001877      0.000201     -0.000873
      4.63224      5.12104      5.56975         0.000514      0.000371      0.001034
      7.33287      8.26563      3.52689         0.000474     -0.000107     -0.000241
      2.11477      7.72309      8.05031         0.000694      0.000227      0.001502
      7.07047      6.19287      0.51365         0.000245      0.000434     -0.001696
      3.96067      3.68656      1.45335         0.000691      0.000035     -0.000772
      4.03108      3.24591      8.57474        -0.004501      0.002011      0.000310
      3.25747      1.50289      5.16408        -0.000210     -0.000154      0.000710
      1.27228      4.34042      3.93022         0.000188     -0.000283      0.000809
 -----------------------------------------------------------------------------------
    total drift:                                0.000991     -0.001839      0.000329
```

Strain 4 is ε₄ = 1.5%.

```
point 1
DAV:  12    -0.307277226198E+03   -0.21378E-06   -0.93215E-07  2835   0.701E-03
   1 F= -.30727723E+03 E0= -.30727723E+03  d E =-.449974E-47
  in kB      -4.72916    -3.15903    -3.31394     0.24413   -10.81849    -0.44602
  largest force 404.3 meV/Å
point 2
DAV:  10    -0.307301420107E+03   -0.18815E-05   -0.72708E-07  2655   0.954E-03
   1 F= -.30730142E+03 E0= -.30730142E+03  d E =-.906171E-45
  in kB      -4.25328    -3.39164    -3.88454    -0.08703    -1.01188    -0.39954
  largest force 67.3 meV/Å
point 3
DAV:  10    -0.307301587778E+03   -0.15766E-05   -0.29241E-07  2505   0.385E-03
   1 F= -.30730159E+03 E0= -.30730159E+03  d E =-.339595E-40
  in kB      -4.03975    -3.39590    -3.67902     0.00646    -0.52323    -0.39831
  largest force 64.7 meV/Å
point 4
DAV:   8    -0.307302498405E+03    0.30653E-06   -0.10247E-05  4605   0.208E-02
   1 F= -.30730250E+03 E0= -.30730250E+03  d E =-.267349E-41
  in kB      -4.12359    -3.51412    -3.81919    -0.05446    -0.86570    -0.36774
  largest force 12.6 meV/Å
point 5
DAV:   6    -0.307302446894E+03   -0.23327E-06   -0.82000E-06  4770   0.174E-02
   1 F= -.30730245E+03 E0= -.30730245E+03  d E =-.440365E-42
  in kB      -4.23598    -3.62091    -3.90644    -0.09871    -0.90387    -0.26717
  largest force 12.8 meV/Å
point 6
DAV:   7    -0.307302000148E+03    0.74528E-06   -0.12944E-06  2895   0.135E-02
   1 F= -.30730200E+03 E0= -.30730200E+03  d E =-.826269E-43
  in kB      -4.14706    -3.64142    -3.95651    -0.14411    -0.85697    -0.22474
  largest force 17.6 meV/Å
point 7
DAV:   6    -0.307302425961E+03   -0.14956E-05   -0.83863E-06  5190   0.174E-02
   1 F= -.30730243E+03 E0= -.30730243E+03  d E =-.783910E-42
  in kB      -4.15976    -3.61089    -3.89899    -0.11954    -0.83829    -0.30398
  largest force 11.9 meV/Å
point 8
DAV:   6    -0.307302458685E+03   -0.20844E-06   -0.75510E-07  2745   0.884E-03
   1 F= -.30730246E+03 E0= -.30730246E+03  d E =-.191533E-41
  in kB      -4.11574    -3.55771    -3.84043    -0.11314    -0.78446    -0.33851
  largest force 8.1 meV/Å
point 9
DAV:   6    -0.307302493130E+03    0.32176E-06   -0.85815E-07  2700   0.898E-03
   1 F= -.30730249E+03 E0= -.30730249E+03  d E =-.159552E-41
  in kB      -4.13705    -3.56049    -3.82950    -0.11827    -0.83554    -0.29433
  largest force 3.7 meV/Å
point 10
DAV:   5    -0.307302493060E+03   -0.20944E-07   -0.12975E-07  2250   0.253E-03
   1 F= -.30730249E+03 E0= -.30730249E+03  d E =-.166934E-41
  in kB      -4.12482    -3.54921    -3.81733    -0.11974    -0.83503    -0.29370
  largest force 4.0 meV/Å
```

The last point's cell, positions and forces are:

```
  volume of cell :      537.48
      direct lattice vectors                 reciprocal lattice vectors
     6.129168500 -0.000000000  0.000000000     0.163154268 -0.027698255 -0.002881557
     1.277716200  7.520413300  0.056403100     0.000000000  0.133222225 -0.033441312
     0.704180000  2.932535600 11.682523500    -0.000000000 -0.000643195  0.085759399

 POSITION                                       TOTAL-FORCE (eV/Angst)
 -----------------------------------------------------------------------------------
      2.74605      5.12248      2.35649        -0.000736      0.000481      0.000423
      4.39604      0.91671      3.21015        -0.000261     -0.000073     -0.000070
      4.82587      2.57848      0.54932        -0.000215     -0.000333      0.000278
      5.06151      4.91231      4.03205        -0.000228     -0.000232      0.000601
      2.75581      7.72280      6.75346        -0.000805      0.000718     -0.000466
      2.99552      5.29100      5.19645        -0.000391      0.000055      0.000453
      5.56410      6.94321      0.80881         0.000003      0.000972     -0.000897
      6.27177      5.00690      5.99368        -0.000352     -0.000207     -0.000100
      2.42776      3.65091      8.45464         0.002647      0.002394     -0.001860
      7.28342      8.04774     11.07523        -0.000504     -0.000457     -0.001040
      0.29855      0.53170      1.97167        -0.000058     -0.000779     -0.000793
      7.07765      6.71908      8.24597         0.001147      0.000328      0.000453
      4.84950      9.18695      7.49666         0.000589     -0.000366     -0.000136
      7.14319      6.64068      3.87242        -0.000035     -0.000261     -0.000080
      3.19670      7.41810      9.25568         0.001338      0.000043     -0.000098
      5.08188      9.61204      9.91883        -0.003695      0.000462      0.000697
      2.49055      3.01312      1.00044        -0.001204      0.000221     -0.001683
      1.63170      2.90672      5.64039        -0.000108     -0.000131      0.000043
      3.92986      4.83131      0.19914         0.001072     -0.000168      0.001141
      4.22914      4.46294      9.87108         0.001658     -0.000132     -0.000247
      2.81065      8.17091      4.08199        -0.000431     -0.000315     -0.000179
      4.43925      3.45405      5.78929         0.000037     -0.000462     -0.000768
      4.80800      6.82491      5.48984        -0.000316     -0.000366      0.000400
      6.23450      2.48165      3.34263        -0.000272      0.000259      0.000191
      2.92184      2.94521      3.53989        -0.000675     -0.000660     -0.000005
      6.85336      8.60731      5.24205         0.000031      0.000494      0.000757
      6.36736      4.83929      1.85198        -0.000777     -0.000172     -0.000734
      0.71835      2.80148     10.93953         0.001320     -0.001551      0.000781
      4.23042      5.30365      7.26283         0.001074      0.000228     -0.000052
      7.68345      9.19382      8.42015         0.000662     -0.000243      0.002453
      4.62131      5.15341      5.65181         0.000055     -0.000059      0.000114
      7.32201      8.30952      3.62879         0.000040     -0.000014      0.000308
      2.11397      7.74679      8.18745        -0.000178     -0.000233      0.000069
      7.08474      6.23876      0.58834         0.000140      0.002174      0.000533
      3.94843      3.73372      1.51642         0.000569      0.000200      0.000021
      4.05950      3.25488      8.64623        -0.000999     -0.001786     -0.000468
      3.24779      1.53816      5.22154        -0.000135      0.000199     -0.000177
      1.26134      4.38251      4.00615        -0.000009     -0.000225      0.000136
 -----------------------------------------------------------------------------------
    total drift:                               -0.000460     -0.000279      0.001534
```

Strain 4 reversed is ε₄ = −1.5%.

```
point 1
DAV:  12    -0.307277505410E+03   -0.80225E-07   -0.11111E-06  2880   0.751E-03
   1 F= -.30727751E+03 E0= -.30727751E+03  d E =-.779406E-38
  in kB      -2.85549    -3.92894    -4.07878    -0.24702    10.73052     0.05217
  largest force 398.4 meV/Å
point 2
DAV:  10    -0.307301013251E+03   -0.10966E-05   -0.85512E-07  2640   0.971E-03
   1 F= -.30730101E+03 E0= -.30730101E+03  d E =-.749866E-11
  in kB      -3.67335    -4.16575    -3.61864     0.03581     1.01124     0.08886
  largest force 55.4 meV/Å
point 3
DAV:   9    -0.307300578048E+03   -0.17168E-05   -0.14857E-05  5415   0.181E-02
   1 F= -.30730058E+03 E0= -.30730058E+03  d E =-.931872E-11
  in kB      -3.79157    -3.77206    -3.64002    -0.03432     0.37001    -0.04187
  largest force 75.4 meV/Å
point 4
DAV:   9    -0.307302196784E+03   -0.74297E-06   -0.34979E-06  3765   0.876E-03
   1 F= -.30730220E+03 E0= -.30730220E+03  d E =-.274027E-11
  in kB      -3.55834    -3.93231    -3.67689     0.08951     0.90509     0.07271
  largest force 9.4 meV/Å
point 5
DAV:  14    -0.307302269303E+03   -0.32374E-07   -0.22553E-08  2250   0.718E-04
   1 F= -.30730227E+03 E0= -.30730227E+03  d E =-.766903E-42
  in kB      -3.71501    -4.02400    -3.75389     0.01551     0.81110     0.04475
  largest force 9.6 meV/Å
point 6
DAV:  14    -0.307302307219E+03   -0.94406E-08   -0.10035E-08  2250   0.571E-04
   1 F= -.30730231E+03 E0= -.30730231E+03  d E =-.598549E-11
  in kB      -3.66693    -3.98945    -3.78915     0.05304     0.77009     0.05680
  largest force 2.7 meV/Å
point 7
DAV:  14    -0.307302307225E+03   -0.10914E-10   -0.13028E-10  2175   0.554E-05
   1 F= -.30730231E+03 E0= -.30730231E+03  d E =-.637696E-11
  in kB      -3.66740    -3.98988    -3.78957     0.05306     0.77020     0.05676
  largest force 2.6 meV/Å
```

The last point's cell, positions and forces are:

```
  volume of cell :      537.48
      direct lattice vectors                 reciprocal lattice vectors
     6.129168500 -0.000000000  0.000000000     0.163154268 -0.027744597 -0.003297378
     1.277716200  7.520413300 -0.056403100     0.000000000  0.132735566 -0.031446629
     0.704180000  2.757617800 11.639847300     0.000000000  0.000643195  0.085759399

 POSITION                                       TOTAL-FORCE (eV/Angst)
 -----------------------------------------------------------------------------------
      2.73906      5.03821      2.28226        -0.000014     -0.000289     -0.000759
      4.39292      0.83152      3.19676         0.000265      0.000201      0.000283
      4.84833      2.48391      0.52042         0.000229     -0.000011      0.000410
      5.05709      4.83548      3.95828         0.000160      0.000246      0.000162
      2.75306      7.67897      6.62947         0.000386      0.000049      0.000904
      2.99112      5.23155      5.11597         0.000043      0.000236      0.000155
      5.56227      6.84958      0.72513         0.001309      0.000007     -0.000504
      6.26658      4.95510      5.91772        -0.000134     -0.000030     -0.000069
      2.42233      3.59860      8.41126         0.000294      0.000145     -0.000534
      7.25965      7.79107     10.93358        -0.000503      0.002279      0.001191
      1.57559      7.95065      1.90990        -0.000216      0.000169      0.000626
      7.13244      6.61684      8.14922         0.001655      0.001570     -0.000094
      4.85037      9.14186      7.35423         0.000406     -0.000111     -0.000336
      7.13692      6.56461      3.77257        -0.000162     -0.000030      0.000308
      3.23184      7.41413      9.13147        -0.001578      0.000005     -0.001084
      5.09575      9.58307      9.77570        -0.000158      0.000248     -0.000931
      2.50487      2.91505      0.94139         0.000065     -0.000995      0.000753
      1.63046      2.85503      5.59326         0.000175     -0.000070      0.000160
      3.93855      4.73009      0.12958        -0.000590     -0.000471     -0.000287
      4.22099      4.43952      9.80819        -0.000355     -0.000961     -0.000795
      2.80675      8.09442      3.95961         0.000141      0.000015      0.000143
      4.43284      3.40028      5.73473        -0.000039      0.000123     -0.000081
      4.80540      6.76787      5.38978         0.000199     -0.000057      0.000077
      6.23078      2.39729      3.30796         0.000145     -0.000100      0.000002
      2.91608      2.86499      3.48775         0.000096      0.000143      0.000111
      6.84974      8.54951      5.11435         0.000093     -0.000091     -0.000028
      6.36204      4.73917      1.77000        -0.000156      0.000046     -0.000192
      2.00038     10.05880     10.87484        -0.000275     -0.000841      0.000217
      4.22310      5.26724      7.18367        -0.000038      0.000156      0.000095
      7.64615      9.11655      8.29278         0.000904     -0.002036     -0.001159
      4.61624      5.09855      5.57593         0.000087     -0.000198     -0.000393
      7.31804      8.22947      3.50736         0.000040     -0.000098     -0.000812
      2.12692      7.68841      8.07020        -0.000277     -0.000210      0.001799
      7.07974      6.14117      0.49702        -0.001780     -0.001067     -0.000398
      3.95542      3.64891      1.46089        -0.000125      0.001002     -0.000178
      4.05724      3.21281      8.60053        -0.000648      0.000867      0.001803
      3.24356      1.48001      5.19143         0.000461      0.000044     -0.000184
      1.25771      4.30847      3.93628        -0.000106      0.000116     -0.000381
 -----------------------------------------------------------------------------------
    total drift:                               -0.003954      0.001481      0.000896
```

Strain 5 is ε₅ = 1.5%.

```
point 1
DAV:  12    -0.307279408472E+03   -0.10703E-05   -0.10276E-06  2850   0.729E-03
   1 F= -.30727941E+03 E0= -.30727941E+03  d E =-.725057E-46
  in kB      -4.95220    -3.26330    -2.47935    -1.23445    -0.25543    -9.80742
  largest force 560.9 meV/Å
point 2
DAV:  10    -0.307298559040E+03   -0.16718E-05   -0.84536E-07  2760   0.783E-03
   1 F= -.30729856E+03 E0= -.30729856E+03  d E =-.216689E-45
  in kB      -4.45914    -4.06294    -3.96602    -0.14219    -0.12521    -0.15638
  largest force 74.0 meV/Å
point 3
DAV:  10    -0.307298527835E+03   -0.13989E-05   -0.13401E-06  3210   0.860E-03
   1 F= -.30729853E+03 E0= -.30729853E+03  d E =-.384645E-41
  in kB      -3.48716    -3.79939    -3.99640     0.06502    -0.12969    -0.05703
  largest force 104.2 meV/Å
point 4
DAV:   9    -0.307301573903E+03   -0.13419E-05   -0.11862E-05  4905   0.186E-02
   1 F= -.30730157E+03 E0= -.30730157E+03  d E =-.912212E-42
  in kB      -3.72052    -3.69134    -3.69919    -0.02753    -0.22825    -1.18801
  largest force 33.1 meV/Å
point 5
DAV:  14    -0.307301671529E+03   -0.65633E-07   -0.21114E-08  2250   0.106E-03
   1 F= -.30730167E+03 E0= -.30730167E+03  d E =-.639726E-13
  in kB      -4.12660    -3.89772    -3.93731    -0.08586    -0.18820    -1.05693
  largest force 20.8 meV/Å
point 6
DAV:  14    -0.307301923824E+03    0.22515E-07   -0.16695E-08  2250   0.810E-04
   1 F= -.30730192E+03 E0= -.30730192E+03  d E =-.220506E-12
  in kB      -3.99992    -3.86145    -3.86674    -0.04998    -0.15177    -0.94363
  largest force 2.7 meV/Å
point 7
DAV:  14    -0.307301923814E+03   -0.78217E-09   -0.14942E-10  2160   0.622E-05
   1 F= -.30730192E+03 E0= -.30730192E+03  d E =-.371776E-12
  in kB      -4.00090    -3.86236    -3.86749    -0.05006    -0.15172    -0.94369
  largest force 2.6 meV/Å
```

The last point's cell, positions and forces are:

```
  volume of cell :      537.48
      direct lattice vectors                 reciprocal lattice vectors
     6.129168500 -0.000000000  0.045968800     0.163186617 -0.027719866 -0.004313193
     1.277716200  7.520413300  0.009582900     0.000243330  0.132971415 -0.032443971
     0.791638900  2.845076700 11.666466800    -0.000643196 -0.000000000  0.085759399

 POSITION                                       TOTAL-FORCE (eV/Angst)
 -----------------------------------------------------------------------------------
      2.77802      5.08083      2.33337         0.000164     -0.000033      0.000172
      4.43138      0.87808      3.23610        -0.000353      0.000263     -0.000342
      4.87382      2.52639      0.55973         0.000809      0.000881     -0.000505
      5.09011      4.87706      4.03084        -0.000509     -0.000127      0.000203
      2.77724      7.71043      6.70401         0.000467     -0.000516      0.002135
      3.01590      5.26590      5.17567        -0.000081      0.000291      0.000234
      5.59747      6.90052      0.81955        -0.000278     -0.000585     -0.000093
      6.28555      4.98413      6.00138        -0.000302      0.000006      0.000238
      2.46385      3.61597      8.48884         0.000025      0.000193     -0.000782
      7.38727      7.92418     11.06263         0.000803     -0.000168     -0.000326
      0.34067      0.48321      1.96767        -0.000451     -0.000055     -0.000304
      7.16604      6.64979      8.28110         0.002250      0.001205     -0.000289
      4.87459      9.16468      7.46048        -0.000449      0.000174      0.000423
      7.17307      6.60565      3.87387         0.000009      0.000092     -0.000105
      3.28402      7.41895      9.19775        -0.000359      0.000436     -0.000619
      5.15292      9.58456      9.88465        -0.000979     -0.001305      0.000534
      2.53429      2.96061      0.99243        -0.000267     -0.000165     -0.000757
      1.65290      2.88512      5.63013        -0.000048      0.000082     -0.000033
      3.97243      4.77508      0.18206        -0.000972      0.000853      0.000733
      4.28636      4.43832      9.87122        -0.000259      0.000703      0.000186
      2.84120      8.13649      4.03662        -0.000237     -0.000046     -0.000053
      4.45465      3.43077      5.79186        -0.000179      0.000264      0.000287
      4.82961      6.79947      5.47240        -0.000434      0.000009     -0.000040
      6.26976      2.44269      3.36882        -0.000223      0.000154     -0.000114
      2.95374      2.90941      3.53485        -0.000204      0.000052     -0.000239
      6.87651      8.58195      5.22696         0.000076      0.000263     -0.000091
      6.40161      4.79152      1.85830        -0.000182      0.000072      0.000186
      0.84215      2.67292     10.93776         0.000342      0.000468     -0.000300
      4.23367      5.28851      7.25208         0.000248      0.000097      0.000434
      7.70083      9.14387      8.43635         0.000446     -0.000643      0.000429
      4.63759      5.12966      5.64559        -0.000175      0.000062     -0.000394
      7.35515      8.27269      3.62031        -0.000346     -0.000003      0.000090
      2.16891      7.71245      8.15308        -0.000998     -0.001798      0.000011
      7.11631      6.19329      0.59483         0.002138     -0.000626     -0.000593
      3.98765      3.68956      1.50976        -0.000365     -0.000866      0.000792
      4.10019      3.22622      8.65205         0.001164      0.000171     -0.000657
      3.26971      1.51245      5.22922         0.000302      0.000215     -0.000257
      1.28936      4.34825      3.97990        -0.000595     -0.000071     -0.000191
 -----------------------------------------------------------------------------------
    total drift:                               -0.003257     -0.000424      0.000619
```

Strain 5 reversed is ε₅ = −1.5%.

```
point 1
DAV:  12    -0.307280808312E+03   -0.22545E-07   -0.99456E-07  2925   0.703E-03
   1 F= -.30728081E+03 E0= -.30728081E+03  d E =-.503843E-46
  in kB      -2.39048    -4.14427    -5.06958     1.15151     0.24739     9.47560
  largest force 571.7 meV/Å
point 2
DAV:  10    -0.307299352212E+03   -0.16365E-05   -0.99676E-07  2850   0.873E-03
   1 F= -.30729935E+03 E0= -.30729935E+03  d E =-.130529E-12
  in kB      -3.75148    -3.80617    -3.89846     0.22220     0.35002    -0.21455
  largest force 112.6 meV/Å
point 3
DAV:  10    -0.307298723393E+03   -0.49091E-06   -0.93782E-07  2970   0.907E-03
   1 F= -.30729872E+03 E0= -.30729872E+03  d E =-.147906E-41
  in kB      -3.49407    -3.38573    -3.23078    -0.24849     0.17708    -0.33299
  largest force 114.8 meV/Å
point 4
DAV:  10    -0.307302188344E+03   -0.79214E-06   -0.60885E-07  2820   0.653E-03
   1 F= -.30730219E+03 E0= -.30730219E+03  d E =-.331006E-12
  in kB      -3.61293    -3.53720    -3.51097     0.05283     0.21270     0.52190
  largest force 27.1 meV/Å
point 5
DAV:  14    -0.307302655704E+03   -0.20147E-07   -0.88294E-08  2250   0.244E-03
   1 F= -.30730266E+03 E0= -.30730266E+03  d E =-.301109E-13
  in kB      -3.61040    -3.62026    -3.95984     0.01664     0.28327     0.74032
  largest force 11.1 meV/Å
point 6
DAV:  14    -0.307302794038E+03   -0.31374E-07   -0.17805E-08  2250   0.893E-04
   1 F= -.30730279E+03 E0= -.30730279E+03  d E =-.307976E-12
  in kB      -3.83737    -3.73060    -3.82609    -0.00891     0.25781     0.69753
  largest force 10.2 meV/Å
point 7
DAV:  14    -0.307302848735E+03    0.22264E-08   -0.12136E-08  2250   0.514E-04
   1 F= -.30730285E+03 E0= -.30730285E+03  d E =-.172944E-12
  in kB      -3.76273    -3.70206    -3.81569     0.04249     0.23523     0.65069
  largest force 3.4 meV/Å
point 8
DAV:  14    -0.307302864718E+03   -0.21391E-08   -0.52322E-09  2250   0.346E-04
   1 F= -.30730286E+03 E0= -.30730286E+03  d E =-.180951E-12
  in kB      -3.76826    -3.69479    -3.86290     0.02236     0.24559     0.65350
  largest force 2.3 meV/Å
point 9
DAV:  14    -0.307302864700E+03   -0.68758E-09   -0.12970E-10  2070   0.469E-05
   1 F= -.30730286E+03 E0= -.30730286E+03  d E =-.183329E-12
  in kB      -3.76886    -3.69534    -3.86352     0.02230     0.24555     0.65347
  largest force 2.4 meV/Å
```

The last point's cell, positions and forces are:

```
  volume of cell :      537.48
      direct lattice vectors                 reciprocal lattice vectors
     6.129168500 -0.000000000 -0.045968800     0.163140275 -0.027719866 -0.001865742
     1.277716200  7.520413300 -0.009582900    -0.000243330  0.132971415 -0.032443971
     0.616721100  2.845076700 11.655904000     0.000643196  0.000000000  0.085759399

 POSITION                                       TOTAL-FORCE (eV/Angst)
 -----------------------------------------------------------------------------------
      2.70710      5.08192      2.30399         0.000055     -0.000124      0.000245
      4.35895      0.86993      3.17059         0.000141     -0.000057     -0.000365
      4.80144      2.53967      0.50780        -0.000706     -0.000304     -0.000012
      5.02984      4.87219      3.95960         0.000069     -0.000337     -0.000068
      2.72865      7.68823      6.68009        -0.000834      0.000384      0.000716
      2.97253      5.25554      5.13836         0.000234     -0.000142     -0.000308
      5.52590      6.89388      0.71926        -0.000460      0.000855      0.000175
      6.25532      4.97762      5.90919         0.000185      0.000046      0.000138
      2.38737      3.63623      8.37032        -0.000121      0.000734      0.000119
      7.15023      7.91731     10.94665        -0.001033      0.001047     -0.000591
      1.53415      7.99986      1.95989         0.000030     -0.000172      0.000298
      7.04243      6.68788      8.12091         0.000259      0.000970     -0.001168
      4.82521      9.16342      7.38872         0.000288     -0.000087      0.000073
      7.10869      6.59967      3.77037        -0.000081      0.000072      0.000115
      3.14840      7.40835      9.18857        -0.000499     -0.000099      0.000005
      5.00959      9.60592      9.80897        -0.000280      0.000188      0.001675
      2.46190      2.97045      0.94633        -0.000372      0.000044      0.000338
      1.61061      2.87569      5.60163         0.000222      0.000002     -0.000168
      3.89613      4.79026      0.14463        -0.000257     -0.000324     -0.000351
      4.15956      4.45752      9.81332         0.000577      0.000483     -0.001034
      2.77782      8.12863      4.00396        -0.000035     -0.000056      0.000153
      4.42041      3.42221      5.73038         0.000133      0.000057      0.000301
      4.78478      6.79306      5.41005         0.000145     -0.000120     -0.000325
      6.19681      2.43642      3.28146         0.000374     -0.000082     -0.000215
      2.88542      2.90134      3.49046         0.000127     -0.000073      0.000214
      6.82824      8.57441      5.12886         0.000192      0.000231     -0.000202
      6.32822      4.78778      1.76322         0.000027     -0.000122     -0.000215
      0.59030      2.67040     10.93279         0.000238      0.000310      0.000585
      4.22391      5.27852      7.19573        -0.000026      0.000228     -0.000192
      7.63494      9.16695      8.28094         0.000359     -0.000514      0.000311
      4.60208      5.12137      5.58293         0.000268     -0.000050      0.000011
      7.28644      8.26649      3.51536         0.000136     -0.000063      0.000332
      2.07354      7.72130      8.10712        -0.000310      0.000384     -0.000630
      7.04469      6.18885      0.49072         0.000243     -0.001613      0.000360
      3.91648      3.69647      1.46527         0.001133      0.000311      0.000080
      4.01408      3.23761      8.59745        -0.000792     -0.002029     -0.000910
      3.22349      1.50565      5.18183         0.000188     -0.000080      0.000451
      1.23130      4.34300      3.96219         0.000184      0.000101      0.000061
 -----------------------------------------------------------------------------------
    total drift:                                0.000744     -0.001667      0.000844
```

Strain 6 is ε₆ = 1.5%.

```
point 1
DAV:  12    -0.307278359590E+03   -0.37365E-06   -0.10534E-06  2835   0.751E-03
   1 F= -.30727836E+03 E0= -.30727836E+03  d E =-.459783E-47
  in kB      -2.42260    -3.56640    -3.81113   -10.32247     0.24560    -1.36399
  largest force 549.6 meV/Å
point 2
DAV:   9    -0.307295438027E+03   -0.11754E-05   -0.94329E-06  4800   0.140E-02
   1 F= -.30729544E+03 E0= -.30729544E+03  d E =-.904628E-11
  in kB      -3.00994    -3.47962    -3.96248    -2.73576    -0.03510    -0.21452
  largest force 65.5 meV/Å
point 3
DAV:  10    -0.307294858834E+03   -0.11209E-05   -0.30756E-07  2595   0.592E-03
   1 F= -.30729486E+03 E0= -.30729486E+03  d E =-.118625E-10
  in kB      -3.52212    -3.31013    -3.79976    -2.55746     0.03222    -0.11177
  largest force 75.4 meV/Å
point 4
DAV:   9    -0.307296599900E+03    0.42932E-06   -0.83978E-06  5175   0.206E-02
   1 F= -.30729660E+03 E0= -.30729660E+03  d E =-.139927E-43
  in kB      -3.18074    -3.32055    -3.81476    -3.00775    -0.04302    -0.17264
  largest force 8.1 meV/Å
point 5
DAV:  14    -0.307296769439E+03   -0.33073E-07   -0.16290E-08  2250   0.671E-04
   1 F= -.30729677E+03 E0= -.30729677E+03  d E =-.250767E-42
  in kB      -3.35990    -3.45371    -3.90642    -3.01937     0.00223    -0.18207
  largest force 5.4 meV/Å
point 6
DAV:  14    -0.307296797484E+03   -0.15934E-08   -0.13059E-08  2250   0.671E-04
   1 F= -.30729680E+03 E0= -.30729680E+03  d E =-.256748E-40
  in kB      -3.43839    -3.52452    -3.95648    -3.01507     0.00510    -0.14403
  largest force 5.0 meV/Å
point 7
DAV:  14    -0.307296816960E+03   -0.25757E-08   -0.36917E-09  2235   0.276E-04
   1 F= -.30729682E+03 E0= -.30729682E+03  d E =-.263292E-41
  in kB      -3.38395    -3.46364    -3.93492    -3.01509    -0.01056    -0.13973
  largest force 1.5 meV/Å
point 8
DAV:  14    -0.307296816943E+03   -0.67303E-09   -0.12804E-10  2115   0.706E-05
   1 F= -.30729682E+03 E0= -.30729682E+03  d E =-.269115E-41
  in kB      -3.38447    -3.46406    -3.93532    -3.01512    -0.01051    -0.13978
  largest force 1.5 meV/Å
```

The last point's cell, positions and forces are:

```
  volume of cell :      537.48
      direct lattice vectors                 reciprocal lattice vectors
     6.129168500  0.045968800 -0.000000000     0.163371357 -0.028945151 -0.003089294
     1.334119300  7.529996200 -0.000000000    -0.000997342  0.132978895 -0.032442146
     0.725518100  2.850358100 11.661185400     0.000000000  0.000000000  0.085754575

 POSITION                                       TOTAL-FORCE (eV/Angst)
 -----------------------------------------------------------------------------------
      2.77994      5.09369      2.31823        -0.000025     -0.000285      0.000088
      4.41159      0.91756      3.19723         0.000087     -0.000189      0.000106
      4.88830      2.58012      0.51411        -0.000513      0.000084      0.000366
      5.08729      4.90763      3.99431         0.000003      0.000036     -0.000021
      2.82299      7.74181      6.70143        -0.000104      0.000206     -0.000264
      3.01884      5.28892      5.15362         0.000068     -0.000040     -0.000093
      5.60940      6.95749      0.77001        -0.000076      0.000188     -0.000170
      6.29134      5.01099      5.95935        -0.000058      0.000068     -0.000123
      2.43135      3.64633      8.41969         0.000161      0.000819     -0.000916
      7.33046      7.98086     11.00658        -0.000188      0.000107      0.000172
      1.64871      8.00533      1.96759        -0.000008      0.000048      0.000422
      7.18753      6.72306      8.20191         0.000425      0.000053     -0.000182
      4.92898      9.19785      7.42317        -0.000027      0.000192     -0.000032
      7.19824      6.65541      3.81942         0.000026     -0.000029      0.000078
      3.29106      7.44187      9.20196         0.000409      0.000242     -0.000180
      5.14560      9.63269      9.84572        -0.000831      0.000288     -0.000327
      2.54608      2.99127      0.95313        -0.000136      0.000102     -0.000397
      1.64963      2.89173      5.61697         0.000110      0.000088      0.000029
      3.97928      4.82765      0.17504         0.000576     -0.000047      0.000530
      4.21856      4.47717      9.84150         0.000011     -0.000398      0.000053
      2.87854      8.13985      4.02273         0.000047      0.000024     -0.000043
      4.45576      3.45612      5.75939        -0.000064      0.000043     -0.000166
      4.84307      6.82429      5.43756         0.000025     -0.000009      0.000008
      6.25086      2.48226      3.32717         0.000216     -0.000069     -0.000048
      2.93280      2.92036      3.51057        -0.000041     -0.000182     -0.000029
      6.91920      8.62328      5.17717         0.000083      0.000012      0.000017
      6.39910      4.84046      1.81423         0.000112      0.000238     -0.000193
      2.07025     10.20131     10.94025         0.000159     -0.000000     -0.000117
      4.24663      5.31639      7.22255         0.000174     -0.000012     -0.000116
      7.72528      9.21558      8.37824        -0.000013     -0.000385      0.000122
      4.64207      5.15366      5.61414         0.000045      0.000009      0.000107
      7.39287      8.32264      3.56595         0.000047     -0.000072     -0.000259
      2.19309      7.73817      8.13968        -0.000627      0.000413      0.000060
      7.12468      6.24335      0.54537        -0.001003     -0.000852      0.000767
      3.99418      3.72068      1.48431        -0.000112     -0.000421     -0.000440
      4.06408      3.25954      8.62284         0.000780     -0.000302      0.001258
      3.26190      1.52737      5.20425         0.000081      0.000096     -0.000037
      1.28414      4.35423      3.96950         0.000181     -0.000064     -0.000028
 -----------------------------------------------------------------------------------
    total drift:                               -0.000158      0.000092      0.000152
```

Strain 6 reversed is ε₆ = −1.5%.

```
point 1
DAV:  12    -0.307278313733E+03   -0.28179E-06   -0.10436E-06  2895   0.728E-03
   1 F= -.30727831E+03 E0= -.30727831E+03  d E =-.100684E-11
  in kB      -4.84944    -3.55426    -3.97453    10.30717    -0.23980     1.02468
  largest force 564.0 meV/Å
point 2
DAV:   9    -0.307294879330E+03   -0.13278E-05   -0.50446E-06  4140   0.167E-02
   1 F= -.30729488E+03 E0= -.30729488E+03  d E =-.214746E-35
  in kB      -5.05451    -4.29360    -4.00965     2.69820     0.12306     0.13135
  largest force 51.7 meV/Å
point 3
DAV:  10    -0.307294098994E+03   -0.30912E-06   -0.43766E-07  2730   0.734E-03
   1 F= -.30729410E+03 E0= -.30729410E+03  d E =-.978164E-12
  in kB      -3.52701    -3.79292    -3.92169     2.30529     0.05615    -0.40214
  largest force 80.2 meV/Å
point 4
DAV:   9    -0.307296412890E+03   -0.64725E-06   -0.72409E-06  4890   0.118E-02
   1 F= -.30729641E+03 E0= -.30729641E+03  d E =-.671415E-38
  in kB      -4.50607    -4.07435    -3.79729     2.96943     0.07204    -0.08547
  largest force 14.2 meV/Å
point 5
DAV:  14    -0.307296549262E+03    0.58109E-07   -0.30123E-08  2250   0.139E-03
   1 F= -.30729655E+03 E0= -.30729655E+03  d E =-.297080E-40
  in kB      -4.23739    -4.05526    -3.90625     3.10644     0.05668    -0.09536
  largest force 8.7 meV/Å
point 6
DAV:  14    -0.307296638340E+03    0.74724E-08   -0.18273E-08  2250   0.102E-03
   1 F= -.30729664E+03 E0= -.30729664E+03  d E =-.311782E-40
  in kB      -4.33806    -4.06840    -3.91439     3.05280     0.11733    -0.09807
  largest force 5.2 meV/Å
point 7
DAV:  14    -0.307296666628E+03    0.40018E-08   -0.65835E-09  2250   0.393E-04
   1 F= -.30729667E+03 E0= -.30729667E+03  d E =-.138986E-39
  in kB      -4.40387    -4.07583    -3.84056     3.00580     0.09275    -0.08206
  largest force 3.5 meV/Å
point 8
DAV:  14    -0.307296673988E+03   -0.62355E-08   -0.47419E-09  2205   0.393E-04
   1 F= -.30729667E+03 E0= -.30729667E+03  d E =-.115551E-39
  in kB      -4.35557    -4.06088    -3.86658     3.02288     0.10573    -0.09110
  largest force 0.9 meV/Å
point 9
DAV:  14    -0.307296673989E+03    0.30195E-09   -0.10880E-10  2070   0.571E-05
   1 F= -.30729667E+03 E0= -.30729667E+03  d E =-.117575E-39
  in kB      -4.35572    -4.06094    -3.86670     3.02285     0.10568    -0.09109
  largest force 0.9 meV/Å
```

The last point's cell, positions and forces are:

```
  volume of cell :      537.48
      direct lattice vectors                 reciprocal lattice vectors
     6.129168500 -0.045968800 -0.000000000     0.162955535 -0.026497700 -0.003089293
     1.221313100  7.510830400 -0.000000000     0.000997343  0.132978896 -0.032442146
     0.682841900  2.839795400 11.661185400     0.000000000  0.000000000  0.085754575

 POSITION                                       TOTAL-FORCE (eV/Angst)
 -----------------------------------------------------------------------------------
      2.70305      5.07004      2.32015         0.000000     -0.000072      0.000385
      4.37757      0.83109      3.20766        -0.000075      0.000041     -0.000009
      4.78676      2.48929      0.55329        -0.000123     -0.000046     -0.000299
      5.03052      4.84067      3.99756        -0.000078     -0.000161      0.000100
      2.68214      7.65915      6.68301        -0.000075     -0.000036     -0.000324
      2.96751      5.23318      5.16119        -0.000063      0.000022      0.000046
      5.51655      6.83989      0.76194        -0.000065      0.000104      0.000185
      6.24722      4.95079      5.95305        -0.000066     -0.000043      0.000049
      2.41904      3.59904      8.44474         0.000013     -0.000159      0.000234
      7.20955      7.86059     11.00123        -0.000084      0.000070      0.000109
      0.28177      0.48754      1.96811        -0.000061      0.000002     -0.000035
      7.02732      6.60875      8.20372        -0.000194      0.000248      0.000651
      4.77157      9.12735      7.42549        -0.000047      0.000049      0.000040
      7.08177      6.55085      3.82377        -0.000052      0.000015      0.000036
      3.14610      7.39050      9.18522        -0.000031     -0.000086      0.000009
      5.02702      9.55339      9.84774         0.000530     -0.000021     -0.000067
      2.44977      2.94144      0.98538        -0.000350      0.000046      0.000150
      1.61315      2.86928      5.61509        -0.000075     -0.000005     -0.000010
      3.88730      4.74023      0.15206        -0.000066      0.000411      0.000341
      4.23021      4.41551      9.84242         0.000125     -0.000329     -0.000116
      2.73929      8.12574      4.01646        -0.000023      0.000025     -0.000027
      4.41671      3.39725      5.76507        -0.000044      0.000035      0.000122
      4.76982      6.76825      5.44546        -0.000076     -0.000037     -0.000120
      6.21474      2.39746      3.32114        -0.000052     -0.000023     -0.000098
      2.90520      2.89124      3.51496        -0.000069     -0.000080      0.000047
      6.78466      8.53461      5.17694        -0.000134      0.000093      0.000007
      6.32741      4.74130      1.80702        -0.000076     -0.000036      0.000031
      0.70559      2.67007     10.92942        -0.000118      0.000103      0.000036
      4.20747      5.25184      7.22636        -0.000071     -0.000086      0.000015
      7.60575      9.09211      8.34045         0.000258      0.000054      0.000145
      4.59531      5.09763      5.61577         0.000067      0.000072     -0.000103
      7.24749      8.21721      3.56814        -0.000046      0.000004      0.000004
      2.05097      7.69486      8.12225        -0.000226     -0.000008     -0.000825
      7.03841      6.13885      0.53896         0.000714     -0.000111     -0.000370
      3.90923      3.66752      1.49065         0.000747     -0.000441     -0.000194
      4.05176      3.20133      8.62552         0.000191      0.000332      0.000009
      3.22999      1.49037      5.20622        -0.000079     -0.000025     -0.000059
      1.23459      4.33800      3.97323        -0.000127      0.000074     -0.000094
 -----------------------------------------------------------------------------------
    total drift:                               -0.003801     -0.000420      0.000636
```

### From the stresses to their changes

With a finite basis, VASP's normal stresses carry an offset, which its energies don't, and which falls as one over the volume. It can be read from any strain that changes the volume, provided that both its cells settled and stayed in the same state. Between the two signs, Simpson's rule gives the work per volume as (σ₊ + 4σ₀ + σ₋)·ε/3, and the excess of that over the rise in energy per volume, divided by the change in relative volume, is the offset.

| strain | work (MPa) | rise in energy (MPa) | change in relative volume | offset (GPa) |
| --- | --- | --- | --- | --- |
| 1 | 7.60 | 0.97 | 0.020 | 0.331 |
| 2 | 7.32 | 0.68 | 0.020 | 0.332 |
| 3 | 7.80 | 0.94 | 0.020 | 0.343 |

Their median, 0.332 GPa, times the unstrained volume over the cell's own, is taken off every normal stress from here on. The values span 0.012 GPa. That leaves the unstrained cell with a stress of 0.050 0.042 0.061 0.001 0.018 0.002 GPa.

Strain 1. Less the offset, the relaxed stress is 0.350 0.189 0.139 0.010 0.018 -0.031 GPa, and the opposite strain's -0.264 -0.100 -0.034 -0.024 0.004 0.034. Half their difference is 0.307 0.144 0.087 0.017 0.007 -0.032 GPa. From the first points, with the atoms clamped, it is 2.052 0.622 0.645 0.063 0.086 -0.081 GPa. The atoms relaxed away from where the strain put them. Taking half the difference between the two signs, the root mean square and the largest shift of each element are, in mÅ: F 24.9 and 40.3; Si 20.5 and 24.9; Se 18.2 and 21.0; Y 9.7 and 12.1.

Strain 2. Less the offset, the relaxed stress is 0.214 0.867 0.135 -0.021 0.013 -0.015 GPa, and the opposite strain's -0.082 -0.832 -0.015 0.010 0.014 0.027. Half their difference is 0.148 0.850 0.075 -0.015 0.000 -0.021 GPa. From the first points, with the atoms clamped, it is 0.622 2.202 0.681 -0.026 -0.029 0.000 GPa. The atoms relaxed away from where the strain put them. Taking half the difference between the two signs, the root mean square and the largest shift of each element are, in mÅ: F 20.9 and 36.6; Si 15.3 and 18.0; Se 19.3 and 24.0; Y 10.3 and 11.6.

Strain 3. Less the offset, the relaxed stress is 0.144 0.121 0.282 0.000 0.012 0.006 GPa, and the opposite strain's -0.034 -0.029 -0.179 -0.007 0.020 -0.006. Half their difference is 0.089 0.075 0.230 0.003 -0.004 0.006 GPa. From the first points, with the atoms clamped, it is 0.646 0.683 2.108 -0.025 -0.086 -0.006 GPa. The atoms relaxed away from where the strain put them. Taking half the difference between the two signs, the root mean square and the largest shift of each element are, in mÅ: F 31.7 and 76.5; Si 13.6 and 17.1; Se 32.5 and 45.2; Y 14.1 and 15.3.

Strain 4. Less the offset, the relaxed stress is 0.080 0.023 0.050 0.084 0.029 0.012 GPa, and the opposite strain's 0.035 0.067 0.047 -0.077 -0.006 -0.005. Half their difference is 0.023 -0.022 0.001 0.080 0.018 0.009 GPa. From the first points, with the atoms clamped, it is 0.094 -0.038 -0.038 1.077 0.025 -0.025 GPa. The atoms relaxed away from where the strain put them. Taking half the difference between the two signs, the root mean square and the largest shift of each element are, in mÅ: F 35.4 and 69.5; Si 22.0 and 32.4; Se 40.4 and 44.8; Y 9.5 and 10.9.

Strain 5. Less the offset, the relaxed stress is 0.068 0.054 0.055 0.015 0.094 0.005 GPa, and the opposite strain's 0.045 0.037 0.054 -0.025 -0.065 -0.002. Half their difference is 0.012 0.008 0.000 0.020 0.080 0.004 GPa. From the first points, with the atoms clamped, it is 0.128 -0.044 -0.130 0.025 0.964 0.119 GPa. The atoms relaxed away from where the strain put them. Taking half the difference between the two signs, the root mean square and the largest shift of each element are, in mÅ: F 27.6 and 49.7; Si 17.7 and 24.9; Se 27.0 and 31.8; Y 11.7 and 16.3.

Strain 6. Less the offset, the relaxed stress is 0.006 0.014 0.061 0.001 0.014 0.302 GPa, and the opposite strain's 0.103 0.074 0.055 -0.011 0.009 -0.302. Half their difference is -0.049 -0.030 0.003 0.006 0.002 0.302 GPa. From the first points, with the atoms clamped, it is -0.121 0.001 -0.008 -0.024 0.119 1.031 GPa. The atoms relaxed away from where the strain put them. Taking half the difference between the two signs, the root mean square and the largest shift of each element are, in mÅ: F 19.1 and 39.2; Si 15.0 and 16.8; Se 14.0 and 18.2; Y 7.8 and 8.1.

### Checks

The energies give a second estimate of each strain's stiffness, ε·Cε/|ε|², which owes nothing to the stresses. It can be much noisier, since the number of plane waves changes in steps with the cell, and so is only a check against gross errors. The sag is the work done on a cell, by the trapezoid rule, less its rise in energy, as a mean over the two signs. It is near zero if the response is linear, and large if the atoms or electrons fell into another state.

| strain | stiffness from the stresses (GPa) | from the energies (GPa) | mean sag (meV/atom) | largest shift of an atom (mÅ) | largest stress that the fit misses (GPa) |
| --- | --- | --- | --- | --- | --- |
| 1 | 30.7 | 29.8 | 0.004 | 42.5 | 0.002 |
| 2 | 85.0 | 84.8 | 0.001 | 41.6 | 0.004 |
| 3 | 23.0 | 22.4 | 0.003 | 87.1 | 0.003 |
| 4 | 5.4 | 4.9 | 0.004 | 74.0 | 0.001 |
| 5 | 5.3 | 4.9 | 0.004 | 52.3 | 0.003 |
| 6 | 20.1 | 19.9 | 0.002 | 42.2 | 0.002 |

To test the k-mesh, strain 1's relaxed cells were calculated again on a 4×3×2 mesh, without relaxing further. Less the offset, the stress came out, in GPa, as:

```
strain 1          0.3495 0.1889 0.1388 0.0107 0.0179 -0.0313
strain 1 reversed -0.2605 -0.0961 -0.0308 -0.0242 0.0039 0.0332
```

Divided by the strain's smallest component, 1%, the change in half their difference moves a constant by at most 0.21 GPa.

To test the strain's size, strain 6 was repeated at half of it.

For ε₆ = 0.75%, the points were:

```
point 1
DAV:  12    -0.307298096346E+03   -0.70611E-06   -0.10207E-06  2775   0.741E-03
   1 F= -.30729810E+03 E0= -.30729810E+03  d E =-.396657E-41
  in kB      -3.18728    -3.72345    -3.90137    -5.17958     0.11394    -0.76860
  largest force 276.7 meV/Å
point 2
DAV:   7    -0.307302456253E+03   -0.92514E-06   -0.86694E-06  5175   0.266E-02
   1 F= -.30730246E+03 E0= -.30730246E+03  d E =-.388223E-43
  in kB      -3.71617    -3.84626    -4.11268    -1.41629     0.00603    -0.18849
  largest force 27.1 meV/Å
point 3
DAV:   7    -0.307302317255E+03    0.33049E-06   -0.34393E-06  3600   0.215E-02
   1 F= -.30730232E+03 E0= -.30730232E+03  d E =-.124016E-40
  in kB      -3.77440    -3.65675    -4.06215    -1.01190     0.00555    -0.01914
  largest force 25.2 meV/Å
point 4
DAV:   7    -0.307302643092E+03    0.12251E-05   -0.14698E-06  3135   0.143E-02
   1 F= -.30730264E+03 E0= -.30730264E+03  d E =-.241437E-41
  in kB      -3.69054    -3.66420    -4.00570    -1.35886     0.00668    -0.09390
  largest force 5.9 meV/Å
point 5
DAV:  14    -0.307302654452E+03    0.11543E-07   -0.13592E-08  2250   0.607E-04
   1 F= -.30730265E+03 E0= -.30730265E+03  d E =-.110583E-12
  in kB      -3.67710    -3.57853    -3.92520    -1.46679     0.03734    -0.08574
  largest force 25.1 meV/Å
point 6
DAV:  14    -0.307302745411E+03    0.80836E-08   -0.55092E-09  2250   0.410E-04
   1 F= -.30730275E+03 E0= -.30730275E+03  d E =-.341508E-40
  in kB      -3.64627    -3.63850    -3.95431    -1.48280     0.03627    -0.12956
  largest force 4.0 meV/Å
point 7
DAV:  14    -0.307302752635E+03   -0.13799E-07   -0.86384E-09  2250   0.448E-04
   1 F= -.30730275E+03 E0= -.30730275E+03  d E =-.513729E-40
  in kB      -3.63420    -3.63753    -3.92027    -1.49489     0.01721    -0.11581
  largest force 2.2 meV/Å
point 8
DAV:  14    -0.307302752575E+03   -0.15571E-08   -0.14354E-10  2115   0.612E-05
   1 F= -.30730275E+03 E0= -.30730275E+03  d E =-.521673E-40
  in kB      -3.63437    -3.63789    -3.92058    -1.49488     0.01718    -0.11581
  largest force 2.2 meV/Å
```

For ε₆ = −0.75%, the points were:

```
point 1
DAV:  12    -0.307297743996E+03   -0.67238E-06   -0.10376E-06  2865   0.730E-03
   1 F= -.30729774E+03 E0= -.30729774E+03  d E =-.499794E-12
  in kB      -4.41074    -3.71792    -3.98376     5.13716    -0.13101     0.42336
  largest force 279.7 meV/Å
point 2
DAV:   8    -0.307301950766E+03    0.68754E-06   -0.62874E-06  3690   0.179E-02
   1 F= -.30730195E+03 E0= -.30730195E+03  d E =-.114125E-40
  in kB      -4.48925    -4.08171    -4.06261     1.38397     0.06288    -0.04412
  largest force 26.4 meV/Å
point 3
DAV:   7    -0.307302002552E+03    0.16090E-05   -0.87876E-06  5235   0.262E-02
   1 F= -.30730200E+03 E0= -.30730200E+03  d E =-.162131E-11
  in kB      -4.13538    -4.11621    -4.06869     1.18083     0.06590    -0.17707
  largest force 29.5 meV/Å
point 4
DAV:   7    -0.307302104438E+03   -0.23423E-06   -0.11396E-06  2700   0.154E-02
   1 F= -.30730210E+03 E0= -.30730210E+03  d E =-.103417E-11
  in kB      -3.97964    -3.95361    -3.83864     1.47920     0.11061    -0.15526
  largest force 10.7 meV/Å
point 5
DAV:  14    -0.307295843203E+03    0.30275E-07   -0.73438E-08  2340   0.181E-03
   1 F= -.30729584E+03 E0= -.30729584E+03  d E =-.811962E-42
  in kB      -4.62008    -4.02871    -3.48324     3.15376     0.37153    -0.08237
  largest force 130.1 meV/Å
point 6
DAV:  14    -0.307302232328E+03   -0.79152E-07   -0.36892E-08  2370   0.151E-03
   1 F= -.30730223E+03 E0= -.30730223E+03  d E =-.216477E-11
  in kB      -4.01991    -3.86479    -3.74740     1.66866     0.16597    -0.10900
  largest force 15.2 meV/Å
point 7
DAV:  14    -0.307302304082E+03   -0.82582E-08   -0.13086E-08  2250   0.772E-04
   1 F= -.30730230E+03 E0= -.30730230E+03  d E =-.443240E-11
  in kB      -4.11158    -3.91133    -3.83000     1.62675     0.13346    -0.08225
  largest force 13.8 meV/Å
point 8
DAV:  14    -0.307302350157E+03   -0.77671E-08   -0.83330E-09  2250   0.664E-04
   1 F= -.30730235E+03 E0= -.30730235E+03  d E =-.640841E-11
  in kB      -4.16392    -3.94570    -3.89730     1.48273     0.07175    -0.12939
  largest force 3.2 meV/Å
point 9
DAV:  14    -0.307302354658E+03    0.59008E-08   -0.39747E-09  2205   0.378E-04
   1 F= -.30730235E+03 E0= -.30730235E+03  d E =-.543805E-11
  in kB      -4.14150    -3.93469    -3.88878     1.47414     0.07913    -0.09859
  largest force 2.3 meV/Å
point 10
DAV:  14    -0.307302354654E+03   -0.83674E-10   -0.95516E-11  2070   0.523E-05
   1 F= -.30730235E+03 E0= -.30730235E+03  d E =-.546502E-11
  in kB      -4.14192    -3.93508    -3.88915     1.47411     0.07914    -0.09860
  largest force 2.3 meV/Å
```

Less the offset, the relaxed stress is 0.031 0.032 0.060 -0.002 0.012 0.149 GPa, and the opposite strain's 0.082 0.061 0.057 -0.008 0.010 -0.147. Half their difference is -0.025 -0.015 0.002 0.003 0.001 0.148 GPa. Doubled, that is -0.051 -0.030 0.003 0.006 0.002 0.297 GPa, against the whole strain's -0.049 -0.030 0.003 0.006 0.002 0.302. The difference has a part of 0.0008 GPa that is common to the three normal stresses, and at most 0.0050 GPa besides. The first is read as noise in the pressure, which any strain would have, and over a normal strain of 1% it is 0.08 GPa in a constant. The second holds noise as well as any curvature, and over the whole strain's smallest component, 1.5%, it is 0.33 GPa.

### The tensor

A least-squares fit of a tensor with the crystal's symmetry to all these stresses has 15 to spare. It leaves at most 0.40 GPa unexplained in a constant, and a standard deviation of 0.20 GPa. With the atoms relaxed it is, in GPa:

```
    30.7     14.6      8.8      1.6      0.7     -3.2
    14.6     85.0      7.5     -1.5      0.4     -2.0
     8.8      7.5     23.0      0.2     -0.1      0.3
     1.6     -1.5      0.2      5.4      1.2      0.5
     0.7      0.4     -0.1      1.2      5.3      0.2
    -3.2     -2.0      0.3      0.5      0.2     20.1
```

With the atoms clamped it is:

```
   205.2     62.2     64.5      6.3      8.5     -8.1
    62.2    220.2     68.2     -2.6     -2.9      0.0
    64.5     68.2    210.8     -2.5     -8.6     -0.5
     6.3     -2.6     -2.5     71.8      1.7     -1.6
     8.5     -2.9     -8.6      1.7     64.3      8.0
    -8.1      0.0     -0.5     -1.6      8.0     68.8
```

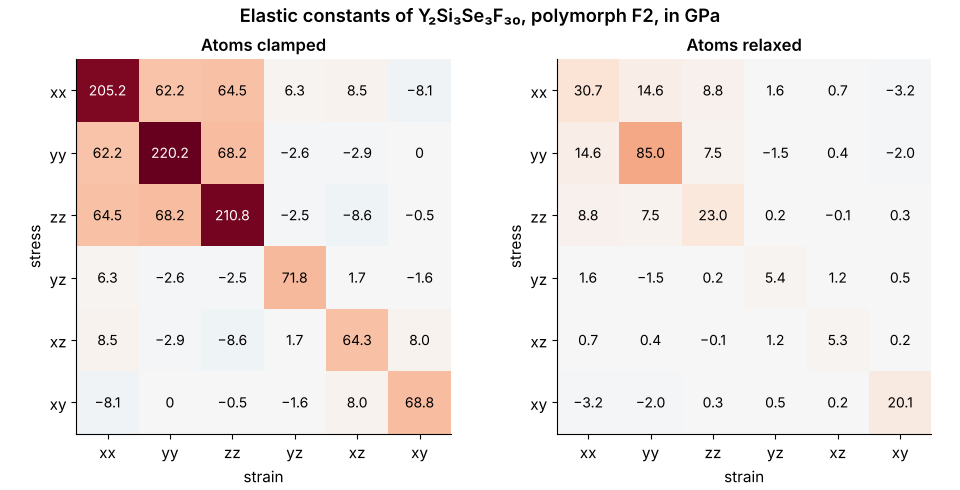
The elastic constants of polymorph F2 in GPa, with the atoms carried along by the strain (left) and after they relax (right). The atoms' own relaxation lowers the six diagonal constants by 61 to 93%.

The error bar of a constant is taken as the root of the summed squares of the fit's scatter, the change with the mesh and the change with the size of the strain, which is √(0.20² + 0.21² + 0.33²) = 0.44 GPa. A constant with an index of 1, 2 or 3 also has the noise in the pressure, which makes √(0.44² + 0.08²) = 0.45 GPa. It covers those alone, as far as the runs here test them. It leaves out the cutoff, the Fourier grids, the limit on forces, the stress left in the unstrained cell, the functional's error and the effect of temperature.

A crystal is mechanically stable if every strain costs energy, which needs all six eigenvalues to be positive in Kelvin's form, where each shear's row and column is multiplied by √2. They are 8.0, 12.4, 17.3, 31.2, 41.0 and 90.3 GPa. It is mechanically stable, since the tensor's least eigenvalue is 8.0 GPa, for a strain in the proportions ε₁ = −0.07, ε₄ = 1, ε₅ = −0.92. This tests uniform strains only. The atoms relax within each strained cell's own size and symmetry, so an unstable vibration need not show.

In 1 of the 15 cells the relaxation stopped above the limit on forces, at up to 8 meV/Å.

### A polycrystal's moduli

The compliance is the tensor's inverse. In 1/TPa it is:

```
   40.69    -5.87   -13.62   -13.27    -2.71     6.54
   -5.87    13.08    -2.08     5.79    -1.52     0.28
  -13.62    -2.08    49.34     1.52     2.88    -3.31
  -13.27     5.79     1.52   203.65   -45.97    -5.99
   -2.71    -1.52     2.88   -45.97   199.20    -1.54
    6.54     0.28    -3.31    -5.99    -1.54    50.98
```

Voigt's bound gives every grain the same strain. With A = C₁₁ + C₂₂ + C₃₃ = 138.7, B = C₁₂ + C₁₃ + C₂₃ = 30.9 and D = C₄₄ + C₅₅ + C₆₆ = 30.8 GPa, the bulk modulus is (A + 2B)/9 = 22.3 GPa and the shear modulus (A − B + 3D)/15 = 13.3 GPa. Reuss's bound gives every grain the same stress. The same sums of the compliance are A′ = 103.11, B′ = -21.57 and D′ = 453.83 per TPa, so the bulk modulus is 1/(A′ + 2B′) = 16.7 GPa and the shear modulus 15/(4A′ − 4B′ + 3D′) = 8.1 GPa.

Hill's means of the two bounds are K = 19.5 GPa and G = 10.7 GPa. Young's modulus is then 9KG/(3K + G) = 27.1 GPa, and Poisson's ratio (3K − 2G)/(6K + 2G) = 0.268. The universal index of anisotropy comes from the ratios of the bounds, as 5 × 13.346/8.064 + 22.283/16.673 − 6 = 3.61, where an isotropic solid has 0. The bounds are so far apart that the means are only a rough guide.

Pugh's ratio K/G is 1.82. The larger it is, the more easily the crystal shears for its resistance to compression.

### How it depends on direction

Written with four indices, C_ijkl is the entry of Voigt's matrix, and S_ijkl is that of the compliance above, halved for each of its two pairs of indices that is a shear. Along a unit vector n, Young's modulus is 1/(S_ijkl n_i n_j n_k n_l), and the linear compressibility, by which a pressure shortens that direction, is S_ijkk n_i n_j. The shear modulus and Poisson's ratio also depend on a second direction at right angles, so the table has their ranges. The squares of the three sound speeds are the eigenvalues of C_ijkl n_j n_l over the density. The directions are those of the conventional cell.

| direction | Young's modulus (GPa) | linear compressibility (1/TPa) | shear modulus (GPa) | Poisson's ratio | sound speeds (km/s) |
| --- | --- | --- | --- | --- | --- |
| [1 0 0] | 24.6 | 21.20 | 5.0 to 19.6 | 0.05 to 0.43 | 1.27, 2.41, 3.10 |
| [0 1 0] | 73.5 | 6.16 | 5.3 to 18.1 | 0.17 to 0.38 | 1.31, 2.41, 5.00 |
| [0 0 1] | 18.3 | 30.61 | 4.3 to 7.3 | 0.13 to 0.31 | 1.28, 1.67, 2.64 |
| [1 1 0] | 37.9 | 14.80 | 6.3 to 15.8 | 0.07 to 0.37 | 1.39, 2.21, 4.16 |
| [1 −1 0] | 61.5 | 8.25 | 4.1 to 17.4 | 0.23 to 0.26 | 1.12, 2.42, 4.75 |
| [1 0 1] | 17.5 | 28.14 | 5.0 to 9.3 | 0.03 to 0.48 | 1.43, 1.83, 2.72 |
| [1 0 −1] | 14.9 | 29.24 | 6.3 to 7.0 | 0.06 to 0.50 | 1.44, 1.87, 2.59 |
| [0 1 1] | 15.4 | 18.31 | 6.9 to 14.1 | 0.21 to 0.51 | 1.80, 2.11, 3.50 |
| [0 1 −1] | 17.3 | 31.85 | 5.1 to 8.2 | 0.12 to 0.33 | 1.45, 2.07, 2.69 |
| [1 1 1] | 20.0 | 19.30 | 6.1 to 11.9 | 0.12 to 0.49 | 1.57, 2.10, 3.48 |
| [1 1 −1] | 17.9 | 30.48 | 5.7 to 8.8 | 0.08 to 0.38 | 1.49, 2.01, 2.74 |
| [1 −1 1] | 13.3 | 29.08 | 8.1 to 9.0 | 0.08 to 0.53 | 1.69, 2.12, 2.72 |
| [1 −1 −1] | 13.0 | 17.97 | 8.5 to 14.7 | 0.18 to 0.59 | 1.92, 2.04, 3.51 |

Over all directions, given as Cartesian unit vectors, Young's modulus runs from 12.8 GPa along (-0.34, 0.55, 0.77) to 77.7 GPa along (-0.03, 1.00, -0.03), and the linear compressibility runs from 4.65 per TPa along (-0.10, 0.99, 0.10) to 34.01 per TPa along (-0.07, -0.11, 0.99). The shear modulus runs from 4.0 to 20.5 GPa, and Poisson's ratio from -0.06 to 0.68. For some directions of pull it widens sideways, with a negative Poisson's ratio.

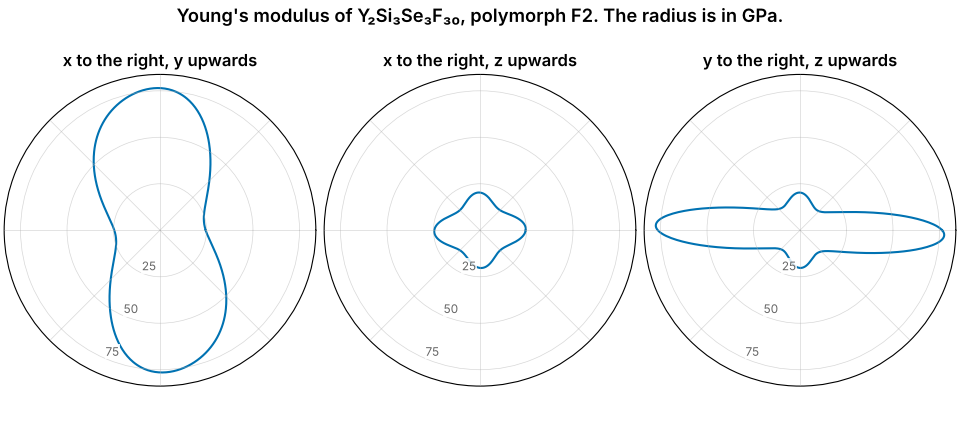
Young's modulus of polymorph F2 along each direction in the three Cartesian planes. An isotropic solid would give three equal circles. Over all directions, in these planes or not, it runs from 12.8 to 77.7 GPa.

### Sound and the Debye temperature

With the standard atomic masses, the cell's 1068.93 u in 537.51 Å³ make a density ρ of 3.302 g/cm³. In a polycrystal the longitudinal speed is √((K + 4G/3)/ρ) = 3.197 km/s and the transverse √(G/ρ) = 1.800 km/s. With these as v_l and v_t, Debye's mean speed is v = [(2/v_t³ + 1/v_l³)/3]^(−1/3) = 2.003 km/s. Averaging the single crystal's own 1/v³ over directions gives 1.838 km/s instead. With 38 atoms in the cell, Debye's wave number is k_D = (6π² N/V)^(1/3) = 1.6117 per Å, and the Debye temperature is ħ k_D v/k_B = 247 K. It governs the lattice's heat capacity at low temperatures, and ignores the optical branches.

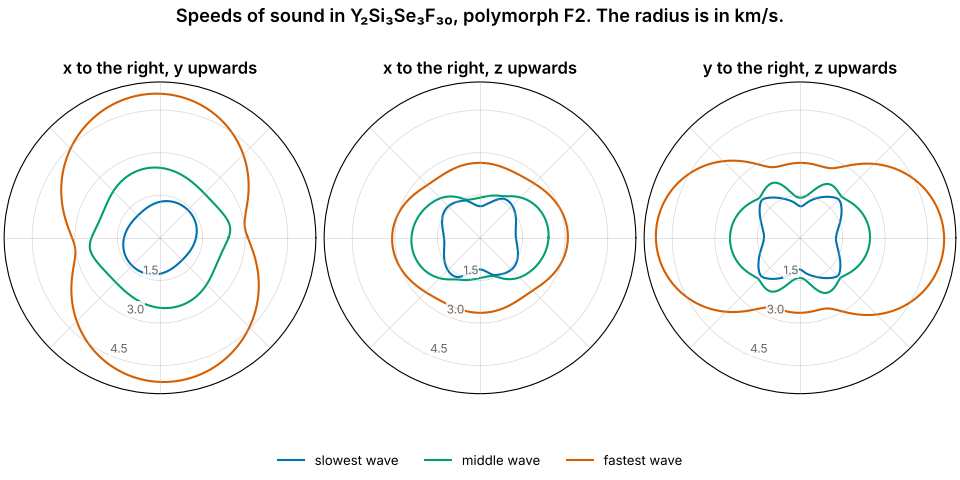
The phase speeds of the three sound waves of polymorph F2 along each direction in the three Cartesian planes. In these planes the slowest falls to 1.11 km/s, and the fastest reaches 5.08 km/s.

For error bars, the working above was repeated on 1,000 tensors. In each, every independent constant was shifted by a Gaussian draw with a standard deviation of 0.44 GPa. The noise in the pressure, 0.08 GPa, was drawn once for all the constants whose indices are both at most 3, and separately for each that has one such index. Half the range that holds the middle 68% of the results gives K = 19.5 ± 0.2 GPa, G = 10.7 ± 0.3 GPa, a Young's modulus of 27.1 ± 0.6 GPa, a Poisson's ratio of 0.268 ± 0.006, a longitudinal speed of 3.20 ± 0.02 km/s, a transverse speed of 1.80 ± 0.02 km/s and a Debye temperature of 247 ± 3 K. These leave out the uncertainty of Hill's mean itself, which the bounds put within ±2.8 GPa for K and ±2.6 GPa for G.

### Films

A film that is held to a substrate has an equal strain e in its plane and no stress on its faces. Its energy per volume is M e², where M is the plane's biaxial modulus, and its strain along the normal is proportional to e. The tensor gives these for the low-index planes:

| plane | biaxial modulus (GPa) | normal strain over e | energy at a misfit of 2% (meV/atom) |
| --- | --- | --- | --- |
| (1 0 0) | 52.3 | -0.66 | 1.8 |
| (0 1 0) | 32.5 | -0.35 | 1.1 |
| (0 0 1) | 66.6 | -0.71 | 2.4 |
| (1 1 0) | 45.9 | -0.65 | 1.6 |
| (1 0 1) | 48.5 | -0.88 | 1.7 |
| (1 0 −1) | 50.2 | -0.89 | 1.8 |
| (1 −1 0) | 38.7 | -0.35 | 1.4 |
| (0 1 1) | 24.8 | -0.72 | 0.9 |
| (0 1 −1) | 28.5 | -0.86 | 1.0 |
| (1 1 1) | 47.0 | -0.57 | 1.7 |
| (1 1 −1) | 44.6 | -0.84 | 1.6 |
| (1 −1 1) | 33.1 | -0.79 | 1.2 |
| (1 −1 −1) | 35.0 | -0.52 | 1.2 |

### How far to trust it

These are the constants of a perfect crystal at 0 K without vibrations. Warming usually softens a crystal, and pores soften a polycrystal much more. No error bar here covers the functional's own error. The cell has no centre of inversion, so a strain may polarise it. These constants are at zero electric field, and the sound speeds leave out the stiffening that such a polarisation would bring.

## Compression and biaxial strain of Y2Si3Se3F30, polymorph F2

The elastic constants hold for small strains. These calculations go further, to see how the crystal stiffens under pressure, which of its bonds give way, and what it would cost to hold it to a substrate. They also follow its gap.

The values are for this polymorph's structure F2-1.

### The set-up

The settings and the unstrained structure are those of the elastic constants: VASP with plane waves up to 600 eV and r²SCAN+rVV10, in a cell of 38 atoms with a 3×3×2 k-mesh. There is no spin polarisation or spin–orbit coupling. Normal stresses first have the finite basis's offset taken off, which the strained cells put at 0.332 GPa, with tension positive, times the unstrained volume over the cell's own. The unstrained cell keeps a stress of 0.050 0.042 0.061 0.001 0.018 0.002 GPa, with tension positive and in the order xx, yy, zz, yz, xz, xy. All pressures, stresses and energies here are counted from the unstrained cell's. A gap is the least over the k-mesh and the two k-points at which an earlier k-mesh had its band edges, so an edge that moved elsewhere, or to another k-point that was equivalent before the strain, would be missed. The k-points are in the calculated cell's reciprocal vectors. A relaxation starts from a guess in the open learned potential PET-OMat, as far as that stays near the start, and DFT takes it to forces under 10 meV/Å, or 20 after eight points. One that doesn't get there may end by repeating its best geometry. For each point the listings have VASP's last cycle, its energy in eV and its stress, and then the largest force. The stress is in kbar, in the order xx, yy, zz, xy, yz, zx, and is positive in compression, so a tenth of the mean of the first three is a pressure in GPa. The unstrained cell's last point was:

```
DAV:   5    -0.307304256116E+03   -0.12074E-07   -0.16814E-07  2250   0.381E-03
   1 F= -.30730426E+03 E0= -.30730426E+03  d E =-.359911E-12
  in kB      -3.82219    -3.74358    -3.93365    -0.02393    -0.01100    -0.17695
```

The levels, in eV, are:

```
on the mesh  k = 0.0000 0.0000 0.0000  highest filled -1.8629  lowest empty 3.7338
on the mesh  k = 0.3333 0.0000 0.0000  highest filled -1.8704  lowest empty 3.6820
at an edge   k = 0.0000 0.0000 0.0000  highest filled -1.8629  lowest empty 3.7337
at an edge   k = 0.5000 0.0000 0.0000  highest filled -1.8726  lowest empty 3.6679
```

The gap is 3.6679 − (-1.8629) = 5.5308 eV.

### Under pressure

At each pressure the cell and the atoms relax to the least enthalpy, E + PV. The cell keeps its atoms and whatever symmetry it has, so a transition that needs a larger or less symmetric one would not show. Space groups are those found within 0.01 Å.

At a target of 1.50 GPa the points were:

```
point 1
DAV:  12    -0.307135269785E+03   -0.24873E-06   -0.14430E-06  2685   0.947E-03
   1 F= -.30713527E+03 E0= -.30713527E+03  d E =-.997718E-11
  in kB       0.21651     2.24405    -0.50722    -0.87288     0.98725    -0.29295
  largest force 632.7 meV/Å
point 2
DAV:  12    -0.307169477538E+03    0.13672E-05   -0.11866E-05  4230   0.263E-02
   1 F= -.30716948E+03 E0= -.30716948E+03  d E =-.840039E-13
  in kB       9.20733     8.55618     7.71759     0.19587     0.59679    -0.75650
  largest force 152.4 meV/Å
point 3
DAV:  10    -0.307124925973E+03   -0.97760E-06   -0.13679E-05  5055   0.486E-02
   1 F= -.30712493E+03 E0= -.30712493E+03  d E =-.243072E-40
  in kB      14.95253    13.81436    13.37496     0.27635    -0.29062    -0.37845
  largest force 200.8 meV/Å
point 4
DAV:  10    -0.307141930191E+03   -0.13872E-05   -0.17119E-06  3255   0.911E-03
   1 F= -.30714193E+03 E0= -.30714193E+03  d E =-.293423E-11
  in kB      12.53388    12.60701    11.77752    -0.35856     0.04344    -0.32862
  largest force 148.2 meV/Å
point 5
DAV:  10    -0.307152030845E+03   -0.85951E-06   -0.10290E-06  2865   0.989E-03
   1 F= -.30715203E+03 E0= -.30715203E+03  d E =-.550293E-40
  in kB       8.67383     9.36916     8.17681    -0.37146     0.68698    -0.29779
  largest force 169.5 meV/Å
point 6
DAV:  10    -0.307150593886E+03   -0.14764E-05   -0.73633E-07  2595   0.759E-03
   1 F= -.30715059E+03 E0= -.30715059E+03  d E =-.856437E-41
  in kB      10.70893    11.01747    10.65856    -0.03091     0.21007    -0.43743
  largest force 39.3 meV/Å
point 7
DAV:   9    -0.307150220298E+03   -0.58015E-07   -0.20633E-06  2850   0.140E-02
   1 F= -.30715022E+03 E0= -.30715022E+03  d E =-.272532E-41
  in kB      10.59315    10.77959    10.27845    -0.03991     0.20153    -0.40546
  largest force 37.4 meV/Å
point 8
DAV:   9    -0.307145013351E+03    0.79446E-07   -0.64454E-06  4005   0.244E-02
   1 F= -.30714501E+03 E0= -.30714501E+03  d E =-.502763E-11
  in kB      10.30741    10.41805    10.07760    -0.16614     0.17144    -0.16775
  largest force 73.2 meV/Å
point 9
DAV:  10    -0.307134554965E+03   -0.13121E-05   -0.10243E-06  2985   0.124E-02
   1 F= -.30713455E+03 E0= -.30713455E+03  d E =-.542583E-11
  in kB       9.57926    10.03567     9.27559    -0.14437     0.17684     0.08364
  largest force 184.0 meV/Å
point 10
DAV:   7    -0.307134654355E+03   -0.87786E-06   -0.87973E-06  4575   0.348E-02
   1 F= -.30713465E+03 E0= -.30713465E+03  d E =-.181536E-11
  in kB      10.76930    10.74460    10.64256    -0.09533    -0.06268    -0.16684
  largest force 25.7 meV/Å
point 11
DAV:   9    -0.307138911573E+03    0.14192E-07   -0.36598E-06  3015   0.141E-02
   1 F= -.30713891E+03 E0= -.30713891E+03  d E =-.349813E-11
  in kB      11.23564    11.42415    11.25309    -0.03796    -0.00624    -0.25664
  largest force 61.2 meV/Å
point 12
DAV:   7    -0.307139056550E+03   -0.72174E-07   -0.20926E-06  2805   0.174E-02
   1 F= -.30713906E+03 E0= -.30713906E+03  d E =-.227337E-11
  in kB      10.71926    10.81404    10.75867    -0.09352     0.05065    -0.23373
  largest force 13.7 meV/Å
```

The last point's cell, positions and forces are:

```
  volume of cell :      495.22
      direct lattice vectors                 reciprocal lattice vectors
     5.983160447 -0.009026462 -0.071416429     0.167085411 -0.027640730 -0.000723634
     1.235540875  7.465863633  0.109084804    -0.000231991  0.134513760 -0.036437288
     0.546962961  3.015031871 11.126963829     0.001074682 -0.001496132  0.090224350

 POSITION                                       TOTAL-FORCE (eV/Angst)
 -----------------------------------------------------------------------------------
      2.71876      5.09619      2.17248         0.000417      0.000118      0.000451
      4.30718      0.89969      2.94717         0.000362     -0.000318      0.000072
      4.75512      2.49202      0.37987        -0.001755      0.001485      0.001484
      4.99599      4.82789      3.85941         0.001560     -0.000647      0.000781
      2.71439      7.57946      6.46374         0.006549     -0.001576     -0.007828
      2.98417      5.22599      5.08552         0.001785     -0.002070      0.000459
      5.27392      6.88709      0.83339        -0.001147      0.000670     -0.001506
      6.27183      4.96780      5.77950         0.001179     -0.000509      0.001993
      2.15521      3.90154      7.81993        -0.005957     -0.000899     -0.004274
      6.68341      8.24562     10.27276        -0.000898      0.000239     -0.000667
      0.32073      0.51201      1.72084        -0.001235     -0.000498     -0.000102
      6.61076      6.90877      7.70404         0.002520      0.008173     -0.001717
      4.58247      9.18405      7.39490        -0.001942     -0.006668     -0.004856
      7.01529      6.58156      3.62925         0.000534     -0.000204     -0.000510
      2.83791      7.36270      8.97779        -0.005014     -0.000877      0.002293
      4.16238      9.83806      9.73897         0.004112      0.003245      0.006372
      2.41570      2.88622      0.94076         0.004523      0.000901     -0.000542
      1.57476      2.82590      5.39849         0.001351      0.000432      0.000639
      4.31945      7.70462     11.11957        -0.002185     -0.002017     -0.000963
      3.58450      4.68095      9.61176        -0.008651      0.004313      0.009125
      2.82993      8.10965      3.84699         0.000818      0.000130     -0.000078
      4.43495      3.40607      5.68187         0.001849     -0.001010      0.000762
      4.79759      6.75912      5.29261         0.000559     -0.001296      0.001990
      6.14458      2.45885      3.01049        -0.000142      0.000306     -0.000168
      2.99451      2.95805      3.41743         0.000240     -0.000659     -0.000416
      6.76359      8.55279      5.00047         0.000089     -0.001062      0.000748
      6.23348      4.79196      1.58184         0.000561     -0.000045     -0.000559
      6.15309      3.08862     10.16341        -0.002574      0.000870      0.000754
      4.28316      5.28736      7.11644         0.001596     -0.002362      0.000382
      7.50367      9.29019      7.83741         0.000953     -0.004391     -0.002390
      4.61880      5.09438      5.49697        -0.000128      0.000700     -0.002368
      7.18814      8.24307      3.37137         0.000174     -0.000040      0.000696
      1.91415      7.79172      7.80133        -0.006282      0.003781      0.007514
      6.77484      6.26846      0.36129        -0.000632      0.002761     -0.000030
      3.88591      3.65532      1.34468        -0.003220      0.000351     -0.000648
      3.63082      3.39968      8.46276         0.012515     -0.001229     -0.005316
      3.23035      1.50663      5.05432        -0.003158      0.000153     -0.001645
      1.29958      4.34948      3.82012         0.000680     -0.000253      0.000068
 -----------------------------------------------------------------------------------
    total drift:                                0.001272     -0.000407     -0.001273
```

The levels, in eV, are:

```
on the mesh  k = 0.3333 0.3333 0.5000  highest filled -1.1490  lowest empty 4.2130
on the mesh  k = 0.0000 0.0000 0.0000  highest filled -1.2007  lowest empty 4.2017
at an edge   k = 0.0000 0.0000 0.0000  highest filled -1.2008  lowest empty 4.2017
at an edge   k = 0.5000 0.0000 0.0000  highest filled -1.1392  lowest empty 4.2130
```

The gap is 4.2017 − (-1.1392) = 5.3409 eV.

At a target of 4.00 GPa the points were:

```
point 1
DAV:  12    -0.306814133654E+03   -0.27940E-08   -0.13602E-06  2700   0.893E-03
   1 F= -.30681413E+03 E0= -.30681413E+03  d E =-.616380E-45
  in kB      25.55646    25.37420    23.73671    -0.65300     2.03138    -0.63164
  largest force 585.4 meV/Å
point 2
DAV:  12    -0.306714120850E+03    0.13469E-05   -0.38192E-06  2985   0.167E-02
   1 F= -.30671412E+03 E0= -.30671412E+03  d E =-.130855E-11
  in kB      35.69188    35.22243    33.06425    -0.10878     1.14130    -0.72481
  largest force 84.1 meV/Å
point 3
DAV:  10    -0.306647070501E+03   -0.16980E-05   -0.66042E-06  4695   0.365E-02
   1 F= -.30664707E+03 E0= -.30664707E+03  d E =-.849293E-13
  in kB      38.16128    37.87991    35.37066    -0.15536     0.76751    -0.20126
  largest force 106.3 meV/Å
point 4
DAV:  10    -0.306620346970E+03    0.50805E-06   -0.36235E-06  3840   0.296E-02
   1 F= -.30662035E+03 E0= -.30662035E+03  d E =-.121415E-47
  in kB      35.85769    36.05477    33.68303    -0.26035     0.99329     0.07095
  largest force 180.5 meV/Å
point 5
DAV:  11    -0.306581113245E+03    0.15600E-05   -0.14311E-05  5265   0.248E-02
   1 F= -.30658111E+03 E0= -.30658111E+03  d E =-.741660E-45
  in kB      33.64723    34.35183    33.74631    -0.19125     0.30569     0.26732
  largest force 192.0 meV/Å
point 6
DAV:  10    -0.306557896175E+03   -0.29344E-06   -0.15307E-06  3045   0.174E-02
   1 F= -.30655790E+03 E0= -.30655790E+03  d E =-.463122E-11
  in kB      33.83323    33.49920    33.68185    -0.75365     0.57128     0.17615
  largest force 315.4 meV/Å
point 7
DAV:   9    -0.306568893975E+03   -0.12603E-05   -0.69113E-06  4290   0.126E-02
   1 F= -.30656889E+03 E0= -.30656889E+03  d E =-.334514E-42
  in kB      35.07325    35.76941    35.79623     0.16451    -0.48678    -0.85336
  largest force 153.6 meV/Å
point 8
DAV:   9    -0.306582355672E+03   -0.49314E-06   -0.15937E-05  5400   0.203E-02
   1 F= -.30658236E+03 E0= -.30658236E+03  d E =-.306265E-12
  in kB      34.82500    35.94463    34.75260    -0.20155     0.33530    -0.30470
  largest force 204.6 meV/Å
point 9
DAV:   8    -0.306575448542E+03   -0.41269E-06   -0.10743E-05  5490   0.320E-02
   1 F= -.30657545E+03 E0= -.30657545E+03  d E =-.168129E-12
  in kB      36.51239    35.62026    35.99639    -0.19411     0.65192     0.21322
  largest force 278.2 meV/Å
point 10
DAV:   9    -0.306584347378E+03    0.40141E-07   -0.30507E-06  3000   0.155E-02
   1 F= -.30658435E+03 E0= -.30658435E+03  d E =-.627406E-13
  in kB      35.16706    35.63577    35.54725    -0.17331     0.00492    -0.51646
  largest force 62.0 meV/Å
point 11
DAV:   8    -0.306581147044E+03   -0.10778E-05   -0.27612E-06  2910   0.136E-02
   1 F= -.30658115E+03 E0= -.30658115E+03  d E =-.188053E-12
  in kB      35.33205    35.44036    35.13902     0.00660     0.10008    -0.27491
  largest force 37.6 meV/Å
point 12
DAV:   8    -0.306575556470E+03   -0.14943E-05   -0.68853E-06  4185   0.244E-02
   1 F= -.30657556E+03 E0= -.30657556E+03  d E =-.133002E-11
  in kB      35.44224    35.47661    35.63999    -0.22618     0.01821    -0.36795
  largest force 65.3 meV/Å
point 13
DAV:   9    -0.306563515167E+03   -0.15452E-06   -0.81055E-06  4170   0.199E-02
   1 F= -.30656352E+03 E0= -.30656352E+03  d E =-.894458E-42
  in kB      36.04661    36.28703    35.99930     0.02807    -0.42828    -0.00705
  largest force 70.3 meV/Å
point 14
DAV:   8    -0.306573515893E+03    0.14979E-05   -0.15030E-05  5385   0.352E-02
   1 F= -.30657352E+03 E0= -.30657352E+03  d E =-.233849E-11
  in kB      35.77509    35.77052    35.70392    -0.06072     0.00560    -0.21329
  largest force 18.8 meV/Å
point 15
DAV:   7    -0.306572411336E+03   -0.68017E-06   -0.26799E-06  3180   0.206E-02
   1 F= -.30657241E+03 E0= -.30657241E+03  d E =-.356332E-11
  in kB      35.45246    35.66251    35.10448     0.04806     0.07868    -0.25543
  largest force 20.9 meV/Å
point 16
DAV:   8    -0.306567420899E+03   -0.84102E-06   -0.44081E-06  3780   0.223E-02
   1 F= -.30656742E+03 E0= -.30656742E+03  d E =-.103965E-10
  in kB      35.41142    35.60574    34.98435     0.10107     0.07000    -0.22055
  largest force 46.4 meV/Å
point 17
DAV:   6    -0.306567883605E+03    0.51601E-06   -0.35825E-06  4005   0.181E-02
   1 F= -.30656788E+03 E0= -.30656788E+03  d E =-.869445E-11
  in kB      35.74511    35.76417    35.48356     0.02824    -0.03845    -0.12161
  largest force 25.6 meV/Å
point 18
DAV:   7    -0.306563804683E+03   -0.79686E-06   -0.67543E-07  2700   0.101E-02
   1 F= -.30656380E+03 E0= -.30656380E+03  d E =-.584959E-11
  in kB      35.73033    35.87588    35.92480    -0.09181    -0.02728    -0.15822
  largest force 33.1 meV/Å
point 19
DAV:   6    -0.306566710166E+03    0.23214E-06   -0.29071E-06  2850   0.138E-02
   1 F= -.30656671E+03 E0= -.30656671E+03  d E =-.866326E-11
  in kB      35.47974    35.56747    35.36054    -0.01607    -0.01210    -0.17306
  largest force 7.2 meV/Å
```

The last point's cell, positions and forces are:

```
  volume of cell :      459.71
      direct lattice vectors                 reciprocal lattice vectors
     5.869582660 -0.017278065 -0.039456209     0.170280255 -0.027594583 -0.001246547
     1.201618971  7.404042048  0.241090829     0.000128508  0.136362416 -0.040596639
     0.593127294  3.177790311 10.675942520     0.000626421 -0.003181406  0.094580717

 POSITION                                       TOTAL-FORCE (eV/Angst)
 -----------------------------------------------------------------------------------
      2.77936      5.12622      2.08000        -0.000569      0.000197      0.000652
      4.30011      0.96657      2.78196         0.000525      0.000102      0.000554
      4.74304      2.43972      0.31530         0.000384      0.000118      0.000237
      4.98250      4.80698      3.79765         0.000120      0.000228      0.000415
      2.70730      7.49526      6.35960         0.000757     -0.000852     -0.001112
      2.99048      5.21405      5.03513        -0.000040      0.000381     -0.000212
      5.14850      6.90423      0.96787         0.001278     -0.000352      0.000344
      6.26773      4.98516      5.70976        -0.000055      0.000219     -0.000407
      2.05868      4.04595      7.53234        -0.002936     -0.000174     -0.002001
      6.44911      8.56951      9.82359         0.001473      0.000868      0.002125
      0.42662      0.57729      1.51378        -0.000383      0.000366      0.000324
      6.31767      7.06231      7.45034         0.002324      0.000341      0.000077
      4.41435      9.16798      7.42410         0.000006     -0.001082     -0.002113
      6.95648      6.57838      3.56956         0.000371     -0.000008      0.000465
      2.57977      7.30048      8.85378         0.000059     -0.000166     -0.001342
      3.79349      9.94872      9.67888        -0.002982     -0.003958      0.004931
      2.41237      2.82821      0.99978        -0.000103     -0.000263      0.000400
      1.56584      2.82323      5.23436        -0.000052      0.000469     -0.000394
      4.30115      7.74647     10.56830         0.000733      0.000759      0.000771
      3.34734      4.80093      9.43135        -0.000919      0.000219      0.001492
      2.88673      8.10273      3.77321        -0.000169     -0.000014      0.000185
      4.44396      3.40799      5.65321        -0.000160      0.000377     -0.000626
      4.78640      6.74231      5.19665        -0.000278     -0.000998     -0.000382
      6.13355      2.50380      2.84793         0.000084     -0.000182      0.000897
      3.10526      3.02273      3.38303        -0.000044     -0.000125      0.000711
      6.71692      8.53012      4.96733        -0.000023     -0.000473     -0.000528
      6.19260      4.79803      1.50644         0.000584      0.000040      0.000531
      5.95514      3.45772      9.64281        -0.000417     -0.000614      0.000028
      4.29213      5.30540      7.05602         0.000564      0.000353     -0.001821
      7.42555      9.34218      7.61599         0.000712      0.000920     -0.000277
      4.62165      5.08794      5.43401        -0.000154      0.000213      0.000968
      7.13729      8.23549      3.33216        -0.000429      0.000296     -0.000357
      1.80879      7.82324      7.61043        -0.003201      0.000311      0.001276
      6.62580      6.35013      0.35687        -0.003213     -0.000313     -0.001673
      3.90091      3.61769      1.28236        -0.000357     -0.000519     -0.002614
      3.45102      3.50793      8.30957         0.006369      0.002870     -0.001857
      3.24325      1.52833      4.96267        -0.000161      0.000423      0.000664
      1.37070      4.37287      3.69429         0.000303      0.000021     -0.000328
 -----------------------------------------------------------------------------------
    total drift:                               -0.000083      0.000327     -0.000226
```

The levels, in eV, are:

```
on the mesh  k = 0.3333 0.0000 0.5000  highest filled -0.4304  lowest empty 4.7225
on the mesh  k = 0.0000 0.0000 0.0000  highest filled -0.4920  lowest empty 4.6880
at an edge   k = 0.0000 0.0000 0.0000  highest filled -0.4921  lowest empty 4.6879
at an edge   k = 0.5000 0.0000 0.0000  highest filled -0.4188  lowest empty 4.7323
```

The gap is 4.6879 − (-0.4188) = 5.1067 eV.

Together, the points are:

| pressure (GPa) | volume (Å³/atom) | energy (meV/atom) | a, b, c (Å) | space group | gap (eV) | Se–F (Å) | Si–F (Å) | Y–F (Å) |
| --- | --- | --- | --- | --- | --- | --- | --- | --- |
| 0.000 | 14.145 | 0.00 | 6.1292, 7.6282, 12.0239 | P1 | 5.531 | 1.7713 | 1.6604 | 2.3224 |
| 1.488 | 13.032 | 4.35 | 5.9836, 7.5682, 11.5412 | P1 | 5.341 | 1.7695 | 1.6580 | 2.3086 |
| 3.986 | 12.098 | 19.41 | 5.8697, 7.5048, 11.1546 | P1 | 5.107 | 1.7688 | 1.6544 | 2.2947 |

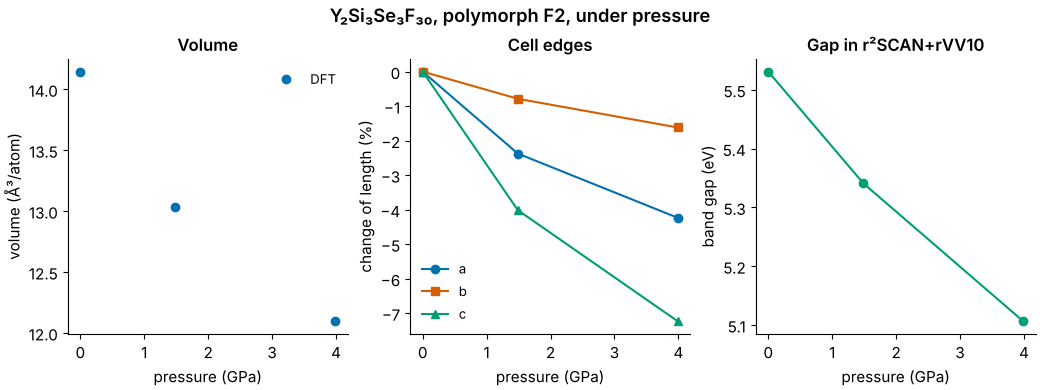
The volume of polymorph F2 against pressure (left), and the change in its cell's edges (middle) and its gap in DFT (right). That is the conventional P1 cell of these runs, whose a, b and c at rest are 6.13, 7.63 and 12.02 Å. At 3.99 GPa the volume is 14.5% smaller than at rest.

### As a strained film

The (0 0 1) planes are the lattice's most widely spaced, with the normal (0.00, 0.00, 1.00), and are the one orientation tried for a film. That plane is stretched or squeezed equally in all directions, as a substrate would hold it, with a positive misfit for a stretch, while the atoms, the thickness and the tilt of the cell's third axis relax. The cell is bulk crystal, with no surface or interface.

At a misfit of -2.0% the points were:

```
point 1
DAV:  12    -0.306917639545E+03   -0.76074E-07   -0.83799E-07  2775   0.649E-03
   1 F= -.30691764E+03 E0= -.30691764E+03  d E =-.268656E-29
  in kB      55.68563    58.83298    25.03342    -1.84875     0.88834     1.32744
  largest force 1472.7 meV/Å
point 2
DAV:  12    -0.307195271841E+03   -0.19479E-06   -0.94586E-06  4380   0.173E-02
   1 F= -.30719527E+03 E0= -.30719527E+03  d E =-.168861E-20
  in kB       6.62037    19.18860    -2.42699    -1.51099    -0.08877     0.76954
  largest force 235.9 meV/Å
point 3
DAV:  10    -0.307200536940E+03   -0.11465E-05   -0.20350E-06  3510   0.122E-02
   1 F= -.30720054E+03 E0= -.30720054E+03  d E =-.976736E-14
  in kB       3.77699    14.92198    -5.20886    -0.83349     0.25683    -1.24772
  largest force 252.0 meV/Å
point 4
DAV:  10    -0.307212101054E+03   -0.70433E-06   -0.76801E-07  2775   0.900E-03
   1 F= -.30721210E+03 E0= -.30721210E+03  d E =-.246831E-44
  in kB       4.52490    16.43090    -3.85071    -1.23598     0.11450    -0.40592
  largest force 80.4 meV/Å
point 5
DAV:  10    -0.307202978335E+03   -0.11652E-05   -0.14842E-06  2790   0.153E-02
   1 F= -.30720298E+03 E0= -.30720298E+03  d E =-.183884E-20
  in kB       4.42547    17.09786    -3.52938    -0.95954     0.07485     0.44031
  largest force 120.5 meV/Å
point 6
DAV:  10    -0.307214329529E+03   -0.13580E-05   -0.93669E-07  2775   0.928E-03
   1 F= -.30721433E+03 E0= -.30721433E+03  d E =-.279269E-11
  in kB       4.49730    16.48416    -3.89048    -1.38458     0.08395    -0.14285
  largest force 27.2 meV/Å
point 7
DAV:   9    -0.307213436758E+03   -0.19589E-06   -0.29284E-06  3015   0.115E-02
   1 F= -.30721344E+03 E0= -.30721344E+03  d E =-.374079E-13
  in kB       4.03153    16.56317    -3.89637    -1.12791    -0.06641    -0.15686
  largest force 43.8 meV/Å
point 8
DAV:   8    -0.307214888867E+03   -0.12925E-05   -0.99197E-06  4845   0.235E-02
   1 F= -.30721489E+03 E0= -.30721489E+03  d E =-.203702E-11
  in kB       4.20669    16.28639    -3.98974    -1.23948     0.01899    -0.19928
  largest force 4.8 meV/Å
```

The last point's cell, positions and forces are:

```
  volume of cell :      523.56
      direct lattice vectors                 reciprocal lattice vectors
     6.006585100 -0.000000000  0.010591719     0.166489817 -0.028284747 -0.003328519
     1.252161900  7.370005000  0.004049284     0.000056465  0.135693118 -0.032021226
     0.710659165  2.791088568 11.828767693    -0.000149098 -0.000021124  0.084553602

 POSITION                                       TOTAL-FORCE (eV/Angst)
 -----------------------------------------------------------------------------------
      2.71323      5.00279      2.35507        -0.001277     -0.000543      0.000566
      4.30684      0.85695      3.21002        -0.000250     -0.001603     -0.000955
      4.77711      2.45907      0.52880         0.001832     -0.000491     -0.001839
      4.97534      4.76436      4.12777         0.000808      0.003048     -0.000533
      2.61969      7.49886      6.79504        -0.000822      0.001171      0.004597
      2.94071      5.16566      5.30058         0.000054      0.000537      0.000951
      5.45103      6.81731      0.71159         0.002377     -0.001730     -0.002056
      6.21195      4.92245      6.07521        -0.000778     -0.000752     -0.000187
      2.33318      3.59346      8.55414         0.002020     -0.001259      0.000433
      7.14166      7.73853     11.17117         0.001306     -0.000411     -0.000391
      1.58864      7.82157      1.97322        -0.000546      0.002309     -0.000473
      6.90180      6.48701      8.38986        -0.001903      0.000630      0.001382
      4.71025      8.96576      7.54957        -0.001667      0.000346      0.000716
      7.01010      6.47343      3.87694         0.001077     -0.000269     -0.001479
      3.18014      7.18794      9.28933        -0.003226     -0.000453     -0.001305
      4.92261      9.37207      9.98115        -0.001462      0.000880      0.001194
      2.44243      2.83649      1.07314        -0.000854     -0.000723     -0.001113
      1.55821      2.81463      5.68231        -0.000231      0.000345      0.000687
      3.80962      4.66998      0.17076         0.000433      0.002502     -0.001342
      4.12649      4.36750      9.99985         0.001591      0.000562     -0.002844
      2.80611      7.97605      4.02839        -0.000401      0.001073     -0.001282
      4.39501      3.34908      5.93467         0.000330     -0.000650     -0.002820
      4.74496      6.69384      5.55989         0.000223     -0.000277      0.003172
      6.14530      2.42436      3.29379        -0.001170      0.000869      0.000485
      2.94585      2.89549      3.62732        -0.001120     -0.000550     -0.000515
      6.74695      8.46139      5.18389         0.000133     -0.000792      0.000844
      6.20166      4.74274      1.83647        -0.001923      0.000992     -0.001345
      0.78679      2.63230     11.05905         0.003190     -0.000731      0.001972
      4.17785      5.21443      7.36645        -0.000572     -0.002491     -0.000479
      7.51263      8.96033      8.52802         0.001626     -0.002760     -0.001130
      4.56360      5.03301      5.75800         0.000446     -0.000319     -0.001105
      7.19836      8.12007      3.57611         0.000283      0.000640      0.000027
      2.05862      7.51264      8.26174         0.000264     -0.000775     -0.001208
      6.96015      6.07715      0.52466        -0.000515      0.001049      0.001309
      3.90443      3.60376      1.51156         0.001665      0.000636      0.002516
      3.95490      3.16557      8.76839        -0.000975     -0.000640      0.001702
      3.19800      1.49492      5.30247        -0.000286      0.000239      0.001167
      1.26197      4.27782      4.02872         0.000319      0.000393      0.000679
 -----------------------------------------------------------------------------------
    total drift:                                0.000286     -0.001851     -0.000964
```

The levels, in eV, are:

```
on the mesh  k = 0.0000 0.0000 0.0000  highest filled -1.6484  lowest empty 3.9711
on the mesh  k = 0.3333 0.0000 0.0000  highest filled -1.6631  lowest empty 3.9059
at an edge   k = 0.0000 0.0000 0.0000  highest filled -1.6484  lowest empty 3.9712
at an edge   k = 0.5000 0.0000 0.0000  highest filled -1.6685  lowest empty 3.8878
```

The gap is 3.8878 − (-1.6484) = 5.5362 eV.

At a misfit of +2.0% the points were:

```
point 1
DAV:  14    -0.306951281211E+03   -0.72721E-06   -0.17986E-07  2700   0.359E-03
   1 F= -.30695128E+03 E0= -.30695128E+03  d E =-.191609E-16
  in kB     -51.59472   -54.46142   -27.97668     1.40587    -0.61469    -0.98143
  largest force 1231.8 meV/Å
point 2
DAV:  14    -0.307213132652E+03   -0.66459E-06   -0.23646E-06  2700   0.129E-02
   1 F= -.30721313E+03 E0= -.30721313E+03  d E =-.284242E-25
  in kB     -10.44272   -19.46666    -4.04405     0.80838     0.47844    -0.12479
  largest force 95.6 meV/Å
point 3
DAV:  10    -0.307215322773E+03   -0.15489E-05   -0.19142E-06  2475   0.771E-03
   1 F= -.30721532E+03 E0= -.30721532E+03  d E =-.249743E-21
  in kB     -11.41421   -20.58611    -3.69289     0.98040    -0.09370    -0.23081
  largest force 50.3 meV/Å
point 4
DAV:   8    -0.307215815366E+03    0.26960E-06   -0.25421E-06  2790   0.105E-02
   1 F= -.30721582E+03 E0= -.30721582E+03  d E =-.420590E-20
  in kB     -11.62031   -20.87760    -3.96391     0.94753    -0.05568    -0.21532
  largest force 19.0 meV/Å
point 5
DAV:   6    -0.307215884869E+03    0.76284E-06   -0.20672E-06  2880   0.176E-02
   1 F= -.30721588E+03 E0= -.30721588E+03  d E =-.474389E-20
  in kB     -11.29443   -20.57007    -3.84093     0.91870    -0.03613    -0.19270
  largest force 5.2 meV/Å
```

The last point's cell, positions and forces are:

```
  volume of cell :      552.14
      direct lattice vectors                 reciprocal lattice vectors
     6.251751900  0.000000000 -0.015831782     0.159948395 -0.027171910 -0.002673062
     1.303270500  7.670821600  0.009408354    -0.000083764  0.130418933 -0.033077108
     0.688733103  2.921298006 11.516571333     0.000219949 -0.000143898  0.086854746

 POSITION                                       TOTAL-FORCE (eV/Angst)
 -----------------------------------------------------------------------------------
      2.76566      5.15799      2.28837         0.000431     -0.000427      0.000803
      4.48645      0.90957      3.17984         0.001053     -0.000220     -0.000744
      4.89325      2.61849      0.53139        -0.000808      0.000074      0.000683
      5.14400      4.98815      3.88370         0.000107     -0.000096      0.000708
      2.86855      7.90723      6.62868        -0.002590     -0.000470      0.003737
      3.04823      5.35291      5.03727        -0.000443     -0.000198     -0.000425
      5.66775      6.98947      0.83173        -0.000711      0.000123      0.000790
      6.33322      5.05055      5.85201         0.000060      0.000637     -0.000227
      2.51382      3.66651      8.32648        -0.001501      0.000224     -0.000330
      7.37575      8.13438     10.86744         0.000268     -0.000255      0.000185
      0.26603      0.51924      1.96470         0.000215     -0.000316     -0.000669
      7.29256      6.87128      8.05587        -0.000940     -0.001306     -0.000668
      4.97703      9.36877      7.31911        -0.000552     -0.000092     -0.000816
      7.26926      6.74948      3.77690         0.000253     -0.000418      0.000124
      3.23485      7.66666      9.13765        -0.002068      0.001044     -0.001937
      5.23816      9.81409      9.73401         0.000652     -0.001054      0.000794
      2.55110      3.09500      0.87151         0.001091      0.000385      0.000316
      1.70199      2.95133      5.55893        -0.000313      0.000195     -0.000526
      4.05013      4.90118      0.16931        -0.000295     -0.000555      0.001258
      4.32164      4.52155      9.70649         0.001008      0.000265     -0.000763
      2.81414      8.30201      4.02633         0.000072      0.000258      0.000214
      4.48626      3.50794      5.61295         0.000102     -0.000257     -0.000260
      4.86245      6.90111      5.34165         0.000320      0.000834     -0.000059
      6.33216      2.46698      3.34239         0.000523      0.000718      0.000270
      2.89833      2.92550      3.41445        -0.000159     -0.000029      0.000282
      6.95587      8.71174      5.17037         0.000430      0.000059     -0.000534
      6.52231      4.85660      1.79030        -0.000913     -0.000480      0.000026
      8.18137     10.41152     10.82086        -0.000734      0.001204     -0.000217
      4.28501      5.35622      7.10319        -0.000508      0.000287     -0.000156
      7.81072      9.37095      8.21130        -0.000638      0.001585     -0.000036
      4.67872      5.22098      5.49231         0.000346     -0.000150      0.000697
      7.44456      8.43359      3.56086        -0.000082     -0.000378     -0.000413
      2.16896      7.93980      8.03568         0.005079     -0.000497     -0.001161
      7.19336      6.31531      0.56423         0.000269     -0.000386     -0.001201
      3.99278      3.78245      1.46679        -0.000193     -0.000323     -0.003093
      4.15477      3.30037      8.49514         0.000655      0.000365      0.000790
      3.29194      1.53364      5.11507        -0.000219      0.000217      0.001236
      1.26345      4.41987      3.93142         0.000733     -0.000566      0.001321
 -----------------------------------------------------------------------------------
    total drift:                               -0.007438     -0.000035      0.001087
```

The levels, in eV, are:

```
on the mesh  k = 0.3333 0.3333 0.5000  highest filled -2.0653  lowest empty 3.4668
on the mesh  k = 0.3333 0.0000 0.0000  highest filled -2.0706  lowest empty 3.4624
at an edge   k = 0.0000 0.0000 0.0000  highest filled -2.0727  lowest empty 3.5021
at an edge   k = 0.5000 0.0000 0.0000  highest filled -2.0693  lowest empty 3.4526
```

The gap is 3.4526 − (-2.0653) = 5.5179 eV.

The stress that the unstrained cell keeps does work on any strain, which would favour one sign. So the strain energy is the energy less V₀ σ₀:ε, where ε is the whole strain of the relaxed cell. Together, the points are:

| misfit (%) | energy (meV/atom) | strain energy (meV/atom) | from the elastic tensor (meV/atom) | mean tension in the plane (GPa) | strain along the normal (%) | space group | gap (eV) |
| --- | --- | --- | --- | --- | --- | --- | --- |
| -2.0 | 2.35 | 2.43 | 2.35 | -1.412 | 1.42 | P1 | 5.536 |
| 0.0 | 0.00 | 0.00 | 0.00 | 0.000 | 0.00 | P1 | 5.531 |
| 2.0 | 2.33 | 2.24 | 2.35 | 1.224 | -1.27 | P1 | 5.518 |

The elastic tensor gives this plane a biaxial modulus M of 66.6 GPa, an energy of M e² per volume, and a strain along the normal of -0.71 e. The strain energies depart from that as the response stops being linear.

A strain can split a band edge or change which band it is, so the gap's slope is given for each side, from the unstrained point and the nearest other. For each 1% by which the misfit rises it is -3 meV when squeezed and -6 meV when stretched.

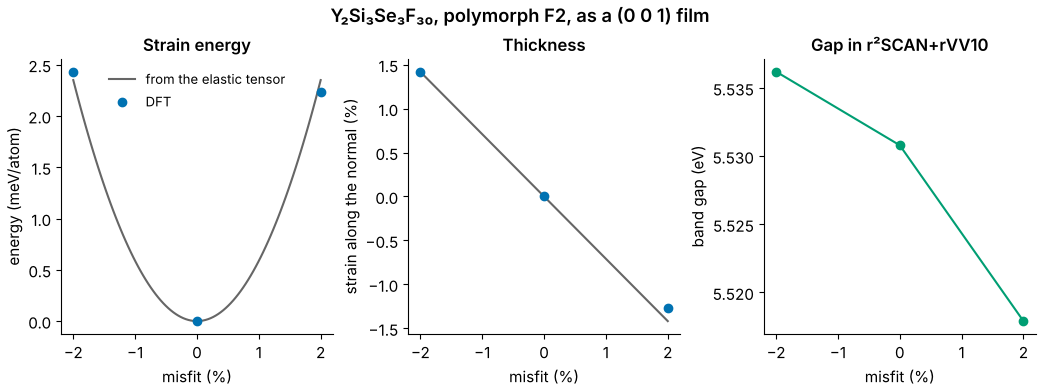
The strain energy of polymorph F2 when its (0 0 1) plane is stretched or squeezed equally in all directions (left), and its strain along the normal (middle) and its gap in DFT (right). The grey lines are what the elastic tensor predicts.

Between 0.00 and 1.49 GPa an atom of F moves by 0.75 Å, so the structure has rearranged, and any fits, slopes and changes of lengths use only the points before that.

Too few pressures are left for a fit.

### Runs that are left out

The relaxation at 7 GPa is left out, since its atoms were still moving when it stopped, with a force of 79 meV/Å. Its last point was:

```
DAV:   8    -0.305504626243E+03    0.76105E-06   -0.98899E-06  4665   0.194E-02
   1 F= -.30550463E+03 E0= -.30550463E+03  d E =-.832879E-23
  in kB      65.79562    65.66992    65.81931     0.06801     0.00144    -0.28237
```

The last point's cell, positions and forces are:

```
  volume of cell :      427.46
      direct lattice vectors                 reciprocal lattice vectors
     5.847556865 -0.013329740  0.068602492     0.170996539 -0.027524456 -0.004065159
     1.202479505  7.400506807  0.473513285     0.000875370  0.138041628 -0.047793007
     0.802189079  3.491876122 10.100357854    -0.001202461 -0.006284559  0.101274580

 POSITION                                       TOTAL-FORCE (eV/Angst)
 -----------------------------------------------------------------------------------
      2.86480      5.25332      1.81288        -0.002596      0.001583      0.000846
      4.50374      1.14374      2.73042        -0.000348      0.000825     -0.002838
      4.78501      2.36574      0.34227         0.001112     -0.005023      0.003554
      5.15285      4.99491      3.71255         0.001060     -0.002999     -0.002077
      2.84259      7.42404      6.53904         0.035287     -0.015812     -0.038286
      3.14735      5.32442      4.93776        -0.000822     -0.001911     -0.000501
      5.11635      7.08179      1.40626         0.037942     -0.020379     -0.025058
      6.42120      5.15738      5.63141         0.003411     -0.002029      0.001843
      2.13539      4.25032      7.23489        -0.016859      0.001192     -0.013287
      6.27222      9.15753      9.62183         0.025066      0.010765      0.044920
      0.62428      0.76893      1.29864        -0.002766     -0.000333     -0.002972
      6.17343      7.35923      7.24680        -0.006188      0.005593      0.003404
      4.47625      9.34376      7.44827        -0.000429     -0.011501     -0.002749
      1.32381      6.73465      3.54946        -0.001035     -0.003422      0.002941
      2.05222      7.27973      8.95491         0.016363     -0.029442      0.071788
      3.78438     10.16105      9.65144        -0.001935      0.003318     -0.001650
      2.47477      2.82549      1.09989        -0.012013     -0.004779      0.014623
      1.74336      2.93351      5.02128        -0.001676     -0.000823      0.001882
      4.38116      7.73367      9.60782        -0.008807     -0.004130     -0.020704
      3.34310      4.99709      9.17567        -0.005363     -0.002263      0.007177
      3.11916      8.26294      3.78880        -0.000830     -0.000426      0.000426
      4.64564      3.54259      5.53867         0.001209      0.000240      0.001486
      4.88573      6.88752      5.11760        -0.003903     -0.001373     -0.005279
      6.29966      2.66384      2.80904         0.002861      0.000228      0.000662
      3.40017      3.25016      3.27474        -0.005669     -0.001673     -0.006682
      6.94804      8.60580      5.11465        -0.000699     -0.002100      0.004507
      6.27900      4.87895      1.58972        -0.008620      0.018143     -0.021800
      5.98227      3.94306      9.06323         0.018499     -0.022790      0.015875
      4.45097      5.42428      6.95455         0.001754      0.000621     -0.001283
      1.76930      9.44171      7.58136         0.004291      0.035318     -0.004709
      4.77878      5.23243      5.32819         0.000733      0.005974      0.001051
      1.50319      8.40480      3.39317        -0.002650     -0.003113     -0.001912
      1.74590      7.88567      7.55689        -0.045300      0.017825     -0.041258
      6.50636      6.53899      0.60847        -0.065816      0.015317     -0.004592
      3.94312      3.68440      1.07619         0.025685      0.019307      0.013186
      3.49445      3.70436      8.05852         0.018891     -0.001933      0.003922
      3.45210      1.67256      4.80203        -0.002383     -0.002286      0.002492
      1.56763      4.50721      3.54121         0.002544      0.004290      0.001051
 -----------------------------------------------------------------------------------
    total drift:                                0.000482     -0.000099      0.000362
```

### How far to trust it

These runs follow this polymorph alone, in its own cell and symmetry, so they would miss most transitions. These gaps are those of r²SCAN+rVV10, which are usually too small, so their changes mean more than their sizes.

## Ideal strength of Y2Si3Se3F30, polymorph F2

The ideal strength is the highest stress that a perfect crystal bears before it gives way. A real one fails at its flaws far sooner, but the ideal strength sets the limit, and shows which bonds go first and whether shear or tension is the easier way to fail.

The values are for this polymorph's structure F2-1.

The settings and the unstrained structure are those of the elastic constants: VASP with plane waves up to 600 eV and r²SCAN+rVV10, in a cell of 38 atoms with a 3×3×2 k-mesh. There is no spin polarisation or spin–orbit coupling. A load is applied in steps, each to the last one's relaxed cell. One strain is imposed, and the other five and the atoms relax until those stresses match the unstrained cell's, to forces under 10 meV/Å, or 20 after eight points. A relaxation starts from a guess in the open learned potential PET-OMat, where that stays near the start. That guess could break a bond too soon, so where the stress falls by over 3% straight after its highest, the step is done again without it. A load ends once its stress has fallen by about 2% from its highest, or after twelve steps, or at a step that doesn't settle. So only the first peak is found, which may be a slip or a change of structure rather than a fracture. The first pull is across the most widely spaced planes. The shear slides the most widely spaced planes along their shortest repeat, in one sense only. The cell keeps whatever symmetry the load leaves it, so a weaker way of failing that breaks that symmetry, or needs a larger cell, would be missed. The numbers of k-points and of points in the Fourier grids stay as they were, so along a stretch the k-mesh gets finer and the grids coarser.

For each point the listings have VASP's last cycle, its energy in eV and its stress, and then the largest force. The stress is in kbar, in the order xx, yy, zz, xy, yz, zx, and is positive in compression. In the tables it is multiplied by −0.1 and resolved on the load. It is the true stress, and the strain is the engineering one. Normal stresses first have the finite basis's offset taken off, which is 0.332 GPa, with tension positive, times the unstrained volume over the cell's own. The unstrained cell keeps a stress of 0.050 0.042 0.061 0.001 0.018 0.002 GPa, with tension positive and in the order xx, yy, zz, yz, xz, xy. Indices are the conventional cell's, and Cartesian directions refer to the frame that has x along a and y in the plane of a and b. The unstrained cell's last point was:

```
DAV:   5    -0.307304256116E+03   -0.12074E-07   -0.16814E-07  2250   0.381E-03
   1 F= -.30730426E+03 E0= -.30730426E+03  d E =-.359911E-12
  in kB      -3.82219    -3.74358    -3.93365    -0.02393    -0.01100    -0.17695
```

Gaps are followed on the k-mesh alone, whose points are in the calculated cell's reciprocal vectors, so the true one may be smaller.

The levels, in eV, are:

```
on the mesh  k = 0.0000 0.0000 0.0000  highest filled -1.8629  lowest empty 3.7338
on the mesh  k = 0.3333 0.0000 0.0000  highest filled -1.8704  lowest empty 3.6820
```

The gap is 3.6820 − (-1.8629) = 5.5449 eV.

### The pull across (0 0 1)

In Cartesian axes the pull is along (0.00, 0.00, 1.00). Each step adds a strain of 4% to the last cell. Step 3, where the stress falls, started without a guess.

Step 1:

```
point 1
DAV:  12    -0.306782432116E+03   -0.15925E-05   -0.11850E-06  2700   0.895E-03
   1 F= -.30678243E+03 E0= -.30678243E+03  d E =-.150165E-12
  in kB     -26.63564   -27.32833   -77.12107     0.32210     0.91560     2.24046
  largest force 1597.6 meV/Å
point 2
DAV:  13    -0.307233200068E+03    0.18100E-05   -0.22929E-06  2985   0.112E-02
   1 F= -.30723320E+03 E0= -.30723320E+03  d E =-.164198E-24
  in kB      -3.51823    -3.11612    -9.21179     0.07123    -0.15047    -0.77670
  largest force 321.5 meV/Å
point 3
DAV:  11    -0.307248236193E+03   -0.10367E-06   -0.24877E-06  2880   0.924E-03
   1 F= -.30724824E+03 E0= -.30724824E+03  d E =-.592957E-22
  in kB      -4.08064    -3.74574   -11.67185     0.05177    -0.18698    -0.03519
  largest force 106.1 meV/Å
point 4
DAV:   9    -0.307250003136E+03   -0.58567E-06   -0.21477E-06  2730   0.118E-02
   1 F= -.30725000E+03 E0= -.30725000E+03  d E =-.138340E-20
  in kB      -3.60036    -3.71580   -10.89898     0.06758     0.00218    -0.15083
  largest force 66.9 meV/Å
point 5
DAV:   9    -0.307250810740E+03    0.17077E-06   -0.15401E-06  2685   0.844E-03
   1 F= -.30725081E+03 E0= -.30725081E+03  d E =-.364953E-20
  in kB      -3.86725    -3.75036   -10.34914    -0.03292     0.01459    -0.13408
  largest force 29.3 meV/Å
point 6
DAV:   6    -0.307250911682E+03   -0.18548E-05   -0.14718E-05  5430   0.286E-02
   1 F= -.30725091E+03 E0= -.30725091E+03  d E =-.352052E-20
  in kB      -3.89888    -3.79983   -10.38794     0.04619    -0.00022    -0.24205
  largest force 25.2 meV/Å
point 7
DAV:  10    -0.307218649491E+03   -0.18913E-05   -0.49999E-06  3675   0.212E-02
   1 F= -.30721865E+03 E0= -.30721865E+03  d E =-.575382E-22
  in kB      -5.38156    -5.57002   -11.41750     1.04623    -0.03941    -1.51464
  largest force 384.8 meV/Å
point 8
DAV:  11    -0.307250799531E+03    0.56199E-06   -0.22962E-06  3180   0.175E-02
   1 F= -.30725080E+03 E0= -.30725080E+03  d E =-.661315E-20
  in kB      -3.55694    -3.50404   -10.36209     0.01511    -0.01777    -0.18599
  largest force 39.8 meV/Å
point 9
DAV:   6    -0.307250998549E+03    0.11642E-05   -0.71206E-06  4275   0.234E-02
   1 F= -.30725100E+03 E0= -.30725100E+03  d E =-.146100E-19
  in kB      -3.80844    -3.74730   -10.51033     0.01404    -0.01537    -0.22883
  largest force 15.9 meV/Å
```

The last point's cell, positions and forces are:

```
  volume of cell :      553.48
      direct lattice vectors                 reciprocal lattice vectors
     6.077051010 -0.004562878 -0.003822984     0.164530949 -0.027635162 -0.002860331
     1.261252941  7.508968837  0.001249493     0.000080339  0.133165780 -0.031230558
     0.688509754  2.843882889 12.127967778     0.000051855 -0.000022431  0.082456361

 POSITION                                       TOTAL-FORCE (eV/Angst)
 -----------------------------------------------------------------------------------
      2.69495      5.07849      2.47860         0.008279      0.005023     -0.011359
      4.31622      0.86655      3.35661        -0.001536      0.001484      0.002839
      4.75863      2.53432      0.65309         0.003056     -0.000950     -0.000284
      4.98615      4.88675      4.18524        -0.002399      0.000314      0.001343
      2.66223      7.70870      6.95602        -0.004707     -0.000792      0.014919
      2.92964      5.26029      5.35680        -0.000505     -0.000017      0.001199
      5.51759      6.90185      0.75040         0.006724     -0.005165      0.005794
      6.20736      5.00397      6.13837         0.001137     -0.000126      0.002333
      2.43993      3.61704      8.71548        -0.012985     -0.000685      0.003635
      7.27252      7.86566     11.58333        -0.000598     -0.001308     -0.000511
      1.53294      7.99351      2.12245        -0.000866      0.003630      0.012554
      7.00194      6.66422      8.50009         0.001175      0.003940      0.001705
      4.79795      9.15363      7.62414         0.001451      0.000043      0.006053
      7.05341      6.59724      3.98400         0.001064      0.001344     -0.000650
      3.22293      7.30393      9.43791        -0.008459      0.002101     -0.004357
      5.11246      9.53996     10.05525        -0.002806      0.000477      0.004916
      2.43180      2.96118      1.14501        -0.000628      0.000270     -0.000748
      1.57514      2.88792      5.79059        -0.000751      0.000235      0.000505
      3.85423      4.78113      0.30632        -0.002425      0.001577     -0.003733
      4.30942      4.39845     10.06646        -0.002502      0.002461      0.001513
      2.76392      8.13535      4.18355         0.001576     -0.000628     -0.000978
      4.38830      3.43153      5.95295         0.000573     -0.001185     -0.001327
      4.72264      6.80626      5.64757         0.001910     -0.000074      0.001034
      6.15050      2.44488      3.46501         0.000447     -0.000157      0.000171
      2.88762      2.92269      3.69704        -0.000323      0.000223      0.004389
      6.76364      8.58041      5.32766         0.003754     -0.000670     -0.003271
      6.24970      4.82124      1.94342         0.001774      0.001221     -0.000378
      2.08851     10.12664     11.49622        -0.001599     -0.003144      0.003566
      4.17085      5.27546      7.42456         0.002109     -0.000326     -0.002964
      7.65492      9.11978      8.74591         0.000647     -0.010538     -0.005042
      4.55518      5.13220      5.81187         0.000405      0.000813      0.001757
      7.22450      8.26085      3.71555         0.001269     -0.001533     -0.007284
      2.10452      7.67949      8.42435         0.004885      0.009991     -0.009063
      7.03894      6.17130      0.64415        -0.006379      0.004127     -0.004405
      3.89646      3.69039      1.63219         0.002964     -0.004097      0.001361
      4.07367      3.20255      8.83927         0.011843      0.001060     -0.010579
      3.19496      1.52523      5.39099        -0.000337     -0.003146     -0.013344
      1.21975      4.35395      4.13483        -0.007238     -0.005788      0.008691
 -----------------------------------------------------------------------------------
    total drift:                               -0.002101      0.002334      0.002657
```

The levels, in eV, are:

```
on the mesh  k = 0.0000 0.0000 0.0000  highest filled -2.0714  lowest empty 3.5414
on the mesh  k = 0.3333 0.0000 0.0000  highest filled -2.0918  lowest empty 3.4687
```

The gap is 3.4687 − (-2.0714) = 5.5401 eV.

Step 2:

```
point 1
DAV:  14    -0.306647352135E+03   -0.18826E-05   -0.28319E-07  2760   0.405E-03
   1 F= -.30664735E+03 E0= -.30664735E+03  d E =-.586851E-21
  in kB     -25.36999   -26.49560   -79.80881     0.46412     1.02983     2.34942
  largest force 1701.6 meV/Å
point 2
DAV:  14    -0.307113089077E+03   -0.31725E-06   -0.88718E-07  2760   0.752E-03
   1 F= -.30711309E+03 E0= -.30711309E+03  d E =-.375435E-41
  in kB      -3.15808    -2.89242   -12.53243     0.13079    -0.16505    -0.82900
  largest force 372.0 meV/Å
point 3
DAV:  14    -0.307136162485E+03    0.12427E-05   -0.14205E-06  3030   0.790E-03
   1 F= -.30713616E+03 E0= -.30713616E+03  d E =-.738413E-13
  in kB      -3.16789    -2.87484   -11.79238    -0.01450    -0.17742     0.08542
  largest force 120.6 meV/Å
point 4
DAV:   9    -0.307137932700E+03    0.12432E-05   -0.59739E-06  3795   0.201E-02
   1 F= -.30713793E+03 E0= -.30713793E+03  d E =-.421041E-38
  in kB      -3.10947    -3.44214   -11.37350     0.00471     0.04585    -0.23809
  largest force 146.6 meV/Å
point 5
DAV:   9    -0.307140114984E+03    0.45731E-06   -0.31456E-06  3420   0.117E-02
   1 F= -.30714011E+03 E0= -.30714011E+03  d E =-.474950E-37
  in kB      -3.53705    -3.46552   -10.94263    -0.14276     0.02149    -0.06697
  largest force 39.3 meV/Å
point 6
DAV:   9    -0.307140290700E+03    0.13890E-05   -0.40840E-06  3540   0.910E-03
   1 F= -.30714029E+03 E0= -.30714029E+03  d E =-.311335E-36
  in kB      -3.60706    -3.54122   -10.75574     0.01057    -0.04825    -0.20032
  largest force 13.9 meV/Å
point 7
DAV:   9    -0.307140366618E+03    0.42005E-06   -0.44877E-07  2295   0.476E-03
   1 F= -.30714037E+03 E0= -.30714037E+03  d E =-.696579E-34
  in kB      -3.66546    -3.59618   -10.86461    -0.03475    -0.01099    -0.16137
  largest force 9.0 meV/Å
```

The last point's cell, positions and forces are:

```
  volume of cell :      575.20
      direct lattice vectors                 reciprocal lattice vectors
     6.071369700 -0.001440131 -0.007028011     0.164697795 -0.027716075 -0.002686551
     1.263929527  7.511109402 -0.004491319    -0.000003079  0.133118742 -0.029937966
     0.682985434  2.836140294 12.610787338     0.000091785  0.000031964  0.079285030

 POSITION                                       TOTAL-FORCE (eV/Angst)
 -----------------------------------------------------------------------------------
      2.69229      5.08400      2.66287        -0.000239      0.000368     -0.000512
      4.29901      0.86908      3.53847        -0.000023     -0.000228     -0.001042
      4.75325      2.54153      0.83537         0.000924     -0.000261      0.000195
      4.96922      4.89737      4.36885        -0.000661      0.000511      0.001615
      2.64320      7.73172      7.16918        -0.000739     -0.001270      0.005491
      2.91442      5.26439      5.54548         0.000118      0.000034      0.000055
      5.52400      6.89855      0.87877        -0.001500     -0.000662     -0.000367
      6.19386      5.01327      6.31920        -0.000294      0.000049      0.000817
      2.44750      3.61374      8.90797         0.001080      0.003870     -0.000714
      7.29242      7.83654     12.23960         0.000120     -0.000441     -0.000946
      1.52502      7.99628      2.30233        -0.000616     -0.000160      0.000559
      6.98707      6.66755      8.70416         0.001587      0.001400      0.000428
      4.80437      9.15363      7.80417        -0.000446      0.000185      0.002714
      7.03981      6.60356      4.16196         0.000079      0.000163     -0.000392
      3.23137      7.24931      9.63443         0.001691     -0.001260      0.001883
      5.12278      9.53933     10.23539        -0.001254     -0.000295      0.001296
      2.42775      2.96828      1.33043         0.000324     -0.000420     -0.001140
      1.56392      2.89199      5.97471        -0.000316     -0.000145      0.000186
      3.85001      4.78779      0.49267         0.000710      0.000151     -0.001129
      4.32881      4.39256     10.24690         0.000656     -0.000116      0.001233
      2.75585      8.13930      4.36441        -0.000174     -0.000103     -0.000139
      4.37768      3.43647      6.13464         0.000224     -0.000319      0.000100
      4.70295      6.81407      5.83779        -0.000270      0.000203      0.000800
      6.13276      2.44973      3.64688        -0.000144     -0.000208     -0.000690
      2.87618      2.92812      3.88147         0.000101     -0.000047      0.000530
      6.75096      8.58646      5.50247         0.000485     -0.000046     -0.001184
      6.23697      4.82744      2.12284        -0.000597      0.000086     -0.000408
      2.12273     10.08850     12.14034         0.000314      0.000945     -0.000178
      4.16059      5.27572      7.61067         0.000750      0.000096     -0.001995
      7.67495      9.10361      9.02050        -0.001260      0.001616      0.001090
      4.54079      5.13845      5.99672        -0.000206     -0.000142      0.000445
      7.21099      8.26643      3.88978        -0.000050     -0.000090      0.000295
      2.10813      7.66579      8.64376        -0.000839     -0.000503     -0.008974
      7.04545      6.16428      0.80578         0.001572      0.000743      0.002527
      3.89320      3.69620      1.81860        -0.000009     -0.000108      0.000671
      4.08174      3.19619      9.02205        -0.000485     -0.002404     -0.001157
      3.18356      1.53023      5.57328        -0.000473     -0.000406     -0.002726
      1.20761      4.35832      4.31564        -0.000140     -0.000786      0.000761
 -----------------------------------------------------------------------------------
    total drift:                                0.002713      0.001076     -0.006049
```

The levels, in eV, are:

```
on the mesh  k = 0.0000 0.0000 0.0000  highest filled -2.3312  lowest empty 3.2643
on the mesh  k = 0.3333 0.0000 0.0000  highest filled -2.3544  lowest empty 3.1784
```

The gap is 3.1784 − (-2.3312) = 5.5096 eV.

Step 3:

```
point 1
DAV:  12    -0.306528413051E+03   -0.54861E-06   -0.14488E-06  2550   0.101E-02
   1 F= -.30652841E+03 E0= -.30652841E+03  d E =-.577951E-44
  in kB     -24.25834   -25.56347   -76.90066     0.45821     1.21117     2.47252
  largest force 1723.8 meV/Å
point 2
DAV:  15    -0.307000775417E+03   -0.73230E-06   -0.52713E-07  2970   0.520E-03
   1 F= -.30700078E+03 E0= -.30700078E+03  d E =-.115937E-16
  in kB      -3.37839    -3.03840   -12.91964     0.04773    -0.18839    -0.64207
  largest force 368.0 meV/Å
point 3
DAV:  15    -0.307037562123E+03   -0.12619E-05   -0.84219E-07  2580   0.692E-03
   1 F= -.30703756E+03 E0= -.30703756E+03  d E =-.735580E-17
  in kB      -2.95166    -2.70751    -8.18094    -0.19602    -0.00674     0.34434
  largest force 139.9 meV/Å
point 4
DAV:  13    -0.307044442926E+03    0.74991E-06   -0.39657E-07  3075   0.570E-03
   1 F= -.30704444E+03 E0= -.30704444E+03  d E =-.328020E-14
  in kB      -2.80393    -3.17063    -8.43696     0.12485    -0.17683    -0.38595
  largest force 172.9 meV/Å
point 5
DAV:  10    -0.307047319525E+03    0.14660E-06   -0.60474E-07  2820   0.903E-03
   1 F= -.30704732E+03 E0= -.30704732E+03  d E =-.395767E-16
  in kB      -3.46016    -3.36058    -8.36070    -0.12252     0.01391    -0.01045
  largest force 49.2 meV/Å
point 6
DAV:  10    -0.307048811194E+03   -0.17401E-05   -0.14033E-06  2565   0.934E-03
   1 F= -.30704881E+03 E0= -.30704881E+03  d E =-.399321E-14
  in kB      -3.53066    -3.59220    -7.82504    -0.00563     0.15649    -0.13993
  largest force 49.4 meV/Å
point 7
DAV:  11    -0.307049002810E+03   -0.71128E-06   -0.70183E-07  2580   0.467E-03
   1 F= -.30704900E+03 E0= -.30704900E+03  d E =-.361864E-15
  in kB      -3.37819    -3.36126    -7.54398     0.00893    -0.04903    -0.12493
  largest force 27.4 meV/Å
point 8
DAV:   9    -0.307048967996E+03   -0.17610E-06   -0.61949E-07  2940   0.622E-03
   1 F= -.30704897E+03 E0= -.30704897E+03  d E =-.472879E-15
  in kB      -3.51105    -3.38489    -7.78289    -0.05277    -0.05229    -0.13156
  largest force 22.6 meV/Å
point 9
DAV:   9    -0.307049071567E+03   -0.52045E-07   -0.10154E-06  2730   0.595E-03
   1 F= -.30704907E+03 E0= -.30704907E+03  d E =-.187622E-14
  in kB      -3.55230    -3.45612    -7.96305    -0.03310     0.00480    -0.17492
  largest force 9.6 meV/Å
```

The last point's cell, positions and forces are:

```
  volume of cell :      600.75
      direct lattice vectors                 reciprocal lattice vectors
     6.091657191  0.000321588  0.004698681     0.164162673 -0.027741338 -0.002937726
     1.270318121  7.518345336 -0.010259031     0.000015074  0.132966358 -0.028643366
     0.712024707  2.824808502 13.113515644    -0.000058809  0.000113963  0.076235845

 POSITION                                       TOTAL-FORCE (eV/Angst)
 -----------------------------------------------------------------------------------
      2.72189      5.07841      2.86881        -0.002686     -0.000729      0.004074
      4.32860      0.86469      3.75530         0.000019     -0.000439     -0.000882
      4.78615      2.53267      1.05115        -0.000179      0.000801      0.000977
      4.99649      4.89180      4.56548         0.000422      0.000440      0.001467
      2.67781      7.73916      7.33392         0.003746     -0.000290     -0.008858
      2.93571      5.26280      5.73533        -0.000639      0.000080     -0.000926
      5.55787      6.88812      1.13351         0.001198      0.001914      0.000422
      6.21355      5.00414      6.52054         0.000947     -0.000246     -0.002180
      2.46755      3.62157      9.10128        -0.001389     -0.001897     -0.000728
      7.36319      7.84013     12.96779         0.000027      0.000451      0.001528
      1.54494      8.00069      2.50887         0.000743      0.000455     -0.001500
      7.02328      6.68566      8.86599        -0.001704     -0.001642     -0.001178
      4.82417      9.16130      7.99829         0.000413     -0.000114     -0.001671
      7.07383      6.60229      4.37078        -0.000205     -0.000337      0.000576
      3.23927      7.26308      9.80369        -0.001901     -0.000100     -0.000375
      5.15357      9.55898     10.42366         0.000580     -0.000195     -0.001027
      2.46014      2.96940      1.52831         0.001251     -0.001232      0.002869
      1.58365      2.88948      6.17767        -0.000004      0.000037     -0.000100
      3.89645      4.78427      0.70687         0.000375     -0.001344      0.002271
      4.35613      4.40244     10.42895         0.000337      0.002361     -0.001131
      2.77036      8.13659      4.57196         0.000280     -0.000117      0.000520
      4.39358      3.43281      6.32870        -0.000080      0.000054      0.001510
      4.73016      6.80990      6.02714         0.000129      0.000056      0.000241
      6.16151      2.44261      3.87471         0.000248      0.000296     -0.000365
      2.88632      2.91500      4.07944         0.001302     -0.000060     -0.002789
      6.77973      8.58174      5.71866        -0.000666     -0.000155     -0.000396
      6.28620      4.80109      2.34654         0.000974     -0.000183      0.004617
      2.16032     10.09699     12.88411        -0.000130     -0.001893      0.001854
      4.17693      5.27697      7.80116        -0.001397     -0.001174      0.006879
      7.71134      9.12065      9.18131        -0.000143     -0.000929      0.000167
      4.56163      5.13521      6.18857         0.002638     -0.002092     -0.008279
      7.24670      8.26715      4.10741         0.000153     -0.000044      0.000194
      2.12639      7.67940      8.80192        -0.001416      0.002520      0.009079
      7.08486      6.16691      1.04122        -0.000078     -0.001302     -0.002024
      3.92441      3.69006      2.03015        -0.002955      0.000470      0.002056
      4.10168      3.20168      9.20918        -0.000304      0.002281     -0.002738
      3.19982      1.52247      5.77333        -0.000282      0.001493      0.002337
      1.22226      4.35140      4.51359         0.000377      0.002805     -0.006491
 -----------------------------------------------------------------------------------
    total drift:                                0.001836      0.008198     -0.012857
```

The levels, in eV, are:

```
on the mesh  k = 0.0000 0.0000 0.0000  highest filled -2.6043  lowest empty 2.9677
on the mesh  k = 0.3333 0.0000 0.0000  highest filled -2.6330  lowest empty 2.8785
```

The gap is 2.8785 − (-2.6043) = 5.4828 eV.

The table follows the longest of each kind of bond that the unstrained crystal has, which are the contacts within 1.2 times an atom's nearest distance and under 1 Å longer than the sum of the covalent radii, or else under 1.1 times that sum, counting only a cation's distances to anions. Together, the steps are:

| strain (%) | stress (GPa) | energy (meV/atom) | volume (Å³/atom) | space group | gap on the mesh (eV) | longest Se–F (Å) | longest Si–F (Å) | longest Y–F (Å) |
| --- | --- | --- | --- | --- | --- | --- | --- | --- |
| 0.00 | 0.061 | 0.00 | 14.145 | P1 | 5.545 | 2.021 | 1.718 | 2.664 |
| 4.00 | 0.729 | 1.40 | 14.565 | P1 | 5.540 | 2.033 | 1.721 | 2.724 |
| 8.16 | 0.776 | 4.31 | 15.137 | P1 | 5.510 | 2.043 | 1.722 | 2.744 |
| 12.49 | 0.499 | 6.72 | 15.809 | P1 | 5.483 | 2.051 | 1.721 | 2.716 |

In the relaxed steps the other five stresses stay within 0.010 GPa of the unstrained cell's. The first step's rise in stress over its strain is 16.7 GPa, where the elastic tensor, calculated separately, gives 20.3 for a very small one. The work of a step is the mean of stress times volume at its two ends, times its logarithmic strain, summed over the components. Up to step 2 that comes to 4.1 meV per atom, against a rise in energy of 4.3.

The highest stress is 0.78 GPa, at step 2, so the peak lies at a strain between 4.0 and 12.5%. If the curve bends downwards, no step rises by more than the one before it, so the peak is at most 2 × 0.729 − 0.061 = 1.40 GPa. The strength is then 0.78 to 1.40 GPa. At step 3 the bond that has stretched most in proportion, which need not be the longest, is Y–F, from 2.66 Å at rest to 2.72.

### The shear on (0 0 −1) along [1 0 0]

In Cartesian axes the plane's normal is (0.00, 0.00, -1.00), and the side that it faces slides along (1.00, 0.00, 0.00). Each step adds a strain of 5.3% to the last cell.

Step 1:

```
point 1
DAV:  12    -0.306998683600E+03   -0.23038E-06   -0.11033E-06  2910   0.777E-03
   1 F= -.30699868E+03 E0= -.30699868E+03  d E =-.582027E-43
  in kB       1.27448    -4.88082    -6.29328     3.91115     1.17177    34.47987
  largest force 2095.2 meV/Å
point 2
DAV:  11    -0.307264934827E+03   -0.54317E-06   -0.56619E-06  3930   0.257E-02
   1 F= -.30726493E+03 E0= -.30726493E+03  d E =-.415353E-45
  in kB      -2.52554    -3.73963    -3.59221     0.50888     0.67250     5.02369
  largest force 253.9 meV/Å
point 3
DAV:  10    -0.307270167843E+03   -0.17204E-05   -0.11993E-05  4725   0.265E-02
   1 F= -.30727017E+03 E0= -.30727017E+03  d E =-.100459E-45
  in kB      -4.15436    -3.50231    -1.83090    -0.41154     0.34644     2.24264
  largest force 132.3 meV/Å
point 4
DAV:  11    -0.307276681360E+03    0.31145E-06   -0.17729E-06  2925   0.124E-02
   1 F= -.30727668E+03 E0= -.30727668E+03  d E =-.125273E-41
  in kB      -4.52156    -4.08592    -4.86075    -0.11198     0.43814     1.59952
  largest force 117.8 meV/Å
point 5
DAV:  11    -0.307280636948E+03   -0.14746E-05   -0.82366E-07  2790   0.761E-03
   1 F= -.30728064E+03 E0= -.30728064E+03  d E =-.654993E-12
  in kB      -3.60598    -3.54663    -4.58279     0.04262    -0.23707     2.45703
  largest force 75.6 meV/Å
point 6
DAV:   9    -0.307282233240E+03   -0.16897E-05   -0.66881E-06  4680   0.139E-02
   1 F= -.30728223E+03 E0= -.30728223E+03  d E =-.136937E-12
  in kB      -4.12502    -4.08880    -3.67640     0.12503     0.16946     2.53423
  largest force 93.8 meV/Å
point 7
DAV:   9    -0.307283853214E+03   -0.84877E-06   -0.23481E-06  3000   0.123E-02
   1 F= -.30728385E+03 E0= -.30728385E+03  d E =-.387194E-13
  in kB      -3.94692    -3.99080    -4.03423    -0.13286     0.22867     2.11685
  largest force 47.6 meV/Å
point 8
DAV:   8    -0.307284686415E+03   -0.71051E-06   -0.54067E-06  4155   0.210E-02
   1 F= -.30728469E+03 E0= -.30728469E+03  d E =-.621610E-13
  in kB      -4.34019    -3.90187    -4.44986     0.01655     0.05658     1.91401
  largest force 45.9 meV/Å
point 9
DAV:   9    -0.307285601546E+03   -0.82509E-06   -0.20457E-06  2925   0.105E-02
   1 F= -.30728560E+03 E0= -.30728560E+03  d E =-.253653E-12
  in kB      -4.07728    -3.90799    -4.43535    -0.01910    -0.00403     2.04904
  largest force 52.6 meV/Å
point 10
DAV:   8    -0.307286253668E+03   -0.11875E-05   -0.44266E-06  3345   0.186E-02
   1 F= -.30728625E+03 E0= -.30728625E+03  d E =-.111914E-41
  in kB      -3.89827    -3.98029    -4.03319    -0.02386     0.06775     2.08063
  largest force 24.2 meV/Å
point 11
DAV:   9    -0.307286948556E+03   -0.18429E-06   -0.18931E-06  3150   0.160E-02
   1 F= -.30728695E+03 E0= -.30728695E+03  d E =-.151440E-42
  in kB      -3.94848    -3.88944    -3.94413    -0.02310     0.02555     1.93067
  largest force 19.7 meV/Å
```

The last point's cell, positions and forces are:

```
  volume of cell :      537.71
      direct lattice vectors                 reciprocal lattice vectors
     6.130674138  0.001961413  0.000000000     0.163123092 -0.027795941  0.005776662
     1.280436701  7.523541317  0.044163493    -0.000042589  0.133118444 -0.033230573
     0.083180766  2.914611809 11.675544838     0.000000161 -0.000503529  0.085774805

 POSITION                                       TOTAL-FORCE (eV/Angst)
 -----------------------------------------------------------------------------------
      2.56214      5.11235      2.36747         0.000687      0.000293     -0.000657
      4.19316      0.88992      3.21524         0.001295     -0.000498     -0.002900
      4.67701      2.57931      0.58178         0.001139      0.000949      0.000038
      4.85968      4.89540      4.03253         0.001811     -0.000357      0.003182
      2.50353      7.68640      6.77127        -0.004475     -0.001899      0.004865
      2.79370      5.26202      5.20711         0.003473      0.000024     -0.001825
      5.40650      6.91658      0.78936         0.003920     -0.001743      0.001627
      6.07553      4.98922      5.98640        -0.002157      0.000567      0.004781
      2.07440      3.71751      8.26182         0.006926      0.002044     -0.003418
      6.54951      8.00847     11.05188        -0.002688      0.001985     -0.002647
      0.10184      0.50792      1.98311         0.000149     -0.000538      0.002927
      6.63626      6.82425      8.10863         0.015052      0.012577     -0.002109
      4.57177      9.19655      7.48819         0.000283      0.001220      0.001231
      6.94260      6.62202      3.87105        -0.001487      0.001784     -0.000058
      2.70144      7.38032      9.29709        -0.017119      0.003661     -0.003966
      4.48883      9.68131      9.90089        -0.003501      0.001441     -0.002474
      2.33373      3.01287      0.98817        -0.000987      0.003042      0.000268
      1.41526      2.87839      5.62354        -0.001067      0.000438      0.000644
      3.78402      4.83581      0.22342         0.002025     -0.003096      0.001668
      3.70623      4.51881      9.86910        -0.001533     -0.002061     -0.000898
      2.60550      8.14863      4.08447        -0.001884      0.000576      0.001743
      4.24050      3.43077      5.79250         0.001023      0.001703     -0.000177
      4.59548      6.80576      5.49844         0.001660     -0.000746      0.001150
      6.02817      2.45903      3.35013        -0.000064     -0.000972      0.000480
      2.72121      2.92129      3.53577         0.001601     -0.000044     -0.000459
      6.64592      8.58844      5.23939        -0.002756     -0.000261      0.000758
      6.19575      4.81944      1.84395         0.000463      0.001409     -0.000199
      6.07423      2.76847     10.94384         0.002050     -0.003153      0.002801
      4.04243      5.27817      7.27004        -0.002114     -0.001797     -0.004598
      7.38354      9.25254      8.33885         0.005182     -0.017274     -0.000453
      4.42308      5.13027      5.65664        -0.003562      0.000657      0.004012
      7.11997      8.29066      3.62628         0.004213     -0.001291     -0.007223
      1.73695      7.77270      8.13875         0.003590      0.000787      0.004234
      6.93217      6.21918      0.58521        -0.005298      0.002598     -0.003593
      3.78204      3.73093      1.53503        -0.002271     -0.001286     -0.003876
      3.65791      3.28535      8.66116        -0.001917     -0.000149      0.004663
      3.03939      1.51713      5.22427        -0.002591      0.001985      0.003040
      1.06353      4.36246      4.00295         0.000929     -0.002576     -0.002583
 -----------------------------------------------------------------------------------
    total drift:                               -0.000826     -0.004291      0.002162
```

The levels, in eV, are:

```
on the mesh  k = 0.3333 0.3333 0.5000  highest filled -1.8779  lowest empty 3.6907
on the mesh  k = 0.3333 0.0000 0.0000  highest filled -1.8841  lowest empty 3.6811
```

The gap is 3.6811 − (-1.8779) = 5.5590 eV.

Step 2:

```
point 1
DAV:  12    -0.306937789980E+03   -0.88876E-07   -0.92413E-07  2805   0.708E-03
   1 F= -.30693779E+03 E0= -.30693779E+03  d E =-.183947E-25
  in kB       1.09592    -4.84222    -6.50554     3.32629     0.47873    37.13609
  largest force 2049.3 meV/Å
point 2
DAV:  11    -0.307212992104E+03   -0.13047E-05   -0.93674E-06  4500   0.317E-02
   1 F= -.30721299E+03 E0= -.30721299E+03  d E =-.942497E-13
  in kB      -2.47911    -3.86440    -3.48949     0.61451     0.80525     7.25218
  largest force 256.1 meV/Å
point 3
DAV:  11    -0.307226382915E+03   -0.17084E-05   -0.31579E-06  2985   0.194E-02
   1 F= -.30722638E+03 E0= -.30722638E+03  d E =-.422218E-20
  in kB      -3.57134    -3.59702    -1.93474    -0.56181     0.06995     3.57177
  largest force 144.5 meV/Å
point 4
DAV:  10    -0.307230053439E+03    0.34796E-06   -0.79868E-06  4200   0.179E-02
   1 F= -.30723005E+03 E0= -.30723005E+03  d E =-.975488E-47
  in kB      -5.74048    -4.65924    -5.14153     0.16448     0.64285     2.37988
  largest force 321.5 meV/Å
point 5
DAV:  11    -0.307236239676E+03   -0.10579E-05   -0.14870E-06  2775   0.907E-03
   1 F= -.30723624E+03 E0= -.30723624E+03  d E =-.405930E-45
  in kB      -4.01219    -3.44343    -4.76521     0.08379    -0.42576     3.27050
  largest force 88.6 meV/Å
point 6
DAV:  11    -0.307238702630E+03   -0.67789E-06   -0.55503E-07  2895   0.648E-03
   1 F= -.30723870E+03 E0= -.30723870E+03  d E =-.354682E-13
  in kB      -3.38293    -3.84414    -3.80294    -0.23683     0.21551     3.46544
  largest force 83.8 meV/Å
point 7
DAV:   9    -0.307241534267E+03   -0.61352E-06   -0.69535E-06  4620   0.161E-02
   1 F= -.30724153E+03 E0= -.30724153E+03  d E =-.130066E-12
  in kB      -4.13059    -3.92065    -3.93575    -0.02026     0.13580     2.98131
  largest force 31.9 meV/Å
point 8
DAV:   8    -0.307242375882E+03   -0.15102E-05   -0.86854E-06  4680   0.251E-02
   1 F= -.30724238E+03 E0= -.30724238E+03  d E =-.156649E-48
  in kB      -4.32692    -4.01445    -4.89755     0.02177     0.11090     2.79297
  largest force 87.1 meV/Å
point 9
DAV:   9    -0.307243384381E+03   -0.11366E-05   -0.21337E-06  2820   0.813E-03
   1 F= -.30724338E+03 E0= -.30724338E+03  d E =-.864268E-49
  in kB      -4.00990    -3.89753    -4.36564    -0.01225     0.03473     2.97832
  largest force 45.2 meV/Å
point 10
DAV:  11    -0.307244573946E+03   -0.14569E-05   -0.16669E-06  2925   0.669E-03
   1 F= -.30724457E+03 E0= -.30724457E+03  d E =-.216899E-11
  in kB      -3.84521    -3.90972    -4.12129    -0.04324     0.05593     2.99817
  largest force 24.1 meV/Å
point 11
DAV:  12    -0.307245324163E+03   -0.61837E-06   -0.56399E-06  3540   0.142E-02
   1 F= -.30724532E+03 E0= -.30724532E+03  d E =-.289882E-12
  in kB      -4.39373    -4.30067    -4.32452    -0.02583     0.09475     3.06509
  largest force 70.1 meV/Å
point 12
DAV:  10    -0.307245317134E+03    0.25538E-06   -0.77669E-06  4020   0.207E-02
   1 F= -.30724532E+03 E0= -.30724532E+03  d E =-.807956E-50
  in kB      -3.52199    -3.49926    -3.66417     0.00224    -0.02129     3.00733
  largest force 22.5 meV/Å
point 13
DAV:   9    -0.307245846551E+03    0.44601E-06   -0.31298E-06  3495   0.111E-02
   1 F= -.30724585E+03 E0= -.30724585E+03  d E =-.442008E-47
  in kB      -3.77712    -3.59196    -3.98370     0.05269    -0.02458     2.93132
  largest force 40.1 meV/Å
point 14
DAV:   9    -0.307246053664E+03    0.14844E-06   -0.24770E-06  2910   0.133E-02
   1 F= -.30724605E+03 E0= -.30724605E+03  d E =-.676407E-48
  in kB      -3.59943    -3.52399    -3.89177    -0.03212    -0.03048     3.11877
  largest force 42.7 meV/Å
point 15
DAV:   7    -0.307246074096E+03    0.63835E-06   -0.14222E-06  2910   0.164E-02
   1 F= -.30724607E+03 E0= -.30724607E+03  d E =-.175288E-48
  in kB      -3.83230    -3.83035    -3.99541     0.00584    -0.04423     3.07025
  largest force 25.4 meV/Å
point 16
DAV:   8    -0.307245845848E+03    0.59485E-06   -0.13971E-05  5040   0.298E-02
   1 F= -.30724585E+03 E0= -.30724585E+03  d E =-.179600E-49
  in kB      -3.73832    -3.67421    -3.74315     0.00622    -0.01083     2.93487
  largest force 30.4 meV/Å
point 17
DAV:   6    -0.307245932906E+03   -0.12563E-05   -0.69443E-06  4305   0.186E-02
   1 F= -.30724593E+03 E0= -.30724593E+03  d E =-.307337E-48
  in kB      -3.89327    -3.79735    -3.99300    -0.01513    -0.00823     2.94374
  largest force 9.2 meV/Å
point 18
DAV:  10    -0.307225618879E+03   -0.45421E-06   -0.54801E-06  3405   0.198E-02
   1 F= -.30722562E+03 E0= -.30722562E+03  d E =-.157489E-41
  in kB      -5.10326    -4.40911    -6.61420    -0.42095     0.17066     3.35944
  largest force 357.0 meV/Å
point 19
DAV:  12    -0.307245931748E+03   -0.14069E-05   -0.63562E-06  3705   0.173E-02
   1 F= -.30724593E+03 E0= -.30724593E+03  d E =-.350043E-48
  in kB      -3.80974    -3.72364    -3.91552    -0.01201    -0.00953     2.94609
  largest force 8.7 meV/Å
```

The last point's cell, positions and forces are:

```
  volume of cell :      538.42
      direct lattice vectors                 reciprocal lattice vectors
     6.141376741  0.007508448  0.000006979     0.162864171 -0.028012677  0.014573156
     1.287120963  7.520158589  0.070944440    -0.000162961  0.133321735 -0.033700125
    -0.537818874  2.953850101 11.688385770     0.000000892 -0.000809200  0.085759553

 POSITION                                       TOTAL-FORCE (eV/Angst)
 -----------------------------------------------------------------------------------
      2.37639      5.12099      2.41583         0.000630      0.000193     -0.001266
      4.00847      0.88604      3.23594         0.001059      0.000159      0.000447
      4.50169      2.59622      0.63442         0.000510     -0.001228      0.000085
      4.67706      4.89339      4.06578         0.000434     -0.000272      0.000747
      2.29532      7.66462      6.84088         0.003666      0.000701     -0.005709
      2.60881      5.23939      5.25247         0.000797     -0.000467      0.000713
      5.25449      6.92101      0.79786        -0.001669      0.000842      0.001090
      5.89670      4.97697      6.01548        -0.000655     -0.000409      0.000875
      1.75943      3.84560      8.06655         0.006299     -0.001355      0.003252
      5.78083      8.02844     11.09408        -0.000276     -0.000557      0.000296
      1.19552      8.01602      2.07433         0.000381     -0.000133      0.000923
      6.23804      7.00025      7.95686        -0.003497     -0.000343     -0.001708
      4.29940      9.24398      7.54797        -0.000216      0.001018      0.001494
      6.76464      6.61794      3.92291         0.000482      0.000307      0.000239
      2.18320      7.37268      9.36959         0.001958     -0.001228      0.006191
      3.82087      9.79996      9.90610         0.000539      0.001731     -0.003643
      2.15717      3.03872      1.01774         0.000246      0.001214     -0.000772
      1.20242      2.85099      5.62277        -0.000010     -0.000465      0.001201
      3.62079      4.86157      0.28218         0.000610     -0.000897      0.001325
      3.16220      4.61796      9.88135         0.000078     -0.001092     -0.001138
      2.41635      8.13873      4.13407        -0.001115     -0.000253      0.000202
      4.06063      3.41444      5.81669        -0.000021     -0.000245      0.000370
      4.40048      6.79207      5.54436         0.001195     -0.000468      0.000876
      5.84297      2.45722      3.36708         0.000193     -0.000407      0.000287
      2.53647      2.91524      3.56117         0.001348      0.000261     -0.000888
      6.46383      8.58189      5.28797         0.000110     -0.000262      0.000602
      6.02816      4.83757      1.87112         0.000843      0.000356     -0.000550
      5.29317      2.78663     10.92789        -0.000679      0.000408     -0.000709
      3.87625      5.25229      7.31223         0.000469     -0.000832      0.001111
      1.01124      9.35109      8.27603        -0.001444      0.003605     -0.000679
      4.24178      5.11252      5.69509        -0.000632      0.000363     -0.001461
      6.94207      8.28563      3.67167         0.000677     -0.000373     -0.001272
      1.39161      7.84148      8.11217        -0.002581      0.000104     -0.002595
      6.77371      6.20773      0.60784         0.000824     -0.000369      0.000958
      3.60322      3.74604      1.58537        -0.001050     -0.000938      0.000572
      3.23869      3.35185      8.71106        -0.008466      0.001245     -0.001683
      2.84627      1.50777      5.25290        -0.000222      0.000376     -0.000226
      0.87305      4.35501      4.03567        -0.000814     -0.000288      0.000445
 -----------------------------------------------------------------------------------
    total drift:                                0.002506      0.001817      0.000620
```

The levels, in eV, are:

```
on the mesh  k = 0.3333 0.3333 0.5000  highest filled -1.8988  lowest empty 3.6836
on the mesh  k = 0.3333 0.0000 0.5000  highest filled -1.9075  lowest empty 3.6711
```

The gap is 3.6711 − (-1.8988) = 5.5699 eV.

Step 3:

```
point 1
DAV:  12    -0.306869966768E+03    0.82068E-06   -0.89565E-07  2820   0.682E-03
   1 F= -.30686997E+03 E0= -.30686997E+03  d E =-.127327E-16
  in kB       0.63155    -4.45540    -6.30018     3.10731    -0.30185    39.06683
  largest force 1959.3 meV/Å
point 2
DAV:  11    -0.307153276107E+03    0.33651E-06   -0.98429E-06  4650   0.309E-02
   1 F= -.30715328E+03 E0= -.30715328E+03  d E =-.134450E-11
  in kB      -2.12811    -3.88118    -3.21668     0.57736     0.84584     8.38774
  largest force 214.3 meV/Å
point 3
DAV:  11    -0.307169196144E+03   -0.78089E-07   -0.50381E-06  3540   0.204E-02
   1 F= -.30716920E+03 E0= -.30716920E+03  d E =-.691730E-15
  in kB      -3.77867    -3.48869    -1.64450    -0.58977    -0.27873     4.55891
  largest force 184.5 meV/Å
point 4
DAV:  10    -0.307177232564E+03   -0.11745E-05   -0.12565E-05  4425   0.195E-02
   1 F= -.30717723E+03 E0= -.30717723E+03  d E =-.333043E-45
  in kB      -4.99889    -4.26055    -4.42454    -0.07361     0.17448     3.48600
  largest force 196.6 meV/Å
point 5
DAV:  10    -0.307180268662E+03   -0.22626E-06   -0.97524E-07  2790   0.102E-02
   1 F= -.30718027E+03 E0= -.30718027E+03  d E =-.666540E-45
  in kB      -3.77771    -3.17675    -4.08645    -0.06476    -0.48934     3.82170
  largest force 96.8 meV/Å
point 6
DAV:  11    -0.307181985152E+03   -0.14575E-05   -0.78308E-07  3045   0.767E-03
   1 F= -.30718199E+03 E0= -.30718199E+03  d E =-.122964E-45
  in kB      -3.12236    -3.62726    -3.47258    -0.17852    -0.08962     3.80419
  largest force 106.0 meV/Å
point 7
DAV:  11    -0.307184220300E+03   -0.32305E-06   -0.66527E-07  2790   0.590E-03
   1 F= -.30718422E+03 E0= -.30718422E+03  d E =-.131935E-45
  in kB      -4.10204    -3.73377    -3.60921    -0.07116    -0.07551     3.51325
  largest force 36.2 meV/Å
point 8
DAV:   7    -0.307184751939E+03    0.61196E-06   -0.86410E-06  4455   0.320E-02
   1 F= -.30718475E+03 E0= -.30718475E+03  d E =-.280763E-43
  in kB      -4.02018    -3.81025    -4.15345    -0.05140    -0.09575     3.44957
  largest force 23.9 meV/Å
point 9
DAV:  11    -0.307181562155E+03   -0.17850E-05   -0.25165E-06  3015   0.121E-02
   1 F= -.30718156E+03 E0= -.30718156E+03  d E =-.587748E-40
  in kB      -3.48187    -3.67626    -4.41779    -0.04392    -0.30423     3.17634
  largest force 81.3 meV/Å
point 10
DAV:  10    -0.307185138132E+03   -0.67936E-06   -0.97853E-07  2760   0.123E-02
   1 F= -.30718514E+03 E0= -.30718514E+03  d E =-.325779E-42
  in kB      -3.59256    -3.51296    -3.83866    -0.04679    -0.12944     3.40013
  largest force 11.3 meV/Å
```

The last point's cell, positions and forces are:

```
  volume of cell :      544.51
      direct lattice vectors                 reciprocal lattice vectors
     6.137188972  0.007451094 -0.000024742     0.162975051 -0.027931341  0.022851929
     1.282397745  7.515286266  0.039961026    -0.000161926  0.133263797 -0.032730076
    -1.160433139  2.902518010 11.823635241     0.000000888 -0.000450458  0.084687025

 POSITION                                       TOTAL-FORCE (eV/Angst)
 -----------------------------------------------------------------------------------
      2.14858      5.09070      2.47375        -0.005958     -0.002037      0.003629
      3.77181      0.84815      3.28738        -0.001928      0.001246      0.002481
      4.24935      2.54613      0.69551         0.003230     -0.002250     -0.004744
      4.43878      4.85810      4.12138        -0.000648      0.001204     -0.004979
      2.03876      7.64524      6.88096         0.003570     -0.001446      0.000544
      2.37095      5.20714      5.30902        -0.007125     -0.001338      0.003825
      5.07895      6.88371      0.72302        -0.000471     -0.000585     -0.000891
      5.66073      4.95509      6.06710         0.004327     -0.000108     -0.004759
      1.48033      3.90072      8.02688         0.001847     -0.001276      0.008781
      4.99384      7.87868     11.27321         0.002174     -0.001282     -0.000647
      7.10001      7.97106      2.10215        -0.001430      0.001217     -0.005525
      5.93987      7.03935      7.95169        -0.008654     -0.001611      0.005658
      4.00951      9.24884      7.58022         0.000441      0.000468      0.002734
      6.52339      6.58496      3.96745         0.002165     -0.002803     -0.000533
      1.85870      7.37921      9.40998         0.003028     -0.000240     -0.002875
      3.34536      9.84530      9.88450         0.000180      0.001948      0.002265
      1.91394      3.01547      1.08128         0.001500     -0.002115      0.001339
      0.95310      2.81849      5.66224         0.001765     -0.000269     -0.000416
      3.39092      4.82106      0.33679        -0.002749      0.006016     -0.003754
      2.78160      4.64695      9.92746         0.002735     -0.000640     -0.003569
      2.17760      8.10588      4.16308         0.004124      0.000778     -0.001535
      3.82390      3.38786      5.87866         0.000977     -0.004164     -0.000344
      4.15737      6.76478      5.59004        -0.002226      0.002919      0.000349
      5.60670      2.42381      3.40602        -0.001969      0.001905      0.000468
      2.30831      2.88614      3.61646        -0.002573     -0.000922      0.001076
      6.21834      8.56131      5.30847         0.001217     -0.001155      0.003780
      5.78380      4.81925      1.91656         0.000520      0.000418     -0.002461
      5.88185     10.13019     11.13784         0.001078      0.001449     -0.003035
      3.64688      5.23118      7.36917         0.001850     -0.002610      0.010803
      0.75144      9.37304      8.27631        -0.000795      0.002095      0.000699
      4.00438      5.08456      5.75221         0.005531     -0.000586     -0.009569
      6.69979      8.24887      3.69439        -0.003990      0.000287      0.004407
      1.11082      7.85682      8.12928        -0.000851      0.000314     -0.000126
      6.58900      6.13340      0.63121        -0.000461     -0.000428      0.005438
      3.36903      3.70943      1.64576         0.003112     -0.001230      0.004958
      2.89382      3.36649      8.77578        -0.006164      0.004045     -0.007786
      2.60840      1.48305      5.31408        -0.000118     -0.001783     -0.005420
      0.63479      4.32576      4.08571         0.002740      0.004568     -0.000267
 -----------------------------------------------------------------------------------
    total drift:                                0.001434     -0.001768      0.001763
```

The levels, in eV, are:

```
on the mesh  k = 0.0000 0.3333 0.0000  highest filled -1.9758  lowest empty 3.5970
on the mesh  k = 0.3333 0.0000 0.5000  highest filled -2.0001  lowest empty 3.5735
```

The gap is 3.5735 − (-1.9758) = 5.5493 eV.

Step 4:

```
point 1
DAV:  15    -0.306796883015E+03   -0.17909E-05   -0.20531E-07  2610   0.240E-03
   1 F= -.30679688E+03 E0= -.30679688E+03  d E =-.124010E-12
  in kB       0.90286    -4.41414    -6.50118     2.51634    -0.66198    39.48698
  largest force 1906.3 meV/Å
point 2
DAV:  11    -0.307089022358E+03   -0.11466E-05   -0.13697E-05  5100   0.370E-02
   1 F= -.30708902E+03 E0= -.30708902E+03  d E =-.112390E-16
  in kB      -2.19381    -4.02259    -3.40893     0.49556     0.81531     8.05316
  largest force 219.9 meV/Å
point 3
DAV:  11    -0.307100102165E+03    0.35490E-06   -0.70322E-06  4260   0.174E-02
   1 F= -.30710010E+03 E0= -.30710010E+03  d E =-.144291E-13
  in kB      -4.02085    -3.46026    -1.73113    -0.51802    -0.63170     4.78177
  largest force 197.1 meV/Å
point 4
DAV:  11    -0.307110468050E+03    0.44084E-06   -0.17607E-06  2910   0.150E-02
   1 F= -.30711047E+03 E0= -.30711047E+03  d E =-.428687E-41
  in kB      -4.87605    -4.01556    -3.88994    -0.11692    -0.15788     3.76419
  largest force 230.2 meV/Å
point 5
DAV:  11    -0.307114680955E+03   -0.60294E-06   -0.25363E-06  2880   0.132E-02
   1 F= -.30711468E+03 E0= -.30711468E+03  d E =-.254870E-40
  in kB      -3.39333    -3.31708    -4.14246    -0.07517    -0.40977     4.12026
  largest force 94.4 meV/Å
point 6
DAV:  14    -0.307116903100E+03   -0.10289E-05   -0.28121E-07  2670   0.301E-03
   1 F= -.30711690E+03 E0= -.30711690E+03  d E =-.726910E-11
  in kB      -3.31358    -3.85457    -3.65288    -0.04486    -0.11607     4.19483
  largest force 79.0 meV/Å
point 7
DAV:  10    -0.307118828295E+03   -0.18770E-05   -0.10996E-06  2655   0.810E-03
   1 F= -.30711883E+03 E0= -.30711883E+03  d E =-.126507E-10
  in kB      -4.22481    -3.64306    -3.56483    -0.10358    -0.15889     3.97535
  largest force 50.8 meV/Å
point 8
DAV:   8    -0.307119790925E+03   -0.80388E-06   -0.61477E-06  3885   0.262E-02
   1 F= -.30711979E+03 E0= -.30711979E+03  d E =-.453164E-40
  in kB      -3.99026    -3.76737    -4.11486    -0.09402    -0.11785     3.82590
  largest force 23.1 meV/Å
point 9
DAV:   9    -0.307120392517E+03   -0.13037E-05   -0.21022E-06  3135   0.110E-02
   1 F= -.30712039E+03 E0= -.30712039E+03  d E =-.321265E-40
  in kB      -3.75384    -3.72094    -3.93443    -0.06430    -0.09444     3.88018
  largest force 16.3 meV/Å
```

The last point's cell, positions and forces are:

```
  volume of cell :      548.68
      direct lattice vectors                 reciprocal lattice vectors
     6.130912360  0.003963783 -0.000073930     0.163126104 -0.027637527  0.031086936
     1.274688171  7.513387398 -0.009118580    -0.000086415  0.133072089 -0.031583800
    -1.790845073  2.825412137 11.909214440     0.000000946  0.000101718  0.083944605

 POSITION                                       TOTAL-FORCE (eV/Angst)
 -----------------------------------------------------------------------------------
      1.91270      5.03248      2.49239        -0.004537     -0.001907      0.003340
      3.51721      0.79100      3.32249        -0.002814      0.000644      0.003258
      4.00800      2.48361      0.70958         0.000891     -0.003666     -0.004823
      4.18413      4.81595      4.13735        -0.000061      0.000396     -0.004370
      1.76033      7.60566      6.88405        -0.007492     -0.000005      0.004807
      2.11880      5.16245      5.32898        -0.008435     -0.000711      0.004363
      4.89655      6.82943      0.62208        -0.004851      0.002750     -0.001688
      5.41184      4.92945      6.07650         0.004564     -0.000214     -0.005360
      1.19842      3.95715      7.98539         0.005293     -0.007620      0.009727
      4.21409      7.72872     11.36128        -0.000067     -0.000765     -0.000449
      6.84308      7.91803      2.09423         0.000532     -0.000152     -0.006361
      5.64778      7.03681      7.96581         0.006356      0.002529      0.002643
      3.69637      9.25321      7.57072        -0.000968      0.001096      0.002824
      6.26744      6.53547      3.96348         0.001199     -0.002329     -0.000266
      1.57517      7.40322      9.41617        -0.006491      0.004982     -0.005663
      1.62180      2.39310      9.83182         0.002185      0.003134     -0.001199
      1.67726      2.95215      1.10823        -0.001790      0.001203     -0.001114
      0.69126      2.78170      5.67928         0.000885     -0.000048     -0.000847
      3.14987      4.75772      0.35272        -0.000345      0.000404      0.000260
      2.44290      4.67949      9.93950         0.001987     -0.000330     -0.001172
      1.91961      8.06373      4.15679         0.004452      0.000936     -0.002680
      3.57882      3.35043      5.90216        -0.001131     -0.002466      0.000925
      3.89543      6.72975      5.60031        -0.002204      0.003665     -0.000511
      5.34535      2.37417      3.43507         0.000318      0.001655     -0.002335
      2.06207      2.83740      3.64436        -0.000749      0.000651      0.000817
      5.95184      8.51758      5.29618         0.001661     -0.000160      0.003033
      5.52493      4.76401      1.92474         0.000052     -0.000090     -0.000082
      5.20044      9.95553     11.26849         0.003601      0.001489     -0.003354
      3.40615      5.19758      7.38776         0.000670      0.000574      0.012657
      0.47021      9.37462      8.23291        -0.001289     -0.001270      0.000786
      3.75373      5.04778      5.76873         0.004889     -0.000708     -0.008950
      6.43582      8.19832      3.68490        -0.004969      0.000848      0.005264
      0.83035      7.85532      8.12410         0.011791     -0.007662      0.001443
      6.40131      6.06231      0.64276         0.002107     -0.005841      0.005662
      3.13533      3.64739      1.66481         0.001185     -0.001621      0.004181
      2.55470      3.38253      8.80519        -0.009632      0.008461     -0.010114
      2.35319      1.44979      5.35276        -0.000230     -0.002325     -0.006080
      0.38487      4.28192      4.09677         0.003433      0.004473      0.001432
 -----------------------------------------------------------------------------------
    total drift:                                0.000586     -0.000402     -0.002519
```

The levels, in eV, are:

```
on the mesh  k = 0.0000 0.3333 0.0000  highest filled -2.0076  lowest empty 3.4864
on the mesh  k = 0.3333 0.0000 0.5000  highest filled -2.0609  lowest empty 3.4768
```

The gap is 3.4768 − (-2.0076) = 5.4844 eV.

Step 5:

```
point 1
DAV:  14    -0.306717832777E+03   -0.18723E-05   -0.29605E-07  3090   0.425E-03
   1 F= -.30671783E+03 E0= -.30671783E+03  d E =-.394031E-46
  in kB       0.93483    -4.68504    -6.70731     1.79743    -0.79721    40.23348
  largest force 1883.5 meV/Å
point 2
DAV:  11    -0.307016593750E+03   -0.15743E-05   -0.97741E-06  4470   0.288E-02
   1 F= -.30701659E+03 E0= -.30701659E+03  d E =-.479084E-12
  in kB      -2.21810    -3.93617    -3.77248     0.41310     0.89395     7.77815
  largest force 236.2 meV/Å
point 3
DAV:  10    -0.307024351607E+03    0.92085E-06   -0.84993E-06  4335   0.221E-02
   1 F= -.30702435E+03 E0= -.30702435E+03  d E =-.291984E-30
  in kB      -3.86988    -3.21656    -2.08399    -0.58614    -0.75211     5.26763
  largest force 180.5 meV/Å
point 4
DAV:  12    -0.307033540783E+03    0.61946E-06   -0.17100E-06  3075   0.805E-03
   1 F= -.30703354E+03 E0= -.30703354E+03  d E =-.114436E-27
  in kB      -4.67638    -3.75574    -3.73450    -0.21300    -0.33437     4.90677
  largest force 230.7 meV/Å
point 5
DAV:  11    -0.307037747958E+03   -0.11871E-05   -0.19662E-06  2835   0.968E-03
   1 F= -.30703775E+03 E0= -.30703775E+03  d E =-.702243E-29
  in kB      -3.50432    -3.52246    -4.20682    -0.02631    -0.26945     5.11439
  largest force 57.6 meV/Å
point 6
DAV:   9    -0.307039599956E+03   -0.10943E-05   -0.10476E-05  4875   0.205E-02
   1 F= -.30703960E+03 E0= -.30703960E+03  d E =-.504331E-28
  in kB      -3.38899    -3.72555    -3.56124    -0.08451    -0.07358     5.02350
  largest force 50.6 meV/Å
point 7
DAV:   8    -0.307040638070E+03    0.11786E-05   -0.11652E-05  4980   0.269E-02
   1 F= -.30704064E+03 E0= -.30704064E+03  d E =-.223960E-26
  in kB      -4.16385    -3.52142    -3.53374    -0.10799    -0.22303     4.90810
  largest force 27.4 meV/Å
point 8
DAV:   9    -0.307041866907E+03    0.61482E-06   -0.23200E-06  3090   0.153E-02
   1 F= -.30704187E+03 E0= -.30704187E+03  d E =-.574651E-26
  in kB      -4.06369    -3.73198    -4.03847    -0.10899    -0.22515     4.81352
  largest force 29.9 meV/Å
point 9
DAV:  13    -0.307044548991E+03    0.47326E-07   -0.54590E-07  2625   0.334E-03
   1 F= -.30704455E+03 E0= -.30704455E+03  d E =-.258075E-23
  in kB      -3.80908    -3.79139    -4.27439    -0.13166    -0.23834     4.72729
  largest force 58.5 meV/Å
point 10
DAV:  14    -0.307051603184E+03   -0.17441E-05   -0.52939E-07  2895   0.550E-03
   1 F= -.30705160E+03 E0= -.30705160E+03  d E =-.134258E-16
  in kB      -3.60942    -4.07465    -4.38922    -0.06679    -0.21629     4.61342
  largest force 75.7 meV/Å
point 11
DAV:  15    -0.307064409691E+03   -0.68287E-06   -0.35860E-07  2970   0.324E-03
   1 F= -.30706441E+03 E0= -.30706441E+03  d E =-.527618E-19
  in kB      -3.35518    -3.82877    -3.98377    -0.13647    -0.08170     4.59140
  largest force 113.5 meV/Å
point 12
DAV:  13    -0.307082219675E+03   -0.19588E-06   -0.11194E-06  3165   0.783E-03
   1 F= -.30708222E+03 E0= -.30708222E+03  d E =-.428504E-19
  in kB      -3.35163    -3.75169    -3.75577     0.08427     0.06604     4.55021
  largest force 125.3 meV/Å
point 13
DAV:  14    -0.307098333597E+03   -0.69595E-06   -0.70878E-07  2955   0.596E-03
   1 F= -.30709833E+03 E0= -.30709833E+03  d E =-.124568E-17
  in kB      -3.57722    -3.54259    -3.95821     0.09914     0.21696     4.93369
  largest force 122.0 meV/Å
point 14
DAV:   9    -0.307099366973E+03   -0.11239E-05   -0.34364E-06  3195   0.121E-02
   1 F= -.30709937E+03 E0= -.30709937E+03  d E =-.152714E-16
  in kB      -4.62590    -4.30773    -4.70957    -0.21167    -0.06784     5.33696
  largest force 142.7 meV/Å
point 15
DAV:  12    -0.307099142381E+03   -0.99896E-06   -0.42740E-06  3480   0.112E-02
   1 F= -.30709914E+03 E0= -.30709914E+03  d E =-.198327E-15
  in kB      -4.37281    -3.98972    -3.45360    -0.26533    -0.01219     5.92346
  largest force 128.3 meV/Å
point 16
DAV:  10    -0.307101899683E+03    0.79294E-06   -0.58430E-06  3840   0.232E-02
   1 F= -.30710190E+03 E0= -.30710190E+03  d E =-.110213E-15
  in kB      -3.47730    -3.43311    -3.77712    -0.03584    -0.13794     5.62721
  largest force 46.4 meV/Å
point 17
DAV:   9    -0.307102101575E+03    0.77917E-06   -0.21599E-06  3240   0.129E-02
   1 F= -.30710210E+03 E0= -.30710210E+03  d E =-.358856E-15
  in kB      -3.95180    -3.83748    -3.94901    -0.09370     0.03687     5.39849
  largest force 53.5 meV/Å
point 18
DAV:   7    -0.307102283091E+03    0.92101E-06   -0.25527E-06  3060   0.250E-02
   1 F= -.30710228E+03 E0= -.30710228E+03  d E =-.358101E-15
  in kB      -3.96323    -3.76550    -4.01384    -0.11076    -0.10247     5.34911
  largest force 23.8 meV/Å
```

The last point's cell, positions and forces are:

```
  volume of cell :      540.85
      direct lattice vectors                 reciprocal lattice vectors
     6.095530679  0.006974502 -0.000295041     0.164085649 -0.025477291  0.038685557
     1.271484232  7.536954244 -0.429388647    -0.000151431  0.131312383 -0.024446661
    -2.410620233  2.166386572 11.651424549    -0.000001426  0.004838595  0.084926465

 POSITION                                       TOTAL-FORCE (eV/Angst)
 -----------------------------------------------------------------------------------
      1.66802      4.63139      2.13211         0.001247     -0.001652     -0.002290
      4.46350      8.00036      2.79654        -0.000832     -0.000334     -0.001969
      3.80077      1.97572      0.52924        -0.005463      0.007724      0.000565
      3.86813      4.56606      3.81965         0.002065     -0.000536     -0.004947
      1.41942      7.48371      6.46263         0.013056     -0.000525     -0.017714
      1.80620      4.97254      4.98471        -0.001462     -0.000939     -0.001097
      4.71724      6.31670     -0.02714         0.019909     -0.008824     -0.000745
      5.09737      4.79633      5.74469         0.000534      0.000917      0.001177
      0.87859      3.86659      7.72627        -0.000481     -0.000992     -0.002477
      3.62284      6.50247     10.84989         0.002222      0.011029      0.006913
      6.52172      7.59949      1.59818        -0.000498     -0.002364     -0.000561
     -0.73847      6.92822      7.70652        -0.009522     -0.000973      0.000139
      2.10852      1.64436      7.42977        -0.000629     -0.001438     -0.001405
      5.95507      6.26896      3.50858        -0.000417     -0.008113      0.000779
      1.38792      7.45048      9.01301        -0.005009     -0.000797      0.002387
      1.43246      2.45782      9.67753        -0.008596     -0.014322      0.016972
      1.46672      2.44957      0.88377        -0.005020     -0.007137      0.000007
      0.38567      2.60387      5.46937         0.000915      0.000495      0.000794
      2.93885      4.21701      0.02925        -0.001409      0.005880     -0.007810
      2.19479      4.74410      9.56306        -0.000755      0.010678      0.003934
      1.62287      7.81421      3.66169         0.002224      0.002894      0.000536
      3.26804      3.19709      5.66921        -0.000437     -0.008529      0.002815
      3.57184      6.56357      5.18077        -0.000540      0.004325     -0.000492
      5.00498      2.06677      3.27961         0.000538      0.006499      0.000052
      1.76698      2.54038      3.44397         0.000629     -0.002590     -0.003653
      5.62079      8.30899      4.77163        -0.003431      0.002541      0.003249
      5.21843      4.34164      1.62820         0.003360     -0.000940     -0.002133
      4.60320      8.72123     10.69839        -0.004429     -0.002716      0.006426
      3.08386      5.12543      7.03991        -0.002782      0.001598      0.002700
     -1.10625      1.76907      8.18997        -0.000202      0.004302      0.001725
      3.44108      4.88954      5.43139        -0.003546     -0.001775     -0.000450
      6.10594      7.92418      3.17743         0.004586      0.002905      0.000353
      0.55925      7.78971      7.73772         0.002894     -0.002104      0.014413
      6.22604      5.61945      0.30011        -0.019098      0.007149     -0.009136
      2.91507      3.19099      1.40525         0.010054     -0.004980      0.004576
      2.28006      3.37106      8.51955         0.010815      0.000777     -0.013632
      2.04417      1.25297      5.21845         0.000266      0.001324      0.000337
      0.09837      4.01302      3.78705        -0.000756      0.001542     -0.000337
 -----------------------------------------------------------------------------------
    total drift:                               -0.005227      0.003365     -0.000272
```

The levels, in eV, are:

```
on the mesh  k = 0.0000 0.3333 0.0000  highest filled -1.8007  lowest empty 3.5745
on the mesh  k = 0.0000 0.0000 0.0000  highest filled -1.8024  lowest empty 3.5678
```

The gap is 3.5678 − (-1.8007) = 5.3685 eV.

Step 6:

```
point 1
DAV:  14    -0.306669686782E+03   -0.11725E-05   -0.24212E-07  2970   0.398E-03
   1 F= -.30666969E+03 E0= -.30666969E+03  d E =-.204791E-15
  in kB       2.77871    -4.87568    -6.99016     0.35280    -0.88257    42.84055
  largest force 1924.5 meV/Å
point 2
DAV:  13    -0.306966356633E+03    0.17343E-05   -0.37259E-06  3420   0.150E-02
   1 F= -.30696636E+03 E0= -.30696636E+03  d E =-.157640E-16
  in kB      -2.46682    -3.93887    -4.15524     0.15294     1.10983     9.98959
  largest force 261.0 meV/Å
point 3
DAV:  11    -0.306983986956E+03    0.33023E-06   -0.35653E-06  3555   0.191E-02
   1 F= -.30698399E+03 E0= -.30698399E+03  d E =-.678064E-42
  in kB      -3.50654    -3.13283    -1.20647    -0.53112    -0.07902     6.78743
  largest force 170.1 meV/Å
point 4
DAV:  15    -0.306996643006E+03    0.49061E-06   -0.41409E-07  2835   0.507E-03
   1 F= -.30699664E+03 E0= -.30699664E+03  d E =-.478573E-36
  in kB      -5.04386    -4.26619    -4.21479     0.18578     0.38548     5.08866
  largest force 162.4 meV/Å
point 5
DAV:  12    -0.307001312199E+03   -0.90087E-07   -0.46967E-06  3645   0.113E-02
   1 F= -.30700131E+03 E0= -.30700131E+03  d E =-.154701E-36
  in kB      -4.02393    -3.34790    -3.70396    -0.00610    -0.17770     5.19478
  largest force 99.9 meV/Å
point 6
DAV:   9    -0.307003564919E+03    0.47714E-06   -0.60728E-06  4800   0.129E-02
   1 F= -.30700356E+03 E0= -.30700356E+03  d E =-.121402E-32
  in kB      -3.50526    -3.62541    -3.48234     0.09768    -0.16048     4.97916
  largest force 78.3 meV/Å
point 7
DAV:   9    -0.307004921745E+03    0.11787E-05   -0.46152E-06  4020   0.120E-02
   1 F= -.30700492E+03 E0= -.30700492E+03  d E =-.290933E-31
  in kB      -3.98048    -3.61709    -3.43636     0.04569    -0.10120     4.89475
  largest force 37.6 meV/Å
point 8
DAV:  10    -0.307006277509E+03   -0.96259E-06   -0.16338E-06  2790   0.136E-02
   1 F= -.30700628E+03 E0= -.30700628E+03  d E =-.945894E-29
  in kB      -4.18924    -3.88333    -4.00348     0.00799    -0.04126     4.64284
  largest force 42.2 meV/Å
point 9
DAV:  10    -0.307007556064E+03   -0.11855E-06   -0.16004E-05  5085   0.257E-02
   1 F= -.30700756E+03 E0= -.30700756E+03  d E =-.199124E-23
  in kB      -4.53738    -4.22629    -4.54208     0.16640    -0.16616     3.98942
  largest force 96.3 meV/Å
point 10
DAV:  10    -0.307009757490E+03    0.25009E-06   -0.47628E-06  3555   0.101E-02
   1 F= -.30700976E+03 E0= -.30700976E+03  d E =-.317194E-20
  in kB      -4.20353    -4.16337    -4.78975     0.05189    -0.05459     4.14187
  largest force 73.0 meV/Å
point 11
DAV:  11    -0.307013595821E+03   -0.90467E-06   -0.14722E-06  2955   0.135E-02
   1 F= -.30701360E+03 E0= -.30701360E+03  d E =-.144506E-13
  in kB      -5.16789    -4.43751    -5.94834     0.06776     0.60734     4.12627
  largest force 244.0 meV/Å
point 12
DAV:  14    -0.307018965952E+03   -0.12647E-05   -0.95231E-07  2580   0.660E-03
   1 F= -.30701897E+03 E0= -.30701897E+03  d E =-.906333E-47
  in kB      -6.21692    -5.23380    -7.36894     0.59722     0.71410     3.53383
  largest force 348.3 meV/Å
point 13
DAV:  14    -0.307030322158E+03   -0.18364E-05   -0.79728E-07  2670   0.618E-03
   1 F= -.30703032E+03 E0= -.30703032E+03  d E =-.342333E-48
  in kB      -5.59281    -4.28114    -5.15255     0.29252     0.72381     2.02347
  largest force 266.6 meV/Å
point 14
DAV:  12    -0.307044406516E+03   -0.12447E-05   -0.16364E-06  2655   0.846E-03
   1 F= -.30704441E+03 E0= -.30704441E+03  d E =-.338264E-47
  in kB      -3.72913    -3.36068    -3.21304    -0.42679     1.25291     2.02882
  largest force 203.6 meV/Å
point 15
DAV:  12    -0.307052533988E+03   -0.14825E-05   -0.13604E-06  2880   0.624E-03
   1 F= -.30705253E+03 E0= -.30705253E+03  d E =-.298734E-17
  in kB      -5.81817    -5.31081    -6.61890     0.72209     1.53144     1.95906
  largest force 424.1 meV/Å
point 16
DAV:  11    -0.307024721984E+03   -0.92379E-06   -0.15845E-06  3225   0.917E-03
   1 F= -.30702472E+03 E0= -.30702472E+03  d E =-.208737E-18
  in kB       1.77316    -0.15798     0.19365     1.36765    -3.84050     1.74122
  largest force 1091.3 meV/Å
point 17
DAV:  11    -0.307064952083E+03   -0.33278E-06   -0.16450E-06  2850   0.132E-02
   1 F= -.30706495E+03 E0= -.30706495E+03  d E =-.573062E-14
  in kB      -3.44030    -3.05778    -3.54002     0.22835    -0.18937     1.70067
  largest force 181.0 meV/Å
point 18
DAV:  12    -0.307070599921E+03   -0.10707E-05   -0.56991E-07  2520   0.643E-03
   1 F= -.30707060E+03 E0= -.30707060E+03  d E =-.653029E-16
  in kB      -3.28656    -2.32379    -2.66855    -0.69689    -0.31277     1.58014
  largest force 296.5 meV/Å
```

The last point's cell, positions and forces are:

```
  volume of cell :      556.14
      direct lattice vectors                 reciprocal lattice vectors
     6.075906037  0.010155714 -0.000337597     0.164629214 -0.025215541  0.046075437
     1.294104951  7.574913863 -0.478387843    -0.000219563  0.130588081 -0.023183439
    -3.021139720  2.116984032 11.953196680    -0.000004138  0.005225651  0.082733089

 POSITION                                       TOTAL-FORCE (eV/Angst)
 -----------------------------------------------------------------------------------
      1.20428      4.66440      1.95839        -0.011656     -0.007391     -0.029934
      4.06118      8.08684      2.83913        -0.011357      0.000609     -0.014759
      3.72714      2.00744      0.55625         0.000212     -0.002157      0.008111
      3.41907      4.68192      3.85695        -0.001511      0.006873     -0.008269
      1.08207      7.69599      6.52345         0.055826      0.019569     -0.100838
      1.36672      5.08545      5.00342        -0.005667     -0.001058     -0.002395
      1.66393      8.58015     11.50525         0.085251      0.012131     -0.001819
      4.65567      4.88868      5.78593        -0.006500     -0.005306     -0.002299
      0.79482      3.64972      8.23925        -0.190538      0.015202     -0.020440
      2.93934      6.48284     11.43182         0.073296     -0.077096     -0.032141
      6.15093      7.76095      1.67274        -0.013407      0.003118     -0.014157
     -0.80721      6.76467      7.96499        -0.023685     -0.012045      0.009282
      1.99680      1.58535      7.46962        -0.020448     -0.025154     -0.015419
      5.54938      6.32760      3.48808        -0.005763     -0.014648     -0.001096
      1.48550      7.22473      8.99795         0.050285     -0.018444      0.063924
      2.03678      2.18989      9.83933        -0.049087     -0.130145      0.171604
      1.34678      2.33957      0.72583         0.001360     -0.000581      0.015003
      0.02565      2.71653      5.61321         0.003824     -0.005070     -0.000801
      2.80938      4.19583      0.01021        -0.012096      0.020227     -0.009756
      2.50891      4.53931      9.71334         0.016869     -0.009500      0.019056
      1.22810      7.88743      3.74961         0.014627     -0.000271      0.012741
      2.83751      3.29593      5.68938        -0.001459     -0.009244      0.003862
      3.14558      6.67033      5.22485        -0.004009      0.004368     -0.003619
      4.54423      2.11791      3.47639        -0.001043      0.016282     -0.002780
      1.30478      2.61147      3.47979        -0.011712     -0.003873      0.011137
      5.20484      8.32673      4.84239        -0.011027      0.002513      0.005570
      4.70973      4.15405      1.78135         0.003015     -0.032977      0.017205
      1.14017      6.42626     -0.31851        -0.182573     -0.130201      0.110324
      2.62219      5.21638      7.06485        -0.002016      0.007129     -0.012762
     -1.30345      1.58656      8.76990         0.000578      0.023040      0.006742
      2.99900      5.00148      5.46093         0.007791     -0.010278      0.003784
      5.70119      8.00219      3.25129         0.003398      0.000799      0.013971
      0.44002      7.69416      7.94989        -0.054611     -0.014079      0.024039
      5.90398      5.70367      0.51739         0.054320      0.253932     -0.067101
      2.72156      3.14956      1.35220         0.020921      0.015458     -0.027043
      2.39757      3.24846      8.56766         0.234290      0.122671     -0.134093
      1.63893      1.33613      5.27014         0.000081     -0.006893     -0.000182
     -0.32011      4.05732      3.84972        -0.005779     -0.007509      0.005347
 -----------------------------------------------------------------------------------
    total drift:                                0.001177      0.004282      0.000640
```

The levels, in eV, are:

```
on the mesh  k = 0.0000 0.0000 0.0000  highest filled -1.8603  lowest empty 3.5767
on the mesh  k = 0.3333 0.0000 0.5000  highest filled -2.0203  lowest empty 3.4970
```

The gap is 3.4970 − (-1.8603) = 5.3573 eV.

The table follows the longest of each kind of bond that the unstrained crystal has, which are the contacts within 1.2 times an atom's nearest distance and under 1 Å longer than the sum of the covalent radii, or else under 1.1 times that sum, counting only a cation's distances to anions. Together, the steps are:

| strain (%) | stress (GPa) | energy (meV/atom) | volume (Å³/atom) | space group | gap on the mesh (eV) | longest Se–F (Å) | longest Si–F (Å) | longest Y–F (Å) |
| --- | --- | --- | --- | --- | --- | --- | --- | --- |
| 0.00 | -0.018 | 0.00 | 14.145 | P1 | 5.545 | 2.021 | 1.718 | 2.664 |
| 5.33 | 0.193 | 0.46 | 14.150 | P1 | 5.559 | 2.022 | 1.718 | 2.719 |
| 10.68 | 0.295 | 1.53 | 14.169 | P1 | 5.570 | 2.021 | 1.718 | 2.746 |
| 16.01 | 0.340 | 3.13 | 14.329 | P1 | 5.549 | 2.021 | 1.719 | 2.755 |
| 21.39 | 0.388 | 4.84 | 14.439 | P1 | 5.484 | 2.024 | 1.719 | 2.776 |
| 26.68 | 0.535 | 5.32 | 14.233 | P1 | 5.369 | 2.100 | 1.720 | 2.847 |
| 31.98 | 0.158 | 6.15 | 14.635 | P1 | 5.357 | 2.329 | 1.728 | 2.811 |

At step 6 the atoms were still moving when the relaxation stopped, with a force of 297 meV/Å, so that row is no relaxed state. In the relaxed steps the other five stresses stay within 0.019 GPa of the unstrained cell's. The first step's rise in stress over its strain is 4.0 GPa, where the elastic tensor, calculated separately, gives 5.0 for a very small one. The work of a step is the mean of stress times volume at its two ends, times its logarithmic strain, summed over the components. Up to step 5 that comes to 6.9 meV per atom, against a rise in energy of 5.3.

The stress was at its highest in the last relaxed step, and the next step did not settle, so that stress, 0.53 GPa at a strain of 26.7%, is only a lower bound on this path's strength.

### All the loads

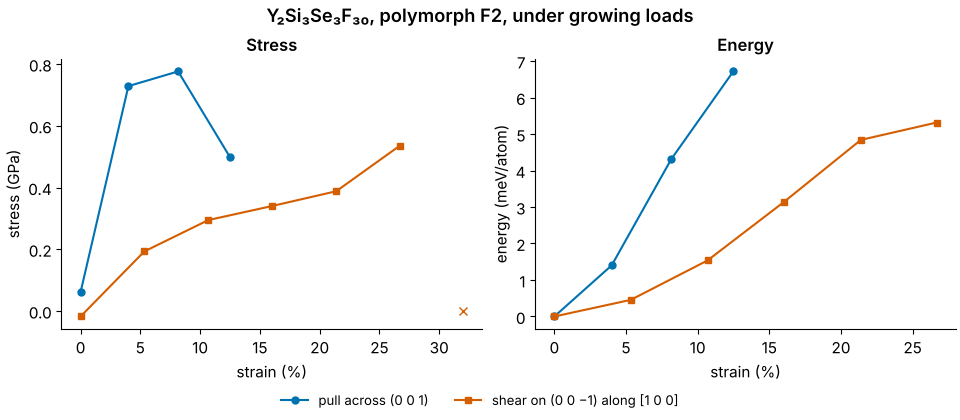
The stress (left) and the energy (right) of polymorph F2 along each load, with the other strains and the atoms relaxed at every step. A curve's peak, which lies near its highest point, is its ideal strength. A curve that ends without a peak gives only a lower bound on its strength. A cross at zero stress marks the strain of a further step, which isn't drawn since its atoms didn't settle.

In the shear on (0 0 −1) along [1 0 0], step 2 stopped short of the limits, with a force of 9 meV/Å. In the shear on (0 0 −1) along [1 0 0], step 5 stopped short of the limits, with a force of 24 meV/Å. In the shear on (0 0 −1) along [1 0 0], the atoms were still moving when the last step stopped, with a force of 297 meV/Å. These strengths are for a perfect crystal at 0 K, with its symmetry kept, and along these loads alone. The weakest direction may be another, and vibrations and flaws would lower them all. Their ranges come from the steps' size alone, and leave out the k-mesh and the functional's error.

## Vibrations at the zone centre, in DFT: polymorph F2 of Y2Si3Se3F30

The state of this polymorph that was run is F2-1.

### The relaxed cell

Frequencies are curvatures of the energy at its minimum, and a low one moves a lot with a small error in the structure. So the cell and the atoms were relaxed again with the settings that give the forces: r²SCAN+rVV10 in our DFT code, with projector-augmented waves up to 500 eV and a mesh of 4×3×2 k-points through Γ. All the runs here are without spin polarisation or spin–orbit coupling. Our DFT code's steps follow, between which the energy can also shift slightly as the basis follows the cell. The aim was forces under 0.004 eV/Å and stresses under 0.01 GPa.

| Step | Energy above the lowest (meV/atom) | Largest force component (eV/Å) | Pressure (GPa) |
| --- | --- | --- | --- |
| 1 | 0.091 | 0.0932 | -0.240 |
| 2 | 0.028 | 0.0581 | -0.097 |
| 3 | 0.009 | 0.0195 | -0.008 |
| 4 | 0.008 | 0.0066 | 0.002 |
| 5 | 0.005 | 0.0049 | 0.007 |
| 6 | 0.002 | 0.0041 | 0.004 |
| 7 | 0.000 | 0.0037 | -0.002 |
| 8 | 0.039 | 0.0036 | 0.001 |

The volume went from 14.145 to 14.102 Å³ per atom. The total energy at rest is -1325.5615 eV per atom, which compares only with runs of the same build and settings. The space group is P1 and the point group 1. The gap on this mesh is 5.55 eV. The primitive cell that it returned, averaged over that symmetry, has these vectors, as rows in Å. They fix the Cartesian axes x, y and z of every tensor below:

```
 6.1229   0.0010  -0.0051
 1.2777   7.5157   0.0058
 0.6943   2.8540  11.6471
```

| Atom | Fractional coordinates in the primitive cell |
| --- | --- |
| F1 | 0.29934 0.60016 0.19875 |
| F2 | 0.68296 0.01274 0.27463 |
| F3 | 0.71773 0.32074 0.04491 |
| F4 | 0.67840 0.51828 0.34266 |
| F5 | 0.21647 0.80655 0.57401 |
| F6 | 0.32724 0.53194 0.44227 |
| F7 | 0.71314 0.89284 0.06594 |
| F8 | 0.86737 0.46876 0.51087 |
| F9 | 0.26911 0.20867 0.72234 |
| F10 | 0.93115 0.69706 0.94330 |
| F11 | 0.02913 0.00101 0.16880 |
| F12 | 0.94947 0.62042 0.70259 |
| F13 | 0.51493 0.97699 0.63729 |
| F14 | 0.97049 0.75410 0.32759 |
| F15 | 0.29048 0.68667 0.78887 |
| F16 | 0.53154 0.95579 0.84518 |
| F17 | 0.32259 0.36259 0.08301 |
| F18 | 0.16950 0.20038 0.48198 |
| F19 | 0.50797 0.63147 0.01398 |
| F20 | 0.53362 0.27168 0.84475 |
| F21 | 0.22071 0.95100 0.34497 |
| F22 | 0.61174 0.26837 0.49450 |
| F23 | 0.57974 0.72696 0.46633 |
| F24 | 0.93910 0.21673 0.28535 |
| F25 | 0.38484 0.27214 0.30170 |
| F26 | 0.86470 0.97218 0.44418 |
| F27 | 0.89983 0.57880 0.15494 |
| F28 | 0.00671 0.00196 0.93687 |
| F29 | 0.52211 0.46826 0.61960 |
| F30 | 0.97161 0.94574 0.71633 |
| Si1 | 0.59499 0.49913 0.48158 |
| Si2 | 0.95428 0.98401 0.30596 |
| Si3 | 0.10750 0.76194 0.69704 |
| Se1 | 0.98099 0.80652 0.04602 |
| Se2 | 0.53797 0.44285 0.12727 |
| Se3 | 0.54541 0.14938 0.74029 |
| Y1 | 0.47222 0.03142 0.44676 |
| Y2 | 0.07315 0.44891 0.34070 |

### Displaced cells and force constants

Each atom that symmetry doesn't relate to an earlier one was moved by 0.015 Å, in as many directions as its site's symmetry needs, and in both senses unless symmetry turns one into the other. That takes 228 cells, where there would be 228 without symmetry. Our DFT code returned these energies in eV (at zero smearing) and forces along x, y and z in eV/Å, with the shifts in Å:

```
at rest; energy -50371.335930
F1 -0.00059 0.00043 0.00061
F2 -0.00073 -0.00032 0.00022
F3 -0.00014 -0.00077 0.00055
F4 0.00034 -0.00045 0.00071
F5 0.00144 -0.00250 0.00276
F6 0.00013 0.00005 0.00030
F7 0.00123 0.00006 -0.00013
F8 0.00085 -0.00014 -0.00038
F9 0.00096 -0.00006 -0.00009
F10 -0.00017 0.00002 -0.00011
F11 -0.00032 -0.00017 0.00002
F12 0.00072 0.00070 -0.00042
F13 -0.00002 0.00011 -0.00114
F14 0.00021 0.00090 -0.00034
F15 0.00147 0.00026 -0.00236
F16 0.00033 0.00016 -0.00040
F17 -0.00020 0.00028 0.00014
F18 0.00059 -0.00015 -0.00072
F19 -0.00073 -0.00016 -0.00055
F20 -0.00027 -0.00050 -0.00047
F21 0.00032 -0.00017 -0.00081
F22 0.00005 -0.00083 0.00034
F23 0.00005 0.00007 0.00101
F24 -0.00012 -0.00055 -0.00037
F25 -0.00011 -0.00101 -0.00090
F26 -0.00075 -0.00021 -0.00109
F27 -0.00040 -0.00052 0.00149
F28 0.00013 0.00087 -0.00079
F29 0.00060 -0.00049 0.00028
F30 0.00013 -0.00202 0.00127
Si1 -0.00154 0.00026 -0.00151
Si2 0.00047 0.00151 0.00271
Si3 -0.00365 0.00293 -0.00149
Se1 -0.00029 -0.00200 0.00136
Se2 0.00108 0.00190 -0.00059
Se3 -0.00103 0.00134 0.00107
Y1 0.00114 -0.00089 0.00140
Y2 -0.00119 0.00206 -0.00154

F1 moved by 0.01500 0.00000 -0.00001; energy -50371.335239
F1 -0.09141 0.02728 0.01760
F2 0.00095 -0.00217 0.00224
F3 0.00996 -0.02108 -0.02886
F4 0.00660 -0.00093 0.00581
F5 0.00160 -0.00242 0.00170
F6 -0.00402 -0.00017 -0.00147
F7 0.00722 -0.00255 0.00063
F8 0.00479 -0.00162 -0.00286
F9 0.00027 -0.00010 -0.00065
F10 0.00204 0.00313 0.00403
F11 0.00004 -0.00258 0.00124
F12 0.00073 0.00081 -0.00106
F13 -0.00050 -0.00070 -0.00268
F14 0.00535 -0.00942 -0.00420
F15 0.00087 0.00054 -0.00331
F16 0.00055 0.00034 -0.00122
F17 -0.01409 0.00704 0.00212
F18 -0.00261 0.00436 -0.00315
F19 0.00355 -0.00120 -0.01389
F20 -0.00032 -0.00211 -0.00262
F21 -0.00060 -0.00130 -0.00064
F22 0.00007 -0.00020 0.00023
F23 0.00013 -0.00053 0.00095
F24 0.00306 0.00102 0.00221
F25 -0.01030 0.00026 0.00558
F26 -0.00020 -0.00133 -0.00120
F27 0.03120 0.00349 0.01235
F28 0.00052 -0.00365 0.00491
F29 0.00099 -0.00018 -0.00169
F30 0.00011 -0.00188 0.00092
Si1 -0.00156 -0.00035 -0.00187
Si2 -0.00173 0.01132 -0.00078
Si3 -0.00317 0.00233 0.00139
Se1 -0.00411 0.00255 -0.01005
Se2 0.04278 -0.00889 0.01638
Se3 -0.00041 0.00326 0.00604
Y1 0.00268 -0.00084 0.00000
Y2 0.00896 -0.00150 -0.00410

F1 moved by -0.01500 0.00000 0.00001; energy -50371.335253
F1 0.09094 -0.02450 -0.01598
F2 -0.00242 0.00151 -0.00180
F3 -0.01005 0.01933 0.02959
F4 -0.00583 0.00001 -0.00424
F5 0.00128 -0.00258 0.00381
F6 0.00426 0.00029 0.00197
F7 -0.00479 0.00269 -0.00088
F8 -0.00313 0.00137 0.00214
F9 0.00165 -0.00002 0.00046
F10 -0.00239 -0.00312 -0.00428
F11 -0.00065 0.00224 -0.00121
F12 0.00072 0.00060 0.00021
F13 0.00047 0.00091 0.00040
F14 -0.00501 0.01142 0.00367
F15 0.00208 -0.00002 -0.00140
F16 0.00012 -0.00001 0.00041
F17 0.01340 -0.00618 -0.00179
F18 0.00385 -0.00473 0.00174
F19 -0.00507 0.00083 0.01250
F20 -0.00022 0.00112 0.00168
F21 0.00127 0.00095 -0.00100
F22 0.00001 -0.00147 0.00043
F23 -0.00004 0.00067 0.00107
F24 -0.00330 -0.00216 -0.00294
F25 0.01000 -0.00199 -0.00751
F26 -0.00129 0.00091 -0.00096
F27 -0.03321 -0.00465 -0.00973
F28 -0.00026 0.00543 -0.00653
F29 0.00020 -0.00080 0.00224
F30 0.00015 -0.00216 0.00162
Si1 -0.00138 0.00085 -0.00111
Si2 0.00259 -0.00830 0.00621
Si3 -0.00415 0.00353 -0.00437
Se1 0.00339 -0.00654 0.01267
Se2 -0.03869 0.01091 -0.01823
Se3 -0.00165 -0.00057 -0.00389
Y1 -0.00040 -0.00093 0.00285
Y2 -0.01245 0.00516 0.00222

F1 moved by 0.00251 0.01479 0.00001; energy -50371.335183
F1 0.00917 -0.10242 0.00780
F2 -0.00205 0.00207 0.00003
F3 -0.00478 0.01037 0.01548
F4 0.00256 -0.00266 0.00165
F5 0.00144 -0.00238 0.00311
F6 0.00073 -0.00163 0.00310
F7 -0.00252 0.00082 -0.00045
F8 0.00207 -0.00108 -0.00102
F9 0.00117 0.00003 0.00004
F10 -0.00240 -0.00336 -0.00391
F11 -0.00200 0.00310 0.00025
F12 0.00067 0.00055 -0.00027
F13 0.00001 0.00028 -0.00125
F14 -0.00518 0.00539 0.00404
F15 0.00170 0.00006 -0.00215
F16 0.00038 0.00059 -0.00071
F17 -0.00473 0.01686 0.01141
F18 0.00087 0.00002 -0.00137
F19 0.00483 -0.01079 -0.00175
F20 -0.00022 0.00047 0.00056
F21 0.00101 0.00244 0.00021
F22 -0.00011 -0.00195 0.00030
F23 0.00027 0.00070 0.00169
F24 -0.00055 0.00204 -0.00140
F25 -0.00384 0.02241 -0.01833
F26 -0.00139 0.00110 -0.00063
F27 -0.00058 -0.00983 0.00461
F28 0.00064 0.00373 -0.00446
F29 0.00090 -0.00078 0.00111
F30 0.00012 -0.00203 0.00120
Si1 -0.00434 0.00261 -0.00512
Si2 0.00368 -0.01013 0.00112
Si3 -0.00383 0.00326 -0.00207
Se1 0.00702 0.00274 0.00750
Se2 -0.01497 0.04816 -0.00737
Se3 -0.00132 -0.00028 0.00012
Y1 0.00134 -0.00595 0.00404
Y2 0.01422 0.02545 -0.01709

F1 moved by -0.00251 -0.01479 -0.00001; energy -50371.335162
F1 -0.01140 0.10587 -0.00660
F2 0.00060 -0.00271 0.00041
F3 0.00453 -0.01198 -0.01441
F4 -0.00190 0.00173 -0.00024
F5 0.00144 -0.00262 0.00241
F6 -0.00051 0.00171 -0.00257
F7 0.00496 -0.00071 0.00020
F8 -0.00036 0.00080 0.00024
F9 0.00074 -0.00015 -0.00022
F10 0.00204 0.00334 0.00363
F11 0.00131 -0.00337 -0.00022
F12 0.00078 0.00085 -0.00058
F13 -0.00005 -0.00006 -0.00102
F14 0.00550 -0.00359 -0.00462
F15 0.00125 0.00046 -0.00257
F16 0.00029 -0.00026 -0.00010
F17 0.00449 -0.01711 -0.01174
F18 0.00027 -0.00027 -0.00011
F19 -0.00650 0.01055 0.00075
F20 -0.00032 -0.00147 -0.00151
F21 -0.00038 -0.00275 -0.00181
F22 0.00021 0.00030 0.00036
F23 -0.00017 -0.00059 0.00033
F24 0.00032 -0.00308 0.00067
F25 0.00381 -0.02532 0.01718
F26 -0.00011 -0.00152 -0.00154
F27 -0.00011 0.00879 -0.00153
F28 -0.00035 -0.00198 0.00289
F29 0.00030 -0.00019 -0.00056
F30 0.00013 -0.00200 0.00133
Si1 0.00129 -0.00205 0.00214
Si2 -0.00270 0.01306 0.00423
Si3 -0.00347 0.00260 -0.00091
Se1 -0.00747 -0.00665 -0.00472
Se2 0.01846 -0.04546 0.00538
Se3 -0.00074 0.00295 0.00204
Y1 0.00094 0.00413 -0.00129
Y2 -0.01713 -0.02127 0.01470

F1 moved by 0.00087 0.00356 0.01454; energy -50371.335320
F1 0.01625 -0.01908 -0.08063
F2 -0.00123 0.00094 -0.00252
F3 -0.00538 0.00847 0.01257
F4 0.00313 -0.00171 0.00135
F5 0.00083 -0.00241 0.00525
F6 0.00548 0.00010 0.01250
F7 0.00478 -0.00130 -0.00008
F8 -0.00146 0.00111 0.00311
F9 0.00175 -0.00016 0.00096
F10 -0.00108 0.00019 -0.00022
F11 -0.00101 -0.00074 -0.00682
F12 0.00077 0.00084 0.00106
F13 0.00073 0.00167 0.00243
F14 -0.00606 0.01170 0.00154
F15 0.00218 0.00011 -0.00014
F16 -0.00024 -0.00100 0.00208
F17 -0.00167 0.02022 0.00717
F18 0.00300 -0.00427 0.00186
F19 -0.01935 0.00748 0.01754
F20 -0.00039 0.00140 0.00262
F21 -0.00019 0.00129 -0.00171
F22 0.00021 -0.00284 0.00186
F23 0.00049 0.00196 0.00203
F24 -0.00254 -0.00297 -0.00394
F25 0.00679 -0.01592 -0.00496
F26 -0.00115 0.00085 -0.00104
F27 -0.00021 -0.00122 -0.00661
F28 -0.00036 -0.00048 0.00192
F29 0.00056 -0.00125 0.00499
F30 0.00008 -0.00190 0.00265
Si1 -0.00651 0.00077 -0.01095
Si2 0.00246 -0.00787 0.01190
Si3 -0.00379 0.00264 -0.00917
Se1 0.00425 -0.00285 0.01060
Se2 0.00304 -0.00182 0.01847
Se3 -0.00158 0.00037 -0.00919
Y1 -0.00058 -0.00012 -0.00047
Y2 -0.00200 0.00779 0.01203

F1 moved by -0.00087 -0.00356 -0.01454; energy -50371.335295
F1 -0.01794 0.02143 0.08267
F2 -0.00024 -0.00157 0.00292
F3 0.00507 -0.00988 -0.01124
F4 -0.00239 0.00080 0.00008
F5 0.00205 -0.00258 0.00028
F6 -0.00511 0.00001 -0.01147
F7 -0.00237 0.00141 -0.00018
F8 0.00315 -0.00138 -0.00385
F9 0.00017 0.00005 -0.00113
F10 0.00079 -0.00015 0.00004
F11 0.00039 0.00042 0.00682
F12 0.00068 0.00057 -0.00190
F13 -0.00075 -0.00145 -0.00469
F14 0.00631 -0.00969 -0.00217
F15 0.00077 0.00041 -0.00456
F16 0.00091 0.00132 -0.00287
F17 0.00134 -0.02046 -0.00711
F18 -0.00178 0.00391 -0.00329
F19 0.01887 -0.00807 -0.01969
F20 -0.00014 -0.00238 -0.00353
F21 0.00084 -0.00161 0.00008
F22 -0.00012 0.00114 -0.00118
F23 -0.00038 -0.00179 -0.00001
F24 0.00227 0.00183 0.00315
F25 -0.00701 0.01393 0.00291
F26 -0.00034 -0.00126 -0.00114
F27 -0.00051 0.00015 0.00966
F28 0.00064 0.00219 -0.00348
F29 0.00065 0.00027 -0.00438
F30 0.00017 -0.00213 -0.00010
Si1 0.00332 -0.00023 0.00786
Si2 -0.00151 0.01079 -0.00638
Si3 -0.00350 0.00321 0.00613
Se1 -0.00507 -0.00092 -0.00807
Se2 -0.00046 0.00500 -0.02047
Se3 -0.00049 0.00231 0.01126
Y1 0.00285 -0.00168 0.00332
Y2 -0.00111 -0.00394 -0.01430

F2 moved by 0.01500 0.00000 -0.00001; energy -50371.333584
F1 0.00110 -0.00121 0.00040
F2 -0.31612 0.02625 -0.05864
F3 -0.00098 -0.00047 0.00098
F4 -0.00106 0.00050 0.00153
F5 0.00283 -0.00233 0.00239
F6 0.00222 -0.00015 0.00107
F7 -0.00138 0.00074 0.00002
F8 -0.00059 -0.00009 0.00009
F9 0.00112 -0.00022 -0.00028
F10 -0.00164 -0.00088 -0.00179
F11 0.03960 -0.01298 -0.02769
F12 0.00084 0.00063 -0.00041
F13 -0.00202 -0.00119 -0.00641
F14 0.01816 -0.03065 0.01015
F15 0.00168 0.00023 -0.00251
F16 0.00038 0.00031 -0.00109
F17 -0.00043 -0.00043 0.00055
F18 0.00593 -0.00373 0.00081
F19 -0.00043 -0.00076 0.00046
F20 -0.00016 -0.00090 -0.00110
F21 0.01717 0.00017 0.00273
F22 -0.00142 -0.00240 0.00002
F23 0.00012 0.00605 -0.00278
F24 0.03200 0.03209 0.00468
F25 0.01389 -0.02221 -0.00222
F26 0.01017 0.00371 0.03925
F27 -0.00159 -0.00079 0.00140
F28 -0.00036 0.00094 -0.00144
F29 0.00080 -0.00003 -0.00029
F30 0.00023 -0.00199 0.00132
Si1 -0.00100 -0.00329 -0.00162
Si2 0.18029 -0.00950 0.03125
Si3 -0.00502 0.00326 -0.00167
Se1 0.00617 0.00341 0.00719
Se2 0.00396 0.00674 -0.00525
Se3 -0.00076 0.00296 0.00354
Y1 0.00541 0.00220 0.01038
Y2 -0.00916 0.00600 -0.00497

F2 moved by -0.01500 0.00000 0.00001; energy -50371.333720
F1 -0.00226 0.00206 0.00081
F2 0.29163 -0.02566 0.05329
F3 0.00072 -0.00110 0.00012
F4 0.00173 -0.00141 -0.00010
F5 0.00003 -0.00267 0.00313
F6 -0.00196 0.00026 -0.00047
F7 0.00379 -0.00059 -0.00023
F8 0.00229 -0.00018 -0.00085
F9 0.00080 0.00011 0.00010
F10 0.00129 0.00091 0.00155
F11 -0.03907 0.01230 0.02679
F12 0.00061 0.00078 -0.00044
F13 0.00201 0.00142 0.00421
F14 -0.01763 0.03196 -0.01063
F15 0.00126 0.00029 -0.00220
F16 0.00028 0.00002 0.00029
F17 0.00003 0.00101 -0.00027
F18 -0.00477 0.00342 -0.00225
F19 -0.00102 0.00043 -0.00156
F20 -0.00038 -0.00009 0.00016
F21 -0.01677 -0.00052 -0.00427
F22 0.00152 0.00074 0.00065
F23 0.00002 -0.00592 0.00481
F24 -0.03159 -0.03230 -0.00531
F25 -0.01420 0.02063 0.00049
F26 -0.01189 -0.00410 -0.04106
F27 0.00077 -0.00025 0.00159
F28 0.00062 0.00079 -0.00013
F29 0.00041 -0.00094 0.00085
F30 0.00002 -0.00204 0.00122
Si1 -0.00209 0.00381 -0.00140
Si2 -0.15727 0.01055 -0.02048
Si3 -0.00227 0.00259 -0.00131
Se1 -0.00663 -0.00740 -0.00447
Se2 -0.00191 -0.00285 0.00408
Se3 -0.00131 -0.00031 -0.00142
Y1 -0.00363 -0.00380 -0.00715
Y2 0.00680 -0.00193 0.00189

F2 moved by 0.00251 0.01479 0.00001; energy -50371.335222
F1 -0.00213 0.00286 0.00129
F2 -0.02601 -0.09079 -0.01638
F3 -0.00036 -0.00002 -0.00022
F4 0.00010 0.00168 0.00087
F5 0.00161 -0.00288 0.00291
F6 0.00020 0.00147 0.00025
F7 -0.00073 0.00218 0.00269
F8 0.00071 0.00101 -0.00049
F9 0.00098 -0.00001 -0.00004
F10 -0.00008 0.00066 0.00048
F11 -0.00433 -0.00770 0.00177
F12 0.00068 0.00060 -0.00042
F13 0.00023 0.00038 -0.00028
F14 -0.02871 0.03104 -0.01199
F15 0.00144 0.00023 -0.00234
F16 0.00034 0.00008 -0.00019
F17 -0.00025 0.00045 -0.00012
F18 0.00108 0.00020 0.00012
F19 -0.00110 0.00086 -0.00183
F20 -0.00029 -0.00045 -0.00036
F21 0.00196 -0.00361 -0.00127
F22 0.00019 0.00081 0.00085
F23 0.00164 0.00311 -0.00367
F24 0.03841 0.02582 0.00375
F25 -0.01394 0.01306 0.00168
F26 0.00512 -0.01243 0.01090
F27 -0.00002 0.00158 0.00104
F28 -0.00015 0.00069 -0.00044
F29 0.00079 0.00042 -0.00040
F30 0.00016 -0.00211 0.00142
Si1 -0.00230 -0.00628 -0.00025
Si2 0.02502 0.04465 0.00867
Si3 -0.00373 0.00342 -0.00184
Se1 0.00258 -0.00501 -0.00102
Se2 0.00308 -0.00379 0.00302
Se3 -0.00111 0.00082 0.00035
Y1 -0.00001 0.01078 0.00513
Y2 -0.00108 -0.01379 -0.00360

F2 moved by -0.00251 -0.01479 -0.00001; energy -50371.335235
F1 0.00093 -0.00199 -0.00007
F2 0.02470 0.09021 0.01707
F3 0.00009 -0.00151 0.00128
F4 0.00058 -0.00260 0.00057
F5 0.00125 -0.00211 0.00260
F6 0.00006 -0.00137 0.00036
F7 0.00322 -0.00210 -0.00302
F8 0.00100 -0.00128 -0.00025
F9 0.00094 -0.00011 -0.00014
F10 -0.00024 -0.00063 -0.00070
F11 0.00336 0.00749 -0.00153
F12 0.00077 0.00081 -0.00043
F13 -0.00026 -0.00018 -0.00202
F14 0.02986 -0.02968 0.01161
F15 0.00150 0.00029 -0.00238
F16 0.00032 0.00025 -0.00062
F17 -0.00016 0.00011 0.00040
F18 0.00011 -0.00055 -0.00153
F19 -0.00036 -0.00117 0.00072
F20 -0.00024 -0.00056 -0.00059
F21 -0.00140 0.00327 -0.00035
F22 -0.00010 -0.00251 -0.00017
F23 -0.00156 -0.00301 0.00582
F24 -0.03747 -0.02628 -0.00439
F25 0.01327 -0.01474 -0.00338
F26 -0.00690 0.01179 -0.01352
F27 -0.00077 -0.00261 0.00192
F28 0.00042 0.00106 -0.00114
F29 0.00041 -0.00140 0.00097
F30 0.00009 -0.00192 0.00111
Si1 -0.00077 0.00684 -0.00283
Si2 -0.02492 -0.04192 -0.00356
Si3 -0.00357 0.00243 -0.00112
Se1 -0.00323 0.00094 0.00373
Se2 -0.00092 0.00759 -0.00416
Se3 -0.00095 0.00188 0.00182
Y1 0.00223 -0.01263 -0.00254
Y2 -0.00130 0.01789 0.00048

F2 moved by 0.00087 0.00356 0.01454; energy -50371.334750
F1 0.00101 0.00048 -0.00193
F2 -0.06700 -0.02895 -0.15179
F3 0.00055 -0.00413 0.00077
F4 0.00073 -0.00044 -0.00220
F5 0.00149 -0.00331 0.00522
F6 -0.00081 0.00005 -0.00092
F7 -0.00205 0.00443 0.00462
F8 0.00121 -0.00011 -0.00118
F9 0.00116 0.00018 0.00067
F10 0.00067 0.00196 0.00252
F11 -0.03327 0.00645 0.01213
F12 0.00066 0.00036 0.00083
F13 0.00139 0.00275 0.00481
F14 0.00094 -0.00139 -0.00986
F15 0.00179 0.00010 -0.00067
F16 0.00001 -0.00062 0.00174
F17 -0.00021 -0.00026 -0.00053
F18 -0.00213 0.00487 -0.00313
F19 -0.00057 -0.00031 -0.00074
F20 -0.00047 0.00093 0.00198
F21 -0.00019 -0.00197 -0.00656
F22 0.00044 0.00267 0.00042
F23 -0.00144 -0.00586 0.00264
F24 0.00810 0.00415 -0.00880
F25 -0.00397 0.00487 -0.00791
F26 0.04274 0.00226 0.05611
F27 -0.00049 0.00127 -0.00105
F28 -0.00030 0.00033 0.00093
F29 0.00028 -0.00088 0.00161
F30 0.00017 -0.00184 0.00286
Si1 -0.00128 0.00106 0.00146
Si2 0.05797 0.01011 0.07365
Si3 -0.00401 0.00390 -0.00900
Se1 0.00243 -0.01059 -0.00505
Se2 -0.00242 0.00853 0.00416
Se3 -0.00135 -0.00183 -0.00751
Y1 -0.00058 0.00300 0.03293
Y2 -0.00124 -0.00224 0.00680

F2 moved by -0.00087 -0.00356 -0.01454; energy -50371.334762
F1 -0.00222 0.00040 0.00318
F2 0.06436 0.02800 0.14922
F3 -0.00082 0.00265 0.00029
F4 -0.00003 -0.00047 0.00360
F5 0.00139 -0.00170 0.00031
F6 0.00103 0.00007 0.00149
F7 0.00457 -0.00449 -0.00509
F8 0.00051 -0.00015 0.00040
F9 0.00075 -0.00029 -0.00085
F10 -0.00099 -0.00194 -0.00274
F11 0.03304 -0.00675 -0.01200
F12 0.00079 0.00104 -0.00167
F13 -0.00140 -0.00252 -0.00703
F14 -0.00086 0.00365 0.00901
F15 0.00115 0.00042 -0.00404
F16 0.00065 0.00095 -0.00254
F17 -0.00020 0.00084 0.00083
F18 0.00322 -0.00506 0.00161
F19 -0.00089 -0.00001 -0.00035
F20 -0.00007 -0.00192 -0.00291
F21 0.00072 0.00160 0.00487
F22 -0.00034 -0.00430 0.00023
F23 0.00153 0.00591 -0.00061
F24 -0.00863 -0.00554 0.00791
F25 0.00377 -0.00693 0.00604
F26 -0.04248 -0.00265 -0.05616
F27 -0.00031 -0.00233 0.00408
F28 0.00058 0.00140 -0.00248
F29 0.00092 -0.00009 -0.00106
F30 0.00008 -0.00219 -0.00032
Si1 -0.00181 -0.00055 -0.00441
Si2 -0.05595 -0.00738 -0.06886
Si3 -0.00329 0.00197 0.00598
Se1 -0.00312 0.00660 0.00768
Se2 0.00460 -0.00483 -0.00540
Se3 -0.00072 0.00447 0.00963
Y1 0.00155 -0.00418 -0.02798
Y2 -0.00109 0.00630 -0.00981

F3 moved by 0.01500 0.00000 -0.00001; energy -50371.334956
F1 0.00960 -0.00609 -0.00384
F2 -0.00159 -0.00040 0.00099
F3 -0.12901 0.10420 0.08013
F4 -0.00008 -0.00088 -0.00106
F5 0.00168 -0.00246 0.00236
F6 -0.00013 -0.00009 -0.00054
F7 0.00129 -0.00061 0.00017
F8 0.00086 -0.00028 -0.00119
F9 0.00087 -0.00020 -0.00032
F10 0.00033 0.00093 0.00078
F11 0.00100 -0.00295 0.00259
F12 0.00101 0.00092 -0.00077
F13 -0.00022 -0.00033 -0.00194
F14 0.00048 -0.00064 0.00000
F15 0.00172 0.00031 -0.00232
F16 0.00026 -0.00017 -0.00040
F17 0.03698 -0.01616 -0.01832
F18 0.00071 0.00031 -0.00138
F19 -0.00008 -0.01357 0.00362
F20 -0.00002 -0.00075 -0.00035
F21 0.00106 -0.00029 -0.00035
F22 0.00001 -0.00056 -0.00025
F23 0.00002 -0.00032 0.00067
F24 0.00086 0.00026 0.00182
F25 0.00065 0.00104 -0.00389
F26 -0.00084 -0.00041 -0.00087
F27 -0.00126 0.00062 0.00491
F28 0.00044 -0.00111 0.00084
F29 0.00067 -0.00042 -0.00061
F30 0.00025 -0.00206 0.00106
Si1 -0.00149 0.00062 0.00156
Si2 -0.00001 0.00403 -0.00179
Si3 -0.00459 0.00264 -0.00048
Se1 -0.00240 0.00253 -0.00353
Se2 0.08490 -0.06922 -0.06524
Se3 -0.00062 0.00313 0.00342
Y1 0.00169 -0.00215 0.00287
Y2 -0.00504 0.00060 0.00167

F3 moved by -0.01500 0.00000 0.00001; energy -50371.334944
F1 -0.01043 0.00677 0.00500
F2 0.00011 -0.00024 -0.00056
F3 0.13208 -0.11046 -0.08288
F4 0.00075 -0.00004 0.00246
F5 0.00120 -0.00253 0.00314
F6 0.00037 0.00020 0.00112
F7 0.00115 0.00073 -0.00042
F8 0.00084 0.00001 0.00042
F9 0.00105 0.00008 0.00014
F10 -0.00065 -0.00086 -0.00099
F11 -0.00162 0.00255 -0.00247
F12 0.00044 0.00049 -0.00008
F13 0.00018 0.00054 -0.00036
F14 -0.00005 0.00241 -0.00066
F15 0.00122 0.00021 -0.00240
F16 0.00041 0.00051 -0.00041
F17 -0.03961 0.01753 0.01943
F18 0.00047 -0.00060 -0.00009
F19 -0.00126 0.01338 -0.00465
F20 -0.00051 -0.00025 -0.00061
F21 -0.00040 -0.00006 -0.00125
F22 0.00008 -0.00110 0.00091
F23 0.00008 0.00045 0.00134
F24 -0.00109 -0.00137 -0.00249
F25 -0.00077 -0.00298 0.00197
F26 -0.00066 -0.00002 -0.00131
F27 0.00050 -0.00155 -0.00185
F28 -0.00018 0.00281 -0.00238
F29 0.00053 -0.00055 0.00115
F30 0.00000 -0.00197 0.00147
Si1 -0.00158 -0.00009 -0.00453
Si2 0.00097 -0.00096 0.00710
Si3 -0.00273 0.00321 -0.00247
Se1 0.00180 -0.00653 0.00614
Se2 -0.08439 0.07694 0.06710
Se3 -0.00146 -0.00045 -0.00125
Y1 0.00060 0.00034 -0.00003
Y2 0.00254 0.00347 -0.00472

F3 moved by 0.00251 0.01479 0.00001; energy -50371.334841
F1 -0.01880 0.01393 0.00683
F2 -0.00055 0.00035 -0.00326
F3 0.08647 -0.16167 -0.10082
F4 0.00088 0.00019 0.00307
F5 0.00118 -0.00251 0.00340
F6 0.00074 0.00038 0.00171
F7 -0.00065 0.00289 -0.00048
F8 0.00064 0.00014 0.00089
F9 0.00167 0.00029 0.00058
F10 0.00020 0.00091 -0.00059
F11 -0.00217 0.00317 -0.00310
F12 0.00050 0.00049 -0.00004
F13 0.00064 0.00155 0.00088
F14 -0.00041 0.00382 -0.00063
F15 0.00138 0.00013 -0.00230
F16 0.00047 0.00100 -0.00041
F17 0.00039 -0.01435 -0.00929
F18 0.00033 -0.00098 0.00102
F19 -0.01584 0.02734 0.00240
F20 0.00062 0.00268 0.00425
F21 -0.00049 -0.00027 -0.00148
F22 0.00015 -0.00118 0.00146
F23 0.00012 0.00062 0.00149
F24 -0.00111 -0.00256 -0.00173
F25 -0.00607 -0.00643 0.00886
F26 -0.00096 -0.00014 -0.00158
F27 0.00064 0.00274 0.00028
F28 -0.00028 0.00432 -0.00345
F29 0.00042 -0.00069 0.00200
F30 -0.00006 -0.00179 0.00153
Si1 -0.00172 -0.00051 -0.00643
Si2 0.00327 -0.00081 0.00917
Si3 -0.00303 0.00307 -0.00282
Se1 0.00308 -0.01334 0.00805
Se2 -0.05326 0.13529 0.09326
Se3 -0.00224 -0.00379 -0.00470
Y1 -0.00056 0.00239 -0.00139
Y2 0.00440 0.00335 -0.00659

F3 moved by -0.00251 -0.01479 -0.00001; energy -50371.334882
F1 0.01772 -0.01306 -0.00560
F2 -0.00089 -0.00102 0.00375
F3 -0.08144 0.15564 0.09726
F4 -0.00020 -0.00110 -0.00168
F5 0.00170 -0.00249 0.00212
F6 -0.00049 -0.00028 -0.00113
F7 0.00316 -0.00288 0.00023
F8 0.00107 -0.00042 -0.00166
F9 0.00024 -0.00040 -0.00077
F10 -0.00054 -0.00091 0.00034
F11 0.00159 -0.00356 0.00321
F12 0.00095 0.00092 -0.00080
F13 -0.00068 -0.00135 -0.00317
F14 0.00083 -0.00206 -0.00004
F15 0.00156 0.00039 -0.00241
F16 0.00020 -0.00067 -0.00040
F17 -0.00061 0.01479 0.00931
F18 0.00084 0.00069 -0.00248
F19 0.01356 -0.02640 -0.00338
F20 -0.00117 -0.00369 -0.00525
F21 0.00113 -0.00007 -0.00013
F22 -0.00006 -0.00048 -0.00080
F23 -0.00001 -0.00050 0.00052
F24 0.00087 0.00150 0.00098
F25 0.00580 0.00444 -0.01061
F26 -0.00053 -0.00028 -0.00059
F27 -0.00145 -0.00378 0.00282
F28 0.00056 -0.00266 0.00191
F29 0.00079 -0.00028 -0.00145
F30 0.00032 -0.00225 0.00101
Si1 -0.00137 0.00104 0.00346
Si2 -0.00238 0.00381 -0.00383
Si3 -0.00427 0.00281 -0.00017
Se1 -0.00369 0.00958 -0.00541
Se2 0.05066 -0.12811 -0.08977
Se3 0.00018 0.00650 0.00690
Y1 0.00285 -0.00417 0.00417
Y2 -0.00680 0.00074 0.00359

F3 moved by 0.00087 0.00356 0.01454; energy -50371.334577
F1 -0.03346 0.02333 0.01098
F2 -0.00029 -0.00096 -0.00022
F3 0.10015 -0.15195 -0.15614
F4 0.00114 0.00049 0.00484
F5 0.00090 -0.00264 0.00450
F6 0.00118 0.00041 0.00275
F7 -0.00048 0.00210 -0.00115
F8 0.00049 0.00026 0.00197
F9 0.00220 0.00042 0.00107
F10 -0.00130 -0.00153 -0.00303
F11 -0.00056 0.00047 -0.00335
F12 0.00034 0.00029 0.00058
F13 0.00108 0.00249 0.00270
F14 -0.00059 0.00407 -0.00015
F15 0.00166 -0.00010 -0.00161
F16 0.00038 0.00111 0.00001
F17 -0.00383 -0.00857 -0.01411
F18 0.00069 -0.00132 0.00172
F19 0.00253 -0.00691 -0.02226
F20 0.00133 0.00506 0.00720
F21 -0.00012 -0.00016 -0.00101
F22 0.00007 -0.00132 0.00235
F23 0.00003 0.00065 0.00225
F24 -0.00013 -0.00258 -0.00019
F25 -0.00395 -0.00725 0.00697
F26 -0.00098 -0.00002 -0.00032
F27 0.00199 0.00344 -0.00318
F28 -0.00037 0.00536 -0.00518
F29 0.00022 -0.00088 0.00360
F30 -0.00008 -0.00192 0.00193
Si1 -0.00150 -0.00051 -0.01068
Si2 0.00105 0.00001 0.00715
Si3 -0.00292 0.00379 -0.00568
Se1 0.00434 -0.01215 0.01677
Se2 -0.07417 0.14628 0.17241
Se3 -0.00277 -0.00614 -0.00867
Y1 0.00002 0.00178 -0.00469
Y2 0.00569 0.00508 -0.01012

F3 moved by -0.00087 -0.00356 -0.01454; energy -50371.334597
F1 0.03167 -0.02197 -0.00949
F2 -0.00117 0.00032 0.00062
F3 -0.09369 0.14228 0.15260
F4 -0.00045 -0.00140 -0.00342
F5 0.00198 -0.00235 0.00100
F6 -0.00093 -0.00031 -0.00216
F7 0.00292 -0.00199 0.00091
F8 0.00122 -0.00053 -0.00274
F9 -0.00031 -0.00055 -0.00127
F10 0.00096 0.00155 0.00282
F11 -0.00009 -0.00073 0.00338
F12 0.00111 0.00112 -0.00143
F13 -0.00113 -0.00231 -0.00503
F14 0.00100 -0.00222 -0.00053
F15 0.00128 0.00062 -0.00310
F16 0.00029 -0.00080 -0.00081
F17 0.00364 0.00882 0.01410
F18 0.00048 0.00101 -0.00318
F19 -0.00378 0.00629 0.02079
F20 -0.00195 -0.00618 -0.00834
F21 0.00075 -0.00017 -0.00063
F22 0.00002 -0.00036 -0.00169
F23 0.00007 -0.00050 -0.00025
F24 -0.00011 0.00147 -0.00054
F25 0.00377 0.00517 -0.00881
F26 -0.00051 -0.00040 -0.00189
F27 -0.00282 -0.00453 0.00617
F28 0.00065 -0.00367 0.00364
F29 0.00099 -0.00009 -0.00306
F30 0.00034 -0.00212 0.00061
Si1 -0.00159 0.00104 0.00770
Si2 -0.00006 0.00289 -0.00160
Si3 -0.00439 0.00205 0.00272
Se1 -0.00485 0.00819 -0.01415
Se2 0.06973 -0.13416 -0.16843
Se3 0.00072 0.00892 0.01089
Y1 0.00225 -0.00356 0.00759
Y2 -0.00801 -0.00086 0.00704

F4 moved by 0.01500 0.00000 -0.00001; energy -50371.334845
F1 0.00560 0.00164 0.00269
F2 -0.00213 -0.00034 0.00071
F3 -0.00055 -0.00015 0.00123
F4 -0.14539 0.00437 0.03177
F5 0.00189 -0.00291 0.00217
F6 0.05340 -0.00557 -0.02444
F7 0.00096 0.00046 -0.00038
F8 0.01401 0.00277 0.04327
F9 0.00111 -0.00003 -0.00030
F10 -0.00029 -0.00005 -0.00121
F11 -0.00009 -0.00020 -0.00072
F12 0.00107 0.00099 -0.00051
F13 0.00031 0.00024 -0.00196
F14 0.00768 0.01174 -0.00095
F15 0.00163 0.00023 -0.00272
F16 0.00059 0.00057 -0.00111
F17 0.00025 0.00058 0.00047
F18 0.00374 -0.00268 0.00168
F19 -0.00075 -0.00041 -0.00018
F20 -0.00017 -0.00084 -0.00109
F21 0.00297 -0.00030 0.00038
F22 -0.00165 0.01489 -0.01698
F23 -0.00584 -0.00954 -0.00566
F24 -0.00008 -0.00776 -0.00120
F25 0.00785 -0.00320 -0.00072
F26 -0.00178 0.00030 0.00064
F27 0.00424 0.00164 -0.01126
F28 -0.00001 0.00174 -0.00203
F29 -0.00152 -0.00035 -0.00262
F30 0.00020 -0.00206 0.00101
Si1 0.04931 -0.00392 -0.01433
Si2 0.00035 0.00034 0.00065
Si3 -0.00480 0.00311 0.00006
Se1 -0.00111 -0.00553 0.00551
Se2 0.00317 0.00090 -0.00227
Se3 -0.00134 0.00108 0.00419
Y1 -0.00174 -0.00054 -0.00139
Y2 0.00904 -0.00122 -0.00235

F4 moved by -0.01500 0.00000 0.00001; energy -50371.334845
F1 -0.00683 -0.00076 -0.00167
F2 0.00065 -0.00032 -0.00026
F3 0.00028 -0.00138 -0.00015
F4 0.14384 -0.00499 -0.03217
F5 0.00101 -0.00209 0.00334
F6 -0.05456 0.00607 0.02622
F7 0.00149 -0.00033 0.00012
F8 -0.01254 -0.00298 -0.04339
F9 0.00081 -0.00008 0.00012
F10 -0.00005 0.00008 0.00095
F11 -0.00055 -0.00013 0.00076
F12 0.00037 0.00042 -0.00035
F13 -0.00033 -0.00002 -0.00033
F14 -0.00707 -0.00956 0.00025
F15 0.00132 0.00029 -0.00200
F16 0.00009 -0.00023 0.00029
F17 -0.00065 -0.00001 -0.00018
F18 -0.00252 0.00228 -0.00303
F19 -0.00070 0.00010 -0.00093
F20 -0.00037 -0.00017 0.00013
F21 -0.00229 -0.00004 -0.00198
F22 0.00208 -0.01633 0.01743
F23 0.00610 0.00921 0.00739
F24 -0.00022 0.00653 0.00047
F25 -0.00796 0.00090 -0.00112
F26 0.00026 -0.00071 -0.00277
F27 -0.00499 -0.00263 0.01395
F28 0.00027 0.00001 0.00043
F29 0.00277 -0.00062 0.00313
F30 0.00005 -0.00197 0.00152
Si1 -0.05234 0.00461 0.01249
Si2 0.00062 0.00263 0.00470
Si3 -0.00250 0.00276 -0.00302
Se1 0.00055 0.00145 -0.00270
Se2 -0.00107 0.00291 0.00111
Se3 -0.00074 0.00159 -0.00196
Y1 0.00388 -0.00112 0.00403
Y2 -0.00811 0.00467 -0.00080

F4 moved by 0.00251 0.01479 0.00001; energy -50371.335214
F1 -0.00001 -0.00148 0.00027
F2 -0.00002 0.00165 -0.00022
F3 -0.00062 0.00005 0.00147
F4 -0.01908 -0.09305 -0.01974
F5 0.00068 -0.00206 0.00372
F6 -0.00337 -0.00805 0.00031
F7 0.00157 -0.00017 -0.00021
F8 0.00623 -0.01259 0.01071
F9 0.00105 -0.00013 -0.00007
F10 -0.00021 -0.00004 -0.00012
F11 -0.00010 0.00125 -0.00055
F12 0.00083 0.00085 -0.00001
F13 0.00056 0.00190 -0.00147
F14 0.00852 0.00843 -0.00183
F15 0.00160 0.00037 -0.00192
F16 0.00044 0.00027 -0.00052
F17 0.00066 0.00047 0.00086
F18 0.00035 0.00030 -0.00123
F19 -0.00044 -0.00105 0.00079
F20 -0.00019 -0.00072 -0.00054
F21 -0.00006 0.00207 -0.00137
F22 0.01345 0.02115 -0.03598
F23 -0.00668 0.03676 0.03080
F24 -0.00353 0.00975 0.00147
F25 0.00356 0.00147 -0.00093
F26 -0.00049 0.00202 -0.00130
F27 -0.00019 -0.00319 0.00084
F28 0.00019 0.00081 -0.00067
F29 -0.00021 -0.00363 0.00156
F30 -0.00007 -0.00150 0.00151
Si1 0.00341 0.04472 0.00710
Si2 -0.00092 -0.01062 0.00527
Si3 -0.00354 0.00182 -0.00339
Se1 -0.00090 -0.00119 0.00187
Se2 0.00079 0.00428 -0.00216
Se3 -0.00146 0.00194 0.00253
Y1 -0.00041 -0.01646 0.00215
Y2 -0.00137 0.01362 0.00105

F4 moved by -0.00251 -0.01479 -0.00001; energy -50371.335226
F1 -0.00118 0.00235 0.00099
F2 -0.00144 -0.00230 0.00066
F3 0.00036 -0.00159 -0.00039
F4 0.02013 0.09219 0.02101
F5 0.00219 -0.00294 0.00180
F6 0.00397 0.00810 0.00012
F7 0.00089 0.00028 -0.00005
F8 -0.00482 0.01215 -0.01192
F9 0.00086 0.00002 -0.00011
F10 -0.00013 0.00007 -0.00012
F11 -0.00053 -0.00160 0.00057
F12 0.00061 0.00054 -0.00084
F13 -0.00059 -0.00168 -0.00079
F14 -0.00781 -0.00645 0.00114
F15 0.00134 0.00015 -0.00280
F16 0.00023 0.00006 -0.00030
F17 -0.00109 0.00009 -0.00059
F18 0.00081 -0.00056 -0.00020
F19 -0.00102 0.00075 -0.00191
F20 -0.00035 -0.00027 -0.00041
F21 0.00072 -0.00241 -0.00023
F22 -0.01362 -0.02311 0.03761
F23 0.00654 -0.03568 -0.02778
F24 0.00345 -0.01112 -0.00228
F25 -0.00394 -0.00353 -0.00086
F26 -0.00101 -0.00245 -0.00085
F27 -0.00063 0.00216 0.00220
F28 0.00007 0.00093 -0.00091
F29 0.00143 0.00266 -0.00104
F30 0.00032 -0.00253 0.00102
Si1 -0.00643 -0.04448 -0.01098
Si2 0.00187 0.01368 0.00010
Si3 -0.00375 0.00406 0.00041
Se1 0.00032 -0.00282 0.00088
Se2 0.00140 -0.00049 0.00099
Se3 -0.00061 0.00070 -0.00037
Y1 0.00270 0.01462 0.00059
Y2 -0.00130 -0.00955 -0.00436

F4 moved by 0.00087 0.00356 0.01454; energy -50371.333503
F1 0.00445 0.00011 0.00092
F2 0.00021 0.00016 -0.00282
F3 -0.00194 0.00203 0.00434
F4 0.02635 -0.04924 -0.32750
F5 0.00071 -0.00173 0.00390
F6 -0.02610 -0.00002 0.00238
F7 0.00130 -0.00065 0.00069
F8 0.04303 -0.00012 0.05530
F9 0.00144 -0.00039 0.00085
F10 0.00015 0.00051 0.00291
F11 -0.00024 -0.00010 -0.00193
F12 0.00134 0.00167 0.00107
F13 -0.00031 0.00041 0.00073
F14 -0.00034 -0.00039 -0.00433
F15 0.00191 0.00049 -0.00047
F16 -0.00047 -0.00150 0.00252
F17 0.00275 0.00168 0.00234
F18 0.00004 -0.00016 -0.00497
F19 -0.00034 -0.00177 0.00225
F20 -0.00045 0.00086 0.00226
F21 -0.00246 0.00055 -0.00407
F22 -0.01314 -0.02831 0.01998
F23 -0.00625 0.03814 0.02009
F24 -0.00260 0.00849 -0.00208
F25 0.00190 0.00332 -0.00650
F26 0.00105 -0.00014 -0.00555
F27 -0.01323 -0.00516 0.02202
F28 0.00022 -0.00192 0.00352
F29 -0.00230 -0.00143 0.00648
F30 0.00023 -0.00170 0.00241
Si1 -0.02940 0.03121 0.18286
Si2 0.00014 -0.00305 0.01355
Si3 -0.00430 0.00063 -0.00724
Se1 0.00145 0.00725 -0.01016
Se2 -0.00217 -0.00137 -0.00791
Se3 -0.00044 0.00317 -0.00978
Y1 0.00495 -0.00578 0.01406
Y2 0.01283 0.00421 0.02789

F4 moved by -0.00087 -0.00356 -0.01454; energy -50371.333589
F1 -0.00579 0.00079 0.00037
F2 -0.00166 -0.00082 0.00327
F3 0.00172 -0.00362 -0.00332
F4 -0.02084 0.04537 0.30794
F5 0.00217 -0.00327 0.00160
F6 0.02622 0.00010 -0.00192
F7 0.00114 0.00077 -0.00094
F8 -0.03969 -0.00021 -0.05412
F9 0.00047 0.00027 -0.00104
F10 -0.00048 -0.00048 -0.00316
F11 -0.00040 -0.00022 0.00204
F12 0.00011 -0.00026 -0.00193
F13 0.00027 -0.00020 -0.00304
F14 0.00066 0.00203 0.00370
F15 0.00103 0.00003 -0.00426
F16 0.00114 0.00183 -0.00333
F17 -0.00327 -0.00116 -0.00211
F18 0.00112 -0.00010 0.00349
F19 -0.00112 0.00150 -0.00340
F20 -0.00008 -0.00187 -0.00322
F21 0.00309 -0.00091 0.00245
F22 0.01306 0.02621 -0.01920
F23 0.00617 -0.03703 -0.01762
F24 0.00240 -0.00962 0.00141
F25 -0.00222 -0.00528 0.00478
F26 -0.00254 -0.00030 0.00336
F27 0.01294 0.00421 -0.01969
F28 0.00004 0.00368 -0.00513
F29 0.00348 0.00044 -0.00593
F30 0.00003 -0.00233 0.00011
Si1 0.02014 -0.02784 -0.16630
Si2 0.00080 0.00616 -0.00822
Si3 -0.00301 0.00522 0.00431
Se1 -0.00202 -0.01139 0.01291
Se2 0.00434 0.00508 0.00664
Se3 -0.00163 -0.00047 0.01199
Y1 -0.00268 0.00394 -0.01123
Y2 -0.01513 -0.00024 -0.03125

F5 moved by 0.01500 0.00000 -0.00001; energy -50371.334800
F1 -0.00043 0.00040 -0.00003
F2 0.00068 -0.00038 0.00019
F3 0.00010 -0.00107 0.00005
F4 0.00078 -0.00130 0.00014
F5 -0.15207 0.00252 0.18710
F6 -0.00096 -0.00064 0.00002
F7 0.00160 -0.00011 -0.00045
F8 0.00236 -0.00039 0.00064
F9 0.00021 0.00041 0.00018
F10 -0.00067 -0.00064 -0.00152
F11 -0.00048 -0.00065 -0.00116
F12 0.01473 0.01119 -0.02549
F13 0.01306 0.01284 0.00753
F14 0.00011 0.00105 -0.00036
F15 -0.00619 -0.00142 0.00941
F16 0.00030 -0.00035 0.00067
F17 -0.00021 0.00028 -0.00013
F18 -0.00109 0.00226 -0.00123
F19 -0.00073 0.00012 -0.00114
F20 -0.00075 0.00085 0.00125
F21 -0.00227 0.00005 -0.00311
F22 0.00081 -0.00019 0.00049
F23 0.01261 -0.00950 -0.00776
F24 -0.00056 -0.00074 -0.00032
F25 -0.00042 0.00018 -0.00256
F26 0.00569 -0.00342 0.00675
F27 -0.00017 0.00008 0.00049
F28 0.00007 0.00126 -0.00204
F29 0.00198 -0.00411 0.00169
F30 0.00397 -0.01496 -0.01741
Si1 -0.00317 0.00626 -0.00223
Si2 0.00311 0.00082 0.00154
Si3 0.11305 0.00570 -0.15876
Se1 -0.00023 -0.00184 0.00503
Se2 0.00031 0.00195 0.00168
Se3 -0.00177 -0.00205 -0.00546
Y1 -0.00295 -0.00566 0.00693
Y2 -0.00044 0.00121 -0.00059

F5 moved by -0.01500 0.00000 0.00001; energy -50371.334763
F1 -0.00075 0.00046 0.00124
F2 -0.00212 -0.00027 0.00022
F3 -0.00038 -0.00046 0.00104
F4 -0.00010 0.00038 0.00128
F5 0.15375 -0.00764 -0.18694
F6 0.00119 0.00076 0.00059
F7 0.00086 0.00022 0.00019
F8 -0.00064 0.00011 -0.00138
F9 0.00169 -0.00052 -0.00036
F10 0.00034 0.00066 0.00126
F11 -0.00015 0.00030 0.00117
F12 -0.01355 -0.01018 0.02528
F13 -0.01277 -0.01224 -0.00954
F14 0.00031 0.00075 -0.00031
F15 0.00913 0.00193 -0.01439
F16 0.00036 0.00066 -0.00146
F17 -0.00020 0.00029 0.00041
F18 0.00223 -0.00257 -0.00019
F19 -0.00073 -0.00042 0.00001
F20 0.00020 -0.00181 -0.00215
F21 0.00287 -0.00040 0.00150
F22 -0.00071 -0.00146 0.00019
F23 -0.01206 0.00929 0.00940
F24 0.00031 -0.00036 -0.00042
F25 0.00018 -0.00216 0.00073
F26 -0.00733 0.00310 -0.00913
F27 -0.00064 -0.00111 0.00248
F28 0.00020 0.00048 0.00046
F29 -0.00079 0.00309 -0.00109
F30 -0.00355 0.01111 0.02018
Si1 0.00012 -0.00565 -0.00085
Si2 -0.00219 0.00221 0.00389
Si3 -0.11980 0.00027 0.16105
Se1 -0.00035 -0.00215 -0.00225
Se2 0.00185 0.00183 -0.00280
Se3 -0.00027 0.00467 0.00749
Y1 0.00540 0.00396 -0.00429
Y2 -0.00195 0.00290 -0.00248

F5 moved by 0.00251 0.01479 0.00001; energy -50371.335420
F1 -0.00048 0.00053 0.00055
F2 -0.00032 -0.00075 -0.00052
F3 -0.00006 -0.00084 0.00032
F4 0.00001 -0.00009 0.00130
F5 -0.01988 -0.06348 0.02681
F6 -0.00064 0.00373 0.00321
F7 0.00132 -0.00010 -0.00017
F8 0.00079 0.00086 0.00086
F9 0.00036 0.00079 0.00013
F10 -0.00033 -0.00064 -0.00063
F11 -0.00040 -0.00051 -0.00047
F12 0.01885 0.00055 -0.02106
F13 0.01179 0.00839 0.00486
F14 0.00016 0.00016 -0.00001
F15 -0.00053 -0.00898 -0.00813
F16 0.00035 0.00056 -0.00015
F17 -0.00020 0.00033 -0.00004
F18 0.00066 0.00777 -0.00550
F19 -0.00081 0.00006 -0.00104
F20 -0.00055 0.00135 0.00143
F21 -0.00069 -0.00102 -0.00313
F22 0.00054 0.00205 0.00068
F23 -0.00286 -0.00193 0.00345
F24 -0.00025 -0.00027 -0.00070
F25 -0.00011 0.00011 -0.00225
F26 -0.00206 -0.00125 -0.00274
F27 -0.00049 -0.00049 0.00132
F28 0.00015 0.00062 -0.00027
F29 -0.00284 0.00525 0.00072
F30 -0.01581 0.00161 0.02131
Si1 0.00052 -0.00266 -0.00586
Si2 0.00101 0.00320 0.00388
Si3 0.01500 0.05134 -0.02151
Se1 -0.00009 -0.00069 0.00169
Se2 0.00085 0.00148 0.00075
Se3 -0.00030 -0.00745 -0.00308
Y1 -0.00152 0.00212 0.00548
Y2 -0.00115 -0.00172 -0.00146

F5 moved by -0.00251 -0.01479 -0.00001; energy -50371.335490
F1 -0.00070 0.00033 0.00065
F2 -0.00112 0.00010 0.00094
F3 -0.00021 -0.00070 0.00077
F4 0.00067 -0.00082 0.00012
F5 0.02102 0.05796 -0.01774
F6 0.00094 -0.00373 -0.00270
F7 0.00114 0.00021 -0.00010
F8 0.00092 -0.00113 -0.00162
F9 0.00155 -0.00091 -0.00030
F10 -0.00001 0.00065 0.00037
F11 -0.00024 0.00017 0.00049
F12 -0.01776 0.00091 0.02049
F13 -0.01151 -0.00804 -0.00697
F14 0.00026 0.00165 -0.00067
F15 0.00352 0.00957 0.00321
F16 0.00031 -0.00024 -0.00064
F17 -0.00021 0.00023 0.00032
F18 0.00052 -0.00783 0.00392
F19 -0.00065 -0.00037 -0.00008
F20 0.00001 -0.00233 -0.00235
F21 0.00131 0.00067 0.00151
F22 -0.00044 -0.00371 0.00000
F23 0.00295 0.00209 -0.00141
F24 0.00000 -0.00084 -0.00004
F25 -0.00011 -0.00211 0.00042
F26 0.00060 0.00079 0.00060
F27 -0.00031 -0.00054 0.00165
F28 0.00011 0.00112 -0.00132
F29 0.00414 -0.00635 -0.00012
F30 0.01583 -0.00564 -0.01857
Si1 -0.00361 0.00317 0.00281
Si2 -0.00006 -0.00019 0.00156
Si3 -0.02063 -0.04526 0.01485
Se1 -0.00049 -0.00331 0.00110
Se2 0.00130 0.00230 -0.00187
Se3 -0.00177 0.01013 0.00515
Y1 0.00393 -0.00382 -0.00284
Y2 -0.00122 0.00583 -0.00157

F5 moved by 0.00087 0.00356 0.01454; energy -50371.332592
F1 -0.00158 0.00097 0.00301
F2 -0.00096 -0.00022 0.00247
F3 -0.00049 -0.00010 0.00208
F4 -0.00029 0.00066 0.00178
F5 0.18359 -0.02482 -0.47112
F6 -0.00124 0.00452 0.00185
F7 0.00046 0.00050 0.00089
F8 0.00083 0.00062 -0.00195
F9 0.00077 0.00007 -0.00059
F10 0.00054 0.00195 0.00380
F11 0.00013 0.00138 0.00450
F12 -0.00856 -0.00436 0.00144
F13 0.00387 0.00160 -0.00791
F14 0.00066 0.00214 0.00126
F15 0.00002 -0.00446 0.02900
F16 0.00076 0.00141 -0.00191
F17 -0.00004 0.00031 0.00123
F18 0.00123 -0.00465 -0.00071
F19 -0.00041 -0.00148 0.00227
F20 0.00004 -0.00100 -0.00098
F21 0.00273 -0.00277 0.01169
F22 -0.00059 -0.00151 -0.00177
F23 -0.01047 0.00824 0.00503
F24 0.00019 -0.00199 0.00115
F25 -0.00052 -0.00272 0.00215
F26 0.00568 -0.00356 0.00335
F27 -0.00086 -0.00222 0.00462
F28 0.00009 -0.00022 0.00222
F29 0.00082 0.00135 -0.00563
F30 -0.01856 0.01171 0.01766
Si1 0.00164 -0.00794 0.00475
Si2 -0.00410 0.00262 -0.00789
Si3 -0.16614 0.01409 0.40932
Se1 -0.00026 -0.00315 -0.01002
Se2 0.00248 0.00231 -0.00892
Se3 0.00022 -0.00141 0.00679
Y1 0.01062 0.01035 0.00118
Y2 -0.00234 0.00176 -0.00605

F5 moved by -0.00087 -0.00356 -0.01454; energy -50371.332669
F1 0.00040 -0.00011 -0.00179
F2 -0.00049 -0.00043 -0.00203
F3 0.00022 -0.00144 -0.00099
F4 0.00098 -0.00157 -0.00034
F5 -0.16357 0.02113 0.44599
F6 0.00152 -0.00455 -0.00130
F7 0.00200 -0.00039 -0.00115
F8 0.00088 -0.00090 0.00122
F9 0.00113 -0.00019 0.00040
F10 -0.00089 -0.00193 -0.00404
F11 -0.00077 -0.00172 -0.00448
F12 0.01005 0.00576 -0.00255
F13 -0.00395 -0.00147 0.00556
F14 -0.00025 -0.00035 -0.00194
F15 0.00293 0.00473 -0.03263
F16 -0.00009 -0.00107 0.00109
F17 -0.00037 0.00025 -0.00094
F18 -0.00008 0.00433 -0.00066
F19 -0.00105 0.00117 -0.00337
F20 -0.00057 -0.00002 0.00000
F21 -0.00213 0.00255 -0.01384
F22 0.00069 -0.00014 0.00247
F23 0.01085 -0.00824 -0.00304
F24 -0.00044 0.00091 -0.00188
F25 0.00029 0.00071 -0.00395
F26 -0.00731 0.00321 -0.00553
F27 0.00005 0.00117 -0.00164
F28 0.00017 0.00196 -0.00380
F29 0.00035 -0.00227 0.00624
F30 0.01832 -0.01543 -0.01485
Si1 -0.00473 0.00851 -0.00790
Si2 0.00513 0.00038 0.01332
Si3 0.14202 -0.00948 -0.38193
Se1 -0.00030 -0.00086 0.01277
Se2 -0.00033 0.00149 0.00776
Se3 -0.00227 0.00413 -0.00455
Y1 -0.00836 -0.01220 0.00139
Y2 -0.00003 0.00238 0.00294

F6 moved by 0.01500 0.00000 -0.00001; energy -50371.333606
F1 -0.00469 0.00178 0.00602
F2 0.00134 -0.00060 -0.00079
F3 -0.00039 -0.00010 0.00148
F4 0.05495 -0.01350 -0.02679
F5 0.00037 -0.00314 0.00153
F6 -0.31354 0.00520 -0.07621
F7 0.00155 -0.00026 0.00024
F8 0.01874 -0.00144 -0.00198
F9 -0.00025 -0.00021 0.00021
F10 0.00012 0.00037 0.00096
F11 -0.00042 -0.00030 0.00134
F12 0.00103 0.00060 -0.00064
F13 -0.00127 -0.00036 -0.00113
F14 0.00853 -0.00974 0.00547
F15 0.00108 0.00055 -0.00217
F16 -0.00058 -0.00104 0.00145
F17 -0.00046 0.00055 0.00049
F18 0.00004 0.01291 -0.00450
F19 -0.00095 -0.00035 0.00048
F20 -0.00059 -0.00037 0.00087
F21 -0.00193 -0.00075 -0.00185
F22 0.01615 -0.03268 0.00914
F23 0.03332 0.03803 0.00679
F24 0.00311 0.00528 -0.00041
F25 -0.00496 0.00303 -0.00115
F26 0.00196 -0.00116 -0.00417
F27 0.00127 -0.00251 0.00436
F28 0.00017 0.00003 0.00055
F29 0.01373 -0.00371 0.03029
F30 0.00048 -0.00229 0.00121
Si1 0.15368 -0.00795 0.03840
Si2 -0.00174 0.00696 0.00489
Si3 -0.00293 0.00305 -0.00003
Se1 -0.00084 -0.00045 -0.00324
Se2 0.00451 -0.00004 -0.00314
Se3 0.00230 0.00614 -0.00509
Y1 0.01203 -0.00906 0.00841
Y2 0.00508 0.00752 0.00872

F6 moved by -0.01500 0.00000 0.00001; energy -50371.333704
F1 0.00358 -0.00087 -0.00472
F2 -0.00284 -0.00004 0.00122
F3 0.00011 -0.00143 -0.00039
F4 -0.05300 0.01225 0.02731
F5 0.00252 -0.00190 0.00395
F6 0.29343 -0.00236 0.07206
F7 0.00091 0.00038 -0.00050
F8 -0.01731 0.00115 0.00132
F9 0.00216 0.00010 -0.00040
F10 -0.00046 -0.00034 -0.00121
F11 -0.00020 -0.00004 -0.00133
F12 0.00043 0.00080 -0.00021
F13 0.00124 0.00058 -0.00113
F14 -0.00828 0.01185 -0.00634
F15 0.00187 -0.00003 -0.00256
F16 0.00126 0.00138 -0.00227
F17 0.00005 0.00002 -0.00020
F18 0.00123 -0.01338 0.00316
F19 -0.00051 0.00003 -0.00158
F20 0.00006 -0.00062 -0.00182
F21 0.00263 0.00036 0.00026
F22 -0.01605 0.03058 -0.00829
F23 -0.03252 -0.03690 -0.00458
F24 -0.00341 -0.00659 -0.00033
F25 0.00483 -0.00500 -0.00058
F26 -0.00345 0.00074 0.00203
F27 -0.00209 0.00154 -0.00151
F28 0.00009 0.00172 -0.00215
F29 -0.01271 0.00273 -0.02950
F30 -0.00021 -0.00175 0.00132
Si1 -0.13575 0.00663 -0.03489
Si2 0.00259 -0.00395 0.00048
Si3 -0.00442 0.00284 -0.00289
Se1 0.00024 -0.00362 0.00606
Se2 -0.00229 0.00380 0.00194
Se3 -0.00436 -0.00351 0.00729
Y1 -0.00972 0.00723 -0.00565
Y2 -0.00966 -0.00441 -0.01333

F6 moved by 0.00251 0.01479 0.00001; energy -50371.335107
F1 -0.00151 -0.00097 0.00200
F2 -0.00057 0.00108 -0.00031
F3 -0.00032 -0.00030 0.00099
F4 0.00338 -0.00966 -0.00169
F5 0.00056 0.00130 0.00633
F6 -0.04671 -0.10337 -0.02021
F7 0.00139 -0.00019 -0.00004
F8 0.00434 -0.00382 -0.00166
F9 0.00054 -0.00015 -0.00011
F10 -0.00017 0.00010 0.00032
F11 -0.00042 0.00021 -0.00058
F12 0.00051 0.00075 0.00022
F13 0.00010 0.00138 -0.00185
F14 -0.00260 0.00036 -0.00287
F15 0.00155 0.00044 -0.00147
F16 0.00016 0.00000 -0.00013
F17 -0.00023 0.00018 0.00057
F18 0.00435 0.01266 -0.00258
F19 -0.00061 -0.00056 0.00030
F20 -0.00029 -0.00083 -0.00040
F21 -0.00081 0.00343 -0.00194
F22 -0.02419 0.02257 -0.01011
F23 0.03968 0.03215 0.00742
F24 0.00079 0.00318 -0.00025
F25 -0.00128 0.00610 0.00356
F26 -0.00053 0.00201 -0.00154
F27 -0.00018 -0.00203 0.00365
F28 0.00016 0.00053 -0.00026
F29 0.00444 -0.01000 0.00933
F30 -0.00037 -0.00101 0.00178
Si1 -0.00050 0.04335 0.00035
Si2 0.00193 -0.00404 0.00539
Si3 -0.00208 0.00080 -0.00586
Se1 -0.00012 -0.00042 -0.00008
Se2 0.00220 0.00228 -0.00375
Se3 -0.00013 0.00327 0.00177
Y1 0.00275 -0.02125 0.00291
Y2 0.01476 0.02048 0.01083

F6 moved by -0.00251 -0.01479 -0.00001; energy -50371.335104
F1 0.00034 0.00185 -0.00074
F2 -0.00088 -0.00173 0.00074
F3 0.00005 -0.00123 0.00010
F4 -0.00321 0.00884 0.00333
F5 0.00230 -0.00619 -0.00069
F6 0.04761 0.10349 0.02126
F7 0.00107 0.00030 -0.00022
F8 -0.00272 0.00354 0.00092
F9 0.00138 0.00004 -0.00007
F10 -0.00017 -0.00007 -0.00056
F11 -0.00021 -0.00054 0.00060
F12 0.00093 0.00065 -0.00106
F13 -0.00012 -0.00114 -0.00039
F14 0.00299 0.00144 0.00218
F15 0.00140 0.00007 -0.00323
F16 0.00051 0.00034 -0.00069
F17 -0.00017 0.00039 -0.00029
F18 -0.00340 -0.01336 0.00122
F19 -0.00085 0.00025 -0.00141
F20 -0.00024 -0.00015 -0.00055
F21 0.00143 -0.00370 0.00028
F22 0.02493 -0.02458 0.01104
F23 -0.03832 -0.03127 -0.00518
F24 -0.00105 -0.00429 -0.00049
F25 0.00108 -0.00831 -0.00553
F26 -0.00096 -0.00243 -0.00063
F27 -0.00064 0.00100 -0.00069
F28 0.00010 0.00120 -0.00132
F29 -0.00349 0.00897 -0.00911
F30 0.00062 -0.00302 0.00077
Si1 -0.00324 -0.04269 -0.00360
Si2 -0.00097 0.00707 0.00005
Si3 -0.00522 0.00510 0.00281
Se1 -0.00045 -0.00359 0.00282
Se2 -0.00006 0.00148 0.00259
Se3 -0.00196 -0.00069 0.00041
Y1 -0.00055 0.01942 -0.00017
Y2 -0.01787 -0.01646 -0.01449

F6 moved by 0.00087 0.00356 0.01454; energy -50371.334975
F1 -0.00254 0.00315 0.01215
F2 0.00008 -0.00017 -0.00112
F3 -0.00099 0.00089 0.00279
F4 -0.02247 0.00140 0.00231
F5 0.00093 0.00140 0.00447
F6 -0.08879 -0.03255 -0.11826
F7 0.00142 -0.00030 0.00055
F8 0.00566 -0.00211 -0.00671
F9 0.00104 -0.00083 0.00057
F10 0.00028 0.00070 0.00190
F11 -0.00033 0.00006 0.00072
F12 0.00065 0.00128 0.00020
F13 -0.00062 -0.00060 -0.00309
F14 0.00394 -0.00576 0.00062
F15 0.00140 0.00082 -0.00103
F16 -0.00070 -0.00168 0.00220
F17 0.00011 0.00107 0.00125
F18 -0.00065 0.00346 -0.00624
F19 -0.00101 -0.00081 0.00168
F20 -0.00039 -0.00052 0.00127
F21 -0.00107 -0.00038 -0.00271
F22 0.00428 -0.01067 -0.00698
F23 0.01777 0.01644 -0.00505
F24 0.00149 0.00468 -0.00076
F25 -0.00212 0.00794 0.00050
F26 0.00059 -0.00040 -0.00437
F27 -0.00054 -0.00289 0.00535
F28 0.00012 -0.00074 0.00184
F29 0.03400 -0.00616 0.04519
F30 -0.00003 -0.00150 0.00186
Si1 0.02361 0.01005 0.05430
Si2 -0.00013 0.00275 0.00738
Si3 -0.00189 -0.00057 -0.00544
Se1 -0.00070 0.00121 -0.00664
Se2 0.00531 -0.00292 -0.00923
Se3 0.00053 0.00997 -0.00610
Y1 0.00450 -0.00786 0.01218
Y2 0.01725 0.01216 0.02250

F6 moved by -0.00087 -0.00356 -0.01454; energy -50371.334966
F1 0.00137 -0.00234 -0.01135
F2 -0.00156 -0.00048 0.00158
F3 0.00072 -0.00243 -0.00171
F4 0.02315 -0.00222 -0.00068
F5 0.00194 -0.00629 0.00108
F6 0.08822 0.03335 0.11880
F7 0.00103 0.00041 -0.00081
F8 -0.00400 0.00184 0.00596
F9 0.00087 0.00072 -0.00075
F10 -0.00061 -0.00068 -0.00213
F11 -0.00030 -0.00039 -0.00066
F12 0.00080 0.00012 -0.00106
F13 0.00058 0.00080 0.00077
F14 -0.00358 0.00767 -0.00129
F15 0.00154 -0.00030 -0.00369
F16 0.00136 0.00200 -0.00301
F17 -0.00052 -0.00051 -0.00096
F18 0.00189 -0.00373 0.00485
F19 -0.00043 0.00049 -0.00280
F20 -0.00014 -0.00050 -0.00222
F21 0.00174 0.00002 0.00112
F22 -0.00446 0.00938 0.00745
F23 -0.01775 -0.01644 0.00684
F24 -0.00177 -0.00587 0.00003
F25 0.00193 -0.01020 -0.00235
F26 -0.00211 -0.00001 0.00223
F27 -0.00028 0.00187 -0.00238
F28 0.00015 0.00248 -0.00342
F29 -0.03161 0.00503 -0.04312
F30 0.00028 -0.00253 0.00067
Si1 -0.02515 -0.00974 -0.05742
Si2 0.00106 0.00027 -0.00205
Si3 -0.00541 0.00642 0.00249
Se1 0.00014 -0.00524 0.00938
Se2 -0.00322 0.00678 0.00809
Se3 -0.00257 -0.00720 0.00830
Y1 -0.00229 0.00611 -0.00948
Y2 -0.02102 -0.00867 -0.02626

F7 moved by 0.01500 0.00000 -0.00001; energy -50371.333126
F1 0.00541 -0.00439 0.00514
F2 -0.00330 -0.00191 -0.00269
F3 -0.00005 -0.00273 -0.00074
F4 0.00008 -0.00007 0.00071
F5 0.00181 -0.00247 0.00193
F6 0.00045 0.00016 0.00045
F7 -0.37970 0.14606 0.05772
F8 0.00059 -0.00006 -0.00053
F9 0.00231 -0.00041 0.00012
F10 -0.01393 -0.00674 -0.01008
F11 0.00326 0.00472 0.00864
F12 0.00069 0.00049 -0.00109
F13 0.00016 0.00050 -0.00080
F14 -0.00074 0.00153 -0.00031
F15 0.00194 0.00000 -0.00332
F16 0.00087 -0.00111 0.00389
F17 0.00069 -0.00004 -0.00023
F18 0.00090 -0.00052 -0.00075
F19 0.00389 0.00608 -0.00074
F20 -0.00023 -0.00048 0.00058
F21 0.00123 -0.00032 -0.00009
F22 0.00004 -0.00097 0.00022
F23 0.00015 0.00040 0.00061
F24 -0.00093 -0.00103 0.00030
F25 0.00054 -0.00211 -0.00084
F26 -0.00130 -0.00036 -0.00206
F27 -0.00824 -0.00576 0.00864
F28 0.01583 0.00921 -0.02019
F29 0.00067 -0.00072 0.00025
F30 -0.00003 -0.00212 0.00023
Si1 -0.00175 -0.00011 -0.00067
Si2 0.00724 0.00235 0.00029
Si3 -0.00443 0.00367 0.00241
Se1 0.37133 -0.14945 -0.04853
Se2 -0.00285 0.00354 0.00534
Se3 -0.00164 0.00278 -0.00284
Y1 -0.00012 0.00009 0.00362
Y2 -0.00081 0.00228 -0.00458

F7 moved by -0.01500 0.00000 0.00001; energy -50371.333223
F1 -0.00661 0.00525 -0.00388
F2 0.00187 0.00122 0.00305
F3 -0.00019 0.00115 0.00182
F4 0.00061 -0.00084 0.00071
F5 0.00107 -0.00253 0.00358
F6 -0.00020 -0.00005 0.00014
F7 0.35527 -0.13169 -0.05237
F8 0.00112 -0.00021 -0.00024
F9 -0.00039 0.00029 -0.00031
F10 0.01319 0.00675 0.00972
F11 -0.00374 -0.00495 -0.00842
F12 0.00075 0.00091 0.00024
F13 -0.00019 -0.00030 -0.00150
F14 0.00114 0.00027 -0.00039
F15 0.00100 0.00051 -0.00141
F16 -0.00018 0.00145 -0.00474
F17 -0.00109 0.00060 0.00054
F18 0.00027 0.00022 -0.00071
F19 -0.00538 -0.00662 -0.00035
F20 -0.00029 -0.00051 -0.00152
F21 -0.00060 -0.00003 -0.00153
F22 0.00006 -0.00069 0.00044
F23 -0.00005 -0.00026 0.00140
F24 0.00068 -0.00007 -0.00103
F25 -0.00076 0.00010 -0.00095
F26 -0.00019 -0.00008 -0.00013
F27 0.00724 0.00484 -0.00567
F28 -0.01483 -0.00731 0.01787
F29 0.00053 -0.00025 0.00030
F30 0.00028 -0.00191 0.00230
Si1 -0.00133 0.00064 -0.00233
Si2 -0.00619 0.00074 0.00520
Si3 -0.00286 0.00219 -0.00536
Se1 -0.34531 0.13100 0.04644
Se2 0.00492 0.00035 -0.00661
Se3 -0.00045 -0.00011 0.00499
Y1 0.00238 -0.00186 -0.00079
Y2 -0.00155 0.00181 0.00154

F7 moved by 0.00251 0.01479 0.00001; energy -50371.335200
F1 -0.00219 0.00086 -0.00018
F2 -0.00050 0.00146 0.00378
F3 -0.00079 0.00195 0.00173
F4 0.00068 -0.00068 0.00004
F5 0.00133 -0.00262 0.00312
F6 -0.00013 -0.00012 0.00003
F7 0.07584 -0.11188 -0.00561
F8 0.00103 -0.00024 -0.00062
F9 0.00085 -0.00004 -0.00026
F10 -0.01717 0.01064 0.00891
F11 0.00732 0.00093 0.00555
F12 0.00071 0.00070 0.00001
F13 -0.00012 -0.00021 -0.00136
F14 0.00018 -0.00093 0.00015
F15 0.00113 0.00015 -0.00164
F16 0.00046 -0.00001 -0.00071
F17 0.00000 0.00095 0.00026
F18 0.00035 0.00052 -0.00109
F19 0.00319 0.00564 -0.00033
F20 -0.00035 -0.00056 -0.00112
F21 0.00079 0.00008 0.00028
F22 0.00011 -0.00054 0.00018
F23 0.00003 -0.00037 0.00109
F24 0.00032 0.00177 -0.00042
F25 -0.00029 -0.00009 -0.00152
F26 -0.00054 -0.00010 -0.00052
F27 -0.01758 0.01913 -0.01119
F28 0.02007 -0.00870 -0.00792
F29 0.00063 -0.00035 0.00007
F30 0.00017 -0.00252 0.00148
Si1 -0.00166 0.00060 -0.00074
Si2 -0.00009 0.00006 -0.00293
Si3 -0.00331 0.00367 -0.00365
Se1 -0.07213 0.08261 0.00886
Se2 0.00070 -0.00304 -0.00038
Se3 -0.00087 0.00159 0.00318
Y1 0.00167 -0.00190 0.00042
Y2 0.00017 0.00157 0.00307

F7 moved by -0.00251 -0.01479 -0.00001; energy -50371.335192
F1 0.00096 0.00007 0.00134
F2 -0.00095 -0.00207 -0.00326
F3 0.00051 -0.00339 -0.00061
F4 -0.00001 -0.00023 0.00139
F5 0.00154 -0.00238 0.00241
F6 0.00039 0.00023 0.00056
F7 -0.07458 0.11210 0.00518
F8 0.00068 -0.00003 -0.00013
F9 0.00106 -0.00008 0.00008
F10 0.01740 -0.01093 -0.00952
F11 -0.00775 -0.00123 -0.00539
F12 0.00074 0.00071 -0.00085
F13 0.00008 0.00042 -0.00091
F14 0.00024 0.00272 -0.00082
F15 0.00182 0.00037 -0.00307
F16 0.00022 0.00034 -0.00008
F17 -0.00041 -0.00038 0.00003
F18 0.00083 -0.00082 -0.00036
F19 -0.00487 -0.00615 -0.00086
F20 -0.00019 -0.00044 0.00016
F21 -0.00015 -0.00042 -0.00190
F22 -0.00002 -0.00113 0.00049
F23 0.00007 0.00050 0.00093
F24 -0.00056 -0.00288 -0.00031
F25 0.00007 -0.00191 -0.00029
F26 -0.00095 -0.00033 -0.00164
F27 0.01739 -0.02106 0.01478
F28 -0.01975 0.01024 0.00622
F29 0.00057 -0.00063 0.00050
F30 0.00008 -0.00151 0.00107
Si1 -0.00141 -0.00007 -0.00230
Si2 0.00099 0.00296 0.00831
Si3 -0.00399 0.00218 0.00063
Se1 0.07160 -0.08524 -0.00612
Se2 0.00150 0.00670 -0.00083
Se3 -0.00119 0.00110 -0.00103
Y1 0.00062 0.00011 0.00233
Y2 -0.00260 0.00254 -0.00615

F7 moved by 0.00087 0.00356 0.01454; energy -50371.335375
F1 -0.00017 0.00003 0.00058
F2 -0.00059 0.00293 0.00529
F3 -0.00001 -0.00054 -0.00013
F4 0.00018 -0.00055 0.00139
F5 0.00111 -0.00251 0.00387
F6 0.00043 0.00004 0.00088
F7 0.06639 -0.03914 -0.07065
F8 0.00071 -0.00013 0.00033
F9 0.00100 -0.00028 0.00030
F10 -0.02315 0.01629 0.00398
F11 0.00778 0.00199 0.00342
F12 0.00073 0.00086 0.00024
F13 0.00020 0.00071 0.00058
F14 0.00050 0.00020 0.00051
F15 0.00116 0.00042 -0.00151
F16 0.00176 -0.00095 0.00449
F17 -0.00018 0.00038 -0.00033
F18 0.00064 -0.00022 0.00000
F19 0.00128 0.00279 -0.00186
F20 -0.00030 -0.00066 -0.00034
F21 0.00109 0.00003 0.00035
F22 0.00002 -0.00081 0.00105
F23 -0.00005 -0.00017 0.00166
F24 0.00008 0.00023 0.00011
F25 -0.00006 -0.00079 -0.00082
F26 -0.00073 -0.00004 0.00026
F27 0.00530 -0.00869 -0.00055
F28 -0.02790 0.00196 0.00496
F29 0.00040 -0.00078 0.00152
F30 0.00002 -0.00178 0.00211
Si1 -0.00125 0.00055 -0.00443
Si2 -0.00078 -0.00012 -0.00287
Si3 -0.00303 0.00227 -0.00528
Se1 -0.03271 0.02049 0.05610
Se2 0.00121 0.00187 0.00275
Se3 -0.00073 0.00295 -0.00232
Y1 0.00158 -0.00158 -0.00223
Y2 -0.00194 0.00274 -0.00340

F7 moved by -0.00087 -0.00356 -0.01454; energy -50371.335380
F1 -0.00109 0.00090 0.00057
F2 -0.00086 -0.00343 -0.00463
F3 -0.00027 -0.00097 0.00124
F4 0.00050 -0.00037 0.00003
F5 0.00176 -0.00249 0.00166
F6 -0.00018 0.00007 -0.00029
F7 -0.06352 0.03862 0.06983
F8 0.00100 -0.00014 -0.00109
F9 0.00091 0.00017 -0.00049
F10 0.02341 -0.01695 -0.00448
F11 -0.00815 -0.00219 -0.00332
F12 0.00072 0.00055 -0.00108
F13 -0.00023 -0.00049 -0.00285
F14 -0.00007 0.00159 -0.00116
F15 0.00179 0.00011 -0.00320
F16 -0.00120 0.00129 -0.00550
F17 -0.00023 0.00020 0.00062
F18 0.00054 -0.00008 -0.00145
F19 -0.00278 -0.00314 0.00078
F20 -0.00023 -0.00033 -0.00060
F21 -0.00045 -0.00038 -0.00197
F22 0.00007 -0.00086 -0.00037
F23 0.00015 0.00030 0.00036
F24 -0.00031 -0.00131 -0.00085
F25 -0.00017 -0.00121 -0.00099
F26 -0.00076 -0.00039 -0.00242
F27 -0.00612 0.00763 0.00335
F28 0.02879 -0.00007 -0.00661
F29 0.00081 -0.00019 -0.00095
F30 0.00023 -0.00225 0.00044
Si1 -0.00182 -0.00002 0.00139
Si2 0.00166 0.00310 0.00823
Si3 -0.00427 0.00358 0.00226
Se1 0.03048 -0.02359 -0.05231
Se2 0.00097 0.00185 -0.00396
Se3 -0.00135 -0.00029 0.00445
Y1 0.00072 -0.00022 0.00499
Y2 -0.00046 0.00138 0.00038

F8 moved by 0.01500 0.00000 -0.00001; energy -50371.333732
F1 0.00338 0.00099 -0.00214
F2 -0.00216 -0.00023 0.00064
F3 -0.00013 -0.00099 0.00023
F4 0.01371 0.00284 0.04151
F5 0.00293 -0.00281 0.00273
F6 0.01829 0.00057 0.00404
F7 0.00096 0.00028 -0.00032
F8 -0.29020 0.02572 -0.05343
F9 0.00266 0.00040 -0.00060
F10 -0.00030 -0.00010 -0.00059
F11 -0.00014 0.00016 -0.00102
F12 0.00174 0.00267 0.00147
F13 0.00104 0.00089 -0.00122
F14 0.00037 0.00811 -0.00496
F15 0.00243 -0.00005 -0.00241
F16 0.00129 0.00124 -0.00199
F17 0.00014 0.00027 0.00009
F18 0.01373 -0.01859 -0.00210
F19 -0.00064 -0.00012 -0.00104
F20 0.00001 -0.00047 -0.00140
F21 0.00248 -0.00036 -0.00003
F22 0.03219 0.03091 0.00643
F23 0.01889 -0.03296 0.01072
F24 -0.00188 -0.00274 -0.00061
F25 0.00475 -0.00376 0.00007
F26 -0.00226 0.00079 0.00012
F27 -0.00186 0.00055 -0.00022
F28 0.00009 0.00130 -0.00144
F29 0.03994 -0.00402 -0.02475
F30 0.00011 -0.00159 0.00141
Si1 0.15621 -0.00960 0.01871
Si2 0.00110 -0.00225 0.00247
Si3 -0.00786 0.00176 -0.00272
Se1 0.00005 -0.00296 0.00381
Se2 -0.00096 0.00250 0.00007
Se3 -0.00420 -0.00453 0.00718
Y1 -0.00773 0.00347 -0.00277
Y2 0.00181 0.00270 0.00409

F8 moved by -0.01500 0.00000 0.00001; energy -50371.333589
F1 -0.00455 -0.00013 0.00336
F2 0.00071 -0.00042 -0.00021
F3 -0.00015 -0.00054 0.00087
F4 -0.01284 -0.00376 -0.04048
F5 -0.00006 -0.00218 0.00280
F6 -0.01777 -0.00046 -0.00353
F7 0.00149 -0.00017 0.00006
F8 0.31529 -0.02758 0.05820
F9 -0.00074 -0.00053 0.00042
F10 -0.00003 0.00013 0.00036
F11 -0.00050 -0.00050 0.00106
F12 -0.00033 -0.00127 -0.00231
F13 -0.00107 -0.00068 -0.00105
F14 0.00000 -0.00629 0.00428
F15 0.00051 0.00058 -0.00230
F16 -0.00063 -0.00091 0.00120
F17 -0.00055 0.00030 0.00020
F18 -0.01250 0.01795 0.00061
F19 -0.00082 -0.00020 -0.00007
F20 -0.00054 -0.00053 0.00046
F21 -0.00185 0.00001 -0.00160
F22 -0.03277 -0.03348 -0.00591
F23 -0.01889 0.03362 -0.00887
F24 0.00162 0.00162 -0.00012
F25 -0.00497 0.00174 -0.00188
F26 0.00077 -0.00122 -0.00229
F27 0.00104 -0.00158 0.00319
F28 0.00017 0.00044 -0.00013
F29 -0.03985 0.00325 0.02620
F30 0.00014 -0.00244 0.00113
Si1 -0.18167 0.01235 -0.02677
Si2 -0.00015 0.00528 0.00293
Si3 0.00061 0.00408 -0.00030
Se1 -0.00062 -0.00105 -0.00109
Se2 0.00310 0.00128 -0.00124
Se3 0.00209 0.00725 -0.00505
Y1 0.00997 -0.00519 0.00556
Y2 -0.00371 0.00124 -0.00767

F8 moved by 0.00251 0.01479 0.00001; energy -50371.335227
F1 -0.00140 -0.00017 0.00167
F2 -0.00093 0.00083 0.00002
F3 -0.00028 -0.00049 0.00083
F4 0.00560 -0.01266 0.01089
F5 0.00145 -0.00152 0.00329
F6 0.00191 -0.00332 -0.00016
F7 0.00126 -0.00002 -0.00013
F8 -0.02368 -0.09103 -0.01588
F9 0.00102 -0.00019 -0.00015
F10 -0.00017 0.00012 0.00010
F11 -0.00012 0.00055 -0.00087
F12 0.00247 0.00305 0.00235
F13 0.00019 0.00166 -0.00185
F14 0.00222 0.00494 -0.00623
F15 0.00199 0.00063 -0.00189
F16 0.00049 0.00040 -0.00077
F17 -0.00012 0.00033 0.00036
F18 -0.01032 0.01096 0.00191
F19 -0.00071 -0.00031 -0.00014
F20 -0.00020 -0.00098 -0.00089
F21 0.00048 0.00126 -0.00086
F22 0.03796 0.02478 0.00490
F23 -0.03065 0.03228 -0.01003
F24 0.00003 0.00109 0.00002
F25 0.00004 -0.00059 0.00012
F26 -0.00106 0.00190 -0.00106
F27 -0.00055 -0.00108 0.00207
F28 0.00014 0.00083 -0.00069
F29 -0.00042 -0.00898 0.00083
F30 -0.00005 -0.00063 0.00141
Si1 0.02091 0.04312 0.00371
Si2 -0.00020 -0.00538 0.00406
Si3 -0.00584 -0.00120 -0.00352
Se1 -0.00023 -0.00142 0.00115
Se2 0.00140 0.00149 -0.00225
Se3 -0.00187 0.00193 0.00386
Y1 0.00121 -0.01695 0.00002
Y2 -0.00197 0.01479 0.00383

F8 moved by -0.00251 -0.01479 -0.00001; energy -50371.335228
F1 0.00022 0.00103 -0.00045
F2 -0.00053 -0.00148 0.00040
F3 0.00000 -0.00103 0.00027
F4 -0.00461 0.01193 -0.00900
F5 0.00143 -0.00348 0.00224
F6 -0.00158 0.00343 0.00075
F7 0.00120 0.00013 -0.00013
F8 0.02529 0.09054 0.01486
F9 0.00090 0.00008 -0.00003
F10 -0.00016 -0.00009 -0.00032
F11 -0.00051 -0.00087 0.00089
F12 -0.00098 -0.00160 -0.00311
F13 -0.00022 -0.00143 -0.00040
F14 -0.00176 -0.00306 0.00540
F15 0.00097 -0.00011 -0.00282
F16 0.00018 -0.00006 -0.00004
F17 -0.00028 0.00024 -0.00006
F18 0.01183 -0.01153 -0.00344
F19 -0.00075 -0.00001 -0.00095
F20 -0.00034 -0.00001 -0.00004
F21 0.00016 -0.00160 -0.00078
F22 -0.03906 -0.02711 -0.00436
F23 0.02996 -0.03162 0.01177
F24 -0.00027 -0.00217 -0.00076
F25 -0.00028 -0.00139 -0.00195
F26 -0.00043 -0.00233 -0.00113
F27 -0.00026 0.00003 0.00093
F28 0.00012 0.00090 -0.00087
F29 0.00196 0.00798 -0.00045
F30 0.00030 -0.00339 0.00113
Si1 -0.02303 -0.04235 -0.00643
Si2 0.00113 0.00836 0.00140
Si3 -0.00151 0.00704 0.00050
Se1 -0.00033 -0.00257 0.00155
Se2 0.00075 0.00228 0.00104
Se3 -0.00022 0.00068 -0.00172
Y1 0.00107 0.01518 0.00281
Y2 -0.00036 -0.01054 -0.00667

F8 moved by 0.00087 0.00356 0.01454; energy -50371.334746
F1 -0.00311 0.00010 0.00446
F2 -0.00035 -0.00024 -0.00058
F3 -0.00094 0.00068 0.00266
F4 0.04300 0.00061 0.05405
F5 0.00246 -0.00121 0.00097
F6 -0.00069 -0.00173 -0.00571
F7 0.00109 -0.00018 0.00064
F8 -0.06410 -0.02713 -0.15138
F9 0.00131 -0.00096 0.00036
F10 0.00034 0.00080 0.00210
F11 -0.00044 0.00016 0.00126
F12 0.00364 0.00504 0.00280
F13 -0.00067 -0.00069 -0.00430
F14 -0.00138 -0.00541 0.00162
F15 0.00225 0.00104 -0.00136
F16 -0.00034 -0.00131 0.00152
F17 0.00041 0.00081 0.00123
F18 -0.00353 0.00509 -0.00593
F19 -0.00069 -0.00091 0.00147
F20 -0.00022 -0.00056 0.00061
F21 -0.00075 -0.00014 -0.00207
F22 0.00975 0.00430 -0.00820
F23 -0.00111 0.00062 -0.00923
F24 0.00050 0.00301 -0.00052
F25 -0.00275 0.00263 -0.00226
F26 -0.00025 -0.00007 -0.00386
F27 -0.00112 -0.00282 0.00568
F28 0.00012 -0.00079 0.00192
F29 -0.03360 0.00036 0.01231
F30 0.00050 -0.00122 0.00140
Si1 0.05569 0.00811 0.07001
Si2 0.00063 0.00201 0.00590
Si3 -0.00737 -0.00274 -0.00190
Se1 0.00003 0.00110 -0.00718
Se2 0.00209 -0.00154 -0.00899
Se3 0.00053 0.00883 -0.00311
Y1 0.00180 -0.00548 0.00927
Y2 -0.00272 0.00983 0.03435

F8 moved by -0.00087 -0.00356 -0.01454; energy -50371.334739
F1 0.00198 0.00079 -0.00330
F2 -0.00112 -0.00041 0.00104
F3 0.00068 -0.00222 -0.00158
F4 -0.04406 -0.00146 -0.05463
F5 0.00044 -0.00378 0.00452
F6 0.00105 0.00186 0.00637
F7 0.00136 0.00029 -0.00090
F8 0.06652 0.02730 0.15396
F9 0.00061 0.00084 -0.00055
F10 -0.00067 -0.00077 -0.00233
F11 -0.00019 -0.00049 -0.00120
F12 -0.00211 -0.00350 -0.00353
F13 0.00064 0.00089 0.00199
F14 0.00182 0.00731 -0.00230
F15 0.00071 -0.00051 -0.00337
F16 0.00101 0.00165 -0.00234
F17 -0.00083 -0.00025 -0.00095
F18 0.00470 -0.00539 0.00456
F19 -0.00076 0.00059 -0.00258
F20 -0.00032 -0.00044 -0.00157
F21 0.00141 -0.00022 0.00048
F22 -0.00939 -0.00569 0.00903
F23 0.00158 -0.00098 0.01138
F24 -0.00076 -0.00416 -0.00020
F25 0.00260 -0.00474 0.00052
F26 -0.00126 -0.00036 0.00172
F27 0.00032 0.00179 -0.00272
F28 0.00015 0.00253 -0.00350
F29 0.03441 -0.00133 -0.01181
F30 -0.00024 -0.00280 0.00113
Si1 -0.05968 -0.00730 -0.07234
Si2 0.00031 0.00103 -0.00057
Si3 0.00000 0.00856 -0.00103
Se1 -0.00060 -0.00515 0.00991
Se2 0.00006 0.00538 0.00786
Se3 -0.00261 -0.00614 0.00534
Y1 0.00040 0.00378 -0.00655
Y2 0.00181 -0.00649 -0.03991

F9 moved by 0.01500 0.00000 -0.00001; energy -50371.332740
F1 -0.00129 0.00077 0.00140
F2 -0.00057 -0.00033 0.00042
F3 -0.00023 -0.00002 0.00167
F4 0.00048 -0.00039 0.00119
F5 0.00071 -0.00298 0.00272
F6 -0.00107 -0.00017 0.00053
F7 0.00258 -0.00028 -0.00008
F8 0.00254 -0.00036 -0.00007
F9 -0.43225 0.09011 -0.05851
F10 0.00044 0.00023 0.00026
F11 -0.00025 -0.00005 0.00043
F12 0.00099 -0.00126 -0.00047
F13 -0.00514 -0.00956 -0.01183
F14 0.00027 0.00049 -0.00006
F15 0.00064 -0.00023 -0.00287
F16 -0.00712 -0.01168 0.01214
F17 -0.00038 0.00034 0.00050
F18 0.00030 0.00135 0.00367
F19 -0.00070 -0.00053 0.00031
F20 0.01115 0.01273 0.01732
F21 0.00029 -0.00005 -0.00055
F22 -0.00078 -0.00003 -0.00087
F23 0.00013 -0.00022 0.00037
F24 0.00017 -0.00025 0.00002
F25 -0.00088 -0.00082 0.00003
F26 -0.00044 -0.00023 -0.00123
F27 -0.00002 -0.00049 0.00187
F28 0.00124 0.00216 -0.00236
F29 0.00207 0.00319 -0.00552
F30 0.00644 -0.00303 0.00074
Si1 -0.00119 0.00118 0.00084
Si2 -0.00003 0.00148 0.00181
Si3 -0.00316 0.00518 -0.00092
Se1 -0.00280 -0.00312 0.00172
Se2 0.00196 0.00111 -0.00368
Se3 0.42262 -0.08363 0.04116
Y1 0.00487 -0.00366 0.00330
Y2 -0.00161 0.00304 -0.00538

F9 moved by -0.01500 0.00000 0.00001; energy -50371.332882
F1 0.00009 0.00010 -0.00016
F2 -0.00089 -0.00032 0.00002
F3 -0.00005 -0.00150 -0.00056
F4 0.00019 -0.00053 0.00025
F5 0.00219 -0.00203 0.00277
F6 0.00134 0.00027 0.00009
F7 -0.00012 0.00039 -0.00017
F8 -0.00086 0.00009 -0.00069
F9 0.39994 -0.08092 0.05274
F10 -0.00077 -0.00020 -0.00048
F11 -0.00038 -0.00028 -0.00037
F12 0.00046 0.00265 -0.00038
F13 0.00497 0.00975 0.00950
F14 0.00015 0.00131 -0.00060
F15 0.00233 0.00072 -0.00184
F16 0.00753 0.01180 -0.01271
F17 -0.00004 0.00022 -0.00021
F18 0.00092 -0.00165 -0.00510
F19 -0.00076 0.00021 -0.00140
F20 -0.01116 -0.01336 -0.01764
F21 0.00036 -0.00029 -0.00106
F22 0.00083 -0.00164 0.00159
F23 -0.00003 0.00035 0.00165
F24 -0.00041 -0.00085 -0.00074
F25 0.00065 -0.00120 -0.00181
F26 -0.00106 -0.00019 -0.00094
F27 -0.00079 -0.00057 0.00114
F28 -0.00098 -0.00045 0.00083
F29 -0.00086 -0.00413 0.00604
F30 -0.00619 -0.00119 0.00178
Si1 -0.00179 -0.00059 -0.00396
Si2 0.00096 0.00153 0.00357
Si3 -0.00426 0.00082 -0.00202
Se1 0.00222 -0.00085 0.00093
Se2 0.00022 0.00267 0.00245
Se3 -0.39059 0.07694 -0.03412
Y1 -0.00259 0.00182 -0.00058
Y2 -0.00080 0.00109 0.00225

F9 moved by 0.00251 0.01479 0.00001; energy -50371.335420
F1 -0.00074 0.00058 0.00061
F2 -0.00086 -0.00025 0.00047
F3 -0.00029 -0.00028 0.00114
F4 0.00039 -0.00053 0.00047
F5 0.00177 -0.00180 0.00268
F6 -0.00023 -0.00005 -0.00043
F7 0.00110 0.00008 -0.00035
F8 0.00159 -0.00039 -0.00123
F9 0.01609 -0.07174 -0.00977
F10 -0.00040 0.00006 -0.00038
F11 -0.00035 -0.00021 0.00006
F12 0.00054 0.00189 -0.00056
F13 -0.01859 0.01420 0.01041
F14 0.00021 0.00123 -0.00037
F15 0.00167 0.00126 -0.00247
F16 -0.02079 0.00509 -0.00650
F17 -0.00009 0.00044 0.00030
F18 0.00119 -0.00101 0.00016
F19 -0.00075 0.00017 -0.00078
F20 0.02426 -0.00392 0.00942
F21 0.00055 -0.00002 -0.00060
F22 -0.00026 -0.00268 0.00015
F23 0.00026 0.00198 0.00031
F24 -0.00015 -0.00078 -0.00025
F25 -0.00005 -0.00153 -0.00046
F26 -0.00105 -0.00009 -0.00050
F27 -0.00033 -0.00033 0.00132
F28 0.00033 0.00083 -0.00112
F29 0.00863 0.00240 -0.00670
F30 0.00204 -0.00048 0.00135
Si1 -0.00250 0.00117 0.00409
Si2 0.00054 0.00128 0.00207
Si3 -0.00417 -0.00174 -0.00125
Se1 0.00008 -0.00215 0.00221
Se2 0.00131 0.00084 -0.00119
Se3 -0.00987 0.05438 0.00228
Y1 0.00010 -0.00062 -0.00359
Y2 -0.00119 0.00272 -0.00098

F9 moved by -0.00251 -0.01479 -0.00001; energy -50371.335418
F1 -0.00044 0.00028 0.00060
F2 -0.00059 -0.00040 -0.00005
F3 0.00002 -0.00126 -0.00006
F4 0.00029 -0.00039 0.00095
F5 0.00111 -0.00319 0.00285
F6 0.00048 0.00016 0.00102
F7 0.00135 0.00004 0.00009
F8 0.00011 0.00011 0.00045
F9 -0.01282 0.07130 0.00991
F10 0.00007 -0.00003 0.00014
F11 -0.00029 -0.00012 -0.00003
F12 0.00090 -0.00045 -0.00028
F13 0.01915 -0.01456 -0.01312
F14 0.00021 0.00058 -0.00031
F15 0.00128 -0.00073 -0.00224
F16 0.02189 -0.00482 0.00594
F17 -0.00032 0.00012 -0.00002
F18 -0.00001 0.00070 -0.00162
F19 -0.00071 -0.00048 -0.00033
F20 -0.02442 0.00275 -0.01004
F21 0.00008 -0.00032 -0.00103
F22 0.00035 0.00100 0.00053
F23 -0.00016 -0.00183 0.00170
F24 -0.00009 -0.00033 -0.00049
F25 -0.00017 -0.00049 -0.00136
F26 -0.00044 -0.00033 -0.00168
F27 -0.00048 -0.00071 0.00165
F28 -0.00007 0.00090 -0.00044
F29 -0.00716 -0.00324 0.00707
F30 -0.00190 -0.00356 0.00120
Si1 -0.00057 -0.00062 -0.00707
Si2 0.00039 0.00174 0.00337
Si3 -0.00312 0.00753 -0.00176
Se1 -0.00064 -0.00186 0.00052
Se2 0.00085 0.00296 0.00005
Se3 0.00490 -0.05070 -0.00043
Y1 0.00217 -0.00116 0.00639
Y2 -0.00120 0.00140 -0.00206

F9 moved by 0.00087 0.00356 0.01454; energy -50371.335395
F1 -0.00118 0.00069 0.00164
F2 -0.00094 -0.00023 0.00103
F3 -0.00040 0.00007 0.00172
F4 0.00015 -0.00042 0.00160
F5 0.00177 -0.00217 0.00219
F6 0.00032 -0.00004 0.00078
F7 0.00143 -0.00014 0.00025
F8 0.00056 -0.00018 -0.00010
F9 -0.05621 -0.01634 -0.06601
F10 0.00007 -0.00013 0.00011
F11 -0.00037 0.00018 0.00125
F12 0.00066 0.00105 -0.00102
F13 -0.01427 0.01280 0.00256
F14 0.00020 0.00086 0.00020
F15 0.00107 0.00069 -0.00342
F16 0.01859 -0.00978 -0.00005
F17 -0.00010 0.00046 0.00063
F18 0.00172 0.00028 0.00320
F19 -0.00068 -0.00038 0.00016
F20 0.03954 0.00216 0.00782
F21 0.00080 0.00002 -0.00010
F22 -0.00041 -0.00134 0.00048
F23 0.00006 0.00034 0.00143
F24 0.00000 -0.00050 0.00031
F25 -0.00047 -0.00154 0.00070
F26 -0.00107 -0.00002 -0.00019
F27 -0.00052 -0.00116 0.00259
F28 -0.00014 -0.00015 0.00042
F29 -0.00252 -0.00248 0.00050
F30 -0.00003 -0.00055 0.00055
Si1 -0.00073 0.00093 -0.00367
Si2 0.00050 0.00120 -0.00022
Si3 -0.00349 0.00111 0.00174
Se1 -0.00060 -0.00049 -0.00127
Se2 0.00192 0.00087 -0.00414
Se3 0.01515 0.01328 0.05479
Y1 0.00103 -0.00192 -0.00361
Y2 -0.00141 0.00296 -0.00484

F9 moved by -0.00087 -0.00356 -0.01454; energy -50371.335394
F1 -0.00001 0.00017 -0.00043
F2 -0.00052 -0.00042 -0.00061
F3 0.00013 -0.00160 -0.00063
F4 0.00053 -0.00049 -0.00018
F5 0.00111 -0.00282 0.00333
F6 -0.00006 0.00015 -0.00019
F7 0.00102 0.00026 -0.00051
F8 0.00114 -0.00010 -0.00066
F9 0.05906 0.01610 0.06629
F10 -0.00040 0.00016 -0.00035
F11 -0.00026 -0.00052 -0.00121
F12 0.00079 0.00037 0.00018
F13 0.01457 -0.01304 -0.00481
F14 0.00022 0.00095 -0.00088
F15 0.00188 -0.00016 -0.00129
F16 -0.01767 0.00989 -0.00079
F17 -0.00031 0.00011 -0.00035
F18 -0.00060 -0.00062 -0.00480
F19 -0.00077 0.00007 -0.00127
F20 -0.03893 -0.00280 -0.00835
F21 -0.00016 -0.00037 -0.00153
F22 0.00053 -0.00034 0.00019
F23 0.00004 -0.00020 0.00059
F24 -0.00025 -0.00061 -0.00105
F25 0.00025 -0.00048 -0.00251
F26 -0.00042 -0.00041 -0.00198
F27 -0.00029 0.00012 0.00038
F28 0.00039 0.00187 -0.00198
F29 0.00375 0.00153 0.00012
F30 0.00025 -0.00345 0.00200
Si1 -0.00236 -0.00042 0.00063
Si2 0.00044 0.00182 0.00565
Si3 -0.00382 0.00470 -0.00475
Se1 0.00004 -0.00352 0.00400
Se2 0.00024 0.00292 0.00300
Se3 -0.01981 -0.01014 -0.05342
Y1 0.00123 0.00017 0.00639
Y2 -0.00097 0.00115 0.00180

F10 moved by 0.01500 0.00000 -0.00001; energy -50371.335344
F1 0.00159 -0.00216 0.00014
F2 -0.00219 0.00000 0.00107
F3 0.00035 -0.00047 -0.00071
F4 0.00022 -0.00048 0.00104
F5 0.00094 -0.00257 0.00354
F6 0.00041 0.00000 0.00074
F7 -0.01246 -0.01503 -0.01956
F8 0.00072 -0.00012 0.00014
F9 0.00156 -0.00040 0.00020
F10 -0.07764 -0.07587 -0.06122
F11 -0.00062 0.00911 0.01117
F12 0.00018 0.00089 0.00098
F13 0.00020 0.00033 0.00002
F14 -0.00010 -0.00031 0.00093
F15 0.00345 -0.00097 -0.00622
F16 0.00142 -0.00238 0.00175
F17 0.00069 0.00061 -0.00011
F18 0.00070 -0.00010 -0.00022
F19 0.00604 0.00248 -0.00580
F20 -0.00041 -0.00077 -0.00059
F21 0.00160 0.00008 0.00094
F22 0.00005 -0.00074 0.00082
F23 0.00002 -0.00015 0.00148
F24 -0.00018 0.00173 0.00096
F25 0.00028 -0.00083 -0.00111
F26 -0.00109 -0.00004 -0.00008
F27 -0.00809 -0.00694 -0.00605
F28 -0.00119 0.01192 -0.00401
F29 0.00051 -0.00068 0.00115
F30 -0.00063 -0.00248 0.00172
Si1 -0.00149 0.00042 -0.00340
Si2 0.00331 0.00006 -0.00713
Si3 0.00056 0.00341 -0.00590
Se1 0.08473 0.07766 0.09191
Se2 -0.00180 -0.00007 0.00663
Se3 -0.00115 0.00374 -0.00140
Y1 0.00095 -0.00144 -0.00113
Y2 -0.00141 0.00254 -0.00264

F10 moved by -0.01500 0.00000 0.00001; energy -50371.335340
F1 -0.00284 0.00309 0.00106
F2 0.00074 -0.00066 -0.00065
F3 -0.00064 -0.00106 0.00182
F4 0.00046 -0.00043 0.00037
F5 0.00195 -0.00242 0.00197
F6 -0.00017 0.00010 -0.00016
F7 0.01467 0.01540 0.01938
F8 0.00099 -0.00016 -0.00091
F9 0.00035 0.00029 -0.00038
F10 0.07914 0.07474 0.06010
F11 0.00002 -0.00943 -0.01117
F12 0.00129 0.00052 -0.00185
F13 -0.00023 -0.00012 -0.00231
F14 0.00052 0.00212 -0.00161
F15 -0.00042 0.00145 0.00138
F16 -0.00080 0.00278 -0.00261
F17 -0.00111 -0.00007 0.00042
F18 0.00048 -0.00020 -0.00123
F19 -0.00786 -0.00289 0.00490
F20 -0.00012 -0.00022 -0.00035
F21 -0.00097 -0.00043 -0.00258
F22 0.00004 -0.00093 -0.00015
F23 0.00008 0.00029 0.00053
F24 -0.00006 -0.00284 -0.00170
F25 -0.00051 -0.00119 -0.00069
F26 -0.00039 -0.00039 -0.00210
F27 0.00731 0.00584 0.00888
F28 0.00133 -0.01009 0.00250
F29 0.00069 -0.00030 -0.00060
F30 0.00089 -0.00154 0.00083
Si1 -0.00158 0.00011 0.00041
Si2 -0.00240 0.00295 0.01263
Si3 -0.00791 0.00240 0.00290
Se1 -0.08639 -0.08074 -0.08818
Se2 0.00400 0.00389 -0.00796
Se3 -0.00093 -0.00110 0.00358
Y1 0.00133 -0.00034 0.00395
Y2 -0.00096 0.00157 -0.00039

F10 moved by 0.00251 0.01479 0.00001; energy -50371.334199
F1 0.00284 -0.00386 0.00148
F2 -0.00185 0.00052 0.00220
F3 0.00080 0.00005 -0.00144
F4 0.00026 -0.00050 0.00128
F5 0.00072 -0.00304 0.00503
F6 0.00053 0.00007 0.00105
F7 -0.00776 0.00954 0.01120
F8 0.00072 -0.00001 0.00048
F9 0.00128 -0.00011 -0.00020
F10 -0.09025 -0.22045 -0.15600
F11 -0.00048 0.00723 0.01079
F12 0.00045 0.00124 0.00288
F13 0.00000 -0.00043 -0.00022
F14 0.00001 -0.00064 0.00122
F15 -0.00084 -0.00052 0.00115
F16 -0.00024 0.00006 -0.00096
F17 -0.00126 0.00040 -0.00143
F18 0.00068 -0.00019 0.00001
F19 0.00212 0.00077 -0.00464
F20 -0.00046 -0.00031 -0.00091
F21 0.00171 0.00017 0.00134
F22 0.00006 -0.00063 0.00096
F23 -0.00001 -0.00019 0.00179
F24 -0.00002 0.00195 0.00104
F25 0.00023 -0.00084 -0.00114
F26 -0.00100 -0.00001 0.00056
F27 -0.00547 -0.01221 -0.00872
F28 0.01827 0.03633 0.00520
F29 0.00045 -0.00019 0.00137
F30 0.00029 -0.00430 0.00157
Si1 -0.00154 0.00018 -0.00455
Si2 0.00226 -0.00042 -0.00902
Si3 -0.00032 0.00635 -0.01449
Se1 0.07997 0.17800 0.14547
Se2 -0.00090 0.00224 0.00956
Se3 -0.00123 0.00238 0.00203
Y1 0.00132 -0.00140 -0.00261
Y2 -0.00130 0.00279 -0.00332

F10 moved by -0.00251 -0.01479 -0.00001; energy -50371.334251
F1 -0.00407 0.00478 -0.00026
F2 0.00041 -0.00117 -0.00177
F3 -0.00112 -0.00158 0.00260
F4 0.00043 -0.00041 0.00013
F5 0.00216 -0.00194 0.00048
F6 -0.00028 0.00004 -0.00046
F7 0.01008 -0.00918 -0.01103
F8 0.00099 -0.00027 -0.00125
F9 0.00065 -0.00001 0.00002
F10 0.08489 0.21068 0.14425
F11 -0.00013 -0.00760 -0.01082
F12 0.00102 0.00017 -0.00379
F13 -0.00004 0.00064 -0.00206
F14 0.00041 0.00246 -0.00190
F15 0.00378 0.00109 -0.00583
F16 0.00091 0.00023 0.00018
F17 0.00087 0.00018 0.00174
F18 0.00050 -0.00011 -0.00146
F19 -0.00360 -0.00104 0.00354
F20 -0.00007 -0.00071 -0.00005
F21 -0.00108 -0.00052 -0.00298
F22 0.00003 -0.00104 -0.00030
F23 0.00012 0.00033 0.00022
F24 -0.00022 -0.00308 -0.00178
F25 -0.00046 -0.00118 -0.00066
F26 -0.00049 -0.00042 -0.00274
F27 0.00462 0.01121 0.01155
F28 -0.01698 -0.03249 -0.00641
F29 0.00076 -0.00079 -0.00082
F30 -0.00004 0.00029 0.00100
Si1 -0.00154 0.00035 0.00154
Si2 -0.00136 0.00344 0.01452
Si3 -0.00704 -0.00066 0.01151
Se1 -0.07628 -0.17448 -0.13185
Se2 0.00312 0.00144 -0.01085
Se3 -0.00086 0.00039 0.00011
Y1 0.00096 -0.00038 0.00541
Y2 -0.00106 0.00132 0.00027

F10 moved by 0.00087 0.00356 0.01454; energy -50371.333626
F1 0.00431 -0.00505 0.00148
F2 -0.00265 0.00074 0.00322
F3 0.00096 -0.00116 -0.00280
F4 -0.00073 -0.00029 0.00391
F5 -0.00008 -0.00290 0.00737
F6 0.00128 0.00031 0.00237
F7 -0.01087 0.01294 0.00448
F8 0.00036 0.00018 0.00201
F9 0.00140 -0.00039 0.00018
F10 -0.08547 -0.19877 -0.26632
F11 -0.00050 0.01234 0.01632
F12 0.00063 0.00223 0.00457
F13 0.00024 -0.00002 0.00198
F14 0.00010 -0.00008 0.00249
F15 -0.00453 0.00150 0.00553
F16 0.00099 -0.00233 0.00119
F17 -0.00107 -0.00007 -0.00177
F18 0.00097 -0.00119 0.00182
F19 -0.00118 0.00089 -0.00527
F20 -0.00058 -0.00069 -0.00106
F21 0.00276 0.00031 0.00277
F22 -0.00001 -0.00090 0.00226
F23 -0.00013 0.00000 0.00282
F24 -0.00020 0.00197 0.00227
F25 0.00049 -0.00154 0.00001
F26 -0.00137 0.00017 0.00230
F27 -0.00024 -0.00664 0.02838
F28 -0.00225 0.00149 -0.02245
F29 0.00010 -0.00043 0.00340
F30 -0.00086 -0.00555 0.00793
Si1 -0.00108 -0.00009 -0.01027
Si2 0.00334 -0.00116 -0.01559
Si3 0.00125 0.00265 -0.02345
Se1 0.09861 0.17810 0.24561
Se2 0.00021 0.00467 0.01273
Se3 -0.00139 0.00511 -0.00165
Y1 0.00117 -0.00103 -0.00777
Y2 -0.00401 0.00465 -0.01097

F10 moved by -0.00087 -0.00356 -0.01454; energy -50371.333727
F1 -0.00549 0.00591 -0.00033
F2 0.00119 -0.00139 -0.00280
F3 -0.00123 -0.00036 0.00388
F4 0.00140 -0.00062 -0.00249
F5 0.00298 -0.00210 -0.00189
F6 -0.00103 -0.00020 -0.00179
F7 0.01310 -0.01242 -0.00456
F8 0.00135 -0.00046 -0.00278
F9 0.00052 0.00027 -0.00035
F10 0.07761 0.18277 0.25024
F11 -0.00008 -0.01253 -0.01621
F12 0.00082 -0.00090 -0.00557
F13 -0.00027 0.00025 -0.00425
F14 0.00032 0.00189 -0.00316
F15 0.00772 -0.00102 -0.01036
F16 -0.00034 0.00266 -0.00197
F17 0.00064 0.00065 0.00202
F18 0.00020 0.00089 -0.00328
F19 -0.00022 -0.00117 0.00408
F20 0.00005 -0.00029 0.00015
F21 -0.00212 -0.00066 -0.00441
F22 0.00010 -0.00077 -0.00160
F23 0.00023 0.00014 -0.00081
F24 -0.00005 -0.00308 -0.00302
F25 -0.00070 -0.00046 -0.00186
F26 -0.00012 -0.00060 -0.00449
F27 -0.00053 0.00549 -0.02401
F28 0.00236 -0.00007 0.02059
F29 0.00110 -0.00056 -0.00285
F30 0.00116 0.00165 -0.00560
Si1 -0.00199 0.00063 0.00728
Si2 -0.00242 0.00415 0.02107
Si3 -0.00872 0.00322 0.02075
Se1 -0.09149 -0.16626 -0.22818
Se2 0.00194 -0.00095 -0.01371
Se3 -0.00067 -0.00245 0.00372
Y1 0.00111 -0.00077 0.01062
Y2 0.00156 -0.00051 0.00794

F11 moved by 0.01500 0.00000 -0.00001; energy -50371.335167
F1 -0.00026 -0.00132 0.00031
F2 0.03796 -0.01071 -0.03318
F3 0.00117 -0.00288 0.00074
F4 0.00058 -0.00028 0.00074
F5 0.00128 -0.00255 0.00324
F6 0.00001 -0.00003 0.00030
F7 0.00460 0.00698 0.00603
F8 0.00104 0.00004 -0.00057
F9 0.00102 -0.00010 -0.00015
F10 -0.00049 -0.00012 -0.00029
F11 -0.10125 -0.00120 0.05592
F12 0.00062 0.00069 -0.00043
F13 -0.00013 -0.00005 -0.00156
F14 -0.00497 0.01051 -0.01251
F15 0.00144 0.00028 -0.00231
F16 0.00041 0.00012 -0.00044
F17 0.00105 0.00076 0.00050
F18 0.00084 0.00024 -0.00055
F19 -0.00035 -0.00008 -0.00062
F20 -0.00019 -0.00066 -0.00069
F21 0.01511 0.00361 0.03346
F22 0.00017 -0.00081 0.00024
F23 0.00070 0.00027 0.00077
F24 -0.00788 -0.00219 -0.00166
F25 0.00120 -0.00179 -0.00049
F26 -0.00290 -0.00063 -0.00304
F27 -0.00097 -0.00071 0.00191
F28 -0.00048 -0.00082 -0.00058
F29 0.00071 -0.00046 0.00007
F30 0.00005 -0.00199 0.00128
Si1 -0.00232 0.00021 -0.00127
Si2 0.05540 -0.00417 -0.04825
Si3 -0.00327 0.00288 -0.00166
Se1 0.01010 0.00262 0.00203
Se2 -0.00248 0.00376 -0.00034
Se3 -0.00119 0.00172 0.00166
Y1 -0.00641 -0.00091 0.00389
Y2 0.00007 -0.00024 -0.00249

F11 moved by -0.01500 0.00000 0.00001; energy -50371.335176
F1 -0.00094 0.00215 0.00093
F2 -0.04070 0.01042 0.03475
F3 -0.00145 0.00138 0.00034
F4 0.00012 -0.00063 0.00068
F5 0.00160 -0.00245 0.00227
F6 0.00023 0.00014 0.00028
F7 -0.00240 -0.00710 -0.00654
F8 0.00068 -0.00031 -0.00020
F9 0.00089 -0.00002 -0.00004
F10 0.00018 0.00014 0.00006
F11 0.10072 0.00064 -0.05698
F12 0.00083 0.00072 -0.00042
F13 0.00010 0.00026 -0.00072
F14 0.00560 -0.00851 0.01164
F15 0.00151 0.00025 -0.00241
F16 0.00026 0.00021 -0.00038
F17 -0.00144 -0.00018 -0.00020
F18 0.00032 -0.00053 -0.00091
F19 -0.00110 -0.00024 -0.00048
F20 -0.00034 -0.00035 -0.00026
F21 -0.01449 -0.00393 -0.03459
F22 -0.00007 -0.00085 0.00042
F23 -0.00059 -0.00015 0.00124
F24 0.00766 0.00072 0.00068
F25 -0.00145 -0.00022 -0.00129
F26 0.00145 0.00019 0.00083
F27 0.00017 -0.00035 0.00110
F28 0.00074 0.00251 -0.00099
F29 0.00049 -0.00052 0.00047
F30 0.00021 -0.00205 0.00126
Si1 -0.00077 0.00032 -0.00174
Si2 -0.05344 0.00726 0.05381
Si3 -0.00403 0.00298 -0.00130
Se1 -0.01056 -0.00636 0.00077
Se2 0.00460 0.00003 -0.00087
Se3 -0.00089 0.00095 0.00052
Y1 0.00871 -0.00088 -0.00113
Y2 -0.00238 0.00434 -0.00061

F11 moved by 0.00251 0.01479 0.00001; energy -50371.335131
F1 -0.00291 0.00377 -0.00075
F2 -0.00639 -0.00765 0.00316
F3 -0.00264 0.00271 0.00041
F4 0.00033 0.00101 0.00044
F5 0.00095 -0.00277 0.00448
F6 -0.00002 0.00044 0.00044
F7 0.00650 0.00152 0.00267
F8 0.00121 0.00055 -0.00026
F9 0.00108 -0.00013 0.00026
F10 0.00880 0.00576 0.01037
F11 -0.01791 -0.10471 -0.02749
F12 0.00061 0.00080 0.00047
F13 0.00031 0.00081 0.00105
F14 0.00798 0.01866 -0.03453
F15 0.00133 0.00039 -0.00116
F16 0.00016 -0.00074 0.00096
F17 0.00064 0.00173 0.00028
F18 0.00124 0.00084 0.00044
F19 -0.00130 0.00278 -0.00338
F20 -0.00031 -0.00042 0.00001
F21 0.00771 -0.00672 0.01312
F22 0.00007 0.00043 0.00121
F23 0.00043 -0.00118 0.00160
F24 -0.00361 0.04660 0.03503
F25 0.00088 0.00084 -0.00178
F26 -0.00208 -0.00251 0.00161
F27 0.00405 0.00647 -0.00762
F28 0.00038 -0.00605 0.00166
F29 0.00044 -0.00058 0.00140
F30 0.00001 -0.00201 0.00239
Si1 -0.00176 -0.00073 -0.00306
Si2 0.01054 0.04559 0.00151
Si3 -0.00278 0.00278 -0.00659
Se1 -0.01101 0.01336 0.00673
Se2 0.00287 -0.00851 0.00235
Se3 -0.00119 0.00193 -0.00276
Y1 -0.00039 -0.00155 -0.00449
Y2 -0.00426 -0.01353 -0.00015

F11 moved by -0.00251 -0.01479 -0.00001; energy -50371.335136
F1 0.00174 -0.00293 0.00204
F2 0.00538 0.00685 -0.00307
F3 0.00233 -0.00422 0.00068
F4 0.00034 -0.00190 0.00101
F5 0.00194 -0.00222 0.00098
F6 0.00027 -0.00032 0.00015
F7 -0.00423 -0.00138 -0.00299
F8 0.00050 -0.00082 -0.00050
F9 0.00083 0.00001 -0.00045
F10 -0.00941 -0.00592 -0.01093
F11 0.01769 0.10458 0.02782
F12 0.00084 0.00061 -0.00135
F13 -0.00036 -0.00063 -0.00340
F14 -0.00770 -0.01689 0.03459
F15 0.00161 0.00013 -0.00359
F16 0.00052 0.00109 -0.00180
F17 -0.00105 -0.00117 0.00002
F18 -0.00005 -0.00119 -0.00189
F19 -0.00015 -0.00313 0.00233
F20 -0.00022 -0.00059 -0.00098
F21 -0.00736 0.00617 -0.01519
F22 0.00002 -0.00213 -0.00055
F23 -0.00033 0.00136 0.00039
F24 0.00314 -0.04655 -0.03463
F25 -0.00110 -0.00293 0.00003
F26 0.00061 0.00205 -0.00387
F27 -0.00493 -0.00760 0.01081
F28 -0.00014 0.00797 -0.00330
F29 0.00077 -0.00038 -0.00088
F30 0.00025 -0.00202 0.00012
Si1 -0.00131 0.00121 0.00007
Si2 -0.00954 -0.04271 0.00341
Si3 -0.00454 0.00308 0.00377
Se1 0.01067 -0.01809 -0.00462
Se2 -0.00068 0.01238 -0.00368
Se3 -0.00088 0.00075 0.00503
Y1 0.00269 -0.00010 0.00748
Y2 0.00184 0.01758 -0.00303

F11 moved by 0.00087 0.00356 0.01454; energy -50371.333449
F1 0.00004 0.00126 -0.00660
F2 -0.02788 0.00381 0.01239
F3 0.00175 -0.00350 -0.00213
F4 -0.00038 -0.00052 -0.00119
F5 0.00020 -0.00285 0.00780
F6 0.00138 -0.00065 0.00113
F7 0.01069 0.00447 0.00257
F8 -0.00006 -0.00066 0.00110
F9 0.00138 -0.00010 0.00120
F10 0.01272 0.01007 0.01572
F11 0.05142 -0.06362 -0.33304
F12 0.00052 0.00084 0.00208
F13 0.00108 0.00296 0.00545
F14 -0.00993 -0.03120 0.02316
F15 0.00161 0.00044 0.00092
F16 -0.00035 -0.00182 0.00343
F17 -0.00006 0.00072 -0.00158
F18 0.00107 0.00213 0.00101
F19 -0.00126 0.00268 -0.00509
F20 -0.00052 0.00094 0.00259
F21 0.03317 0.00463 0.04692
F22 0.00015 0.00099 0.00218
F23 -0.00005 -0.00284 0.00311
F24 -0.00265 0.04665 0.02302
F25 0.00193 0.00335 -0.00628
F26 -0.00424 0.00086 0.00543
F27 0.00688 0.01162 -0.01648
F28 0.00148 0.00109 0.00566
F29 -0.00013 -0.00146 0.00450
F30 -0.00020 -0.00140 0.00422
Si1 -0.00066 0.00241 -0.00670
Si2 -0.03763 0.04051 0.21734
Si3 -0.00216 0.00195 -0.01543
Se1 -0.02790 -0.02287 0.00174
Se2 -0.00224 -0.00220 0.01619
Se3 -0.00135 0.00054 -0.01254
Y1 -0.00180 -0.00839 -0.01174
Y2 -0.00603 -0.00084 0.00797

F11 moved by -0.00087 -0.00356 -0.01454; energy -50371.333576
F1 -0.00122 -0.00037 0.00788
F2 0.02636 -0.00453 -0.01221
F3 -0.00200 0.00193 0.00323
F4 0.00105 -0.00038 0.00262
F5 0.00269 -0.00215 -0.00231
F6 -0.00114 0.00077 -0.00055
F7 -0.00855 -0.00442 -0.00282
F8 0.00178 0.00039 -0.00187
F9 0.00054 -0.00002 -0.00139
F10 -0.01334 -0.01029 -0.01633
F11 -0.04566 0.05939 0.30775
F12 0.00092 0.00056 -0.00295
F13 -0.00112 -0.00276 -0.00777
F14 0.01017 0.03266 -0.02375
F15 0.00134 0.00008 -0.00566
F16 0.00102 0.00217 -0.00425
F17 -0.00037 -0.00018 0.00187
F18 0.00011 -0.00243 -0.00248
F19 -0.00019 -0.00305 0.00404
F20 -0.00002 -0.00193 -0.00353
F21 -0.03148 -0.00496 -0.04717
F22 -0.00006 -0.00266 -0.00152
F23 0.00016 0.00299 -0.00112
F24 0.00225 -0.04673 -0.02335
F25 -0.00215 -0.00540 0.00447
F26 0.00273 -0.00130 -0.00765
F27 -0.00784 -0.01288 0.01976
F28 -0.00127 0.00044 -0.00761
F29 0.00134 0.00050 -0.00397
F30 0.00046 -0.00263 -0.00171
Si1 -0.00242 -0.00190 0.00374
Si2 0.03181 -0.03367 -0.18754
Si3 -0.00517 0.00393 0.01255
Se1 0.02791 0.01904 0.00068
Se2 0.00444 0.00615 -0.01744
Se3 -0.00071 0.00211 0.01476
Y1 0.00401 0.00662 0.01468
Y2 0.00360 0.00491 -0.01105

F12 moved by 0.01500 0.00000 -0.00001; energy -50371.333257
F1 -0.00059 0.00037 0.00067
F2 -0.00061 -0.00039 0.00016
F3 0.00015 -0.00104 0.00020
F4 0.00069 -0.00041 0.00131
F5 0.01566 0.01388 -0.01182
F6 0.00042 -0.00021 0.00026
F7 0.00120 0.00004 -0.00013
F8 0.00190 0.00142 0.00213
F9 0.00121 -0.00028 -0.00012
F10 -0.00073 -0.00019 -0.00015
F11 -0.00042 -0.00027 -0.00016
F12 -0.35994 -0.29321 0.01616
F13 0.00218 -0.00022 -0.00068
F14 0.00002 0.00062 -0.00022
F15 0.02563 0.01812 0.00846
F16 0.00074 0.00050 -0.00067
F17 -0.00004 0.00027 0.00025
F18 0.00040 0.00104 -0.00119
F19 -0.00053 -0.00042 -0.00013
F20 0.00005 -0.00039 -0.00034
F21 -0.00012 -0.00007 -0.00159
F22 0.00053 -0.00032 0.00045
F23 0.00146 -0.00083 0.00133
F24 -0.00023 -0.00041 -0.00036
F25 -0.00017 -0.00078 -0.00104
F26 -0.00133 -0.00030 -0.00071
F27 -0.00044 -0.00060 0.00155
F28 -0.00004 0.00088 -0.00051
F29 0.00263 -0.00055 0.00007
F30 -0.00757 -0.00146 0.00089
Si1 -0.00579 0.00001 -0.00302
Si2 0.00157 0.00157 0.00299
Si3 0.32681 0.26294 -0.01587
Se1 0.00035 -0.00176 0.00078
Se2 0.00036 0.00249 -0.00071
Se3 -0.00221 0.00075 0.00135
Y1 -0.00308 -0.00216 0.00275
Y2 -0.00012 0.00135 -0.00235

F12 moved by -0.01500 0.00000 0.00001; energy -50371.333321
F1 -0.00060 0.00049 0.00055
F2 -0.00084 -0.00026 0.00027
F3 -0.00043 -0.00049 0.00090
F4 -0.00001 -0.00050 0.00011
F5 -0.01263 -0.01851 0.01700
F6 -0.00018 0.00032 0.00033
F7 0.00126 0.00006 -0.00013
F8 -0.00017 -0.00171 -0.00291
F9 0.00068 0.00017 -0.00007
F10 0.00038 0.00020 -0.00010
F11 -0.00021 -0.00007 0.00020
F12 0.34423 0.27296 -0.01577
F13 -0.00223 0.00047 -0.00160
F14 0.00041 0.00119 -0.00045
F15 -0.02197 -0.01704 -0.01274
F16 -0.00007 -0.00016 -0.00014
F17 -0.00037 0.00029 0.00004
F18 0.00077 -0.00134 -0.00025
F19 -0.00092 0.00010 -0.00096
F20 -0.00060 -0.00062 -0.00060
F21 0.00076 -0.00028 -0.00004
F22 -0.00044 -0.00135 0.00021
F23 -0.00137 0.00096 0.00067
F24 -0.00002 -0.00070 -0.00038
F25 -0.00006 -0.00124 -0.00076
F26 -0.00016 -0.00013 -0.00146
F27 -0.00036 -0.00044 0.00143
F28 0.00031 0.00085 -0.00107
F29 -0.00146 -0.00046 0.00047
F30 0.00760 -0.00295 0.00162
Si1 0.00274 0.00055 0.00004
Si2 -0.00063 0.00145 0.00242
Si3 -0.31756 -0.23597 0.01160
Se1 -0.00091 -0.00224 0.00197
Se2 0.00180 0.00130 -0.00048
Se3 0.00016 0.00193 0.00080
Y1 0.00536 0.00036 0.00006
Y2 -0.00227 0.00277 -0.00073

F12 moved by 0.00251 0.01479 0.00001; energy -50371.332882
F1 -0.00049 0.00025 0.00079
F2 -0.00078 -0.00043 -0.00011
F3 0.00013 -0.00106 0.00012
F4 0.00068 -0.00034 0.00175
F5 0.01433 -0.00186 -0.00494
F6 0.00008 0.00008 0.00087
F7 0.00102 0.00008 0.00003
F8 0.00296 0.00210 0.00373
F9 -0.00091 0.00139 0.00000
F10 -0.00008 0.00047 0.00133
F11 -0.00035 -0.00008 0.00011
F12 -0.35043 -0.35737 0.01760
F13 0.00040 0.00197 -0.00069
F14 0.00011 0.00011 -0.00014
F15 0.01056 -0.00347 -0.00051
F16 0.00039 0.00163 -0.00123
F17 -0.00022 0.00019 0.00008
F18 0.00047 0.00150 -0.00152
F19 -0.00065 -0.00045 -0.00030
F20 -0.00033 0.00124 0.00100
F21 0.00014 -0.00022 -0.00140
F22 0.00060 0.00103 0.00043
F23 0.00099 -0.00193 0.00132
F24 -0.00007 -0.00004 -0.00053
F25 -0.00021 -0.00053 -0.00120
F26 -0.00098 -0.00040 -0.00217
F27 -0.00062 -0.00101 0.00208
F28 0.00010 0.00072 0.00038
F29 0.00123 0.00060 0.00084
F30 0.01503 0.03229 0.00340
Si1 -0.00487 -0.00016 -0.00511
Si2 0.00081 0.00211 0.00400
Si3 0.30897 0.33055 -0.01871
Se1 -0.00001 -0.00165 -0.00123
Se2 0.00075 0.00268 -0.00027
Se3 0.00231 -0.00841 -0.00042
Y1 -0.00066 -0.00212 0.00419
Y2 -0.00042 0.00055 -0.00354

F12 moved by -0.00251 -0.01479 -0.00001; energy -50371.332971
F1 -0.00070 0.00061 0.00043
F2 -0.00067 -0.00022 0.00055
F3 -0.00040 -0.00046 0.00098
F4 -0.00001 -0.00057 -0.00033
F5 -0.01142 -0.00333 0.01046
F6 0.00017 0.00004 -0.00028
F7 0.00144 0.00002 -0.00029
F8 -0.00129 -0.00241 -0.00459
F9 0.00286 -0.00153 -0.00018
F10 -0.00027 -0.00047 -0.00158
F11 -0.00028 -0.00025 -0.00007
F12 0.32568 0.34024 -0.01685
F13 -0.00044 -0.00181 -0.00161
F14 0.00031 0.00170 -0.00053
F15 -0.00774 0.00374 -0.00427
F16 0.00027 -0.00133 0.00045
F17 -0.00019 0.00038 0.00021
F18 0.00071 -0.00182 0.00006
F19 -0.00081 0.00014 -0.00081
F20 -0.00020 -0.00224 -0.00194
F21 0.00050 -0.00012 -0.00022
F22 -0.00052 -0.00271 0.00023
F23 -0.00089 0.00209 0.00070
F24 -0.00018 -0.00107 -0.00020
F25 -0.00001 -0.00149 -0.00060
F26 -0.00051 -0.00004 0.00001
F27 -0.00018 -0.00003 0.00090
F28 0.00016 0.00100 -0.00193
F29 -0.00005 -0.00157 -0.00029
F30 -0.01422 -0.03499 -0.00077
Si1 0.00183 0.00065 0.00213
Si2 0.00012 0.00091 0.00140
Si3 -0.29054 -0.30698 0.01419
Se1 -0.00055 -0.00230 0.00395
Se2 0.00142 0.00110 -0.00089
Se3 -0.00437 0.01119 0.00256
Y1 0.00294 0.00039 -0.00142
Y2 -0.00198 0.00357 0.00049

F12 moved by 0.00087 0.00356 0.01454; energy -50371.335456
F1 -0.00118 0.00064 0.00211
F2 -0.00072 -0.00035 0.00139
F3 -0.00040 -0.00041 0.00135
F4 0.00035 -0.00001 0.00237
F5 -0.01971 -0.01823 0.00809
F6 -0.00009 0.00072 0.00091
F7 0.00053 0.00060 0.00048
F8 0.00318 0.00275 0.00308
F9 0.00046 0.00016 -0.00064
F10 0.00123 0.00319 0.00452
F11 -0.00033 0.00075 0.00234
F12 -0.07043 -0.07274 -0.04248
F13 -0.00066 -0.00157 -0.00410
F14 0.00019 0.00087 0.00087
F15 0.02348 0.00853 -0.00537
F16 0.00075 0.00140 -0.00205
F17 -0.00007 0.00031 0.00072
F18 0.00053 -0.00052 -0.00041
F19 -0.00063 -0.00087 0.00089
F20 -0.00003 -0.00116 -0.00161
F21 0.00069 -0.00036 0.00041
F22 0.00039 -0.00020 0.00006
F23 0.00017 0.00048 0.00164
F24 -0.00012 -0.00078 0.00060
F25 -0.00051 -0.00146 0.00070
F26 -0.00060 -0.00076 0.00069
F27 -0.00062 -0.00153 0.00366
F28 0.00024 0.00093 -0.00005
F29 0.00091 0.00072 -0.00146
F30 0.00448 0.01005 -0.00853
Si1 -0.00352 -0.00231 -0.00245
Si2 0.00055 0.00203 -0.00291
Si3 0.05944 0.06872 0.04586
Se1 -0.00103 -0.00498 -0.00538
Se2 0.00193 0.00202 -0.00521
Se3 -0.00029 -0.00006 0.00692
Y1 0.00214 0.00236 -0.00061
Y2 -0.00073 0.00107 -0.00641

F12 moved by -0.00087 -0.00356 -0.01454; energy -50371.335451
F1 0.00000 0.00022 -0.00089
F2 -0.00074 -0.00030 -0.00095
F3 0.00013 -0.00112 -0.00026
F4 0.00032 -0.00090 -0.00095
F5 0.02278 0.01336 -0.00259
F6 0.00034 -0.00061 -0.00032
F7 0.00192 -0.00048 -0.00073
F8 -0.00155 -0.00313 -0.00396
F9 0.00145 -0.00028 0.00046
F10 -0.00155 -0.00311 -0.00467
F11 -0.00030 -0.00108 -0.00229
F12 0.07373 0.07645 0.04323
F13 0.00062 0.00178 0.00183
F14 0.00024 0.00094 -0.00154
F15 -0.02017 -0.00799 0.00056
F16 -0.00008 -0.00108 0.00125
F17 -0.00034 0.00026 -0.00043
F18 0.00065 0.00021 -0.00102
F19 -0.00083 0.00055 -0.00200
F20 -0.00051 0.00016 0.00066
F21 -0.00005 0.00002 -0.00202
F22 -0.00031 -0.00148 0.00062
F23 -0.00008 -0.00033 0.00038
F24 -0.00013 -0.00033 -0.00133
F25 0.00029 -0.00056 -0.00250
F26 -0.00089 0.00033 -0.00287
F27 -0.00019 0.00049 -0.00067
F28 0.00002 0.00081 -0.00154
F29 0.00028 -0.00170 0.00203
F30 -0.00428 -0.01410 0.01091
Si1 0.00048 0.00283 -0.00059
Si2 0.00037 0.00098 0.00832
Si3 -0.06904 -0.06523 -0.05014
Se1 0.00044 0.00094 0.00811
Se2 0.00023 0.00177 0.00404
Se3 -0.00178 0.00278 -0.00477
Y1 0.00017 -0.00413 0.00337
Y2 -0.00167 0.00307 0.00334

F13 moved by 0.01500 0.00000 -0.00001; energy -50371.335552
F1 -0.00107 0.00054 0.00137
F2 -0.00274 0.00026 0.00162
F3 -0.00033 -0.00007 0.00152
F4 0.00066 0.00007 0.00027
F5 0.01417 0.00694 0.00359
F6 -0.00113 0.00038 -0.00033
F7 0.00140 -0.00007 0.00011
F8 0.00190 -0.00011 -0.00113
F9 -0.00416 -0.01822 -0.01012
F10 0.00005 0.00000 0.00015
F11 -0.00043 0.00019 0.00107
F12 0.00292 0.00074 -0.00122
F13 -0.05032 -0.01967 -0.01600
F14 0.00028 0.00076 -0.00028
F15 0.00391 0.00259 -0.00516
F16 -0.00471 -0.00138 0.00092
F17 -0.00014 0.00044 0.00063
F18 0.00509 -0.00512 0.00571
F19 -0.00069 -0.00031 0.00002
F20 -0.00552 0.00849 0.01335
F21 0.00157 -0.00001 0.00008
F22 -0.00039 0.00550 -0.00553
F23 -0.00032 0.00267 0.00049
F24 0.00024 -0.00043 -0.00007
F25 -0.00015 -0.00276 0.00127
F26 0.00022 -0.00082 -0.00411
F27 -0.00044 -0.00100 0.00231
F28 0.00030 0.00021 0.00000
F29 0.00027 0.00345 -0.00450
F30 0.00803 -0.00406 0.00163
Si1 -0.00178 -0.00345 0.00254
Si2 -0.00002 0.00143 0.00256
Si3 -0.01867 0.00103 0.00632
Se1 -0.00061 -0.00104 -0.00072
Se2 0.00192 0.00114 -0.00364
Se3 0.04257 0.01723 0.00632
Y1 0.01038 -0.00014 0.00293
Y2 -0.00228 0.00456 -0.00395

F13 moved by -0.01500 0.00000 0.00001; energy -50371.335550
F1 -0.00011 0.00032 -0.00015
F2 0.00127 -0.00091 -0.00120
F3 0.00006 -0.00147 -0.00043
F4 0.00001 -0.00099 0.00117
F5 -0.01164 -0.01230 0.00177
F6 0.00139 -0.00028 0.00092
F7 0.00105 0.00019 -0.00037
F8 -0.00021 -0.00017 0.00037
F9 0.00595 0.01835 0.01006
F10 -0.00038 0.00004 -0.00036
F11 -0.00021 -0.00052 -0.00103
F12 -0.00149 0.00063 0.00039
F13 0.05072 0.01964 0.01337
F14 0.00014 0.00105 -0.00040
F15 -0.00098 -0.00215 0.00052
F16 0.00534 0.00166 -0.00186
F17 -0.00027 0.00012 -0.00035
F18 -0.00396 0.00489 -0.00730
F19 -0.00077 -0.00001 -0.00112
F20 0.00505 -0.00950 -0.01427
F21 -0.00090 -0.00033 -0.00170
F22 0.00040 -0.00717 0.00618
F23 0.00043 -0.00252 0.00152
F24 -0.00049 -0.00067 -0.00067
F25 -0.00007 0.00071 -0.00305
F26 -0.00170 0.00038 0.00187
F27 -0.00037 -0.00004 0.00067
F28 -0.00003 0.00153 -0.00157
F29 0.00094 -0.00445 0.00508
F30 -0.00762 0.00002 0.00102
Si1 -0.00130 0.00402 -0.00557
Si2 0.00096 0.00159 0.00288
Si3 0.01146 0.00502 -0.00940
Se1 0.00004 -0.00299 0.00342
Se2 0.00024 0.00266 0.00246
Se3 -0.04483 -0.01428 -0.00399
Y1 -0.00804 -0.00164 0.00027
Y2 -0.00011 -0.00045 0.00090

F13 moved by 0.00251 0.01479 0.00001; energy -50371.335188
F1 -0.00148 0.00075 0.00232
F2 -0.00238 0.00028 0.00312
F3 -0.00061 0.00089 0.00283
F4 0.00052 0.00140 0.00051
F5 0.01579 0.00518 0.00216
F6 -0.00056 0.00143 -0.00083
F7 0.00165 -0.00035 0.00060
F8 0.00181 0.00127 -0.00171
F9 -0.00960 0.01308 0.00817
F10 0.00010 -0.00055 -0.00007
F11 -0.00049 0.00065 0.00297
F12 0.00076 0.00267 -0.00272
F13 -0.02822 -0.09617 -0.02013
F14 0.00016 0.00242 0.00071
F15 0.00439 0.00297 -0.00724
F16 -0.00428 -0.01063 0.00352
F17 0.00005 0.00072 0.00133
F18 0.00196 -0.00452 -0.00191
F19 -0.00062 -0.00047 0.00071
F20 -0.00946 0.01786 0.02568
F21 0.00261 0.00035 0.00166
F22 0.00481 0.00852 -0.01290
F23 0.00086 0.00959 0.00257
F24 -0.00024 -0.00197 0.00091
F25 0.00042 -0.00634 0.00432
F26 -0.00275 -0.00039 0.00286
F27 -0.00074 -0.00174 0.00333
F28 0.00025 -0.00141 0.00173
F29 0.00116 0.00762 -0.00988
F30 0.00276 -0.00732 -0.00155
Si1 -0.00356 -0.01266 0.00690
Si2 0.00103 0.00111 -0.00556
Si3 -0.01302 0.00118 0.01232
Se1 -0.00059 0.00170 -0.00411
Se2 0.00279 -0.00004 -0.00773
Se3 0.03818 0.04588 0.00501
Y1 -0.00138 0.01355 -0.01644
Y2 -0.00212 0.00348 -0.00341

F13 moved by -0.00251 -0.01479 -0.00001; energy -50371.335200
F1 0.00028 0.00011 -0.00106
F2 0.00087 -0.00091 -0.00263
F3 0.00032 -0.00239 -0.00170
F4 0.00016 -0.00232 0.00092
F5 -0.01326 -0.01029 0.00321
F6 0.00080 -0.00135 0.00141
F7 0.00080 0.00046 -0.00085
F8 -0.00009 -0.00157 0.00093
F9 0.01115 -0.01279 -0.00803
F10 -0.00042 0.00059 -0.00014
F11 -0.00015 -0.00096 -0.00287
F12 0.00070 -0.00125 0.00187
F13 0.02751 0.09331 0.01551
F14 0.00026 -0.00059 -0.00138
F15 -0.00152 -0.00247 0.00258
F16 0.00476 0.01063 -0.00447
F17 -0.00046 -0.00015 -0.00102
F18 -0.00070 0.00410 0.00054
F19 -0.00083 0.00015 -0.00178
F20 0.00873 -0.01840 -0.02602
F21 -0.00189 -0.00066 -0.00324
F22 -0.00456 -0.01001 0.01315
F23 -0.00077 -0.00946 -0.00066
F24 -0.00001 0.00085 -0.00162
F25 -0.00065 0.00427 -0.00605
F26 0.00121 0.00000 -0.00498
F27 -0.00007 0.00067 -0.00030
F28 0.00002 0.00312 -0.00326
F29 0.00003 -0.00859 0.01033
F30 -0.00252 0.00330 0.00405
Si1 0.00050 0.01330 -0.00984
Si2 -0.00008 0.00187 0.01086
Si3 0.00578 0.00451 -0.01524
Se1 0.00001 -0.00568 0.00671
Se2 -0.00060 0.00381 0.00641
Se3 -0.03865 -0.04037 -0.00088
Y1 0.00362 -0.01557 0.01928
Y2 -0.00029 0.00073 0.00026

F13 moved by 0.00087 0.00356 0.01454; energy -50371.334895
F1 -0.00230 0.00065 0.00463
F2 -0.00622 0.00153 0.00668
F3 -0.00101 0.00175 0.00448
F4 -0.00040 -0.00021 0.00265
F5 0.01338 0.00395 -0.00556
F6 -0.00005 -0.00032 -0.00172
F7 0.00169 -0.00033 0.00181
F8 0.00102 -0.00050 -0.00365
F9 -0.01208 0.01619 0.00267
F10 0.00102 0.00057 0.00274
F11 -0.00076 0.00227 0.00678
F12 0.00120 0.00157 -0.00406
F13 -0.02184 -0.03932 -0.12997
F14 0.00024 0.00358 0.00142
F15 -0.00091 -0.00097 -0.00543
F16 0.00671 0.01005 0.03283
F17 0.00006 0.00064 0.00250
F18 0.00956 -0.01026 0.00190
F19 -0.00029 -0.00213 0.00380
F20 -0.00759 0.01869 0.02530
F21 0.00795 0.00219 0.00426
F22 -0.00628 -0.01945 0.00067
F23 0.00094 0.01367 -0.00017
F24 -0.00021 -0.00240 0.00236
F25 0.00082 -0.01152 0.01034
F26 -0.00593 0.00140 0.00436
F27 -0.00131 -0.00373 0.00647
F28 0.00020 -0.00279 0.00449
F29 0.00235 0.00859 -0.01765
F30 0.00357 -0.00670 -0.00264
Si1 -0.00361 -0.00027 0.01614
Si2 0.00184 -0.00090 -0.01154
Si3 -0.00647 0.00532 0.02130
Se1 -0.00135 0.00262 -0.01439
Se2 0.00470 0.00117 -0.01731
Se3 0.02084 -0.01359 0.00657
Y1 0.00352 0.01101 0.04488
Y2 -0.00299 0.00797 -0.00793

F13 moved by -0.00087 -0.00356 -0.01454; energy -50371.334918
F1 0.00112 0.00022 -0.00344
F2 0.00492 -0.00223 -0.00636
F3 0.00074 -0.00330 -0.00343
F4 0.00108 -0.00072 -0.00120
F5 -0.01060 -0.00895 0.01128
F6 0.00032 0.00042 0.00235
F7 0.00079 0.00043 -0.00208
F8 0.00069 0.00022 0.00295
F9 0.01378 -0.01605 -0.00295
F10 -0.00137 -0.00058 -0.00303
F11 0.00013 -0.00264 -0.00682
F12 0.00022 -0.00013 0.00323
F13 0.02207 0.03700 0.13014
F14 0.00017 -0.00183 -0.00209
F15 0.00390 0.00153 0.00067
F16 -0.00567 -0.00914 -0.03176
F17 -0.00047 -0.00007 -0.00224
F18 -0.00854 0.01011 -0.00323
F19 -0.00117 0.00184 -0.00497
F20 0.00709 -0.01962 -0.02617
F21 -0.00751 -0.00260 -0.00596
F22 0.00642 0.01789 0.00016
F23 -0.00084 -0.01378 0.00221
F24 -0.00003 0.00133 -0.00310
F25 -0.00109 0.00976 -0.01234
F26 0.00455 -0.00185 -0.00652
F27 0.00051 0.00272 -0.00352
F28 0.00007 0.00455 -0.00613
F29 -0.00117 -0.00953 0.01831
F30 -0.00334 0.00270 0.00516
Si1 0.00057 0.00094 -0.01940
Si2 -0.00092 0.00394 0.01701
Si3 -0.00096 0.00030 -0.02437
Se1 0.00077 -0.00661 0.01730
Se2 -0.00259 0.00259 0.01633
Se3 -0.02224 0.01835 -0.00262
Y1 -0.00206 -0.01332 -0.04817
Y2 0.00066 -0.00392 0.00480

F14 moved by 0.01500 0.00000 -0.00001; energy -50371.335200
F1 0.00463 -0.00593 -0.00460
F2 0.01705 -0.03270 0.00799
F3 0.00013 -0.00144 -0.00013
F4 0.00761 0.00645 -0.00193
F5 0.00133 -0.00253 0.00325
F6 0.00861 -0.00428 0.00479
F7 0.00029 0.00019 0.00019
F8 0.00105 0.00185 -0.00252
F9 0.00102 -0.00007 -0.00010
F10 -0.00047 -0.00013 -0.00017
F11 -0.00570 0.00866 -0.01215
F12 0.00053 0.00064 -0.00042
F13 0.00006 0.00004 -0.00109
F14 -0.09742 -0.01897 0.00713
F15 0.00145 0.00025 -0.00226
F16 0.00038 0.00019 -0.00046
F17 -0.00012 -0.00010 0.00006
F18 0.00076 0.00034 -0.00025
F19 -0.00038 -0.00014 -0.00082
F20 -0.00025 -0.00056 -0.00056
F21 0.03599 0.03709 0.00630
F22 0.00112 -0.00072 -0.00013
F23 0.00531 -0.00013 -0.00225
F24 -0.00274 -0.00039 -0.00049
F25 0.00125 -0.00119 -0.00104
F26 -0.00634 -0.00709 -0.00598
F27 -0.00077 0.00160 0.00466
F28 0.00002 0.00053 -0.00056
F29 0.00134 -0.00019 0.00025
F30 0.00000 -0.00194 0.00130
Si1 -0.00934 -0.00198 0.00207
Si2 0.04000 0.01870 -0.00041
Si3 -0.00305 0.00286 -0.00200
Se1 0.00326 -0.00001 0.00023
Se2 -0.00207 0.00495 0.00057
Se3 -0.00123 0.00136 0.00135
Y1 -0.00795 0.00001 0.00145
Y2 0.00461 -0.00521 -0.00125

F14 moved by -0.01500 0.00000 0.00001; energy -50371.335193
F1 -0.00573 0.00666 0.00570
F2 -0.01874 0.03278 -0.00781
F3 -0.00040 -0.00010 0.00121
F4 -0.00713 -0.00761 0.00342
F5 0.00154 -0.00246 0.00227
F6 -0.00820 0.00424 -0.00405
F7 0.00217 -0.00007 -0.00045
F8 0.00068 -0.00214 0.00179
F9 0.00089 -0.00005 -0.00008
F10 0.00015 0.00017 -0.00005
F11 0.00488 -0.00912 0.01235
F12 0.00092 0.00077 -0.00042
F13 -0.00009 0.00017 -0.00118
F14 0.09810 0.02022 -0.00808
F15 0.00150 0.00027 -0.00245
F16 0.00029 0.00013 -0.00034
F17 -0.00029 0.00066 0.00022
F18 0.00041 -0.00064 -0.00120
F19 -0.00108 -0.00017 -0.00029
F20 -0.00029 -0.00044 -0.00038
F21 -0.03443 -0.03624 -0.00774
F22 -0.00102 -0.00098 0.00081
F23 -0.00538 0.00029 0.00441
F24 0.00249 -0.00076 -0.00025
F25 -0.00147 -0.00083 -0.00076
F26 0.00500 0.00639 0.00365
F27 -0.00001 -0.00264 -0.00170
F28 0.00024 0.00121 -0.00101
F29 -0.00014 -0.00079 0.00033
F30 0.00025 -0.00209 0.00124
Si1 0.00624 0.00255 -0.00517
Si2 -0.03955 -0.01653 0.00599
Si3 -0.00425 0.00298 -0.00099
Se1 -0.00388 -0.00407 0.00247
Se2 0.00421 -0.00112 -0.00169
Se3 -0.00084 0.00133 0.00078
Y1 0.01015 -0.00180 0.00132
Y2 -0.00719 0.00982 -0.00183

F14 moved by 0.00251 0.01479 0.00001; energy -50371.333331
F1 -0.00995 0.00566 0.00966
F2 -0.02885 0.02988 -0.00803
F3 -0.00159 0.00230 0.00294
F4 0.01187 0.00632 -0.00294
F5 0.00157 -0.00328 0.00427
F6 -0.00908 0.00068 -0.00545
F7 0.00168 -0.00184 -0.00034
F8 0.00791 0.00300 -0.00822
F9 0.00057 0.00033 -0.00021
F10 -0.00141 -0.00135 -0.00072
F11 0.00817 0.01751 -0.03925
F12 0.00041 -0.00006 -0.00026
F13 -0.00014 0.00162 0.00127
F14 -0.03689 -0.34967 0.03879
F15 0.00155 -0.00001 -0.00197
F16 0.00051 0.00054 -0.00065
F17 0.00078 0.00173 0.00120
F18 -0.00349 0.01077 -0.00662
F19 -0.00105 0.00009 0.00044
F20 -0.00033 -0.00027 -0.00042
F21 0.04646 0.03354 0.00760
F22 0.00082 0.00632 -0.00061
F23 0.00069 -0.00789 0.00107
F24 0.00535 0.01761 -0.00020
F25 -0.00760 0.00937 -0.00063
F26 -0.01305 0.03851 0.02737
F27 0.00161 0.00111 0.01464
F28 0.00016 -0.00094 0.00062
F29 0.00123 -0.00040 -0.00207
F30 0.00016 -0.00199 0.00179
Si1 -0.00601 0.00242 0.00835
Si2 0.01691 0.15651 -0.01627
Si3 -0.00371 0.00485 -0.00402
Se1 0.00408 0.01437 -0.00247
Se2 0.00418 -0.00873 -0.00748
Se3 -0.00103 -0.00171 0.00136
Y1 0.00719 -0.01280 -0.01016
Y2 0.00031 0.02590 -0.00239

F14 moved by -0.00251 -0.01479 -0.00001; energy -50371.333400
F1 0.00884 -0.00469 -0.00852
F2 0.02689 -0.03035 0.00823
F3 0.00133 -0.00386 -0.00186
F4 -0.01160 -0.00735 0.00444
F5 0.00130 -0.00173 0.00122
F6 0.00939 -0.00043 0.00608
F7 0.00075 0.00198 0.00010
F8 -0.00632 -0.00325 0.00765
F9 0.00135 -0.00045 0.00003
F10 0.00109 0.00140 0.00050
F11 -0.00872 -0.01784 0.03878
F12 0.00103 0.00146 -0.00059
F13 0.00011 -0.00141 -0.00352
F14 0.03438 0.33226 -0.03610
F15 0.00139 0.00053 -0.00275
F16 0.00016 -0.00021 -0.00015
F17 -0.00119 -0.00116 -0.00092
F18 0.00477 -0.01126 0.00537
F19 -0.00041 -0.00039 -0.00157
F20 -0.00021 -0.00072 -0.00051
F21 -0.04470 -0.03334 -0.00910
F22 -0.00073 -0.00798 0.00129
F23 -0.00049 0.00807 0.00088
F24 -0.00570 -0.01893 -0.00060
F25 0.00760 -0.01153 -0.00124
F26 0.01129 -0.03815 -0.02874
F27 -0.00248 -0.00213 -0.01192
F28 0.00011 0.00268 -0.00219
F29 -0.00004 -0.00056 0.00264
F30 0.00009 -0.00205 0.00075
Si1 0.00299 -0.00213 -0.01143
Si2 -0.01371 -0.13038 0.01793
Si3 -0.00359 0.00104 0.00107
Se1 -0.00467 -0.01854 0.00505
Se2 -0.00204 0.01250 0.00642
Se3 -0.00105 0.00438 0.00074
Y1 -0.00502 0.01129 0.01296
Y2 -0.00220 -0.02676 -0.00039

F14 moved by 0.00087 0.00356 0.01454; energy -50371.335270
F1 -0.00651 0.00641 0.00356
F2 0.00304 -0.00710 -0.00832
F3 -0.00016 -0.00039 0.00136
F4 0.00272 -0.00003 -0.00386
F5 0.00145 -0.00235 0.00465
F6 0.00379 -0.00336 0.00044
F7 0.00136 0.00007 0.00054
F8 -0.00193 -0.00435 0.00114
F9 0.00113 -0.00004 0.00042
F10 0.00076 0.00101 0.00216
F11 -0.00992 -0.02744 0.02224
F12 0.00076 0.00069 0.00077
F13 0.00001 0.00149 0.00093
F14 -0.00276 -0.04612 -0.07912
F15 0.00180 0.00025 -0.00089
F16 0.00005 -0.00051 0.00106
F17 0.00005 0.00073 0.00018
F18 -0.00008 0.00261 -0.00307
F19 -0.00086 0.00003 -0.00048
F20 -0.00037 0.00029 0.00102
F21 0.01660 0.01294 -0.00746
F22 -0.00032 0.00022 0.00009
F23 -0.00313 -0.00120 0.00223
F24 0.00026 0.00129 -0.00401
F25 0.00000 0.00108 -0.00396
F26 -0.01076 0.03871 0.01556
F27 0.00225 0.00585 0.00738
F28 0.00030 -0.00032 0.00150
F29 0.00021 -0.00105 0.00183
F30 0.00006 -0.00161 0.00250
Si1 -0.00068 0.00311 0.00170
Si2 0.00261 0.01623 0.04737
Si3 -0.00403 0.00244 -0.00805
Se1 -0.00148 -0.00283 -0.00977
Se2 0.00100 -0.00141 -0.00038
Se3 -0.00101 0.00055 -0.00449
Y1 0.00519 -0.00596 0.00345
Y2 -0.00138 0.01008 0.00983

F14 moved by -0.00087 -0.00356 -0.01454; energy -50371.335273
F1 0.00547 -0.00567 -0.00241
F2 -0.00428 0.00615 0.00887
F3 -0.00011 -0.00116 -0.00028
F4 -0.00202 -0.00085 0.00530
F5 0.00143 -0.00264 0.00086
F6 -0.00351 0.00344 0.00014
F7 0.00109 0.00005 -0.00080
F8 0.00359 0.00400 -0.00185
F9 0.00079 -0.00008 -0.00060
F10 -0.00109 -0.00097 -0.00239
F11 0.00955 0.02778 -0.02251
F12 0.00069 0.00072 -0.00162
F13 -0.00005 -0.00128 -0.00322
F14 0.00320 0.04755 0.07853
F15 0.00115 0.00027 -0.00383
F16 0.00062 0.00084 -0.00187
F17 -0.00047 -0.00017 0.00011
F18 0.00127 -0.00294 0.00163
F19 -0.00059 -0.00035 -0.00061
F20 -0.00016 -0.00129 -0.00197
F21 -0.01606 -0.01344 0.00561
F22 0.00040 -0.00190 0.00058
F23 0.00316 0.00135 -0.00019
F24 -0.00051 -0.00245 0.00328
F25 -0.00022 -0.00313 0.00217
F26 0.00902 -0.03801 -0.01730
F27 -0.00317 -0.00714 -0.00462
F28 -0.00003 0.00207 -0.00309
F29 0.00099 0.00008 -0.00127
F30 0.00019 -0.00242 0.00004
Si1 -0.00238 -0.00259 -0.00470
Si2 -0.00178 -0.01404 -0.04201
Si3 -0.00328 0.00341 0.00506
Se1 0.00088 -0.00127 0.01253
Se2 0.00117 0.00527 -0.00079
Se3 -0.00105 0.00214 0.00664
Y1 -0.00288 0.00423 -0.00054
Y2 -0.00107 -0.00558 -0.01282

F15 moved by 0.01500 0.00000 -0.00001; energy -50371.333547
F1 -0.00120 0.00076 0.00130
F2 -0.00052 -0.00040 0.00055
F3 0.00011 -0.00090 0.00076
F4 0.00050 -0.00035 0.00113
F5 -0.00615 -0.00327 0.00204
F6 -0.00027 0.00020 0.00021
F7 0.00170 -0.00037 -0.00038
F8 0.00182 0.00022 0.00026
F9 0.00010 0.00029 -0.00055
F10 0.00174 -0.00264 -0.00585
F11 -0.00035 -0.00030 0.00019
F12 0.02417 0.00578 0.01906
F13 0.00243 0.00272 -0.00443
F14 0.00019 0.00099 -0.00002
F15 -0.31720 0.07350 -0.25866
F16 0.00253 0.00291 -0.00157
F17 -0.00019 0.00021 0.00059
F18 0.00010 -0.00026 -0.00026
F19 0.00005 -0.00108 0.00204
F20 -0.00007 -0.00156 -0.00154
F21 0.00021 -0.00025 -0.00049
F22 0.00038 -0.00093 -0.00012
F23 0.00020 0.00025 0.00095
F24 -0.00010 -0.00075 -0.00006
F25 -0.00048 -0.00116 -0.00013
F26 -0.00059 -0.00033 -0.00027
F27 -0.00023 -0.00031 0.00126
F28 -0.00018 0.00075 -0.00101
F29 0.00137 -0.00156 -0.00200
F30 0.01030 -0.01737 0.01294
Si1 -0.00314 0.00000 -0.00018
Si2 0.00044 0.00170 0.00112
Si3 0.28220 -0.06116 0.23014
Se1 0.00144 -0.00035 0.00314
Se2 0.00081 0.00290 -0.00420
Se3 -0.00318 0.00053 0.00511
Y1 0.00173 -0.00023 0.00202
Y2 -0.00064 0.00182 -0.00307

F15 moved by -0.01500 0.00000 0.00001; energy -50371.333434
F1 0.00000 0.00011 -0.00007
F2 -0.00094 -0.00025 -0.00012
F3 -0.00039 -0.00063 0.00033
F4 0.00018 -0.00056 0.00030
F5 0.00919 -0.00178 0.00382
F6 0.00052 -0.00009 0.00038
F7 0.00077 0.00048 0.00012
F8 -0.00011 -0.00049 -0.00103
F9 0.00180 -0.00040 0.00036
F10 -0.00213 0.00270 0.00572
F11 -0.00028 -0.00003 -0.00015
F12 -0.02346 -0.00466 -0.02058
F13 -0.00246 -0.00246 0.00209
F14 0.00024 0.00082 -0.00065
F15 0.33377 -0.07843 0.27328
F16 -0.00181 -0.00250 0.00076
F17 -0.00023 0.00035 -0.00030
F18 0.00107 -0.00005 -0.00119
F19 -0.00150 0.00075 -0.00309
F20 -0.00046 0.00056 0.00059
F21 0.00043 -0.00010 -0.00112
F22 -0.00029 -0.00074 0.00078
F23 -0.00010 -0.00011 0.00107
F24 -0.00014 -0.00036 -0.00067
F25 0.00025 -0.00087 -0.00166
F26 -0.00089 -0.00011 -0.00191
F27 -0.00057 -0.00073 0.00172
F28 0.00045 0.00098 -0.00057
F29 -0.00018 0.00058 0.00254
F30 -0.01009 0.01367 -0.01066
Si1 0.00009 0.00051 -0.00282
Si2 0.00048 0.00132 0.00428
Si3 -0.30252 0.07233 -0.25199
Se1 -0.00204 -0.00365 -0.00037
Se2 0.00136 0.00091 0.00299
Se3 0.00114 0.00212 -0.00292
Y1 0.00060 -0.00152 0.00076
Y2 -0.00175 0.00231 -0.00001

F15 moved by 0.00251 0.01479 0.00001; energy -50371.335552
F1 -0.00043 0.00024 0.00062
F2 -0.00072 -0.00036 0.00012
F3 -0.00005 -0.00093 0.00025
F4 0.00034 -0.00032 0.00100
F5 -0.00145 -0.01167 0.00037
F6 0.00034 0.00022 0.00080
F7 0.00106 -0.00009 0.00002
F8 0.00071 0.00034 0.00044
F9 0.00034 0.00107 0.00002
F10 -0.00103 -0.00104 0.00040
F11 -0.00031 -0.00006 0.00021
F12 0.02194 -0.00494 0.01183
F13 0.00275 0.00287 -0.00371
F14 0.00019 0.00065 -0.00023
F15 0.02033 -0.05491 0.02548
F16 0.00286 0.00389 -0.00119
F17 -0.00051 0.00011 -0.00012
F18 0.00056 0.00037 -0.00132
F19 -0.00073 -0.00049 -0.00039
F20 -0.00082 0.00309 0.00155
F21 0.00026 -0.00025 -0.00090
F22 0.00024 0.00060 0.00040
F23 0.00016 -0.00071 0.00138
F24 -0.00011 -0.00041 -0.00043
F25 -0.00012 -0.00078 -0.00117
F26 -0.00071 -0.00040 -0.00140
F27 -0.00071 -0.00109 0.00193
F28 -0.00025 0.00042 0.00078
F29 -0.00049 0.00202 0.00254
F30 -0.02394 0.00701 -0.01123
Si1 -0.00156 -0.00083 -0.00455
Si2 0.00051 0.00172 0.00286
Si3 -0.01999 0.06104 -0.02614
Se1 0.00082 -0.00013 -0.00156
Se2 0.00144 0.00267 0.00027
Se3 -0.00089 -0.01002 -0.00048
Y1 0.00107 -0.00032 0.00354
Y2 -0.00114 0.00139 -0.00198

F15 moved by -0.00251 -0.01479 -0.00001; energy -50371.335533
F1 -0.00077 0.00062 0.00061
F2 -0.00074 -0.00029 0.00032
F3 -0.00023 -0.00060 0.00084
F4 0.00034 -0.00058 0.00044
F5 0.00440 0.00659 0.00534
F6 -0.00009 -0.00011 -0.00021
F7 0.00140 0.00019 -0.00028
F8 0.00101 -0.00061 -0.00119
F9 0.00157 -0.00119 -0.00021
F10 0.00071 0.00105 -0.00067
F11 -0.00033 -0.00027 -0.00016
F12 -0.02074 0.00643 -0.01274
F13 -0.00274 -0.00264 0.00135
F14 0.00023 0.00116 -0.00044
F15 -0.01990 0.05673 -0.03304
F16 -0.00210 -0.00348 0.00040
F17 0.00011 0.00046 0.00042
F18 0.00061 -0.00069 -0.00012
F19 -0.00073 0.00016 -0.00070
F20 0.00030 -0.00414 -0.00250
F21 0.00038 -0.00010 -0.00071
F22 -0.00014 -0.00227 0.00027
F23 -0.00007 0.00086 0.00064
F24 -0.00013 -0.00071 -0.00030
F25 -0.00011 -0.00124 -0.00061
F26 -0.00078 -0.00004 -0.00077
F27 -0.00010 0.00004 0.00106
F28 0.00051 0.00131 -0.00234
F29 0.00172 -0.00301 -0.00203
F30 0.02374 -0.01090 0.01360
Si1 -0.00152 0.00134 0.00154
Si2 0.00041 0.00130 0.00252
Si3 0.01561 -0.05669 0.02614
Se1 -0.00138 -0.00385 0.00426
Se2 0.00072 0.00112 -0.00148
Se3 -0.00120 0.01272 0.00268
Y1 0.00124 -0.00142 -0.00076
Y2 -0.00125 0.00273 -0.00112

F15 moved by 0.00087 0.00356 0.01454; energy -50371.333731
F1 -0.00149 0.00075 0.00281
F2 -0.00087 -0.00029 0.00189
F3 -0.00007 -0.00076 0.00121
F4 -0.00001 0.00007 0.00259
F5 0.01197 -0.01210 0.03353
F6 0.00037 0.00093 0.00154
F7 0.00026 0.00088 0.00059
F8 0.00078 0.00045 0.00074
F9 0.00029 0.00020 -0.00110
F10 -0.00410 0.00379 0.00713
F11 -0.00027 0.00104 0.00307
F12 0.01648 -0.00045 -0.00063
F13 -0.00207 -0.00355 -0.00360
F14 0.00030 0.00121 0.00107
F15 -0.24901 0.05793 -0.29763
F16 0.00255 0.00339 -0.00364
F17 0.00003 0.00019 0.00109
F18 0.00059 -0.00162 0.00068
F19 0.00057 -0.00187 0.00401
F20 0.00012 -0.00186 -0.00307
F21 0.00125 -0.00046 0.00160
F22 0.00003 -0.00056 0.00069
F23 -0.00059 0.00100 0.00199
F24 -0.00001 -0.00100 0.00096
F25 -0.00077 -0.00200 0.00191
F26 -0.00014 -0.00060 0.00118
F27 -0.00060 -0.00179 0.00421
F28 -0.00020 0.00142 -0.00010
F29 -0.00044 0.00248 0.00083
F30 0.00151 -0.00449 -0.00667
Si1 -0.00076 -0.00263 -0.00512
Si2 -0.00031 0.00180 -0.00484
Si3 0.22129 -0.04461 0.26737
Se1 0.00041 -0.00682 -0.00839
Se2 0.00149 0.00372 -0.00832
Se3 -0.00177 0.00085 0.01206
Y1 0.00438 0.00339 -0.00399
Y2 -0.00118 0.00198 -0.00763

F15 moved by -0.00087 -0.00356 -0.01454; energy -50371.333743
F1 0.00029 0.00011 -0.00157
F2 -0.00058 -0.00036 -0.00145
F3 -0.00020 -0.00078 -0.00012
F4 0.00068 -0.00097 -0.00115
F5 -0.00949 0.00747 -0.02919
F6 -0.00010 -0.00082 -0.00093
F7 0.00218 -0.00076 -0.00085
F8 0.00092 -0.00072 -0.00147
F9 0.00162 -0.00031 0.00091
F10 0.00361 -0.00372 -0.00727
F11 -0.00037 -0.00137 -0.00302
F12 -0.01517 0.00190 -0.00003
F13 0.00203 0.00374 0.00136
F14 0.00012 0.00060 -0.00174
F15 0.26877 -0.06370 0.30433
F16 -0.00186 -0.00302 0.00280
F17 -0.00044 0.00038 -0.00079
F18 0.00059 0.00132 -0.00211
F19 -0.00197 0.00153 -0.00500
F20 -0.00066 0.00087 0.00210
F21 -0.00060 0.00012 -0.00323
F22 0.00007 -0.00110 0.00000
F23 0.00070 -0.00087 0.00004
F24 -0.00023 -0.00011 -0.00169
F25 0.00053 -0.00003 -0.00369
F26 -0.00136 0.00018 -0.00334
F27 -0.00020 0.00074 -0.00121
F28 0.00046 0.00034 -0.00148
F29 0.00166 -0.00348 -0.00026
F30 -0.00099 0.00026 0.00945
Si1 -0.00232 0.00316 0.00201
Si2 0.00126 0.00121 0.01023
Si3 -0.24503 0.05653 -0.28118
Se1 -0.00095 0.00275 0.01105
Se2 0.00067 0.00011 0.00708
Se3 -0.00030 0.00185 -0.00983
Y1 -0.00215 -0.00519 0.00672
Y2 -0.00120 0.00215 0.00450

F16 moved by 0.01500 0.00000 -0.00001; energy -50371.335569
F1 -0.00038 0.00044 0.00001
F2 -0.00068 -0.00032 -0.00011
F3 -0.00021 -0.00062 0.00055
F4 0.00059 -0.00039 -0.00014
F5 0.00141 -0.00248 0.00319
F6 -0.00079 0.00003 -0.00070
F7 0.00175 0.00009 0.00137
F8 0.00181 -0.00015 -0.00113
F9 -0.00650 -0.02026 0.02388
F10 0.00096 -0.00078 0.00071
F11 -0.00024 -0.00036 -0.00064
F12 0.00113 0.00069 -0.00002
F13 -0.00500 -0.00363 0.00654
F14 0.00025 0.00108 -0.00067
F15 0.00362 0.00237 -0.00076
F16 -0.04814 -0.04178 0.03325
F17 -0.00015 0.00038 0.00000
F18 0.00063 -0.00028 -0.00070
F19 -0.00082 0.00080 -0.00177
F20 -0.00613 0.00450 0.00259
F21 0.00020 -0.00014 -0.00107
F22 -0.00030 -0.00139 -0.00179
F23 0.00030 0.00127 0.00003
F24 -0.00012 -0.00068 -0.00065
F25 -0.00003 -0.00100 -0.00157
F26 -0.00066 -0.00030 -0.00135
F27 -0.00028 -0.00008 0.00084
F28 0.00230 0.00124 -0.00111
F29 0.00043 0.00498 -0.00552
F30 0.00252 -0.00299 0.00039
Si1 -0.00275 -0.00053 0.00477
Si2 0.00031 0.00153 0.00407
Si3 -0.00632 0.00333 -0.00439
Se1 -0.00127 -0.00297 0.00272
Se2 0.00099 0.00102 0.00117
Se3 0.06120 0.05547 -0.06381
Y1 0.00175 -0.00043 0.00168
Y2 -0.00140 0.00232 0.00015

F16 moved by -0.01500 0.00000 0.00001; energy -50371.335552
F1 -0.00081 0.00041 0.00123
F2 -0.00078 -0.00033 0.00056
F3 -0.00006 -0.00092 0.00053
F4 0.00009 -0.00052 0.00159
F5 0.00148 -0.00253 0.00231
F6 0.00106 0.00007 0.00131
F7 0.00071 0.00002 -0.00159
F8 -0.00012 -0.00013 0.00039
F9 0.00812 0.02057 -0.02439
F10 -0.00126 0.00077 -0.00091
F11 -0.00039 0.00003 0.00070
F12 0.00031 0.00070 -0.00083
F13 0.00504 0.00385 -0.00861
F14 0.00017 0.00073 0.00001
F15 -0.00072 -0.00193 -0.00400
F16 0.05026 0.04305 -0.03506
F17 -0.00027 0.00017 0.00030
F18 0.00055 -0.00003 -0.00074
F19 -0.00063 -0.00115 0.00071
F20 0.00547 -0.00569 -0.00356
F21 0.00045 -0.00020 -0.00054
F22 0.00039 -0.00028 0.00248
F23 -0.00020 -0.00115 0.00200
F24 -0.00012 -0.00042 -0.00007
F25 -0.00020 -0.00103 -0.00021
F26 -0.00084 -0.00012 -0.00081
F27 -0.00054 -0.00098 0.00217
F28 -0.00204 0.00048 -0.00039
F29 0.00078 -0.00599 0.00616
F30 -0.00217 -0.00108 0.00205
Si1 -0.00031 0.00107 -0.00792
Si2 0.00063 0.00148 0.00130
Si3 -0.00096 0.00261 0.00149
Se1 0.00073 -0.00098 -0.00008
Se2 0.00118 0.00282 -0.00240
Se3 -0.06454 -0.05384 0.06709
Y1 0.00050 -0.00136 0.00104
Y2 -0.00099 0.00181 -0.00329

F16 moved by 0.00251 0.01479 0.00001; energy -50371.334028
F1 -0.00039 0.00084 -0.00077
F2 -0.00058 -0.00043 -0.00061
F3 -0.00048 0.00015 0.00132
F4 0.00077 -0.00041 -0.00115
F5 0.00094 -0.00200 0.00400
F6 -0.00122 0.00008 -0.00167
F7 0.00004 0.00011 -0.00096
F8 0.00207 -0.00009 -0.00208
F9 -0.01192 0.00345 -0.00714
F10 -0.00250 0.00025 -0.00242
F11 -0.00035 -0.00110 -0.00189
F12 0.00112 0.00213 0.00053
F13 -0.00235 -0.01089 0.01262
F14 0.00025 0.00130 -0.00117
F15 0.00444 0.00381 0.00018
F16 -0.05076 -0.25096 0.17936
F17 0.00035 0.00094 0.00014
F18 0.00065 -0.00073 -0.00186
F19 -0.00075 0.00313 -0.00431
F20 0.01058 0.04279 -0.00911
F21 -0.00008 -0.00022 -0.00153
F22 -0.00036 -0.00192 -0.00257
F23 0.00040 0.00210 -0.00061
F24 -0.00021 -0.00091 -0.00108
F25 0.00028 -0.00083 -0.00255
F26 -0.00051 -0.00042 -0.00175
F27 -0.00010 0.00098 -0.00061
F28 0.00040 0.00039 -0.00123
F29 0.00133 0.00538 -0.00815
F30 -0.00067 -0.00256 0.00323
Si1 -0.00352 -0.00104 0.00931
Si2 0.00029 0.00181 0.00614
Si3 -0.00425 -0.00111 -0.00795
Se1 0.00252 -0.00237 0.00805
Se2 0.00054 -0.00209 0.00263
Se3 0.05355 0.20805 -0.17073
Y1 0.00172 0.00040 0.00319
Y2 -0.00124 0.00200 0.00326

F16 moved by -0.00251 -0.01479 -0.00001; energy -50371.334078
F1 -0.00081 0.00003 0.00200
F2 -0.00088 -0.00022 0.00105
F3 0.00021 -0.00169 -0.00022
F4 -0.00009 -0.00050 0.00258
F5 0.00194 -0.00298 0.00150
F6 0.00148 0.00003 0.00227
F7 0.00238 0.00002 0.00068
F8 -0.00037 -0.00019 0.00133
F9 0.01367 -0.00355 0.00678
F10 0.00221 -0.00019 0.00224
F11 -0.00028 0.00077 0.00193
F12 0.00033 -0.00072 -0.00139
F13 0.00231 0.01114 -0.01475
F14 0.00017 0.00051 0.00050
F15 -0.00163 -0.00337 -0.00497
F16 0.04901 0.24001 -0.16709
F17 -0.00077 -0.00038 0.00015
F18 0.00053 0.00042 0.00042
F19 -0.00071 -0.00352 0.00333
F20 -0.01058 -0.04124 0.00771
F21 0.00073 -0.00012 -0.00009
F22 0.00046 0.00025 0.00325
F23 -0.00030 -0.00197 0.00264
F24 -0.00003 -0.00020 0.00035
F25 -0.00051 -0.00120 0.00077
F26 -0.00098 -0.00001 -0.00042
F27 -0.00070 -0.00201 0.00360
F28 -0.00015 0.00138 -0.00037
F29 -0.00013 -0.00637 0.00873
F30 0.00089 -0.00141 -0.00068
Si1 0.00046 0.00157 -0.01239
Si2 0.00064 0.00121 -0.00073
Si3 -0.00301 0.00689 0.00506
Se1 -0.00308 -0.00177 -0.00533
Se2 0.00163 0.00591 -0.00388
Se3 -0.05347 -0.19647 0.16028
Y1 0.00054 -0.00218 -0.00044
Y2 -0.00114 0.00212 -0.00636

F16 moved by 0.00087 0.00356 0.01454; energy -50371.334632
F1 -0.00133 0.00036 0.00283
F2 -0.00136 -0.00003 0.00212
F3 -0.00022 -0.00055 0.00114
F4 -0.00023 -0.00043 0.00322
F5 0.00234 -0.00232 0.00150
F6 0.00159 0.00003 0.00232
F7 0.00522 -0.00097 0.00480
F8 -0.00038 -0.00022 0.00125
F9 0.00978 -0.00767 0.00032
F10 0.00141 -0.00088 0.00101
F11 -0.00035 0.00096 0.00306
F12 0.00057 0.00026 -0.00162
F13 0.00065 0.00100 0.03260
F14 0.00017 0.00076 0.00099
F15 0.00112 0.00057 -0.00472
F16 0.01962 0.10177 -0.20350
F17 -0.00043 0.00005 0.00074
F18 0.00134 -0.00081 0.00115
F19 -0.00065 -0.00284 0.00294
F20 0.00623 0.01805 -0.02419
F21 0.00156 0.00012 0.00078
F22 -0.00002 -0.00136 0.00352
F23 -0.00024 -0.00062 0.00272
F24 -0.00002 -0.00041 0.00096
F25 -0.00054 -0.00225 0.00241
F26 -0.00152 0.00020 0.00077
F27 -0.00079 -0.00259 0.00438
F28 0.00049 0.00014 0.00087
F29 0.00030 -0.00674 0.00722
F30 -0.00063 -0.00121 -0.00015
Si1 0.00028 0.00162 -0.01166
Si2 0.00075 0.00091 -0.00392
Si3 -0.00371 0.00323 0.00559
Se1 -0.00367 0.00183 -0.00617
Se2 0.00236 0.00362 -0.00706
Se3 -0.03783 -0.10473 0.18794
Y1 -0.00067 -0.00167 -0.00778
Y2 -0.00123 0.00280 -0.00838

F16 moved by -0.00087 -0.00356 -0.01454; energy -50371.334622
F1 0.00014 0.00050 -0.00160
F2 -0.00009 -0.00062 -0.00168
F3 -0.00005 -0.00099 -0.00006
F4 0.00091 -0.00047 -0.00178
F5 0.00052 -0.00269 0.00404
F6 -0.00133 0.00008 -0.00170
F7 -0.00261 0.00106 -0.00485
F8 0.00208 -0.00005 -0.00199
F9 -0.00789 0.00768 -0.00047
F10 -0.00173 0.00089 -0.00126
F11 -0.00028 -0.00129 -0.00301
F12 0.00088 0.00115 0.00079
F13 -0.00080 -0.00092 -0.03687
F14 0.00025 0.00104 -0.00165
F15 0.00185 -0.00005 0.00001
F16 -0.02042 -0.10818 0.20852
F17 0.00001 0.00051 -0.00046
F18 -0.00018 0.00051 -0.00258
F19 -0.00081 0.00246 -0.00400
F20 -0.00685 -0.01910 0.02333
F21 -0.00092 -0.00046 -0.00240
F22 0.00012 -0.00028 -0.00283
F23 0.00034 0.00072 -0.00068
F24 -0.00022 -0.00070 -0.00168
F25 0.00030 0.00024 -0.00420
F26 0.00003 -0.00063 -0.00294
F27 -0.00002 0.00153 -0.00139
F28 -0.00022 0.00161 -0.00246
F29 0.00089 0.00577 -0.00660
F30 0.00088 -0.00280 0.00270
Si1 -0.00333 -0.00110 0.00851
Si2 0.00018 0.00211 0.00929
Si3 -0.00361 0.00260 -0.00864
Se1 0.00304 -0.00580 0.00890
Se2 -0.00019 0.00021 0.00587
Se3 0.03733 0.11426 -0.19000
Y1 0.00295 -0.00012 0.01058
Y2 -0.00116 0.00131 0.00525

F17 moved by 0.01500 0.00000 -0.00001; energy -50371.333507
F1 -0.01439 -0.00201 0.00038
F2 -0.00098 -0.00033 0.00022
F3 0.03926 -0.00685 -0.00422
F4 0.00079 0.00036 0.00360
F5 0.00144 -0.00249 0.00292
F6 -0.00013 0.00006 0.00063
F7 0.00211 0.00012 -0.00017
F8 0.00120 -0.00012 0.00024
F9 0.00079 0.00009 0.00000
F10 0.00073 -0.00119 -0.00075
F11 0.00092 0.00047 -0.00004
F12 0.00089 0.00066 -0.00029
F13 0.00005 0.00036 -0.00093
F14 0.00030 0.00188 -0.00031
F15 0.00149 -0.00006 -0.00204
F16 0.00039 0.00073 -0.00078
F17 -0.32655 -0.13299 -0.08043
F18 0.00066 -0.00051 -0.00049
F19 0.00249 0.01707 -0.01116
F20 -0.00060 0.00031 0.00039
F21 0.00065 -0.00003 -0.00117
F22 -0.00020 -0.00135 0.00064
F23 -0.00004 0.00078 0.00130
F24 0.00191 -0.00122 -0.00062
F25 -0.00485 -0.00196 -0.00255
F26 -0.00065 -0.00011 -0.00123
F27 0.01054 0.00084 -0.00050
F28 0.00028 0.00159 -0.00183
F29 0.00050 -0.00049 0.00070
F30 0.00022 -0.00211 0.00130
Si1 -0.00078 -0.00007 -0.00447
Si2 -0.00130 0.00063 0.00379
Si3 -0.00411 0.00338 -0.00235
Se1 -0.00303 -0.00100 0.00462
Se2 0.29246 0.12044 0.09180
Se3 -0.00081 -0.00046 0.00005
Y1 0.00161 -0.00085 0.00224
Y2 -0.00328 0.00645 0.00156

F17 moved by -0.01500 0.00000 0.00001; energy -50371.333622
F1 0.01310 0.00268 0.00071
F2 -0.00051 -0.00031 0.00021
F3 -0.03734 0.00513 0.00510
F4 -0.00012 -0.00126 -0.00215
F5 0.00144 -0.00250 0.00259
F6 0.00038 0.00004 -0.00004
F7 0.00033 0.00001 -0.00009
F8 0.00051 -0.00016 -0.00099
F9 0.00113 -0.00020 -0.00018
F10 -0.00107 0.00126 0.00052
F11 -0.00157 -0.00082 0.00011
F12 0.00056 0.00075 -0.00057
F13 -0.00008 -0.00014 -0.00135
F14 0.00012 -0.00008 -0.00035
F15 0.00146 0.00058 -0.00267
F16 0.00028 -0.00039 -0.00004
F17 0.30448 0.12184 0.07321
F18 0.00053 0.00020 -0.00097
F19 -0.00391 -0.01698 0.00987
F20 0.00006 -0.00128 -0.00130
F21 0.00001 -0.00032 -0.00044
F22 0.00029 -0.00032 0.00003
F23 0.00014 -0.00064 0.00072
F24 -0.00218 0.00009 -0.00007
F25 0.00460 -0.00006 0.00054
F26 -0.00085 -0.00032 -0.00094
F27 -0.01140 -0.00176 0.00353
F28 -0.00002 0.00014 0.00026
F29 0.00071 -0.00048 -0.00014
F30 0.00004 -0.00192 0.00124
Si1 -0.00228 0.00060 0.00145
Si2 0.00228 0.00243 0.00156
Si3 -0.00321 0.00248 -0.00062
Se1 0.00244 -0.00308 -0.00192
Se2 -0.27055 -0.10500 -0.08477
Se3 -0.00128 0.00310 0.00209
Y1 0.00067 -0.00096 0.00060
Y2 0.00080 -0.00235 -0.00470

F17 moved by 0.00251 0.01479 0.00001; energy -50371.334595
F1 0.00374 0.01630 0.01737
F2 -0.00147 -0.00003 -0.00037
F3 -0.01050 -0.01349 -0.00525
F4 0.00071 -0.00019 0.00258
F5 0.00143 -0.00245 0.00281
F6 0.00035 -0.00010 0.00118
F7 0.00107 0.00078 -0.00020
F8 0.00089 -0.00009 0.00025
F9 0.00099 0.00012 0.00006
F10 0.00032 -0.00015 -0.00062
F11 0.00035 0.00130 0.00010
F12 0.00074 0.00060 -0.00035
F13 0.00015 0.00055 -0.00085
F14 -0.00016 0.00257 -0.00022
F15 0.00141 0.00004 -0.00235
F16 0.00045 0.00090 -0.00087
F17 -0.18334 -0.15036 -0.06710
F18 0.00100 -0.00071 -0.00063
F19 0.02410 0.02066 -0.00583
F20 -0.00050 0.00082 0.00103
F21 0.00067 0.00023 -0.00107
F22 -0.00018 -0.00147 0.00057
F23 0.00005 0.00081 0.00125
F24 0.00086 -0.00139 -0.00078
F25 -0.00236 -0.00498 -0.00545
F26 -0.00084 -0.00002 -0.00136
F27 0.00267 0.00125 0.00082
F28 0.00021 0.00230 -0.00241
F29 0.00055 -0.00057 0.00085
F30 0.00011 -0.00199 0.00122
Si1 -0.00147 0.00029 -0.00422
Si2 0.00030 -0.00065 0.00424
Si3 -0.00370 0.00319 -0.00164
Se1 -0.00002 -0.00625 0.00495
Se2 0.16166 0.12738 0.06335
Se3 -0.00123 -0.00126 -0.00053
Y1 0.00136 -0.00137 0.00288
Y2 -0.00039 0.00743 -0.00338

F17 moved by -0.00251 -0.01479 -0.00001; energy -50371.334614
F1 -0.00472 -0.01465 -0.01540
F2 0.00003 -0.00062 0.00082
F3 0.00991 0.01201 0.00628
F4 -0.00003 -0.00073 -0.00117
F5 0.00144 -0.00255 0.00271
F6 -0.00009 0.00020 -0.00058
F7 0.00141 -0.00068 -0.00005
F8 0.00081 -0.00019 -0.00102
F9 0.00092 -0.00023 -0.00024
F10 -0.00065 0.00016 0.00039
F11 -0.00100 -0.00166 -0.00006
F12 0.00071 0.00081 -0.00050
F13 -0.00019 -0.00035 -0.00143
F14 0.00057 -0.00078 -0.00044
F15 0.00154 0.00048 -0.00235
F16 0.00022 -0.00057 0.00005
F17 0.17354 0.14722 0.06400
F18 0.00018 0.00042 -0.00082
F19 -0.02440 -0.02011 0.00440
F20 -0.00003 -0.00182 -0.00199
F21 -0.00003 -0.00057 -0.00054
F22 0.00027 -0.00019 0.00010
F23 0.00006 -0.00067 0.00077
F24 -0.00112 0.00031 0.00005
F25 0.00210 0.00301 0.00349
F26 -0.00066 -0.00040 -0.00081
F27 -0.00353 -0.00237 0.00219
F28 0.00006 -0.00059 0.00087
F29 0.00066 -0.00041 -0.00030
F30 0.00014 -0.00205 0.00132
Si1 -0.00162 0.00025 0.00122
Si2 0.00065 0.00365 0.00114
Si3 -0.00361 0.00267 -0.00136
Se1 -0.00057 0.00243 -0.00229
Se2 -0.15108 -0.12166 -0.06138
Se3 -0.00084 0.00395 0.00270
Y1 0.00092 -0.00044 -0.00010
Y2 -0.00199 -0.00327 0.00036

F17 moved by 0.00087 0.00356 0.01454; energy -50371.334907
F1 0.00218 0.01551 0.00900
F2 -0.00051 -0.00057 -0.00056
F3 -0.02035 -0.01003 -0.01243
F4 0.00075 0.00028 0.00325
F5 0.00118 -0.00262 0.00391
F6 0.00051 0.00038 0.00150
F7 0.00083 0.00041 -0.00064
F8 0.00082 0.00009 0.00082
F9 0.00131 0.00009 0.00039
F10 -0.00030 -0.00155 -0.00175
F11 0.00020 0.00028 -0.00172
F12 0.00083 0.00060 0.00019
F13 0.00050 0.00128 0.00101
F14 0.00004 0.00238 -0.00053
F15 0.00189 -0.00013 -0.00136
F16 0.00022 0.00036 0.00009
F17 -0.12558 -0.09083 -0.11139
F18 0.00014 -0.00075 0.00076
F19 -0.01597 -0.00939 -0.01229
F20 -0.00060 0.00157 0.00208
F21 0.00004 -0.00028 -0.00121
F22 0.00021 -0.00095 0.00162
F23 0.00003 0.00034 0.00165
F24 0.00038 -0.00204 -0.00073
F25 0.00408 -0.00231 0.01853
F26 -0.00072 -0.00023 -0.00090
F27 0.00565 0.00418 -0.00196
F28 0.00004 0.00249 -0.00287
F29 0.00035 -0.00064 0.00204
F30 0.00021 -0.00216 0.00171
Si1 -0.00140 -0.00055 -0.00655
Si2 0.00009 0.00119 0.00550
Si3 -0.00425 0.00367 -0.00481
Se1 -0.00038 -0.00418 0.00986
Se2 0.14686 0.09118 0.10772
Se3 -0.00149 -0.00175 -0.00398
Y1 0.00049 0.00215 -0.00227
Y2 0.00172 0.00252 -0.00367

F17 moved by -0.00087 -0.00356 -0.01454; energy -50371.334911
F1 -0.00318 -0.01397 -0.00752
F2 -0.00094 -0.00007 0.00097
F3 0.01983 0.00839 0.01358
F4 -0.00007 -0.00119 -0.00184
F5 0.00170 -0.00238 0.00160
F6 -0.00026 -0.00028 -0.00092
F7 0.00162 -0.00030 0.00039
F8 0.00089 -0.00036 -0.00159
F9 0.00060 -0.00020 -0.00057
F10 -0.00004 0.00159 0.00154
F11 -0.00084 -0.00060 0.00176
F12 0.00061 0.00081 -0.00104
F13 -0.00054 -0.00108 -0.00330
F14 0.00037 -0.00057 -0.00015
F15 0.00105 0.00066 -0.00336
F16 0.00045 -0.00005 -0.00088
F17 0.12028 0.08875 0.11054
F18 0.00101 0.00046 -0.00221
F19 0.01425 0.00895 0.01119
F20 0.00007 -0.00260 -0.00307
F21 0.00059 -0.00007 -0.00043
F22 -0.00011 -0.00071 -0.00096
F23 0.00007 -0.00021 0.00036
F24 -0.00062 0.00095 -0.00003
F25 -0.00412 0.00022 -0.01930
F26 -0.00076 -0.00020 -0.00130
F27 -0.00645 -0.00525 0.00495
F28 0.00022 -0.00077 0.00132
F29 0.00086 -0.00034 -0.00149
F30 0.00005 -0.00188 0.00083
Si1 -0.00168 0.00107 0.00356
Si2 0.00085 0.00179 -0.00005
Si3 -0.00304 0.00218 0.00184
Se1 -0.00017 0.00020 -0.00723
Se2 -0.13969 -0.08516 -0.10915
Se3 -0.00057 0.00447 0.00615
Y1 0.00178 -0.00389 0.00508
Y2 -0.00409 0.00163 0.00071

F18 moved by 0.01500 0.00000 -0.00001; energy -50371.335125
F1 -0.00382 0.00128 0.00306
F2 0.00465 -0.00074 -0.00279
F3 -0.00002 -0.00104 0.00072
F4 0.00347 -0.00122 0.00014
F5 -0.00022 -0.00212 0.00344
F6 -0.00053 0.00409 -0.00197
F7 0.00155 -0.00024 -0.00002
F8 0.01395 -0.01343 -0.00208
F9 0.00062 0.00061 0.00096
F10 -0.00006 0.00009 0.00026
F11 -0.00005 0.00044 0.00035
F12 0.00054 0.00061 -0.00045
F13 0.00453 0.00067 0.00786
F14 0.00039 -0.00336 -0.00001
F15 0.00098 0.00032 -0.00235
F16 0.00037 0.00022 0.00037
F17 -0.00014 0.00069 -0.00041
F18 -0.10842 0.05226 0.03107
F19 -0.00113 0.00044 -0.00129
F20 -0.00053 0.00036 0.00058
F21 -0.00570 0.00080 -0.00220
F22 0.01383 0.00675 0.00050
F23 0.00114 -0.01084 0.00250
F24 0.00499 0.00544 0.00790
F25 0.00468 0.00457 -0.02690
F26 0.01039 0.00342 -0.00084
F27 0.00060 -0.00139 0.00396
F28 0.00018 0.00050 -0.00033
F29 0.00178 -0.00022 0.00017
F30 0.00023 -0.00109 0.00052
Si1 -0.01394 0.00048 -0.00102
Si2 -0.00309 -0.00471 0.00119
Si3 -0.00170 0.00128 -0.00120
Se1 -0.00042 -0.00063 -0.00050
Se2 -0.00032 -0.00101 0.00213
Se3 -0.00287 -0.00345 -0.00391
Y1 0.06070 -0.04556 -0.01159
Y2 0.01335 0.00573 -0.00778

F18 moved by -0.01500 0.00000 0.00001; energy -50371.335124
F1 0.00262 -0.00042 -0.00183
F2 -0.00605 0.00009 0.00314
F3 -0.00026 -0.00048 0.00038
F4 -0.00278 0.00031 0.00125
F5 0.00310 -0.00284 0.00206
F6 0.00065 -0.00398 0.00254
F7 0.00092 0.00035 -0.00023
F8 -0.01227 0.01349 0.00136
F9 0.00125 -0.00071 -0.00115
F10 -0.00028 -0.00006 -0.00048
F11 -0.00057 -0.00078 -0.00032
F12 0.00091 0.00079 -0.00039
F13 -0.00452 -0.00047 -0.00997
F14 0.00004 0.00506 -0.00067
F15 0.00196 0.00020 -0.00237
F16 0.00029 0.00011 -0.00116
F17 -0.00027 -0.00012 0.00069
F18 0.10630 -0.04916 -0.03122
F19 -0.00033 -0.00076 0.00019
F20 -0.00001 -0.00135 -0.00151
F21 0.00631 -0.00107 0.00060
F22 -0.01342 -0.00822 0.00019
F23 -0.00107 0.01076 -0.00045
F24 -0.00523 -0.00655 -0.00880
F25 -0.00503 -0.00652 0.02479
F26 -0.01192 -0.00398 -0.00141
F27 -0.00139 0.00033 -0.00091
F28 0.00008 0.00122 -0.00123
F29 -0.00060 -0.00075 0.00041
F30 0.00003 -0.00295 0.00203
Si1 0.01100 -0.00001 -0.00196
Si2 0.00388 0.00778 0.00429
Si3 -0.00563 0.00457 -0.00177
Se1 -0.00015 -0.00334 0.00319
Se2 0.00249 0.00477 -0.00332
Se3 0.00087 0.00606 0.00599
Y1 -0.05503 0.04016 0.01336
Y2 -0.01590 -0.00155 0.00471

F18 moved by 0.00251 0.01479 0.00001; energy -50371.335245
F1 0.00336 -0.00005 -0.00327
F2 -0.00335 0.00058 0.00472
F3 0.00033 -0.00172 -0.00041
F4 -0.00158 0.00025 0.00053
F5 0.00352 0.00485 -0.00356
F6 0.01316 0.01171 0.00012
F7 0.00092 0.00074 -0.00034
F8 -0.01515 0.01204 0.00226
F9 0.00238 -0.00106 0.00072
F10 -0.00010 -0.00002 -0.00111
F11 0.00010 0.00089 0.00213
F12 0.00186 0.00215 -0.00122
F13 -0.00420 -0.00324 -0.00885
F14 0.00072 0.01112 -0.00017
F15 0.00129 0.00082 -0.00397
F16 0.00022 -0.00037 -0.00081
F17 -0.00054 -0.00016 -0.00041
F18 0.03222 -0.09810 0.01392
F19 -0.00062 -0.00010 -0.00136
F20 0.00007 -0.00145 -0.00165
F21 0.00517 0.00956 0.00974
F22 0.00174 -0.00777 0.00067
F23 0.00017 0.01149 0.00045
F24 -0.00015 -0.00766 0.00283
F25 0.00526 -0.01342 -0.00270
F26 -0.00245 0.00378 0.00362
F27 -0.00199 0.00203 -0.00531
F28 0.00008 0.00178 -0.00215
F29 -0.00001 -0.00019 0.00297
F30 0.00089 -0.00198 -0.00054
Si1 -0.00244 -0.00496 -0.00565
Si2 -0.00461 -0.00367 -0.00950
Si3 -0.00682 -0.00150 0.00725
Se1 -0.00111 -0.00670 0.00547
Se2 -0.00034 0.00550 0.00272
Se3 -0.00174 0.00899 0.00401
Y1 -0.02207 0.03606 0.00531
Y2 -0.00420 0.02977 -0.01645

F18 moved by -0.00251 -0.01479 -0.00001; energy -50371.335250
F1 -0.00450 0.00089 0.00445
F2 0.00190 -0.00122 -0.00432
F3 -0.00061 0.00020 0.00150
F4 0.00225 -0.00118 0.00091
F5 -0.00068 -0.01006 0.00925
F6 -0.01256 -0.01125 0.00041
F7 0.00154 -0.00062 0.00008
F8 0.01648 -0.01206 -0.00295
F9 -0.00049 0.00094 -0.00092
F10 -0.00024 0.00005 0.00087
F11 -0.00074 -0.00121 -0.00211
F12 -0.00043 -0.00074 0.00039
F13 0.00416 0.00350 0.00658
F14 -0.00030 -0.00931 -0.00051
F15 0.00166 -0.00029 -0.00073
F16 0.00045 0.00071 -0.00001
F17 0.00013 0.00072 0.00071
F18 -0.03184 0.09725 -0.01327
F19 -0.00083 -0.00023 0.00027
F20 -0.00060 0.00045 0.00070
F21 -0.00456 -0.01015 -0.01164
F22 -0.00167 0.00602 0.00002
F23 -0.00005 -0.01128 0.00156
F24 -0.00005 0.00660 -0.00350
F25 -0.00569 0.01131 0.00125
F26 0.00092 -0.00427 -0.00583
F27 0.00114 -0.00304 0.00818
F28 0.00019 -0.00003 0.00056
F29 0.00121 -0.00082 -0.00238
F30 -0.00064 -0.00202 0.00308
Si1 -0.00071 0.00565 0.00254
Si2 0.00558 0.00654 0.01496
Si3 -0.00044 0.00729 -0.01033
Se1 0.00052 0.00265 -0.00269
Se2 0.00250 -0.00164 -0.00394
Se3 -0.00028 -0.00629 -0.00182
Y1 0.02598 -0.03879 -0.00292
Y2 0.00131 -0.02423 0.01159

F18 moved by 0.00087 0.00356 0.01454; energy -50371.335184
F1 -0.00208 0.00011 0.00250
F2 0.00019 0.00045 -0.00131
F3 -0.00065 0.00082 0.00236
F4 0.00221 -0.00119 -0.00347
F5 0.00142 -0.00524 0.00231
F6 -0.00052 0.00162 -0.00480
F7 0.00114 -0.00014 0.00064
F8 -0.00405 0.00538 -0.00567
F9 0.00561 -0.00013 0.00392
F10 0.00034 0.00065 0.00202
F11 -0.00004 0.00121 0.00201
F12 0.00055 0.00035 -0.00012
F13 0.00541 -0.00303 -0.00011
F14 0.00080 -0.00263 -0.00119
F15 0.00187 -0.00028 -0.00123
F16 0.00033 -0.00109 0.00165
F17 -0.00006 0.00024 0.00146
F18 0.03625 -0.01510 -0.10006
F19 -0.00018 -0.00177 0.00271
F20 0.00023 0.00127 0.00210
F21 0.00055 0.00737 0.00214
F22 0.00291 -0.00046 -0.00352
F23 0.00005 0.00291 -0.00100
F24 0.00659 0.00355 0.00653
F25 -0.02315 -0.00288 0.02675
F26 -0.00043 0.00035 -0.00434
F27 -0.00057 -0.00281 0.00516
F28 0.00009 -0.00080 0.00206
F29 0.00103 0.00031 -0.00164
F30 -0.00018 -0.00408 0.00283
Si1 -0.00136 -0.00378 0.00943
Si2 -0.00422 -0.00379 0.00424
Si3 -0.00343 0.00789 -0.00439
Se1 -0.00031 0.00063 -0.00700
Se2 0.00330 0.00295 -0.01062
Se3 -0.00753 -0.00002 -0.00736
Y1 -0.02604 0.02557 0.03220
Y2 0.00389 -0.01440 0.04282

F18 moved by -0.00087 -0.00356 -0.01454; energy -50371.335198
F1 0.00088 0.00074 -0.00125
F2 -0.00169 -0.00109 0.00180
F3 0.00037 -0.00236 -0.00126
F4 -0.00154 0.00028 0.00493
F5 0.00148 0.00025 0.00314
F6 0.00074 -0.00158 0.00539
F7 0.00132 0.00025 -0.00089
F8 0.00575 -0.00568 0.00486
F9 -0.00358 0.00003 -0.00394
F10 -0.00068 -0.00062 -0.00224
F11 -0.00060 -0.00154 -0.00195
F12 0.00091 0.00106 -0.00074
F13 -0.00535 0.00314 -0.00220
F14 -0.00038 0.00454 0.00054
F15 0.00107 0.00079 -0.00350
F16 0.00034 0.00141 -0.00245
F17 -0.00036 0.00033 -0.00117
F18 -0.03563 0.01354 0.10037
F19 -0.00129 0.00147 -0.00384
F20 -0.00075 -0.00226 -0.00303
F21 0.00012 -0.00792 -0.00383
F22 -0.00286 -0.00127 0.00415
F23 0.00005 -0.00270 0.00300
F24 -0.00706 -0.00474 -0.00751
F25 0.02370 0.00096 -0.02934
F26 -0.00110 -0.00076 0.00220
F27 -0.00023 0.00176 -0.00216
F28 0.00017 0.00253 -0.00362
F29 0.00019 -0.00127 0.00215
F30 0.00043 0.00001 -0.00028
Si1 -0.00170 0.00432 -0.01242
Si2 0.00517 0.00679 0.00103
Si3 -0.00389 -0.00197 0.00148
Se1 -0.00026 -0.00464 0.00968
Se2 -0.00113 0.00082 0.00949
Se3 0.00536 0.00273 0.00952
Y1 0.02872 -0.02756 -0.02887
Y2 -0.00668 0.02018 -0.04717

F19 moved by 0.01500 0.00000 -0.00001; energy -50371.335455
F1 0.00371 0.00549 -0.02037
F2 -0.00044 -0.00074 0.00047
F3 0.00036 -0.01588 0.00753
F4 0.00031 -0.00017 0.00102
F5 0.00144 -0.00258 0.00309
F6 -0.00010 0.00021 -0.00004
F7 0.00588 0.00342 0.00090
F8 0.00094 -0.00014 -0.00036
F9 0.00098 -0.00008 -0.00004
F10 0.00696 0.00178 -0.00149
F11 0.00006 -0.00079 -0.00036
F12 0.00092 0.00075 -0.00035
F13 0.00002 0.00020 -0.00073
F14 0.00056 0.00052 -0.00040
F15 0.00224 0.00013 -0.00109
F16 0.00024 0.00018 -0.00034
F17 0.00290 0.02401 -0.02137
F18 0.00020 0.00002 -0.00019
F19 -0.06251 -0.00116 0.01561
F20 -0.00034 -0.00050 -0.00043
F21 0.00022 -0.00049 -0.00089
F22 0.00010 -0.00060 0.00056
F23 0.00000 -0.00012 0.00110
F24 0.00033 -0.00077 -0.00013
F25 -0.00401 -0.00180 0.00288
F26 -0.00065 -0.00034 -0.00094
F27 0.00451 0.00029 0.00441
F28 0.00020 0.00106 -0.00063
F29 0.00053 -0.00046 0.00043
F30 0.00027 -0.00213 0.00134
Si1 -0.00118 -0.00009 -0.00190
Si2 -0.00043 0.00280 0.00271
Si3 -0.00450 0.00319 -0.00229
Se1 -0.00685 -0.00313 0.00089
Se2 0.04974 -0.01359 0.01129
Se3 -0.00091 0.00153 0.00050
Y1 0.00100 0.00026 -0.00015
Y2 -0.00272 -0.00030 -0.00021

F19 moved by -0.01500 0.00000 0.00001; energy -50371.335477
F1 -0.00489 -0.00457 0.02204
F2 -0.00103 0.00011 -0.00004
F3 -0.00082 0.01413 -0.00629
F4 0.00036 -0.00076 0.00037
F5 0.00144 -0.00241 0.00240
F6 0.00035 -0.00011 0.00062
F7 -0.00339 -0.00317 -0.00113
F8 0.00076 -0.00014 -0.00041
F9 0.00093 -0.00003 -0.00014
F10 -0.00696 -0.00166 0.00117
F11 -0.00069 0.00050 0.00046
F12 0.00053 0.00066 -0.00051
F13 -0.00006 0.00000 -0.00158
F14 -0.00014 0.00129 -0.00027
F15 0.00069 0.00039 -0.00367
F16 0.00043 0.00018 -0.00050
F17 -0.00348 -0.02414 0.02196
F18 0.00099 -0.00032 -0.00129
F19 0.06102 -0.00011 -0.01549
F20 -0.00019 -0.00048 -0.00051
F21 0.00043 0.00016 -0.00074
F22 -0.00001 -0.00107 0.00009
F23 0.00010 0.00026 0.00091
F24 -0.00059 -0.00032 -0.00061
F25 0.00391 -0.00017 -0.00484
F26 -0.00084 -0.00008 -0.00125
F27 -0.00512 -0.00139 -0.00122
F28 0.00007 0.00069 -0.00096
F29 0.00068 -0.00051 0.00011
F30 -0.00002 -0.00189 0.00119
Si1 -0.00190 0.00063 -0.00106
Si2 0.00138 0.00015 0.00268
Si3 -0.00279 0.00267 -0.00063
Se1 0.00627 -0.00094 0.00178
Se2 -0.04784 0.01897 -0.01446
Se3 -0.00116 0.00111 0.00172
Y1 0.00129 -0.00210 0.00304
Y2 0.00027 0.00451 -0.00288

F19 moved by 0.00251 0.01479 0.00001; energy -50371.334438
F1 -0.00084 -0.00925 0.00752
F2 -0.00127 0.00072 -0.00012
F3 -0.01301 0.02522 -0.01105
F4 0.00008 -0.00126 -0.00067
F5 0.00171 -0.00234 0.00141
F6 -0.00010 -0.00029 -0.00032
F7 0.00842 0.00556 0.00154
F8 0.00091 -0.00030 -0.00110
F9 0.00060 0.00033 -0.00038
F10 0.00364 0.00073 0.00043
F11 -0.00017 0.00267 0.00216
F12 0.00050 0.00046 -0.00105
F13 -0.00016 -0.00016 -0.00302
F14 0.00028 0.00107 -0.00021
F15 0.00070 0.00006 -0.00377
F16 0.00129 0.00337 -0.00397
F17 0.01671 0.02139 -0.01771
F18 0.00112 -0.00016 -0.00232
F19 -0.01184 -0.19836 0.15693
F20 -0.00009 0.00056 0.00018
F21 0.00058 0.00050 -0.00093
F22 -0.00013 -0.00116 -0.00067
F23 0.00010 0.00029 0.00048
F24 -0.00039 0.00044 -0.00111
F25 0.00411 0.00057 -0.00846
F26 -0.00074 0.00005 -0.00188
F27 -0.00008 -0.00543 0.00625
F28 0.00062 0.00175 -0.00108
F29 0.00080 -0.00026 -0.00107
F30 -0.00001 -0.00184 0.00055
Si1 -0.00171 0.00104 0.00159
Si2 0.00104 -0.00184 0.00272
Si3 -0.00276 0.00303 0.00260
Se1 -0.00357 -0.00371 -0.00438
Se2 -0.00319 0.15622 -0.12894
Se3 -0.00142 -0.00242 0.00430
Y1 0.00182 -0.00363 0.00661
Y2 -0.00354 0.00639 -0.00103

F19 moved by -0.00251 -0.01479 -0.00001; energy -50371.334411
F1 -0.00028 0.01008 -0.00649
F2 -0.00020 -0.00136 0.00057
F3 0.01340 -0.02803 0.01279
F4 0.00059 0.00034 0.00209
F5 0.00118 -0.00265 0.00410
F6 0.00035 0.00039 0.00090
F7 -0.00565 -0.00521 -0.00171
F8 0.00080 0.00002 0.00034
F9 0.00131 -0.00044 0.00019
F10 -0.00397 -0.00075 -0.00068
F11 -0.00046 -0.00299 -0.00208
F12 0.00095 0.00094 0.00020
F13 0.00012 0.00036 0.00071
F14 0.00014 0.00072 -0.00045
F15 0.00225 0.00045 -0.00094
F16 -0.00060 -0.00295 0.00305
F17 -0.01789 -0.02176 0.01882
F18 0.00007 -0.00014 0.00084
F19 0.00950 0.20543 -0.16864
F20 -0.00044 -0.00153 -0.00112
F21 0.00007 -0.00083 -0.00069
F22 0.00022 -0.00051 0.00133
F23 0.00000 -0.00015 0.00153
F24 0.00015 -0.00152 0.00038
F25 -0.00422 -0.00253 0.00654
F26 -0.00075 -0.00048 -0.00030
F27 -0.00075 0.00432 -0.00322
F28 -0.00035 -0.00003 -0.00048
F29 0.00040 -0.00070 0.00161
F30 0.00026 -0.00220 0.00198
Si1 -0.00136 -0.00051 -0.00458
Si2 -0.00011 0.00482 0.00263
Si3 -0.00455 0.00285 -0.00556
Se1 0.00298 -0.00015 0.00703
Se2 0.00592 -0.15792 0.13720
Se3 -0.00065 0.00505 -0.00209
Y1 0.00048 0.00179 -0.00375
Y2 0.00108 -0.00222 -0.00204

F19 moved by 0.00087 0.00356 0.01454; energy -50371.334582
F1 -0.01371 -0.00092 0.02160
F2 0.00013 -0.00151 0.00022
F3 0.00070 0.00769 -0.02464
F4 0.00064 0.00062 0.00286
F5 0.00095 -0.00284 0.00537
F6 0.00107 0.00064 0.00215
F7 0.00280 0.00172 -0.00110
F8 0.00040 0.00030 0.00138
F9 0.00170 -0.00033 0.00060
F10 -0.00432 -0.00290 -0.00357
F11 -0.00034 -0.00229 -0.00337
F12 0.00107 0.00083 0.00080
F13 0.00051 0.00117 0.00248
F14 -0.00003 0.00198 -0.00049
F15 0.00375 -0.00006 0.00169
F16 -0.00063 -0.00261 0.00315
F17 -0.00619 0.00275 -0.01512
F18 -0.00001 -0.00083 0.00238
F19 0.01081 0.11282 -0.21379
F20 -0.00054 -0.00022 0.00050
F21 -0.00010 -0.00090 -0.00073
F22 0.00030 -0.00057 0.00225
F23 0.00000 -0.00004 0.00211
F24 0.00039 -0.00261 0.00006
F25 -0.00923 -0.00542 0.01221
F26 -0.00080 -0.00042 0.00015
F27 0.00172 0.00334 -0.00236
F28 0.00005 0.00139 -0.00256
F29 0.00020 -0.00079 0.00321
F30 0.00045 -0.00252 0.00236
Si1 -0.00159 -0.00095 -0.00840
Si2 -0.00027 0.00417 0.00420
Si3 -0.00541 0.00384 -0.00872
Se1 -0.00005 0.00030 0.01526
Se2 0.01223 -0.11998 0.21647
Se3 -0.00112 0.00282 -0.00600
Y1 -0.00018 0.00366 -0.00726
Y2 0.00465 -0.00136 -0.00536

F19 moved by -0.00087 -0.00356 -0.01454; energy -50371.334626
F1 0.01183 0.00171 -0.01932
F2 -0.00158 0.00085 0.00020
F3 -0.00094 -0.00898 0.02545
F4 0.00004 -0.00153 -0.00147
F5 0.00193 -0.00215 0.00012
F6 -0.00082 -0.00053 -0.00157
F7 -0.00038 -0.00158 0.00084
F8 0.00131 -0.00057 -0.00214
F9 0.00021 0.00022 -0.00078
F10 0.00398 0.00295 0.00341
F11 -0.00029 0.00195 0.00338
F12 0.00037 0.00058 -0.00165
F13 -0.00054 -0.00096 -0.00478
F14 0.00044 -0.00016 -0.00020
F15 -0.00088 0.00058 -0.00651
F16 0.00131 0.00298 -0.00399
F17 0.00577 -0.00192 0.01508
F18 0.00119 0.00053 -0.00385
F19 -0.01158 -0.10532 0.20549
F20 0.00001 -0.00077 -0.00144
F21 0.00074 0.00055 -0.00091
F22 -0.00021 -0.00110 -0.00159
F23 0.00011 0.00018 -0.00010
F24 -0.00062 0.00149 -0.00080
F25 0.00896 0.00337 -0.01394
F26 -0.00069 -0.00001 -0.00233
F27 -0.00251 -0.00439 0.00535
F28 0.00020 0.00034 0.00103
F29 0.00101 -0.00019 -0.00266
F30 -0.00020 -0.00150 0.00017
Si1 -0.00150 0.00148 0.00543
Si2 0.00119 -0.00115 0.00128
Si3 -0.00187 0.00200 0.00577
Se1 -0.00044 -0.00434 -0.01267
Se2 -0.01006 0.11547 -0.21079
Se3 -0.00095 -0.00016 0.00815
Y1 0.00247 -0.00545 0.01011
Y2 -0.00701 0.00551 0.00229

F20 moved by 0.01500 0.00000 -0.00001; energy -50371.335575
F1 -0.00065 0.00049 0.00048
F2 -0.00062 -0.00037 0.00002
F3 0.00011 0.00012 0.00204
F4 0.00044 -0.00039 0.00051
F5 0.00098 -0.00269 0.00315
F6 -0.00020 0.00008 0.00018
F7 0.00126 -0.00004 -0.00014
F8 0.00112 -0.00011 -0.00035
F9 0.01170 0.02240 0.03360
F10 -0.00032 -0.00016 -0.00039
F11 -0.00024 -0.00022 -0.00022
F12 0.00105 0.00059 -0.00017
F13 -0.00521 -0.00811 -0.00625
F14 0.00023 0.00084 -0.00043
F15 0.00167 -0.00033 -0.00183
F16 -0.00537 0.01196 0.00383
F17 -0.00054 0.00011 -0.00013
F18 0.00033 0.00022 -0.00029
F19 -0.00081 0.00004 -0.00087
F20 -0.04695 -0.02844 -0.02530
F21 0.00017 -0.00020 -0.00096
F22 0.00008 -0.00025 -0.00064
F23 0.00004 -0.00024 0.00090
F24 -0.00007 -0.00051 -0.00046
F25 -0.00023 -0.00079 -0.00124
F26 -0.00057 -0.00029 -0.00134
F27 -0.00045 -0.00056 0.00140
F28 0.00089 0.00016 -0.00028
F29 -0.00034 0.00047 0.00006
F30 0.00035 -0.00140 0.00168
Si1 -0.00160 -0.00041 -0.00106
Si2 0.00031 0.00157 0.00331
Si3 -0.00409 0.00332 -0.00323
Se1 -0.00029 -0.00130 0.00155
Se2 0.00191 0.00152 -0.00001
Se3 0.04504 0.00191 -0.00930
Y1 0.00217 -0.00112 0.00366
Y2 -0.00130 0.00212 -0.00145

F20 moved by -0.01500 0.00000 0.00001; energy -50371.335580
F1 -0.00056 0.00038 0.00076
F2 -0.00084 -0.00028 0.00043
F3 -0.00038 -0.00160 -0.00087
F4 0.00024 -0.00052 0.00094
F5 0.00193 -0.00228 0.00235
F6 0.00046 0.00002 0.00042
F7 0.00120 0.00014 -0.00011
F8 0.00058 -0.00017 -0.00040
F9 -0.01064 -0.02312 -0.03483
F10 -0.00002 0.00019 0.00016
F11 -0.00039 -0.00010 0.00028
F12 0.00040 0.00083 -0.00068
F13 0.00538 0.00856 0.00421
F14 0.00019 0.00097 -0.00023
F15 0.00127 0.00088 -0.00292
F16 0.00622 -0.01149 -0.00466
F17 0.00013 0.00047 0.00044
F18 0.00086 -0.00055 -0.00114
F19 -0.00065 -0.00035 -0.00022
F20 0.04694 0.02627 0.02362
F21 0.00048 -0.00014 -0.00064
F22 0.00001 -0.00146 0.00136
F23 0.00006 0.00040 0.00113
F24 -0.00017 -0.00060 -0.00025
F25 0.00000 -0.00125 -0.00052
F26 -0.00093 -0.00014 -0.00081
F27 -0.00036 -0.00049 0.00160
F28 -0.00060 0.00152 -0.00125
F29 0.00154 -0.00147 0.00052
F30 -0.00014 -0.00259 0.00085
Si1 -0.00146 0.00097 -0.00200
Si2 0.00063 0.00144 0.00203
Si3 -0.00323 0.00245 0.00031
Se1 -0.00027 -0.00266 0.00112
Se2 0.00028 0.00221 -0.00127
Se3 -0.04716 0.00219 0.01301
Y1 0.00007 -0.00066 -0.00105
Y2 -0.00108 0.00202 -0.00169

F20 moved by 0.00251 0.01479 0.00001; energy -50371.334257
F1 -0.00220 0.00169 0.00231
F2 -0.00111 -0.00021 0.00163
F3 -0.00033 0.00261 0.00577
F4 0.00003 -0.00062 0.00213
F5 0.00268 -0.00090 0.00184
F6 0.00020 -0.00030 0.00035
F7 0.00124 -0.00002 -0.00028
F8 0.00093 -0.00062 -0.00032
F9 0.01563 -0.00170 0.00867
F10 -0.00046 0.00024 -0.00039
F11 -0.00045 -0.00006 0.00142
F12 0.00089 0.00241 -0.00149
F13 0.00802 0.01535 0.01289
F14 0.00015 0.00113 0.00040
F15 0.00043 0.00400 -0.00455
F16 0.00424 0.04201 0.00857
F17 0.00052 0.00144 0.00189
F18 0.00139 -0.00119 0.00137
F19 -0.00075 0.00092 -0.00057
F20 -0.03449 -0.21796 -0.15984
F21 0.00116 0.00010 0.00032
F22 -0.00024 -0.00370 0.00285
F23 0.00017 0.00163 0.00122
F24 -0.00005 -0.00076 0.00068
F25 -0.00032 -0.00224 0.00201
F26 -0.00140 0.00020 0.00062
F27 -0.00009 -0.00034 0.00228
F28 0.00018 0.00035 -0.00107
F29 0.00094 -0.00522 -0.00581
F30 -0.00176 0.00112 0.00066
Si1 -0.00171 0.00361 -0.00120
Si2 0.00060 0.00127 -0.00175
Si3 -0.00271 -0.00566 0.00377
Se1 -0.00002 -0.00200 0.00161
Se2 0.00271 -0.00457 -0.00860
Se3 0.00743 0.16688 0.13595
Y1 -0.00051 -0.00197 -0.00956
Y2 -0.00092 0.00310 -0.00575

F20 moved by -0.00251 -0.01479 -0.00001; energy -50371.334219
F1 0.00100 -0.00081 -0.00107
F2 -0.00035 -0.00044 -0.00120
F3 0.00007 -0.00413 -0.00461
F4 0.00065 -0.00030 -0.00070
F5 0.00022 -0.00407 0.00366
F6 0.00006 0.00041 0.00024
F7 0.00120 0.00014 0.00002
F8 0.00078 0.00034 -0.00044
F9 -0.01386 0.00171 -0.00902
F10 0.00014 -0.00018 0.00019
F11 -0.00018 -0.00027 -0.00138
F12 0.00056 -0.00099 0.00062
F13 -0.00799 -0.01511 -0.01514
F14 0.00027 0.00068 -0.00107
F15 0.00246 -0.00340 -0.00022
F16 -0.00388 -0.04421 -0.00984
F17 -0.00094 -0.00087 -0.00158
F18 -0.00021 0.00088 -0.00281
F19 -0.00070 -0.00124 -0.00050
F20 0.03544 0.22753 0.17046
F21 -0.00052 -0.00044 -0.00194
F22 0.00033 0.00201 -0.00217
F23 -0.00006 -0.00148 0.00080
F24 -0.00019 -0.00035 -0.00141
F25 0.00009 0.00021 -0.00378
F26 -0.00010 -0.00062 -0.00278
F27 -0.00070 -0.00069 0.00070
F28 0.00008 0.00143 -0.00054
F29 0.00025 0.00425 0.00633
F30 0.00198 -0.00508 0.00187
Si1 -0.00136 -0.00307 -0.00183
Si2 0.00034 0.00175 0.00715
Si3 -0.00454 0.01141 -0.00666
Se1 -0.00055 -0.00212 0.00112
Se2 -0.00053 0.00834 0.00731
Se3 -0.01056 -0.17243 -0.14471
Y1 0.00278 0.00019 0.01226
Y2 -0.00147 0.00103 0.00265

F20 moved by 0.00087 0.00356 0.01454; energy -50371.333777
F1 -0.00307 0.00211 0.00388
F2 -0.00142 -0.00009 0.00298
F3 0.00000 0.00475 0.00853
F4 -0.00033 -0.00046 0.00382
F5 0.00337 -0.00056 0.00158
F6 0.00145 -0.00018 0.00202
F7 0.00227 -0.00078 0.00010
F8 -0.00003 -0.00052 0.00086
F9 0.02134 0.00647 0.00793
F10 -0.00036 -0.00034 -0.00070
F11 -0.00056 0.00037 0.00330
F12 0.00089 0.00252 -0.00216
F13 0.01508 0.02647 0.02120
F14 0.00011 0.00101 0.00133
F15 0.00020 0.00329 -0.00591
F16 0.00415 0.00216 -0.01968
F17 0.00079 0.00192 0.00277
F18 0.00179 -0.00172 0.00262
F19 -0.00070 0.00075 0.00024
F20 -0.03224 -0.20452 -0.24039
F21 0.00190 0.00022 0.00144
F22 -0.00035 -0.00375 0.00483
F23 -0.00004 0.00114 0.00245
F24 0.00003 -0.00071 0.00162
F25 -0.00060 -0.00301 0.00427
F26 -0.00185 0.00041 0.00205
F27 -0.00024 -0.00136 0.00390
F28 0.00083 -0.00120 0.00012
F29 -0.00029 -0.00329 0.00612
F30 -0.00293 0.00262 -0.00007
Si1 -0.00048 0.00338 -0.00767
Si2 0.00073 0.00109 -0.00646
Si3 -0.00315 -0.00621 0.00716
Se1 -0.00119 0.00158 -0.00145
Se2 0.00382 -0.00654 -0.01348
Se3 -0.00659 0.17143 0.22785
Y1 -0.00152 -0.00180 -0.01659
Y2 -0.00083 0.00333 -0.01040

F20 moved by -0.00087 -0.00356 -0.01454; energy -50371.333704
F1 0.00187 -0.00123 -0.00265
F2 -0.00003 -0.00057 -0.00255
F3 -0.00018 -0.00619 -0.00726
F4 0.00100 -0.00045 -0.00238
F5 -0.00051 -0.00447 0.00395
F6 -0.00118 0.00029 -0.00140
F7 0.00021 0.00088 -0.00036
F8 0.00173 0.00025 -0.00159
F9 -0.02006 -0.00687 -0.00840
F10 0.00002 0.00037 0.00045
F11 -0.00008 -0.00071 -0.00326
F12 0.00055 -0.00115 0.00132
F13 -0.01539 -0.02684 -0.02391
F14 0.00031 0.00079 -0.00199
F15 0.00276 -0.00281 0.00121
F16 -0.00353 -0.00150 0.01932
F17 -0.00120 -0.00132 -0.00245
F18 -0.00062 0.00143 -0.00407
F19 -0.00076 -0.00105 -0.00135
F20 0.03403 0.22035 0.25385
F21 -0.00126 -0.00057 -0.00306
F22 0.00045 0.00213 -0.00417
F23 0.00014 -0.00103 -0.00042
F24 -0.00027 -0.00039 -0.00235
F25 0.00037 0.00099 -0.00607
F26 0.00036 -0.00084 -0.00423
F27 -0.00055 0.00033 -0.00092
F28 -0.00056 0.00296 -0.00174
F29 0.00152 0.00233 -0.00574
F30 0.00322 -0.00670 0.00262
Si1 -0.00260 -0.00286 0.00452
Si2 0.00020 0.00194 0.01187
Si3 -0.00417 0.01220 -0.01021
Se1 0.00059 -0.00561 0.00424
Se2 -0.00165 0.01026 0.01227
Se3 0.00300 -0.18516 -0.23981
Y1 0.00382 0.00003 0.01944
Y2 -0.00155 0.00077 0.00729

F21 moved by 0.01500 0.00000 -0.00001; energy -50371.333599
F1 -0.00154 0.00132 -0.00008
F2 0.01636 -0.00149 -0.00102
F3 0.00059 -0.00171 0.00029
F4 0.00296 -0.00130 -0.00211
F5 -0.00112 -0.00308 0.00547
F6 -0.00218 -0.00067 -0.00085
F7 0.00215 0.00037 0.00054
F8 0.00303 -0.00035 -0.00157
F9 0.00092 0.00019 0.00035
F10 0.00113 0.00121 0.00204
F11 0.01456 0.00493 0.03106
F12 0.00029 0.00060 0.00001
F13 0.00122 0.00219 0.00636
F14 0.03504 0.04060 0.00447
F15 0.00136 0.00022 -0.00140
F16 0.00021 -0.00023 0.00099
F17 0.00011 0.00058 -0.00023
F18 -0.00549 0.00576 -0.00165
F19 -0.00083 0.00012 -0.00105
F20 -0.00043 0.00039 0.00097
F21 -0.30772 -0.00744 -0.08076
F22 0.00320 0.00463 0.00036
F23 0.00745 -0.00986 0.00627
F24 0.01548 -0.03096 0.00879
F25 0.00213 0.01244 -0.00719
F26 0.05003 -0.01208 -0.02617
F27 0.00027 -0.00015 0.00198
F28 0.00031 0.00044 0.00072
F29 0.00042 -0.00111 0.00128
F30 -0.00021 -0.00179 0.00178
Si1 -0.00385 0.00578 0.00077
Si2 0.14820 -0.00634 0.03917
Si3 -0.00128 0.00266 -0.00422
Se1 -0.00348 -0.00728 -0.00584
Se2 -0.00275 0.00164 0.00300
Se3 -0.00163 -0.00129 -0.00417
Y1 0.01657 0.00696 0.01576
Y2 0.00848 -0.00589 0.00590

F21 moved by -0.01500 0.00000 0.00001; energy -50371.333484
F1 0.00034 -0.00042 0.00130
F2 -0.01757 0.00086 0.00135
F3 -0.00086 0.00018 0.00080
F4 -0.00229 0.00038 0.00351
F5 0.00401 -0.00191 -0.00011
F6 0.00237 0.00083 0.00141
F7 0.00032 -0.00026 -0.00079
F8 -0.00129 0.00006 0.00081
F9 0.00099 -0.00030 -0.00052
F10 -0.00145 -0.00117 -0.00226
F11 -0.01503 -0.00525 -0.03125
F12 0.00117 0.00081 -0.00086
F13 -0.00126 -0.00193 -0.00842
F14 -0.03538 -0.03990 -0.00531
F15 0.00158 0.00030 -0.00333
F16 0.00045 0.00055 -0.00177
F17 -0.00053 -0.00001 0.00051
F18 0.00651 -0.00614 0.00011
F19 -0.00063 -0.00043 -0.00006
F20 -0.00011 -0.00137 -0.00188
F21 0.32948 0.00426 0.08422
F22 -0.00306 -0.00611 0.00032
F23 -0.00721 0.00972 -0.00409
F24 -0.01571 0.03024 -0.00970
F25 -0.00242 -0.01427 0.00527
F26 -0.05267 0.01198 0.02478
F27 -0.00108 -0.00089 0.00099
F28 -0.00004 0.00129 -0.00228
F29 0.00076 0.00013 -0.00070
F30 0.00048 -0.00226 0.00075
Si1 0.00087 -0.00524 -0.00375
Si2 -0.16930 0.01135 -0.04066
Si3 -0.00606 0.00322 0.00129
Se1 0.00287 0.00323 0.00850
Se2 0.00492 0.00213 -0.00415
Se3 -0.00044 0.00389 0.00620
Y1 -0.01185 -0.00764 -0.01127
Y2 -0.01091 0.01007 -0.00895

F21 moved by 0.00251 0.01479 0.00001; energy -50371.335058
F1 -0.00186 0.00336 0.00134
F2 0.00250 -0.00402 -0.00097
F3 -0.00012 -0.00102 0.00053
F4 0.00065 0.00166 0.00043
F5 0.00123 -0.00347 0.00072
F6 -0.00080 0.00355 -0.00094
F7 0.00125 0.00039 0.00014
F8 0.00103 0.00129 -0.00088
F9 0.00107 0.00011 0.00015
F10 0.00031 0.00053 0.00066
F11 0.00604 -0.00629 0.01182
F12 0.00076 0.00062 -0.00053
F13 0.00035 0.00094 0.00243
F14 0.04157 0.03454 0.00496
F15 0.00138 0.00019 -0.00246
F16 0.00034 0.00004 0.00014
F17 -0.00001 0.00070 -0.00013
F18 0.00050 0.01069 0.00459
F19 -0.00107 0.00061 -0.00154
F20 -0.00032 -0.00007 0.00011
F21 -0.05926 -0.10773 -0.02506
F22 0.00089 0.00268 0.00056
F23 -0.00217 -0.00083 -0.00116
F24 -0.02398 0.02249 -0.01126
F25 0.00657 0.01205 -0.00514
F26 0.00155 -0.00841 -0.00304
F27 0.00022 0.00125 0.00133
F28 0.00014 0.00074 -0.00023
F29 0.00051 0.00021 -0.00025
F30 0.00029 -0.00243 0.00134
Si1 -0.00019 -0.00514 0.00104
Si2 0.00442 0.04292 0.00566
Si3 -0.00375 0.00390 -0.00100
Se1 -0.00138 -0.00472 -0.00190
Se2 0.00132 -0.00158 0.00242
Se3 -0.00160 -0.00041 -0.00118
Y1 0.02171 0.01851 0.01705
Y2 -0.00010 -0.01785 0.00029

F21 moved by -0.00251 -0.01479 -0.00001; energy -50371.335063
F1 0.00067 -0.00250 -0.00015
F2 -0.00387 0.00337 0.00139
F3 -0.00014 -0.00053 0.00055
F4 0.00003 -0.00258 0.00099
F5 0.00165 -0.00151 0.00476
F6 0.00107 -0.00352 0.00157
F7 0.00122 -0.00027 -0.00039
F8 0.00067 -0.00156 0.00013
F9 0.00085 -0.00023 -0.00032
F10 -0.00063 -0.00048 -0.00087
F11 -0.00643 0.00615 -0.01147
F12 0.00069 0.00079 -0.00031
F13 -0.00038 -0.00072 -0.00466
F14 -0.04254 -0.03354 -0.00581
F15 0.00156 0.00033 -0.00225
F16 0.00032 0.00029 -0.00094
F17 -0.00040 -0.00014 0.00041
F18 0.00067 -0.01071 -0.00581
F19 -0.00039 -0.00092 0.00042
F20 -0.00021 -0.00092 -0.00104
F21 0.05914 0.10718 0.02275
F22 -0.00079 -0.00436 0.00011
F23 0.00229 0.00097 0.00320
F24 0.02313 -0.02328 0.01026
F25 -0.00650 -0.01363 0.00320
F26 -0.00257 0.00789 0.00067
F27 -0.00102 -0.00228 0.00162
F28 0.00013 0.00099 -0.00134
F29 0.00069 -0.00119 0.00083
F30 -0.00004 -0.00160 0.00120
Si1 -0.00291 0.00567 -0.00409
Si2 -0.00266 -0.04001 -0.00001
Si3 -0.00355 0.00196 -0.00198
Se1 0.00077 0.00062 0.00458
Se2 0.00081 0.00540 -0.00351
Se3 -0.00048 0.00308 0.00329
Y1 -0.01864 -0.02024 -0.01362
Y2 -0.00222 0.02203 -0.00331

F21 moved by 0.00087 0.00356 0.01454; energy -50371.334908
F1 -0.00074 0.00212 -0.00035
F2 0.00375 -0.00226 -0.00575
F3 0.00031 -0.00157 0.00051
F4 0.00161 -0.00071 -0.00256
F5 -0.00091 -0.00472 0.01594
F6 -0.00118 -0.00002 -0.00167
F7 0.00193 0.00109 0.00083
F8 0.00170 0.00004 -0.00181
F9 0.00123 0.00015 0.00064
F10 0.00167 0.00198 0.00314
F11 0.03386 0.00666 0.04562
F12 -0.00003 0.00022 0.00093
F13 0.00097 0.00261 0.00437
F14 0.01782 0.01696 -0.00750
F15 0.00176 0.00009 0.00008
F16 0.00008 -0.00054 0.00152
F17 -0.00051 0.00019 -0.00024
F18 -0.00092 0.01346 0.00098
F19 -0.00088 -0.00008 -0.00066
F20 -0.00043 0.00076 0.00168
F21 -0.09912 -0.03643 -0.12494
F22 0.00169 0.00436 0.00011
F23 0.00326 -0.00640 0.00183
F24 0.00567 -0.01217 -0.00602
F25 -0.00033 0.00186 -0.00790
F26 -0.02083 0.00143 -0.00063
F27 0.00023 0.00069 -0.00003
F28 0.00022 0.00041 0.00137
F29 0.00050 -0.00088 0.00100
F30 -0.00043 -0.00139 0.00292
Si1 -0.00222 0.00165 0.00320
Si2 0.02858 0.01116 0.05803
Si3 -0.00108 0.00316 -0.01036
Se1 -0.00472 -0.01136 -0.00784
Se2 0.00045 0.00198 0.00182
Se3 -0.00166 -0.00156 -0.00655
Y1 0.02679 0.01194 0.02842
Y2 0.00188 -0.00487 0.00989

F21 moved by -0.00087 -0.00356 -0.01454; energy -50371.334934
F1 -0.00045 -0.00126 0.00159
F2 -0.00515 0.00160 0.00619
F3 -0.00059 0.00005 0.00060
F4 -0.00091 -0.00020 0.00395
F5 0.00373 -0.00040 -0.00992
F6 0.00140 0.00014 0.00223
F7 0.00050 -0.00099 -0.00109
F8 0.00002 -0.00030 0.00103
F9 0.00069 -0.00027 -0.00081
F10 -0.00202 -0.00196 -0.00338
F11 -0.03572 -0.00707 -0.04717
F12 0.00146 0.00118 -0.00177
F13 -0.00098 -0.00237 -0.00660
F14 -0.01727 -0.01496 0.00707
F15 0.00119 0.00043 -0.00477
F16 0.00059 0.00087 -0.00232
F17 0.00010 0.00038 0.00054
F18 0.00205 -0.01340 -0.00236
F19 -0.00057 -0.00025 -0.00042
F20 -0.00010 -0.00174 -0.00261
F21 0.10041 0.03522 0.12301
F22 -0.00157 -0.00595 0.00055
F23 -0.00310 0.00644 0.00019
F24 -0.00567 0.01072 0.00549
F25 0.00004 -0.00393 0.00606
F26 0.01938 -0.00193 -0.00174
F27 -0.00105 -0.00176 0.00306
F28 0.00005 0.00131 -0.00293
F29 0.00071 -0.00009 -0.00045
F30 0.00067 -0.00263 -0.00038
Si1 -0.00085 -0.00112 -0.00614
Si2 -0.02917 -0.00791 -0.05241
Si3 -0.00618 0.00270 0.00734
Se1 0.00419 0.00747 0.01054
Se2 0.00170 0.00182 -0.00305
Se3 -0.00042 0.00420 0.00866
Y1 -0.02290 -0.01300 -0.02489
Y2 -0.00420 0.00896 -0.01286

F22 moved by 0.01500 0.00000 -0.00001; energy -50371.335177
F1 -0.00056 0.00027 0.00082
F2 -0.00219 0.00007 0.00060
F3 -0.00018 -0.00065 0.00054
F4 -0.00169 0.01358 -0.01610
F5 0.00220 -0.00214 0.00197
F6 0.01618 -0.02729 0.01054
F7 0.00122 0.00012 -0.00017
F8 0.03376 0.03396 -0.00059
F9 0.00016 -0.00023 -0.00048
F10 -0.00017 0.00003 -0.00018
F11 -0.00019 -0.00017 0.00011
F12 0.00121 0.00119 -0.00021
F13 -0.00038 0.00493 -0.00880
F14 0.00128 0.00150 -0.00093
F15 0.00181 0.00039 -0.00243
F16 0.00000 -0.00019 -0.00038
F17 -0.00045 0.00010 0.00037
F18 0.01403 -0.00077 0.00155
F19 -0.00068 -0.00034 -0.00025
F20 -0.00023 -0.00079 -0.00081
F21 0.00343 0.00014 0.00060
F22 -0.10036 -0.03938 -0.00100
F23 -0.00264 0.00608 0.00038
F24 0.00103 -0.00199 -0.00132
F25 0.00358 -0.00140 0.00671
F26 -0.00027 -0.00513 -0.00308
F27 -0.00012 -0.00038 0.00080
F28 0.00013 0.00097 -0.00091
F29 -0.00870 -0.00369 -0.00120
F30 0.00036 -0.00215 0.00125
Si1 0.04057 -0.00203 -0.00096
Si2 -0.00126 0.00250 0.00407
Si3 -0.00556 0.00236 -0.00093
Se1 -0.00052 -0.00252 0.00183
Se2 0.00264 0.00293 -0.00149
Se3 0.00257 0.00460 0.00390
Y1 0.01573 0.01066 0.00480
Y2 -0.01576 0.00488 0.00140

F22 moved by -0.01500 0.00000 0.00001; energy -50371.335175
F1 -0.00062 0.00060 0.00041
F2 0.00075 -0.00072 -0.00018
F3 -0.00010 -0.00088 0.00055
F4 0.00204 -0.01460 0.01765
F5 0.00068 -0.00288 0.00356
F6 -0.01602 0.02799 -0.01011
F7 0.00124 -0.00001 -0.00009
F8 -0.03119 -0.03312 -0.00005
F9 0.00177 0.00012 0.00031
F10 -0.00017 0.00000 -0.00005
F11 -0.00044 -0.00018 -0.00008
F12 0.00024 0.00021 -0.00063
F13 0.00041 -0.00475 0.00663
F14 -0.00086 0.00029 0.00025
F15 0.00114 0.00012 -0.00228
F16 0.00068 0.00053 -0.00044
F17 0.00004 0.00047 -0.00008
F18 -0.01323 0.00041 -0.00307
F19 -0.00078 0.00003 -0.00086
F20 -0.00030 -0.00020 -0.00013
F21 -0.00282 -0.00050 -0.00224
F22 0.10055 0.03808 0.00220
F23 0.00273 -0.00607 0.00166
F24 -0.00127 0.00087 0.00054
F25 -0.00382 -0.00062 -0.00867
F26 -0.00123 0.00465 0.00088
F27 -0.00070 -0.00066 0.00220
F28 0.00014 0.00076 -0.00066
F29 0.00996 0.00233 0.00146
F30 -0.00010 -0.00188 0.00130
Si1 -0.04364 0.00220 -0.00205
Si2 0.00220 0.00056 0.00138
Si3 -0.00176 0.00354 -0.00209
Se1 -0.00005 -0.00147 0.00089
Se2 -0.00049 0.00084 0.00033
Se3 -0.00468 -0.00203 -0.00179
Y1 -0.01364 -0.01316 -0.00221
Y2 0.01335 -0.00088 -0.00439

F22 moved by 0.00251 0.01479 0.00001; energy -50371.333514
F1 0.00004 -0.00083 -0.00111
F2 -0.00250 0.00166 0.00341
F3 0.00012 -0.00114 0.00013
F4 0.01546 0.02150 -0.03586
F5 0.00218 0.00033 0.00124
F6 -0.02862 0.02442 -0.01349
F7 0.00109 0.00038 -0.00018
F8 0.03854 0.02629 -0.00224
F9 0.00161 -0.00205 -0.00023
F10 -0.00008 0.00020 -0.00024
F11 -0.00028 0.00111 0.00156
F12 0.00131 0.00257 -0.00020
F13 0.00603 0.00902 -0.02347
F14 0.00051 0.00809 -0.00112
F15 0.00144 0.00174 -0.00244
F16 -0.00025 -0.00086 -0.00069
F17 -0.00075 -0.00030 0.00023
F18 0.01020 -0.00830 0.00165
F19 -0.00049 -0.00056 -0.00015
F20 0.00034 -0.00352 -0.00284
F21 0.00604 0.00249 0.00364
F22 -0.05537 -0.31980 0.01574
F23 -0.00029 0.01931 -0.00135
F24 -0.00129 -0.00397 0.00141
F25 0.00525 -0.00747 0.00777
F26 -0.00922 0.01360 0.00669
F27 0.00031 0.00002 -0.00086
F28 0.00012 0.00129 -0.00135
F29 -0.00626 0.03670 0.03799
F30 -0.00027 -0.00077 0.00062
Si1 0.01682 0.13639 -0.00655
Si2 0.00221 -0.00628 -0.00735
Si3 -0.00355 -0.00462 0.00001
Se1 -0.00081 -0.00453 0.00275
Se2 0.00206 0.00621 -0.00072
Se3 0.00079 0.02174 0.00932
Y1 0.00517 0.01127 0.00119
Y2 -0.00763 0.01866 0.00712

F22 moved by -0.00251 -0.01479 -0.00001; energy -50371.333634
F1 -0.00122 0.00169 0.00233
F2 0.00109 -0.00231 -0.00304
F3 -0.00040 -0.00039 0.00095
F4 -0.01460 -0.02225 0.03659
F5 0.00067 -0.00534 0.00433
F6 0.02837 -0.02407 0.01389
F7 0.00137 -0.00028 -0.00008
F8 -0.03582 -0.02606 0.00156
F9 0.00030 0.00195 0.00005
F10 -0.00026 -0.00018 0.00001
F11 -0.00036 -0.00145 -0.00156
F12 0.00013 -0.00117 -0.00063
F13 -0.00628 -0.00903 0.02186
F14 -0.00010 -0.00636 0.00043
F15 0.00151 -0.00122 -0.00226
F16 0.00096 0.00124 -0.00016
F17 0.00035 0.00087 0.00006
F18 -0.00913 0.00820 -0.00306
F19 -0.00097 0.00024 -0.00095
F20 -0.00086 0.00249 0.00187
F21 -0.00560 -0.00286 -0.00540
F22 0.05464 0.29899 -0.01294
F23 0.00041 -0.01935 0.00340
F24 0.00104 0.00295 -0.00213
F25 -0.00544 0.00560 -0.00957
F26 0.00802 -0.01439 -0.00904
F27 -0.00112 -0.00106 0.00384
F28 0.00015 0.00045 -0.00024
F29 0.00721 -0.03691 -0.03642
F30 0.00051 -0.00323 0.00193
Si1 -0.01767 -0.11484 0.00154
Si2 -0.00126 0.00924 0.01292
Si3 -0.00372 0.01046 -0.00308
Se1 0.00024 0.00053 0.00001
Se2 0.00009 -0.00242 -0.00045
Se3 -0.00297 -0.01919 -0.00701
Y1 -0.00458 -0.01608 0.00078
Y2 0.00528 -0.01447 -0.01028

F22 moved by 0.00087 0.00356 0.01454; energy -50371.335098
F1 -0.00055 0.00012 0.00175
F2 -0.00148 0.00071 0.00097
F3 -0.00064 0.00036 0.00221
F4 -0.01264 -0.02806 0.02038
F5 0.00178 -0.00150 0.00016
F6 0.00214 -0.00659 -0.00755
F7 0.00109 0.00000 0.00061
F8 0.01630 0.01022 -0.01076
F9 -0.00011 -0.00052 0.00007
F10 0.00033 0.00060 0.00163
F11 -0.00039 0.00102 0.00204
F12 0.00099 0.00124 -0.00068
F13 -0.00423 -0.00951 -0.00326
F14 -0.00015 0.00177 -0.00053
F15 0.00103 0.00076 -0.00205
F16 -0.00191 -0.00264 0.00349
F17 -0.00004 0.00032 0.00140
F18 0.00330 -0.00181 -0.00402
F19 -0.00044 -0.00128 0.00171
F20 -0.00111 0.00143 0.00291
F21 0.00179 0.00069 0.00002
F22 -0.01642 -0.06196 -0.09848
F23 -0.00015 0.00570 -0.00353
F24 -0.00131 0.00053 0.00097
F25 0.00856 -0.00080 0.00959
F26 -0.00395 0.00607 -0.00135
F27 -0.00135 -0.00208 0.00390
F28 0.00012 -0.00055 0.00154
F29 -0.00433 0.04535 0.02645
F30 0.00061 -0.00264 0.00086
Si1 0.00182 0.01951 0.04773
Si2 0.00177 -0.00270 -0.00007
Si3 -0.00294 0.00139 0.00082
Se1 -0.00028 -0.00022 -0.00577
Se2 0.00242 0.00226 -0.00935
Se3 0.00414 0.00843 -0.00477
Y1 0.00696 0.00736 0.01760
Y2 -0.00075 0.00703 0.00337

F22 moved by -0.00087 -0.00356 -0.01454; energy -50371.335097
F1 -0.00066 0.00076 -0.00049
F2 0.00004 -0.00138 -0.00055
F3 0.00036 -0.00188 -0.00111
F4 0.01349 0.02766 -0.01908
F5 0.00109 -0.00350 0.00534
F6 -0.00158 0.00636 0.00833
F7 0.00137 0.00011 -0.00086
F8 -0.01469 -0.01065 0.00984
F9 0.00199 0.00042 -0.00027
F10 -0.00066 -0.00057 -0.00185
F11 -0.00024 -0.00136 -0.00199
F12 0.00046 0.00016 -0.00017
F13 0.00417 0.00965 0.00094
F14 0.00058 -0.00002 -0.00012
F15 0.00190 -0.00024 -0.00267
F16 0.00253 0.00291 -0.00421
F17 -0.00036 0.00025 -0.00111
F18 -0.00212 0.00159 0.00260
F19 -0.00102 0.00096 -0.00281
F20 0.00054 -0.00236 -0.00377
F21 -0.00117 -0.00105 -0.00166
F22 0.01683 0.05949 0.09863
F23 0.00025 -0.00569 0.00553
F24 0.00111 -0.00163 -0.00173
F25 -0.00913 -0.00123 -0.01174
F26 0.00252 -0.00659 -0.00081
F27 0.00054 0.00102 -0.00088
F28 0.00015 0.00227 -0.00309
F29 0.00532 -0.04481 -0.02521
F30 -0.00036 -0.00140 0.00167
Si1 -0.00486 -0.01880 -0.05082
Si2 -0.00085 0.00579 0.00548
Si3 -0.00435 0.00449 -0.00377
Se1 -0.00029 -0.00375 0.00842
Se2 -0.00027 0.00147 0.00815
Se3 -0.00612 -0.00579 0.00719
Y1 -0.00493 -0.00964 -0.01470
Y2 -0.00160 -0.00304 -0.00663

F23 moved by 0.01500 0.00000 -0.00001; energy -50371.335169
F1 -0.00050 0.00063 0.00100
F2 -0.00068 0.00130 -0.00173
F3 -0.00017 -0.00069 0.00051
F4 -0.00570 -0.00601 -0.00386
F5 0.01356 -0.00742 -0.00755
F6 0.03262 0.03347 0.00823
F7 0.00133 0.00002 -0.00023
F8 0.01987 -0.03447 0.00554
F9 0.00104 0.00015 -0.00014
F10 -0.00020 -0.00005 -0.00029
F11 0.00033 0.00011 -0.00021
F12 0.00214 0.00141 -0.00054
F13 -0.00039 0.00101 -0.00040
F14 0.00564 0.00058 -0.00390
F15 0.00163 0.00035 -0.00305
F16 0.00059 0.00048 -0.00080
F17 -0.00029 0.00029 0.00013
F18 0.00169 -0.00022 -0.00077
F19 -0.00078 -0.00010 -0.00062
F20 -0.00028 -0.00038 -0.00059
F21 0.00759 -0.00362 0.00283
F22 -0.00264 -0.00071 0.00027
F23 -0.10148 -0.01185 0.01067
F24 0.00086 -0.00032 -0.00086
F25 0.00000 -0.00073 -0.00037
F26 0.00636 0.00667 -0.00451
F27 -0.00032 -0.00056 0.00128
F28 0.00014 0.00097 -0.00098
F29 -0.00345 0.00991 -0.01024
F30 0.00088 -0.00258 0.00057
Si1 0.03826 0.02014 -0.00345
Si2 -0.00692 -0.00057 0.00665
Si3 -0.00738 0.00230 0.00236
Se1 -0.00050 -0.00203 0.00219
Se2 0.00173 0.00153 -0.00052
Se3 -0.00155 -0.00083 0.00169
Y1 0.00706 -0.01106 0.00239
Y2 -0.01009 0.00287 -0.00069

F23 moved by -0.01500 0.00000 0.00001; energy -50371.335168
F1 -0.00067 0.00023 0.00021
F2 -0.00079 -0.00194 0.00214
F3 -0.00011 -0.00084 0.00059
F4 0.00624 0.00539 0.00546
F5 -0.01110 0.00265 0.01345
F6 -0.03322 -0.03444 -0.00786
F7 0.00113 0.00009 -0.00003
F8 -0.01791 0.03342 -0.00608
F9 0.00088 -0.00026 -0.00004
F10 -0.00014 0.00008 0.00006
F11 -0.00096 -0.00044 0.00022
F12 -0.00069 -0.00002 -0.00029
F13 0.00036 -0.00078 -0.00186
F14 -0.00505 0.00120 0.00308
F15 0.00133 0.00017 -0.00165
F16 0.00008 -0.00014 -0.00002
F17 -0.00011 0.00027 0.00016
F18 -0.00051 -0.00008 -0.00068
F19 -0.00067 -0.00022 -0.00048
F20 -0.00025 -0.00062 -0.00035
F21 -0.00707 0.00339 -0.00458
F22 0.00274 -0.00092 0.00040
F23 0.10153 0.01233 -0.00870
F24 -0.00111 -0.00076 0.00012
F25 -0.00022 -0.00129 -0.00143
F26 -0.00767 -0.00686 0.00226
F27 -0.00050 -0.00048 0.00171
F28 0.00013 0.00076 -0.00059
F29 0.00482 -0.01070 0.01067
F30 -0.00064 -0.00143 0.00199
Si1 -0.04081 -0.01868 0.00032
Si2 0.00786 0.00355 -0.00116
Si3 0.00005 0.00358 -0.00540
Se1 -0.00007 -0.00197 0.00053
Se2 0.00043 0.00225 -0.00066
Se3 -0.00053 0.00344 0.00048
Y1 -0.00454 0.00879 0.00042
Y2 0.00777 0.00126 -0.00238

F23 moved by 0.00251 0.01479 0.00001; energy -50371.333360
F1 -0.00117 0.00123 0.00244
F2 0.00522 0.00199 -0.00702
F3 -0.00052 -0.00014 0.00100
F4 -0.00978 0.03605 0.02906
F5 -0.00571 -0.00385 0.01000
F6 0.04210 0.03094 0.00984
F7 0.00157 -0.00044 -0.00029
F8 -0.02851 0.03157 -0.00573
F9 0.00069 0.00194 -0.00028
F10 -0.00039 -0.00022 -0.00015
F11 0.00000 -0.00144 -0.00267
F12 0.00007 -0.00104 0.00046
F13 0.00251 0.00937 0.01067
F14 0.00085 -0.00712 -0.00022
F15 0.00167 -0.00055 -0.00134
F16 0.00157 0.00205 -0.00166
F17 0.00048 0.00091 0.00022
F18 -0.01002 0.01313 -0.00046
F19 -0.00092 0.00011 -0.00074
F20 -0.00059 0.00114 0.00025
F21 -0.00812 -0.00009 -0.00634
F22 0.00563 0.01759 0.00129
F23 -0.02725 -0.33974 0.03043
F24 0.00067 0.00632 -0.00170
F25 -0.00268 0.00879 -0.00871
F26 0.01136 0.00666 -0.00671
F27 -0.00104 -0.00161 0.00398
F28 0.00019 0.00068 -0.00060
F29 0.01066 0.02797 -0.03492
F30 -0.00036 -0.00133 0.00253
Si1 0.01404 0.14271 -0.01288
Si2 -0.00367 0.00427 0.01400
Si3 -0.00265 0.00669 -0.00824
Se1 0.00012 0.00103 0.00115
Se2 0.00003 -0.00243 -0.00157
Se3 -0.00391 -0.01595 0.00103
Y1 0.00332 0.03281 -0.00370
Y2 0.00454 -0.01001 -0.01244

F23 moved by -0.00251 -0.01479 -0.00001; energy -50371.333256
F1 -0.00002 -0.00033 -0.00122
F2 -0.00658 -0.00267 0.00731
F3 0.00024 -0.00140 0.00009
F4 0.01068 -0.03762 -0.02841
F5 0.00867 -0.00128 -0.00457
F6 -0.04283 -0.03130 -0.00941
F7 0.00089 0.00055 0.00003
F8 0.03080 -0.03209 0.00519
F9 0.00122 -0.00204 0.00011
F10 0.00006 0.00025 -0.00009
F11 -0.00063 0.00108 0.00271
F12 0.00136 0.00243 -0.00133
F13 -0.00251 -0.00908 -0.01272
F14 -0.00053 0.00888 -0.00038
F15 0.00127 0.00106 -0.00340
F16 -0.00090 -0.00172 0.00087
F17 -0.00089 -0.00034 0.00006
F18 0.01091 -0.01323 -0.00096
F19 -0.00054 -0.00041 -0.00039
F20 0.00005 -0.00212 -0.00117
F21 0.00872 -0.00039 0.00468
F22 -0.00544 -0.01906 -0.00057
F23 0.03048 0.36008 -0.03034
F24 -0.00091 -0.00744 0.00095
F25 0.00241 -0.01063 0.00666
F26 -0.01244 -0.00696 0.00443
F27 0.00024 0.00059 -0.00101
F28 0.00008 0.00105 -0.00098
F29 -0.00958 -0.02906 0.03604
F30 0.00063 -0.00275 0.00000
Si1 -0.01960 -0.16648 0.01265
Si2 0.00456 -0.00101 -0.00853
Si3 -0.00467 -0.00074 0.00535
Se1 -0.00069 -0.00504 0.00157
Se2 0.00211 0.00617 0.00048
Se3 0.00182 0.01852 0.00102
Y1 -0.00163 -0.02931 0.00594
Y2 -0.00683 0.01385 0.00936

F23 moved by 0.00087 0.00356 0.01454; energy -50371.335317
F1 -0.00079 0.00130 0.00192
F2 -0.00296 -0.00375 0.00127
F3 -0.00055 -0.00008 0.00179
F4 -0.00843 0.03759 0.01919
F5 -0.00852 0.00094 0.00796
F6 0.01646 0.01346 -0.00469
F7 0.00093 0.00008 0.00047
F8 0.00341 -0.00522 -0.00948
F9 0.00027 -0.00015 0.00046
F10 0.00024 0.00065 0.00150
F11 -0.00045 0.00017 0.00134
F12 0.00092 0.00054 0.00035
F13 0.00008 0.00408 0.00015
F14 -0.00272 -0.00040 0.00086
F15 0.00147 0.00044 -0.00123
F16 -0.00032 -0.00082 0.00139
F17 0.00024 0.00062 0.00075
F18 -0.00049 0.00225 -0.00256
F19 -0.00069 -0.00063 0.00064
F20 -0.00046 0.00013 0.00109
F21 0.00342 -0.00318 -0.00082
F22 0.00071 0.00138 -0.00338
F23 0.00073 -0.05570 -0.07165
F24 -0.00032 0.00065 -0.00076
F25 -0.00071 0.00147 -0.00337
F26 0.00174 0.00043 -0.00602
F27 -0.00118 -0.00166 0.00386
F28 0.00011 -0.00019 0.00106
F29 -0.00837 -0.02821 0.01848
F30 -0.00005 -0.00129 0.00205
Si1 0.00245 0.02586 0.04002
Si2 0.00089 0.00414 0.00633
Si3 -0.00262 0.00175 -0.00569
Se1 0.00003 -0.00078 -0.00469
Se2 0.00094 0.00007 -0.00536
Se3 0.00007 0.00308 -0.00436
Y1 0.00222 0.00347 0.01124
Y2 0.00232 -0.00252 -0.00010

F23 moved by -0.00087 -0.00356 -0.01454; energy -50371.335286
F1 -0.00040 -0.00044 -0.00069
F2 0.00155 0.00316 -0.00088
F3 0.00027 -0.00145 -0.00070
F4 0.00935 -0.03970 -0.01831
F5 0.01115 -0.00587 -0.00239
F6 -0.01616 -0.01325 0.00551
F7 0.00153 0.00003 -0.00072
F8 -0.00194 0.00527 0.00865
F9 0.00163 0.00004 -0.00064
F10 -0.00057 -0.00062 -0.00172
F11 -0.00018 -0.00050 -0.00130
F12 0.00054 0.00086 -0.00119
F13 -0.00011 -0.00375 -0.00237
F14 0.00321 0.00219 -0.00155
F15 0.00148 0.00007 -0.00348
F16 0.00098 0.00115 -0.00220
F17 -0.00065 -0.00006 -0.00046
F18 0.00165 -0.00252 0.00111
F19 -0.00077 0.00031 -0.00174
F20 -0.00008 -0.00111 -0.00202
F21 -0.00282 0.00286 -0.00081
F22 -0.00061 -0.00300 0.00406
F23 -0.00048 0.05656 0.07369
F24 0.00009 -0.00175 0.00003
F25 0.00048 -0.00347 0.00157
F26 -0.00324 -0.00088 0.00383
F27 0.00038 0.00061 -0.00087
F28 0.00016 0.00192 -0.00263
F29 0.00939 0.02677 -0.01773
F30 0.00030 -0.00273 0.00050
Si1 -0.00540 -0.02454 -0.04280
Si2 0.00003 -0.00111 -0.00093
Si3 -0.00468 0.00412 0.00267
Se1 -0.00060 -0.00323 0.00739
Se2 0.00124 0.00372 0.00418
Se3 -0.00214 -0.00046 0.00648
Y1 0.00016 -0.00580 -0.00846
Y2 -0.00475 0.00660 -0.00310

F24 moved by 0.01500 0.00000 -0.00001; energy -50371.335183
F1 0.00257 -0.00053 -0.00182
F2 0.03065 0.03221 -0.00118
F3 0.00084 -0.00194 0.00075
F4 0.00041 -0.00398 -0.00099
F5 0.00100 -0.00255 0.00312
F6 0.00340 0.00044 0.00170
F7 0.00043 0.00064 -0.00002
F8 -0.00090 0.00032 0.00027
F9 0.00124 -0.00014 0.00004
F10 -0.00022 0.00014 -0.00020
F11 -0.00810 -0.00206 -0.00139
F12 0.00062 0.00078 -0.00043
F13 0.00035 -0.00008 -0.00121
F14 -0.00240 0.00702 -0.00127
F15 0.00149 0.00027 -0.00225
F16 0.00033 0.00007 -0.00028
F17 0.00184 0.00094 0.00037
F18 0.00571 -0.00109 0.00630
F19 -0.00027 -0.00050 0.00001
F20 -0.00022 -0.00044 -0.00034
F21 0.01595 -0.02697 0.01070
F22 0.00119 -0.00221 -0.00063
F23 0.00104 0.00072 0.00059
F24 -0.09946 -0.03622 -0.00819
F25 0.01387 -0.00154 0.00009
F26 -0.00155 0.01222 -0.01714
F27 -0.00128 0.00153 -0.00067
F28 0.00001 0.00110 -0.00097
F29 0.00066 -0.00065 0.00053
F30 0.00000 -0.00204 0.00126
Si1 -0.00292 0.00113 -0.00044
Si2 0.04415 0.00255 0.00374
Si3 -0.00305 0.00280 -0.00154
Se1 0.00035 -0.00402 0.00217
Se2 -0.00526 0.00509 0.00022
Se3 -0.00147 0.00163 0.00073
Y1 -0.01335 0.00250 0.00377
Y2 0.01233 0.01286 0.00465

F24 moved by -0.01500 0.00000 0.00001; energy -50371.335187
F1 -0.00378 0.00143 0.00304
F2 -0.03293 -0.03396 0.00155
F3 -0.00111 0.00039 0.00032
F4 0.00027 0.00311 0.00243
F5 0.00187 -0.00245 0.00239
F6 -0.00312 -0.00032 -0.00109
F7 0.00204 -0.00053 -0.00023
F8 0.00259 -0.00058 -0.00101
F9 0.00067 0.00002 -0.00022
F10 -0.00010 -0.00009 0.00000
F11 0.00744 0.00218 0.00173
F12 0.00083 0.00063 -0.00042
F13 -0.00038 0.00028 -0.00107
F14 0.00284 -0.00508 0.00058
F15 0.00146 0.00026 -0.00247
F16 0.00034 0.00025 -0.00053
F17 -0.00226 -0.00038 -0.00010
F18 -0.00451 0.00076 -0.00760
F19 -0.00119 0.00020 -0.00115
F20 -0.00031 -0.00056 -0.00060
F21 -0.01525 0.02611 -0.01215
F22 -0.00110 0.00054 0.00134
F23 -0.00093 -0.00056 0.00144
F24 0.09919 0.03500 0.00696
F25 -0.01372 -0.00044 -0.00183
F26 0.00036 -0.01254 0.01484
F27 0.00048 -0.00255 0.00362
F28 0.00026 0.00064 -0.00060
F29 0.00054 -0.00032 0.00004
F30 0.00026 -0.00199 0.00128
Si1 -0.00016 -0.00064 -0.00262
Si2 -0.04322 0.00067 0.00158
Si3 -0.00425 0.00305 -0.00143
Se1 -0.00100 -0.00011 0.00051
Se2 0.00738 -0.00129 -0.00132
Se3 -0.00060 0.00106 0.00142
Y1 0.01562 -0.00416 -0.00105
Y2 -0.01455 -0.00805 -0.00754

F24 moved by 0.00251 0.01479 0.00001; energy -50371.333796
F1 0.00157 0.00253 -0.00296
F2 0.03583 0.02563 -0.00206
F3 0.00086 -0.00315 -0.00100
F4 -0.00680 0.01070 0.00727
F5 0.00117 -0.00219 0.00128
F6 0.00663 0.00287 0.00494
F7 0.00061 0.00257 0.00011
F8 -0.00162 0.00193 0.00305
F9 0.00130 -0.00035 0.00004
F10 0.00207 0.00216 0.00176
F11 -0.00294 0.04583 0.03539
F12 0.00085 0.00121 -0.00078
F13 0.00016 -0.00135 -0.00270
F14 -0.00006 0.02024 -0.00309
F15 0.00128 0.00045 -0.00282
F16 0.00020 -0.00019 -0.00014
F17 -0.00051 -0.00036 -0.00112
F18 0.00734 -0.00853 0.00629
F19 -0.00087 0.00079 -0.00276
F20 -0.00022 -0.00070 -0.00056
F21 -0.02702 0.02329 -0.01550
F22 -0.00117 -0.00433 0.00213
F23 0.00044 0.00706 0.00047
F24 -0.05130 -0.27633 0.01274
F25 0.00897 -0.00827 0.00056
F26 0.01391 0.01785 -0.03376
F27 0.00193 0.01433 -0.01194
F28 -0.00004 0.00248 -0.00231
F29 0.00043 0.00002 0.00181
F30 0.00012 -0.00230 0.00085
Si1 0.00004 -0.00699 -0.01105
Si2 0.01710 0.10894 -0.00769
Si3 -0.00317 0.00210 0.00124
Se1 -0.00727 -0.02128 0.00153
Se2 0.00177 0.00560 0.00696
Se3 -0.00115 0.00360 0.00055
Y1 -0.00581 0.01583 0.01040
Y2 0.00533 0.01831 0.00291

F24 moved by -0.00251 -0.01479 -0.00001; energy -50371.333721
F1 -0.00262 -0.00173 0.00406
F2 -0.03830 -0.02677 0.00246
F3 -0.00108 0.00157 0.00208
F4 0.00726 -0.01136 -0.00571
F5 0.00170 -0.00280 0.00423
F6 -0.00617 -0.00273 -0.00422
F7 0.00182 -0.00244 -0.00037
F8 0.00326 -0.00220 -0.00374
F9 0.00062 0.00023 -0.00022
F10 -0.00242 -0.00215 -0.00204
F11 0.00250 -0.04710 -0.03630
F12 0.00060 0.00020 -0.00006
F13 -0.00020 0.00156 0.00042
F14 0.00047 -0.01826 0.00239
F15 0.00166 0.00008 -0.00189
F16 0.00046 0.00052 -0.00066
F17 0.00009 0.00090 0.00140
F18 -0.00621 0.00805 -0.00776
F19 -0.00057 -0.00114 0.00169
F20 -0.00032 -0.00029 -0.00038
F21 0.02811 -0.02385 0.01409
F22 0.00127 0.00257 -0.00148
F23 -0.00032 -0.00685 0.00156
F24 0.05219 0.29371 -0.01720
F25 -0.00914 0.00609 -0.00239
F26 -0.01551 -0.01830 0.03209
F27 -0.00274 -0.01511 0.01464
F28 0.00030 -0.00071 0.00070
F29 0.00077 -0.00100 -0.00122
F30 0.00014 -0.00173 0.00169
Si1 -0.00313 0.00759 0.00790
Si2 -0.01842 -0.12627 0.01617
Si3 -0.00413 0.00375 -0.00421
Se1 0.00673 0.01722 0.00133
Se2 0.00021 -0.00154 -0.00813
Se3 -0.00092 -0.00090 0.00159
Y1 0.00805 -0.01768 -0.00750
Y2 -0.00601 -0.01110 -0.00498

F24 moved by 0.00087 0.00356 0.01454; energy -50371.335152
F1 0.00247 -0.00051 -0.00362
F2 0.01365 0.00983 -0.00971
F3 0.00218 -0.00304 0.00061
F4 -0.00219 0.00416 0.00007
F5 0.00142 -0.00276 0.00399
F6 0.00170 0.00087 0.00101
F7 0.00171 0.00051 0.00041
F8 -0.00001 0.00080 0.00021
F9 0.00142 -0.00007 0.00059
F10 0.00166 0.00169 0.00261
F11 -0.00217 0.04481 0.02318
F12 0.00076 0.00066 0.00049
F13 0.00033 0.00093 0.00089
F14 -0.00002 0.00593 -0.00470
F15 0.00172 0.00019 -0.00114
F16 0.00002 -0.00058 0.00116
F17 -0.00051 -0.00022 -0.00040
F18 0.01058 -0.00045 0.00736
F19 -0.00052 -0.00070 -0.00047
F20 -0.00036 0.00049 0.00125
F21 0.00277 -0.00692 -0.00760
F22 -0.00115 0.00020 0.00171
F23 -0.00032 0.00056 0.00080
F24 -0.02192 -0.05375 -0.09190
F25 0.00282 -0.00183 -0.00570
F26 -0.01343 -0.02448 0.01776
F27 -0.00046 -0.00165 -0.00118
F28 0.00024 0.00033 0.00050
F29 0.00031 -0.00042 0.00198
F30 0.00014 -0.00204 0.00234
Si1 -0.00044 -0.00314 -0.00336
Si2 0.00382 0.00906 0.04842
Si3 -0.00392 0.00332 -0.00642
Se1 -0.00492 -0.00881 -0.00468
Se2 -0.00395 0.00786 0.00539
Se3 -0.00143 0.00051 -0.00529
Y1 0.00094 0.00346 0.00704
Y2 0.00704 0.01518 0.01645

F24 moved by -0.00087 -0.00356 -0.01454; energy -50371.335166
F1 -0.00365 0.00138 0.00483
F2 -0.01498 -0.01032 0.01028
F3 -0.00251 0.00152 0.00042
F4 0.00282 -0.00500 0.00136
F5 0.00146 -0.00223 0.00150
F6 -0.00142 -0.00075 -0.00040
F7 0.00073 -0.00039 -0.00067
F8 0.00170 -0.00106 -0.00095
F9 0.00050 -0.00004 -0.00077
F10 -0.00201 -0.00168 -0.00287
F11 0.00168 -0.04638 -0.02367
F12 0.00069 0.00074 -0.00134
F13 -0.00036 -0.00074 -0.00319
F14 0.00044 -0.00400 0.00403
F15 0.00122 0.00033 -0.00359
F16 0.00065 0.00091 -0.00197
F17 0.00009 0.00078 0.00069
F18 -0.00907 0.00012 -0.00849
F19 -0.00093 0.00039 -0.00063
F20 -0.00018 -0.00149 -0.00219
F21 -0.00240 0.00685 0.00577
F22 0.00120 -0.00188 -0.00100
F23 0.00041 -0.00038 0.00121
F24 0.02130 0.05268 0.09130
F25 -0.00307 -0.00025 0.00389
F26 0.01174 0.02355 -0.01971
F27 -0.00035 0.00063 0.00417
F28 0.00003 0.00141 -0.00208
F29 0.00090 -0.00055 -0.00142
F30 0.00011 -0.00199 0.00019
Si1 -0.00262 0.00360 0.00032
Si2 -0.00289 -0.00572 -0.04304
Si3 -0.00338 0.00254 0.00347
Se1 0.00441 0.00481 0.00744
Se2 0.00615 -0.00406 -0.00661
Se3 -0.00065 0.00218 0.00745
Y1 0.00130 -0.00510 -0.00409
Y2 -0.00908 -0.01043 -0.01961

F25 moved by 0.01500 0.00000 -0.00001; energy -50371.335290
F1 -0.01072 -0.00179 0.00893
F2 0.01335 -0.01673 -0.00067
F3 0.00057 -0.00693 -0.00197
F4 0.00824 0.00205 0.00180
F5 0.00114 -0.00244 0.00234
F6 -0.00474 -0.00034 -0.00141
F7 0.00188 -0.00023 -0.00004
F8 0.00567 -0.00080 -0.00323
F9 0.00020 0.00013 -0.00047
F10 0.00023 0.00030 0.00040
F11 0.00102 0.00061 0.00185
F12 0.00067 0.00061 -0.00081
F13 -0.00007 0.00062 -0.00035
F14 0.00158 -0.00695 0.00163
F15 0.00110 0.00032 -0.00303
F16 0.00042 0.00055 -0.00095
F17 -0.00494 -0.00122 0.00505
F18 0.00550 0.00455 -0.02612
F19 -0.00472 0.00479 -0.01098
F20 -0.00038 -0.00070 -0.00092
F21 0.00266 0.00604 -0.00264
F22 0.00373 0.00394 0.00812
F23 0.00016 -0.00246 0.00103
F24 0.01349 0.00618 0.00017
F25 -0.08477 0.03391 0.02193
F26 0.00178 -0.00051 -0.00124
F27 0.00377 -0.00092 0.00548
F28 0.00025 0.00080 -0.00075
F29 0.00086 0.00026 -0.00051
F30 0.00020 -0.00186 0.00081
Si1 -0.00341 -0.00392 -0.00163
Si2 -0.01324 -0.00085 -0.00045
Si3 -0.00330 0.00258 0.00062
Se1 -0.00117 -0.00190 -0.00079
Se2 0.01874 0.00555 0.00348
Se3 -0.00011 0.00060 0.00261
Y1 0.01603 -0.00867 0.00508
Y2 0.02832 -0.01522 -0.01236

F25 moved by -0.01500 0.00000 0.00001; energy -50371.335283
F1 0.00958 0.00249 -0.00757
F2 -0.01475 0.01564 0.00104
F3 -0.00085 0.00536 0.00307
F4 -0.00757 -0.00286 -0.00031
F5 0.00174 -0.00255 0.00317
F6 0.00505 0.00040 0.00200
F7 0.00058 0.00035 -0.00022
F8 -0.00404 0.00053 0.00255
F9 0.00172 -0.00026 0.00029
F10 -0.00056 -0.00027 -0.00064
F11 -0.00163 -0.00095 -0.00183
F12 0.00078 0.00080 -0.00003
F13 0.00002 -0.00046 -0.00203
F14 -0.00114 0.00893 -0.00233
F15 0.00184 0.00020 -0.00170
F16 0.00025 -0.00022 0.00013
F17 0.00450 0.00170 -0.00464
F18 -0.00422 -0.00495 0.02514
F19 0.00322 -0.00504 0.00975
F20 -0.00015 -0.00031 -0.00003
F21 -0.00191 -0.00645 0.00106
F22 -0.00367 -0.00562 -0.00732
F23 -0.00007 0.00272 0.00100
F24 -0.01410 -0.00749 -0.00092
F25 0.08675 -0.03792 -0.02471
F26 -0.00330 0.00008 -0.00090
F27 -0.00458 -0.00010 -0.00255
F28 0.00002 0.00094 -0.00084
F29 0.00033 -0.00123 0.00108
F30 0.00005 -0.00217 0.00173
Si1 0.00046 0.00443 -0.00145
Si2 0.01408 0.00395 0.00580
Si3 -0.00402 0.00327 -0.00359
Se1 0.00058 -0.00214 0.00356
Se2 -0.01623 -0.00154 -0.00494
Se3 -0.00195 0.00212 -0.00042
Y1 -0.01384 0.00694 -0.00234
Y2 -0.03299 0.02168 0.00997

F25 moved by 0.00251 0.01479 0.00001; energy -50371.335062
F1 -0.00123 0.02421 -0.01947
F2 -0.01925 0.01428 0.00300
F3 0.00196 -0.00755 -0.00490
F4 -0.00033 0.00282 0.00469
F5 0.00253 -0.00157 0.00067
F6 0.00327 0.00660 0.00748
F7 0.00024 0.00110 -0.00011
F8 -0.00104 0.00060 0.00284
F9 0.00101 -0.00057 -0.00057
F10 0.00007 0.00020 -0.00062
F11 -0.00086 0.00198 0.00431
F12 0.00094 0.00113 -0.00106
F13 -0.00173 -0.00476 -0.01040
F14 0.00025 0.01002 -0.00043
F15 0.00127 0.00052 -0.00351
F16 0.00036 0.00041 -0.00179
F17 -0.00195 -0.00382 0.00077
F18 0.00691 -0.01258 -0.00414
F19 -0.00219 0.00233 -0.00708
F20 -0.00006 -0.00178 -0.00227
F21 0.01366 0.01127 -0.00152
F22 0.00028 -0.00651 0.00343
F23 0.00035 0.00927 0.00114
F24 0.00166 -0.00645 0.00067
F25 0.02121 -0.11997 0.04453
F26 -0.00257 0.00034 -0.00131
F27 0.00104 0.00185 -0.00043
F28 0.00016 0.00211 -0.00248
F29 0.00087 -0.00032 0.00107
F30 0.00016 -0.00198 0.00046
Si1 -0.00504 -0.00445 -0.01023
Si2 0.00035 -0.00236 -0.00291
Si3 -0.00426 0.00168 0.00275
Se1 0.00058 -0.00850 0.00456
Se2 0.00227 0.02112 0.00680
Se3 -0.00027 0.00629 0.00666
Y1 -0.00280 0.03044 -0.01752
Y2 -0.01785 0.03261 -0.00305

F25 moved by -0.00251 -0.01479 -0.00001; energy -50371.335093
F1 -0.00002 -0.02244 0.01987
F2 0.01829 -0.01527 -0.00265
F3 -0.00223 0.00603 0.00597
F4 0.00105 -0.00367 -0.00325
F5 0.00033 -0.00342 0.00487
F6 -0.00301 -0.00634 -0.00672
F7 0.00220 -0.00099 -0.00015
F8 0.00274 -0.00089 -0.00358
F9 0.00089 0.00046 0.00039
F10 -0.00041 -0.00018 0.00039
F11 0.00024 -0.00230 -0.00431
F12 0.00051 0.00027 0.00023
F13 0.00171 0.00506 0.00828
F14 0.00015 -0.00829 -0.00025
F15 0.00168 0.00000 -0.00119
F16 0.00031 -0.00008 0.00101
F17 0.00150 0.00435 -0.00031
F18 -0.00561 0.01241 0.00243
F19 0.00075 -0.00269 0.00603
F20 -0.00048 0.00080 0.00135
F21 -0.01343 -0.01202 -0.00001
F22 -0.00021 0.00481 -0.00283
F23 -0.00024 -0.00917 0.00088
F24 -0.00188 0.00543 -0.00143
F25 -0.02101 0.11782 -0.04751
F26 0.00109 -0.00075 -0.00087
F27 -0.00188 -0.00293 0.00342
F28 0.00011 -0.00038 0.00091
F29 0.00034 -0.00067 -0.00050
F30 0.00009 -0.00205 0.00208
Si1 0.00194 0.00511 0.00719
Si2 0.00065 0.00523 0.00842
Si3 -0.00303 0.00418 -0.00579
Se1 -0.00113 0.00454 -0.00183
Se2 0.00004 -0.01712 -0.00832
Se3 -0.00181 -0.00367 -0.00458
Y1 0.00557 -0.03348 0.02209
Y2 0.01416 -0.02769 0.00033

F25 moved by 0.00087 0.00356 0.01454; energy -50371.335078
F1 0.00538 -0.01251 -0.00361
F2 -0.00634 0.00570 -0.00664
F3 -0.00245 0.00748 0.00479
F4 0.00051 0.00029 -0.00395
F5 0.00011 -0.00332 0.00564
F6 0.00051 0.00619 0.00233
F7 0.00106 -0.00031 0.00012
F8 0.00145 0.00089 -0.00134
F9 0.00185 0.00011 0.00126
F10 -0.00030 -0.00013 0.00078
F11 -0.00005 -0.00058 -0.00403
F12 0.00064 0.00053 0.00108
F13 0.00166 0.00365 0.00664
F14 0.00011 0.00328 -0.00345
F15 0.00216 -0.00008 0.00020
F16 -0.00031 -0.00130 0.00296
F17 -0.00223 -0.00478 0.01981
F18 -0.02326 -0.00083 0.02741
F19 0.00257 -0.00741 0.01237
F20 -0.00057 0.00209 0.00356
F21 -0.00238 -0.00027 -0.00690
F22 0.00775 0.00518 0.00979
F23 0.00064 -0.00544 0.00040
F24 0.00151 -0.00054 -0.00526
F25 0.02624 0.01305 -0.12095
F26 0.00170 -0.00152 -0.00565
F27 -0.00513 -0.00334 -0.00132
F28 0.00006 -0.00044 0.00151
F29 0.00028 -0.00017 0.00351
F30 0.00012 -0.00237 0.00299
Si1 -0.00572 -0.00598 -0.00117
Si2 0.00182 0.00022 0.01788
Si3 -0.00336 0.00421 -0.01000
Se1 -0.00044 0.00251 -0.00213
Se2 0.00643 0.00573 -0.01078
Se3 -0.00205 -0.00220 -0.01278
Y1 0.00308 -0.01720 0.04487
Y2 -0.01304 0.00959 0.03010

F25 moved by -0.00087 -0.00356 -0.01454; energy -50371.335118
F1 -0.00666 0.01339 0.00513
F2 0.00485 -0.00628 0.00715
F3 0.00220 -0.00914 -0.00370
F4 0.00019 -0.00123 0.00536
F5 0.00277 -0.00167 -0.00015
F6 -0.00029 -0.00595 -0.00170
F7 0.00141 0.00042 -0.00037
F8 0.00031 -0.00117 0.00052
F9 0.00006 -0.00023 -0.00145
F10 -0.00002 0.00018 -0.00098
F11 -0.00059 0.00027 0.00416
F12 0.00081 0.00087 -0.00194
F13 -0.00171 -0.00347 -0.00899
F14 0.00031 -0.00151 0.00280
F15 0.00078 0.00060 -0.00493
F16 0.00098 0.00163 -0.00378
F17 0.00172 0.00556 -0.02065
F18 0.02362 0.00044 -0.02806
F19 -0.00410 0.00726 -0.01374
F20 0.00003 -0.00310 -0.00452
F21 0.00310 0.00004 0.00526
F22 -0.00742 -0.00676 -0.00886
F23 -0.00053 0.00548 0.00159
F24 -0.00167 -0.00051 0.00456
F25 -0.02590 -0.01397 0.11747
F26 -0.00317 0.00109 0.00343
F27 0.00441 0.00232 0.00438
F28 0.00021 0.00217 -0.00308
F29 0.00093 -0.00080 -0.00298
F30 0.00014 -0.00166 -0.00045
Si1 0.00263 0.00652 -0.00172
Si2 -0.00091 0.00272 -0.01251
Si3 -0.00394 0.00165 0.00708
Se1 -0.00015 -0.00658 0.00477
Se2 -0.00418 -0.00200 0.00960
Se3 -0.00001 0.00490 0.01499
Y1 -0.00037 0.01357 -0.04027
Y2 0.01014 -0.00505 -0.03336

F26 moved by 0.01500 0.00000 -0.00001; energy -50371.334829
F1 -0.00006 -0.00030 0.00034
F2 0.01046 0.00381 0.04214
F3 -0.00023 -0.00097 0.00036
F4 -0.00067 -0.00002 0.00250
F5 0.00802 -0.00502 0.00979
F6 0.00282 -0.00019 0.00157
F7 0.00067 0.00036 -0.00015
F8 -0.00065 -0.00019 0.00024
F9 0.00126 -0.00041 -0.00035
F10 -0.00051 -0.00018 -0.00068
F11 -0.00251 -0.00115 -0.00318
F12 0.00014 0.00056 -0.00020
F13 0.00094 -0.00203 -0.00599
F14 -0.00555 -0.01024 -0.00727
F15 0.00162 0.00027 -0.00173
F16 0.00043 0.00038 -0.00125
F17 -0.00011 0.00018 0.00019
F18 0.01168 -0.00357 -0.00015
F19 -0.00063 -0.00017 -0.00061
F20 -0.00009 -0.00118 -0.00144
F21 0.05232 -0.00700 -0.02353
F22 0.00056 -0.00959 -0.00086
F23 0.00698 0.01077 0.00051
F24 -0.00123 0.01448 -0.01692
F25 0.00242 -0.00326 0.00196
F26 -0.14567 0.00953 0.01834
F27 -0.00059 -0.00004 0.00073
F28 0.00003 0.00122 -0.00140
F29 0.00099 -0.00076 -0.00064
F30 -0.00043 -0.00151 0.00156
Si1 -0.00172 -0.00054 -0.00369
Si2 0.05035 -0.00205 -0.00661
Si3 -0.00189 0.00264 -0.00541
Se1 0.00099 -0.00208 0.00382
Se2 0.00134 0.00307 -0.00085
Se3 -0.00092 0.00382 0.00490
Y1 0.01324 -0.00086 -0.00117
Y2 -0.00384 0.00221 -0.00487

F26 moved by -0.01500 0.00000 0.00001; energy -50371.334840
F1 -0.00114 0.00118 0.00088
F2 -0.01161 -0.00453 -0.04225
F3 -0.00004 -0.00057 0.00073
F4 0.00138 -0.00090 -0.00112
F5 -0.00500 -0.00010 -0.00403
F6 -0.00261 0.00030 -0.00101
F7 0.00178 -0.00024 -0.00010
F8 0.00238 -0.00007 -0.00102
F9 0.00065 0.00031 0.00018
F10 0.00019 0.00022 0.00047
F11 0.00184 0.00083 0.00327
F12 0.00130 0.00084 -0.00064
F13 -0.00098 0.00231 0.00388
F14 0.00579 0.01254 0.00688
F15 0.00132 0.00025 -0.00296
F16 0.00024 -0.00006 0.00047
F17 -0.00030 0.00039 0.00010
F18 -0.01063 0.00366 -0.00129
F19 -0.00082 -0.00015 -0.00049
F20 -0.00045 0.00020 0.00053
F21 -0.05039 0.00624 0.02083
F22 -0.00040 0.00806 0.00154
F23 -0.00704 -0.01099 0.00153
F24 0.00068 -0.01578 0.01637
F25 -0.00266 0.00132 -0.00388
F26 0.14642 -0.01010 -0.01855
F27 -0.00022 -0.00101 0.00228
F28 0.00023 0.00050 -0.00015
F29 0.00021 -0.00022 0.00121
F30 0.00068 -0.00253 0.00098
Si1 -0.00140 0.00112 0.00073
Si2 -0.04923 0.00481 0.01059
Si3 -0.00535 0.00321 0.00241
Se1 -0.00157 -0.00193 -0.00119
Se2 0.00079 0.00073 -0.00032
Se3 -0.00117 -0.00121 -0.00286
Y1 -0.01462 -0.00038 0.00409
Y2 0.00157 0.00179 0.00195

F26 moved by 0.00251 0.01479 0.00001; energy -50371.335192
F1 -0.00160 0.00180 0.00133
F2 0.00514 -0.01229 0.01294
F3 -0.00034 -0.00070 0.00070
F4 0.00067 0.00177 0.00053
F5 -0.00068 -0.00337 0.00078
F6 -0.00037 0.00240 -0.00022
F7 0.00099 0.00025 0.00002
F8 0.00160 0.00180 -0.00067
F9 0.00099 0.00000 0.00004
F10 -0.00005 0.00016 0.00014
F11 -0.00109 -0.00253 0.00117
F12 0.00054 0.00051 -0.00089
F13 -0.00046 -0.00035 -0.00025
F14 -0.00724 0.03793 0.02772
F15 0.00139 0.00010 -0.00260
F16 0.00026 0.00001 -0.00007
F17 -0.00009 0.00044 0.00009
F18 0.00620 0.00267 -0.00112
F19 -0.00084 0.00012 -0.00083
F20 -0.00031 -0.00019 -0.00009
F21 -0.00309 -0.00738 -0.00054
F22 -0.00481 0.01269 0.00329
F23 0.00775 0.00747 -0.00019
F24 0.01199 0.01808 -0.03258
F25 0.00003 -0.00081 -0.00187
F26 -0.01578 -0.09671 -0.03069
F27 -0.00001 0.00100 0.00162
F28 0.00010 0.00071 -0.00050
F29 0.00075 0.00141 0.00018
F30 0.00042 -0.00275 0.00148
Si1 -0.00312 -0.01259 0.00034
Si2 0.00328 0.04777 0.01832
Si3 -0.00352 0.00510 0.00021
Se1 -0.00019 -0.00261 -0.00040
Se2 0.00201 0.00039 -0.00006
Se3 -0.00089 0.00059 -0.00086
Y1 0.00337 0.01026 0.00401
Y2 -0.00303 -0.01316 -0.00042

F26 moved by -0.00251 -0.01479 -0.00001; energy -50371.335204
F1 0.00043 -0.00094 -0.00012
F2 -0.00633 0.01183 -0.01210
F3 0.00007 -0.00084 0.00039
F4 0.00001 -0.00268 0.00088
F5 0.00356 -0.00160 0.00472
F6 0.00060 -0.00228 0.00080
F7 0.00145 -0.00013 -0.00027
F8 0.00012 -0.00207 -0.00010
F9 0.00093 -0.00012 -0.00022
F10 -0.00028 -0.00012 -0.00035
F11 0.00045 0.00223 -0.00108
F12 0.00091 0.00089 0.00005
F13 0.00041 0.00056 -0.00203
F14 0.00793 -0.03717 -0.02939
F15 0.00156 0.00042 -0.00211
F16 0.00040 0.00032 -0.00073
F17 -0.00032 0.00012 0.00020
F18 -0.00483 -0.00294 -0.00033
F19 -0.00061 -0.00044 -0.00027
F20 -0.00022 -0.00080 -0.00084
F21 0.00344 0.00710 -0.00094
F22 0.00468 -0.01399 -0.00250
F23 -0.00793 -0.00752 0.00223
F24 -0.01202 -0.01899 0.03108
F25 -0.00024 -0.00124 0.00006
F26 0.01382 0.09610 0.02875
F27 -0.00080 -0.00204 0.00135
F28 0.00016 0.00102 -0.00106
F29 0.00045 -0.00237 0.00040
F30 -0.00016 -0.00129 0.00107
Si1 0.00003 0.01307 -0.00333
Si2 -0.00234 -0.04434 -0.01229
Si3 -0.00382 0.00077 -0.00323
Se1 -0.00038 -0.00144 0.00309
Se2 0.00014 0.00344 -0.00112
Se3 -0.00117 0.00209 0.00296
Y1 -0.00072 -0.01195 -0.00100
Y2 0.00063 0.01734 -0.00261

F26 moved by 0.00087 0.00356 0.01454; energy -50371.333787
F1 -0.00095 0.00122 0.00073
F2 0.03901 0.00216 0.05543
F3 0.00002 -0.00127 0.00148
F4 0.00205 -0.00041 -0.00372
F5 0.00884 -0.00575 0.00711
F6 -0.00294 0.00069 -0.00294
F7 0.00023 0.00081 0.00113
F8 0.00217 0.00017 -0.00326
F9 0.00083 0.00056 0.00069
F10 0.00084 0.00150 0.00292
F11 -0.00240 0.00225 0.00615
F12 0.00104 -0.00049 0.00151
F13 -0.00306 0.00433 0.00356
F14 -0.00629 0.03767 0.01600
F15 0.00226 -0.00023 -0.00009
F16 0.00006 -0.00048 0.00168
F17 -0.00031 0.00007 0.00040
F18 0.00242 0.00502 -0.00524
F19 -0.00060 -0.00090 0.00082
F20 -0.00053 0.00128 0.00234
F21 -0.02422 0.00036 0.00036
F22 -0.00303 0.01031 -0.00116
F23 -0.00117 -0.00278 -0.00284
F24 -0.01262 -0.02537 0.01853
F25 -0.00020 -0.00119 -0.00554
F26 0.00828 -0.05352 -0.27748
F27 -0.00060 -0.00133 0.00297
F28 0.00005 -0.00052 0.00212
F29 0.00064 -0.00003 -0.00036
F30 0.00099 -0.00197 0.00444
Si1 -0.00185 -0.00366 0.00795
Si2 -0.02114 0.03043 0.15680
Si3 -0.00819 0.00702 -0.01342
Se1 -0.00018 -0.00410 -0.00897
Se2 0.00011 0.00459 -0.00318
Se3 -0.00080 -0.00436 -0.00850
Y1 0.01938 0.00010 0.03014
Y2 0.00185 -0.00218 0.01145

F26 moved by -0.00087 -0.00356 -0.01454; energy -50371.333719
F1 -0.00024 -0.00036 0.00051
F2 -0.04211 -0.00286 -0.05706
F3 -0.00030 -0.00025 -0.00038
F4 -0.00137 -0.00050 0.00516
F5 -0.00577 0.00067 -0.00159
F6 0.00321 -0.00057 0.00353
F7 0.00223 -0.00070 -0.00139
F8 -0.00047 -0.00044 0.00249
F9 0.00108 -0.00067 -0.00087
F10 -0.00117 -0.00147 -0.00314
F11 0.00179 -0.00258 -0.00611
F12 0.00042 0.00187 -0.00234
F13 0.00291 -0.00406 -0.00579
F14 0.00689 -0.03678 -0.01702
F15 0.00070 0.00074 -0.00462
F16 0.00061 0.00081 -0.00249
F17 -0.00010 0.00050 -0.00011
F18 -0.00116 -0.00541 0.00376
F19 -0.00086 0.00057 -0.00190
F20 0.00000 -0.00227 -0.00327
F21 0.02495 -0.00067 -0.00186
F22 0.00308 -0.01194 0.00175
F23 0.00137 0.00306 0.00481
F24 0.01258 0.02470 -0.01945
F25 -0.00002 -0.00085 0.00379
F26 -0.01500 0.05674 0.29586
F27 -0.00021 0.00027 0.00003
F28 0.00022 0.00225 -0.00368
F29 0.00057 -0.00094 0.00088
F30 -0.00071 -0.00206 -0.00183
Si1 -0.00123 0.00412 -0.01093
Si2 0.02821 -0.03076 -0.16968
Si3 0.00077 -0.00107 0.01037
Se1 -0.00040 0.00011 0.01165
Se2 0.00207 -0.00081 0.00195
Se3 -0.00126 0.00697 0.01062
Y1 -0.01703 -0.00174 -0.02704
Y2 -0.00423 0.00637 -0.01458

F27 moved by 0.01500 0.00000 -0.00001; energy -50371.335307
F1 0.03210 -0.00514 0.00039
F2 -0.00190 0.00024 0.00006
F3 -0.00096 0.00040 0.00271
F4 0.00494 -0.00100 -0.01281
F5 0.00167 -0.00263 0.00231
F6 0.00179 0.00000 0.00007
F7 -0.00653 -0.01633 0.01025
F8 -0.00059 -0.00003 -0.00106
F9 0.00134 -0.00005 -0.00024
F10 -0.00787 -0.00383 0.00152
F11 -0.00088 0.00446 0.00650
F12 0.00068 0.00049 -0.00059
F13 -0.00006 -0.00022 -0.00199
F14 -0.00019 0.00300 0.00194
F15 0.00164 -0.00007 -0.00249
F16 0.00047 0.00045 -0.00087
F17 0.01063 0.00148 0.00530
F18 0.00157 -0.00189 -0.00053
F19 0.00399 -0.00064 0.00138
F20 -0.00031 -0.00019 -0.00039
F21 0.00098 0.00033 -0.00032
F22 0.00034 -0.00015 -0.00082
F23 0.00014 -0.00059 0.00036
F24 -0.00099 0.00198 -0.00099
F25 0.00400 -0.00025 -0.00616
F26 -0.00093 0.00021 -0.00139
F27 -0.08280 -0.02190 0.01054
F28 -0.00503 0.01385 -0.01909
F29 0.00074 -0.00035 -0.00047
F30 0.00020 -0.00263 0.00064
Si1 -0.00265 0.00127 0.00404
Si2 0.00244 -0.00209 -0.00032
Si3 -0.00408 0.00430 -0.00013
Se1 0.05862 0.01806 -0.01033
Se2 -0.02054 0.00605 -0.00134
Se3 -0.00119 0.00075 0.00274
Y1 0.00052 -0.00180 0.00397
Y2 0.00867 0.00449 0.00763

F27 moved by -0.01500 0.00000 0.00001; energy -50371.335324
F1 -0.03229 0.00629 0.00110
F2 0.00047 -0.00092 0.00038
F3 0.00080 -0.00202 -0.00177
F4 -0.00428 0.00011 0.01449
F5 0.00120 -0.00237 0.00322
F6 -0.00156 0.00011 0.00052
F7 0.00895 0.01649 -0.01048
F8 0.00231 -0.00023 0.00031
F9 0.00057 -0.00007 0.00006
F10 0.00751 0.00379 -0.00151
F11 0.00025 -0.00484 -0.00651
F12 0.00077 0.00092 -0.00025
F13 0.00002 0.00044 -0.00027
F14 0.00057 -0.00125 -0.00265
F15 0.00130 0.00060 -0.00222
F16 0.00020 -0.00013 0.00008
F17 -0.01133 -0.00107 -0.00526
F18 -0.00041 0.00161 -0.00091
F19 -0.00564 0.00034 -0.00265
F20 -0.00023 -0.00082 -0.00056
F21 -0.00037 -0.00069 -0.00131
F22 -0.00024 -0.00152 0.00151
F23 -0.00004 0.00073 0.00166
F24 0.00077 -0.00308 0.00025
F25 -0.00434 -0.00181 0.00455
F26 -0.00056 -0.00065 -0.00079
F27 0.08094 0.01982 -0.00769
F28 0.00535 -0.01216 0.01754
F29 0.00046 -0.00062 0.00104
F30 0.00005 -0.00140 0.00191
Si1 -0.00043 -0.00076 -0.00710
Si2 -0.00152 0.00520 0.00577
Si3 -0.00320 0.00154 -0.00290
Se1 -0.05900 -0.02081 0.01201
Se2 0.02293 -0.00221 0.00045
Se3 -0.00087 0.00196 -0.00062
Y1 0.00175 0.00007 -0.00125
Y2 -0.01086 -0.00059 -0.01012

F27 moved by 0.00251 0.01479 0.00001; energy -50371.335298
F1 0.00868 -0.01049 0.00210
F2 -0.00119 0.00190 0.00151
F3 0.00073 0.00249 0.00415
F4 0.00325 -0.00356 -0.00580
F5 0.00207 -0.00260 0.00093
F6 -0.00159 -0.00113 -0.00177
F7 -0.00545 0.01866 -0.01180
F8 0.00166 -0.00085 -0.00274
F9 0.00106 0.00013 -0.00081
F10 -0.00789 -0.01140 -0.00294
F11 -0.00059 0.00763 0.01183
F12 0.00064 0.00019 -0.00136
F13 -0.00050 -0.00108 -0.00427
F14 0.00226 0.00253 0.00629
F15 0.00170 -0.00039 -0.00354
F16 0.00080 0.00164 -0.00296
F17 0.00287 0.00206 0.00532
F18 -0.00011 0.00227 -0.00364
F19 0.00094 -0.00523 0.00490
F20 -0.00031 -0.00027 -0.00137
F21 0.00081 0.00160 0.00009
F22 0.00023 -0.00019 -0.00158
F23 0.00003 -0.00115 0.00001
F24 0.00173 0.01411 -0.00517
F25 0.00016 0.00159 -0.00522
F26 -0.00030 0.00129 -0.00233
F27 -0.03519 -0.07931 0.03199
F28 -0.00623 0.02119 -0.02805
F29 0.00109 -0.00002 -0.00255
F30 0.00035 -0.00306 -0.00053
Si1 -0.00237 0.00195 0.00683
Si2 0.00056 -0.01178 -0.00480
Si3 -0.00459 0.00550 0.00446
Se1 0.04080 0.02985 -0.00411
Se2 -0.01429 0.01073 -0.01135
Se3 -0.00090 -0.00042 0.00887
Y1 0.00204 -0.00453 0.00629
Y2 0.00706 0.01013 0.01315

F27 moved by -0.00251 -0.01479 -0.00001; energy -50371.335328
F1 -0.01015 0.01141 -0.00078
F2 -0.00027 -0.00257 -0.00107
F3 -0.00113 -0.00407 -0.00306
F4 -0.00247 0.00268 0.00702
F5 0.00082 -0.00240 0.00456
F6 0.00183 0.00123 0.00233
F7 0.00762 -0.01780 0.01099
F8 0.00006 0.00057 0.00194
F9 0.00085 -0.00024 0.00062
F10 0.00731 0.01116 0.00287
F11 -0.00006 -0.00802 -0.01178
F12 0.00081 0.00121 0.00050
F13 0.00046 0.00127 0.00196
F14 -0.00181 -0.00073 -0.00682
F15 0.00124 0.00091 -0.00119
F16 -0.00012 -0.00130 0.00213
F17 -0.00338 -0.00153 -0.00510
F18 0.00126 -0.00249 0.00214
F19 -0.00234 0.00496 -0.00599
F20 -0.00023 -0.00074 0.00040
F21 -0.00016 -0.00197 -0.00170
F22 -0.00013 -0.00145 0.00223
F23 0.00008 0.00126 0.00199
F24 -0.00198 -0.01548 0.00465
F25 -0.00043 -0.00359 0.00348
F26 -0.00120 -0.00173 0.00016
F27 0.03331 0.07597 -0.02650
F28 0.00643 -0.01909 0.02606
F29 0.00012 -0.00095 0.00307
F30 -0.00009 -0.00098 0.00306
Si1 -0.00074 -0.00141 -0.00970
Si2 0.00039 0.01494 0.01018
Si3 -0.00271 0.00038 -0.00739
Se1 -0.03964 -0.03167 0.00483
Se2 0.01672 -0.00728 0.01008
Se3 -0.00116 0.00311 -0.00662
Y1 0.00026 0.00275 -0.00349
Y2 -0.00937 -0.00633 -0.01606

F27 moved by 0.00087 0.00356 0.01454; energy -50371.335327
F1 0.01295 -0.00114 -0.00821
F2 -0.00096 -0.00019 -0.00196
F3 0.00331 -0.00180 -0.00297
F4 -0.01133 0.00017 0.02049
F5 0.00063 -0.00252 0.00552
F6 0.00262 0.00143 0.00311
F7 0.00646 -0.00981 -0.00156
F8 -0.00065 0.00054 0.00317
F9 0.00135 -0.00024 0.00088
F10 -0.00916 -0.01128 0.02717
F11 0.00000 -0.00733 -0.01301
F12 0.00077 0.00114 0.00138
F13 0.00067 0.00148 0.00267
F14 0.00384 0.01405 0.00411
F15 0.00132 0.00056 -0.00003
F16 -0.00020 -0.00145 0.00240
F17 -0.00119 0.00041 -0.00175
F18 0.00283 -0.00673 0.00388
F19 0.00242 0.00281 -0.00428
F20 -0.00037 0.00036 0.00156
F21 0.00093 0.00005 -0.00213
F22 -0.00058 -0.00289 0.00284
F23 -0.00016 0.00227 0.00254
F24 -0.00178 -0.00971 -0.00103
F25 0.00397 -0.00294 -0.00456
F26 -0.00140 0.00042 0.00006
F27 -0.00158 0.00753 -0.08603
F28 0.00183 -0.00821 0.01151
F29 -0.00013 -0.00110 0.00434
F30 -0.00010 -0.00173 0.00353
Si1 0.00045 -0.00118 -0.01416
Si2 -0.00142 -0.00163 0.01444
Si3 -0.00251 0.00152 -0.01136
Se1 -0.00084 0.01916 0.01989
Se2 -0.00642 0.00553 0.02138
Se3 -0.00140 0.00211 -0.00885
Y1 0.00013 0.00097 -0.00128
Y2 -0.00431 0.00933 0.00631

F27 moved by -0.00087 -0.00356 -0.01454; energy -50371.335291
F1 -0.01410 0.00193 0.00923
F2 -0.00051 -0.00046 0.00234
F3 -0.00365 0.00019 0.00406
F4 0.01153 -0.00108 -0.01842
F5 0.00225 -0.00247 0.00003
F6 -0.00231 -0.00129 -0.00248
F7 -0.00401 0.00987 0.00146
F8 0.00232 -0.00080 -0.00387
F9 0.00057 0.00012 -0.00105
F10 0.00920 0.01183 -0.02902
F11 -0.00061 0.00696 0.01288
F12 0.00068 0.00026 -0.00221
F13 -0.00069 -0.00124 -0.00489
F14 -0.00330 -0.01188 -0.00462
F15 0.00164 -0.00004 -0.00467
F16 0.00085 0.00176 -0.00316
F17 0.00083 0.00017 0.00207
F18 -0.00161 0.00626 -0.00522
F19 -0.00399 -0.00311 0.00311
F20 -0.00016 -0.00134 -0.00246
F21 -0.00028 -0.00039 0.00047
F22 0.00067 0.00118 -0.00214
F23 0.00026 -0.00209 -0.00050
F24 0.00151 0.00850 0.00023
F25 -0.00410 0.00090 0.00263
F26 -0.00010 -0.00083 -0.00223
F27 0.00027 -0.00897 0.08866
F28 -0.00146 0.00977 -0.01280
F29 0.00132 0.00011 -0.00372
F30 0.00035 -0.00228 -0.00097
Si1 -0.00351 0.00169 0.01099
Si2 0.00234 0.00455 -0.00881
Si3 -0.00480 0.00432 0.00830
Se1 0.00011 -0.02281 -0.01784
Se2 0.00847 -0.00172 -0.02246
Se3 -0.00068 0.00056 0.01083
Y1 0.00212 -0.00272 0.00409
Y2 0.00256 -0.00544 -0.00782

F28 moved by 0.01500 0.00000 -0.00001; energy -50371.335510
F1 -0.00025 0.00091 -0.00007
F2 -0.00121 -0.00053 -0.00016
F3 0.00016 -0.00122 0.00015
F4 0.00021 -0.00037 0.00077
F5 0.00138 -0.00247 0.00270
F6 0.00016 0.00008 0.00026
F7 0.01608 0.01749 -0.03398
F8 0.00082 -0.00012 -0.00041
F9 0.00208 -0.00004 -0.00045
F10 -0.00133 0.01800 -0.00679
F11 -0.00093 0.00017 0.00137
F12 0.00055 0.00070 -0.00030
F13 0.00014 0.00018 -0.00113
F14 0.00010 0.00093 -0.00018
F15 0.00115 -0.00008 -0.00260
F16 0.00250 0.00008 -0.00018
F17 -0.00005 0.00035 0.00004
F18 0.00063 -0.00021 -0.00077
F19 -0.00067 0.00031 -0.00073
F20 0.00047 -0.00057 0.00021
F21 0.00049 -0.00019 -0.00074
F22 0.00004 -0.00085 0.00031
F23 0.00006 0.00012 0.00096
F24 -0.00024 -0.00069 -0.00023
F25 0.00000 -0.00099 -0.00100
F26 -0.00084 -0.00023 -0.00118
F27 -0.00543 -0.00590 0.00472
F28 -0.05604 -0.04283 0.04189
F29 0.00065 -0.00048 0.00025
F30 -0.00061 -0.00173 0.00198
Si1 -0.00152 0.00017 -0.00134
Si2 0.00135 0.00147 0.00228
Si3 -0.00249 0.00332 -0.00125
Se1 0.04652 0.01083 -0.00415
Se2 0.00090 0.00157 0.00043
Se3 -0.00402 0.00148 -0.00042
Y1 0.00096 -0.00075 0.00177
Y2 -0.00177 0.00209 -0.00199

F28 moved by -0.01500 0.00000 0.00001; energy -50371.335504
F1 -0.00103 0.00003 0.00123
F2 -0.00023 -0.00012 0.00059
F3 -0.00045 -0.00027 0.00099
F4 0.00049 -0.00054 0.00061
F5 0.00150 -0.00253 0.00279
F6 0.00008 0.00003 0.00031
F7 -0.01455 -0.01777 0.03496
F8 0.00090 -0.00015 -0.00038
F9 -0.00014 -0.00007 0.00025
F10 0.00119 -0.01818 0.00664
F11 0.00028 -0.00056 -0.00136
F12 0.00090 0.00070 -0.00055
F13 -0.00018 0.00001 -0.00119
F14 0.00032 0.00085 -0.00051
F15 0.00179 0.00059 -0.00212
F16 -0.00183 0.00026 -0.00070
F17 -0.00035 0.00024 0.00027
F18 0.00053 -0.00008 -0.00071
F19 -0.00079 -0.00065 -0.00033
F20 -0.00101 -0.00041 -0.00117
F21 0.00014 -0.00015 -0.00090
F22 0.00005 -0.00082 0.00034
F23 0.00005 0.00001 0.00104
F24 0.00000 -0.00039 -0.00052
F25 -0.00023 -0.00100 -0.00083
F26 -0.00064 -0.00020 -0.00102
F27 0.00491 0.00514 -0.00197
F28 0.05667 0.04424 -0.04362
F29 0.00057 -0.00048 0.00027
F30 0.00087 -0.00232 0.00056
Si1 -0.00156 0.00036 -0.00158
Si2 -0.00044 0.00156 0.00318
Si3 -0.00480 0.00258 -0.00170
Se1 -0.04690 -0.01413 0.00599
Se2 0.00124 0.00213 -0.00173
Se3 0.00191 0.00117 0.00270
Y1 0.00133 -0.00104 0.00111
Y2 -0.00057 0.00200 -0.00091

F28 moved by 0.00251 0.01479 0.00001; energy -50371.334526
F1 -0.00503 0.00415 -0.00149
F2 -0.00074 -0.00056 -0.00034
F3 -0.00204 0.00300 0.00427
F4 0.00117 -0.00064 -0.00212
F5 0.00181 -0.00280 0.00170
F6 -0.00070 -0.00013 -0.00125
F7 0.01192 -0.00775 -0.00274
F8 0.00127 -0.00024 -0.00207
F9 0.00244 -0.00031 -0.00120
F10 0.01010 0.03457 -0.00882
F11 -0.00205 -0.00681 0.00236
F12 0.00071 0.00057 -0.00031
F13 -0.00064 -0.00204 -0.00430
F14 -0.00014 -0.00085 -0.00107
F15 0.00130 -0.00021 -0.00174
F16 0.00107 -0.00043 -0.00097
F17 0.00053 0.00162 0.00142
F18 0.00024 0.00080 -0.00264
F19 -0.00054 0.00080 -0.00028
F20 -0.00082 -0.00095 -0.00234
F21 -0.00007 -0.00023 -0.00122
F22 0.00015 -0.00044 -0.00121
F23 0.00016 -0.00012 -0.00003
F24 0.00009 0.00099 -0.00128
F25 -0.00016 0.00025 -0.00254
F26 -0.00041 -0.00043 -0.00247
F27 0.01152 0.01648 -0.01221
F28 -0.05066 -0.18084 0.13775
F29 0.00102 0.00029 -0.00227
F30 0.00055 -0.00393 0.00223
Si1 -0.00204 0.00013 0.00506
Si2 0.00098 0.00216 0.00425
Si3 -0.00388 0.00610 -0.00138
Se1 0.02099 0.14187 -0.11802
Se2 0.00064 -0.00725 -0.00628
Se3 -0.00122 0.00459 0.00923
Y1 0.00137 -0.00113 0.00636
Y2 0.00108 -0.00028 0.00799

F28 moved by -0.00251 -0.01479 -0.00001; energy -50371.334458
F1 0.00379 -0.00323 0.00268
F2 -0.00072 -0.00009 0.00078
F3 0.00172 -0.00447 -0.00312
F4 -0.00049 -0.00027 0.00354
F5 0.00107 -0.00219 0.00383
F6 0.00096 0.00024 0.00184
F7 -0.00947 0.00806 0.00238
F8 0.00044 -0.00003 0.00131
F9 -0.00050 0.00018 0.00100
F10 -0.01117 -0.03665 0.00914
F11 0.00143 0.00652 -0.00226
F12 0.00074 0.00086 -0.00054
F13 0.00061 0.00223 0.00201
F14 0.00056 0.00264 0.00040
F15 0.00164 0.00075 -0.00297
F16 -0.00041 0.00072 0.00020
F17 -0.00094 -0.00104 -0.00112
F18 0.00093 -0.00111 0.00119
F19 -0.00093 -0.00108 -0.00083
F20 0.00028 -0.00007 0.00137
F21 0.00071 -0.00012 -0.00040
F22 -0.00006 -0.00123 0.00187
F23 -0.00005 0.00026 0.00204
F24 -0.00033 -0.00208 0.00055
F25 -0.00007 -0.00226 0.00074
F26 -0.00108 0.00000 0.00030
F27 -0.01232 -0.01757 0.01524
F28 0.05375 0.19052 -0.14899
F29 0.00018 -0.00126 0.00282
F30 -0.00029 -0.00007 0.00033
Si1 -0.00104 0.00040 -0.00806
Si2 -0.00005 0.00086 0.00114
Si3 -0.00343 -0.00035 -0.00165
Se1 -0.02363 -0.15194 0.12989
Se2 0.00157 0.01090 0.00503
Se3 -0.00088 -0.00177 -0.00707
Y1 0.00091 -0.00065 -0.00357
Y2 -0.00346 0.00439 -0.01103

F28 moved by 0.00087 0.00356 0.01454; energy -50371.334928
F1 0.00389 -0.00322 0.00357
F2 -0.00137 0.00006 0.00169
F3 0.00098 -0.00277 -0.00237
F4 -0.00065 -0.00018 0.00434
F5 0.00033 -0.00186 0.00539
F6 0.00124 0.00030 0.00240
F7 -0.01452 -0.00548 0.00652
F8 0.00033 0.00003 0.00190
F9 -0.00020 -0.00019 0.00094
F10 -0.00088 0.01521 -0.02536
F11 -0.00055 0.00060 0.00681
F12 0.00099 0.00174 0.00007
F13 0.00060 0.00191 0.00278
F14 0.00034 0.00183 0.00143
F15 0.00122 0.00170 -0.00189
F16 0.00019 -0.00034 0.00124
F17 -0.00104 -0.00084 -0.00124
F18 0.00094 -0.00133 0.00196
F19 -0.00052 -0.00025 -0.00221
F20 0.00008 -0.00094 0.00009
F21 0.00168 0.00011 0.00108
F22 -0.00004 -0.00126 0.00241
F23 -0.00011 0.00024 0.00255
F24 -0.00025 -0.00163 0.00106
F25 -0.00007 -0.00238 0.00139
F26 -0.00127 0.00011 0.00141
F27 -0.01540 -0.02017 0.01731
F28 0.02878 0.09231 -0.16179
F29 0.00005 -0.00131 0.00359
F30 0.00046 0.00390 0.00923
Si1 -0.00095 0.00032 -0.01030
Si2 0.00114 0.00000 -0.00406
Si3 -0.00201 -0.00480 -0.00713
Se1 -0.00085 -0.08635 0.15586
Se2 0.00197 0.00849 0.00600
Se3 -0.00188 0.00247 -0.00696
Y1 0.00088 -0.00064 -0.00661
Y2 -0.00355 0.00460 -0.01307

F28 moved by -0.00087 -0.00356 -0.01454; energy -50371.334955
F1 -0.00509 0.00411 -0.00237
F2 -0.00009 -0.00072 -0.00129
F3 -0.00124 0.00123 0.00345
F4 0.00133 -0.00073 -0.00294
F5 0.00257 -0.00315 0.00009
F6 -0.00099 -0.00020 -0.00182
F7 0.01667 0.00537 -0.00668
F8 0.00139 -0.00031 -0.00268
F9 0.00214 0.00008 -0.00114
F10 0.00040 -0.01510 0.02493
F11 -0.00010 -0.00100 -0.00642
F12 0.00045 -0.00036 -0.00091
F13 -0.00064 -0.00171 -0.00509
F14 0.00007 -0.00002 -0.00212
F15 0.00174 -0.00121 -0.00282
F16 0.00046 0.00066 -0.00204
F17 0.00063 0.00140 0.00152
F18 0.00023 0.00104 -0.00344
F19 -0.00093 -0.00008 0.00112
F20 -0.00062 -0.00004 -0.00101
F21 -0.00104 -0.00046 -0.00271
F22 0.00014 -0.00040 -0.00175
F23 0.00022 -0.00011 -0.00055
F24 0.00001 0.00054 -0.00181
F25 -0.00015 0.00037 -0.00322
F26 -0.00022 -0.00054 -0.00361
F27 0.01451 0.01903 -0.01419
F28 -0.02666 -0.08482 0.15668
F29 0.00115 0.00034 -0.00305
F30 -0.00025 -0.00814 -0.00707
Si1 -0.00213 0.00020 0.00735
Si2 -0.00019 0.00303 0.00955
Si3 -0.00534 0.01080 0.00418
Se1 -0.00101 0.07700 -0.14967
Se2 0.00017 -0.00468 -0.00716
Se3 -0.00017 0.00018 0.00911
Y1 0.00139 -0.00114 0.00949
Y2 0.00116 -0.00049 0.01009

F29 moved by 0.01500 0.00000 -0.00001; energy -50371.335231
F1 -0.00019 0.00067 0.00048
F2 -0.00054 -0.00016 -0.00016
F3 -0.00007 -0.00096 0.00019
F4 -0.00183 -0.00092 -0.00202
F5 0.00282 -0.00623 0.00382
F6 0.01338 0.00181 0.03265
F7 0.00130 0.00008 -0.00035
F8 0.04138 -0.00823 -0.03647
F9 0.00236 0.00759 -0.00522
F10 -0.00026 -0.00012 -0.00058
F11 -0.00021 -0.00035 -0.00069
F12 0.00277 0.00102 -0.00029
F13 -0.00033 0.00074 0.00055
F14 0.00095 0.00143 -0.00091
F15 0.00225 -0.00097 -0.00317
F16 0.00018 0.00094 -0.00090
F17 -0.00031 0.00025 -0.00010
F18 0.00179 -0.00098 -0.00017
F19 -0.00081 0.00006 -0.00101
F20 -0.00119 0.00000 -0.00148
F21 0.00016 -0.00024 -0.00089
F22 -0.00932 -0.00589 -0.00266
F23 -0.00417 0.01101 -0.01055
F24 -0.00007 -0.00074 -0.00063
F25 0.00016 -0.00079 -0.00130
F26 -0.00036 -0.00012 -0.00110
F27 -0.00026 -0.00006 0.00063
F28 0.00017 0.00129 -0.00146
F29 -0.09368 0.00879 0.06065
F30 0.00053 -0.00196 0.00131
Si1 0.05166 -0.00391 -0.04442
Si2 -0.00039 0.00136 0.00372
Si3 -0.00857 0.00634 -0.00035
Se1 -0.00044 -0.00256 0.00346
Se2 0.00117 0.00194 0.00106
Se3 0.00626 -0.00963 0.00565
Y1 0.00307 -0.00279 -0.00006
Y2 -0.00935 0.00231 0.00278

F29 moved by -0.01500 0.00000 0.00001; energy -50371.335213
F1 -0.00099 0.00020 0.00075
F2 -0.00093 -0.00049 0.00060
F3 -0.00021 -0.00056 0.00091
F4 0.00246 0.00002 0.00347
F5 0.00005 0.00133 0.00164
F6 -0.01306 -0.00168 -0.03248
F7 0.00115 0.00004 0.00009
F8 -0.03840 0.00769 0.03456
F9 -0.00057 -0.00795 0.00522
F10 -0.00007 0.00016 0.00037
F11 -0.00043 0.00002 0.00075
F12 -0.00132 0.00041 -0.00055
F13 0.00032 -0.00053 -0.00285
F14 -0.00053 0.00039 0.00024
F15 0.00070 0.00153 -0.00153
F16 0.00052 -0.00062 0.00008
F17 -0.00010 0.00032 0.00039
F18 -0.00059 0.00066 -0.00129
F19 -0.00065 -0.00038 -0.00008
F20 0.00068 -0.00103 0.00054
F21 0.00050 -0.00011 -0.00072
F22 0.00934 0.00464 0.00363
F23 0.00410 -0.01101 0.01271
F24 -0.00018 -0.00037 -0.00010
F25 -0.00037 -0.00124 -0.00048
F26 -0.00115 -0.00030 -0.00107
F27 -0.00055 -0.00099 0.00237
F28 0.00009 0.00044 -0.00010
F29 0.09494 -0.00997 -0.05887
F30 -0.00029 -0.00205 0.00123
Si1 -0.05551 0.00448 0.04119
Si2 0.00134 0.00165 0.00167
Si3 0.00130 -0.00061 -0.00263
Se1 -0.00013 -0.00145 -0.00079
Se2 0.00100 0.00185 -0.00227
Se3 -0.00853 0.01267 -0.00360
Y1 -0.00087 0.00101 0.00286
Y2 0.00692 0.00182 -0.00583

F29 moved by 0.00251 0.01479 0.00001; energy -50371.335124
F1 -0.00024 0.00013 -0.00008
F2 -0.00024 0.00054 -0.00048
F3 -0.00007 -0.00101 0.00015
F4 0.00010 -0.00369 0.00012
F5 -0.00193 0.00333 0.00338
F6 -0.00065 -0.00855 0.00273
F7 0.00101 0.00023 -0.00049
F8 0.00372 -0.00931 -0.00314
F9 0.00472 0.00340 -0.00370
F10 -0.00036 0.00032 -0.00018
F11 -0.00027 -0.00030 -0.00105
F12 0.00102 0.00183 0.00055
F13 0.00379 0.00761 0.00620
F14 0.00063 0.00099 -0.00102
F15 0.00053 0.00275 -0.00005
F16 0.00563 0.00517 -0.00826
F17 -0.00023 0.00020 -0.00002
F18 0.00103 0.00002 0.00008
F19 -0.00072 0.00009 -0.00097
F20 0.00052 -0.00525 -0.00235
F21 -0.00032 0.00062 -0.00139
F22 -0.00434 0.03516 0.03611
F23 0.00958 0.02887 -0.03648
F24 -0.00027 -0.00003 -0.00046
F25 0.00066 -0.00091 -0.00069
F26 -0.00095 0.00173 -0.00109
F27 -0.00025 -0.00002 0.00065
F28 0.00014 0.00170 -0.00190
F29 -0.00590 -0.10743 -0.02145
F30 -0.00196 0.00182 0.00237
Si1 -0.00222 0.05231 0.02990
Si2 0.00033 -0.00067 0.00469
Si3 0.00122 -0.00628 -0.00762
Se1 -0.00011 -0.00367 0.00393
Se2 0.00075 0.00234 0.00078
Se3 -0.01065 0.00876 0.00231
Y1 -0.00178 -0.01750 -0.00105
Y2 -0.00193 0.00467 -0.00001

F29 moved by -0.00251 -0.01479 -0.00001; energy -50371.335132
F1 -0.00098 0.00074 0.00136
F2 -0.00121 -0.00119 0.00091
F3 -0.00022 -0.00050 0.00097
F4 0.00056 0.00280 0.00139
F5 0.00470 -0.00821 0.00206
F6 0.00121 0.00875 -0.00165
F7 0.00145 -0.00013 0.00024
F8 -0.00244 0.00909 0.00273
F9 -0.00297 -0.00361 0.00364
F10 0.00004 -0.00029 -0.00002
F11 -0.00036 -0.00003 0.00113
F12 0.00043 -0.00045 -0.00141
F13 -0.00389 -0.00747 -0.00866
F14 -0.00021 0.00076 0.00037
F15 0.00238 -0.00221 -0.00464
F16 -0.00511 -0.00500 0.00769
F17 -0.00018 0.00037 0.00033
F18 0.00012 -0.00025 -0.00155
F19 -0.00074 -0.00042 -0.00010
F20 -0.00108 0.00438 0.00140
F21 0.00096 -0.00097 -0.00023
F22 0.00469 -0.03770 -0.03661
F23 -0.00927 -0.02840 0.03762
F24 0.00004 -0.00105 -0.00027
F25 -0.00091 -0.00108 -0.00109
F26 -0.00054 -0.00217 -0.00110
F27 -0.00056 -0.00106 0.00239
F28 0.00013 0.00001 0.00037
F29 0.00712 0.10709 0.02164
F30 0.00224 -0.00589 0.00015
Si1 -0.00098 -0.05126 -0.03198
Si2 0.00060 0.00372 0.00070
Si3 -0.00847 0.01219 0.00469
Se1 -0.00047 -0.00030 -0.00136
Se2 0.00144 0.00142 -0.00208
Se3 0.00887 -0.00676 0.00030
Y1 0.00408 0.01570 0.00394
Y2 -0.00048 -0.00065 -0.00327

F29 moved by 0.00087 0.00356 0.01454; energy -50371.333524
F1 -0.00240 0.00150 0.00495
F2 -0.00116 -0.00070 0.00155
F3 -0.00097 0.00101 0.00337
F4 -0.00252 0.00050 0.00645
F5 0.00202 -0.00102 -0.00314
F6 0.02864 0.00213 0.04212
F7 0.00115 -0.00011 0.00107
F8 -0.02232 0.00235 0.01073
F9 -0.00373 -0.00491 0.00085
F10 0.00063 0.00101 0.00270
F11 -0.00049 0.00095 0.00371
F12 0.00064 0.00157 -0.00207
F13 -0.00376 -0.00721 -0.01478
F14 0.00029 -0.00137 0.00161
F15 -0.00097 0.00350 -0.00176
F16 -0.00402 -0.00595 0.00671
F17 0.00020 0.00076 0.00171
F18 0.00059 0.00252 -0.00305
F19 -0.00057 -0.00144 0.00259
F20 -0.00030 -0.00776 0.00667
F21 0.00113 -0.00068 -0.00011
F22 -0.00240 0.04400 0.02562
F23 -0.00778 -0.02585 0.01866
F24 0.00008 0.00101 0.00094
F25 -0.00069 -0.00008 0.00221
F26 -0.00168 0.00029 -0.00166
F27 -0.00109 -0.00303 0.00599
F28 0.00013 -0.00143 0.00286
F29 0.05200 -0.05571 -0.31631
F30 0.00083 -0.00271 -0.00027
Si1 -0.03914 0.02654 0.20923
Si2 0.00121 0.00271 -0.00230
Si3 0.00087 -0.00259 0.00747
Se1 -0.00053 0.00083 -0.01050
Se2 0.00351 -0.00050 -0.01246
Se3 0.00973 0.03594 0.00137
Y1 -0.00373 -0.00268 0.00963
Y2 -0.00341 -0.00340 -0.01232

F29 moved by -0.00087 -0.00356 -0.01454; energy -50371.333395
F1 0.00121 -0.00064 -0.00373
F2 -0.00030 0.00004 -0.00112
F3 0.00069 -0.00254 -0.00228
F4 0.00323 -0.00141 -0.00503
F5 0.00089 -0.00404 0.00863
F6 -0.02942 -0.00197 -0.04288
F7 0.00130 0.00022 -0.00133
F8 0.02417 -0.00257 -0.01131
F9 0.00556 0.00477 -0.00110
F10 -0.00097 -0.00098 -0.00293
F11 -0.00014 -0.00128 -0.00367
F12 0.00081 -0.00017 0.00120
F13 0.00371 0.00740 0.01250
F14 0.00013 0.00318 -0.00227
F15 0.00386 -0.00289 -0.00292
F16 0.00471 0.00626 -0.00752
F17 -0.00061 -0.00019 -0.00142
F18 0.00057 -0.00282 0.00163
F19 -0.00089 0.00112 -0.00369
F20 -0.00022 0.00642 -0.00719
F21 -0.00048 0.00033 -0.00150
F22 0.00267 -0.04696 -0.02557
F23 0.00804 0.02634 -0.01675
F24 -0.00032 -0.00212 -0.00167
F25 0.00046 -0.00194 -0.00400
F26 0.00019 -0.00073 -0.00050
F27 0.00029 0.00199 -0.00301
F28 0.00014 0.00316 -0.00444
F29 -0.05716 0.05719 0.34209
F30 -0.00058 -0.00131 0.00279
Si1 0.04287 -0.02780 -0.23614
Si2 -0.00028 0.00031 0.00769
Si3 -0.00815 0.00845 -0.01033
Se1 -0.00004 -0.00484 0.01323
Se2 -0.00135 0.00428 0.01128
Se3 -0.01175 -0.03276 0.00098
Y1 0.00605 0.00095 -0.00688
Y2 0.00109 0.00755 0.00919

F30 moved by 0.01500 0.00000 -0.00001; energy -50371.334996
F1 -0.00061 0.00043 0.00057
F2 -0.00062 -0.00030 0.00025
F3 -0.00001 -0.00098 0.00038
F4 0.00041 -0.00066 0.00086
F5 0.00511 -0.01929 -0.01251
F6 0.00047 -0.00050 0.00025
F7 0.00108 0.00012 -0.00024
F8 0.00084 -0.00031 0.00005
F9 0.00723 0.00091 -0.00083
F10 -0.00092 0.00030 -0.00121
F11 -0.00040 -0.00027 -0.00029
F12 -0.00685 0.01693 0.00062
F13 0.00771 0.00145 0.00157
F14 0.00008 0.00096 -0.00041
F15 0.01173 -0.02594 0.00480
F16 0.00263 -0.00101 -0.00100
F17 -0.00012 0.00025 0.00023
F18 0.00068 0.00061 -0.00123
F19 -0.00058 -0.00032 -0.00018
F20 -0.00003 -0.00241 -0.00315
F21 -0.00002 0.00005 -0.00141
F22 0.00028 -0.00127 0.00092
F23 0.00081 -0.00056 0.00094
F24 -0.00025 -0.00054 -0.00035
F25 -0.00004 -0.00099 -0.00092
F26 -0.00130 0.00017 -0.00027
F27 -0.00033 -0.00031 0.00120
F28 -0.00061 0.00141 -0.00053
F29 0.00101 -0.00267 0.00150
F30 -0.12430 0.17495 0.02994
Si1 -0.00263 0.00247 -0.00268
Si2 0.00148 0.00111 0.00292
Si3 0.10579 -0.14718 -0.02414
Se1 0.00067 -0.00241 0.00228
Se2 0.00065 0.00232 -0.00092
Se3 -0.00556 0.00438 0.00312
Y1 -0.00280 -0.00299 0.00134
Y2 -0.00069 0.00207 -0.00143

F30 moved by -0.01500 0.00000 0.00001; energy -50371.334985
F1 -0.00058 0.00044 0.00066
F2 -0.00083 -0.00035 0.00018
F3 -0.00026 -0.00055 0.00072
F4 0.00027 -0.00024 0.00056
F5 -0.00241 0.01409 0.01782
F6 -0.00022 0.00062 0.00033
F7 0.00139 -0.00002 -0.00001
F8 0.00088 0.00004 -0.00080
F9 -0.00539 -0.00094 0.00067
F10 0.00059 -0.00028 0.00094
F11 -0.00023 -0.00006 0.00033
F12 0.00833 -0.01532 -0.00144
F13 -0.00794 -0.00125 -0.00397
F14 0.00034 0.00085 -0.00026
F15 -0.00866 0.02588 -0.00927
F16 -0.00206 0.00138 0.00024
F17 -0.00029 0.00031 0.00006
F18 0.00048 -0.00091 -0.00022
F19 -0.00087 0.00000 -0.00092
F20 -0.00050 0.00146 0.00228
F21 0.00066 -0.00040 -0.00021
F22 -0.00018 -0.00039 -0.00027
F23 -0.00071 0.00070 0.00108
F24 0.00001 -0.00057 -0.00038
F25 -0.00019 -0.00103 -0.00088
F26 -0.00019 -0.00060 -0.00190
F27 -0.00048 -0.00073 0.00178
F28 0.00087 0.00031 -0.00106
F29 0.00019 0.00174 -0.00098
F30 0.12605 -0.17467 -0.02680
Si1 -0.00046 -0.00198 -0.00031
Si2 -0.00055 0.00191 0.00248
Si3 -0.11420 0.14908 0.02054
Se1 -0.00124 -0.00157 0.00046
Se2 0.00151 0.00147 -0.00026
Se3 0.00346 -0.00171 -0.00102
Y1 0.00511 0.00125 0.00150
Y2 -0.00169 0.00205 -0.00165

F30 moved by 0.00251 0.01479 0.00001; energy -50371.332871
F1 -0.00046 0.00039 0.00072
F2 -0.00068 -0.00042 0.00043
F3 -0.00016 -0.00056 0.00057
F4 0.00031 0.00003 0.00093
F5 -0.01076 0.00063 0.01339
F6 -0.00008 0.00101 0.00057
F7 0.00110 -0.00042 0.00021
F8 0.00127 0.00114 0.00014
F9 0.00111 0.00182 0.00091
F10 -0.00076 -0.00216 -0.00340
F11 -0.00030 -0.00019 0.00059
F12 0.00015 0.03623 0.00368
F13 -0.00071 -0.00469 -0.00414
F14 0.00026 0.00094 0.00005
F15 -0.01204 0.00754 -0.00552
F16 -0.00022 -0.00048 0.00048
F17 -0.00029 0.00033 0.00001
F18 0.00152 -0.00017 -0.00292
F19 -0.00082 0.00002 -0.00106
F20 0.00037 0.00218 0.00306
F21 0.00049 -0.00059 -0.00018
F22 -0.00005 0.00034 -0.00051
F23 -0.00039 0.00078 0.00157
F24 -0.00017 -0.00084 -0.00032
F25 0.00005 -0.00100 -0.00127
F26 -0.00033 -0.00096 -0.00072
F27 -0.00100 -0.00142 0.00199
F28 0.00030 -0.00105 0.00588
F29 0.00071 0.00301 -0.00119
F30 0.14380 -0.43166 -0.06052
Si1 -0.00163 -0.00441 -0.00133
Si2 0.00002 0.00229 0.00118
Si3 -0.12706 0.38340 0.04976
Se1 0.00154 0.00497 -0.00166
Se2 0.00131 0.00149 0.00020
Se3 0.00232 -0.00204 -0.00234
Y1 0.00248 0.00413 0.00215
Y2 -0.00121 0.00037 -0.00140

F30 moved by -0.00251 -0.01479 -0.00001; energy -50371.332795
F1 -0.00073 0.00047 0.00050
F2 -0.00077 -0.00023 0.00001
F3 -0.00012 -0.00096 0.00053
F4 0.00037 -0.00094 0.00049
F5 0.01368 -0.00541 -0.00783
F6 0.00033 -0.00090 0.00002
F7 0.00136 0.00053 -0.00047
F8 0.00044 -0.00141 -0.00092
F9 0.00082 -0.00188 -0.00107
F10 0.00042 0.00217 0.00313
F11 -0.00033 -0.00015 -0.00056
F12 0.00123 -0.03620 -0.00469
F13 0.00069 0.00479 0.00182
F14 0.00016 0.00088 -0.00072
F15 0.01513 -0.00687 0.00080
F16 0.00088 0.00075 -0.00124
F17 -0.00012 0.00024 0.00028
F18 -0.00034 -0.00016 0.00145
F19 -0.00063 -0.00033 -0.00005
F20 -0.00088 -0.00316 -0.00396
F21 0.00015 0.00024 -0.00144
F22 0.00014 -0.00202 0.00116
F23 0.00049 -0.00062 0.00045
F24 -0.00007 -0.00028 -0.00042
F25 -0.00027 -0.00102 -0.00053
F26 -0.00115 0.00054 -0.00143
F27 0.00019 0.00038 0.00099
F28 -0.00003 0.00274 -0.00740
F29 0.00049 -0.00395 0.00172
F30 -0.15948 0.45766 0.06878
Si1 -0.00142 0.00490 -0.00163
Si2 0.00091 0.00073 0.00420
Si3 0.13531 -0.40664 -0.05836
Se1 -0.00209 -0.00891 0.00443
Se2 0.00086 0.00229 -0.00137
Se3 -0.00423 0.00487 0.00441
Y1 -0.00019 -0.00586 0.00061
Y2 -0.00118 0.00376 -0.00165

F30 moved by 0.00087 0.00356 0.01454; energy -50371.335090
F1 -0.00090 0.00041 0.00203
F2 -0.00067 -0.00021 0.00182
F3 -0.00034 -0.00043 0.00115
F4 0.00009 -0.00006 0.00187
F5 -0.01934 0.02032 0.01663
F6 0.00003 0.00078 0.00084
F7 0.00019 0.00031 0.00076
F8 0.00109 0.00029 -0.00014
F9 0.00058 0.00057 -0.00060
F10 0.00011 -0.00033 0.00582
F11 -0.00030 0.00094 0.00285
F12 0.00009 0.01186 -0.00952
F13 0.00024 -0.00383 -0.00504
F14 0.00025 0.00141 0.00087
F15 0.00977 -0.01252 -0.00831
F16 -0.00059 0.00207 -0.00208
F17 -0.00019 0.00024 0.00056
F18 0.00009 -0.00180 0.00075
F19 -0.00068 -0.00083 0.00060
F20 0.00029 -0.00055 -0.00088
F21 0.00086 -0.00029 0.00096
F22 0.00000 -0.00119 -0.00010
F23 -0.00073 0.00158 0.00163
F24 -0.00014 -0.00103 0.00082
F25 -0.00051 -0.00173 0.00093
F26 -0.00037 -0.00024 0.00208
F27 -0.00116 -0.00241 0.00431
F28 0.00088 0.00128 0.00891
F29 0.00067 0.00141 -0.00184
F30 0.06101 -0.17307 -0.07783
Si1 -0.00117 -0.00235 -0.00136
Si2 0.00045 0.00118 -0.00467
Si3 -0.05497 0.15098 0.07007
Se1 0.00051 -0.00026 -0.00974
Se2 0.00204 0.00241 -0.00434
Se3 0.00089 -0.00012 0.00814
Y1 0.00341 0.00268 -0.00209
Y2 -0.00147 0.00253 -0.00582

F30 moved by -0.00087 -0.00356 -0.01454; energy -50371.335076
F1 -0.00028 0.00045 -0.00081
F2 -0.00079 -0.00044 -0.00139
F3 0.00006 -0.00110 -0.00006
F4 0.00059 -0.00085 -0.00043
F5 0.02286 -0.02596 -0.01151
F6 0.00022 -0.00068 -0.00024
F7 0.00226 -0.00020 -0.00101
F8 0.00062 -0.00056 -0.00061
F9 0.00130 -0.00068 0.00041
F10 -0.00046 0.00030 -0.00594
F11 -0.00033 -0.00127 -0.00280
F12 0.00134 -0.01038 0.00886
F13 -0.00029 0.00401 0.00276
F14 0.00017 0.00039 -0.00153
F15 -0.00690 0.01319 0.00352
F16 0.00121 -0.00172 0.00128
F17 -0.00022 0.00033 -0.00027
F18 0.00109 0.00150 -0.00220
F19 -0.00078 0.00052 -0.00171
F20 -0.00082 -0.00044 -0.00006
F21 -0.00021 -0.00006 -0.00258
F22 0.00009 -0.00047 0.00078
F23 0.00084 -0.00145 0.00039
F24 -0.00010 -0.00007 -0.00155
F25 0.00029 -0.00029 -0.00273
F26 -0.00112 -0.00019 -0.00428
F27 0.00035 0.00135 -0.00130
F28 -0.00056 0.00055 -0.01012
F29 0.00053 -0.00237 0.00241
F30 -0.06253 0.17121 0.07810
Si1 -0.00192 0.00288 -0.00169
Si2 0.00048 0.00184 0.01008
Si3 0.04878 -0.14688 -0.07093
Se1 -0.00106 -0.00368 0.01239
Se2 0.00013 0.00138 0.00318
Se3 -0.00279 0.00271 -0.00598
Y1 -0.00114 -0.00447 0.00486
Y2 -0.00092 0.00159 0.00272

Si1 moved by 0.01500 0.00000 -0.00001; energy -50371.331621
F1 -0.00070 -0.00238 -0.00371
F2 -0.00016 -0.00120 0.00066
F3 -0.00009 -0.00095 0.00064
F4 0.05096 -0.00407 -0.02673
F5 -0.00022 -0.00015 0.00554
F6 0.13424 -0.02229 0.01936
F7 0.00102 -0.00004 0.00020
F8 0.18122 -0.00765 0.05308
F9 0.00121 -0.00109 0.00099
F10 -0.00012 0.00001 0.00036
F11 -0.00109 -0.00027 0.00101
F12 -0.00356 -0.00199 -0.00160
F13 -0.00028 -0.00193 -0.00278
F14 -0.00758 -0.00239 0.00183
F15 -0.00016 0.00051 -0.00152
F16 -0.00091 -0.00168 0.00201
F17 0.00054 0.00023 0.00026
F18 -0.01192 0.00117 -0.00009
F19 -0.00037 -0.00040 -0.00055
F20 -0.00034 -0.00066 0.00069
F21 -0.00207 0.00159 -0.00182
F22 0.04228 0.01027 -0.00138
F23 0.03938 0.00948 0.00023
F24 -0.00149 0.00128 0.00039
F25 -0.00208 -0.00418 -0.00430
F26 -0.00088 -0.00181 -0.00103
F27 -0.00150 -0.00116 0.00376
F28 0.00016 0.00035 -0.00005
F29 0.05461 -0.01029 -0.04327
F30 -0.00095 -0.00196 0.00169
Si1 -0.57356 0.00870 0.03042
Si2 0.00738 0.00224 0.00198
Si3 0.00819 0.00288 -0.00723
Se1 0.00100 -0.00046 -0.00142
Se2 -0.00442 0.00292 -0.00050
Se3 -0.00246 0.01219 -0.00774
Y1 -0.00210 0.01356 0.00256
Y2 0.09681 0.00161 -0.02193

Si1 moved by -0.01500 0.00000 0.00001; energy -50371.331678
F1 -0.00052 0.00328 0.00500
F2 -0.00126 0.00054 -0.00024
F3 -0.00018 -0.00058 0.00045
F4 -0.05068 0.00320 0.02869
F5 0.00306 -0.00490 -0.00006
F6 -0.15518 0.02411 -0.02522
F7 0.00144 0.00015 -0.00046
F8 -0.15672 0.00526 -0.04902
F9 0.00062 0.00098 -0.00118
F10 -0.00021 0.00002 -0.00060
F11 0.00046 -0.00008 -0.00095
F12 0.00498 0.00335 0.00071
F13 0.00021 0.00212 0.00053
F14 0.00799 0.00410 -0.00243
F15 0.00308 0.00000 -0.00321
F16 0.00154 0.00197 -0.00276
F17 -0.00097 0.00034 0.00002
F18 0.01301 -0.00131 -0.00131
F19 -0.00109 0.00009 -0.00055
F20 -0.00020 -0.00033 -0.00160
F21 0.00266 -0.00197 0.00019
F22 -0.04193 -0.01038 0.00189
F23 -0.03970 -0.01119 0.00198
F24 0.00127 -0.00242 -0.00112
F25 0.00180 0.00223 0.00252
F26 -0.00056 0.00134 -0.00116
F27 0.00072 0.00014 -0.00080
F28 0.00011 0.00138 -0.00153
F29 -0.05256 0.00915 0.04304
F30 0.00122 -0.00210 0.00083
Si1 0.56836 -0.00716 -0.03101
Si2 -0.00651 0.00095 0.00339
Si3 -0.01543 0.00309 0.00437
Se1 -0.00159 -0.00356 0.00413
Se2 0.00664 0.00086 -0.00067
Se3 0.00057 -0.00938 0.00971
Y1 0.00466 -0.01551 0.00028
Y2 -0.09911 0.00223 0.01813

Si1 moved by 0.00251 0.01479 0.00001; energy -50371.331913
F1 -0.00119 0.00237 -0.00021
F2 -0.00414 -0.00645 0.00280
F3 0.00023 -0.00164 -0.00006
F4 0.00444 0.04446 0.01625
F5 0.00707 -0.00601 -0.00457
F6 0.01815 0.04038 0.00396
F7 0.00082 0.00044 0.00014
F8 0.01734 0.04338 0.00555
F9 0.00187 0.00050 0.00054
F10 -0.00001 -0.00010 -0.00039
F11 -0.00050 -0.00114 0.00262
F12 -0.00026 -0.00009 -0.00314
F13 -0.00374 -0.01264 0.00119
F14 -0.00335 0.00308 0.00241
F15 0.00095 -0.00073 -0.00491
F16 -0.00066 -0.00133 0.00172
F17 -0.00042 0.00034 -0.00067
F18 -0.00124 -0.00533 -0.00340
F19 -0.00102 0.00064 -0.00198
F20 -0.00095 0.00291 0.00208
F21 0.00537 -0.00621 0.00167
F22 0.00384 0.11633 -0.01020
F23 0.02705 0.16525 -0.01301
F24 0.00050 -0.00773 -0.00188
F25 -0.00451 -0.00565 -0.00654
F26 -0.00160 -0.01316 -0.00182
F27 0.00042 0.00090 -0.00006
F28 0.00005 0.00067 -0.00058
F29 0.00571 0.05017 0.00696
F30 0.00214 -0.00703 -0.00023
Si1 -0.08940 -0.52886 -0.00366
Si2 0.00177 0.01971 -0.00279
Si3 -0.00636 0.01259 0.01189
Se1 -0.00014 -0.00385 0.00065
Se2 0.00048 0.00117 0.00617
Se3 0.00191 -0.00245 -0.02079
Y1 0.01728 0.12169 0.00822
Y2 0.00208 -0.01659 0.00607

Si1 moved by -0.00251 -0.01479 -0.00001; energy -50371.331930
F1 0.00002 -0.00153 0.00137
F2 0.00266 0.00578 -0.00234
F3 -0.00049 0.00010 0.00114
F4 -0.00419 -0.04494 -0.01303
F5 -0.00411 0.00101 0.00999
F6 -0.01598 -0.04033 -0.00287
F7 0.00163 -0.00033 -0.00040
F8 -0.01764 -0.04362 -0.00677
F9 0.00002 -0.00065 -0.00071
F10 -0.00033 0.00013 0.00015
F11 -0.00014 0.00082 -0.00255
F12 0.00170 0.00152 0.00227
F13 0.00369 0.01275 -0.00355
F14 0.00371 -0.00115 -0.00306
F15 0.00199 0.00127 0.00017
F16 0.00130 0.00161 -0.00249
F17 -0.00001 0.00021 0.00095
F18 0.00246 0.00495 0.00202
F19 -0.00043 -0.00096 0.00088
F20 0.00043 -0.00394 -0.00303
F21 -0.00471 0.00585 -0.00327
F22 -0.00611 -0.13911 0.01270
F23 -0.02448 -0.14092 0.01232
F24 -0.00078 0.00655 0.00118
F25 0.00438 0.00358 0.00481
F26 0.00009 0.01274 -0.00027
F27 -0.00121 -0.00192 0.00298
F28 0.00022 0.00107 -0.00100
F29 -0.00391 -0.05160 -0.00895
F30 -0.00188 0.00300 0.00274
Si1 0.08619 0.52600 0.00199
Si2 -0.00078 -0.01674 0.00802
Si3 -0.00096 -0.00680 -0.01474
Se1 -0.00044 -0.00021 0.00210
Se2 0.00168 0.00272 -0.00731
Se3 -0.00391 0.00545 0.02299
Y1 -0.01508 -0.12342 -0.00546
Y2 -0.00463 0.02105 -0.00895

Si1 moved by 0.00087 0.00356 0.01454; energy -50371.331223
F1 -0.00108 -0.00263 -0.00817
F2 -0.00164 -0.00053 0.00344
F3 0.00290 -0.00633 -0.00765
F4 -0.00775 0.01975 0.16645
F5 0.00209 -0.00748 0.00846
F6 0.04204 0.00531 0.05648
F7 0.00192 0.00078 -0.00317
F8 0.02963 0.01139 0.07125
F9 0.00347 0.00515 -0.00345
F10 -0.00199 -0.00270 -0.00819
F11 -0.00015 -0.00198 -0.00421
F12 -0.00109 -0.00287 -0.00112
F13 0.00303 0.00456 0.01513
F14 0.00272 0.01048 0.00108
F15 0.00261 -0.00320 -0.00581
F16 0.00618 0.00936 -0.01258
F17 -0.00312 -0.00189 -0.00440
F18 0.00038 -0.00550 0.01053
F19 -0.00120 0.00315 -0.00855
F20 0.00002 0.00059 -0.00596
F21 0.00366 0.00055 0.00375
F22 0.00260 0.02661 0.04784
F23 0.00504 0.02400 0.04244
F24 0.00105 -0.01171 -0.00031
F25 -0.00126 -0.01069 0.00001
F26 -0.00306 -0.00121 0.00774
F27 0.00516 0.00704 -0.01351
F28 0.00022 0.00726 -0.01114
F29 -0.04210 0.04989 0.22961
F30 -0.00055 -0.00290 0.00108
Si1 -0.00201 -0.13331 -0.61389
Si2 0.00034 0.00176 -0.00569
Si3 -0.00824 0.01825 -0.00023
Se1 -0.00187 -0.01364 0.03335
Se2 0.00032 0.01433 0.03508
Se3 -0.01414 -0.05258 0.03084
Y1 0.00303 0.02434 -0.03185
Y2 -0.02716 0.01660 -0.01467

Si1 moved by -0.00087 -0.00356 -0.01454; energy -50371.331288
F1 -0.00004 0.00353 0.00941
F2 0.00019 -0.00011 -0.00306
F3 -0.00317 0.00480 0.00874
F4 0.01435 -0.02364 -0.18494
F5 0.00079 0.00244 -0.00289
F6 -0.04213 -0.00508 -0.05543
F7 0.00053 -0.00067 0.00292
F8 -0.02868 -0.01172 -0.07263
F9 -0.00165 -0.00528 0.00329
F10 0.00164 0.00271 0.00793
F11 -0.00048 0.00164 0.00421
F12 0.00249 0.00423 0.00029
F13 -0.00306 -0.00435 -0.01732
F14 -0.00233 -0.00868 -0.00182
F15 0.00036 0.00369 0.00110
F16 -0.00558 -0.00914 0.01194
F17 0.00270 0.00245 0.00469
F18 0.00077 0.00516 -0.01200
F19 -0.00025 -0.00345 0.00743
F20 -0.00055 -0.00153 0.00514
F21 -0.00307 -0.00089 -0.00543
F22 -0.00239 -0.02698 -0.04707
F23 -0.00515 -0.02548 -0.04046
F24 -0.00133 0.01066 -0.00045
F25 0.00112 0.00875 -0.00189
F26 0.00162 0.00077 -0.00996
F27 -0.00597 -0.00806 0.01646
F28 0.00005 -0.00552 0.00955
F29 0.03663 -0.04891 -0.20467
F30 0.00081 -0.00117 0.00148
Si1 0.00065 0.13522 0.60613
Si2 0.00059 0.00120 0.01126
Si3 0.00090 -0.01223 -0.00283
Se1 0.00132 0.00965 -0.03060
Se2 0.00186 -0.01060 -0.03629
Se3 0.01214 0.05521 -0.02896
Y1 -0.00066 -0.02619 0.03476
Y2 0.02495 -0.01244 0.01200

Si2 moved by 0.01500 0.00000 -0.00001; energy -50371.331552
F1 -0.00272 0.00404 0.00190
F2 0.15681 -0.00278 0.04719
F3 -0.00063 0.00217 0.00042
F4 0.00018 -0.00183 0.00072
F5 0.00410 -0.00240 -0.00220
F6 -0.00202 0.00191 -0.00064
F7 0.00789 -0.00161 -0.00136
F8 0.00145 -0.00092 -0.00005
F9 0.00046 0.00010 -0.00007
F10 0.00267 0.00135 0.00234
F11 0.05369 0.00084 -0.03888
F12 0.00183 0.00086 -0.00043
F13 -0.00051 0.00076 0.00017
F14 0.04019 0.01056 -0.00277
F15 0.00145 0.00032 -0.00318
F16 0.00017 0.00001 -0.00005
F17 -0.00201 0.00040 -0.00017
F18 -0.00287 -0.00477 -0.00425
F19 -0.00163 0.00057 -0.00143
F20 -0.00043 -0.00033 -0.00022
F21 0.17017 -0.02451 0.02873
F22 -0.00170 0.00124 0.00128
F23 -0.00734 -0.00282 0.00257
F24 0.04343 0.00929 -0.00203
F25 -0.01375 0.00109 0.00078
F26 0.04916 -0.00583 -0.02828
F27 0.00156 -0.00077 -0.00052
F28 0.00102 0.00124 -0.00025
F29 -0.00027 -0.00047 0.00109
F30 0.00114 -0.00264 0.00135
Si1 0.00544 0.00030 -0.00206
Si2 -0.58428 0.01513 0.01604
Si3 -0.00814 0.00384 0.00068
Se1 -0.01751 -0.01027 -0.00233
Se2 0.00880 -0.01049 0.00184
Se3 -0.00015 0.00062 -0.00056
Y1 0.09829 -0.00170 -0.01382
Y2 -0.00396 0.01749 -0.00151

Si2 moved by -0.01500 0.00000 0.00001; energy -50371.331534
F1 0.00159 -0.00317 -0.00067
F2 -0.18079 0.00397 -0.05194
F3 0.00034 -0.00371 0.00067
F4 0.00045 0.00096 0.00072
F5 -0.00119 -0.00259 0.00765
F6 0.00232 -0.00177 0.00124
F7 -0.00554 0.00176 0.00112
F8 0.00021 0.00065 -0.00069
F9 0.00145 -0.00022 -0.00011
F10 -0.00306 -0.00136 -0.00263
F11 -0.05518 -0.00110 0.03975
F12 -0.00037 0.00054 -0.00041
F13 0.00046 -0.00055 -0.00244
F14 -0.03937 -0.00697 0.00182
F15 0.00149 0.00020 -0.00155
F16 0.00050 0.00032 -0.00075
F17 0.00157 0.00015 0.00046
F18 0.00410 0.00436 0.00279
F19 0.00018 -0.00090 0.00034
F20 -0.00011 -0.00066 -0.00072
F21 -0.14732 0.02227 -0.02355
F22 0.00176 -0.00288 -0.00062
F23 0.00744 0.00304 -0.00062
F24 -0.04393 -0.01188 0.00153
F25 0.01356 -0.00326 -0.00257
F26 -0.05040 0.00538 0.02584
F27 -0.00240 -0.00027 0.00349
F28 -0.00077 0.00050 -0.00135
F29 0.00147 -0.00049 -0.00055
F30 -0.00088 -0.00140 0.00119
Si1 -0.00845 0.00006 -0.00093
Si2 0.58609 -0.01281 -0.01339
Si3 0.00078 0.00203 -0.00364
Se1 0.01717 0.00639 0.00523
Se2 -0.00654 0.01434 -0.00309
Se3 -0.00191 0.00204 0.00270
Y1 -0.09606 0.00020 0.01735
Y2 0.00131 -0.01320 -0.00163

Si2 moved by 0.00251 0.01479 0.00001; energy -50371.332067
F1 0.00869 -0.01215 -0.00595
F2 0.01864 0.04409 0.00727
F3 0.00224 -0.00298 -0.00040
F4 -0.00081 -0.01264 -0.00099
F5 0.00120 -0.00068 0.00268
F6 0.00513 -0.00609 0.00265
F7 0.00313 -0.00183 -0.00163
F8 -0.00275 -0.00650 0.00191
F9 0.00084 -0.00025 -0.00035
F10 -0.00114 -0.00147 -0.00193
F11 0.00290 0.04537 0.02161
F12 0.00096 0.00132 -0.00004
F13 -0.00018 -0.00013 -0.00327
F14 0.02312 0.13138 -0.01892
F15 0.00166 0.00044 -0.00225
F16 0.00033 0.00044 -0.00103
F17 -0.00140 -0.00169 0.00034
F18 -0.00623 -0.00495 -0.00536
F19 0.00043 -0.00359 0.00281
F20 -0.00023 -0.00072 -0.00080
F21 0.01717 0.03887 0.00301
F22 0.00073 -0.00838 -0.00195
F23 -0.00319 0.00251 0.00332
F24 0.00931 0.12887 -0.02339
F25 -0.00480 -0.00400 -0.00093
F26 0.00439 0.04524 0.01361
F27 -0.00368 -0.01334 0.00142
F28 0.00024 0.00157 -0.00239
F29 0.00031 -0.00266 0.00216
F30 -0.00010 -0.00127 0.00076
Si1 0.00023 0.01843 -0.00573
Si2 -0.08376 -0.50969 -0.01707
Si3 -0.00366 -0.00024 -0.00178
Se1 -0.00114 0.00818 0.01881
Se2 -0.01054 0.02226 -0.00482
Se3 -0.00063 0.00308 0.00360
Y1 0.00516 -0.02033 0.00832
Y2 0.01738 0.12355 0.00670

Si2 moved by -0.00251 -0.01479 -0.00001; energy -50371.332007
F1 -0.00993 0.01310 0.00724
F2 -0.01815 -0.04472 -0.00637
F3 -0.00251 0.00148 0.00152
F4 0.00151 0.01173 0.00236
F5 0.00168 -0.00434 0.00288
F6 -0.00490 0.00622 -0.00208
F7 -0.00070 0.00191 0.00138
F8 0.00447 0.00624 -0.00270
F9 0.00107 0.00014 0.00016
F10 0.00077 0.00146 0.00167
F11 -0.00402 -0.04515 -0.01946
F12 0.00048 0.00007 -0.00080
F13 0.00014 0.00039 0.00105
F14 -0.02493 -0.15257 0.02188
F15 0.00129 0.00007 -0.00246
F16 0.00034 -0.00010 0.00023
F17 0.00098 0.00226 -0.00004
F18 0.00726 0.00471 0.00385
F19 -0.00189 0.00327 -0.00390
F20 -0.00031 -0.00027 -0.00013
F21 -0.01861 -0.03918 -0.00519
F22 -0.00060 0.00678 0.00258
F23 0.00334 -0.00249 -0.00132
F24 -0.00718 -0.10961 0.01972
F25 0.00451 0.00206 -0.00092
F26 -0.00554 -0.04614 -0.01727
F27 0.00284 0.01225 0.00168
F28 0.00003 0.00013 0.00083
F29 0.00089 0.00168 -0.00163
F30 0.00035 -0.00276 0.00179
Si1 -0.00336 -0.01785 0.00287
Si2 0.08474 0.51515 0.02147
Si3 -0.00365 0.00613 -0.00128
Se1 0.00070 -0.01187 -0.01620
Se2 0.01270 -0.01855 0.00357
Se3 -0.00144 -0.00046 -0.00147
Y1 -0.00271 0.01819 -0.00574
Y2 -0.01969 -0.11939 -0.00974

Si2 moved by 0.00087 0.00356 0.01454; energy -50371.331430
F1 -0.00176 -0.00350 0.00859
F2 0.03196 0.01206 0.07237
F3 -0.00385 0.00581 0.00317
F4 -0.00192 -0.00055 0.01062
F5 0.00026 -0.00070 -0.00825
F6 0.00346 0.00085 0.00491
F7 -0.00064 -0.00550 -0.00466
F8 -0.00023 -0.00035 0.00313
F9 0.00006 -0.00059 -0.00291
F10 -0.00997 -0.01029 -0.01590
F11 -0.04471 0.01614 0.19567
F12 0.00107 0.00210 -0.00627
F13 -0.00022 -0.00798 -0.01390
F14 0.00374 0.01983 0.04347
F15 -0.00002 0.00074 -0.00990
F16 0.00166 0.00338 -0.00799
F17 0.00056 0.00114 0.00255
F18 -0.00265 -0.01321 0.00272
F19 -0.00045 -0.00093 0.00166
F20 0.00035 -0.00502 -0.00864
F21 0.04619 0.00492 0.05420
F22 0.00150 -0.01284 -0.00054
F23 0.00293 0.01106 0.00247
F24 0.00363 0.01564 0.04305
F25 -0.00447 -0.00675 0.01574
F26 -0.00999 0.02879 0.17123
F27 -0.00409 -0.01046 0.01487
F28 -0.00027 0.00267 -0.00838
F29 0.00150 0.00078 -0.00472
F30 0.00030 -0.00336 -0.00587
Si1 -0.00167 -0.00052 -0.00981
Si2 -0.01640 -0.14246 -0.58523
Si3 -0.00192 0.00011 0.03339
Se1 0.02297 0.05244 0.04609
Se2 0.00760 -0.00426 -0.01906
Se3 -0.00054 0.00926 0.03114
Y1 -0.02604 0.01523 -0.01261
Y2 0.00208 0.02630 -0.03639

Si2 moved by -0.00087 -0.00356 -0.01454; energy -50371.331309
F1 0.00059 0.00438 -0.00743
F2 -0.03284 -0.01263 -0.07132
F3 0.00364 -0.00745 -0.00214
F4 0.00256 -0.00036 -0.00916
F5 0.00258 -0.00428 0.01370
F6 -0.00316 -0.00076 -0.00426
F7 0.00297 0.00569 0.00442
F8 0.00193 0.00006 -0.00383
F9 0.00184 0.00048 0.00273
F10 0.00957 0.01024 0.01553
F11 0.05060 -0.02041 -0.21998
F12 0.00038 -0.00068 0.00541
F13 0.00019 0.00820 0.01168
F14 -0.00309 -0.01620 -0.04435
F15 0.00296 -0.00022 0.00517
F16 -0.00100 -0.00306 0.00721
F17 -0.00098 -0.00059 -0.00229
F18 0.00371 0.01283 -0.00409
F19 -0.00101 0.00063 -0.00281
F20 -0.00089 0.00403 0.00772
F21 -0.04519 -0.00543 -0.05638
F22 -0.00137 0.01112 0.00124
F23 -0.00280 -0.01091 -0.00039
F24 -0.00403 -0.01824 -0.04369
F25 0.00428 0.00478 -0.01755
F26 0.00253 -0.02579 -0.15469
F27 0.00329 0.00947 -0.01196
F28 0.00053 -0.00091 0.00673
F29 -0.00030 -0.00177 0.00532
F30 -0.00004 -0.00067 0.00840
Si1 -0.00140 0.00111 0.00661
Si2 0.01601 0.14594 0.59682
Si3 -0.00540 0.00572 -0.03625
Se1 -0.02330 -0.05669 -0.04337
Se2 -0.00549 0.00812 0.01815
Se3 -0.00152 -0.00659 -0.02905
Y1 0.02819 -0.01710 0.01500
Y2 -0.00457 -0.02208 0.03317

Si3 moved by 0.01500 0.00000 -0.00001; energy -50371.329540
F1 -0.00011 0.00016 0.00051
F2 -0.00211 -0.00017 -0.00010
F3 -0.00107 0.00002 0.00117
F4 -0.00082 -0.00014 0.00006
F5 0.11749 -0.00413 -0.16548
F6 0.00090 0.00151 0.00172
F7 0.00043 0.00054 0.00044
F8 -0.00341 -0.00160 -0.00356
F9 0.00155 -0.00072 0.00019
F10 0.00406 0.00271 0.00412
F11 0.00006 0.00067 0.00136
F12 0.31448 0.23930 -0.01375
F13 -0.01516 -0.00710 -0.00133
F14 0.00080 0.00074 -0.00072
F15 0.30047 -0.07047 0.24673
F16 -0.00235 -0.00004 -0.00026
F17 -0.00065 0.00032 -0.00045
F18 0.00257 -0.00372 0.00027
F19 -0.00158 0.00089 -0.00258
F20 -0.00068 0.00046 -0.00022
F21 0.00272 -0.00067 0.00179
F22 -0.00186 -0.00044 0.00110
F23 -0.00365 0.00175 0.00192
F24 0.00047 -0.00017 -0.00076
F25 0.00025 -0.00171 -0.00043
F26 0.00095 -0.00035 -0.00573
F27 -0.00084 -0.00141 0.00293
F28 0.00129 0.00044 0.00099
F29 -0.00433 0.00530 0.00386
F30 0.11071 -0.15157 -0.02138
Si1 0.01026 -0.00451 -0.00584
Si2 -0.00396 0.00225 0.00454
Si3 -0.84781 -0.01312 -0.04234
Se1 -0.00373 -0.00382 -0.00391
Se2 0.00350 0.00016 0.00183
Se3 0.01023 -0.00001 0.00314
Y1 0.01531 0.00513 -0.00941
Y2 -0.00437 0.00350 -0.00040

Si3 moved by -0.01500 0.00000 0.00001; energy -50371.329632
F1 -0.00108 0.00069 0.00072
F2 0.00064 -0.00048 0.00054
F3 0.00080 -0.00155 -0.00008
F4 0.00149 -0.00076 0.00139
F5 -0.11534 -0.00099 0.16560
F6 -0.00059 -0.00142 -0.00111
F7 0.00200 -0.00042 -0.00070
F8 0.00507 0.00134 0.00282
F9 0.00044 0.00054 -0.00039
F10 -0.00442 -0.00269 -0.00437
F11 -0.00070 -0.00099 -0.00131
F12 -0.32990 -0.25932 0.01425
F13 0.01498 0.00687 -0.00083
F14 -0.00039 0.00107 0.00005
F15 -0.28424 0.06548 -0.23223
F16 0.00301 0.00030 -0.00055
F17 0.00025 0.00025 0.00075
F18 -0.00135 0.00343 -0.00173
F19 0.00013 -0.00121 0.00148
F20 0.00018 -0.00153 -0.00081
F21 -0.00207 0.00035 -0.00345
F22 0.00194 -0.00126 -0.00038
F23 0.00379 -0.00158 0.00016
F24 -0.00072 -0.00094 0.00004
F25 -0.00047 -0.00033 -0.00135
F26 -0.00251 -0.00007 0.00362
F27 0.00003 0.00035 0.00007
F28 -0.00103 0.00129 -0.00252
F29 0.00553 -0.00620 -0.00320
F30 -0.10928 0.15139 0.02458
Si1 -0.01336 0.00500 0.00266
Si2 0.00496 0.00074 0.00085
Si3 0.84386 0.04229 0.02347
Se1 0.00320 -0.00019 0.00652
Se2 -0.00135 0.00364 -0.00302
Se3 -0.01225 0.00315 -0.00073
Y1 -0.01325 -0.00689 0.01192
Y2 0.00200 0.00063 -0.00268

Si3 moved by 0.00251 0.01479 0.00001; energy -50371.329643
F1 -0.00111 0.00082 0.00023
F2 -0.00063 0.00014 0.00100
F3 -0.00057 -0.00046 0.00150
F4 0.00032 -0.00156 -0.00145
F5 0.02252 0.04492 -0.02260
F6 0.00035 -0.00188 -0.00248
F7 0.00183 0.00076 -0.00090
F8 -0.00099 -0.00431 -0.00559
F9 0.00305 -0.00513 -0.00077
F10 0.00105 0.00391 -0.00054
F11 -0.00030 -0.00017 -0.00074
F12 0.28751 0.31046 -0.01632
F13 -0.00458 -0.00235 0.00188
F14 0.00025 0.00277 -0.00136
F15 -0.01670 0.05969 -0.02805
F16 0.00022 -0.00390 0.00091
F17 0.00016 0.00047 0.00073
F18 -0.00071 -0.00486 0.00561
F19 -0.00061 0.00005 0.00002
F20 0.00007 -0.00892 -0.00768
F21 0.00044 0.00077 -0.00039
F22 -0.00085 -0.00819 0.00076
F23 -0.00119 0.00412 -0.00095
F24 -0.00014 -0.00128 0.00016
F25 -0.00039 -0.00231 0.00079
F26 -0.00075 0.00199 0.00168
F27 0.00089 0.00166 -0.00034
F28 0.00070 0.00399 -0.00927
F29 0.00315 -0.00934 -0.00247
F30 -0.13577 0.40729 0.05777
Si1 0.00034 0.00924 0.01081
Si2 0.00062 -0.00170 0.00100
Si3 -0.14872 -0.82830 0.00690
Se1 -0.00338 -0.01220 0.01247
Se2 0.00109 0.00101 -0.00325
Se3 -0.00963 0.04083 0.00956
Y1 0.00438 -0.00716 -0.01003
Y2 -0.00192 0.00909 0.00143

Si3 moved by -0.00251 -0.01479 -0.00001; energy -50371.329598
F1 -0.00009 0.00004 0.00100
F2 -0.00083 -0.00079 -0.00058
F3 0.00030 -0.00108 -0.00041
F4 0.00036 0.00064 0.00290
F5 -0.02156 -0.05025 0.03183
F6 -0.00011 0.00197 0.00311
F7 0.00062 -0.00063 0.00064
F8 0.00273 0.00403 0.00490
F9 -0.00143 0.00508 0.00058
F10 -0.00136 -0.00381 0.00039
F11 -0.00033 -0.00016 0.00078
F12 -0.31231 -0.32702 0.01707
F13 0.00439 0.00264 -0.00407
F14 0.00017 -0.00100 0.00069
F15 0.01648 -0.05762 0.02039
F16 0.00041 0.00429 -0.00175
F17 -0.00058 0.00009 -0.00044
F18 0.00185 0.00458 -0.00695
F19 -0.00084 -0.00039 -0.00110
F20 -0.00063 0.00795 0.00675
F21 0.00020 -0.00109 -0.00126
F22 0.00095 0.00655 -0.00006
F23 0.00132 -0.00407 0.00296
F24 -0.00010 0.00020 -0.00089
F25 0.00015 0.00031 -0.00257
F26 -0.00077 -0.00239 -0.00390
F27 -0.00169 -0.00271 0.00335
F28 -0.00041 -0.00221 0.00761
F29 -0.00205 0.00837 0.00315
F30 0.12002 -0.38164 -0.04952
Si1 -0.00342 -0.00859 -0.01400
Si2 0.00033 0.00471 0.00449
Si3 0.18892 0.82134 -0.01809
Se1 0.00277 0.00802 -0.00980
Se2 0.00108 0.00281 0.00203
Se3 0.00803 -0.03838 -0.00738
Y1 -0.00211 0.00516 0.01280
Y2 -0.00047 -0.00494 -0.00462

Si3 moved by 0.00087 0.00356 0.01454; energy -50371.329787
F1 0.00207 -0.00051 -0.00705
F2 -0.00089 -0.00053 -0.00700
F3 0.00070 -0.00214 -0.00310
F4 0.00180 -0.00283 -0.00518
F5 -0.13750 0.01768 0.38054
F6 0.00155 -0.00486 -0.00331
F7 0.00515 -0.00253 -0.00364
F8 -0.00081 -0.00294 -0.00165
F9 0.00203 -0.00114 0.00294
F10 -0.00409 -0.01117 -0.01928
F11 -0.00049 -0.00523 -0.01291
F12 0.06647 0.06904 0.04809
F13 0.00627 0.01164 0.01891
F14 -0.00026 -0.00105 -0.00652
F15 0.24490 -0.05559 0.27780
F16 -0.00259 -0.00678 0.00870
F17 -0.00097 0.00034 -0.00300
F18 0.00057 0.00726 -0.00429
F19 -0.00153 0.00408 -0.00868
F20 -0.00190 0.00291 0.00530
F21 -0.00231 0.00098 -0.00960
F22 0.00036 -0.00117 0.00233
F23 0.00346 -0.00625 -0.00208
F24 -0.00017 0.00196 -0.00585
F25 0.00186 0.00254 -0.01012
F26 -0.00447 0.00262 -0.01269
F27 0.00124 0.00561 -0.01025
F28 0.00050 0.00167 -0.00849
F29 0.00225 -0.00876 0.00997
F30 -0.05085 0.14798 0.07051
Si1 -0.00648 0.01636 -0.00030
Si2 0.00256 0.00013 0.03714
Si3 -0.10919 -0.17725 -0.79055
Se1 0.00079 0.01000 0.04458
Se2 -0.00246 -0.00063 0.02338
Se3 -0.00255 0.00834 -0.03147
Y1 -0.01518 -0.02321 0.01733
Y2 0.00015 0.00341 0.01949

Si3 moved by -0.00087 -0.00356 -0.01454; energy -50371.329721
F1 -0.00328 0.00140 0.00826
F2 -0.00053 -0.00013 0.00742
F3 -0.00098 0.00061 0.00421
F4 -0.00112 0.00192 0.00657
F5 0.15773 -0.02130 -0.40617
F6 -0.00137 0.00501 0.00388
F7 -0.00265 0.00260 0.00336
F8 0.00257 0.00268 0.00085
F9 -0.00014 0.00102 -0.00310
F10 0.00375 0.01097 0.01859
F11 -0.00014 0.00485 0.01289
F12 -0.06260 -0.06527 -0.04778
F13 -0.00630 -0.01139 -0.02127
F14 0.00068 0.00287 0.00585
F15 -0.22510 0.05000 -0.27162
F16 0.00323 0.00704 -0.00941
F17 0.00055 0.00023 0.00328
F18 0.00058 -0.00754 0.00276
F19 0.00007 -0.00437 0.00754
F20 0.00137 -0.00388 -0.00616
F21 0.00289 -0.00134 0.00794
F22 -0.00026 -0.00048 -0.00172
F23 -0.00333 0.00635 0.00405
F24 -0.00008 -0.00309 0.00511
F25 -0.00208 -0.00454 0.00827
F26 0.00307 -0.00312 0.01061
F27 -0.00204 -0.00662 0.01316
F28 -0.00023 0.00000 0.00691
F29 -0.00107 0.00780 -0.00952
F30 0.05007 -0.15011 -0.07026
Si1 0.00345 -0.01588 -0.00252
Si2 -0.00161 0.00292 -0.03177
Si3 0.06613 0.18375 0.80912
Se1 -0.00127 -0.01369 -0.04146
Se2 0.00462 0.00436 -0.02452
Se3 0.00056 -0.00572 0.03336
Y1 0.01739 0.02143 -0.01423
Y2 -0.00254 0.00064 -0.02247

Se1 moved by 0.01500 0.00000 -0.00001; energy -50371.331859
F1 -0.00433 0.00849 0.00368
F2 0.00564 0.00153 0.00222
F3 -0.00228 0.00307 0.00452
F4 -0.00050 -0.00093 0.00266
F5 0.00151 -0.00231 0.00271
F6 -0.00042 0.00031 -0.00018
F7 0.34546 -0.12660 -0.01937
F8 0.00118 -0.00015 -0.00008
F9 -0.00153 0.00072 -0.00046
F10 0.08557 0.06382 0.07599
F11 0.01012 -0.01292 -0.02630
F12 0.00135 0.00086 -0.00127
F13 -0.00034 -0.00014 -0.00215
F14 0.00378 0.00474 -0.00268
F15 0.00324 0.00107 -0.00197
F16 -0.00068 0.00313 -0.00446
F17 -0.00291 0.00106 0.00002
F18 0.00046 -0.00096 -0.00055
F19 -0.00726 -0.00221 0.00046
F20 -0.00029 -0.00023 -0.00145
F21 -0.00283 -0.00072 -0.00507
F22 -0.00019 -0.00132 0.00047
F23 -0.00017 0.00051 0.00123
F24 0.00054 -0.00778 -0.00345
F25 -0.00097 0.00003 -0.00129
F26 0.00053 -0.00033 -0.00103
F27 0.05816 0.02958 -0.00953
F28 0.04665 0.01563 -0.00710
F29 0.00045 -0.00029 -0.00002
F30 0.00108 -0.00034 0.00157
Si1 -0.00024 0.00021 -0.00318
Si2 -0.01682 0.00342 0.02709
Si3 -0.00716 0.00043 0.00049
Se1 -0.53795 0.02396 -0.02241
Se2 0.02700 -0.00389 -0.01338
Se3 0.00068 -0.00304 0.00689
Y1 0.00338 -0.00097 0.00165
Y2 -0.00996 0.00255 -0.00424

Se1 moved by -0.01500 0.00000 0.00001; energy -50371.331726
F1 0.00315 -0.00747 -0.00244
F2 -0.00715 -0.00219 -0.00185
F3 0.00191 -0.00449 -0.00333
F4 0.00116 0.00003 -0.00127
F5 0.00140 -0.00269 0.00275
F6 0.00066 -0.00021 0.00073
F7 -0.37123 0.14136 0.02319
F8 0.00052 -0.00014 -0.00071
F9 0.00350 -0.00086 0.00029
F10 -0.08554 -0.06519 -0.07768
F11 -0.01050 0.01253 0.02625
F12 0.00010 0.00053 0.00038
F13 0.00031 0.00035 -0.00015
F14 -0.00335 -0.00293 0.00204
F15 -0.00024 -0.00057 -0.00278
F16 0.00133 -0.00288 0.00379
F17 0.00257 -0.00042 0.00029
F18 0.00072 0.00066 -0.00093
F19 0.00586 0.00219 -0.00178
F20 -0.00026 -0.00078 0.00052
F21 0.00351 0.00037 0.00346
F22 0.00028 -0.00034 0.00018
F23 0.00027 -0.00038 0.00076
F24 -0.00080 0.00665 0.00271
F25 0.00078 -0.00200 -0.00060
F26 -0.00203 -0.00009 -0.00118
F27 -0.05945 -0.03202 0.01358
F28 -0.04676 -0.01397 0.00581
F29 0.00076 -0.00069 0.00054
F30 -0.00082 -0.00371 0.00088
Si1 -0.00282 0.00033 0.00029
Si2 0.01781 -0.00053 -0.02166
Si3 -0.00024 0.00552 -0.00322
Se1 0.56570 -0.03956 0.02110
Se2 -0.02466 0.00699 0.01237
Se3 -0.00273 0.00582 -0.00482
Y1 -0.00111 -0.00083 0.00129
Y2 0.00741 0.00161 0.00122

Se1 moved by 0.00251 0.01479 0.00001; energy -50371.332331
F1 0.00327 0.00567 -0.00101
F2 0.00572 -0.00389 -0.00759
F3 0.00404 -0.01244 -0.00645
F4 -0.00321 0.00085 0.01035
F5 0.00162 -0.00118 0.00123
F6 0.00159 0.00142 0.00307
F7 -0.07709 0.08441 0.00077
F8 -0.00002 0.00060 0.00270
F9 -0.00059 0.00013 0.00143
F10 0.08993 0.16985 0.13767
F11 0.00598 0.01334 -0.02947
F12 0.00106 0.00100 -0.00368
F13 0.00089 0.00357 0.00242
F14 0.00282 0.01771 -0.00564
F15 0.00340 0.00196 -0.00766
F16 -0.00081 0.00056 0.00283
F17 0.00028 -0.00415 -0.00109
F18 0.00190 -0.00519 0.00308
F19 -0.00286 -0.00220 0.00251
F20 0.00040 -0.00049 0.00300
F21 -0.00545 -0.00205 -0.01043
F22 -0.00051 -0.00336 0.00276
F23 -0.00001 0.00319 0.00153
F24 -0.00193 -0.02071 -0.00310
F25 -0.00014 -0.00739 0.00525
F26 -0.00059 -0.00081 -0.00311
F27 0.02765 0.03072 0.01417
F28 0.02108 0.15143 -0.12571
F29 0.00004 -0.00204 0.00350
F30 -0.00013 0.00528 0.00133
Si1 0.00018 -0.00182 -0.01313
Si2 -0.01073 0.01325 0.06041
Si3 -0.00604 -0.00726 0.01351
Se1 -0.05894 -0.47384 -0.00249
Se2 0.01147 0.02991 -0.00086
Se3 -0.00106 -0.00109 -0.01504
Y1 -0.00013 0.00554 0.00238
Y2 -0.01307 0.00951 -0.03939

Se1 moved by -0.00251 -0.01479 -0.00001; energy -50371.332367
F1 -0.00441 -0.00489 0.00237
F2 -0.00708 0.00324 0.00795
F3 -0.00417 0.01072 0.00743
F4 0.00392 -0.00177 -0.00897
F5 0.00128 -0.00382 0.00423
F6 -0.00135 -0.00131 -0.00249
F7 0.07903 -0.08556 -0.00088
F8 0.00174 -0.00087 -0.00349
F9 0.00249 -0.00023 -0.00162
F10 -0.09534 -0.17769 -0.14928
F11 -0.00629 -0.01241 0.02980
F12 0.00038 0.00038 0.00280
F13 -0.00093 -0.00338 -0.00477
F14 -0.00237 -0.01581 0.00489
F15 -0.00043 -0.00148 0.00292
F16 0.00148 -0.00018 -0.00371
F17 -0.00085 0.00463 0.00130
F18 -0.00074 0.00489 -0.00457
F19 0.00150 0.00175 -0.00352
F20 -0.00093 -0.00047 -0.00391
F21 0.00601 0.00170 0.00867
F22 0.00060 0.00169 -0.00212
F23 0.00012 -0.00304 0.00046
F24 0.00169 0.01955 0.00229
F25 -0.00010 0.00535 -0.00706
F26 -0.00088 0.00038 0.00088
F27 -0.03041 -0.03459 -0.00886
F28 -0.01898 -0.14315 0.11477
F29 0.00118 0.00108 -0.00299
F30 0.00039 -0.00931 0.00115
Si1 -0.00327 0.00235 0.01023
Si2 0.01142 -0.01019 -0.05419
Si3 -0.00131 0.01320 -0.01629
Se1 0.06384 0.47394 0.02240
Se2 -0.00943 -0.02567 -0.00018
Se3 -0.00099 0.00363 0.01732
Y1 0.00243 -0.00730 0.00058
Y2 0.01076 -0.00536 0.03650

Se1 moved by 0.00087 0.00356 0.01454; energy -50371.332117
F1 -0.01076 0.00976 0.00838
F2 0.00662 -0.00447 -0.00752
F3 -0.00384 0.00390 0.01285
F4 0.00342 -0.00031 -0.00861
F5 0.00500 -0.00247 -0.00913
F6 -0.00405 -0.00025 -0.00661
F7 -0.05677 0.03294 0.05231
F8 0.00302 -0.00054 -0.00815
F9 0.00092 0.00076 -0.00258
F10 0.10683 0.15649 0.22994
F11 0.00207 0.00878 -0.00815
F12 0.00024 -0.00165 -0.00732
F13 -0.00182 -0.00405 -0.01480
F14 -0.00020 0.00153 -0.01192
F15 0.00364 -0.00243 -0.01264
F16 0.00141 0.00664 -0.00886
F17 0.00303 0.00223 0.00746
F18 -0.00090 0.00293 -0.00907
F19 -0.00176 -0.00626 0.01556
F20 0.00010 -0.00031 -0.00260
F21 -0.00810 -0.00266 -0.01149
F22 0.00035 -0.00018 -0.00650
F23 0.00083 0.00050 -0.00486
F24 0.00025 -0.00563 -0.00716
F25 -0.00226 0.00096 -0.00355
F26 0.00174 -0.00250 -0.01149
F27 -0.00341 0.00481 0.02471
F28 0.00162 -0.08172 0.15086
F29 0.00251 0.00141 -0.01148
F30 0.00095 -0.00335 -0.00900
Si1 -0.00376 -0.00054 0.02779
Si2 -0.00617 0.02241 0.05775
Si3 -0.00928 0.01211 0.04245
Se1 -0.04303 -0.11864 -0.48988
Se2 0.00284 -0.01150 -0.04791
Se3 -0.00023 -0.00715 0.02756
Y1 0.00137 0.00124 0.03064
Y2 0.00758 -0.01279 0.03306

Se1 moved by -0.00087 -0.00356 -0.01454; energy -50371.331985
F1 0.00954 -0.00882 -0.00702
F2 -0.00798 0.00376 0.00794
F3 0.00361 -0.00546 -0.01179
F4 -0.00276 -0.00057 0.01012
F5 -0.00213 -0.00252 0.01466
F6 0.00429 0.00038 0.00722
F7 0.06020 -0.03362 -0.05380
F8 -0.00130 0.00029 0.00742
F9 0.00098 -0.00088 0.00239
F10 -0.11592 -0.17236 -0.24571
F11 -0.00247 -0.00795 0.00875
F12 0.00121 0.00308 0.00649
F13 0.00178 0.00422 0.01250
F14 0.00062 0.00032 0.01115
F15 -0.00073 0.00300 0.00799
F16 -0.00071 -0.00636 0.00805
F17 -0.00350 -0.00171 -0.00719
F18 0.00207 -0.00327 0.00766
F19 0.00036 0.00586 -0.01664
F20 -0.00063 -0.00072 0.00159
F21 0.00869 0.00227 0.00983
F22 -0.00026 -0.00150 0.00719
F23 -0.00073 -0.00034 0.00688
F24 -0.00050 0.00439 0.00645
F25 0.00200 -0.00302 0.00186
F26 -0.00322 0.00203 0.00933
F27 0.00219 -0.00688 -0.02071
F28 -0.00013 0.08913 -0.15643
F29 -0.00131 -0.00237 0.01205
F30 -0.00071 -0.00066 0.01164
Si1 0.00069 0.00103 -0.03091
Si2 0.00704 -0.01892 -0.05187
Si3 0.00203 -0.00641 -0.04565
Se1 0.04911 0.12535 0.51164
Se2 -0.00045 0.01545 0.04649
Se3 -0.00184 0.00998 -0.02531
Y1 0.00090 -0.00294 -0.02789
Y2 -0.01004 0.01673 -0.03633

Se2 moved by 0.01500 0.00000 -0.00001; energy -50371.332245
F1 0.03896 -0.02227 0.00639
F2 0.00225 0.00119 -0.00393
F3 0.08551 -0.07004 -0.06410
F4 0.00248 -0.00113 -0.00265
F5 0.00067 -0.00260 0.00427
F6 0.00352 0.00062 0.00434
F7 -0.00260 0.00025 0.00019
F8 -0.00117 0.00054 0.00061
F9 0.00182 0.00003 0.00070
F10 -0.00306 -0.00156 -0.00040
F11 -0.00385 0.00223 -0.00383
F12 0.00000 0.00049 0.00055
F13 0.00082 0.00167 0.00218
F14 -0.00294 0.00457 -0.00116
F15 0.00119 0.00068 -0.00202
F16 0.00024 -0.00037 0.00104
F17 0.27090 0.10521 0.09948
F18 -0.00084 -0.00134 0.00194
F19 0.04800 -0.01350 0.01175
F20 0.00055 0.00099 0.00192
F21 -0.00355 0.00074 -0.00147
F22 0.00162 -0.00009 0.00144
F23 0.00070 -0.00111 0.00109
F24 -0.00642 0.00138 -0.00571
F25 0.01711 -0.00293 0.00430
F26 -0.00046 0.00069 -0.00235
F27 -0.02212 -0.01280 -0.00193
F28 -0.00002 0.00032 0.00038
F29 0.00069 -0.00085 0.00285
F30 -0.00030 -0.00171 0.00221
Si1 -0.00708 0.00059 -0.00202
Si2 0.00807 -0.01164 0.01224
Si3 -0.00122 0.00252 -0.00519
Se1 0.02563 0.00471 -0.00039
Se2 -0.48893 0.00729 -0.02953
Se3 -0.00249 -0.00051 -0.00596
Y1 -0.00390 0.00660 -0.00785
Y2 0.04020 0.00114 -0.01934

Se2 moved by -0.01500 0.00000 0.00001; energy -50371.332106
F1 -0.04249 0.02548 -0.00402
F2 -0.00362 -0.00187 0.00441
F3 -0.08379 0.06415 0.06169
F4 -0.00175 0.00020 0.00398
F5 0.00221 -0.00239 0.00122
F6 -0.00329 -0.00052 -0.00379
F7 0.00517 -0.00026 -0.00039
F8 0.00290 -0.00082 -0.00141
F9 0.00007 -0.00014 -0.00090
F10 0.00275 0.00155 0.00029
F11 0.00324 -0.00258 0.00385
F12 0.00144 0.00092 -0.00140
F13 -0.00087 -0.00148 -0.00450
F14 0.00334 -0.00282 0.00046
F15 0.00173 -0.00015 -0.00272
F16 0.00044 0.00071 -0.00187
F17 -0.29215 -0.11638 -0.10836
F18 0.00196 0.00107 -0.00340
F19 -0.04958 0.01204 -0.01126
F20 -0.00108 -0.00203 -0.00291
F21 0.00413 -0.00107 -0.00019
F22 -0.00152 -0.00156 -0.00080
F23 -0.00060 0.00122 0.00090
F24 0.00623 -0.00235 0.00488
F25 -0.01787 0.00077 -0.00548
F26 -0.00100 -0.00111 0.00014
F27 0.02134 0.01123 0.00498
F28 0.00033 0.00120 -0.00170
F29 0.00052 -0.00012 -0.00234
F30 0.00055 -0.00231 0.00033
Si1 0.00398 -0.00006 -0.00087
Si2 -0.00728 0.01453 -0.00678
Si3 -0.00605 0.00332 0.00225
Se1 -0.02605 -0.00772 0.00227
Se2 0.51245 0.01142 0.03765
Se3 0.00045 0.00323 0.00824
Y1 0.00619 -0.00833 0.01064
Y2 -0.04244 0.00299 0.01693

Se2 moved by 0.00251 0.01479 0.00001; energy -50371.332363
F1 -0.00421 0.04560 -0.01288
F2 0.00445 -0.00658 0.00756
F3 -0.05565 0.13013 0.09918
F4 -0.00030 0.00201 -0.00367
F5 0.00137 -0.00293 0.00351
F6 -0.00120 0.00088 -0.00403
F7 0.00205 -0.00501 0.00112
F8 0.00111 -0.00052 -0.00365
F9 0.00034 -0.00098 -0.00073
F10 -0.00260 0.00053 0.00266
F11 0.00093 -0.01052 -0.00235
F12 0.00119 0.00136 -0.00034
F13 -0.00062 -0.00143 -0.00083
F14 0.00267 -0.00958 -0.00133
F15 0.00240 0.00094 -0.00069
F16 -0.00057 -0.00378 0.00258
F17 0.15362 0.12349 0.07298
F18 -0.00250 0.00370 -0.00001
F19 -0.00927 0.16037 -0.16136
F20 -0.00047 -0.00664 -0.00701
F21 -0.00056 -0.00348 0.00001
F22 0.00134 0.00343 -0.00016
F23 -0.00019 -0.00437 0.00022
F24 0.00196 0.00276 0.00389
F25 0.00611 0.01717 -0.00062
F26 0.00045 -0.00180 0.00178
F27 0.00023 0.00590 0.00231
F28 -0.00017 -0.00824 0.00833
F29 0.00066 -0.00009 -0.00184
F30 0.00047 -0.00243 0.00204
Si1 -0.00144 -0.00066 0.01130
Si2 -0.01043 0.02187 -0.00673
Si3 -0.00495 0.00224 -0.00436
Se1 -0.00121 0.02764 -0.01938
Se2 -0.08141 -0.47065 0.00000
Se3 0.00103 0.01414 0.00602
Y1 0.00265 0.00460 -0.01210
Y2 -0.00727 -0.02907 0.01860

Se2 moved by -0.00251 -0.01479 -0.00001; energy -50371.332304
F1 0.00167 -0.04335 0.01485
F2 -0.00600 0.00590 -0.00726
F3 0.06009 -0.13527 -0.10317
F4 0.00098 -0.00288 0.00514
F5 0.00151 -0.00206 0.00199
F6 0.00146 -0.00075 0.00462
F7 0.00019 0.00519 -0.00134
F8 0.00059 0.00025 0.00289
F9 0.00158 0.00086 0.00055
F10 0.00226 -0.00043 -0.00283
F11 -0.00157 0.01018 0.00235
F12 0.00026 0.00005 -0.00051
F13 0.00059 0.00165 -0.00144
F14 -0.00227 0.01144 0.00063
F15 0.00054 -0.00041 -0.00405
F16 0.00123 0.00410 -0.00336
F17 -0.16292 -0.12489 -0.07632
F18 0.00366 -0.00401 -0.00140
F19 0.00679 -0.15499 0.15019
F20 -0.00006 0.00566 0.00611
F21 0.00120 0.00311 -0.00166
F22 -0.00124 -0.00509 0.00083
F23 0.00030 0.00451 0.00178
F24 -0.00221 -0.00394 -0.00460
F25 -0.00675 -0.01928 -0.00060
F26 -0.00195 0.00135 -0.00400
F27 -0.00063 -0.00668 0.00061
F28 0.00042 0.00999 -0.00989
F29 0.00055 -0.00088 0.00240
F30 -0.00022 -0.00159 0.00050
Si1 -0.00164 0.00114 -0.01427
Si2 0.01150 -0.01873 0.01227
Si3 -0.00234 0.00359 0.00141
Se1 0.00091 -0.03188 0.02198
Se2 0.09007 0.47288 0.01632
Se3 -0.00310 -0.01145 -0.00393
Y1 -0.00043 -0.00625 0.01493
Y2 0.00496 0.03300 -0.02170

Se2 moved by 0.00087 0.00356 0.01454; energy -50371.331917
F1 0.01556 0.00219 0.01865
F2 -0.00396 0.00250 0.00597
F3 -0.07333 0.12654 0.17036
F4 -0.00142 -0.00109 -0.00720
F5 0.00358 -0.00168 -0.00573
F6 -0.00258 -0.00245 -0.00853
F7 0.00714 -0.00191 0.00336
F8 0.00149 -0.00194 -0.00919
F9 -0.00215 -0.00037 -0.00360
F10 0.00624 0.00887 0.01111
F11 0.00019 0.00031 0.01551
F12 0.00071 0.00118 -0.00508
F13 -0.00311 -0.00667 -0.01608
F14 0.00183 -0.00858 0.00132
F15 -0.00178 0.00188 -0.00978
F16 0.00185 0.00214 -0.00697
F17 0.12560 0.07763 0.11149
F18 0.00248 0.00358 -0.01142
F19 0.01072 -0.09141 0.20352
F20 0.00031 -0.00980 -0.01292
F21 0.00354 0.00139 0.00106
F22 -0.00051 0.00023 -0.00849
F23 0.00007 -0.00206 -0.00370
F24 0.00104 0.00759 0.00478
F25 0.00576 0.01009 -0.01276
F26 -0.00072 0.00000 -0.00307
F27 -0.00145 -0.00956 0.02620
F28 0.00112 -0.00702 0.00927
F29 0.00222 0.00074 -0.01242
F30 -0.00012 -0.00129 -0.00248
Si1 -0.00151 0.00670 0.03571
Si2 0.00031 0.00162 -0.01718
Si3 -0.00158 -0.00023 0.02229
Se1 -0.01253 0.00696 -0.05029
Se2 -0.06092 -0.11322 -0.51809
Se3 0.00185 0.01266 0.03593
Y1 0.00603 -0.02000 0.03123
Y2 -0.03200 0.00446 0.01724

Se2 moved by -0.00087 -0.00356 -0.01454; energy -50371.331855
F1 -0.01804 -0.00013 -0.01624
F2 0.00247 -0.00313 -0.00544
F3 0.07978 -0.13670 -0.17526
F4 0.00210 0.00028 0.00878
F5 -0.00069 -0.00332 0.01125
F6 0.00289 0.00252 0.00912
F7 -0.00476 0.00207 -0.00364
F8 0.00018 0.00166 0.00842
F9 0.00407 0.00027 0.00342
F10 -0.00664 -0.00895 -0.01147
F11 -0.00083 -0.00060 -0.01540
F12 0.00074 0.00021 0.00424
F13 0.00309 0.00689 0.01378
F14 -0.00145 0.01040 -0.00190
F15 0.00476 -0.00138 0.00509
F16 -0.00117 -0.00177 0.00612
F17 -0.13159 -0.07949 -0.11185
F18 -0.00125 -0.00391 0.00995
F19 -0.01254 0.09944 -0.21277
F20 -0.00083 0.00894 0.01210
F21 -0.00284 -0.00170 -0.00263
F22 0.00059 -0.00190 0.00912
F23 0.00003 0.00215 0.00572
F24 -0.00124 -0.00867 -0.00542
F25 -0.00607 -0.01214 0.01123
F26 -0.00079 -0.00041 0.00096
F27 0.00079 0.00864 -0.02312
F28 -0.00084 0.00888 -0.01100
F29 -0.00102 -0.00172 0.01299
F30 0.00038 -0.00276 0.00501
Si1 -0.00158 -0.00605 -0.03855
Si2 0.00058 0.00133 0.02233
Si3 -0.00577 0.00614 -0.02527
Se1 0.01212 -0.01127 0.05352
Se2 0.06355 0.11835 0.52973
Se3 -0.00394 -0.01015 -0.03381
Y1 -0.00371 0.01799 -0.02835
Y2 0.02945 -0.00003 -0.02073

Se3 moved by 0.01500 0.00000 -0.00001; energy -50371.331771
F1 0.00001 0.00004 0.00013
F2 -0.00045 -0.00045 -0.00008
F3 0.00028 -0.00205 -0.00094
F4 0.00005 -0.00083 0.00145
F5 0.00066 -0.00160 0.00390
F6 0.00344 0.00042 0.00161
F7 0.00068 0.00030 0.00016
F8 -0.00226 -0.00045 0.00153
F9 0.38964 -0.07207 0.01059
F10 -0.00026 -0.00014 -0.00044
F11 -0.00047 -0.00030 -0.00026
F12 -0.00046 0.00432 -0.00047
F13 0.04372 0.03121 0.01042
F14 0.00002 0.00094 -0.00030
F15 -0.00074 0.00083 -0.00316
F16 0.06355 0.04422 -0.05413
F17 0.00003 0.00005 -0.00027
F18 -0.00131 -0.00055 -0.00708
F19 -0.00060 -0.00058 -0.00052
F20 0.04570 0.00024 -0.00922
F21 -0.00028 -0.00064 -0.00129
F22 0.00371 0.00045 0.00509
F23 -0.00045 -0.00275 0.00286
F24 -0.00055 -0.00059 -0.00072
F25 0.00079 -0.00038 -0.00213
F26 -0.00061 -0.00009 -0.00087
F27 -0.00055 -0.00035 0.00109
F28 -0.00281 0.00125 -0.00166
F29 0.00811 -0.01164 0.01360
F30 -0.00429 0.00215 0.00243
Si1 -0.00311 0.00348 -0.01573
Si2 0.00134 0.00176 0.00304
Si3 0.00770 -0.00821 -0.00109
Se1 0.00133 -0.00238 0.00222
Se2 -0.00038 0.00421 0.00182
Se3 -0.54789 0.00785 0.02754
Y1 -0.00400 0.00296 0.00928
Y2 0.00071 -0.00063 0.00163

Se3 moved by -0.01500 0.00000 0.00001; energy -50371.331628
F1 -0.00123 0.00084 0.00112
F2 -0.00099 -0.00020 0.00053
F3 -0.00055 0.00054 0.00207
F4 0.00065 -0.00007 -0.00002
F5 0.00215 -0.00334 0.00168
F6 -0.00323 -0.00031 -0.00102
F7 0.00187 -0.00021 -0.00042
F8 0.00404 0.00016 -0.00225
F9 -0.42353 0.08133 -0.01466
F10 -0.00005 0.00019 0.00020
F11 -0.00016 -0.00004 0.00030
F12 0.00192 -0.00287 -0.00038
F13 -0.04367 -0.03183 -0.01333
F14 0.00040 0.00086 -0.00036
F15 0.00359 -0.00022 -0.00161
F16 -0.06222 -0.04334 0.05267
F17 -0.00044 0.00052 0.00058
F18 0.00244 0.00028 0.00577
F19 -0.00085 0.00025 -0.00054
F20 -0.04650 -0.00214 0.00715
F21 0.00091 0.00029 -0.00032
F22 -0.00354 -0.00211 -0.00445
F23 0.00056 0.00290 -0.00087
F24 0.00032 -0.00051 0.00000
F25 -0.00104 -0.00163 0.00036
F26 -0.00086 -0.00034 -0.00129
F27 -0.00022 -0.00066 0.00188
F28 0.00312 0.00060 -0.00010
F29 -0.00669 0.01067 -0.01314
F30 0.00473 -0.00603 0.00012
Si1 -0.00008 -0.00300 0.01285
Si2 -0.00042 0.00125 0.00232
Si3 -0.01478 0.01352 -0.00193
Se1 -0.00207 -0.00175 0.00066
Se2 0.00255 -0.00047 -0.00313
Se3 0.58057 -0.01316 -0.01917
Y1 0.00642 -0.00477 -0.00642
Y2 -0.00309 0.00479 -0.00482

Se3 moved by 0.00251 0.01479 0.00001; energy -50371.332232
F1 0.00139 -0.00157 -0.00008
F2 0.00092 -0.00115 -0.00293
F3 0.00169 -0.00641 -0.00612
F4 0.00004 0.00016 0.00256
F5 -0.00198 -0.01061 0.00234
F6 0.00549 0.00130 0.00873
F7 0.00256 0.00009 0.00149
F8 -0.00552 0.00144 0.00754
F9 -0.00878 0.05252 0.00258
F10 0.00219 0.00055 0.00337
F11 0.00004 0.00034 -0.00095
F12 -0.00008 -0.00842 0.00054
F13 0.02199 0.04403 -0.02735
F14 0.00019 -0.00214 -0.00038
F15 0.00040 -0.01092 -0.00019
F16 0.06315 0.19593 -0.16458
F17 -0.00192 -0.00205 -0.00241
F18 -0.00441 0.00821 -0.00501
F19 -0.00050 -0.00399 0.00187
F20 0.00779 0.17373 0.14362
F21 -0.00233 -0.00156 -0.00333
F22 0.00392 0.01935 0.00333
F23 -0.00214 -0.01733 0.00744
F24 0.00009 0.00164 -0.00182
F25 -0.00072 0.00420 -0.00592
F26 0.00174 -0.00137 -0.00665
F27 -0.00103 -0.00218 0.00268
F28 -0.00021 0.00404 -0.00050
F29 -0.00925 0.00778 0.03585
F30 0.00246 -0.00543 0.00080
Si1 0.00888 -0.00507 -0.05832
Si2 -0.00008 0.00344 0.01035
Si3 -0.00344 0.04111 -0.00397
Se1 -0.00437 -0.00357 -0.00661
Se2 -0.00099 0.01535 0.00829
Se3 -0.08453 -0.48612 0.00759
Y1 0.00809 -0.00125 0.05002
Y2 -0.00077 -0.00410 -0.00386

Se3 moved by -0.00251 -0.01479 -0.00001; energy -50371.332173
F1 -0.00260 0.00244 0.00136
F2 -0.00239 0.00050 0.00340
F3 -0.00197 0.00491 0.00725
F4 0.00063 -0.00104 -0.00108
F5 0.00490 0.00556 0.00316
F6 -0.00515 -0.00115 -0.00801
F7 -0.00009 -0.00001 -0.00173
F8 0.00712 -0.00167 -0.00821
F9 0.01302 -0.05374 -0.00262
F10 -0.00254 -0.00057 -0.00364
F11 -0.00067 -0.00066 0.00106
F12 0.00149 0.00979 -0.00139
F13 -0.02371 -0.04757 0.02281
F14 0.00022 0.00394 -0.00026
F15 0.00269 0.01138 -0.00453
F16 -0.06529 -0.20497 0.17681
F17 0.00152 0.00263 0.00272
F18 0.00561 -0.00854 0.00354
F19 -0.00096 0.00369 -0.00297
F20 -0.00756 -0.16604 -0.13329
F21 0.00299 0.00121 0.00175
F22 -0.00383 -0.02091 -0.00256
F23 0.00222 0.01739 -0.00530
F24 -0.00033 -0.00275 0.00112
F25 0.00048 -0.00624 0.00417
F26 -0.00325 0.00093 0.00453
F27 0.00021 0.00109 0.00037
F28 0.00048 -0.00239 -0.00097
F29 0.01020 -0.00769 -0.03507
F30 -0.00203 0.00113 0.00169
Si1 -0.01178 0.00529 0.05446
Si2 0.00102 -0.00041 -0.00510
Si3 -0.00408 -0.03500 0.00101
Se1 0.00380 -0.00021 0.00917
Se2 0.00318 -0.01164 -0.00959
Se3 0.08393 0.49357 -0.02714
Y1 -0.00589 -0.00042 -0.04755
Y2 -0.00161 0.00817 0.00065

Se3 moved by 0.00087 0.00356 0.01454; energy -50371.331924
F1 0.00471 -0.00182 -0.00965
F2 0.00207 -0.00165 -0.00899
F3 0.00258 -0.00827 -0.00954
F4 0.00322 0.00059 -0.01013
F5 -0.00566 -0.00741 0.00941
F6 -0.00454 0.00202 -0.00495
F7 -0.00231 0.00282 -0.00356
F8 0.00520 0.00195 -0.00349
F9 0.04284 0.00630 0.05434
F10 -0.00200 0.00152 -0.00212
F11 0.00031 -0.00395 -0.01296
F12 0.00078 -0.00295 0.00601
F13 0.01072 0.01232 -0.00420
F14 0.00047 0.00045 -0.00601
F15 0.00508 -0.00467 0.00943
F16 -0.04744 -0.10643 0.19000
F17 -0.00163 -0.00172 -0.00515
F18 -0.00543 0.00555 -0.01092
F19 -0.00127 0.00216 -0.00780
F20 -0.00771 0.18858 0.24035
F21 -0.00536 -0.00184 -0.00841
F22 0.00376 0.01149 -0.00701
F23 0.00011 -0.00422 -0.00290
F24 -0.00042 -0.00047 -0.00697
F25 0.00123 0.00556 -0.01741
F26 0.00361 -0.00298 -0.01159
F27 0.00106 0.00643 -0.00996
F28 -0.00154 0.00994 -0.01070
F29 0.00291 0.00149 0.00874
F30 0.00260 -0.00645 0.00899
Si1 -0.00749 -0.02079 0.02016
Si2 -0.00120 0.00469 0.03411
Si3 -0.00158 0.02002 -0.03652
Se1 0.00451 -0.01937 0.02964
Se2 -0.00630 0.01127 0.03544
Se3 -0.00873 -0.10621 -0.52884
Y1 0.01418 0.00970 0.06570
Y2 -0.00133 -0.00362 0.02749

Se3 moved by -0.00087 -0.00356 -0.01454; energy -50371.331980
F1 -0.00589 0.00267 0.01087
F2 -0.00354 0.00100 0.00941
F3 -0.00284 0.00667 0.01057
F4 -0.00257 -0.00155 0.01155
F5 0.00858 0.00242 -0.00398
F6 0.00479 -0.00197 0.00549
F7 0.00467 -0.00265 0.00330
F8 -0.00350 -0.00227 0.00265
F9 -0.03893 -0.00684 -0.05360
F10 0.00169 -0.00146 0.00195
F11 -0.00094 0.00363 0.01298
F12 0.00065 0.00434 -0.00686
F13 -0.01183 -0.01493 -0.00011
F14 -0.00005 0.00138 0.00532
F15 -0.00209 0.00514 -0.01410
F16 0.04594 0.09965 -0.18588
F17 0.00119 0.00225 0.00541
F18 0.00667 -0.00586 0.00948
F19 -0.00019 -0.00248 0.00671
F20 0.00828 -0.17285 -0.22652
F21 0.00600 0.00151 0.00678
F22 -0.00373 -0.01340 0.00739
F23 0.00001 0.00442 0.00484
F24 0.00017 -0.00063 0.00623
F25 -0.00143 -0.00757 0.01560
F26 -0.00512 0.00259 0.00942
F27 -0.00188 -0.00748 0.01296
F28 0.00177 -0.00818 0.00917
F29 -0.00163 -0.00229 -0.00856
F30 -0.00235 0.00233 -0.00650
Si1 0.00444 0.02184 -0.02282
Si2 0.00215 -0.00171 -0.02865
Si3 -0.00581 -0.01403 0.03363
Se1 -0.00499 0.01526 -0.02705
Se2 0.00846 -0.00738 -0.03654
Se3 0.00693 0.10247 0.51313
Y1 -0.01205 -0.01182 -0.06311
Y2 -0.00107 0.00780 -0.03051

Y1 moved by 0.01500 0.00000 -0.00001; energy -50371.334339
F1 0.00093 0.00039 -0.00123
F2 0.00413 -0.00234 -0.00093
F3 0.00041 -0.00260 -0.00019
F4 -0.00244 -0.00160 0.00504
F5 -0.00292 -0.00465 0.01338
F6 0.01094 -0.00015 0.00318
F7 -0.00002 0.00080 0.00021
F8 -0.00793 0.00141 0.00048
F9 0.00466 -0.00171 0.00001
F10 -0.00035 0.00024 -0.00011
F11 -0.00786 -0.00041 -0.00241
F12 -0.00350 -0.00040 0.00110
F13 0.00917 -0.00392 0.00217
F14 -0.00884 0.00873 0.00252
F15 0.00202 0.00008 0.00101
F16 0.00096 0.00066 -0.00238
F17 0.00027 0.00043 -0.00059
F18 0.05656 -0.03248 -0.02353
F19 -0.00088 0.00055 -0.00208
F20 0.00077 -0.00231 -0.00278
F21 0.01321 0.01715 0.01853
F22 0.01497 0.00209 0.00513
F23 0.00580 0.00158 0.00135
F24 -0.01463 -0.00519 0.00152
F25 0.01483 -0.00784 0.00172
F26 0.01511 -0.00087 0.01698
F27 -0.00102 0.00048 0.00027
F28 -0.00005 0.00113 -0.00109
F29 0.00255 -0.00381 -0.00406
F30 -0.00382 0.00001 0.00333
Si1 -0.00491 0.01747 -0.00351
Si2 0.09763 -0.01128 -0.02869
Si3 0.01065 0.00376 -0.01923
Se1 0.00195 -0.00369 0.00181
Se2 -0.00399 0.00431 0.00417
Se3 -0.00628 0.00911 0.01277
Y1 -0.21300 0.04121 -0.02154
Y2 0.01489 -0.02632 0.01768

Y1 moved by -0.01500 0.00000 0.00001; energy -50371.334296
F1 -0.00214 0.00052 0.00245
F2 -0.00491 0.00147 0.00090
F3 -0.00067 0.00104 0.00128
F4 0.00317 0.00062 -0.00368
F5 0.00541 -0.00052 -0.00771
F6 -0.01080 0.00022 -0.00261
F7 0.00248 -0.00069 -0.00046
F8 0.00977 -0.00173 -0.00124
F9 -0.00279 0.00164 -0.00018
F10 0.00003 -0.00020 -0.00010
F11 0.00727 0.00013 0.00253
F12 0.00495 0.00182 -0.00198
F13 -0.00925 0.00426 -0.00438
F14 0.00925 -0.00675 -0.00309
F15 0.00089 0.00045 -0.00576
F16 -0.00029 -0.00033 0.00165
F17 -0.00068 0.00015 0.00086
F18 -0.05915 0.03594 0.02317
F19 -0.00059 -0.00085 0.00096
F20 -0.00133 0.00137 0.00192
F21 -0.01522 -0.01894 -0.02216
F22 -0.01442 -0.00277 -0.00418
F23 -0.00579 -0.00152 0.00070
F24 0.01434 0.00395 -0.00206
F25 -0.01504 0.00568 -0.00328
F26 -0.01279 -0.00024 -0.01901
F27 0.00022 -0.00153 0.00274
F28 0.00032 0.00060 -0.00047
F29 -0.00138 0.00281 0.00465
F30 0.00409 -0.00404 -0.00086
Si1 0.00185 -0.01653 0.00054
Si2 -0.09670 0.01375 0.03267
Si3 -0.01789 0.00199 0.01653
Se1 -0.00255 -0.00033 0.00082
Se2 0.00607 -0.00055 -0.00522
Se3 0.00414 -0.00674 -0.01090
Y1 0.21702 -0.04479 0.02589
Y2 -0.01708 0.03068 -0.02091

Y1 moved by 0.00251 0.01479 0.00001; energy -50371.334062
F1 -0.00030 -0.00459 0.00236
F2 0.00302 0.01053 0.00081
F3 -0.00128 0.00242 0.00236
F4 0.00009 -0.01620 0.00038
F5 -0.00406 0.00080 0.01539
F6 -0.00599 -0.01893 -0.00116
F7 0.00198 -0.00099 -0.00054
F8 0.00359 -0.01662 -0.00107
F9 -0.00114 0.00042 -0.00116
F10 -0.00074 -0.00037 -0.00012
F11 -0.00159 -0.00095 -0.00789
F12 -0.00122 -0.00055 0.00345
F13 0.00228 0.01392 0.00829
F14 -0.00043 -0.01012 -0.00209
F15 0.00220 0.00066 0.00241
F16 0.00091 0.00148 -0.00185
F17 -0.00006 -0.00016 0.00320
F18 -0.03299 0.03929 0.01417
F19 0.00041 -0.00294 0.00445
F20 -0.00032 -0.00183 -0.00151
F21 0.00934 0.02086 0.00998
F22 0.01531 0.01293 0.00671
F23 -0.00837 0.03027 -0.00134
F24 0.00075 0.01496 0.00011
F25 -0.00563 0.03193 -0.02490
F26 0.00135 0.01082 0.00011
F27 -0.00143 -0.00384 0.00409
F28 0.00025 0.00065 -0.00053
F29 -0.00093 -0.01727 0.00171
F30 -0.00261 0.00365 0.00406
Si1 0.01237 0.12303 -0.00636
Si2 0.01565 -0.01956 0.01887
Si3 0.00462 -0.00399 -0.02572
Se1 0.00002 0.00418 0.00200
Se2 0.00757 0.00642 -0.02056
Se3 0.00188 0.00136 0.01402
Y1 0.00817 -0.25318 -0.00536
Y2 -0.02267 0.04152 -0.01676

Y1 moved by -0.00251 -0.01479 -0.00001; energy -50371.334079
F1 -0.00090 0.00552 -0.00108
F2 -0.00443 -0.01124 -0.00039
F3 0.00099 -0.00394 -0.00125
F4 0.00046 0.01535 0.00117
F5 0.00680 -0.00606 -0.00978
F6 0.00641 0.01907 0.00181
F7 0.00048 0.00109 0.00028
F8 -0.00197 0.01644 0.00032
F9 0.00301 -0.00047 0.00098
F10 0.00041 0.00040 -0.00011
F11 0.00099 0.00058 0.00786
F12 0.00266 0.00192 -0.00432
F13 -0.00229 -0.01353 -0.01047
F14 0.00082 0.01170 0.00146
F15 0.00074 -0.00016 -0.00714
F16 -0.00021 -0.00111 0.00107
F17 -0.00034 0.00074 -0.00292
F18 0.03208 -0.03843 -0.01527
F19 -0.00188 0.00264 -0.00557
F20 -0.00023 0.00089 0.00063
F21 -0.00982 -0.02150 -0.01247
F22 -0.01315 -0.01124 -0.00508
F23 0.00930 -0.03570 0.00396
F24 -0.00096 -0.01592 -0.00087
F25 0.00481 -0.03235 0.02085
F26 -0.00283 -0.01138 -0.00241
F27 0.00061 0.00278 -0.00105
F28 0.00002 0.00108 -0.00103
F29 0.00214 0.01641 -0.00136
F30 0.00289 -0.00772 -0.00153
Si1 -0.01512 -0.12294 0.00360
Si2 -0.01507 0.02286 -0.01317
Si3 -0.01196 0.01002 0.02282
Se1 -0.00059 -0.00812 0.00068
Se2 -0.00541 -0.00276 0.01936
Se3 -0.00402 0.00076 -0.01198
Y1 -0.00456 0.25188 0.00901
Y2 0.02012 -0.03757 0.01341

Y1 moved by 0.00087 0.00356 0.01454; energy -50371.334099
F1 -0.00185 0.00209 -0.00156
F2 0.00940 0.00424 0.02848
F3 0.00101 -0.00303 -0.00456
F4 -0.00237 -0.00309 0.01316
F5 0.00544 0.00145 0.00491
F6 0.00562 -0.00419 0.01032
F7 0.00351 -0.00147 -0.00364
F8 -0.00264 -0.00480 0.00781
F9 0.00239 -0.00524 -0.00419
F10 -0.00279 -0.00360 -0.00832
F11 0.00167 -0.00664 -0.01378
F12 0.00147 0.00293 -0.00212
F13 0.00252 -0.01440 0.05517
F14 -0.00005 -0.01296 0.00402
F15 0.00228 0.00239 -0.00701
F16 0.00078 0.00222 -0.01039
F17 0.00061 0.00149 -0.00320
F18 -0.01847 0.01483 0.03196
F19 -0.00201 0.00457 -0.00932
F20 0.00202 -0.01200 -0.01624
F21 0.01496 0.01761 0.02445
F22 0.00733 0.00204 0.01795
F23 -0.00103 0.00310 0.01141
F24 0.00215 0.01146 0.00310
F25 0.00235 -0.01252 0.03988
F26 -0.00260 0.00531 0.02743
F27 0.00187 0.00310 -0.00186
F28 0.00047 0.00567 -0.01002
F29 -0.00117 -0.00686 0.00957
F30 -0.00070 0.00020 -0.00166
Si1 0.00284 0.03695 -0.03781
Si2 -0.00919 0.00568 -0.00890
Si3 -0.01176 -0.00832 0.01093
Se1 0.00004 0.00023 0.03065
Se2 -0.00640 -0.00871 0.02802
Se3 0.00734 0.04850 0.05719
Y1 -0.02421 -0.06484 -0.23606
Y2 0.00913 -0.00338 -0.03576

Y1 moved by -0.00087 -0.00356 -0.01454; energy -50371.334072
F1 0.00071 -0.00120 0.00270
F2 -0.00956 -0.00556 -0.03054
F3 -0.00127 0.00144 0.00560
F4 0.00305 0.00214 -0.01182
F5 -0.00266 -0.00646 0.00089
F6 -0.00541 0.00428 -0.00973
F7 -0.00108 0.00160 0.00338
F8 0.00439 0.00450 -0.00852
F9 -0.00049 0.00506 0.00398
F10 0.00244 0.00362 0.00805
F11 -0.00229 0.00630 0.01373
F12 -0.00005 -0.00152 0.00132
F13 -0.00160 0.01479 -0.05108
F14 0.00043 0.01479 -0.00478
F15 0.00070 -0.00184 0.00234
F16 -0.00012 -0.00191 0.00963
F17 -0.00106 -0.00096 0.00344
F18 0.01930 -0.01485 -0.03385
F19 0.00055 -0.00485 0.00813
F20 -0.00253 0.01093 0.01522
F21 -0.01638 -0.01891 -0.02711
F22 -0.00685 -0.00305 -0.01714
F23 0.00109 -0.00302 -0.00931
F24 -0.00243 -0.01262 -0.00393
F25 -0.00294 0.01249 -0.04374
F26 0.00095 -0.00577 -0.02987
F27 -0.00267 -0.00409 0.00476
F28 -0.00020 -0.00390 0.00838
F29 0.00232 0.00581 -0.00878
F30 0.00092 -0.00417 0.00424
Si1 -0.00582 -0.03606 0.03460
Si2 0.01026 -0.00265 0.01489
Si3 0.00439 0.01399 -0.01418
Se1 -0.00058 -0.00433 -0.02777
Se2 0.00852 0.01259 -0.02894
Se3 -0.00919 -0.04519 -0.05452
Y1 0.02662 0.06123 0.23733
Y2 -0.01146 0.00734 0.03302

Y2 moved by 0.01500 0.00000 -0.00001; energy -50371.334346
F1 0.01072 0.01478 -0.00464
F2 -0.00876 0.00116 0.00024
F3 -0.00394 0.00559 0.00632
F4 0.00721 -0.00159 0.01488
F5 0.00220 -0.00261 0.00155
F6 0.00869 0.01600 0.01671
F7 0.00159 0.00141 -0.00124
F8 0.00326 -0.00132 -0.00236
F9 0.00056 0.00002 -0.00031
F10 -0.00040 -0.00007 -0.00296
F11 0.00092 -0.00346 -0.00426
F12 0.00180 0.00131 -0.00015
F13 -0.00109 -0.00062 -0.00277
F14 0.00615 0.00123 -0.00096
F15 0.00203 0.00022 -0.00236
F16 0.00014 0.00015 -0.00042
F17 -0.00223 0.00145 0.00299
F18 0.01533 -0.00551 0.00508
F19 -0.00220 -0.00227 0.00607
F20 -0.00038 -0.00020 -0.00016
F21 0.01006 -0.00074 0.00188
F22 -0.01448 -0.00485 0.00254
F23 -0.00888 0.00727 0.00335
F24 0.01310 0.00238 0.00612
F25 0.03188 -0.02371 -0.00990
F26 -0.00347 -0.00159 0.00257
F27 0.00923 0.00621 -0.00448
F28 -0.00047 0.00327 -0.00376
F29 -0.00756 0.00015 -0.00173
F30 0.00063 -0.00212 0.00099
Si1 0.09644 -0.01271 -0.03029
Si2 -0.00218 0.02060 0.00162
Si3 -0.00684 0.00275 0.00010
Se1 -0.00896 -0.01262 0.01359
Se2 0.04244 -0.01138 -0.03173
Se3 0.00084 0.00142 0.00080
Y1 0.01697 -0.02536 0.01714
Y2 -0.21022 0.02532 -0.00005

Y2 moved by -0.01500 0.00000 0.00001; energy -50371.334389
F1 -0.01068 -0.01343 0.00449
F2 0.00719 -0.00178 0.00018
F3 0.00364 -0.00706 -0.00517
F4 -0.00998 0.00145 -0.01363
F5 0.00069 -0.00242 0.00397
F6 -0.00605 -0.01458 -0.01437
F7 0.00084 -0.00127 0.00098
F8 -0.00225 0.00126 0.00204
F9 0.00137 -0.00013 0.00013
F10 0.00006 0.00009 0.00270
F11 -0.00153 0.00314 0.00421
F12 -0.00035 0.00009 -0.00069
F13 0.00109 0.00085 0.00049
F14 -0.00565 0.00065 0.00022
F15 0.00092 0.00030 -0.00235
F16 0.00054 0.00019 -0.00040
F17 0.00185 -0.00087 -0.00267
F18 -0.01395 0.00502 -0.00657
F19 0.00077 0.00192 -0.00717
F20 -0.00015 -0.00080 -0.00078
F21 -0.00932 0.00041 -0.00350
F22 0.01464 0.00331 -0.00207
F23 0.00898 -0.00730 -0.00143
F24 -0.01378 -0.00451 -0.00718
F25 -0.02944 0.01920 0.00723
F26 0.00193 0.00123 -0.00468
F27 -0.01028 -0.00712 0.00706
F28 0.00073 -0.00152 0.00218
F29 0.00872 -0.00114 0.00224
F30 -0.00038 -0.00192 0.00156
Si1 -0.09948 0.01376 0.02863
Si2 0.00310 -0.01791 0.00381
Si3 -0.00047 0.00314 -0.00311
Se1 0.00839 0.00856 -0.01075
Se2 -0.04018 0.01507 0.03013
Se3 -0.00295 0.00122 0.00140
Y1 -0.01499 0.02345 -0.01421
Y2 0.20647 -0.02055 -0.00288

Y2 moved by 0.00251 0.01479 0.00001; energy -50371.334189
F1 -0.00185 0.02677 -0.00013
F2 0.00190 -0.01663 -0.00029
F3 -0.00216 0.00180 0.00421
F4 -0.00115 0.01140 0.00265
F5 0.00074 -0.00614 0.00314
F6 0.00782 0.02027 0.00929
F7 0.00150 -0.00020 0.00049
F8 0.00194 0.01220 0.00452
F9 0.00185 0.00044 0.00061
F10 0.00030 0.00067 0.00183
F11 -0.00236 -0.01587 0.00037
F12 0.00021 -0.00058 -0.00102
F13 0.00227 0.00091 0.00422
F14 -0.00656 0.03122 0.00105
F15 0.00132 -0.00038 -0.00229
F16 0.00055 0.00006 0.00036
F17 0.00377 0.00506 -0.00033
F18 0.00689 0.02455 -0.02298
F19 -0.00334 0.00420 -0.00399
F20 -0.00023 0.00057 0.00061
F21 -0.00600 -0.01888 -0.00238
F22 0.00043 0.01448 0.00174
F23 -0.00064 -0.01065 -0.00034
F24 0.01146 0.01130 0.00945
F25 -0.01247 0.02816 -0.00204
F26 -0.00092 -0.01575 -0.00114
F27 0.00377 0.00855 0.00586
F28 0.00008 -0.00104 0.00184
F29 -0.00055 0.00225 -0.00625
F30 0.00022 -0.00373 0.00210
Si1 0.01478 -0.02085 0.01279
Si2 0.01496 0.12381 -0.00310
Si3 -0.00278 0.00965 -0.00148
Se1 -0.00136 0.00333 -0.01339
Se2 0.00705 -0.03106 0.00427
Se3 -0.00338 -0.00428 -0.00320
Y1 -0.02419 0.03939 -0.01049
Y2 -0.01387 -0.23501 0.00346

Y2 moved by -0.00251 -0.01479 -0.00001; energy -50371.334136
F1 0.00115 -0.02577 0.00077
F2 -0.00325 0.01589 0.00074
F3 0.00193 -0.00339 -0.00316
F4 0.00178 -0.01225 -0.00113
F5 0.00214 0.00115 0.00230
F6 -0.00642 -0.01980 -0.00787
F7 0.00092 0.00038 -0.00074
F8 -0.00044 -0.01245 -0.00516
F9 0.00007 -0.00057 -0.00080
F10 -0.00059 -0.00061 -0.00207
F11 0.00174 0.01558 -0.00009
F12 0.00125 0.00201 0.00016
F13 -0.00231 -0.00074 -0.00655
F14 0.00631 -0.02405 -0.00208
F15 0.00162 0.00090 -0.00245
F16 0.00012 0.00026 -0.00116
F17 -0.00423 -0.00454 0.00059
F18 -0.00512 -0.02649 0.02351
F19 0.00190 -0.00452 0.00281
F20 -0.00030 -0.00158 -0.00156
F21 0.00648 0.01851 0.00070
F22 -0.00038 -0.01633 -0.00106
F23 0.00077 0.01105 0.00232
F24 -0.01372 -0.01575 -0.01132
F25 0.01364 -0.03114 0.00000
F26 -0.00043 0.01529 -0.00115
F27 -0.00453 -0.00932 -0.00312
F28 0.00019 0.00282 -0.00346
F29 0.00170 -0.00322 0.00688
F30 0.00004 -0.00031 0.00042
Si1 -0.01745 0.02114 -0.01607
Si2 -0.01437 -0.12047 0.00822
Si3 -0.00454 -0.00383 -0.00138
Se1 0.00066 -0.00780 0.01614
Se2 -0.00497 0.03512 -0.00521
Se3 0.00132 0.00704 0.00536
Y1 0.02665 -0.04106 0.01358
Y2 0.01068 0.23882 -0.00688

Y2 moved by 0.00087 0.00356 0.01454; energy -50371.334404
F1 -0.00331 -0.00790 0.01695
F2 -0.00359 -0.00566 0.00893
F3 0.00240 -0.00557 -0.00590
F4 -0.00056 0.00515 0.03046
F5 0.00218 -0.00350 -0.00167
F6 0.01357 0.01619 0.02423
F7 -0.00165 0.00504 -0.00295
F8 0.00616 0.00739 0.03789
F9 -0.00255 0.00124 -0.00331
F10 -0.00117 -0.00142 -0.00872
F11 -0.00168 -0.00246 0.00909
F12 -0.00018 -0.00146 -0.00494
F13 -0.00183 -0.00109 -0.00570
F14 -0.00094 0.00657 0.01153
F15 -0.00005 -0.00006 -0.00826
F16 0.00204 0.00459 -0.00821
F17 0.00367 -0.00091 -0.00173
F18 -0.00352 -0.00774 0.04304
F19 -0.00010 0.00114 -0.00528
F20 -0.00016 -0.00436 -0.00803
F21 0.00622 -0.00415 0.00968
F22 0.00271 0.01092 0.00362
F23 0.00057 -0.01331 0.00489
F24 0.00879 0.00514 0.01917
F25 -0.01331 0.00580 0.03111
F26 -0.00415 -0.00234 0.01184
F27 0.00894 0.01480 0.00498
F28 -0.00042 0.00988 -0.01405
F29 0.00435 0.00108 -0.01253
F30 0.00026 -0.00232 -0.00283
Si1 -0.01550 0.00568 -0.01362
Si2 0.00394 0.03926 -0.03537
Si3 -0.00235 0.00736 0.01872
Se1 -0.00327 -0.03758 0.04183
Se2 -0.01428 0.01653 0.01463
Se3 0.00160 -0.00284 0.02949
Y1 0.01394 -0.00953 -0.03248
Y2 -0.00682 -0.04957 -0.19649

Y2 moved by -0.00087 -0.00356 -0.01454; energy -50371.334446
F1 0.00312 0.00921 -0.01678
F2 0.00209 0.00502 -0.00853
F3 -0.00266 0.00401 0.00694
F4 0.00131 -0.00602 -0.02881
F5 0.00067 -0.00154 0.00723
F6 -0.01152 -0.01522 -0.02271
F7 0.00413 -0.00495 0.00269
F8 -0.00594 -0.00685 -0.03589
F9 0.00443 -0.00134 0.00313
F10 0.00083 0.00142 0.00845
F11 0.00107 0.00210 -0.00923
F12 0.00161 0.00283 0.00409
F13 0.00181 0.00134 0.00352
F14 0.00138 -0.00466 -0.01233
F15 0.00299 0.00057 0.00357
F16 -0.00138 -0.00427 0.00743
F17 -0.00425 0.00144 0.00199
F18 0.00509 0.00576 -0.04293
F19 -0.00136 -0.00144 0.00407
F20 -0.00038 0.00339 0.00712
F21 -0.00553 0.00382 -0.01129
F22 -0.00258 -0.01252 -0.00285
F23 -0.00043 0.01339 -0.00279
F24 -0.00958 -0.00719 -0.02001
F25 0.01350 -0.00804 -0.03277
F26 0.00265 0.00194 -0.01392
F27 -0.01064 -0.01551 -0.00377
F28 0.00070 -0.00818 0.01250
F29 -0.00316 -0.00206 0.01316
F30 -0.00001 -0.00171 0.00538
Si1 0.01219 -0.00514 0.01003
Si2 -0.00308 -0.03650 0.04093
Si3 -0.00491 -0.00142 -0.02177
Se1 0.00273 0.03393 -0.03926
Se2 0.01653 -0.01265 -0.01546
Se3 -0.00363 0.00544 -0.02742
Y1 -0.01174 0.00790 0.03496
Y2 0.00395 0.05370 0.19138
```

The force constants are Φ(iα, jβ) = −ΔF(jβ)/Δu(iα), with the forces at rest taken off. In the first cell the force on F1 changes by -0.09082 eV/Å along its shift, so its spring that way is 0.09082/0.015 = 6.055 eV/Å² from this one sense. The two senses are averaged, and symmetry supplies the other atoms.

An exact Φ is symmetric, and each row sums to zero over the atoms, since moving the whole crystal costs nothing. The raw one is asymmetric by 0.0013 eV/Å² in root mean square and 0.035 at most, and its sums miss zero by up to 0.0053. Both faults were taken out. That repair, weighted by the masses and applied to a mode's eigenvector, measures the mode's noise, which is taken as no less than the root-mean-square asymmetry divided by the mode's mean mass, weighted by the squared displacements. For the lowest mode its size is 0.000138 eV/Å²/amu, which is worth 521.47 × √0.000138 = 6.1 cm⁻¹. A mode whose frequency is under its own noise can't be told from zero.

Each site's own block of Φ gives the springs that hold it when all other atoms stand still, and the frequencies at which it would rattle alone:

| Site | Atoms | Principal springs (eV/Å²) | Lone frequencies (cm⁻¹) |
| --- | --- | --- | --- |
| F1 | 1 | 4.13 6.43 8.61 | 243 303 351 |
| F2 | 1 | 5.92 9.13 21.63 | 291 362 556 |
| F3 | 1 | 2.60 3.47 23.64 | 193 223 582 |
| F4 | 1 | 6.12 9.27 22.11 | 296 364 563 |
| F5 | 1 | 4.14 4.57 37.76 | 243 256 735 |
| F6 | 1 | 5.72 7.32 21.95 | 286 324 561 |
| F7 | 1 | 3.80 5.24 29.41 | 233 274 649 |
| F8 | 1 | 5.99 9.24 21.58 | 293 364 556 |
| F9 | 1 | 3.16 5.06 29.65 | 213 269 651 |
| F10 | 1 | 2.87 5.35 25.92 | 203 277 609 |
| F11 | 1 | 5.51 7.03 22.90 | 281 317 573 |
| F12 | 1 | 2.99 3.20 40.91 | 207 214 765 |
| F13 | 1 | 2.80 6.05 9.34 | 200 294 366 |
| F14 | 1 | 5.58 6.52 23.30 | 283 306 577 |
| F15 | 1 | 3.21 3.54 40.46 | 215 225 761 |
| F16 | 1 | 2.68 5.34 28.46 | 196 276 638 |
| F17 | 1 | 3.63 5.29 27.19 | 228 275 624 |
| F18 | 1 | 2.93 7.67 10.89 | 205 331 395 |
| F19 | 1 | 3.58 4.91 26.41 | 227 265 615 |
| F20 | 1 | 2.85 3.62 25.64 | 202 227 606 |
| F21 | 1 | 5.85 7.37 23.26 | 289 325 577 |
| F22 | 1 | 6.13 7.05 21.02 | 296 318 548 |
| F23 | 1 | 5.11 6.91 23.78 | 271 315 583 |
| F24 | 1 | 5.60 7.04 19.39 | 283 317 527 |
| F25 | 1 | 2.96 8.56 11.64 | 206 350 408 |
| F26 | 1 | 6.20 9.62 19.79 | 298 371 532 |
| F27 | 1 | 3.36 5.25 8.37 | 219 274 346 |
| F28 | 1 | 2.84 3.53 22.83 | 202 225 572 |
| F29 | 1 | 5.35 7.07 23.58 | 277 318 581 |
| F30 | 1 | 3.53 3.59 37.59 | 225 227 734 |
| Si1 | 1 | 35.64 37.25 42.87 | 587 601 644 |
| Si2 | 1 | 34.35 38.51 41.30 | 577 611 632 |
| Si3 | 1 | 52.09 56.60 58.33 | 710 740 752 |
| Se1 | 1 | 31.14 34.24 38.02 | 327 343 362 |
| Se2 | 1 | 31.86 32.05 37.20 | 331 332 358 |
| Se3 | 1 | 32.70 35.73 38.58 | 336 351 364 |
| Y1 | 1 | 12.11 16.54 19.38 | 192 225 243 |
| Y2 | 1 | 13.01 13.53 17.05 | 199 203 228 |

### The modes

Dividing Φ by the square roots of the two masses gives the dynamical matrix, whose eigenvalues are the squared frequencies. Three are the crystal's rigid translations, which leaves 111 optical modes. The matrix was first split by the point group's representations, so that each mode has a label however close two frequencies lie. By symmetry the optical modes are 111A, allowed in both Raman and infrared spectra.

For the highest mode the eigenvalue is 3.9331 eV/Å²/amu, and 521.47 × √3.9331 = 1034.2 cm⁻¹. These are transverse frequencies, without the field of a long polar wave. The number of atoms that take part is the inverse of the sum of the squares of their shares of the kinetic energy.

| Mode | cm⁻¹ | THz | Symmetry | Allowed in | Atoms taking part | Kinetic energy and motion |
| --- | --- | --- | --- | --- | --- | --- |
| 1 | 32.4 | 0.97 | A | Raman and infrared | 18.6 | F 69%, Se 17% |
| 2 | 38.5 | 1.15 | A | Raman and infrared | 7.3 | F 75%, Se 19% |
| 3 | 42.6 | 1.28 | A | Raman and infrared | 11.0 | F 71%, Se 21% |
| 4 | 47.2 | 1.42 | A | Raman and infrared | 15.2 | F 61%, Se 30% |
| 5 | 55.1 | 1.65 | A | Raman and infrared | 12.9 | F 67%, Se 24% |
| 6 | 58.4 | 1.75 | A | Raman and infrared | 18.5 | F 70% |
| 7 | 61.7 | 1.85 | A | Raman and infrared | 11.3 | F 85% |
| 8 | 63.9 | 1.92 | A | Raman and infrared | 12.9 | F 76%, Se 16% |
| 9 | 67.4 | 2.02 | A | Raman and infrared | 8.9 | F 81% |
| 10 | 75.0 | 2.25 | A | Raman and infrared | 16.6 | F 71%, Se 21% |
| 11 | 77.7 | 2.33 | A | Raman and infrared | 12.7 | F 80%, Se 16% |
| 12 | 79.5 | 2.38 | A | Raman and infrared | 9.0 | F 58%, Se 39% |
| 13 | 81.9 | 2.46 | A | Raman and infrared | 15.6 | F 77% |
| 14 | 89.8 | 2.69 | A | Raman and infrared | 19.4 | F 67%, Se 22% |
| 15 | 101.4 | 3.04 | A | Raman and infrared | 22.3 | F 84% |
| 16 | 103.5 | 3.10 | A | Raman and infrared | 19.6 | F 82% |
| 17 | 104.9 | 3.15 | A | Raman and infrared | 21.5 | F 74%, Se 16% |
| 18 | 108.0 | 3.24 | A | Raman and infrared | 23.0 | F 82% |
| 19 | 112.7 | 3.38 | A | Raman and infrared | 15.0 | F 87% |
| 20 | 117.9 | 3.54 | A | Raman and infrared | 18.4 | F 74% |
| 21 | 118.3 | 3.55 | A | Raman and infrared | 22.4 | F 79% |
| 22 | 124.6 | 3.74 | A | Raman and infrared | 16.3 | F 75% |
| 23 | 128.3 | 3.85 | A | Raman and infrared | 20.5 | F 82% |
| 24 | 130.7 | 3.92 | A | Raman and infrared | 11.6 | F 70%, Y 16% |
| 25 | 135.1 | 4.05 | A | Raman and infrared | 20.1 | F 86% |
| 26 | 138.4 | 4.15 | A | Raman and infrared | 15.0 | F 72% |
| 27 | 141.2 | 4.23 | A | Raman and infrared | 24.9 | F 74% |
| 28 | 145.8 | 4.37 | A | Raman and infrared | 17.3 | F 88% |
| 29 | 149.7 | 4.49 | A | Raman and infrared | 18.8 | F 88% |
| 30 | 157.2 | 4.71 | A | Raman and infrared | 21.9 | F 75% |
| 31 | 162.0 | 4.86 | A | Raman and infrared | 16.4 | F 84% |
| 32 | 167.1 | 5.01 | A | Raman and infrared | 13.9 | F 82% |
| 33 | 169.6 | 5.09 | A | Raman and infrared | 10.9 | F 63%, Y 29% |
| 34 | 175.9 | 5.27 | A | Raman and infrared | 10.1 | F 57%, Y 31% |
| 35 | 179.3 | 5.38 | A | Raman and infrared | 20.7 | F 74% |
| 36 | 193.6 | 5.80 | A | Raman and infrared | 8.7 | F 82% |
| 37 | 199.0 | 5.97 | A | Raman and infrared | 11.7 | F 64%, Y 30% |
| 38 | 203.5 | 6.10 | A | Raman and infrared | 16.6 | F 73%, Y 20% |
| 39 | 208.7 | 6.26 | A | Raman and infrared | 8.4 | F 75%, Y 18% |
| 40 | 214.3 | 6.43 | A | Raman and infrared | 7.5 | F 89% |
| 41 | 221.0 | 6.62 | A | Raman and infrared | 13.3 | F 68%, Y 21% |
| 42 | 226.5 | 6.79 | A | Raman and infrared | 7.2 | F 52%, Y 44% |
| 43 | 237.5 | 7.12 | A | Raman and infrared | 10.1 | F 59%, Y 33% |
| 44 | 241.2 | 7.23 | A | Raman and infrared | 8.2 | F 74%, Y 16% |
| 45 | 253.6 | 7.60 | A | Raman and infrared | 6.2 | F 87% |
| 46 | 261.5 | 7.84 | A | Raman and infrared | 16.5 | F 96% |
| 47 | 263.3 | 7.89 | A | Raman and infrared | 10.7 | F 94% |
| 48 | 269.2 | 8.07 | A | Raman and infrared | 20.4 | F 95% |
| 49 | 270.0 | 8.09 | A | Raman and infrared | 6.9 | F 97% |
| 50 | 274.4 | 8.23 | A | Raman and infrared | 15.9 | F 93% |
| 51 | 280.8 | 8.42 | A | Raman and infrared | 14.9 | F 92% |
| 52 | 285.9 | 8.57 | A | Raman and infrared | 12.9 | F 93% |
| 53 | 292.7 | 8.78 | A | Raman and infrared | 14.2 | F 89% |
| 54 | 297.7 | 8.92 | A | Raman and infrared | 9.4 | F 96% |
| 55 | 302.1 | 9.06 | A | Raman and infrared | 10.8 | F 96% |
| 56 | 306.0 | 9.17 | A | Raman and infrared | 12.1 | F 83% |
| 57 | 318.8 | 9.56 | A | Raman and infrared | 8.5 | F 94% |
| 58 | 324.8 | 9.74 | A | Raman and infrared | 6.6 | F 88% |
| 59 | 328.1 | 9.84 | A | Raman and infrared | 6.6 | F 96% |
| 60 | 329.9 | 9.89 | A | Raman and infrared | 12.8 | F 87% |
| 61 | 335.9 | 10.07 | A | Raman and infrared | 7.8 | F 79% |
| 62 | 337.4 | 10.12 | A | Raman and infrared | 9.3 | F 87% |
| 63 | 343.2 | 10.29 | A | Raman and infrared | 12.4 | F 85% |
| 64 | 356.5 | 10.69 | A | Raman and infrared | 15.0 | F 82% |
| 65 | 363.0 | 10.88 | A | Raman and infrared | 7.4 | F 87% |
| 66 | 367.6 | 11.02 | A | Raman and infrared | 8.6 | F 82%, Si 16% |
| 67 | 370.5 | 11.11 | A | Raman and infrared | 14.0 | F 89% |
| 68 | 375.8 | 11.27 | A | Raman and infrared | 7.4 | F 82% |
| 69 | 381.0 | 11.42 | A | Raman and infrared | 17.0 | F 87% |
| 70 | 383.6 | 11.50 | A | Raman and infrared | 20.7 | F 88% |
| 71 | 385.4 | 11.55 | A | Raman and infrared | 16.5 | F 90% |
| 72 | 387.8 | 11.63 | A | Raman and infrared | 8.2 | F 99% |
| 73 | 390.4 | 11.70 | A | Raman and infrared | 8.2 | F 94% |
| 74 | 393.2 | 11.79 | A | Raman and infrared | 17.3 | F 86% |
| 75 | 401.0 | 12.02 | A | Raman and infrared | 9.4 | F 96% |
| 76 | 405.9 | 12.17 | A | Raman and infrared | 9.8 | F 96% |
| 77 | 412.2 | 12.36 | A | Raman and infrared | 16.5 | F 97% |
| 78 | 426.3 | 12.78 | A | Raman and infrared | 9.4 | F 98% |
| 79 | 433.4 | 12.99 | A | Raman and infrared | 9.0 | F 98% |
| 80 | 449.0 | 13.46 | A | Raman and infrared | 5.7 | F 94% |
| 81 | 470.0 | 14.09 | A | Raman and infrared | 12.0 | F 84%, Si 16% |
| 82 | 472.5 | 14.17 | A | Raman and infrared | 9.8 | F 86% |
| 83 | 485.4 | 14.55 | A | Raman and infrared | 13.2 | F 86% |
| 84 | 490.6 | 14.71 | A | Raman and infrared | 9.9 | F 83%, Si 16% |
| 85 | 498.4 | 14.94 | A | Raman and infrared | 10.8 | F 73%, Si 24% |
| 86 | 505.8 | 15.16 | A | Raman and infrared | 8.4 | F 97%; stretches Si–F |
| 87 | 507.1 | 15.20 | A | Raman and infrared | 10.6 | F 84% |
| 88 | 514.6 | 15.43 | A | Raman and infrared | 8.8 | F 88% |
| 89 | 528.4 | 15.84 | A | Raman and infrared | 5.6 | F 88% |
| 90 | 558.0 | 16.73 | A | Raman and infrared | 10.0 | F 97% |
| 91 | 614.6 | 18.43 | A | Raman and infrared | 2.8 | F 82%, Se 18% |
| 92 | 629.0 | 18.86 | A | Raman and infrared | 3.6 | F 81%, Se 18% |
| 93 | 655.3 | 19.65 | A | Raman and infrared | 2.7 | F 81%, Se 18% |
| 94 | 663.6 | 19.89 | A | Raman and infrared | 10.8 | F 76%, Si 16%; stretches Si–F |
| 95 | 670.5 | 20.10 | A | Raman and infrared | 5.8 | F 82% |
| 96 | 672.9 | 20.17 | A | Raman and infrared | 5.2 | F 74% |
| 97 | 685.7 | 20.56 | A | Raman and infrared | 8.7 | F 89%; stretches Si–F |
| 98 | 693.7 | 20.80 | A | Raman and infrared | 10.0 | F 74%, Si 19%; stretches Si–F |
| 99 | 699.2 | 20.96 | A | Raman and infrared | 7.4 | F 71%, Si 19%; stretches Si–F |
| 100 | 706.6 | 21.18 | A | Raman and infrared | 5.4 | F 60%, Si 36%; stretches Si–F |
| 101 | 714.2 | 21.41 | A | Raman and infrared | 9.4 | F 74%, Se 17% |
| 102 | 723.3 | 21.68 | A | Raman and infrared | 2.9 | Si 53%, F 45%; stretches Si–F |
| 103 | 727.8 | 21.82 | A | Raman and infrared | 4.5 | F 73%, Se 16% |
| 104 | 737.0 | 22.09 | A | Raman and infrared | 5.5 | F 64%, Si 25%; stretches Si–F |
| 105 | 739.1 | 22.16 | A | Raman and infrared | 7.7 | F 63%, Si 27%; stretches Si–F |
| 106 | 772.5 | 23.16 | A | Raman and infrared | 3.2 | Si 53%, F 44%; stretches Si–F |
| 107 | 786.3 | 23.57 | A | Raman and infrared | 4.2 | F 99%; stretches Si–F |
| 108 | 793.4 | 23.79 | A | Raman and infrared | 3.2 | Si 53%, F 44%; stretches Si–F |
| 109 | 975.3 | 29.24 | A | Raman and infrared | 2.7 | F 50%, Si 49%; stretches Si–F |
| 110 | 1013.6 | 30.39 | A | Raman and infrared | 3.2 | Si 50%, F 50%; stretches Si–F |
| 111 | 1034.2 | 31.00 | A | Raman and infrared | 2.7 | Si 50%, F 50%; stretches Si–F |

The eigenvectors of the lowest and highest modes follow, weighted by mass and of unit length, with one partner of any degenerate set:

| Atom | 32 cm⁻¹ (A) | 39 cm⁻¹ (A) | 43 cm⁻¹ (A) | 1014 cm⁻¹ (A) | 1034 cm⁻¹ (A) |
| --- | --- | --- | --- | --- | --- |
| F1 | -0.024 0.059 0.045 | -0.042 -0.033 -0.013 | -0.033 -0.074 -0.083 | -0.002 0.001 0.005 | -0.001 0.000 0.003 |
| F2 | -0.076 0.031 -0.034 | -0.037 -0.015 0.020 | -0.025 0.010 0.021 | 0.002 0.000 0.007 | 0.001 0.000 0.003 |
| F3 | -0.001 0.122 -0.016 | -0.011 -0.047 0.032 | -0.052 -0.187 0.040 | -0.002 0.004 0.006 | 0.000 0.000 0.001 |
| F4 | -0.082 0.026 0.000 | -0.034 -0.004 -0.020 | -0.022 0.017 -0.048 | -0.001 0.000 0.000 | 0.000 0.001 0.004 |
| F5 | -0.075 -0.026 0.006 | 0.008 0.030 -0.023 | 0.103 0.087 0.044 | 0.128 0.005 -0.298 | -0.007 -0.007 -0.019 |
| F6 | -0.085 0.029 0.002 | -0.032 -0.012 -0.011 | -0.021 0.033 -0.054 | -0.002 0.003 0.000 | 0.001 0.001 0.002 |
| F7 | 0.090 0.055 -0.137 | -0.056 -0.030 0.053 | -0.120 -0.106 0.074 | -0.004 0.003 0.002 | -0.002 0.001 0.001 |
| F8 | -0.085 0.019 0.001 | -0.028 -0.009 -0.018 | -0.027 0.036 -0.037 | -0.003 -0.002 -0.005 | 0.006 0.004 0.006 |
| F9 | 0.082 -0.098 0.127 | 0.177 0.044 0.182 | 0.062 0.066 0.005 | 0.006 -0.004 -0.003 | -0.003 0.002 -0.002 |
| F10 | 0.160 -0.034 0.033 | -0.031 0.017 0.002 | -0.018 -0.039 0.003 | 0.004 0.013 0.014 | -0.001 0.002 0.005 |
| F11 | -0.052 0.050 -0.009 | -0.040 -0.001 0.012 | -0.036 0.015 0.006 | -0.002 0.004 0.017 | -0.002 0.002 0.009 |
| F12 | 0.171 -0.229 0.162 | -0.260 0.388 -0.103 | 0.378 -0.202 0.154 | 0.260 0.253 -0.027 | -0.381 -0.344 0.012 |
| F13 | -0.013 -0.055 -0.050 | 0.019 0.003 0.000 | 0.068 0.081 0.020 | -0.005 -0.007 -0.012 | 0.006 0.000 -0.007 |
| F14 | -0.085 0.032 -0.023 | -0.034 -0.021 -0.007 | -0.017 -0.006 -0.027 | 0.001 0.003 0.004 | 0.000 0.000 0.003 |
| F15 | 0.187 -0.042 -0.021 | -0.129 -0.069 -0.021 | 0.270 0.231 0.052 | -0.267 0.088 -0.272 | -0.342 0.086 -0.329 |
| F16 | 0.227 -0.144 -0.070 | 0.289 -0.019 -0.029 | 0.126 0.166 0.028 | 0.004 0.005 -0.009 | 0.004 0.009 -0.009 |
| F17 | -0.007 0.125 -0.056 | -0.021 -0.056 0.000 | -0.050 -0.148 0.017 | 0.003 0.001 0.004 | 0.002 0.000 0.002 |
| F18 | -0.070 0.022 0.003 | -0.027 -0.005 0.020 | -0.016 0.035 0.013 | 0.000 -0.010 0.007 | -0.001 0.001 0.000 |
| F19 | 0.032 0.145 0.066 | -0.027 -0.057 -0.010 | -0.028 -0.197 -0.078 | 0.001 -0.007 0.012 | 0.001 -0.005 0.009 |
| F20 | 0.234 -0.150 -0.019 | 0.406 -0.034 -0.033 | 0.078 0.180 -0.087 | 0.000 -0.018 -0.019 | 0.001 -0.002 -0.003 |
| F21 | -0.085 0.021 0.001 | -0.037 -0.015 0.009 | -0.023 0.010 0.013 | 0.007 -0.001 0.011 | 0.000 0.000 0.002 |
| F22 | -0.090 0.020 -0.017 | -0.021 -0.010 -0.028 | -0.018 0.040 -0.030 | -0.002 -0.008 -0.001 | 0.001 0.002 -0.001 |
| F23 | -0.079 0.021 -0.004 | -0.032 -0.012 -0.019 | -0.016 0.027 -0.064 | -0.007 0.015 0.001 | 0.002 0.000 0.001 |
| F24 | -0.081 0.033 0.000 | -0.045 -0.016 0.029 | -0.030 0.005 0.023 | 0.000 -0.003 0.005 | 0.000 -0.001 0.002 |
| F25 | -0.101 0.020 -0.028 | -0.045 -0.025 0.004 | -0.027 -0.009 0.011 | -0.001 -0.005 0.009 | -0.001 -0.001 0.003 |
| F26 | -0.089 0.024 -0.018 | -0.032 -0.032 0.020 | -0.013 -0.018 0.016 | 0.002 0.001 0.016 | 0.000 -0.001 0.009 |
| F27 | -0.038 0.047 0.033 | -0.036 -0.052 -0.003 | -0.018 -0.080 -0.023 | 0.000 -0.002 0.007 | -0.001 -0.002 0.004 |
| F28 | 0.252 -0.057 0.008 | -0.051 0.019 0.060 | -0.187 0.016 0.031 | 0.000 0.002 -0.004 | -0.001 -0.001 0.004 |
| F29 | -0.082 0.008 -0.002 | -0.017 -0.013 -0.019 | -0.029 0.064 -0.054 | 0.002 -0.004 -0.015 | 0.003 0.001 -0.006 |
| F30 | -0.025 -0.173 0.128 | 0.229 0.264 -0.049 | -0.043 -0.079 0.057 | -0.114 0.297 0.033 | -0.004 -0.031 -0.012 |
| Si1 | -0.104 0.028 -0.001 | -0.037 -0.010 -0.027 | -0.027 0.042 -0.069 | 0.006 -0.005 0.018 | -0.010 -0.005 -0.002 |
| Si2 | -0.099 0.039 -0.014 | -0.045 -0.021 0.018 | -0.027 0.002 0.011 | -0.004 -0.003 -0.036 | 0.003 0.001 -0.019 |
| Si3 | 0.089 -0.155 0.088 | -0.050 0.185 -0.056 | 0.218 0.011 0.101 | -0.006 -0.533 0.465 | 0.600 0.242 0.286 |
| Se1 | 0.191 0.023 0.045 | -0.100 -0.016 0.065 | -0.181 -0.050 0.045 | -0.001 -0.009 -0.010 | 0.002 -0.001 -0.008 |
| Se2 | -0.022 0.172 0.034 | -0.061 -0.084 0.007 | -0.094 -0.267 -0.050 | 0.001 0.001 -0.014 | -0.001 0.002 -0.008 |
| Se3 | 0.214 -0.209 -0.104 | 0.398 0.000 -0.071 | 0.163 0.240 -0.051 | -0.005 0.016 0.020 | -0.002 -0.006 0.008 |
| Y1 | -0.180 0.041 -0.073 | -0.076 -0.027 0.028 | -0.038 0.056 0.060 | 0.005 0.005 -0.008 | -0.002 0.003 0.001 |
| Y2 | -0.168 0.068 0.005 | -0.073 -0.046 -0.010 | -0.048 -0.004 -0.051 | -0.001 0.002 -0.005 | 0.001 -0.001 -0.005 |

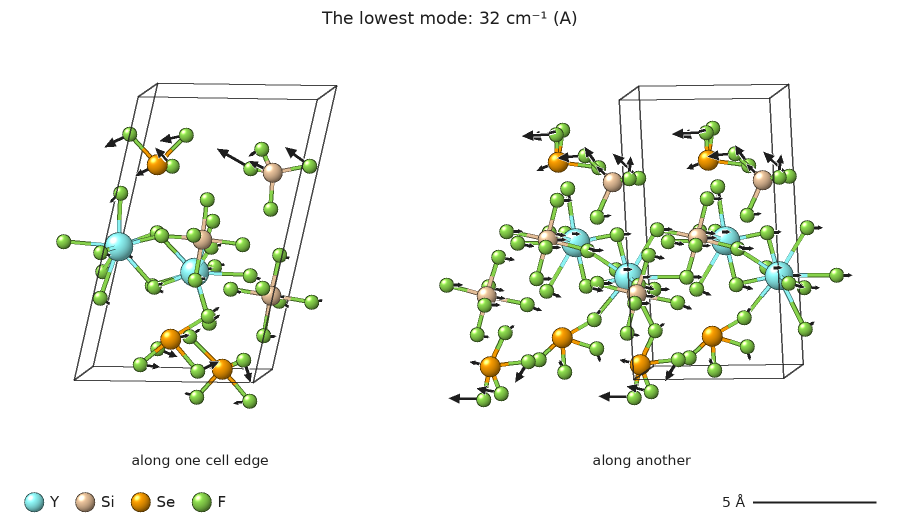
The lowest mode of polymorph F2 of Y2Si3Se3F30, at 32 cm⁻¹ (A). Its kinetic energy and motion: F 69%, Se 17%. The arrows give the atoms' displacements, much enlarged and seen along two edges of the cell. Those under 15% of the largest are left out.

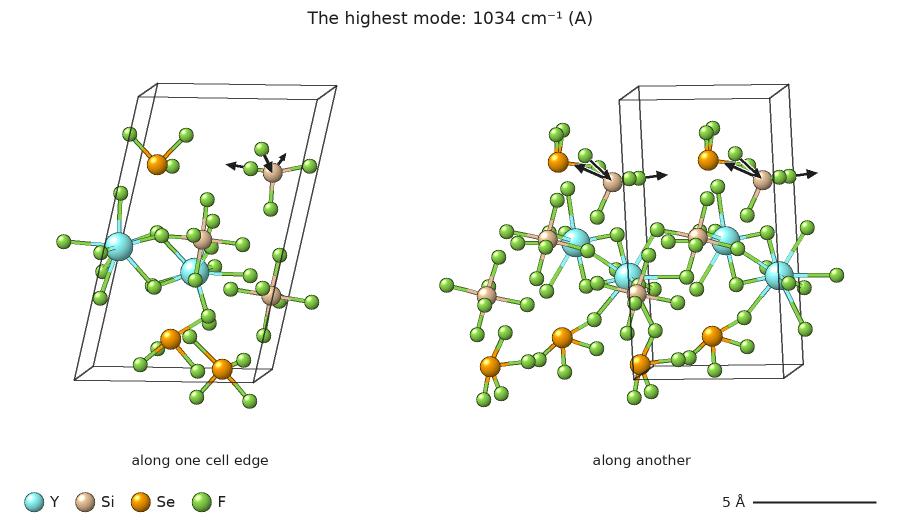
The highest mode of polymorph F2 of Y2Si3Se3F30, at 1034 cm⁻¹ (A). Its kinetic energy and motion: Si 50%, F 50%; stretches Si–F. The arrows give the atoms' displacements, much enlarged and seen along two edges of the cell. Those under 15% of the largest are left out.

### Convergence and error bars

To test the settings, a mode was frozen in, by 0.03 Å for the atom that moves most, in both senses. The table has its normal coordinate Q in Å √amu, and the returned forces projected on it, in eV/(Å √amu). The frequency is 521.47 times the root of (F₋ − F₊)/2Q.

| Mode | k-mesh | Cutoff (eV) | Q | F₊ | F₋ | cm⁻¹ |
| --- | --- | --- | --- | --- | --- | --- |
| 306 cm⁻¹ (A) | 4×3×2 | 500 | 0.28756 | -0.097598 | 0.100736 | 306.23 |
| 306 cm⁻¹ (A) | 6×5×3 | 500 | 0.28756 | -0.097598 | 0.100735 | 306.23 |
| 306 cm⁻¹ (A) | 4×3×2 | 650 | 0.28756 | -0.097540 | 0.100561 | 306.05 |
| 1034 cm⁻¹ (A) | 4×3×2 | 500 | 0.22471 | -0.905789 | 0.883260 | 1040.43 |
| 1034 cm⁻¹ (A) | 6×5×3 | 500 | 0.22471 | -0.905791 | 0.883262 | 1040.43 |
| 1034 cm⁻¹ (A) | 4×3×2 | 650 | 0.22471 | -0.906182 | 0.883642 | 1040.66 |

So the mode at 306 cm⁻¹ (A) moves by 0.00 for the finer mesh, 0.18 for the higher cutoff, 0.22 for freezing the mode in place of single atoms and 0.06 for the noise in the force constants, which add in quadrature to ±0.3 cm⁻¹.

So the mode at 1034 cm⁻¹ (A) moves by 0.00 for the finer mesh, 0.23 for the higher cutoff, 6.25 for freezing the mode in place of single atoms and 0.08 for the noise in the force constants, which add in quadrature to ±6.3 cm⁻¹.

A frozen mode moves its atoms further than the force constants' step does, so in a stiff bond the change from freezing it is largely that longer step's anharmonicity, and overstates the error.

The error bars are numerical, and rounded up. They leave out the functional's own error, which is usually the larger, and all effects of temperature.

### Against the learned potential

The search for structures calculated the same modes in its learned interatomic potential, which is neither PET-MAD nor PET-OMat, and returned the frequencies in the last column.

| Place | DFT (cm⁻¹) | Potential (cm⁻¹) |
| --- | --- | --- |
| 1 | 32 | 31 |
| 2 | 39 | 35 |
| 3 | 43 | 38 |
| 4 | 47 | 43 |
| 5 | 55 | 50 |
| 6 | 58 | 52 |
| 7 | 62 | 57 |
| 8 | 64 | 57 |
| 9 | 67 | 61 |
| 10 | 75 | 72 |
| 11 | 78 | 73 |
| 12 | 80 | 75 |
| 13 | 82 | 80 |
| 14 | 90 | 84 |
| 15 | 101 | 96 |
| 16 | 104 | 101 |
| 17 | 105 | 102 |
| 18 | 108 | 105 |
| 19 | 113 | 109 |
| 20 | 118 | 114 |
| 21 | 118 | 116 |
| 22 | 125 | 121 |
| 23 | 128 | 124 |
| 24 | 131 | 129 |
| 25 | 135 | 134 |
| 26 | 138 | 136 |
| 27 | 141 | 138 |
| 28 | 146 | 142 |
| 29 | 150 | 147 |
| 30 | 157 | 154 |
| 31 | 162 | 159 |
| 32 | 167 | 165 |
| 33 | 170 | 169 |
| 34 | 176 | 175 |
| 35 | 179 | 179 |
| 36 | 194 | 195 |
| 37 | 199 | 199 |
| 38 | 203 | 203 |
| 39 | 209 | 213 |
| 40 | 214 | 219 |
| 41 | 221 | 223 |
| 42 | 227 | 228 |
| 43 | 238 | 241 |
| 44 | 241 | 249 |
| 45 | 254 | 260 |
| 46 | 261 | 265 |
| 47 | 263 | 267 |
| 48 | 269 | 274 |
| 49 | 270 | 276 |
| 50 | 274 | 281 |
| 51 | 281 | 284 |
| 52 | 286 | 289 |
| 53 | 293 | 297 |
| 54 | 298 | 299 |
| 55 | 302 | 305 |
| 56 | 306 | 312 |
| 57 | 319 | 338 |
| 58 | 325 | 341 |
| 59 | 328 | 343 |
| 60 | 330 | 346 |
| 61 | 336 | 352 |
| 62 | 337 | 353 |
| 63 | 343 | 359 |
| 64 | 357 | 371 |
| 65 | 363 | 373 |
| 66 | 368 | 376 |
| 67 | 371 | 387 |
| 68 | 376 | 392 |
| 69 | 381 | 394 |
| 70 | 384 | 395 |
| 71 | 385 | 396 |
| 72 | 388 | 399 |
| 73 | 390 | 401 |
| 74 | 393 | 403 |
| 75 | 401 | 410 |
| 76 | 406 | 415 |
| 77 | 412 | 422 |
| 78 | 426 | 432 |
| 79 | 433 | 439 |
| 80 | 449 | 456 |
| 81 | 470 | 478 |
| 82 | 472 | 484 |
| 83 | 485 | 496 |
| 84 | 491 | 501 |
| 85 | 498 | 508 |
| 86 | 506 | 513 |
| 87 | 507 | 517 |
| 88 | 515 | 528 |
| 89 | 528 | 540 |
| 90 | 558 | 567 |
| 91 | 615 | 642 |
| 92 | 629 | 655 |
| 93 | 655 | 680 |
| 94 | 664 | 682 |
| 95 | 671 | 700 |
| 96 | 673 | 703 |
| 97 | 686 | 712 |
| 98 | 694 | 715 |
| 99 | 699 | 719 |
| 100 | 707 | 735 |
| 101 | 714 | 741 |
| 102 | 723 | 747 |
| 103 | 728 | 752 |
| 104 | 737 | 766 |
| 105 | 739 | 771 |
| 106 | 772 | 807 |
| 107 | 786 | 808 |
| 108 | 793 | 823 |
| 109 | 975 | 1000 |
| 110 | 1014 | 1039 |
| 111 | 1034 | 1052 |

Paired in order of frequency, the learned potential's 111 optical modes differ from DFT's by 13 cm⁻¹ in root mean square, and by 34 at most. Above 100 cm⁻¹ the potential is 2.2% higher at the median. Its lowest is 31 cm⁻¹ and its highest 1052. Each method is on its own relaxed cell.

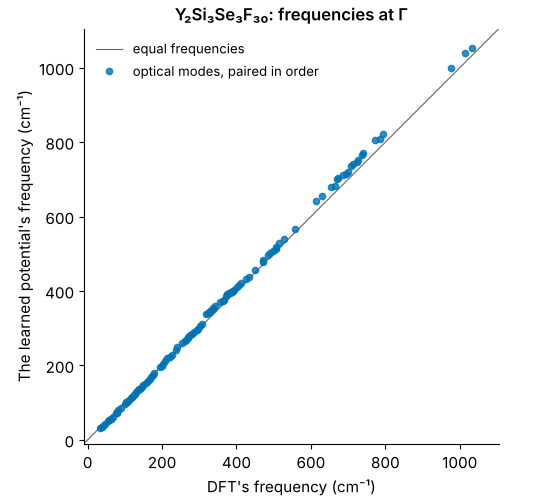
The optical frequencies at Γ of polymorph F2 of Y2Si3Se3F30, in the learned potential against DFT, paired in order of frequency and not by symmetry. An imaginary frequency is drawn as negative.


```
Our DFT code, r²SCAN+rVV10, a relaxation of the cell and the atoms: 38 atoms (P1 at rest), 4×3×2 k-points, 500 eV, 17 s on one NVIDIA GB200 GPU
Our DFT code, r²SCAN+rVV10, the forces and stress at rest: 38 atoms (P1 at rest), 4×3×2 k-points, 500 eV, 3 s on one NVIDIA GB200 GPU
Our DFT code, r²SCAN+rVV10, the forces of a displaced cell: 38 atoms (P1 at rest), 4×3×2 k-points, 500 eV, 3 s (median of 228 runs) on one NVIDIA GB200 GPU
Our DFT code, r²SCAN+rVV10, the forces of a frozen mode: 38 atoms (P1 at rest), 4×3×2 k-points, 500 eV, 3 s (median of 4 runs) on one NVIDIA GB200 GPU
Our DFT code, r²SCAN+rVV10, the forces of a frozen mode: 38 atoms (P1 at rest), 6×5×3 k-points, 500 eV, 5 s (median of 4 runs) on one NVIDIA GB200 GPU
Our DFT code, r²SCAN+rVV10, the forces of a frozen mode: 38 atoms (P1 at rest), 4×3×2 k-points, 650 eV, 4 s (median of 4 runs) on one NVIDIA GB200 GPU
```

### Limits

Only Γ was calculated, so these modes say nothing of distortions that enlarge the cell. They are harmonic, at 0 K.

## Permittivity and Born charges: polymorph F2 of Y2Si3Se3F30

The state of this polymorph that was run is F2-1.

### The electrons' response

A steady field polarises the electrons while the nuclei stay where they are. Density-functional perturbation theory gives that response, local fields included, here in r²SCAN in our DFT code, starting from a mesh of 3×3×2 k-points. The cell is the one that was relaxed for the vibrations, in r²SCAN+rVV10, and the axes are its Cartesian ones. The gap in this run is 5.58 eV.

It printed the following, with the sites numbered from 0 in the order F1, F2, F3, F4, F5, F6, F7, F8, F9, F10, F11, F12, F13, F14, F15, F16, F17, F18, F19, F20, F21, F22, F23, F24, F25, F26, F27, F28, F29, F30, Si1, Si2, Si3, Se1, Se2, Se3, Y1, Y2.

```
  ε∞ (high-frequency dielectric tensor):
        2.016694    -0.006210    -0.024253
       -0.006210     2.087224    -0.011836
       -0.024253    -0.011835     2.068702
  Born effective charges Z* (e; rows j = field, columns β = displacement):
    site 0:
        -1.45381    0.62596    0.41449
         0.64136   -1.04023   -0.16125
         0.47870   -0.17414   -1.06348
    site 1:
        -1.24345    0.13796    0.10574
         0.25727   -0.82279   -0.10235
         0.16586   -0.06218   -0.82942
    site 2:
        -0.66152    0.55009    0.49873
         0.40415   -0.93925   -0.64651
         0.21736   -0.45323   -0.77653
    site 3:
        -1.16616    0.08927    0.21927
         0.06238   -0.70864   -0.10568
         0.17779   -0.12142   -1.11271
    site 4:
        -0.76155   -0.06500    0.32654
        -0.09234   -0.63827    0.06947
         0.28319    0.06462   -1.10576
    site 5:
        -1.51891   -0.09929   -0.35236
        -0.14230   -0.75164   -0.07022
        -0.42888   -0.10018   -0.80896
    site 6:
        -0.96249    0.23762    0.01652
         0.35616   -0.53244    0.01187
         0.13567   -0.02456   -0.40303
    site 7:
        -1.38144    0.12637    0.17342
         0.09804   -0.71123   -0.05354
         0.21608   -0.09658   -0.86367
    site 8:
        -0.99646    0.11825    0.01047
         0.19727   -0.41017   -0.01530
        -0.22039    0.00812   -0.40137
    site 9:
        -0.38744   -0.11658   -0.12003
        -0.30390   -0.69890   -0.45764
        -0.30263   -0.43380   -1.09494
    site 10:
        -0.62800   -0.12925   -0.17153
        -0.02392   -1.14885   -0.71974
         0.03763   -0.48423   -1.40554
    site 11:
        -0.75637   -0.17277    0.02229
        -0.20326   -0.75309   -0.00975
         0.00427   -0.02196   -0.60235
    site 12:
        -0.66903   -0.26300   -0.24814
        -0.31995   -1.20231   -0.66484
        -0.32753   -0.77563   -1.77433
    site 13:
        -0.67496    0.10155    0.00792
         0.02019   -1.94546    0.08232
         0.02347    0.03086   -0.64855
    site 14:
        -0.72393    0.06611   -0.14903
         0.06576   -0.58760    0.05162
        -0.17416    0.02489   -0.85898
    site 15:
        -0.32035    0.00810   -0.01270
        -0.22333   -0.79222    0.56249
         0.21780    0.49674   -1.06293
    site 16:
        -1.03485   -0.24402   -0.29422
        -0.33111   -0.52069   -0.19643
        -0.08348   -0.07627   -0.46178
    site 17:
        -1.15202    0.43317   -0.07867
         0.38595   -1.25545    0.29412
        -0.08438    0.30216   -0.99836
    site 18:
        -0.44300   -0.03893    0.12239
         0.11398   -0.76995    0.60038
        -0.07737    0.44428   -0.99361
    site 19:
        -0.27629   -0.16999   -0.16519
         0.04130   -0.94130   -0.69906
         0.07473   -0.63528   -1.12875
    site 20:
        -1.60417   -0.11855   -0.42310
        -0.26763   -0.81038   -0.19158
        -0.43115   -0.05234   -0.77155
    site 21:
        -0.78573   -0.34153    0.02509
        -0.24878   -1.44503   -0.00212
         0.00176    0.01389   -0.83847
    site 22:
        -0.69154    0.04533    0.04737
        -0.03823   -2.11340    0.17513
         0.05789    0.07626   -0.63283
    site 23:
        -0.89509   -0.37009   -0.11887
        -0.24522   -1.74037   -0.02329
        -0.04730    0.01126   -0.65185
    site 24:
        -1.11646    0.25140    0.26306
         0.17122   -1.12842    0.50975
         0.26424    0.45266   -1.43859
    site 25:
        -1.16573    0.12669    0.26531
         0.15542   -0.74672   -0.12933
         0.17503   -0.07880   -1.01536
    site 26:
        -1.20631   -0.47894    0.03035
        -0.47367   -1.21095    0.75973
         0.20984    0.77289   -1.34938
    site 27:
        -0.36566   -0.23240    0.25705
        -0.03385   -0.89201    0.72929
         0.01541    0.69032   -1.24492
    site 28:
        -0.65308   -0.03095    0.20971
        -0.03893   -1.06183    0.41840
         0.21391    0.24295   -1.42009
    site 29:
        -0.78202    0.34433    0.08536
         0.27451   -0.94811   -0.06294
         0.04066   -0.08714   -0.64279
    site 30:
         3.69970    0.03936   -0.25066
         0.19342    3.80902   -0.30759
        -0.19347    0.05511    3.39932
    site 31:
         3.60735   -0.00909    0.08843
        -0.07301    4.10115    0.45559
        -0.09164    0.10479    3.24800
    site 32:
         2.88046   -0.13933   -0.20915
        -0.01587    2.87086    0.00992
        -0.09389    0.09268    3.24643
    site 33:
         2.60515    0.42930   -0.09208
         0.33659    3.79660   -0.62017
         0.03420   -0.54661    4.03853
    site 34:
         3.74706   -0.58463   -0.76277
        -0.32759    3.39311    0.29511
        -0.68790    0.26312    3.48794
    site 35:
         2.36113    0.21334    0.21364
         0.16052    3.82806    0.32908
         0.14976    0.49865    4.12052
    site 36:
         3.63728   -0.09561    0.05759
        -0.22154    3.87028    0.15101
         0.13141   -0.23604    3.55197
    site 37:
         3.93969   -0.24424   -0.01226
        -0.31107    3.59863   -0.26596
        -0.08252   -0.18587    3.30815
  Z* charge neutrality: 9.090e-5 e pre-enforcement
```

The principal values of the electronic permittivity ε∞ are 2.006, 2.073 and 2.093, with a mean of 2.058. Their square roots, 1.416, 1.440 and 1.447, are the refractive indices well below the gap and above the vibrations.

### Born charges

A Born charge Z*(αβ) is the dipole along α that appears for each Å that the atom moves along β, which is also the force along β in a field along α. The charges have to sum to zero over the cell. Our DFT code's raw ones missed that by 9.1e-05 e, which it took off itself. The printed tensors come to the following in e, for one atom of each site:

| Site | Atoms | Mean | Principal values of the symmetric part |
| --- | --- | --- | --- |
| F1 | 1 | -1.186 | -2.12 -0.90 -0.54 |
| F2 | 1 | -0.965 | -1.37 -0.80 -0.73 |
| F3 | 1 | -0.792 | -1.74 -0.36 -0.28 |
| F4 | 1 | -0.996 | -1.37 -0.94 -0.68 |
| F5 | 1 | -0.835 | -1.30 -0.64 -0.56 |
| F6 | 1 | -1.027 | -1.71 -0.74 -0.63 |
| F7 | 1 | -0.633 | -1.12 -0.42 -0.36 |
| F8 | 1 | -0.985 | -1.47 -0.81 -0.68 |
| F9 | 1 | -0.603 | -1.05 -0.41 -0.35 |
| F10 | 1 | -0.727 | -1.46 -0.44 -0.28 |
| F11 | 1 | -1.061 | -1.90 -0.67 -0.61 |
| F12 | 1 | -0.704 | -0.94 -0.61 -0.56 |
| F13 | 1 | -1.215 | -2.36 -0.75 -0.54 |
| F14 | 1 | -1.090 | -1.95 -0.68 -0.64 |
| F15 | 1 | -0.724 | -0.98 -0.63 -0.56 |
| F16 | 1 | -0.725 | -1.49 -0.39 -0.30 |
| F17 | 1 | -0.672 | -1.23 -0.44 -0.35 |
| F18 | 1 | -1.135 | -1.73 -0.98 -0.70 |
| F19 | 1 | -0.736 | -1.42 -0.46 -0.33 |
| F20 | 1 | -0.782 | -1.71 -0.37 -0.27 |
| F21 | 1 | -1.062 | -1.83 -0.77 -0.58 |
| F22 | 1 | -1.023 | -1.56 -0.84 -0.67 |
| F23 | 1 | -1.146 | -2.12 -0.72 -0.59 |
| F24 | 1 | -1.096 | -1.84 -0.83 -0.62 |
| F25 | 1 | -1.228 | -1.80 -1.30 -0.58 |
| F26 | 1 | -0.976 | -1.37 -0.86 -0.70 |
| F27 | 1 | -1.256 | -2.22 -1.14 -0.41 |
| F28 | 1 | -0.834 | -1.82 -0.36 -0.32 |
| F29 | 1 | -1.045 | -1.66 -0.89 -0.59 |
| F30 | 1 | -0.791 | -1.20 -0.63 -0.54 |
| Si1 | 1 | 3.636 | 3.27 3.66 3.98 |
| Si2 | 1 | 3.652 | 3.16 3.60 4.19 |
| Si3 | 1 | 2.999 | 2.78 2.90 3.31 |
| Se1 | 1 | 3.480 | 2.48 3.41 4.55 |
| Se2 | 1 | 3.543 | 2.86 3.18 4.59 |
| Se3 | 1 | 3.437 | 2.33 3.54 4.44 |
| Y1 | 1 | 3.687 | 3.48 3.61 3.97 |
| Y2 | 1 | 3.615 | 3.14 3.60 4.10 |

The mean Born charges are -0.93 on F (nominally -1), +3.43 on Si (nominally +4), +3.49 on Se (nominally +4) and +3.65 on Y (nominally +3). A Born charge differs from the ion's own charge because electrons shift along the bonds as their lengths change. The nominal charges are only those assumed for the formula, and needn't be the ions' own.

### The lattice's part

In a slow field the ions move too, along the modes that were calculated for the vibrations at Γ. A mode with the mass-weighted eigenvector e has the dipole p(α) = Σ Z*(αβ) e(β)/√m, summed over the atoms, and adds 4π(e²/4πε₀) p(α) p(β)/(V ω²) to the permittivity, where e²/4πε₀ = 14.400 eV Å.

For the mode that adds most, at 306 cm⁻¹ (A), |p|² is 0.59473 e²/amu, ω² is 0.34437 eV/Å²/amu and V is 535.87 Å³. So it adds 4π × 14.400 × 0.59473/(535.87 × 0.34437) = 0.583 to the trace, or 0.194 to the mean. All the real modes that carry a dipole follow.

| cm⁻¹ | Symmetry | Dipole p (e/√amu) | Δε xx | yy | zz | yz | xz | xy | Mean |
| --- | --- | --- | --- | --- | --- | --- | --- | --- | --- |
| 32.4 | A | 0.0282 -0.0066 -0.0075 | 0.070 | 0.004 | 0.005 | 0.004 | -0.019 | -0.016 | 0.026 |
| 38.5 | A | 0.0116 0.0151 -0.0102 | 0.008 | 0.014 | 0.006 | -0.010 | -0.007 | 0.011 | 0.010 |
| 42.6 | A | -0.0113 -0.0102 0.0083 | 0.006 | 0.005 | 0.004 | -0.004 | -0.005 | 0.006 | 0.005 |
| 47.2 | A | 0.0296 0.0364 -0.0102 | 0.036 | 0.054 | 0.004 | -0.015 | -0.012 | 0.044 | 0.032 |
| 55.1 | A | 0.0360 0.0643 -0.0241 | 0.039 | 0.125 | 0.018 | -0.047 | -0.026 | 0.070 | 0.061 |
| 58.4 | A | -0.0264 -0.0417 0.0292 | 0.019 | 0.047 | 0.023 | -0.033 | -0.021 | 0.030 | 0.029 |
| 61.7 | A | -0.0404 0.0119 0.0307 | 0.039 | 0.003 | 0.023 | 0.009 | -0.030 | -0.012 | 0.022 |
| 63.9 | A | -0.0321 0.0125 0.0082 | 0.023 | 0.004 | 0.002 | 0.002 | -0.006 | -0.009 | 0.009 |
| 67.4 | A | -0.0142 0.0366 -0.0185 | 0.004 | 0.027 | 0.007 | -0.014 | 0.005 | -0.011 | 0.013 |
| 75.0 | A | -0.0531 0.0348 0.0385 | 0.046 | 0.020 | 0.024 | 0.022 | -0.033 | -0.030 | 0.030 |
| 77.7 | A | 0.0100 0.0210 -0.0516 | 0.002 | 0.007 | 0.040 | -0.016 | -0.008 | 0.003 | 0.016 |
| 79.5 | A | -0.0011 0.0253 -0.0307 | 0.000 | 0.009 | 0.014 | -0.011 | 0.000 | 0.000 | 0.008 |
| 81.9 | A | 0.0196 0.0147 0.0189 | 0.005 | 0.003 | 0.005 | 0.004 | 0.005 | 0.004 | 0.004 |
| 89.8 | A | -0.0205 -0.0135 0.0153 | 0.005 | 0.002 | 0.003 | -0.002 | -0.004 | 0.003 | 0.003 |
| 101.4 | A | -0.0122 -0.0539 0.0700 | 0.001 | 0.026 | 0.044 | -0.034 | -0.008 | 0.006 | 0.024 |
| 103.5 | A | -0.0104 -0.0059 0.0155 | 0.001 | 0.000 | 0.002 | -0.001 | -0.001 | 0.001 | 0.001 |
| 104.9 | A | -0.0550 0.0120 0.0320 | 0.025 | 0.001 | 0.009 | 0.003 | -0.015 | -0.006 | 0.012 |
| 108.0 | A | 0.0081 0.0093 -0.0712 | 0.001 | 0.001 | 0.040 | -0.005 | -0.005 | 0.001 | 0.014 |
| 112.7 | A | -0.0616 -0.0527 0.0395 | 0.027 | 0.020 | 0.011 | -0.015 | -0.018 | 0.023 | 0.020 |
| 117.9 | A | 0.0059 -0.0375 0.0117 | 0.000 | 0.009 | 0.001 | -0.003 | 0.000 | -0.001 | 0.003 |
| 118.3 | A | 0.0530 0.0536 0.0033 | 0.018 | 0.019 | 0.000 | 0.001 | 0.001 | 0.019 | 0.012 |
| 124.6 | A | -0.0143 -0.0439 -0.0698 | 0.001 | 0.011 | 0.029 | 0.018 | 0.006 | 0.004 | 0.014 |
| 128.3 | A | -0.0196 0.0449 0.0468 | 0.002 | 0.011 | 0.012 | 0.012 | -0.005 | -0.005 | 0.009 |
| 130.7 | A | -0.0781 -0.0218 0.0493 | 0.033 | 0.003 | 0.013 | -0.006 | -0.021 | 0.009 | 0.016 |
| 135.1 | A | 0.0210 -0.0431 0.0568 | 0.002 | 0.009 | 0.016 | -0.012 | 0.006 | -0.005 | 0.009 |
| 138.4 | A | 0.0125 -0.0449 0.0243 | 0.001 | 0.010 | 0.003 | -0.005 | 0.001 | -0.003 | 0.004 |
| 141.2 | A | 0.0380 0.0251 -0.0590 | 0.007 | 0.003 | 0.016 | -0.007 | -0.010 | 0.004 | 0.009 |
| 145.8 | A | -0.0678 0.1469 -0.1517 | 0.020 | 0.093 | 0.099 | -0.096 | 0.044 | -0.043 | 0.071 |
| 149.7 | A | -0.0012 -0.1007 0.0746 | 0.000 | 0.041 | 0.023 | -0.031 | 0.000 | 0.000 | 0.021 |
| 157.2 | A | -0.0531 -0.0447 0.0631 | 0.010 | 0.007 | 0.015 | -0.010 | -0.012 | 0.009 | 0.011 |
| 162.0 | A | 0.0715 -0.1096 -0.1065 | 0.018 | 0.042 | 0.040 | 0.041 | -0.027 | -0.027 | 0.033 |
| 167.1 | A | -0.1084 -0.0642 0.0555 | 0.039 | 0.014 | 0.010 | -0.012 | -0.020 | 0.023 | 0.021 |
| 169.6 | A | 0.0498 0.1884 -0.1566 | 0.008 | 0.113 | 0.078 | -0.094 | -0.025 | 0.030 | 0.066 |
| 175.9 | A | 0.1477 0.0374 -0.0470 | 0.065 | 0.004 | 0.007 | -0.005 | -0.021 | 0.016 | 0.025 |
| 179.3 | A | -0.1775 -0.0083 0.0967 | 0.090 | 0.000 | 0.027 | -0.002 | -0.049 | 0.004 | 0.039 |
| 193.6 | A | -0.0488 -0.0464 0.0752 | 0.006 | 0.005 | 0.014 | -0.009 | -0.009 | 0.006 | 0.008 |
| 199.0 | A | 0.1296 -0.1556 -0.0635 | 0.039 | 0.056 | 0.009 | 0.023 | -0.019 | -0.047 | 0.035 |
| 203.5 | A | -0.2766 0.2324 -0.0566 | 0.170 | 0.120 | 0.007 | -0.029 | 0.035 | -0.143 | 0.099 |
| 208.7 | A | -0.4369 0.2269 0.0044 | 0.402 | 0.109 | 0.000 | 0.002 | -0.004 | -0.209 | 0.170 |
| 214.3 | A | 0.0174 0.0306 0.0401 | 0.001 | 0.002 | 0.003 | 0.002 | 0.001 | 0.001 | 0.002 |
| 221.0 | A | -0.0317 -0.3549 -0.0690 | 0.002 | 0.237 | 0.009 | 0.046 | 0.004 | 0.021 | 0.083 |
| 226.5 | A | 0.3769 0.3046 0.0340 | 0.254 | 0.166 | 0.002 | 0.019 | 0.023 | 0.205 | 0.141 |
| 237.5 | A | -0.2215 -0.0793 -0.0865 | 0.080 | 0.010 | 0.012 | 0.011 | 0.031 | 0.029 | 0.034 |
| 241.2 | A | -0.0678 -0.3180 -0.1156 | 0.007 | 0.160 | 0.021 | 0.058 | 0.012 | 0.034 | 0.063 |
| 253.6 | A | 0.2560 0.2722 0.1074 | 0.094 | 0.106 | 0.016 | 0.042 | 0.039 | 0.100 | 0.072 |
| 261.5 | A | -0.0662 -0.0567 0.1249 | 0.006 | 0.004 | 0.021 | -0.009 | -0.011 | 0.005 | 0.010 |
| 263.3 | A | -0.0332 0.2425 -0.0305 | 0.001 | 0.078 | 0.001 | -0.010 | 0.001 | -0.011 | 0.027 |
| 269.2 | A | 0.0604 -0.1214 0.0520 | 0.005 | 0.019 | 0.003 | -0.008 | 0.004 | -0.009 | 0.009 |
| 270.0 | A | 0.0500 0.0563 -0.1308 | 0.003 | 0.004 | 0.022 | -0.009 | -0.008 | 0.004 | 0.010 |
| 274.4 | A | 0.1330 0.1932 -0.1765 | 0.022 | 0.045 | 0.038 | -0.042 | -0.029 | 0.031 | 0.035 |
| 280.8 | A | 0.0325 -0.0053 -0.3798 | 0.001 | 0.000 | 0.168 | 0.002 | -0.014 | 0.000 | 0.056 |
| 285.9 | A | -0.1243 0.0144 -0.2108 | 0.017 | 0.000 | 0.050 | -0.003 | 0.029 | -0.002 | 0.022 |
| 292.7 | A | 0.0984 0.0553 0.1077 | 0.010 | 0.003 | 0.012 | 0.006 | 0.011 | 0.006 | 0.009 |
| 297.7 | A | -0.1012 0.0054 0.1468 | 0.011 | 0.000 | 0.022 | 0.001 | -0.015 | -0.001 | 0.011 |
| 302.1 | A | -0.0253 0.0233 0.0373 | 0.001 | 0.001 | 0.001 | 0.001 | -0.001 | -0.001 | 0.001 |
| 306.0 | A | 0.1827 -0.0360 -0.7484 | 0.033 | 0.001 | 0.549 | 0.026 | -0.134 | -0.006 | 0.194 |
| 318.8 | A | 0.0067 -0.0083 0.0587 | 0.000 | 0.000 | 0.003 | 0.000 | 0.000 | 0.000 | 0.001 |
| 324.8 | A | -0.2885 -0.2529 0.1396 | 0.072 | 0.056 | 0.017 | -0.031 | -0.035 | 0.064 | 0.048 |
| 328.1 | A | 0.1376 -0.0142 0.0549 | 0.016 | 0.000 | 0.003 | -0.001 | 0.006 | -0.002 | 0.006 |
| 329.9 | A | -0.2988 -0.0373 -0.3104 | 0.075 | 0.001 | 0.081 | 0.010 | 0.078 | 0.009 | 0.053 |
| 335.9 | A | -0.1913 0.0077 -0.0160 | 0.030 | 0.000 | 0.000 | 0.000 | 0.002 | -0.001 | 0.010 |
| 337.4 | A | 0.0042 -0.3213 -0.0189 | 0.000 | 0.083 | 0.000 | 0.005 | 0.000 | -0.001 | 0.028 |
| 343.2 | A | -0.0728 -0.2173 0.3872 | 0.004 | 0.037 | 0.117 | -0.066 | -0.022 | 0.012 | 0.053 |
| 356.5 | A | -0.0504 0.2491 -0.0530 | 0.002 | 0.045 | 0.002 | -0.010 | 0.002 | -0.009 | 0.016 |
| 363.0 | A | -0.3271 0.0057 0.2289 | 0.075 | 0.000 | 0.037 | 0.001 | -0.052 | -0.001 | 0.037 |
| 367.6 | A | 0.1513 -0.2350 0.0099 | 0.016 | 0.038 | 0.000 | -0.002 | 0.001 | -0.024 | 0.018 |
| 370.5 | A | -0.0219 0.2579 0.1157 | 0.000 | 0.044 | 0.009 | 0.020 | -0.002 | -0.004 | 0.018 |
| 375.8 | A | 0.0312 -0.2307 -0.1468 | 0.001 | 0.035 | 0.014 | 0.022 | -0.003 | -0.005 | 0.016 |
| 381.0 | A | 0.0849 -0.2070 -0.1002 | 0.005 | 0.027 | 0.006 | 0.013 | -0.005 | -0.011 | 0.013 |
| 383.6 | A | -0.1104 0.0110 -0.0545 | 0.008 | 0.000 | 0.002 | 0.000 | 0.004 | -0.001 | 0.003 |
| 385.4 | A | -0.2890 0.1319 0.0646 | 0.052 | 0.011 | 0.003 | 0.005 | -0.012 | -0.024 | 0.022 |
| 387.8 | A | 0.0708 -0.0757 0.0323 | 0.003 | 0.003 | 0.001 | -0.001 | 0.001 | -0.003 | 0.002 |
| 390.4 | A | 0.0697 -0.0167 0.1487 | 0.003 | 0.000 | 0.013 | -0.001 | 0.006 | -0.001 | 0.005 |
| 393.2 | A | 0.0655 -0.0158 0.0342 | 0.003 | 0.000 | 0.001 | 0.000 | 0.001 | -0.001 | 0.001 |
| 401.0 | A | 0.2542 -0.3842 -0.0654 | 0.037 | 0.084 | 0.002 | 0.014 | -0.009 | -0.056 | 0.041 |
| 405.9 | A | -0.0263 0.2858 0.1897 | 0.000 | 0.046 | 0.020 | 0.030 | -0.003 | -0.004 | 0.022 |
| 412.2 | A | 0.0402 -0.1913 -0.0007 | 0.001 | 0.020 | 0.000 | 0.000 | 0.000 | -0.004 | 0.007 |
| 426.3 | A | -0.0245 0.0088 0.0169 | 0.000 | 0.000 | 0.000 | 0.000 | 0.000 | 0.000 | 0.000 |
| 433.4 | A | -0.1079 -0.0499 -0.0705 | 0.006 | 0.001 | 0.002 | 0.002 | 0.004 | 0.003 | 0.003 |
| 449.0 | A | 0.0273 0.2487 -0.0069 | 0.000 | 0.028 | 0.000 | -0.001 | 0.000 | 0.003 | 0.010 |
| 470.0 | A | 0.0294 0.0277 0.0808 | 0.000 | 0.000 | 0.003 | 0.001 | 0.001 | 0.000 | 0.001 |
| 472.5 | A | -0.2628 0.1503 -0.3053 | 0.028 | 0.009 | 0.038 | -0.019 | 0.033 | -0.016 | 0.025 |
| 485.4 | A | -0.1297 0.0484 0.0479 | 0.007 | 0.001 | 0.001 | 0.001 | -0.002 | -0.002 | 0.003 |
| 490.6 | A | -0.2681 0.0588 0.2609 | 0.027 | 0.001 | 0.026 | 0.006 | -0.027 | -0.006 | 0.018 |
| 498.4 | A | -0.1231 -0.1959 0.1254 | 0.006 | 0.014 | 0.006 | -0.009 | -0.006 | 0.009 | 0.009 |
| 505.8 | A | 0.0039 -0.0452 -0.0041 | 0.000 | 0.001 | 0.000 | 0.000 | 0.000 | 0.000 | 0.000 |
| 507.1 | A | 0.0056 -0.1159 0.0387 | 0.000 | 0.005 | 0.001 | -0.002 | 0.000 | 0.000 | 0.002 |
| 514.6 | A | 0.0033 0.1064 0.0700 | 0.000 | 0.004 | 0.002 | 0.003 | 0.000 | 0.000 | 0.002 |
| 528.4 | A | 0.0141 -0.0046 0.0489 | 0.000 | 0.000 | 0.001 | 0.000 | 0.000 | 0.000 | 0.000 |
| 558.0 | A | 0.0064 0.1841 0.0169 | 0.000 | 0.010 | 0.000 | 0.001 | 0.000 | 0.000 | 0.003 |
| 614.6 | A | 0.0070 0.5683 -0.1730 | 0.000 | 0.079 | 0.007 | -0.024 | 0.000 | 0.001 | 0.029 |
| 629.0 | A | 0.3637 -0.2832 -0.2625 | 0.031 | 0.019 | 0.016 | 0.017 | -0.022 | -0.024 | 0.022 |
| 655.3 | A | -0.2797 -0.4392 -0.1985 | 0.017 | 0.041 | 0.008 | 0.019 | 0.012 | 0.026 | 0.022 |
| 663.6 | A | -0.0968 -0.7337 -0.1668 | 0.002 | 0.112 | 0.006 | 0.026 | 0.003 | 0.015 | 0.040 |
| 670.5 | A | 0.0084 -0.0730 -0.3981 | 0.000 | 0.001 | 0.032 | 0.006 | -0.001 | 0.000 | 0.011 |
| 672.9 | A | -0.1290 -0.3974 0.6645 | 0.003 | 0.032 | 0.090 | -0.054 | -0.017 | 0.010 | 0.042 |
| 685.7 | A | 0.1531 0.2099 0.1205 | 0.005 | 0.009 | 0.003 | 0.005 | 0.004 | 0.006 | 0.005 |
| 693.7 | A | 0.0572 -0.8149 0.3052 | 0.001 | 0.127 | 0.018 | -0.047 | 0.003 | -0.009 | 0.048 |
| 699.2 | A | 0.3128 0.1775 0.3237 | 0.018 | 0.006 | 0.020 | 0.011 | 0.019 | 0.010 | 0.015 |
| 706.6 | A | 0.2079 0.4140 0.3101 | 0.008 | 0.032 | 0.018 | 0.024 | 0.012 | 0.016 | 0.019 |
| 714.2 | A | 0.1401 0.0002 0.1587 | 0.004 | 0.000 | 0.005 | 0.000 | 0.004 | 0.000 | 0.003 |
| 723.3 | A | -0.7905 0.0616 -0.0418 | 0.110 | 0.001 | 0.000 | 0.000 | 0.006 | -0.009 | 0.037 |
| 727.8 | A | -0.2841 0.0163 0.1894 | 0.014 | 0.000 | 0.006 | 0.001 | -0.009 | -0.001 | 0.007 |
| 737.0 | A | -0.1241 -0.0861 -0.2556 | 0.003 | 0.001 | 0.011 | 0.004 | 0.005 | 0.002 | 0.005 |
| 739.1 | A | -0.7120 0.1567 -0.0808 | 0.085 | 0.004 | 0.001 | -0.002 | 0.010 | -0.019 | 0.030 |
| 772.5 | A | -0.1423 0.1837 0.4394 | 0.003 | 0.005 | 0.030 | 0.012 | -0.010 | -0.004 | 0.013 |
| 786.3 | A | -0.0005 -0.0881 -0.0698 | 0.000 | 0.001 | 0.001 | 0.001 | 0.000 | 0.000 | 0.001 |
| 793.4 | A | -0.1855 0.0850 0.6703 | 0.005 | 0.001 | 0.066 | 0.008 | -0.018 | -0.002 | 0.024 |
| 975.3 | A | -0.3643 0.2907 0.3725 | 0.013 | 0.008 | 0.013 | 0.010 | -0.013 | -0.010 | 0.011 |
| 1013.6 | A | -0.0045 -0.4451 0.3886 | 0.000 | 0.018 | 0.013 | -0.015 | 0.000 | 0.000 | 0.010 |
| 1034.2 | A | 0.4495 0.1842 0.2266 | 0.017 | 0.003 | 0.004 | 0.004 | 0.009 | 0.007 | 0.008 |

With ε∞, the static permittivity is:

```
 4.666   0.100  -0.454
 0.100   5.080  -0.272
-0.454  -0.272   4.500
```

Its principal values are 4.10, 4.82 and 5.32, with a mean of 4.75, of which the lattice gives 57%. It is the value at fixed cell shape, harmonic and at 0 K.

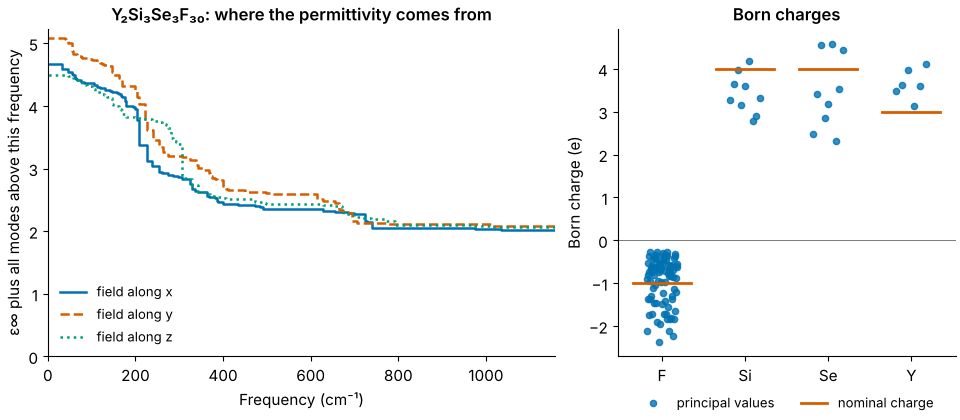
Left: the diagonal entries of the permittivity of polymorph F2 of Y2Si3Se3F30, as ε∞ plus what each real polar mode adds, summed from the highest mode down, so that they reach the static values at zero frequency. Right: the three principal values of the Born charge of each site, by element.

### Longitudinal modes

A long longitudinal wave of polarisation carries its own field, which stiffens it. For a wave along the unit vector q, the dynamical matrix gains 4π(e²/4πε₀) (q·p)(q·p)′/(V q·ε∞·q) between any two polar modes. The table has the polar modes' frequencies in cm⁻¹, in order, without that field and for waves along each axis. A row needn't be one mode throughout, since the field mixes them.

| No field | q along x | q along y | q along z |
| --- | --- | --- | --- |
| 32.4 | 32.6 | 32.4 | 32.4 |
| 38.5 | 38.5 | 38.6 | 38.5 |
| 42.6 | 42.7 | 42.7 | 42.7 |
| 47.2 | 47.4 | 47.5 | 47.2 |
| 55.1 | 55.3 | 55.7 | 55.2 |
| 58.4 | 58.6 | 58.8 | 58.6 |
| 61.7 | 61.9 | 61.7 | 61.8 |
| 63.9 | 64.1 | 63.9 | 63.9 |
| 67.4 | 67.4 | 67.6 | 67.4 |
| 75.0 | 75.4 | 75.2 | 75.2 |
| 77.7 | 77.7 | 77.8 | 78.1 |
| 79.5 | 79.5 | 79.6 | 79.7 |
| 81.9 | 82.0 | 82.0 | 82.0 |
| 89.8 | 89.8 | 89.8 | 89.8 |
| 101.4 | 101.4 | 101.6 | 101.8 |
| 103.5 | 103.5 | 103.5 | 103.5 |
| 104.9 | 105.2 | 104.9 | 105.0 |
| 108.0 | 108.0 | 108.0 | 108.5 |
| 112.7 | 113.0 | 112.9 | 112.8 |
| 117.9 | 117.9 | 118.0 | 118.0 |
| 118.3 | 118.5 | 118.6 | 118.3 |
| 124.6 | 124.6 | 124.7 | 124.9 |
| 128.3 | 128.3 | 128.4 | 128.5 |
| 130.7 | 131.2 | 130.8 | 130.9 |
| 135.1 | 135.1 | 135.2 | 135.3 |
| 138.4 | 138.4 | 138.5 | 138.4 |
| 141.2 | 141.3 | 141.2 | 141.4 |
| 145.8 | 146.0 | 146.8 | 147.2 |
| 149.7 | 149.7 | 150.4 | 150.3 |
| 157.2 | 157.3 | 157.3 | 157.4 |
| 162.0 | 162.2 | 162.5 | 162.6 |
| 167.1 | 167.5 | 167.2 | 167.2 |
| 169.6 | 169.7 | 171.5 | 171.4 |
| 175.9 | 176.6 | 176.0 | 176.1 |
| 179.3 | 180.9 | 179.3 | 180.1 |
| 193.6 | 193.6 | 193.6 | 193.9 |
| 199.0 | 199.3 | 199.5 | 199.2 |
| 203.5 | 204.7 | 204.8 | 203.6 |
| 208.7 | 214.3 | 210.6 | 208.7 |
| 214.3 | 216.6 | 214.4 | 214.4 |
| 221.0 | 221.0 | 223.5 | 221.2 |
| 226.5 | 233.5 | 231.9 | 226.6 |
| 237.5 | 240.8 | 237.7 | 237.8 |
| 241.2 | 244.4 | 246.3 | 241.7 |
| 253.6 | 259.6 | 257.6 | 253.9 |
| 261.5 | 262.5 | 261.6 | 261.9 |
| 263.3 | 263.7 | 267.0 | 263.3 |
| 269.2 | 269.5 | 269.8 | 269.3 |
| 270.0 | 270.3 | 271.1 | 270.3 |
| 274.4 | 276.1 | 280.0 | 275.0 |
| 280.8 | 280.9 | 280.8 | 283.3 |
| 285.9 | 286.9 | 285.9 | 287.4 |
| 292.7 | 293.3 | 293.0 | 293.0 |
| 297.7 | 298.3 | 297.7 | 298.0 |
| 302.1 | 302.1 | 302.1 | 302.1 |
| 306.0 | 307.7 | 306.1 | 318.6 |
| 318.8 | 318.8 | 318.8 | 321.8 |
| 324.8 | 326.3 | 326.7 | 325.9 |
| 328.1 | 328.4 | 328.1 | 328.2 |
| 329.9 | 333.8 | 329.9 | 335.7 |
| 335.9 | 337.4 | 335.9 | 336.2 |
| 337.4 | 341.0 | 340.1 | 337.4 |
| 343.2 | 344.2 | 346.0 | 355.6 |
| 356.5 | 356.6 | 358.7 | 357.5 |
| 363.0 | 366.3 | 363.0 | 367.6 |
| 367.6 | 370.4 | 368.6 | 368.4 |
| 370.5 | 371.4 | 372.8 | 372.8 |
| 375.8 | 375.9 | 378.1 | 378.8 |
| 381.0 | 381.2 | 383.3 | 382.6 |
| 383.6 | 383.8 | 383.6 | 384.2 |
| 385.4 | 387.6 | 386.6 | 386.2 |
| 387.8 | 389.9 | 388.5 | 387.9 |
| 390.4 | 392.0 | 390.5 | 392.9 |
| 393.2 | 394.1 | 393.2 | 394.4 |
| 401.0 | 405.8 | 403.8 | 401.3 |
| 405.9 | 408.9 | 410.6 | 410.6 |
| 412.2 | 412.6 | 422.0 | 412.2 |
| 426.3 | 426.4 | 426.3 | 426.3 |
| 433.4 | 434.3 | 433.6 | 433.8 |
| 449.0 | 449.0 | 452.9 | 449.0 |
| 470.0 | 470.0 | 470.0 | 470.1 |
| 472.5 | 475.4 | 473.7 | 476.7 |
| 485.4 | 486.0 | 485.5 | 485.5 |
| 490.6 | 494.5 | 490.7 | 494.2 |
| 498.4 | 500.1 | 499.9 | 499.9 |
| 505.8 | 505.8 | 505.9 | 505.8 |
| 507.1 | 507.1 | 507.8 | 507.2 |
| 514.6 | 514.6 | 515.2 | 514.9 |
| 528.4 | 528.4 | 528.4 | 528.5 |
| 558.0 | 558.1 | 559.0 | 558.1 |
| 614.6 | 614.7 | 620.0 | 615.3 |
| 629.0 | 632.3 | 630.9 | 630.5 |
| 655.3 | 657.2 | 656.8 | 655.8 |
| 663.6 | 663.9 | 669.6 | 663.9 |
| 670.5 | 670.5 | 670.7 | 671.1 |
| 672.9 | 673.3 | 678.4 | 683.4 |
| 685.7 | 686.1 | 686.3 | 686.7 |
| 693.7 | 693.8 | 699.0 | 695.8 |
| 699.2 | 700.6 | 704.2 | 702.7 |
| 706.6 | 707.2 | 714.2 | 711.8 |
| 714.2 | 714.4 | 723.1 | 717.3 |
| 723.3 | 727.0 | 727.8 | 723.3 |
| 727.8 | 731.9 | 735.5 | 729.4 |
| 737.0 | 737.0 | 737.8 | 738.7 |
| 739.1 | 769.5 | 755.2 | 740.9 |
| 772.5 | 779.9 | 776.8 | 776.9 |
| 786.3 | 786.3 | 787.3 | 786.4 |
| 793.4 | 797.7 | 794.3 | 817.5 |
| 975.3 | 979.1 | 977.6 | 979.1 |
| 1013.6 | 1013.6 | 1019.3 | 1018.0 |
| 1034.2 | 1040.1 | 1035.5 | 1036.1 |

The Lyddane–Sachs–Teller relation checks the bookkeeping: the product of the squared frequencies with the field, over that without it, has to equal ε(0)/ε∞ along q. Along x the product is 2.314, and 4.666/2.017 = 2.314. Along y the product is 2.434, and 5.080/2.087 = 2.434. Along z the product is 2.175, and 4.500/2.069 = 2.175.

Over all directions the highest polar vibration reaches 1042 cm⁻¹, against 1034 without the field.

### Error bars

The response was calculated again on the same structure on a mesh of 5×4×3, to see how much rests on the k-points. That run printed:

```
  ε∞ (high-frequency dielectric tensor):
        2.016915    -0.006107    -0.024228
       -0.006107     2.087338    -0.011799
       -0.024229    -0.011799     2.068754
  Born effective charges Z* (e; rows j = field, columns β = displacement):
    site 0:
        -1.45390    0.62602    0.41452
         0.64131   -1.04018   -0.16122
         0.47868   -0.17412   -1.06346
    site 1:
        -1.24345    0.13795    0.10575
         0.25728   -0.82280   -0.10234
         0.16586   -0.06218   -0.82941
    site 2:
        -0.66151    0.55006    0.49871
         0.40416   -0.93926   -0.64653
         0.21736   -0.45323   -0.77653
    site 3:
        -1.16616    0.08927    0.21929
         0.06238   -0.70865   -0.10567
         0.17780   -0.12143   -1.11270
    site 4:
        -0.76155   -0.06500    0.32654
        -0.09234   -0.63827    0.06947
         0.28319    0.06462   -1.10576
    site 5:
        -1.51892   -0.09927   -0.35236
        -0.14230   -0.75163   -0.07022
        -0.42889   -0.10017   -0.80896
    site 6:
        -0.96249    0.23761    0.01652
         0.35616   -0.53244    0.01187
         0.13566   -0.02456   -0.40303
    site 7:
        -1.38145    0.12637    0.17342
         0.09804   -0.71123   -0.05353
         0.21607   -0.09658   -0.86367
    site 8:
        -0.99646    0.11825    0.01047
         0.19727   -0.41017   -0.01530
        -0.22038    0.00812   -0.40138
    site 9:
        -0.38745   -0.11658   -0.12002
        -0.30391   -0.69891   -0.45766
        -0.30265   -0.43383   -1.09497
    site 10:
        -0.62798   -0.12926   -0.17155
        -0.02391   -1.14884   -0.71975
         0.03764   -0.48421   -1.40553
    site 11:
        -0.75637   -0.17276    0.02229
        -0.20325   -0.75309   -0.00975
         0.00427   -0.02196   -0.60235
    site 12:
        -0.66900   -0.26299   -0.24813
        -0.31993   -1.20230   -0.66483
        -0.32752   -0.77562   -1.77433
    site 13:
        -0.67495    0.10154    0.00792
         0.02019   -1.94547    0.08232
         0.02348    0.03085   -0.64854
    site 14:
        -0.72393    0.06611   -0.14903
         0.06576   -0.58760    0.05161
        -0.17416    0.02489   -0.85898
    site 15:
        -0.32035    0.00811   -0.01270
        -0.22333   -0.79222    0.56249
         0.21780    0.49674   -1.06294
    site 16:
        -1.03504   -0.24411   -0.29430
        -0.33123   -0.52075   -0.19648
        -0.08351   -0.07629   -0.46180
    site 17:
        -1.15202    0.43317   -0.07866
         0.38595   -1.25545    0.29414
        -0.08438    0.30216   -0.99836
    site 18:
        -0.44303   -0.03889    0.12234
         0.11396   -0.76993    0.60035
        -0.07737    0.44428   -0.99361
    site 19:
        -0.27629   -0.17000   -0.16520
         0.04130   -0.94131   -0.69906
         0.07473   -0.63528   -1.12875
    site 20:
        -1.60418   -0.11854   -0.42311
        -0.26764   -0.81037   -0.19158
        -0.43115   -0.05233   -0.77155
    site 21:
        -0.78572   -0.34153    0.02510
        -0.24877   -1.44504   -0.00211
         0.00176    0.01389   -0.83846
    site 22:
        -0.69153    0.04532    0.04738
        -0.03823   -2.11341    0.17514
         0.05789    0.07625   -0.63283
    site 23:
        -0.89507   -0.37010   -0.11887
        -0.24521   -1.74037   -0.02329
        -0.04729    0.01126   -0.65185
    site 24:
        -1.11646    0.25140    0.26311
         0.17122   -1.12842    0.50979
         0.26424    0.45266   -1.43857
    site 25:
        -1.16574    0.12669    0.26532
         0.15542   -0.74671   -0.12932
         0.17503   -0.07879   -1.01535
    site 26:
        -1.20622   -0.47891    0.03032
        -0.47362   -1.21093    0.75971
         0.20983    0.77286   -1.34934
    site 27:
        -0.36563   -0.23242    0.25707
        -0.03382   -0.89202    0.72930
         0.01541    0.69032   -1.24493
    site 28:
        -0.65308   -0.03095    0.20970
        -0.03893   -1.06184    0.41839
         0.21391    0.24295   -1.42010
    site 29:
        -0.78202    0.34435    0.08537
         0.27451   -0.94811   -0.06294
         0.04066   -0.08714   -0.64280
    site 30:
         3.69970    0.03936   -0.25068
         0.19342    3.80902   -0.30761
        -0.19346    0.05512    3.39932
    site 31:
         3.60735   -0.00908    0.08843
        -0.07301    4.10115    0.45558
        -0.09164    0.10478    3.24798
    site 32:
         2.88046   -0.13935   -0.20917
        -0.01587    2.87086    0.00992
        -0.09389    0.09268    3.24644
    site 33:
         2.60508    0.42932   -0.09206
         0.33656    3.79661   -0.62014
         0.03424   -0.54657    4.03853
    site 34:
         3.74729   -0.58462   -0.76268
        -0.32746    3.39311    0.29515
        -0.68785    0.26313    3.48794
    site 35:
         2.36111    0.21333    0.21364
         0.16050    3.82806    0.32909
         0.14974    0.49865    4.12054
    site 36:
         3.63726   -0.09558    0.05756
        -0.22156    3.87029    0.15099
         0.13141   -0.23605    3.55196
    site 37:
         3.93971   -0.24428   -0.01225
        -0.31105    3.59862   -0.26597
        -0.08252   -0.18586    3.30813
  Z* charge neutrality: 9.047e-5 e pre-enforcement
```

Its mean ε∞ is 2.0577, and its Born charges differ from the first run's by at most 0.001 e.

The response was calculated again on the same structure in HSE06, from a mesh of 3×2×2, to see how much rests on the functional. That run printed:

```
  ε∞ (high-frequency dielectric tensor):
        1.972463    -0.007154    -0.022732
       -0.007154     2.040002    -0.009187
       -0.022732    -0.009187     2.020542
  Born effective charges Z* (e; rows j = field, columns β = displacement):
    site 0:
        -1.46509    0.63374    0.42106
         0.65506   -1.06668   -0.17372
         0.48282   -0.18465   -1.07833
    site 1:
        -1.24511    0.13760    0.10575
         0.24532   -0.81756   -0.09886
         0.15778   -0.06187   -0.83419
    site 2:
        -0.67122    0.54680    0.49390
         0.40561   -0.95366   -0.64590
         0.21924   -0.45250   -0.78959
    site 3:
        -1.15900    0.08807    0.21616
         0.05993   -0.70819   -0.10724
         0.17675   -0.12359   -1.12141
    site 4:
        -0.76278   -0.06539    0.32467
        -0.09115   -0.63788    0.06872
         0.28327    0.06300   -1.10540
    site 5:
        -1.51777   -0.10022   -0.35240
        -0.13795   -0.75110   -0.07208
        -0.42367   -0.09880   -0.80930
    site 6:
        -0.96141    0.23614    0.01063
         0.35293   -0.52910    0.01442
         0.14250   -0.02676   -0.40265
    site 7:
        -1.37731    0.12318    0.17029
         0.09670   -0.71009   -0.05371
         0.20594   -0.09287   -0.86663
    site 8:
        -1.00783    0.11953    0.01477
         0.19994   -0.41018   -0.01540
        -0.21567    0.00960   -0.40037
    site 9:
        -0.39904   -0.11480   -0.12353
        -0.29184   -0.69599   -0.45046
        -0.29466   -0.42366   -1.08226
    site 10:
        -0.63374   -0.12330   -0.15890
        -0.03136   -1.15029   -0.69614
         0.03066   -0.48555   -1.39918
    site 11:
        -0.76332   -0.17398    0.02223
        -0.20292   -0.76030   -0.00978
         0.00442   -0.02197   -0.60706
    site 12:
        -0.68370   -0.26920   -0.24886
        -0.32296   -1.22912   -0.67192
        -0.32546   -0.78043   -1.77953
    site 13:
        -0.67324    0.09425    0.00863
         0.01808   -1.93631    0.08516
         0.02196    0.03100   -0.65278
    site 14:
        -0.72939    0.06585   -0.14999
         0.06615   -0.59193    0.05097
        -0.17350    0.02385   -0.86075
    site 15:
        -0.33057    0.00495   -0.00740
        -0.21544   -0.78363    0.55036
         0.21216    0.48502   -1.04735
    site 16:
        -1.02345   -0.24024   -0.29319
        -0.32184   -0.52208   -0.19389
        -0.08127   -0.07527   -0.46085
    site 17:
        -1.15074    0.42053   -0.07708
         0.37813   -1.25327    0.28476
        -0.08378    0.29483   -1.00028
    site 18:
        -0.44294   -0.03870    0.11399
         0.11023   -0.76582    0.59059
        -0.07556    0.43594   -0.98562
    site 19:
        -0.28914   -0.16540   -0.15940
         0.03676   -0.95323   -0.70285
         0.06982   -0.62877   -1.13004
    site 20:
        -1.59995   -0.11847   -0.41888
        -0.25465   -0.80530   -0.18187
        -0.42746   -0.05556   -0.77305
    site 21:
        -0.78345   -0.33683    0.02221
        -0.25058   -1.45389   -0.00250
         0.00295    0.01736   -0.83855
    site 22:
        -0.69104    0.04212    0.04526
        -0.03478   -2.09255    0.16719
         0.05572    0.07184   -0.63066
    site 23:
        -0.89159   -0.36023   -0.11468
        -0.24570   -1.73146   -0.01624
        -0.04927    0.01724   -0.65162
    site 24:
        -1.11720    0.24408    0.26006
         0.17058   -1.13203    0.49898
         0.26172    0.44807   -1.44149
    site 25:
        -1.16017    0.12543    0.26025
         0.15168   -0.74488   -0.12800
         0.17722   -0.08077   -1.02333
    site 26:
        -1.21278   -0.47873    0.03764
        -0.47659   -1.23099    0.76673
         0.21278    0.78181   -1.37539
    site 27:
        -0.38360   -0.22560    0.25024
        -0.03674   -0.89937    0.72357
         0.01691    0.68309   -1.24632
    site 28:
        -0.65417   -0.03006    0.20548
        -0.03731   -1.06267    0.40196
         0.20961    0.24517   -1.40937
    site 29:
        -0.78374    0.33827    0.08409
         0.27308   -0.94967   -0.06283
         0.04210   -0.08991   -0.64598
    site 30:
         3.68459    0.04209   -0.23832
         0.18439    3.80482   -0.28293
        -0.18127    0.04386    3.39648
    site 31:
         3.60123   -0.00862    0.08045
        -0.06164    4.08068    0.41713
        -0.07720    0.10661    3.24924
    site 32:
         2.90145   -0.13477   -0.20430
        -0.01574    2.88720    0.01109
        -0.09291    0.09624    3.25416
    site 33:
         2.64856    0.42332   -0.08627
         0.33896    3.81364   -0.63333
         0.01439   -0.55807    4.04763
    site 34:
         3.74786   -0.60260   -0.75280
        -0.35752    3.42820    0.31547
        -0.69052    0.27894    3.50409
    site 35:
         2.40774    0.21951    0.20652
         0.15946    3.84729    0.35886
         0.15404    0.51420    4.11196
    site 36:
         3.64210   -0.09433    0.05583
        -0.20811    3.85978    0.14949
         0.11429   -0.21386    3.55335
    site 37:
         3.93097   -0.22401   -0.02410
        -0.30816    3.60761   -0.25576
        -0.07685   -0.19280    3.33245
  Z* charge neutrality: 6.242e-6 e pre-enforcement
```

Its mean ε∞ is 2.0110, and its Born charges differ from the first run's by at most 0.047 e.

The mean of ε∞ is 2.06 ± 0.01. None of the tests changes it in these digits. With the field's response in HSE06 instead it is 2.01, which the error bar leaves out.

The mean static permittivity is 4.75 ± 0.01. Worked out again, it changes by 0.010 with every frequency raised by 0.09%, as the tests moved the first frozen mode, with its noise added in quadrature. With the field's response in HSE06 instead it is 4.71, which the error bar leaves out.

The error bars are numerical, and rounded up. They leave out the functional's own error, which is usually the larger, and all effects of temperature.


```
Our DFT code, r²SCAN, ε∞ and the Born charges: 38 atoms (P1 at rest), 3×3×2 k-points, 500 eV, 29 s on one NVIDIA GB200 GPU
Our DFT code, HSE06, ε∞ and the Born charges: 38 atoms (P1 at rest), 3×2×2 k-points, 500 eV, 47 s on one NVIDIA GB200 GPU
Our DFT code, r²SCAN, ε∞ and the Born charges on the finer mesh: 38 atoms (P1 at rest), 5×4×3 k-points, 500 eV, 92 s on one NVIDIA GB200 GPU
```

### Limits

The static value is harmonic, at 0 K and fixed cell shape, and leaves out any conduction by ions or electrons.

## The vibrations under pressure: polymorph F2 of Y2Si3Se3F30

The state of this polymorph that was run is F2-1.

The modes are from r²SCAN+rVV10, in our DFT code.

Pressure shortens bonds and usually raises their frequencies, and a mode that falls instead may point to a coming distortion. The elastic constants and the atoms' shifts under strain, from strained cells, gave the cell and the atoms for a small pressure of each sign. Each of those cells then had its force constants calculated as the relaxed one had, by displacements of 0.015 Å in r²SCAN+rVV10, in our DFT code.

### The squeezed cell

Its vectors, as rows in Å, are:

```
 6.0964  -0.0012  -0.0052
 1.2694   7.5075   0.0109
 0.6902   2.8588  11.5718
```

It returned this stress in GPa, positive in tension:

```
-0.1988  -0.0012   0.0000
-0.0012  -0.2008  -0.0034
 0.0000  -0.0034  -0.1966
```

So its pressure is +0.1981 GPa from the relaxed cell's 0.0006, at a volume -1.20% from it. The largest force left on an atom is 17.8 meV/Å. Its displaced cells returned these forces in eV/Å, with the shifts in Å:

```
at rest
F1 -0.00055 0.00072 0.00015
F2 -0.00058 0.00017 0.00047
F3 0.00050 -0.00016 0.00112
F4 0.00012 -0.00009 0.00115
F5 0.00014 -0.00219 0.00643
F6 0.00072 -0.00037 0.00009
F7 0.00708 -0.00286 -0.00138
F8 0.00054 -0.00063 -0.00100
F9 0.01560 -0.00328 0.00215
F10 -0.00045 0.00153 0.00291
F11 -0.00027 -0.00049 -0.00026
F12 0.00180 0.00157 -0.00076
F13 -0.00030 0.00147 0.00050
F14 0.00023 0.00069 -0.00035
F15 0.00123 0.00025 -0.00432
F16 -0.00037 0.00614 -0.00870
F17 0.00124 0.00151 0.00138
F18 0.00100 0.00004 -0.00209
F19 -0.00109 -0.00324 0.00386
F20 -0.00148 -0.00434 -0.00641
F21 0.00030 0.00022 -0.00060
F22 -0.00007 -0.00089 0.00029
F23 0.00001 -0.00004 0.00089
F24 0.00020 -0.00048 -0.00023
F25 -0.00020 -0.00136 -0.00022
F26 -0.00120 -0.00021 -0.00199
F27 0.00059 0.00026 0.00035
F28 -0.00168 -0.00154 0.00321
F29 0.00079 -0.00135 0.00034
F30 0.00287 -0.00574 -0.00121
Si1 -0.00183 -0.00009 -0.00076
Si2 0.00069 0.00186 0.00358
Si3 -0.00408 0.00569 -0.00301
Se1 -0.00481 0.00177 -0.00130
Se2 -0.00105 0.00182 -0.00355
Se3 -0.01549 0.00235 0.00854
Y1 0.00033 -0.00028 0.00170
Y2 -0.00047 0.00157 -0.00098

F1 moved by 0.01500 0.00000 -0.00001
F1 -0.09181 0.02736 0.01771
F2 0.00110 -0.00168 0.00250
F3 0.01063 -0.02051 -0.02819
F4 0.00643 -0.00062 0.00623
F5 0.00031 -0.00211 0.00536
F6 -0.00337 -0.00062 -0.00172
F7 0.01292 -0.00541 -0.00074
F8 0.00446 -0.00212 -0.00353
F9 0.01489 -0.00331 0.00157
F10 0.00182 0.00458 0.00701
F11 0.00008 -0.00290 0.00099
F12 0.00181 0.00168 -0.00140
F13 -0.00077 0.00066 -0.00106
F14 0.00545 -0.00976 -0.00430
F15 0.00061 0.00053 -0.00529
F16 -0.00014 0.00631 -0.00952
F17 -0.01263 0.00824 0.00333
F18 -0.00222 0.00462 -0.00457
F19 0.00300 -0.00437 -0.00939
F20 -0.00151 -0.00600 -0.00859
F21 -0.00062 -0.00091 -0.00042
F22 -0.00003 -0.00026 0.00016
F23 0.00010 -0.00065 0.00081
F24 0.00342 0.00106 0.00241
F25 -0.01031 -0.00028 0.00637
F26 -0.00067 -0.00133 -0.00210
F27 0.03260 0.00442 0.01132
F28 -0.00114 -0.00610 0.00879
F29 0.00119 -0.00104 -0.00165
F30 0.00284 -0.00560 -0.00156
Si1 -0.00191 -0.00068 -0.00098
Si2 -0.00148 0.01174 0.00002
Si3 -0.00358 0.00506 -0.00009
Se1 -0.00883 0.00651 -0.01253
Se2 0.04012 -0.00886 0.01333
Se3 -0.01491 0.00433 0.01359
Y1 0.00187 -0.00024 0.00034
Y2 0.01028 -0.00174 -0.00417

F1 moved by -0.01500 0.00000 0.00001
F1 0.09149 -0.02401 -0.01706
F2 -0.00227 0.00203 -0.00156
F3 -0.00943 0.01998 0.03006
F4 -0.00611 0.00042 -0.00377
F5 -0.00003 -0.00227 0.00749
F6 0.00481 -0.00011 0.00180
F7 0.00121 -0.00027 -0.00201
F8 -0.00342 0.00088 0.00158
F9 0.01632 -0.00324 0.00273
F10 -0.00274 -0.00154 -0.00122
F11 -0.00060 0.00192 -0.00151
F12 0.00180 0.00146 -0.00012
F13 0.00018 0.00228 0.00205
F14 -0.00508 0.01134 0.00373
F15 0.00185 -0.00004 -0.00335
F16 -0.00060 0.00597 -0.00788
F17 0.01482 -0.00493 -0.00053
F18 0.00428 -0.00461 0.00043
F19 -0.00525 -0.00216 0.01682
F20 -0.00144 -0.00269 -0.00422
F21 0.00126 0.00134 -0.00080
F22 -0.00012 -0.00152 0.00042
F23 -0.00009 0.00057 0.00097
F24 -0.00302 -0.00207 -0.00286
F25 0.00983 -0.00216 -0.00694
F26 -0.00174 0.00091 -0.00187
F27 -0.03264 -0.00402 -0.01099
F28 -0.00223 0.00306 -0.00241
F29 0.00038 -0.00166 0.00232
F30 0.00289 -0.00589 -0.00085
Si1 -0.00161 0.00048 -0.00049
Si2 0.00280 -0.00802 0.00715
Si3 -0.00458 0.00631 -0.00591
Se1 -0.00093 -0.00295 0.00984
Se2 -0.04032 0.01075 -0.02108
Se3 -0.01606 0.00037 0.00349
Y1 -0.00121 -0.00031 0.00311
Y2 -0.01233 0.00440 0.00342

F1 moved by 0.00250 0.01479 0.00002
F1 0.00899 -0.10195 0.00804
F2 -0.00189 0.00261 0.00028
F3 -0.00418 0.01111 0.01614
F4 0.00235 -0.00231 0.00212
F5 0.00013 -0.00207 0.00679
F6 0.00130 -0.00204 0.00285
F7 0.00354 -0.00218 -0.00164
F8 0.00176 -0.00158 -0.00165
F9 0.01583 -0.00318 0.00229
F10 -0.00276 -0.00182 -0.00088
F11 -0.00198 0.00282 -0.00006
F12 0.00174 0.00141 -0.00060
F13 -0.00026 0.00165 0.00040
F14 -0.00530 0.00530 0.00414
F15 0.00146 0.00004 -0.00410
F16 -0.00031 0.00660 -0.00903
F17 -0.00323 0.01787 0.01230
F18 0.00128 0.00023 -0.00272
F19 0.00424 -0.01376 0.00280
F20 -0.00143 -0.00332 -0.00532
F21 0.00098 0.00287 0.00044
F22 -0.00022 -0.00199 0.00027
F23 0.00022 0.00059 0.00159
F24 -0.00026 0.00215 -0.00129
F25 -0.00399 0.02189 -0.01772
F26 -0.00185 0.00112 -0.00152
F27 0.00038 -0.00917 0.00342
F28 -0.00127 0.00140 -0.00047
F29 0.00108 -0.00164 0.00118
F30 0.00286 -0.00576 -0.00127
Si1 -0.00460 0.00225 -0.00439
Si2 0.00393 -0.00998 0.00202
Si3 -0.00426 0.00604 -0.00360
Se1 0.00257 0.00648 0.00488
Se2 -0.01685 0.04783 -0.01044
Se3 -0.01578 0.00061 0.00755
Y1 0.00049 -0.00536 0.00428
Y2 0.01532 0.02526 -0.01704

F1 moved by -0.00250 -0.01479 -0.00002
F1 -0.01113 0.10598 -0.00778
F2 0.00074 -0.00225 0.00067
F3 0.00523 -0.01150 -0.01394
F4 -0.00213 0.00210 0.00017
F5 0.00014 -0.00231 0.00607
F6 0.00011 0.00126 -0.00273
F7 0.01060 -0.00352 -0.00111
F8 -0.00067 0.00031 -0.00036
F9 0.01538 -0.00338 0.00201
F10 0.00182 0.00483 0.00664
F11 0.00137 -0.00372 -0.00046
F12 0.00186 0.00173 -0.00092
F13 -0.00033 0.00130 0.00061
F14 0.00565 -0.00393 -0.00475
F15 0.00100 0.00045 -0.00454
F16 -0.00043 0.00569 -0.00838
F17 0.00587 -0.01565 -0.01014
F18 0.00069 -0.00009 -0.00150
F19 -0.00664 0.00736 0.00502
F20 -0.00152 -0.00537 -0.00750
F21 -0.00039 -0.00239 -0.00162
F22 0.00009 0.00023 0.00031
F23 -0.00020 -0.00070 0.00020
F24 0.00068 -0.00306 0.00085
F25 0.00380 -0.02548 0.01793
F26 -0.00056 -0.00154 -0.00245
F27 0.00093 0.00971 -0.00262
F28 -0.00208 -0.00447 0.00689
F29 0.00050 -0.00106 -0.00051
F30 0.00287 -0.00572 -0.00114
Si1 0.00097 -0.00240 0.00293
Si2 -0.00250 0.01361 0.00506
Si3 -0.00389 0.00534 -0.00241
Se1 -0.01206 -0.00283 -0.00743
Se2 0.01609 -0.04531 0.00253
Se3 -0.01519 0.00408 0.00955
Y1 0.00017 0.00476 -0.00093
Y2 -0.01679 -0.02206 0.01577

F1 moved by 0.00087 0.00359 0.01454
F1 0.01684 -0.01827 -0.08125
F2 -0.00109 0.00146 -0.00229
F3 -0.00478 0.00923 0.01328
F4 0.00287 -0.00132 0.00196
F5 -0.00049 -0.00210 0.00895
F6 0.00596 -0.00035 0.01193
F7 0.01057 -0.00420 -0.00142
F8 -0.00176 0.00063 0.00255
F9 0.01646 -0.00340 0.00324
F10 -0.00137 0.00169 0.00283
F11 -0.00098 -0.00105 -0.00710
F12 0.00185 0.00171 0.00075
F13 0.00042 0.00305 0.00411
F14 -0.00619 0.01166 0.00161
F15 0.00195 0.00009 -0.00206
F16 -0.00100 0.00498 -0.00620
F17 -0.00009 0.02097 0.00805
F18 0.00346 -0.00414 0.00056
F19 -0.01980 0.00464 0.02234
F20 -0.00164 -0.00240 -0.00328
F21 -0.00020 0.00171 -0.00150
F22 0.00007 -0.00288 0.00187
F23 0.00043 0.00185 0.00195
F24 -0.00225 -0.00287 -0.00386
F25 0.00681 -0.01639 -0.00420
F26 -0.00161 0.00086 -0.00194
F27 0.00083 -0.00062 -0.00766
F28 -0.00210 -0.00292 0.00590
F29 0.00071 -0.00211 0.00507
F30 0.00282 -0.00564 0.00019
Si1 -0.00661 0.00037 -0.01040
Si2 0.00269 -0.00767 0.01283
Si3 -0.00421 0.00541 -0.01080
Se1 -0.00040 0.00121 0.00785
Se2 0.00111 -0.00217 0.01521
Se3 -0.01597 0.00133 -0.00187
Y1 -0.00139 0.00050 -0.00027
Y2 -0.00187 0.00711 0.01308

F1 moved by -0.00087 -0.00359 -0.01454
F1 -0.01842 0.02121 0.08238
F2 -0.00008 -0.00109 0.00319
F3 0.00576 -0.00942 -0.01081
F4 -0.00257 0.00112 0.00036
F5 0.00076 -0.00228 0.00392
F6 -0.00440 -0.00039 -0.01133
F7 0.00355 -0.00151 -0.00134
F8 0.00283 -0.00188 -0.00453
F9 0.01476 -0.00316 0.00108
F10 0.00051 0.00138 0.00302
F11 0.00045 0.00008 0.00654
F12 0.00176 0.00144 -0.00226
F13 -0.00101 -0.00010 -0.00310
F14 0.00647 -0.01007 -0.00226
F15 0.00051 0.00041 -0.00656
F16 0.00025 0.00729 -0.01119
F17 0.00264 -0.01873 -0.00550
F18 -0.00142 0.00417 -0.00472
F19 0.01859 -0.01141 -0.01571
F20 -0.00132 -0.00627 -0.00950
F21 0.00081 -0.00125 0.00028
F22 -0.00020 0.00107 -0.00129
F23 -0.00040 -0.00190 -0.00016
F24 0.00263 0.00187 0.00336
F25 -0.00719 0.01370 0.00352
F26 -0.00080 -0.00127 -0.00204
F27 0.00045 0.00112 0.00843
F28 -0.00125 -0.00018 0.00055
F29 0.00088 -0.00060 -0.00435
F30 0.00291 -0.00584 -0.00259
Si1 0.00284 -0.00054 0.00884
Si2 -0.00129 0.01129 -0.00556
Si3 -0.00393 0.00595 0.00473
Se1 -0.00946 0.00257 -0.01063
Se2 -0.00280 0.00520 -0.02313
Se3 -0.01501 0.00337 0.01886
Y1 0.00203 -0.00108 0.00373
Y2 0.00020 -0.00426 -0.01423

F2 moved by 0.01500 0.00000 -0.00001
F1 0.00114 -0.00090 -0.00008
F2 -0.31946 0.02697 -0.05906
F3 -0.00035 0.00014 0.00155
F4 -0.00127 0.00084 0.00196
F5 0.00154 -0.00203 0.00608
F6 0.00279 -0.00057 0.00085
F7 0.00435 -0.00211 -0.00114
F8 -0.00088 -0.00058 -0.00053
F9 0.01577 -0.00344 0.00197
F10 -0.00195 0.00065 0.00125
F11 0.03930 -0.01330 -0.02795
F12 0.00191 0.00149 -0.00074
F13 -0.00220 0.00018 -0.00477
F14 0.01841 -0.03108 0.01021
F15 0.00144 0.00022 -0.00447
F16 -0.00030 0.00628 -0.00939
F17 0.00101 0.00076 0.00179
F18 0.00626 -0.00342 -0.00059
F19 -0.00080 -0.00383 0.00486
F20 -0.00136 -0.00474 -0.00701
F21 0.01752 0.00054 0.00281
F22 -0.00149 -0.00240 -0.00002
F23 0.00005 0.00586 -0.00289
F24 0.03235 0.03212 0.00474
F25 0.01367 -0.02276 -0.00174
F26 0.00982 0.00379 0.03824
F27 -0.00061 0.00001 0.00024
F28 -0.00220 -0.00147 0.00257
F29 0.00099 -0.00090 -0.00022
F30 0.00297 -0.00572 -0.00114
Si1 -0.00129 -0.00361 -0.00083
Si2 0.18383 -0.00925 0.03263
Si3 -0.00545 0.00605 -0.00323
Se1 0.00184 0.00720 0.00453
Se2 0.00189 0.00673 -0.00822
Se3 -0.01527 0.00396 0.01096
Y1 0.00446 0.00284 0.01118
Y2 -0.00839 0.00548 -0.00442

F2 moved by -0.01500 0.00000 0.00001
F1 -0.00222 0.00234 0.00037
F2 0.29501 -0.02538 0.05420
F3 0.00137 -0.00050 0.00069
F4 0.00150 -0.00103 0.00035
F5 -0.00128 -0.00235 0.00677
F6 -0.00134 -0.00017 -0.00067
F7 0.00976 -0.00356 -0.00157
F8 0.00196 -0.00068 -0.00146
F9 0.01544 -0.00311 0.00233
F10 0.00104 0.00241 0.00456
F11 -0.03869 0.01197 0.02649
F12 0.00170 0.00165 -0.00078
F13 0.00163 0.00278 0.00583
F14 -0.01784 0.03195 -0.01072
F15 0.00101 0.00028 -0.00417
F16 -0.00044 0.00600 -0.00801
F17 0.00148 0.00227 0.00097
F18 -0.00427 0.00349 -0.00359
F19 -0.00138 -0.00266 0.00286
F20 -0.00160 -0.00394 -0.00580
F21 -0.01718 -0.00010 -0.00394
F22 0.00137 0.00063 0.00060
F23 0.00002 -0.00595 0.00468
F24 -0.03129 -0.03219 -0.00509
F25 -0.01414 0.02047 0.00137
F26 -0.01246 -0.00417 -0.04185
F27 0.00178 0.00052 0.00047
F28 -0.00117 -0.00162 0.00386
F29 0.00060 -0.00180 0.00090
F30 0.00276 -0.00577 -0.00127
Si1 -0.00238 0.00342 -0.00068
Si2 -0.16009 0.01101 -0.02012
Si3 -0.00269 0.00532 -0.00278
Se1 -0.01133 -0.00364 -0.00713
Se2 -0.00409 -0.00300 0.00112
Se3 -0.01571 0.00072 0.00609
Y1 -0.00429 -0.00322 -0.00736
Y2 0.00748 -0.00240 0.00245

F2 moved by 0.00250 0.01479 0.00002
F1 -0.00210 0.00319 0.00085
F2 -0.02599 -0.09146 -0.01651
F3 0.00030 0.00062 0.00032
F4 -0.00013 0.00203 0.00133
F5 0.00033 -0.00258 0.00658
F6 0.00080 0.00104 0.00005
F7 0.00505 -0.00053 0.00179
F8 0.00039 0.00051 -0.00111
F9 0.01563 -0.00323 0.00220
F10 -0.00036 0.00220 0.00352
F11 -0.00432 -0.00796 0.00155
F12 0.00175 0.00147 -0.00075
F13 -0.00006 0.00175 0.00137
F14 -0.02901 0.03115 -0.01213
F15 0.00119 0.00022 -0.00431
F16 -0.00036 0.00605 -0.00849
F17 0.00121 0.00168 0.00112
F18 0.00148 0.00039 -0.00124
F19 -0.00148 -0.00222 0.00256
F20 -0.00150 -0.00430 -0.00631
F21 0.00207 -0.00325 -0.00108
F22 0.00008 0.00072 0.00080
F23 0.00157 0.00298 -0.00381
F24 0.03887 0.02600 0.00381
F25 -0.01433 0.01330 0.00258
F26 0.00480 -0.01235 0.01015
F27 0.00100 0.00240 -0.00012
F28 -0.00198 -0.00173 0.00358
F29 0.00099 -0.00046 -0.00034
F30 0.00290 -0.00584 -0.00105
Si1 -0.00259 -0.00657 0.00050
Si2 0.02546 0.04496 0.00955
Si3 -0.00415 0.00618 -0.00336
Se1 -0.00185 -0.00132 -0.00374
Se2 0.00097 -0.00393 0.00010
Se3 -0.01556 0.00185 0.00781
Y1 -0.00072 0.01136 0.00532
Y2 -0.00028 -0.01433 -0.00308

F2 moved by -0.00250 -0.01479 -0.00002
F1 0.00099 -0.00174 -0.00054
F2 0.02500 0.09186 0.01770
F3 0.00072 -0.00092 0.00188
F4 0.00036 -0.00223 0.00100
F5 -0.00006 -0.00179 0.00627
F6 0.00065 -0.00179 0.00014
F7 0.00914 -0.00521 -0.00464
F8 0.00070 -0.00177 -0.00087
F9 0.01558 -0.00333 0.00210
F10 -0.00053 0.00087 0.00230
F11 0.00345 0.00711 -0.00186
F12 0.00185 0.00168 -0.00077
F13 -0.00054 0.00118 -0.00040
F14 0.03021 -0.03022 0.01173
F15 0.00127 0.00028 -0.00434
F16 -0.00038 0.00623 -0.00893
F17 0.00127 0.00134 0.00164
F18 0.00054 -0.00035 -0.00291
F19 -0.00071 -0.00426 0.00514
F20 -0.00145 -0.00439 -0.00652
F21 -0.00154 0.00370 -0.00012
F22 -0.00021 -0.00253 -0.00021
F23 -0.00157 -0.00311 0.00573
F24 -0.03728 -0.02632 -0.00417
F25 0.01347 -0.01566 -0.00292
F26 -0.00749 0.01172 -0.01456
F27 0.00020 -0.00186 0.00080
F28 -0.00138 -0.00134 0.00285
F29 0.00059 -0.00225 0.00103
F30 0.00283 -0.00565 -0.00137
Si1 -0.00106 0.00642 -0.00206
Si2 -0.02493 -0.04154 -0.00271
Si3 -0.00399 0.00517 -0.00261
Se1 -0.00784 0.00479 0.00114
Se2 -0.00305 0.00758 -0.00717
Se3 -0.01541 0.00288 0.00929
Y1 0.00131 -0.01199 -0.00212
Y2 -0.00065 0.01744 0.00107

F2 moved by 0.00087 0.00359 0.01454
F1 0.00105 0.00078 -0.00240
F2 -0.06757 -0.02909 -0.15093
F3 0.00119 -0.00357 0.00139
F4 0.00050 -0.00009 -0.00171
F5 0.00020 -0.00302 0.00891
F6 -0.00020 -0.00039 -0.00110
F7 0.00373 0.00189 0.00389
F8 0.00090 -0.00061 -0.00176
F9 0.01584 -0.00305 0.00293
F10 0.00041 0.00352 0.00561
F11 -0.03316 0.00619 0.01202
F12 0.00174 0.00123 0.00052
F13 0.00109 0.00414 0.00655
F14 0.00095 -0.00161 -0.00995
F15 0.00154 0.00009 -0.00260
F16 -0.00073 0.00535 -0.00652
F17 0.00123 0.00094 0.00071
F18 -0.00163 0.00500 -0.00445
F19 -0.00094 -0.00340 0.00367
F20 -0.00172 -0.00290 -0.00396
F21 -0.00019 -0.00158 -0.00637
F22 0.00032 0.00257 0.00042
F23 -0.00147 -0.00602 0.00261
F24 0.00841 0.00421 -0.00870
F25 -0.00437 0.00496 -0.00717
F26 0.04225 0.00240 0.05506
F27 0.00050 0.00207 -0.00220
F28 -0.00211 -0.00210 0.00497
F29 0.00046 -0.00177 0.00172
F30 0.00292 -0.00557 0.00043
Si1 -0.00156 0.00078 0.00206
Si2 0.05850 0.01052 0.07433
Si3 -0.00442 0.00668 -0.01064
Se1 -0.00202 -0.00696 -0.00787
Se2 -0.00455 0.00854 0.00123
Se3 -0.01573 -0.00081 -0.00015
Y1 -0.00082 0.00345 0.03215
Y2 -0.00049 -0.00276 0.00729

F2 moved by -0.00087 -0.00359 -0.01454
F1 -0.00218 0.00068 0.00274
F2 0.06524 0.02916 0.14893
F3 -0.00017 0.00332 0.00082
F4 -0.00025 -0.00010 0.00400
F5 0.00008 -0.00138 0.00395
F6 0.00162 -0.00035 0.00125
F7 0.01049 -0.00779 -0.00690
F8 0.00020 -0.00064 -0.00025
F9 0.01536 -0.00350 0.00138
F10 -0.00129 -0.00047 0.00021
F11 0.03303 -0.00713 -0.01246
F12 0.00187 0.00191 -0.00203
F13 -0.00166 -0.00117 -0.00549
F14 -0.00084 0.00345 0.00907
F15 0.00091 0.00041 -0.00603
F16 -0.00001 0.00693 -0.01089
F17 0.00125 0.00210 0.00206
F18 0.00355 -0.00481 0.00020
F19 -0.00126 -0.00308 0.00405
F20 -0.00124 -0.00578 -0.00885
F21 0.00070 0.00200 0.00509
F22 -0.00043 -0.00431 0.00015
F23 0.00148 0.00585 -0.00080
F24 -0.00829 -0.00546 0.00809
F25 0.00398 -0.00771 0.00664
F26 -0.04291 -0.00278 -0.05692
F27 0.00069 -0.00157 0.00294
F28 -0.00124 -0.00099 0.00147
F29 0.00112 -0.00093 -0.00106
F30 0.00282 -0.00592 -0.00283
Si1 -0.00211 -0.00097 -0.00350
Si2 -0.05607 -0.00709 -0.06782
Si3 -0.00373 0.00471 0.00460
Se1 -0.00771 0.01052 0.00518
Se2 0.00247 -0.00499 -0.00840
Se3 -0.01524 0.00547 0.01720
Y1 0.00021 -0.00341 -0.02661
Y2 -0.00038 0.00583 -0.00919

F3 moved by 0.01500 0.00000 -0.00001
F1 0.00968 -0.00585 -0.00433
F2 -0.00145 0.00011 0.00123
F3 -0.12840 0.10489 0.08027
F4 -0.00029 -0.00050 -0.00058
F5 0.00039 -0.00216 0.00603
F6 0.00047 -0.00052 -0.00075
F7 0.00709 -0.00350 -0.00108
F8 0.00056 -0.00078 -0.00181
F9 0.01556 -0.00342 0.00193
F10 0.00003 0.00246 0.00380
F11 0.00111 -0.00340 0.00239
F12 0.00211 0.00181 -0.00112
F13 -0.00048 0.00105 -0.00027
F14 0.00050 -0.00087 -0.00001
F15 0.00150 0.00030 -0.00427
F16 -0.00046 0.00579 -0.00868
F17 0.03790 -0.01466 -0.01710
F18 0.00113 0.00051 -0.00275
F19 -0.00022 -0.01690 0.00796
F20 -0.00107 -0.00439 -0.00589
F21 0.00105 0.00011 -0.00014
F22 -0.00011 -0.00063 -0.00030
F23 -0.00002 -0.00041 0.00056
F24 0.00122 0.00035 0.00206
F25 0.00059 0.00071 -0.00329
F26 -0.00131 -0.00041 -0.00176
F27 -0.00044 0.00134 0.00384
F28 -0.00133 -0.00366 0.00486
F29 0.00086 -0.00129 -0.00054
F30 0.00299 -0.00578 -0.00142
Si1 -0.00176 0.00028 0.00230
Si2 0.00023 0.00441 -0.00099
Si3 -0.00507 0.00536 -0.00197
Se1 -0.00685 0.00644 -0.00627
Se2 0.08288 -0.06945 -0.06821
Se3 -0.01508 0.00412 0.01084
Y1 0.00087 -0.00156 0.00317
Y2 -0.00435 0.00011 0.00227

F3 moved by -0.01500 0.00000 0.00001
F1 -0.01042 0.00711 0.00457
F2 0.00027 0.00025 -0.00030
F3 0.13274 -0.10994 -0.08189
F4 0.00051 0.00031 0.00285
F5 -0.00011 -0.00223 0.00681
F6 0.00097 -0.00023 0.00091
F7 0.00705 -0.00220 -0.00168
F8 0.00053 -0.00048 -0.00020
F9 0.01566 -0.00314 0.00237
F10 -0.00091 0.00064 0.00203
F11 -0.00164 0.00235 -0.00283
F12 0.00150 0.00134 -0.00041
F13 -0.00012 0.00189 0.00125
F14 -0.00004 0.00221 -0.00068
F15 0.00096 0.00019 -0.00438
F16 -0.00028 0.00650 -0.00874
F17 -0.03762 0.01848 0.02070
F18 0.00088 -0.00042 -0.00146
F19 -0.00185 0.01056 -0.00017
F20 -0.00189 -0.00431 -0.00696
F21 -0.00042 0.00033 -0.00106
F22 -0.00003 -0.00115 0.00087
F23 0.00004 0.00033 0.00122
F24 -0.00081 -0.00131 -0.00245
F25 -0.00088 -0.00335 0.00272
F26 -0.00111 -0.00002 -0.00221
F27 0.00166 -0.00071 -0.00306
F28 -0.00204 0.00054 0.00159
F29 0.00072 -0.00141 0.00120
F30 0.00274 -0.00571 -0.00100
Si1 -0.00188 -0.00045 -0.00375
Si2 0.00119 -0.00064 0.00804
Si3 -0.00310 0.00600 -0.00399
Se1 -0.00279 -0.00289 0.00356
Se2 -0.08664 0.07702 0.06417
Se3 -0.01590 0.00058 0.00626
Y1 -0.00020 0.00097 0.00027
Y2 0.00329 0.00298 -0.00421

F3 moved by 0.00250 0.01479 0.00002
F1 -0.01882 0.01435 0.00648
F2 -0.00040 0.00088 -0.00307
F3 0.08734 -0.16178 -0.10064
F4 0.00063 0.00054 0.00351
F5 -0.00013 -0.00220 0.00706
F6 0.00134 -0.00004 0.00151
F7 0.00525 0.00002 -0.00171
F8 0.00032 -0.00035 0.00029
F9 0.01636 -0.00291 0.00288
F10 -0.00004 0.00250 0.00244
F11 -0.00221 0.00300 -0.00346
F12 0.00157 0.00134 -0.00037
F13 0.00035 0.00296 0.00254
F14 -0.00040 0.00365 -0.00065
F15 0.00112 0.00011 -0.00429
F16 -0.00021 0.00704 -0.00877
F17 0.00186 -0.01320 -0.00817
F18 0.00072 -0.00081 -0.00032
F19 -0.01631 0.02410 0.00663
F20 -0.00041 -0.00096 -0.00129
F21 -0.00051 0.00012 -0.00129
F22 0.00004 -0.00123 0.00144
F23 0.00008 0.00050 0.00138
F24 -0.00079 -0.00253 -0.00162
F25 -0.00618 -0.00680 0.00975
F26 -0.00141 -0.00014 -0.00249
F27 0.00164 0.00363 -0.00088
F28 -0.00218 0.00212 0.00055
F29 0.00060 -0.00156 0.00209
F30 0.00268 -0.00551 -0.00095
Si1 -0.00200 -0.00088 -0.00573
Si2 0.00352 -0.00047 0.01013
Si3 -0.00342 0.00583 -0.00431
Se1 -0.00149 -0.00988 0.00539
Se2 -0.05562 0.13571 0.09052
Se3 -0.01666 -0.00305 0.00262
Y1 -0.00135 0.00305 -0.00114
Y2 0.00517 0.00285 -0.00611

F3 moved by -0.00250 -0.01479 -0.00002
F1 0.01783 -0.01289 -0.00617
F2 -0.00074 -0.00054 0.00407
F3 -0.08099 0.15695 0.09821
F4 -0.00040 -0.00074 -0.00124
F5 0.00040 -0.00218 0.00579
F6 0.00010 -0.00071 -0.00135
F7 0.00895 -0.00583 -0.00104
F8 0.00077 -0.00092 -0.00230
F9 0.01484 -0.00365 0.00142
F10 -0.00086 0.00054 0.00334
F11 0.00173 -0.00403 0.00301
F12 0.00204 0.00180 -0.00114
F13 -0.00095 -0.00002 -0.00156
F14 0.00086 -0.00230 -0.00005
F15 0.00134 0.00038 -0.00435
F16 -0.00053 0.00524 -0.00865
F17 0.00079 0.01610 0.01066
F18 0.00127 0.00090 -0.00387
F19 0.01330 -0.02934 0.00120
F20 -0.00257 -0.00774 -0.01159
F21 0.00112 0.00033 0.00009
F22 -0.00016 -0.00054 -0.00087
F23 -0.00005 -0.00059 0.00040
F24 0.00119 0.00160 0.00114
F25 0.00574 0.00410 -0.01015
F26 -0.00099 -0.00027 -0.00148
F27 -0.00047 -0.00311 0.00169
F28 -0.00117 -0.00528 0.00591
F29 0.00099 -0.00114 -0.00143
F30 0.00306 -0.00598 -0.00147
Si1 -0.00166 0.00071 0.00427
Si2 -0.00218 0.00418 -0.00306
Si3 -0.00472 0.00555 -0.00170
Se1 -0.00816 0.01366 -0.00808
Se2 0.04874 -0.12865 -0.09293
Se3 -0.01430 0.00778 0.01451
Y1 0.00202 -0.00361 0.00452
Y2 -0.00613 0.00025 0.00422

F3 moved by 0.00087 0.00359 0.01454
F1 -0.03334 0.02371 0.01065
F2 -0.00014 -0.00049 0.00006
F3 0.10052 -0.15186 -0.15621
F4 0.00088 0.00083 0.00526
F5 -0.00041 -0.00233 0.00817
F6 0.00178 -0.00001 0.00256
F7 0.00547 -0.00082 -0.00239
F8 0.00018 -0.00023 0.00137
F9 0.01692 -0.00277 0.00340
F10 -0.00158 0.00000 -0.00001
F11 -0.00051 0.00013 -0.00364
F12 0.00140 0.00113 0.00026
F13 0.00078 0.00389 0.00437
F14 -0.00058 0.00388 -0.00016
F15 0.00139 -0.00011 -0.00361
F16 -0.00031 0.00717 -0.00836
F17 -0.00259 -0.00738 -0.01267
F18 0.00110 -0.00115 0.00038
F19 0.00216 -0.01017 -0.01783
F20 0.00047 0.00163 0.00187
F21 -0.00013 0.00023 -0.00080
F22 -0.00005 -0.00136 0.00234
F23 -0.00001 0.00052 0.00215
F24 0.00024 -0.00253 0.00004
F25 -0.00403 -0.00763 0.00784
F26 -0.00144 -0.00002 -0.00121
F27 0.00312 0.00436 -0.00434
F28 -0.00230 0.00317 -0.00121
F29 0.00039 -0.00174 0.00369
F30 0.00266 -0.00565 -0.00054
Si1 -0.00178 -0.00088 -0.00999
Si2 0.00128 0.00038 0.00807
Si3 -0.00329 0.00659 -0.00719
Se1 -0.00022 -0.00865 0.01419
Se2 -0.07653 0.14660 0.16904
Se3 -0.01713 -0.00546 -0.00134
Y1 -0.00077 0.00242 -0.00448
Y2 0.00644 0.00459 -0.00971

F3 moved by -0.00087 -0.00359 -0.01454
F1 0.03163 -0.02176 -0.01006
F2 -0.00102 0.00085 0.00084
F3 -0.09274 0.14342 0.15384
F4 -0.00063 -0.00103 -0.00295
F5 0.00069 -0.00205 0.00467
F6 -0.00034 -0.00074 -0.00239
F7 0.00866 -0.00489 -0.00035
F8 0.00092 -0.00104 -0.00338
F9 0.01427 -0.00380 0.00089
F10 0.00068 0.00305 0.00584
F11 -0.00006 -0.00103 0.00312
F12 0.00222 0.00202 -0.00178
F13 -0.00138 -0.00098 -0.00342
F14 0.00103 -0.00246 -0.00056
F15 0.00106 0.00061 -0.00503
F16 -0.00043 0.00509 -0.00903
F17 0.00528 0.01009 0.01513
F18 0.00091 0.00122 -0.00459
F19 -0.00414 0.00339 0.02518
F20 -0.00354 -0.01045 -0.01490
F21 0.00072 0.00023 -0.00042
F22 -0.00009 -0.00043 -0.00177
F23 0.00004 -0.00059 -0.00038
F24 0.00017 0.00156 -0.00049
F25 0.00368 0.00485 -0.00832
F26 -0.00097 -0.00040 -0.00280
F27 -0.00197 -0.00388 0.00506
F28 -0.00105 -0.00630 0.00767
F29 0.00120 -0.00096 -0.00304
F30 0.00308 -0.00584 -0.00187
Si1 -0.00189 0.00070 0.00853
Si2 0.00017 0.00323 -0.00078
Si3 -0.00487 0.00477 0.00121
Se1 -0.00934 0.01224 -0.01688
Se2 0.06782 -0.13461 -0.17098
Se3 -0.01382 0.01027 0.01850
Y1 0.00142 -0.00298 0.00798
Y2 -0.00732 -0.00135 0.00774

F4 moved by 0.01500 0.00000 -0.00001
F1 0.00569 0.00194 0.00218
F2 -0.00197 0.00015 0.00095
F3 0.00011 0.00043 0.00176
F4 -0.14814 0.00497 0.03148
F5 0.00059 -0.00262 0.00583
F6 0.05418 -0.00620 -0.02489
F7 0.00680 -0.00245 -0.00163
F8 0.01390 0.00247 0.04251
F9 0.01576 -0.00325 0.00194
F10 -0.00059 0.00147 0.00182
F11 -0.00004 -0.00053 -0.00101
F12 0.00216 0.00187 -0.00083
F13 0.00005 0.00160 -0.00032
F14 0.00772 0.01165 -0.00103
F15 0.00139 0.00022 -0.00469
F16 -0.00010 0.00655 -0.00942
F17 0.00167 0.00179 0.00168
F18 0.00414 -0.00255 0.00034
F19 -0.00111 -0.00347 0.00419
F20 -0.00136 -0.00469 -0.00703
F21 0.00294 0.00010 0.00059
F22 -0.00184 0.01465 -0.01697
F23 -0.00590 -0.00961 -0.00571
F24 0.00025 -0.00766 -0.00112
F25 0.00818 -0.00342 0.00002
F26 -0.00224 0.00029 -0.00025
F27 0.00505 0.00241 -0.01219
F28 -0.00185 -0.00067 0.00199
F29 -0.00131 -0.00122 -0.00255
F30 0.00294 -0.00579 -0.00147
Si1 0.04855 -0.00420 -0.01264
Si2 0.00058 0.00069 0.00153
Si3 -0.00525 0.00587 -0.00144
Se1 -0.00555 -0.00173 0.00280
Se2 0.00099 0.00084 -0.00516
Se3 -0.01587 0.00208 0.01169
Y1 -0.00255 0.00011 -0.00108
Y2 0.01203 -0.00208 -0.00187

F4 moved by -0.01500 0.00000 0.00001
F1 -0.00685 -0.00048 -0.00208
F2 0.00080 0.00019 0.00000
F3 0.00090 -0.00075 0.00046
F4 0.14585 -0.00482 -0.03094
F5 -0.00030 -0.00177 0.00701
F6 -0.05416 0.00586 0.02625
F7 0.00735 -0.00325 -0.00114
F8 -0.01303 -0.00367 -0.04385
F9 0.01545 -0.00330 0.00236
F10 -0.00032 0.00159 0.00397
F11 -0.00050 -0.00044 0.00049
F12 0.00145 0.00127 -0.00069
F13 -0.00063 0.00135 0.00129
F14 -0.00707 -0.00989 0.00030
F15 0.00107 0.00027 -0.00396
F16 -0.00064 0.00575 -0.00801
F17 0.00081 0.00123 0.00108
F18 -0.00210 0.00253 -0.00443
F19 -0.00107 -0.00301 0.00351
F20 -0.00159 -0.00402 -0.00581
F21 -0.00229 0.00034 -0.00176
F22 0.00205 -0.01620 0.01732
F23 0.00607 0.00905 0.00720
F24 0.00010 0.00657 0.00066
F25 -0.00846 0.00040 -0.00050
F26 -0.00020 -0.00070 -0.00367
F27 -0.00381 -0.00182 0.01261
F28 -0.00152 -0.00239 0.00440
F29 0.00294 -0.00148 0.00318
F30 0.00279 -0.00570 -0.00095
Si1 -0.05217 0.00419 0.01226
Si2 0.00085 0.00298 0.00555
Si3 -0.00290 0.00552 -0.00455
Se1 -0.00406 0.00519 -0.00531
Se2 -0.00315 0.00282 -0.00191
Se3 -0.01512 0.00261 0.00548
Y1 0.00307 -0.00055 0.00433
Y2 -0.00968 0.00455 -0.00019

F4 moved by 0.00250 0.01479 0.00002
F1 -0.00002 -0.00119 -0.00015
F2 0.00011 0.00215 0.00001
F3 0.00004 0.00064 0.00202
F4 -0.01938 -0.09305 -0.02063
F5 -0.00063 -0.00175 0.00739
F6 -0.00300 -0.00849 0.00021
F7 0.00742 -0.00308 -0.00147
F8 0.00611 -0.01296 0.01032
F9 0.01570 -0.00336 0.00217
F10 -0.00049 0.00148 0.00292
F11 -0.00006 0.00093 -0.00083
F12 0.00192 0.00173 -0.00034
F13 0.00028 0.00327 0.00018
F14 0.00865 0.00835 -0.00192
F15 0.00137 0.00036 -0.00388
F16 -0.00026 0.00624 -0.00881
F17 0.00207 0.00169 0.00208
F18 0.00072 0.00051 -0.00263
F19 -0.00079 -0.00410 0.00518
F20 -0.00139 -0.00457 -0.00647
F21 -0.00006 0.00248 -0.00117
F22 0.01315 0.02065 -0.03598
F23 -0.00657 0.03693 0.03071
F24 -0.00322 0.00983 0.00171
F25 0.00381 0.00136 -0.00019
F26 -0.00094 0.00203 -0.00222
F27 0.00076 -0.00241 -0.00024
F28 -0.00162 -0.00160 0.00333
F29 -0.00004 -0.00449 0.00166
F30 0.00267 -0.00522 -0.00097
Si1 0.00294 0.04444 0.00855
Si2 -0.00069 -0.01032 0.00618
Si3 -0.00398 0.00452 -0.00493
Se1 -0.00542 0.00261 -0.00081
Se2 -0.00135 0.00413 -0.00519
Se3 -0.01595 0.00298 0.01000
Y1 -0.00114 -0.01586 0.00251
Y2 -0.00071 0.01313 0.00169

F4 moved by -0.00250 -0.01479 -0.00002
F1 -0.00109 0.00264 0.00051
F2 -0.00127 -0.00180 0.00093
F3 0.00098 -0.00097 0.00020
F4 0.01999 0.09291 0.02275
F5 0.00089 -0.00264 0.00547
F6 0.00479 0.00768 -0.00020
F7 0.00674 -0.00263 -0.00130
F8 -0.00532 0.01152 -0.01276
F9 0.01550 -0.00319 0.00213
F10 -0.00041 0.00157 0.00289
F11 -0.00048 -0.00192 0.00030
F12 0.00168 0.00140 -0.00119
F13 -0.00087 -0.00032 0.00083
F14 -0.00789 -0.00679 0.00121
F15 0.00109 0.00013 -0.00477
F16 -0.00048 0.00604 -0.00861
F17 0.00038 0.00132 0.00067
F18 0.00126 -0.00039 -0.00154
F19 -0.00140 -0.00236 0.00251
F20 -0.00156 -0.00412 -0.00635
F21 0.00069 -0.00204 -0.00002
F22 -0.01353 -0.02272 0.03750
F23 0.00637 -0.03605 -0.02791
F24 0.00379 -0.01107 -0.00224
F25 -0.00437 -0.00413 -0.00024
F26 -0.00148 -0.00245 -0.00173
F27 0.00041 0.00294 0.00099
F28 -0.00175 -0.00147 0.00308
F29 0.00164 0.00178 -0.00103
F30 0.00306 -0.00627 -0.00145
Si1 -0.00655 -0.04491 -0.01088
Si2 0.00209 0.01408 0.00093
Si3 -0.00416 0.00688 -0.00107
Se1 -0.00420 0.00093 -0.00176
Se2 -0.00072 -0.00050 -0.00190
Se3 -0.01502 0.00168 0.00710
Y1 0.00181 0.01524 0.00083
Y2 -0.00054 -0.01005 -0.00390

F4 moved by 0.00087 0.00359 0.01454
F1 0.00445 0.00044 0.00062
F2 0.00034 0.00069 -0.00254
F3 -0.00125 0.00263 0.00487
F4 0.02525 -0.05008 -0.32653
F5 -0.00059 -0.00140 0.00755
F6 -0.02584 -0.00035 0.00233
F7 0.00714 -0.00357 -0.00055
F8 0.04265 -0.00031 0.05423
F9 0.01614 -0.00363 0.00311
F10 -0.00010 0.00204 0.00598
F11 -0.00020 -0.00039 -0.00212
F12 0.00243 0.00257 0.00077
F13 -0.00062 0.00176 0.00238
F14 -0.00036 -0.00067 -0.00433
F15 0.00167 0.00049 -0.00241
F16 -0.00124 0.00447 -0.00575
F17 0.00413 0.00292 0.00353
F18 0.00045 0.00005 -0.00636
F19 -0.00067 -0.00483 0.00671
F20 -0.00170 -0.00296 -0.00366
F21 -0.00246 0.00095 -0.00386
F22 -0.01320 -0.02834 0.02029
F23 -0.00615 0.03814 0.01993
F24 -0.00232 0.00870 -0.00182
F25 0.00197 0.00318 -0.00573
F26 0.00060 -0.00012 -0.00647
F27 -0.01203 -0.00442 0.02093
F28 -0.00152 -0.00437 0.00752
F29 -0.00211 -0.00228 0.00659
F30 0.00297 -0.00543 -0.00005
Si1 -0.02892 0.03131 0.18298
Si2 0.00037 -0.00276 0.01433
Si3 -0.00474 0.00333 -0.00880
Se1 -0.00317 0.01109 -0.01290
Se2 -0.00429 -0.00156 -0.01105
Se3 -0.01480 0.00420 -0.00245
Y1 0.00415 -0.00526 0.01440
Y2 0.01362 0.00378 0.02834

F4 moved by -0.00087 -0.00359 -0.01454
F1 -0.00571 0.00105 -0.00025
F2 -0.00149 -0.00035 0.00349
F3 0.00231 -0.00300 -0.00271
F4 -0.02024 0.04685 0.30785
F5 0.00086 -0.00299 0.00528
F6 0.02714 -0.00043 -0.00229
F7 0.00701 -0.00213 -0.00221
F8 -0.03993 -0.00100 -0.05431
F9 0.01506 -0.00293 0.00119
F10 -0.00080 0.00103 -0.00019
F11 -0.00035 -0.00057 0.00167
F12 0.00118 0.00058 -0.00230
F13 0.00002 0.00117 -0.00141
F14 0.00071 0.00189 0.00367
F15 0.00079 0.00001 -0.00624
F16 0.00050 0.00782 -0.01167
F17 -0.00176 0.00006 -0.00082
F18 0.00153 0.00006 0.00214
F19 -0.00152 -0.00160 0.00096
F20 -0.00125 -0.00574 -0.00917
F21 0.00306 -0.00052 0.00266
F22 0.01290 0.02612 -0.01959
F23 0.00600 -0.03724 -0.01769
F24 0.00277 -0.00970 0.00142
F25 -0.00245 -0.00584 0.00538
F26 -0.00300 -0.00030 0.00249
F27 0.01372 0.00504 -0.02088
F28 -0.00185 0.00131 -0.00113
F29 0.00368 -0.00044 -0.00592
F30 0.00276 -0.00606 -0.00237
Si1 0.01917 -0.02857 -0.16488
Si2 0.00103 0.00657 -0.00727
Si3 -0.00342 0.00803 0.00285
Se1 -0.00645 -0.00769 0.01033
Se2 0.00221 0.00511 0.00386
Se3 -0.01617 0.00052 0.01960
Y1 -0.00350 0.00464 -0.01097
Y2 -0.01449 -0.00079 -0.03059

F5 moved by 0.01500 0.00000 -0.00001
F1 -0.00038 0.00069 -0.00050
F2 0.00084 0.00013 0.00045
F3 0.00076 -0.00047 0.00060
F4 0.00056 -0.00095 0.00058
F5 -0.15622 0.00528 0.19206
F6 -0.00038 -0.00114 -0.00022
F7 0.00746 -0.00303 -0.00172
F8 0.00207 -0.00088 0.00006
F9 0.01483 -0.00281 0.00240
F10 -0.00099 0.00085 0.00143
F11 -0.00044 -0.00099 -0.00147
F12 0.01619 0.01178 -0.02588
F13 0.01258 0.01427 0.00932
F14 0.00013 0.00084 -0.00039
F15 -0.00645 -0.00136 0.00721
F16 -0.00047 0.00567 -0.00765
F17 0.00124 0.00151 0.00111
F18 -0.00071 0.00248 -0.00259
F19 -0.00110 -0.00296 0.00325
F20 -0.00200 -0.00300 -0.00472
F21 -0.00231 0.00047 -0.00302
F22 0.00072 -0.00024 0.00047
F23 0.01317 -0.00983 -0.00810
F24 -0.00025 -0.00068 -0.00017
F25 -0.00052 -0.00014 -0.00194
F26 0.00561 -0.00371 0.00627
F27 0.00083 0.00088 -0.00067
F28 -0.00176 -0.00116 0.00193
F29 0.00227 -0.00508 0.00182
F30 0.00681 -0.01887 -0.01977
Si1 -0.00353 0.00600 -0.00156
Si2 0.00342 0.00112 0.00241
Si3 0.11404 0.00692 -0.16152
Se1 -0.00470 0.00198 0.00247
Se2 -0.00185 0.00187 -0.00121
Se3 -0.01598 -0.00112 0.00216
Y1 -0.00374 -0.00506 0.00709
Y2 0.00031 0.00072 -0.00001

F5 moved by -0.01500 0.00000 0.00001
F1 -0.00072 0.00075 0.00080
F2 -0.00198 0.00021 0.00047
F3 0.00025 0.00015 0.00162
F4 -0.00033 0.00075 0.00171
F5 0.15540 -0.00986 -0.18476
F6 0.00181 0.00040 0.00041
F7 0.00670 -0.00268 -0.00105
F8 -0.00097 -0.00039 -0.00204
F9 0.01637 -0.00374 0.00190
F10 0.00009 0.00220 0.00436
F11 -0.00010 0.00000 0.00093
F12 -0.01286 -0.00902 0.02500
F13 -0.01285 -0.01094 -0.00806
F14 0.00033 0.00053 -0.00032
F15 0.00891 0.00184 -0.01612
F16 -0.00028 0.00660 -0.00974
F17 0.00123 0.00151 0.00165
F18 0.00268 -0.00241 -0.00156
F19 -0.00109 -0.00351 0.00444
F20 -0.00096 -0.00566 -0.00805
F21 0.00288 -0.00004 0.00182
F22 -0.00084 -0.00152 0.00012
F23 -0.01267 0.00939 0.00950
F24 0.00065 -0.00028 -0.00029
F25 0.00011 -0.00255 0.00146
F26 -0.00817 0.00340 -0.01046
F27 0.00036 -0.00034 0.00136
F28 -0.00160 -0.00192 0.00448
F29 -0.00069 0.00232 -0.00110
F30 -0.00092 0.00757 0.01759
Si1 -0.00009 -0.00610 -0.00001
Si2 -0.00205 0.00261 0.00475
Si3 -0.12174 0.00461 0.16101
Se1 -0.00491 0.00158 -0.00501
Se2 -0.00025 0.00175 -0.00582
Se3 -0.01496 0.00576 0.01481
Y1 0.00458 0.00459 -0.00385
Y2 -0.00126 0.00240 -0.00195

F5 moved by 0.00250 0.01479 0.00002
F1 -0.00044 0.00083 0.00011
F2 -0.00018 -0.00026 -0.00028
F3 0.00058 -0.00023 0.00089
F4 -0.00023 0.00028 0.00176
F5 -0.01900 -0.06384 0.02606
F6 -0.00017 0.00369 0.00325
F7 0.00717 -0.00301 -0.00142
F8 0.00051 0.00038 0.00026
F9 0.01499 -0.00241 0.00234
F10 -0.00061 0.00086 0.00241
F11 -0.00035 -0.00083 -0.00074
F12 0.01991 0.00111 -0.02111
F13 0.01146 0.00993 0.00666
F14 0.00018 -0.00007 -0.00001
F15 -0.00077 -0.00905 -0.01002
F16 -0.00032 0.00654 -0.00846
F17 0.00125 0.00157 0.00120
F18 0.00107 0.00807 -0.00687
F19 -0.00118 -0.00302 0.00336
F20 -0.00181 -0.00248 -0.00453
F21 -0.00070 -0.00063 -0.00296
F22 0.00043 0.00205 0.00062
F23 -0.00297 -0.00209 0.00335
F24 0.00008 -0.00019 -0.00057
F25 -0.00021 -0.00021 -0.00159
F26 -0.00269 -0.00124 -0.00381
F27 0.00050 0.00028 0.00020
F28 -0.00166 -0.00180 0.00377
F29 -0.00271 0.00450 0.00067
F30 -0.01328 -0.00173 0.01892
Si1 0.00029 -0.00307 -0.00507
Si2 0.00121 0.00360 0.00477
Si3 0.01286 0.05384 -0.01900
Se1 -0.00460 0.00313 -0.00104
Se2 -0.00128 0.00139 -0.00220
Se3 -0.01470 -0.00655 0.00442
Y1 -0.00212 0.00294 0.00562
Y2 -0.00047 -0.00229 -0.00097

F5 moved by -0.00250 -0.01479 -0.00002
F1 -0.00065 0.00062 0.00019
F2 -0.00096 0.00060 0.00120
F3 0.00043 -0.00009 0.00134
F4 0.00046 -0.00047 0.00054
F5 0.01749 0.05903 -0.00959
F6 0.00166 -0.00456 -0.00318
F7 0.00700 -0.00270 -0.00135
F8 0.00058 -0.00164 -0.00225
F9 0.01622 -0.00415 0.00196
F10 -0.00029 0.00218 0.00338
F11 -0.00019 -0.00015 0.00020
F12 -0.01665 0.00210 0.01987
F13 -0.01175 -0.00684 -0.00549
F14 0.00027 0.00145 -0.00070
F15 0.00328 0.00960 0.00117
F16 -0.00043 0.00573 -0.00893
F17 0.00122 0.00146 0.00155
F18 0.00094 -0.00774 0.00255
F19 -0.00101 -0.00345 0.00433
F20 -0.00115 -0.00619 -0.00827
F21 0.00129 0.00106 0.00176
F22 -0.00055 -0.00383 -0.00003
F23 0.00298 0.00204 -0.00154
F24 0.00032 -0.00078 0.00011
F25 -0.00019 -0.00250 0.00112
F26 0.00030 0.00079 -0.00013
F27 0.00069 0.00026 0.00048
F28 -0.00171 -0.00128 0.00264
F29 0.00439 -0.00732 0.00005
F30 0.01877 -0.00974 -0.02113
Si1 -0.00396 0.00287 0.00354
Si2 0.00019 0.00012 0.00241
Si3 -0.01930 -0.04236 0.00928
Se1 -0.00502 0.00042 -0.00150
Se2 -0.00082 0.00224 -0.00483
Se3 -0.01627 0.01124 0.01258
Y1 0.00292 -0.00341 -0.00239
Y2 -0.00045 0.00540 -0.00095

F5 moved by 0.00087 0.00359 0.01454
F1 -0.00155 0.00127 0.00258
F2 -0.00079 0.00027 0.00274
F3 0.00015 0.00051 0.00265
F4 -0.00053 0.00102 0.00221
F5 0.18405 -0.02907 -0.46582
F6 -0.00075 0.00449 0.00181
F7 0.00628 -0.00239 -0.00034
F8 0.00054 0.00013 -0.00259
F9 0.01539 -0.00313 0.00166
F10 0.00027 0.00351 0.00691
F11 0.00019 0.00109 0.00427
F12 -0.00753 -0.00333 0.00108
F13 0.00385 0.00328 -0.00605
F14 0.00069 0.00193 0.00128
F15 -0.00040 -0.00422 0.02745
F16 0.00013 0.00733 -0.01015
F17 0.00139 0.00153 0.00247
F18 0.00167 -0.00441 -0.00215
F19 -0.00074 -0.00458 0.00674
F20 -0.00117 -0.00482 -0.00684
F21 0.00264 -0.00246 0.01199
F22 -0.00070 -0.00153 -0.00186
F23 -0.01077 0.00814 0.00488
F24 0.00051 -0.00193 0.00132
F25 -0.00060 -0.00308 0.00287
F26 0.00554 -0.00381 0.00268
F27 0.00015 -0.00144 0.00349
F28 -0.00167 -0.00261 0.00620
F29 0.00104 0.00041 -0.00560
F30 -0.01574 0.00805 0.01486
Si1 0.00145 -0.00833 0.00564
Si2 -0.00385 0.00300 -0.00719
Si3 -0.16826 0.02059 0.40539
Se1 -0.00487 0.00050 -0.01278
Se2 0.00034 0.00227 -0.01200
Se3 -0.01437 -0.00044 0.01394
Y1 0.00970 0.01105 0.00183
Y2 -0.00164 0.00120 -0.00554

F5 moved by -0.00087 -0.00359 -0.01454
F1 0.00045 0.00017 -0.00227
F2 -0.00036 0.00008 -0.00180
F3 0.00086 -0.00083 -0.00043
F4 0.00076 -0.00121 0.00011
F5 -0.16649 0.02563 0.44830
F6 0.00223 -0.00538 -0.00168
F7 0.00787 -0.00332 -0.00242
F8 0.00055 -0.00140 0.00063
F9 0.01581 -0.00343 0.00263
F10 -0.00118 -0.00045 -0.00111
F11 -0.00074 -0.00207 -0.00481
F12 0.01118 0.00647 -0.00286
F13 -0.00448 -0.00042 0.00698
F14 -0.00024 -0.00056 -0.00199
F15 0.00286 0.00447 -0.03498
F16 -0.00087 0.00497 -0.00728
F17 0.00109 0.00149 0.00029
F18 0.00032 0.00447 -0.00196
F19 -0.00145 -0.00190 0.00097
F20 -0.00178 -0.00389 -0.00600
F21 -0.00207 0.00303 -0.01372
F22 0.00057 -0.00024 0.00248
F23 0.01108 -0.00835 -0.00312
F24 -0.00012 0.00098 -0.00177
F25 0.00020 0.00037 -0.00331
F26 -0.00809 0.00347 -0.00665
F27 0.00104 0.00197 -0.00279
F28 -0.00169 -0.00046 0.00022
F29 0.00050 -0.00306 0.00632
F30 0.02098 -0.01923 -0.01701
Si1 -0.00512 0.00819 -0.00728
Si2 0.00534 0.00070 0.01435
Si3 0.14314 -0.01011 -0.38129
Se1 -0.00473 0.00303 0.01021
Se2 -0.00245 0.00137 0.00492
Se3 -0.01658 0.00519 0.00324
Y1 -0.00904 -0.01168 0.00135
Y2 0.00071 0.00195 0.00354

F6 moved by 0.01500 0.00000 -0.00001
F1 -0.00460 0.00203 0.00546
F2 0.00147 -0.00009 -0.00053
F3 0.00025 0.00051 0.00206
F4 0.05491 -0.01333 -0.02665
F5 -0.00095 -0.00296 0.00512
F6 -0.31516 0.00468 -0.07656
F7 0.00739 -0.00317 -0.00102
F8 0.01890 -0.00187 -0.00267
F9 0.01436 -0.00342 0.00242
F10 -0.00015 0.00188 0.00399
F11 -0.00037 -0.00059 0.00108
F12 0.00215 0.00148 -0.00097
F13 -0.00157 0.00100 0.00051
F14 0.00845 -0.00985 0.00548
F15 0.00084 0.00054 -0.00414
F16 -0.00135 0.00494 -0.00686
F17 0.00099 0.00178 0.00173
F18 0.00049 0.01299 -0.00581
F19 -0.00131 -0.00343 0.00490
F20 -0.00184 -0.00422 -0.00507
F21 -0.00192 -0.00034 -0.00165
F22 0.01609 -0.03259 0.00916
F23 0.03341 0.03792 0.00654
F24 0.00341 0.00537 -0.00023
F25 -0.00505 0.00262 -0.00050
F26 0.00150 -0.00111 -0.00507
F27 0.00225 -0.00174 0.00324
F28 -0.00162 -0.00240 0.00456
F29 0.01402 -0.00450 0.03037
F30 0.00322 -0.00602 -0.00127
Si1 0.15433 -0.00842 0.03934
Si2 -0.00147 0.00721 0.00572
Si3 -0.00344 0.00583 -0.00148
Se1 -0.00538 0.00334 -0.00592
Se2 0.00230 -0.00011 -0.00615
Se3 -0.01194 0.00715 0.00238
Y1 0.01117 -0.00844 0.00869
Y2 0.00625 0.00733 0.00977

F6 moved by -0.01500 0.00000 0.00001
F1 0.00357 -0.00054 -0.00507
F2 -0.00266 0.00045 0.00146
F3 0.00075 -0.00082 0.00017
F4 -0.05341 0.01280 0.02804
F5 0.00124 -0.00148 0.00769
F6 0.29615 -0.00268 0.07202
F7 0.00676 -0.00253 -0.00175
F8 -0.01811 0.00058 0.00078
F9 0.01684 -0.00313 0.00188
F10 -0.00075 0.00117 0.00180
F11 -0.00015 -0.00038 -0.00162
F12 0.00147 0.00166 -0.00055
F13 0.00097 0.00195 0.00050
F14 -0.00816 0.01153 -0.00638
F15 0.00162 -0.00004 -0.00452
F16 0.00061 0.00735 -0.01057
F17 0.00148 0.00125 0.00103
F18 0.00161 -0.01307 0.00173
F19 -0.00089 -0.00305 0.00281
F20 -0.00111 -0.00447 -0.00775
F21 0.00259 0.00074 0.00047
F22 -0.01621 0.03038 -0.00840
F23 -0.03269 -0.03700 -0.00456
F24 -0.00306 -0.00654 -0.00023
F25 0.00475 -0.00529 0.00013
F26 -0.00390 0.00070 0.00113
F27 -0.00108 0.00234 -0.00267
F28 -0.00175 -0.00067 0.00185
F29 -0.01262 0.00179 -0.02946
F30 0.00252 -0.00548 -0.00115
Si1 -0.13690 0.00639 -0.03431
Si2 0.00277 -0.00349 0.00138
Si3 -0.00476 0.00558 -0.00446
Se1 -0.00426 0.00013 0.00341
Se2 -0.00433 0.00372 -0.00096
Se3 -0.01902 -0.00250 0.01476
Y1 -0.01048 0.00784 -0.00533
Y2 -0.00936 -0.00521 -0.01330

F6 moved by 0.00250 0.01479 0.00002
F1 -0.00147 -0.00065 0.00150
F2 -0.00043 0.00158 -0.00007
F3 0.00032 0.00032 0.00156
F4 0.00291 -0.00930 -0.00115
F5 -0.00081 0.00200 0.01030
F6 -0.04639 -0.10429 -0.02131
F7 0.00723 -0.00311 -0.00130
F8 0.00410 -0.00432 -0.00230
F9 0.01516 -0.00336 0.00211
F10 -0.00045 0.00162 0.00336
F11 -0.00038 -0.00012 -0.00085
F12 0.00159 0.00162 -0.00010
F13 -0.00016 0.00275 -0.00020
F14 -0.00257 0.00015 -0.00292
F15 0.00131 0.00044 -0.00341
F16 -0.00055 0.00598 -0.00843
F17 0.00121 0.00142 0.00182
F18 0.00472 0.01277 -0.00387
F19 -0.00096 -0.00364 0.00471
F20 -0.00151 -0.00469 -0.00633
F21 -0.00081 0.00377 -0.00172
F22 -0.02430 0.02247 -0.01023
F23 0.03973 0.03205 0.00715
F24 0.00112 0.00325 -0.00010
F25 -0.00140 0.00581 0.00432
F26 -0.00097 0.00203 -0.00245
F27 0.00082 -0.00126 0.00253
F28 -0.00164 -0.00188 0.00374
F29 0.00475 -0.01084 0.00956
F30 0.00234 -0.00469 -0.00068
Si1 -0.00085 0.04295 0.00113
Si2 0.00212 -0.00369 0.00627
Si3 -0.00243 0.00349 -0.00749
Se1 -0.00465 0.00337 -0.00275
Se2 0.00006 0.00219 -0.00675
Se3 -0.01454 0.00431 0.00926
Y1 0.00195 -0.02066 0.00321
Y2 0.01589 0.02018 0.01187

F6 moved by -0.00250 -0.01479 -0.00002
F1 0.00039 0.00212 -0.00116
F2 -0.00072 -0.00123 0.00100
F3 0.00069 -0.00063 0.00066
F4 -0.00319 0.00921 0.00367
F5 0.00106 -0.00626 0.00269
F6 0.04850 0.10354 0.02195
F7 0.00692 -0.00260 -0.00147
F8 -0.00309 0.00306 0.00032
F9 0.01605 -0.00319 0.00219
F10 -0.00046 0.00144 0.00245
F11 -0.00017 -0.00086 0.00032
F12 0.00202 0.00152 -0.00141
F13 -0.00042 0.00022 0.00123
F14 0.00300 0.00123 0.00220
F15 0.00115 0.00005 -0.00522
F16 -0.00019 0.00632 -0.00899
F17 0.00127 0.00161 0.00094
F18 -0.00293 -0.01309 -0.00023
F19 -0.00123 -0.00283 0.00299
F20 -0.00145 -0.00399 -0.00649
F21 0.00140 -0.00325 0.00048
F22 0.02481 -0.02460 0.01107
F23 -0.03844 -0.03140 -0.00514
F24 -0.00073 -0.00422 -0.00036
F25 0.00104 -0.00872 -0.00494
F26 -0.00144 -0.00244 -0.00152
F27 0.00036 0.00180 -0.00185
F28 -0.00172 -0.00120 0.00268
F29 -0.00342 0.00808 -0.00921
F30 0.00338 -0.00679 -0.00172
Si1 -0.00349 -0.04299 -0.00287
Si2 -0.00070 0.00742 0.00091
Si3 -0.00571 0.00792 0.00143
Se1 -0.00496 0.00017 0.00017
Se2 -0.00217 0.00142 -0.00032
Se3 -0.01646 0.00030 0.00785
Y1 -0.00138 0.02005 0.00014
Y2 -0.01756 -0.01715 -0.01444

F6 moved by 0.00087 0.00359 0.01454
F1 -0.00253 0.00339 0.01135
F2 0.00022 0.00034 -0.00085
F3 -0.00034 0.00150 0.00337
F4 -0.02297 0.00186 0.00290
F5 -0.00042 0.00206 0.00832
F6 -0.08843 -0.03411 -0.11912
F7 0.00724 -0.00320 -0.00070
F8 0.00527 -0.00261 -0.00738
F9 0.01570 -0.00407 0.00283
F10 0.00001 0.00222 0.00496
F11 -0.00029 -0.00023 0.00051
F12 0.00174 0.00216 -0.00013
F13 -0.00088 0.00076 -0.00145
F14 0.00396 -0.00601 0.00068
F15 0.00115 0.00082 -0.00297
F16 -0.00147 0.00429 -0.00608
F17 0.00155 0.00228 0.00249
F18 -0.00020 0.00378 -0.00760
F19 -0.00135 -0.00390 0.00613
F20 -0.00163 -0.00436 -0.00465
F21 -0.00108 0.00002 -0.00249
F22 0.00425 -0.01082 -0.00699
F23 0.01767 0.01625 -0.00525
F24 0.00182 0.00482 -0.00056
F25 -0.00227 0.00770 0.00129
F26 0.00014 -0.00039 -0.00528
F27 0.00047 -0.00216 0.00429
F28 -0.00165 -0.00318 0.00586
F29 0.03426 -0.00688 0.04532
F30 0.00269 -0.00520 -0.00060
Si1 0.02309 0.00974 0.05492
Si2 0.00010 0.00308 0.00816
Si3 -0.00225 0.00214 -0.00702
Se1 -0.00524 0.00502 -0.00938
Se2 0.00310 -0.00295 -0.01230
Se3 -0.01380 0.01106 0.00123
Y1 0.00369 -0.00731 0.01252
Y2 0.01871 0.01210 0.02367

F6 moved by -0.00087 -0.00359 -0.01454
F1 0.00145 -0.00200 -0.01145
F2 -0.00139 0.00001 0.00180
F3 0.00136 -0.00183 -0.00116
F4 0.02320 -0.00196 -0.00039
F5 0.00069 -0.00633 0.00457
F6 0.08912 0.03408 0.11927
F7 0.00690 -0.00250 -0.00207
F8 -0.00423 0.00136 0.00539
F9 0.01550 -0.00249 0.00146
F10 -0.00091 0.00083 0.00085
F11 -0.00025 -0.00074 -0.00101
F12 0.00187 0.00098 -0.00139
F13 0.00029 0.00217 0.00240
F14 -0.00357 0.00750 -0.00138
F15 0.00130 -0.00032 -0.00568
F16 0.00072 0.00799 -0.01133
F17 0.00092 0.00073 0.00027
F18 0.00226 -0.00367 0.00347
F19 -0.00083 -0.00258 0.00157
F20 -0.00132 -0.00435 -0.00817
F21 0.00171 0.00041 0.00131
F22 -0.00465 0.00941 0.00737
F23 -0.01773 -0.01647 0.00681
F24 -0.00145 -0.00587 0.00012
F25 0.00192 -0.01067 -0.00179
F26 -0.00256 -0.00002 0.00135
F27 0.00070 0.00270 -0.00360
F28 -0.00171 0.00011 0.00056
F29 -0.03149 0.00404 -0.04314
F30 0.00304 -0.00628 -0.00181
Si1 -0.02523 -0.01014 -0.05653
Si2 0.00128 0.00064 -0.00110
Si3 -0.00589 0.00923 0.00105
Se1 -0.00436 -0.00151 0.00681
Se2 -0.00527 0.00665 0.00524
Se3 -0.01714 -0.00626 0.01591
Y1 -0.00310 0.00678 -0.00921
Y2 -0.02109 -0.00963 -0.02637

F7 moved by 0.01500 0.00000 -0.00001
F1 0.00530 -0.00386 0.00458
F2 -0.00328 -0.00147 -0.00250
F3 0.00054 -0.00206 -0.00007
F4 -0.00015 0.00030 0.00114
F5 0.00052 -0.00217 0.00557
F6 0.00103 -0.00027 0.00021
F7 -0.37275 0.14171 0.06122
F8 0.00028 -0.00056 -0.00116
F9 0.01700 -0.00366 0.00241
F10 -0.01438 -0.00498 -0.00685
F11 0.00373 0.00461 0.00862
F12 0.00178 0.00134 -0.00145
F13 -0.00014 0.00189 0.00085
F14 -0.00074 0.00130 -0.00032
F15 0.00173 -0.00002 -0.00529
F16 0.00035 0.00482 -0.00388
F17 0.00205 0.00117 0.00101
F18 0.00131 -0.00032 -0.00213
F19 0.00332 0.00278 0.00385
F20 -0.00144 -0.00434 -0.00533
F21 0.00125 0.00007 0.00015
F22 -0.00008 -0.00102 0.00017
F23 0.00011 0.00028 0.00048
F24 -0.00062 -0.00097 0.00047
F25 0.00044 -0.00245 -0.00016
F26 -0.00177 -0.00036 -0.00299
F27 -0.00693 -0.00538 0.00759
F28 0.01337 0.00696 -0.01631
F29 0.00086 -0.00159 0.00030
F30 0.00273 -0.00588 -0.00229
Si1 -0.00202 -0.00048 0.00015
Si2 0.00762 0.00275 0.00097
Si3 -0.00494 0.00649 0.00101
Se1 0.36568 -0.14428 -0.05651
Se2 -0.00465 0.00330 0.00206
Se3 -0.01599 0.00390 0.00442
Y1 -0.00093 0.00070 0.00398
Y2 -0.00014 0.00172 -0.00398

F7 moved by -0.01500 0.00000 0.00001
F1 -0.00642 0.00530 -0.00423
F2 0.00214 0.00177 0.00336
F3 0.00050 0.00170 0.00229
F4 0.00039 -0.00049 0.00117
F5 -0.00024 -0.00222 0.00727
F6 0.00041 -0.00048 -0.00005
F7 0.36014 -0.13334 -0.05788
F8 0.00081 -0.00070 -0.00084
F9 0.01422 -0.00290 0.00189
F10 0.01307 0.00802 0.01254
F11 -0.00409 -0.00547 -0.00894
F12 0.00183 0.00180 -0.00007
F13 -0.00046 0.00105 0.00013
F14 0.00118 0.00008 -0.00041
F15 0.00072 0.00052 -0.00336
F16 -0.00107 0.00747 -0.01358
F17 0.00043 0.00185 0.00177
F18 0.00069 0.00040 -0.00207
F19 -0.00554 -0.00948 0.00387
F20 -0.00151 -0.00434 -0.00748
F21 -0.00066 0.00037 -0.00136
F22 -0.00005 -0.00076 0.00041
F23 -0.00008 -0.00036 0.00130
F24 0.00102 0.00000 -0.00092
F25 -0.00084 -0.00028 -0.00027
F26 -0.00064 -0.00006 -0.00100
F27 0.00792 0.00602 -0.00690
F28 -0.01604 -0.00987 0.02199
F29 0.00073 -0.00111 0.00036
F30 0.00300 -0.00561 -0.00013
Si1 -0.00164 0.00029 -0.00163
Si2 -0.00611 0.00105 0.00625
Si3 -0.00321 0.00489 -0.00699
Se1 -0.34880 0.13353 0.04860
Se2 0.00246 0.00044 -0.00925
Se3 -0.01501 0.00079 0.01267
Y1 0.00157 -0.00125 -0.00054
Y2 -0.00077 0.00137 0.00205

F7 moved by 0.00250 0.01479 0.00002
F1 -0.00213 0.00110 -0.00063
F2 -0.00030 0.00214 0.00437
F3 -0.00014 0.00260 0.00229
F4 0.00046 -0.00032 0.00047
F5 0.00002 -0.00231 0.00680
F6 0.00046 -0.00055 -0.00018
F7 0.08088 -0.11523 -0.00831
F8 0.00072 -0.00073 -0.00124
F9 0.01550 -0.00326 0.00198
F10 -0.01723 0.01201 0.01229
F11 0.00768 0.00070 0.00529
F12 0.00179 0.00158 -0.00030
F13 -0.00039 0.00114 0.00027
F14 0.00020 -0.00117 0.00014
F15 0.00085 0.00015 -0.00357
F16 -0.00022 0.00591 -0.00898
F17 0.00147 0.00219 0.00152
F18 0.00077 0.00071 -0.00245
F19 0.00267 0.00248 0.00412
F20 -0.00157 -0.00439 -0.00707
F21 0.00077 0.00048 0.00051
F22 0.00000 -0.00059 0.00013
F23 -0.00001 -0.00048 0.00099
F24 0.00065 0.00189 -0.00029
F25 -0.00037 -0.00044 -0.00086
F26 -0.00099 -0.00009 -0.00140
F27 -0.01705 0.02072 -0.01237
F28 0.01842 -0.01092 -0.00451
F29 0.00083 -0.00121 0.00012
F30 0.00290 -0.00627 -0.00098
Si1 -0.00196 0.00025 0.00002
Si2 0.00009 0.00036 -0.00215
Si3 -0.00369 0.00643 -0.00529
Se1 -0.07593 0.08591 0.00750
Se2 -0.00156 -0.00320 -0.00330
Se3 -0.01534 0.00261 0.01072
Y1 0.00086 -0.00129 0.00069
Y2 0.00092 0.00110 0.00366

F7 moved by -0.00250 -0.01479 -0.00002
F1 0.00098 0.00042 0.00088
F2 -0.00084 -0.00175 -0.00334
F3 0.00114 -0.00283 -0.00004
F4 -0.00023 0.00013 0.00184
F5 0.00025 -0.00207 0.00606
F6 0.00099 -0.00019 0.00036
F7 -0.06792 0.10964 0.00537
F8 0.00037 -0.00053 -0.00075
F9 0.01570 -0.00330 0.00233
F10 0.01688 -0.00925 -0.00686
F11 -0.00801 -0.00164 -0.00568
F12 0.00182 0.00157 -0.00122
F13 -0.00020 0.00180 0.00073
F14 0.00026 0.00253 -0.00084
F15 0.00161 0.00035 -0.00506
F16 -0.00052 0.00637 -0.00841
F17 0.00100 0.00084 0.00125
F18 0.00124 -0.00063 -0.00172
F19 -0.00508 -0.00916 0.00351
F20 -0.00139 -0.00430 -0.00576
F21 -0.00016 -0.00004 -0.00171
F22 -0.00013 -0.00119 0.00045
F23 0.00003 0.00040 0.00081
F24 -0.00025 -0.00286 -0.00016
F25 -0.00002 -0.00227 0.00041
F26 -0.00142 -0.00033 -0.00255
F27 0.01887 -0.02112 0.01368
F28 -0.02173 0.00765 0.01080
F29 0.00076 -0.00150 0.00056
F30 0.00283 -0.00521 -0.00142
Si1 -0.00170 -0.00043 -0.00154
Si2 0.00126 0.00336 0.00926
Si3 -0.00446 0.00493 -0.00075
Se1 0.06632 -0.08098 -0.01007
Se2 -0.00048 0.00671 -0.00382
Se3 -0.01563 0.00211 0.00636
Y1 -0.00020 0.00073 0.00266
Y2 -0.00190 0.00202 -0.00564

F7 moved by 0.00087 0.00359 0.01454
F1 -0.00025 0.00039 0.00003
F2 -0.00034 0.00382 0.00609
F3 0.00064 0.00011 0.00044
F4 -0.00004 -0.00019 0.00184
F5 -0.00021 -0.00220 0.00756
F6 0.00102 -0.00039 0.00068
F7 0.07643 -0.04442 -0.07512
F8 0.00040 -0.00063 -0.00027
F9 0.01563 -0.00352 0.00256
F10 -0.02321 0.01789 0.00772
F11 0.00809 0.00170 0.00298
F12 0.00180 0.00174 -0.00006
F13 -0.00010 0.00207 0.00223
F14 0.00056 -0.00005 0.00053
F15 0.00086 0.00042 -0.00345
F16 0.00137 0.00502 -0.00334
F17 0.00128 0.00162 0.00092
F18 0.00104 -0.00002 -0.00135
F19 0.00087 -0.00029 0.00260
F20 -0.00152 -0.00454 -0.00633
F21 0.00108 0.00044 0.00057
F22 -0.00009 -0.00086 0.00102
F23 -0.00009 -0.00030 0.00156
F24 0.00042 0.00034 0.00024
F25 -0.00016 -0.00111 -0.00014
F26 -0.00117 -0.00003 -0.00059
F27 0.00627 -0.00789 -0.00206
F28 -0.02973 -0.00088 0.00968
F29 0.00058 -0.00165 0.00159
F30 0.00276 -0.00551 -0.00033
Si1 -0.00154 0.00022 -0.00372
Si2 -0.00072 0.00017 -0.00206
Si3 -0.00339 0.00500 -0.00695
Se1 -0.04212 0.02650 0.05477
Se2 -0.00088 0.00171 -0.00022
Se3 -0.01510 0.00404 0.00519
Y1 0.00081 -0.00100 -0.00204
Y2 -0.00122 0.00226 -0.00280

F7 moved by -0.00087 -0.00359 -0.01454
F1 -0.00092 0.00111 0.00022
F2 -0.00080 -0.00329 -0.00490
F3 0.00037 -0.00039 0.00180
F4 0.00027 0.00000 0.00047
F5 0.00048 -0.00218 0.00530
F6 0.00042 -0.00036 -0.00051
F7 -0.06209 0.03813 0.07179
F8 0.00069 -0.00064 -0.00172
F9 0.01557 -0.00304 0.00174
F10 0.02291 -0.01553 -0.00220
F11 -0.00837 -0.00254 -0.00344
F12 0.00180 0.00141 -0.00145
F13 -0.00049 0.00087 -0.00123
F14 -0.00008 0.00141 -0.00121
F15 0.00160 0.00008 -0.00519
F16 -0.00224 0.00728 -0.01429
F17 0.00120 0.00141 0.00185
F18 0.00096 0.00010 -0.00283
F19 -0.00310 -0.00623 0.00512
F20 -0.00144 -0.00415 -0.00649
F21 -0.00046 0.00001 -0.00177
F22 -0.00004 -0.00092 -0.00043
F23 0.00011 0.00021 0.00023
F24 -0.00001 -0.00128 -0.00070
F25 -0.00024 -0.00159 -0.00031
F26 -0.00123 -0.00039 -0.00337
F27 -0.00511 0.00841 0.00257
F28 0.02700 -0.00204 -0.00336
F29 0.00100 -0.00106 -0.00091
F30 0.00297 -0.00597 -0.00207
Si1 -0.00211 -0.00039 0.00220
Si2 0.00206 0.00351 0.00916
Si3 -0.00476 0.00637 0.00091
Se1 0.03107 -0.02213 -0.05624
Se2 -0.00119 0.00186 -0.00691
Se3 -0.01588 0.00064 0.01187
Y1 -0.00013 0.00042 0.00540
Y2 0.00027 0.00087 0.00089

F8 moved by 0.01500 0.00000 -0.00001
F1 0.00340 0.00130 -0.00259
F2 -0.00200 0.00026 0.00089
F3 0.00052 -0.00038 0.00079
F4 0.01367 0.00335 0.04183
F5 0.00165 -0.00248 0.00641
F6 0.01938 0.00014 0.00372
F7 0.00681 -0.00263 -0.00157
F8 -0.29344 0.02571 -0.05404
F9 0.01742 -0.00284 0.00167
F10 -0.00059 0.00143 0.00244
F11 -0.00010 -0.00017 -0.00129
F12 0.00277 0.00366 0.00127
F13 0.00078 0.00226 0.00040
F14 0.00034 0.00779 -0.00495
F15 0.00219 -0.00007 -0.00436
F16 0.00065 0.00719 -0.01028
F17 0.00158 0.00149 0.00132
F18 0.01398 -0.01860 -0.00356
F19 -0.00101 -0.00320 0.00337
F20 -0.00117 -0.00430 -0.00733
F21 0.00243 0.00003 0.00017
F22 0.03211 0.03077 0.00618
F23 0.01912 -0.03337 0.01073
F24 -0.00154 -0.00265 -0.00047
F25 0.00462 -0.00405 0.00076
F26 -0.00271 0.00077 -0.00078
F27 -0.00084 0.00132 -0.00133
F28 -0.00173 -0.00110 0.00257
F29 0.03995 -0.00489 -0.02465
F30 0.00285 -0.00531 -0.00107
Si1 0.15819 -0.00996 0.01970
Si2 0.00132 -0.00185 0.00336
Si3 -0.00829 0.00441 -0.00431
Se1 -0.00446 0.00081 0.00112
Se2 -0.00305 0.00244 -0.00286
Se3 -0.01896 -0.00351 0.01463
Y1 -0.00853 0.00409 -0.00247
Y2 0.00271 0.00215 0.00459

F8 moved by -0.01500 0.00000 0.00001
F1 -0.00449 0.00015 0.00290
F2 0.00084 0.00009 0.00004
F3 0.00049 0.00007 0.00145
F4 -0.01325 -0.00356 -0.03993
F5 -0.00139 -0.00190 0.00646
F6 -0.01765 -0.00088 -0.00363
F7 0.00734 -0.00308 -0.00119
F8 0.31814 -0.02855 0.05757
F9 0.01379 -0.00372 0.00263
F10 -0.00032 0.00163 0.00337
F11 -0.00045 -0.00081 0.00078
F12 0.00080 -0.00052 -0.00278
F13 -0.00137 0.00068 0.00061
F14 0.00007 -0.00640 0.00424
F15 0.00026 0.00057 -0.00427
F16 -0.00139 0.00508 -0.00712
F17 0.00090 0.00153 0.00145
F18 -0.01193 0.01835 -0.00067
F19 -0.00118 -0.00328 0.00435
F20 -0.00178 -0.00440 -0.00547
F21 -0.00184 0.00040 -0.00139
F22 -0.03291 -0.03345 -0.00574
F23 -0.01921 0.03382 -0.00911
F24 0.00192 0.00167 0.00002
F25 -0.00501 0.00133 -0.00121
F26 0.00030 -0.00120 -0.00319
F27 0.00201 -0.00078 0.00201
F28 -0.00163 -0.00198 0.00386
F29 -0.03947 0.00239 0.02622
F30 0.00288 -0.00617 -0.00134
Si1 -0.18446 0.01199 -0.02623
Si2 0.00008 0.00558 0.00378
Si3 0.00019 0.00694 -0.00173
Se1 -0.00516 0.00272 -0.00372
Se2 0.00094 0.00119 -0.00424
Se3 -0.01206 0.00826 0.00242
Y1 0.00916 -0.00459 0.00587
Y2 -0.00317 0.00080 -0.00705

F8 moved by 0.00250 0.01479 0.00002
F1 -0.00137 0.00012 0.00124
F2 -0.00077 0.00132 0.00026
F3 0.00036 0.00012 0.00141
F4 0.00561 -0.01218 0.01160
F5 0.00016 -0.00119 0.00696
F6 0.00264 -0.00378 -0.00040
F7 0.00710 -0.00293 -0.00138
F8 -0.02384 -0.09268 -0.01711
F9 0.01565 -0.00341 0.00209
F10 -0.00045 0.00165 0.00314
F11 -0.00007 0.00021 -0.00114
F12 0.00366 0.00417 0.00233
F13 -0.00008 0.00303 -0.00024
F14 0.00219 0.00466 -0.00625
F15 0.00177 0.00063 -0.00384
F16 -0.00021 0.00636 -0.00906
F17 0.00132 0.00156 0.00160
F18 -0.01020 0.01171 0.00068
F19 -0.00107 -0.00340 0.00427
F20 -0.00139 -0.00483 -0.00682
F21 0.00046 0.00165 -0.00065
F22 0.03790 0.02476 0.00463
F23 -0.03105 0.03252 -0.01031
F24 0.00036 0.00114 0.00015
F25 -0.00007 -0.00093 0.00081
F26 -0.00152 0.00190 -0.00195
F27 0.00044 -0.00030 0.00095
F28 -0.00167 -0.00158 0.00331
F29 -0.00039 -0.00981 0.00101
F30 0.00269 -0.00431 -0.00107
Si1 0.02077 0.04267 0.00451
Si2 0.00002 -0.00496 0.00493
Si3 -0.00637 0.00140 -0.00507
Se1 -0.00476 0.00235 -0.00153
Se2 -0.00072 0.00139 -0.00525
Se3 -0.01632 0.00301 0.01131
Y1 0.00049 -0.01639 0.00029
Y2 -0.00122 0.01434 0.00457

F8 moved by -0.00250 -0.01479 -0.00002
F1 0.00028 0.00133 -0.00093
F2 -0.00039 -0.00097 0.00066
F3 0.00065 -0.00043 0.00083
F4 -0.00507 0.01217 -0.00884
F5 0.00012 -0.00320 0.00590
F6 -0.00111 0.00303 0.00057
F7 0.00705 -0.00278 -0.00138
F8 0.02481 0.09119 0.01486
F9 0.01556 -0.00314 0.00221
F10 -0.00045 0.00141 0.00268
F11 -0.00047 -0.00118 0.00061
F12 -0.00001 -0.00098 -0.00375
F13 -0.00050 -0.00007 0.00126
F14 -0.00169 -0.00321 0.00539
F15 0.00070 -0.00013 -0.00479
F16 -0.00053 0.00592 -0.00835
F17 0.00116 0.00147 0.00117
F18 0.01255 -0.01192 -0.00495
F19 -0.00112 -0.00309 0.00344
F20 -0.00156 -0.00385 -0.00599
F21 0.00014 -0.00121 -0.00057
F22 -0.03923 -0.02719 -0.00417
F23 0.03027 -0.03208 0.01183
F24 0.00004 -0.00208 -0.00061
F25 -0.00034 -0.00176 -0.00128
F26 -0.00089 -0.00231 -0.00203
F27 0.00073 0.00082 -0.00022
F28 -0.00169 -0.00151 0.00313
F29 0.00230 0.00708 -0.00051
F30 0.00304 -0.00716 -0.00134
Si1 -0.02346 -0.04260 -0.00571
Si2 0.00137 0.00864 0.00226
Si3 -0.00183 0.00995 -0.00097
Se1 -0.00485 0.00120 -0.00109
Se2 -0.00139 0.00223 -0.00188
Se3 -0.01467 0.00162 0.00575
Y1 0.00017 0.01584 0.00314
Y2 0.00034 -0.01108 -0.00632

F8 moved by 0.00087 0.00359 0.01454
F1 -0.00312 0.00038 0.00408
F2 -0.00020 0.00026 -0.00030
F3 -0.00030 0.00130 0.00325
F4 0.04267 0.00122 0.05407
F5 0.00120 -0.00089 0.00460
F6 -0.00012 -0.00218 -0.00597
F7 0.00692 -0.00308 -0.00060
F8 -0.06443 -0.02861 -0.15216
F9 0.01601 -0.00421 0.00261
F10 0.00008 0.00233 0.00517
F11 -0.00039 -0.00014 0.00104
F12 0.00490 0.00631 0.00285
F13 -0.00091 0.00069 -0.00265
F14 -0.00135 -0.00566 0.00168
F15 0.00203 0.00104 -0.00330
F16 -0.00109 0.00465 -0.00676
F17 0.00184 0.00204 0.00247
F18 -0.00331 0.00561 -0.00726
F19 -0.00104 -0.00400 0.00592
F20 -0.00142 -0.00440 -0.00529
F21 -0.00075 0.00026 -0.00185
F22 0.00947 0.00407 -0.00833
F23 -0.00113 0.00046 -0.00941
F24 0.00083 0.00308 -0.00034
F25 -0.00285 0.00228 -0.00155
F26 -0.00071 -0.00006 -0.00474
F27 -0.00010 -0.00206 0.00456
F28 -0.00165 -0.00323 0.00593
F29 -0.03350 -0.00047 0.01258
F30 0.00324 -0.00490 -0.00109
Si1 0.05568 0.00787 0.07056
Si2 0.00087 0.00239 0.00665
Si3 -0.00794 -0.00014 -0.00339
Se1 -0.00455 0.00489 -0.00992
Se2 0.00000 -0.00164 -0.01206
Se3 -0.01396 0.00988 0.00427
Y1 0.00103 -0.00491 0.00955
Y2 -0.00187 0.00955 0.03511

F8 moved by -0.00087 -0.00359 -0.01454
F1 0.00208 0.00109 -0.00384
F2 -0.00097 0.00008 0.00125
F3 0.00132 -0.00163 -0.00103
F4 -0.04417 -0.00136 -0.05375
F5 -0.00089 -0.00349 0.00821
F6 0.00167 0.00145 0.00621
F7 0.00723 -0.00262 -0.00217
F8 0.06617 0.02781 0.15349
F9 0.01520 -0.00235 0.00169
F10 -0.00098 0.00073 0.00064
F11 -0.00015 -0.00083 -0.00154
F12 -0.00120 -0.00302 -0.00423
F13 0.00032 0.00224 0.00360
F14 0.00183 0.00714 -0.00240
F15 0.00044 -0.00055 -0.00535
F16 0.00035 0.00764 -0.01067
F17 0.00063 0.00097 0.00029
F18 0.00532 -0.00553 0.00315
F19 -0.00114 -0.00248 0.00179
F20 -0.00153 -0.00430 -0.00754
F21 0.00139 0.00018 0.00067
F22 -0.00933 -0.00558 0.00908
F23 0.00153 -0.00104 0.01134
F24 -0.00044 -0.00409 -0.00010
F25 0.00253 -0.00509 0.00117
F26 -0.00172 -0.00035 0.00080
F27 0.00128 0.00260 -0.00388
F28 -0.00171 0.00016 0.00048
F29 0.03468 -0.00223 -0.01195
F30 0.00249 -0.00657 -0.00133
Si1 -0.06020 -0.00777 -0.07136
Si2 0.00053 0.00135 0.00042
Si3 -0.00028 0.01147 -0.00256
Se1 -0.00506 -0.00139 0.00734
Se2 -0.00211 0.00533 0.00501
Se3 -0.01702 -0.00518 0.01290
Y1 -0.00044 0.00443 -0.00622
Y2 0.00241 -0.00722 -0.03962

F9 moved by 0.01500 0.00000 -0.00001
F1 -0.00127 0.00107 0.00100
F2 -0.00041 0.00017 0.00071
F3 0.00045 0.00063 0.00230
F4 0.00026 -0.00002 0.00169
F5 -0.00062 -0.00269 0.00637
F6 -0.00051 -0.00062 0.00034
F7 0.00846 -0.00319 -0.00135
F8 0.00234 -0.00089 -0.00062
F9 -0.41386 0.08693 -0.06504
F10 0.00016 0.00173 0.00325
F11 -0.00021 -0.00036 0.00020
F12 0.00207 -0.00040 -0.00082
F13 -0.00500 -0.00836 -0.01017
F14 0.00029 0.00027 -0.00005
F15 0.00032 -0.00024 -0.00489
F16 -0.00881 -0.00521 0.00354
F17 0.00109 0.00159 0.00179
F18 0.00068 0.00163 0.00249
F19 -0.00105 -0.00364 0.00478
F20 0.00891 0.00879 0.01140
F21 0.00027 0.00035 -0.00032
F22 -0.00086 -0.00009 -0.00092
F23 0.00010 -0.00033 0.00024
F24 0.00049 -0.00018 0.00020
F25 -0.00098 -0.00118 0.00078
F26 -0.00091 -0.00022 -0.00208
F27 0.00098 0.00028 0.00076
F28 -0.00053 -0.00019 0.00158
F29 0.00264 0.00250 -0.00570
F30 0.00909 -0.00647 -0.00177
Si1 -0.00157 0.00094 0.00172
Si2 0.00020 0.00182 0.00253
Si3 -0.00330 0.00793 -0.00234
Se1 -0.00728 0.00067 -0.00093
Se2 -0.00020 0.00097 -0.00684
Se3 0.40541 -0.08346 0.05761
Y1 0.00406 -0.00311 0.00359
Y2 -0.00086 0.00257 -0.00504

F9 moved by -0.01500 0.00000 0.00001
F1 0.00016 0.00038 -0.00067
F2 -0.00075 0.00018 0.00024
F3 0.00055 -0.00093 -0.00005
F4 -0.00004 -0.00017 0.00063
F5 0.00092 -0.00171 0.00646
F6 0.00197 -0.00014 -0.00014
F7 0.00569 -0.00252 -0.00141
F8 -0.00129 -0.00037 -0.00137
F9 0.41138 -0.08417 0.06290
F10 -0.00105 0.00133 0.00257
F11 -0.00033 -0.00061 -0.00069
F12 0.00155 0.00353 -0.00071
F13 0.00428 0.01128 0.01110
F14 0.00017 0.00111 -0.00065
F15 0.00216 0.00071 -0.00374
F16 0.00778 0.01730 -0.02072
F17 0.00138 0.00143 0.00098
F18 0.00137 -0.00155 -0.00665
F19 -0.00114 -0.00285 0.00295
F20 -0.01140 -0.01711 -0.02361
F21 0.00034 0.00010 -0.00088
F22 0.00069 -0.00169 0.00154
F23 -0.00009 0.00024 0.00155
F24 -0.00009 -0.00079 -0.00064
F25 0.00059 -0.00155 -0.00120
F26 -0.00151 -0.00020 -0.00189
F27 0.00020 0.00023 -0.00004
F28 -0.00284 -0.00292 0.00490
F29 -0.00104 -0.00516 0.00632
F30 -0.00337 -0.00521 -0.00067
Si1 -0.00198 -0.00106 -0.00332
Si2 0.00118 0.00189 0.00458
Si3 -0.00497 0.00357 -0.00363
Se1 -0.00233 0.00290 -0.00174
Se2 -0.00187 0.00265 -0.00030
Se3 -0.40274 0.07878 -0.03476
Y1 -0.00340 0.00249 -0.00027
Y2 -0.00010 0.00057 0.00302

F9 moved by 0.00250 0.01479 0.00002
F1 -0.00070 0.00088 0.00015
F2 -0.00071 0.00025 0.00072
F3 0.00036 0.00037 0.00174
F4 0.00017 -0.00017 0.00090
F5 0.00047 -0.00147 0.00635
F6 0.00038 -0.00048 -0.00066
F7 0.00693 -0.00283 -0.00162
F8 0.00128 -0.00088 -0.00186
F9 0.03163 -0.07579 -0.00673
F10 -0.00070 0.00158 0.00265
F11 -0.00030 -0.00054 -0.00023
F12 0.00160 0.00282 -0.00091
F13 -0.01894 0.01587 0.01164
F14 0.00023 0.00101 -0.00039
F15 0.00142 0.00126 -0.00443
F16 -0.02115 0.01110 -0.01528
F17 0.00136 0.00168 0.00155
F18 0.00163 -0.00082 -0.00109
F19 -0.00111 -0.00289 0.00360
F20 0.02288 -0.00784 0.00406
F21 0.00054 0.00037 -0.00039
F22 -0.00036 -0.00276 0.00011
F23 0.00022 0.00188 0.00019
F24 0.00017 -0.00071 -0.00011
F25 -0.00013 -0.00188 0.00022
F26 -0.00150 -0.00009 -0.00141
F27 0.00067 0.00047 0.00017
F28 -0.00145 -0.00156 0.00283
F29 0.00911 0.00159 -0.00656
F30 0.00486 -0.00401 -0.00112
Si1 -0.00281 0.00084 0.00492
Si2 0.00076 0.00163 0.00296
Si3 -0.00456 0.00091 -0.00276
Se1 -0.00441 0.00160 -0.00042
Se2 -0.00082 0.00069 -0.00415
Se3 -0.02583 0.05570 0.00910
Y1 -0.00067 -0.00002 -0.00334
Y2 -0.00045 0.00224 -0.00039

F9 moved by -0.00250 -0.01479 -0.00002
F1 -0.00039 0.00056 0.00015
F2 -0.00044 0.00010 0.00021
F3 0.00065 -0.00068 0.00048
F4 0.00006 -0.00002 0.00140
F5 -0.00020 -0.00290 0.00651
F6 0.00107 -0.00027 0.00083
F7 0.00722 -0.00288 -0.00115
F8 -0.00019 -0.00038 -0.00015
F9 0.00090 0.06892 0.01139
F10 -0.00021 0.00148 0.00316
F11 -0.00024 -0.00044 -0.00030
F12 0.00200 0.00036 -0.00061
F13 0.01895 -0.01351 -0.01106
F14 0.00023 0.00037 -0.00032
F15 0.00104 -0.00076 -0.00420
F16 0.02083 0.00112 -0.00186
F17 0.00111 0.00134 0.00121
F18 0.00037 0.00089 -0.00311
F19 -0.00107 -0.00359 0.00411
F20 -0.02547 -0.00103 -0.01655
F21 0.00006 0.00007 -0.00082
F22 0.00024 0.00097 0.00049
F23 -0.00020 -0.00195 0.00158
F24 0.00023 -0.00026 -0.00035
F25 -0.00026 -0.00084 -0.00068
F26 -0.00091 -0.00033 -0.00257
F27 0.00052 0.00006 0.00052
F28 -0.00193 -0.00152 0.00361
F29 -0.00726 -0.00416 0.00705
F30 0.00075 -0.00749 -0.00129
Si1 -0.00084 -0.00099 -0.00638
Si2 0.00063 0.00209 0.00421
Si3 -0.00359 0.01040 -0.00327
Se1 -0.00519 0.00194 -0.00217
Se2 -0.00128 0.00295 -0.00290
Se3 -0.00800 -0.04998 0.00761
Y1 0.00133 -0.00054 0.00675
Y2 -0.00049 0.00089 -0.00154

F9 moved by 0.00087 0.00359 0.01454
F1 -0.00116 0.00100 0.00122
F2 -0.00078 0.00027 0.00130
F3 0.00026 0.00073 0.00237
F4 -0.00008 -0.00006 0.00206
F5 0.00045 -0.00188 0.00587
F6 0.00089 -0.00048 0.00060
F7 0.00731 -0.00307 -0.00099
F8 0.00028 -0.00068 -0.00071
F9 -0.04938 -0.01774 -0.06668
F10 -0.00021 0.00137 0.00310
F11 -0.00033 -0.00014 0.00098
F12 0.00173 0.00189 -0.00136
F13 -0.01446 0.01396 0.00354
F14 0.00022 0.00063 0.00020
F15 0.00081 0.00066 -0.00540
F16 0.01768 -0.00403 -0.00766
F17 0.00134 0.00170 0.00189
F18 0.00222 0.00062 0.00227
F19 -0.00104 -0.00346 0.00460
F20 0.03837 -0.00140 0.00323
F21 0.00079 0.00042 0.00013
F22 -0.00059 -0.00137 0.00042
F23 0.00002 0.00022 0.00130
F24 0.00034 -0.00042 0.00047
F25 -0.00058 -0.00189 0.00142
F26 -0.00152 -0.00001 -0.00109
F27 0.00049 -0.00037 0.00145
F28 -0.00200 -0.00259 0.00445
F29 -0.00234 -0.00330 0.00035
F30 0.00283 -0.00428 -0.00192
Si1 -0.00096 0.00065 -0.00288
Si2 0.00070 0.00155 0.00060
Si3 -0.00386 0.00391 0.00025
Se1 -0.00520 0.00330 -0.00386
Se2 -0.00019 0.00071 -0.00724
Se3 0.00835 0.01246 0.06343
Y1 0.00035 -0.00141 -0.00326
Y2 -0.00070 0.00251 -0.00442

F9 moved by -0.00087 -0.00359 -0.01454
F1 0.00007 0.00045 -0.00092
F2 -0.00038 0.00008 -0.00037
F3 0.00075 -0.00105 -0.00014
F4 0.00031 -0.00013 0.00024
F5 -0.00017 -0.00250 0.00698
F6 0.00057 -0.00026 -0.00043
F7 0.00684 -0.00264 -0.00177
F8 0.00079 -0.00058 -0.00128
F9 0.08128 0.01112 0.07151
F10 -0.00070 0.00169 0.00271
F11 -0.00022 -0.00084 -0.00151
F12 0.00188 0.00127 -0.00015
F13 0.01418 -0.01145 -0.00249
F14 0.00023 0.00076 -0.00090
F15 0.00165 -0.00016 -0.00323
F16 -0.01816 0.01608 -0.00977
F17 0.00113 0.00133 0.00087
F18 -0.00027 -0.00059 -0.00663
F19 -0.00114 -0.00301 0.00311
F20 -0.04013 -0.00692 -0.01557
F21 -0.00018 0.00002 -0.00134
F22 0.00049 -0.00041 0.00015
F23 0.00001 -0.00030 0.00050
F24 0.00006 -0.00055 -0.00093
F25 0.00020 -0.00083 -0.00188
F26 -0.00089 -0.00041 -0.00288
F27 0.00069 0.00090 -0.00076
F28 -0.00138 -0.00050 0.00200
F29 0.00394 0.00061 0.00040
F30 0.00287 -0.00717 -0.00048
Si1 -0.00271 -0.00085 0.00135
Si2 0.00069 0.00217 0.00657
Si3 -0.00430 0.00742 -0.00628
Se1 -0.00440 0.00023 0.00128
Se2 -0.00191 0.00293 0.00018
Se3 -0.04169 -0.00737 -0.04725
Y1 0.00029 0.00088 0.00665
Y2 -0.00024 0.00061 0.00249

F10 moved by 0.01500 0.00000 -0.00001
F1 0.00170 -0.00195 -0.00030
F2 -0.00207 0.00051 0.00134
F3 0.00097 0.00018 -0.00015
F4 -0.00001 -0.00012 0.00152
F5 -0.00040 -0.00226 0.00721
F6 0.00102 -0.00042 0.00055
F7 -0.00679 -0.01769 -0.02063
F8 0.00041 -0.00061 -0.00046
F9 0.01620 -0.00362 0.00245
F10 -0.08095 -0.07534 -0.05925
F11 -0.00053 0.00913 0.01123
F12 0.00121 0.00182 0.00077
F13 -0.00008 0.00168 0.00167
F14 -0.00008 -0.00054 0.00095
F15 0.00369 -0.00121 -0.00881
F16 0.00088 0.00345 -0.00654
F17 0.00211 0.00191 0.00105
F18 0.00111 0.00009 -0.00157
F19 0.00647 -0.00030 -0.00186
F20 -0.00163 -0.00464 -0.00655
F21 0.00162 0.00048 0.00120
F22 -0.00006 -0.00080 0.00079
F23 -0.00002 -0.00026 0.00138
F24 0.00014 0.00185 0.00114
F25 0.00021 -0.00118 -0.00045
F26 -0.00156 -0.00003 -0.00095
F27 -0.00717 -0.00610 -0.00691
F28 -0.00326 0.00922 -0.00025
F29 0.00070 -0.00154 0.00122
F30 0.00203 -0.00622 -0.00078
Si1 -0.00179 0.00007 -0.00271
Si2 0.00361 0.00037 -0.00654
Si3 0.00055 0.00613 -0.00772
Se1 0.08182 0.08211 0.09098
Se2 -0.00384 -0.00030 0.00401
Se3 -0.01557 0.00490 0.00603
Y1 0.00013 -0.00083 -0.00091
Y2 -0.00072 0.00208 -0.00217

F10 moved by -0.01500 0.00000 0.00001
F1 -0.00286 0.00345 0.00058
F2 0.00092 -0.00016 -0.00042
F3 0.00003 -0.00050 0.00241
F4 0.00025 -0.00007 0.00078
F5 0.00068 -0.00211 0.00563
F6 0.00042 -0.00033 -0.00039
F7 0.02069 0.01222 0.01794
F8 0.00068 -0.00066 -0.00154
F9 0.01499 -0.00293 0.00184
F10 0.08189 0.07715 0.06405
F11 0.00002 -0.01009 -0.01179
F12 0.00241 0.00133 -0.00231
F13 -0.00051 0.00126 -0.00068
F14 0.00054 0.00193 -0.00166
F15 -0.00114 0.00166 0.00003
F16 -0.00168 0.00891 -0.01093
F17 0.00036 0.00109 0.00173
F18 0.00089 0.00000 -0.00262
F19 -0.00907 -0.00628 0.00980
F20 -0.00133 -0.00404 -0.00627
F21 -0.00102 -0.00004 -0.00242
F22 -0.00007 -0.00098 -0.00021
F23 0.00004 0.00018 0.00040
F24 0.00027 -0.00283 -0.00160
F25 -0.00061 -0.00154 0.00001
F26 -0.00084 -0.00039 -0.00304
F27 0.00837 0.00657 0.00745
F28 -0.00023 -0.01222 0.00673
F29 0.00089 -0.00116 -0.00056
F30 0.00371 -0.00526 -0.00161
Si1 -0.00187 -0.00025 0.00124
Si2 -0.00224 0.00335 0.01377
Si3 -0.00875 0.00520 0.00169
Se1 -0.09249 -0.07752 -0.09242
Se2 0.00178 0.00396 -0.01126
Se3 -0.01541 -0.00024 0.01108
Y1 0.00053 0.00028 0.00434
Y2 -0.00020 0.00104 0.00025

F10 moved by 0.00250 0.01479 0.00002
F1 0.00283 -0.00355 0.00101
F2 -0.00169 0.00104 0.00249
F3 0.00145 0.00073 -0.00088
F4 0.00004 -0.00014 0.00174
F5 -0.00062 -0.00275 0.00876
F6 0.00112 -0.00035 0.00085
F7 -0.00169 0.00648 0.01011
F8 0.00042 -0.00049 -0.00012
F9 0.01591 -0.00333 0.00202
F10 -0.09206 -0.21676 -0.15144
F11 -0.00039 0.00705 0.01066
F12 0.00152 0.00225 0.00284
F13 -0.00029 0.00085 0.00139
F14 0.00003 -0.00088 0.00122
F15 -0.00141 -0.00054 -0.00061
F16 -0.00099 0.00610 -0.00937
F17 0.00033 0.00166 -0.00011
F18 0.00109 -0.00001 -0.00135
F19 0.00214 -0.00221 -0.00048
F20 -0.00167 -0.00416 -0.00688
F21 0.00170 0.00057 0.00158
F22 -0.00005 -0.00069 0.00092
F23 -0.00005 -0.00030 0.00169
F24 0.00030 0.00205 0.00119
F25 0.00014 -0.00119 -0.00044
F26 -0.00146 -0.00001 -0.00030
F27 -0.00459 -0.01135 -0.01007
F28 0.01636 0.03388 0.00923
F29 0.00065 -0.00102 0.00141
F30 0.00304 -0.00812 -0.00104
Si1 -0.00184 -0.00020 -0.00382
Si2 0.00248 -0.00010 -0.00830
Si3 -0.00041 0.00915 -0.01665
Se1 0.07654 0.17944 0.14145
Se2 -0.00314 0.00193 0.00673
Se3 -0.01566 0.00342 0.00975
Y1 0.00052 -0.00076 -0.00238
Y2 -0.00057 0.00229 -0.00281

F10 moved by -0.00250 -0.01479 -0.00002
F1 -0.00398 0.00505 -0.00070
F2 0.00055 -0.00069 -0.00156
F3 -0.00050 -0.00104 0.00318
F4 0.00020 -0.00005 0.00056
F5 0.00090 -0.00162 0.00409
F6 0.00032 -0.00039 -0.00068
F7 0.01571 -0.01195 -0.01245
F8 0.00067 -0.00077 -0.00188
F9 0.01531 -0.00324 0.00228
F10 0.08607 0.21019 0.14586
F11 -0.00012 -0.00806 -0.01124
F12 0.00211 0.00090 -0.00443
F13 -0.00030 0.00209 -0.00039
F14 0.00043 0.00226 -0.00193
F15 0.00386 0.00110 -0.00799
F16 0.00024 0.00615 -0.00802
F17 0.00217 0.00137 0.00290
F18 0.00091 0.00009 -0.00284
F19 -0.00436 -0.00422 0.00820
F20 -0.00129 -0.00456 -0.00596
F21 -0.00110 -0.00013 -0.00280
F22 -0.00009 -0.00109 -0.00034
F23 0.00008 0.00022 0.00009
F24 0.00010 -0.00304 -0.00166
F25 -0.00055 -0.00153 0.00001
F26 -0.00094 -0.00041 -0.00368
F27 0.00573 0.01193 0.01062
F28 -0.01870 -0.03486 -0.00244
F29 0.00094 -0.00169 -0.00074
F30 0.00268 -0.00335 -0.00133
Si1 -0.00181 0.00003 0.00233
Si2 -0.00113 0.00382 0.01554
Si3 -0.00780 0.00204 0.01066
Se1 -0.08181 -0.16855 -0.13329
Se2 0.00110 0.00160 -0.01395
Se3 -0.01533 0.00138 0.00733
Y1 0.00014 0.00020 0.00578
Y2 -0.00036 0.00083 0.00087

F10 moved by 0.00087 0.00359 0.01454
F1 0.00431 -0.00474 0.00106
F2 -0.00248 0.00126 0.00355
F3 0.00161 -0.00051 -0.00224
F4 -0.00095 0.00008 0.00440
F5 -0.00146 -0.00257 0.01114
F6 0.00189 -0.00010 0.00220
F7 -0.00477 0.01033 0.00393
F8 0.00006 -0.00030 0.00144
F9 0.01602 -0.00361 0.00238
F10 -0.08742 -0.19525 -0.26371
F11 -0.00039 0.01224 0.01626
F12 0.00170 0.00336 0.00470
F13 -0.00007 0.00121 0.00356
F14 0.00013 -0.00032 0.00252
F15 -0.00560 0.00176 0.00399
F16 0.00036 0.00369 -0.00733
F17 0.00043 0.00120 -0.00050
F18 0.00137 -0.00103 0.00050
F19 -0.00164 -0.00218 -0.00099
F20 -0.00178 -0.00458 -0.00711
F21 0.00277 0.00071 0.00305
F22 -0.00012 -0.00097 0.00224
F23 -0.00017 -0.00011 0.00274
F24 0.00013 0.00206 0.00246
F25 0.00039 -0.00191 0.00075
F26 -0.00183 0.00018 0.00149
F27 0.00104 -0.00602 0.02760
F28 -0.00422 -0.00054 -0.01818
F29 0.00030 -0.00124 0.00344
F30 0.00166 -0.00962 0.00616
Si1 -0.00139 -0.00047 -0.00961
Si2 0.00356 -0.00084 -0.01501
Si3 0.00130 0.00513 -0.02584
Se1 0.09594 0.17912 0.24106
Se2 -0.00193 0.00449 0.00987
Se3 -0.01582 0.00628 0.00626
Y1 0.00038 -0.00037 -0.00766
Y2 -0.00327 0.00415 -0.01059

F10 moved by -0.00087 -0.00359 -0.01454
F1 -0.00540 0.00619 -0.00083
F2 0.00132 -0.00091 -0.00263
F3 -0.00059 0.00022 0.00446
F4 0.00117 -0.00027 -0.00210
F5 0.00176 -0.00181 0.00168
F6 -0.00045 -0.00065 -0.00204
F7 0.01871 -0.01560 -0.00649
F8 0.00103 -0.00097 -0.00344
F9 0.01519 -0.00295 0.00193
F10 0.07875 0.18244 0.25370
F11 -0.00010 -0.01307 -0.01671
F12 0.00191 -0.00031 -0.00640
F13 -0.00052 0.00175 -0.00256
F14 0.00034 0.00170 -0.00322
F15 0.00833 -0.00131 -0.01274
F16 -0.00112 0.00859 -0.01005
F17 0.00202 0.00184 0.00323
F18 0.00063 0.00111 -0.00470
F19 -0.00048 -0.00425 0.00862
F20 -0.00117 -0.00410 -0.00567
F21 -0.00216 -0.00027 -0.00427
F22 -0.00002 -0.00082 -0.00167
F23 0.00019 0.00002 -0.00096
F24 0.00027 -0.00304 -0.00293
F25 -0.00077 -0.00080 -0.00124
F26 -0.00058 -0.00060 -0.00548
F27 0.00019 0.00643 -0.02550
F28 0.00070 -0.00284 0.02433
F29 0.00128 -0.00147 -0.00277
F30 0.00412 -0.00171 -0.00881
Si1 -0.00225 0.00030 0.00814
Si2 -0.00218 0.00453 0.02223
Si3 -0.00964 0.00626 0.02012
Se1 -0.09768 -0.15992 -0.22900
Se2 -0.00018 -0.00093 -0.01677
Se3 -0.01514 -0.00160 0.01073
Y1 0.00028 -0.00021 0.01112
Y2 0.00226 -0.00100 0.00866

F11 moved by 0.01500 0.00000 -0.00001
F1 -0.00021 -0.00105 -0.00015
F2 0.03778 -0.01013 -0.03287
F3 0.00187 -0.00237 0.00135
F4 0.00035 0.00008 0.00117
F5 -0.00003 -0.00225 0.00692
F6 0.00060 -0.00046 0.00009
F7 0.01085 0.00431 0.00495
F8 0.00073 -0.00046 -0.00118
F9 0.01566 -0.00332 0.00210
F10 -0.00072 0.00143 0.00278
F11 -0.10156 -0.00195 0.05483
F12 0.00170 0.00156 -0.00076
F13 -0.00040 0.00132 0.00009
F14 -0.00494 0.01017 -0.01245
F15 0.00119 0.00027 -0.00426
F16 -0.00029 0.00609 -0.00873
F17 0.00255 0.00203 0.00173
F18 0.00124 0.00044 -0.00192
F19 -0.00071 -0.00313 0.00376
F20 -0.00139 -0.00451 -0.00664
F21 0.01527 0.00403 0.03390
F22 0.00006 -0.00085 0.00020
F23 0.00065 0.00015 0.00066
F24 -0.00754 -0.00204 -0.00148
F25 0.00110 -0.00215 0.00015
F26 -0.00335 -0.00063 -0.00390
F27 0.00006 0.00013 0.00068
F28 -0.00230 -0.00319 0.00345
F29 0.00090 -0.00132 0.00014
F30 0.00278 -0.00571 -0.00119
Si1 -0.00259 -0.00015 -0.00051
Si2 0.05543 -0.00377 -0.04725
Si3 -0.00368 0.00563 -0.00322
Se1 0.00565 0.00647 -0.00058
Se2 -0.00467 0.00363 -0.00324
Se3 -0.01565 0.00275 0.00911
Y1 -0.00710 -0.00034 0.00412
Y2 0.00077 -0.00073 -0.00190

F11 moved by -0.01500 0.00000 0.00001
F1 -0.00090 0.00247 0.00049
F2 -0.04021 0.01084 0.03493
F3 -0.00087 0.00209 0.00087
F4 -0.00010 -0.00027 0.00113
F5 0.00031 -0.00214 0.00592
F6 0.00083 -0.00029 0.00008
F7 0.00303 -0.01026 -0.00797
F8 0.00037 -0.00080 -0.00082
F9 0.01554 -0.00324 0.00220
F10 -0.00015 0.00162 0.00303
F11 0.10113 0.00077 -0.05642
F12 0.00191 0.00158 -0.00077
F13 -0.00019 0.00162 0.00090
F14 0.00561 -0.00860 0.01154
F15 0.00127 0.00023 -0.00438
F16 -0.00045 0.00620 -0.00869
F17 -0.00005 0.00101 0.00104
F18 0.00074 -0.00035 -0.00228
F19 -0.00148 -0.00335 0.00396
F20 -0.00156 -0.00419 -0.00619
F21 -0.01467 -0.00357 -0.03460
F22 -0.00019 -0.00092 0.00037
F23 -0.00062 -0.00025 0.00112
F24 0.00796 0.00070 0.00078
F25 -0.00152 -0.00056 -0.00058
F26 0.00098 0.00020 -0.00010
F27 0.00114 0.00038 0.00004
F28 -0.00107 0.00007 0.00297
F29 0.00069 -0.00138 0.00052
F30 0.00295 -0.00578 -0.00123
Si1 -0.00108 -0.00003 -0.00098
Si2 -0.05302 0.00756 0.05454
Si3 -0.00447 0.00575 -0.00277
Se1 -0.01515 -0.00267 -0.00193
Se2 0.00253 0.00000 -0.00390
Se3 -0.01533 0.00195 0.00801
Y1 0.00777 -0.00022 -0.00076
Y2 -0.00164 0.00383 -0.00009

F11 moved by 0.00250 0.01479 0.00002
F1 -0.00286 0.00409 -0.00122
F2 -0.00634 -0.00708 0.00352
F3 -0.00212 0.00347 0.00092
F4 0.00010 0.00138 0.00091
F5 -0.00037 -0.00246 0.00819
F6 0.00060 0.00001 0.00026
F7 0.01262 -0.00130 0.00145
F8 0.00089 0.00004 -0.00086
F9 0.01574 -0.00336 0.00251
F10 0.00887 0.00737 0.01358
F11 -0.01825 -0.10576 -0.02843
F12 0.00169 0.00169 0.00018
F13 0.00002 0.00218 0.00273
F14 0.00790 0.01815 -0.03436
F15 0.00106 0.00039 -0.00308
F16 -0.00057 0.00521 -0.00731
F17 0.00219 0.00302 0.00154
F18 0.00166 0.00103 -0.00089
F19 -0.00168 -0.00023 0.00096
F20 -0.00153 -0.00430 -0.00597
F21 0.00783 -0.00631 0.01355
F22 -0.00004 0.00036 0.00118
F23 0.00039 -0.00130 0.00151
F24 -0.00330 0.04691 0.03528
F25 0.00077 0.00049 -0.00111
F26 -0.00255 -0.00248 0.00078
F27 0.00511 0.00740 -0.00894
F28 -0.00136 -0.00857 0.00565
F29 0.00062 -0.00145 0.00149
F30 0.00274 -0.00574 -0.00004
Si1 -0.00206 -0.00104 -0.00239
Si2 0.01085 0.04576 0.00200
Si3 -0.00314 0.00550 -0.00831
Se1 -0.01579 0.01760 0.00458
Se2 0.00067 -0.00880 -0.00055
Se3 -0.01562 0.00305 0.00467
Y1 -0.00120 -0.00098 -0.00436
Y2 -0.00350 -0.01393 0.00035

F11 moved by -0.00250 -0.01479 -0.00002
F1 0.00177 -0.00267 0.00160
F2 0.00564 0.00727 -0.00294
F3 0.00308 -0.00376 0.00130
F4 0.00012 -0.00154 0.00142
F5 0.00066 -0.00192 0.00460
F6 0.00084 -0.00074 -0.00009
F7 0.00135 -0.00439 -0.00427
F8 0.00020 -0.00130 -0.00114
F9 0.01547 -0.00320 0.00178
F10 -0.01005 -0.00450 -0.00811
F11 0.01816 0.10499 0.02821
F12 0.00192 0.00145 -0.00173
F13 -0.00062 0.00074 -0.00180
F14 -0.00758 -0.01680 0.03437
F15 0.00140 0.00010 -0.00560
F16 -0.00017 0.00710 -0.01013
F17 0.00029 0.00000 0.00124
F18 0.00037 -0.00099 -0.00330
F19 -0.00049 -0.00628 0.00681
F20 -0.00142 -0.00440 -0.00687
F21 -0.00752 0.00655 -0.01521
F22 -0.00010 -0.00217 -0.00061
F23 -0.00037 0.00127 0.00025
F24 0.00347 -0.04671 -0.03459
F25 -0.00117 -0.00328 0.00072
F26 0.00016 0.00202 -0.00484
F27 -0.00399 -0.00696 0.00985
F28 -0.00203 0.00568 0.00071
F29 0.00097 -0.00124 -0.00085
F30 0.00299 -0.00574 -0.00241
Si1 -0.00159 0.00081 0.00093
Si2 -0.00941 -0.04216 0.00468
Si3 -0.00504 0.00588 0.00247
Se1 0.00641 -0.01482 -0.00781
Se2 -0.00274 0.01251 -0.00671
Se3 -0.01535 0.00166 0.01253
Y1 0.00187 0.00055 0.00795
Y2 0.00253 0.01699 -0.00242

F11 moved by 0.00087 0.00359 0.01454
F1 0.00010 0.00153 -0.00705
F2 -0.02774 0.00433 0.01284
F3 0.00243 -0.00294 -0.00156
F4 -0.00062 -0.00016 -0.00065
F5 -0.00115 -0.00253 0.01153
F6 0.00199 -0.00108 0.00100
F7 0.01687 0.00157 0.00116
F8 -0.00037 -0.00115 0.00054
F9 0.01607 -0.00334 0.00347
F10 0.01286 0.01170 0.01897
F11 0.05047 -0.06453 -0.33273
F12 0.00160 0.00174 0.00181
F13 0.00076 0.00435 0.00717
F14 -0.00987 -0.03138 0.02325
F15 0.00132 0.00045 -0.00099
F16 -0.00113 0.00412 -0.00483
F17 0.00147 0.00199 -0.00030
F18 0.00148 0.00231 -0.00028
F19 -0.00164 -0.00038 -0.00073
F20 -0.00178 -0.00293 -0.00339
F21 0.03334 0.00505 0.04751
F22 0.00004 0.00091 0.00220
F23 -0.00010 -0.00296 0.00306
F24 -0.00235 0.04698 0.02333
F25 0.00183 0.00302 -0.00556
F26 -0.00470 0.00088 0.00463
F27 0.00794 0.01262 -0.01778
F28 -0.00016 -0.00122 0.01007
F29 0.00004 -0.00235 0.00464
F30 0.00252 -0.00512 0.00182
Si1 -0.00095 0.00210 -0.00620
Si2 -0.03692 0.04071 0.21616
Si3 -0.00247 0.00463 -0.01723
Se1 -0.03311 -0.01903 -0.00046
Se2 -0.00446 -0.00245 0.01330
Se3 -0.01570 0.00168 -0.00521
Y1 -0.00258 -0.00780 -0.01183
Y2 -0.00528 -0.00133 0.00830

F11 moved by -0.00087 -0.00359 -0.01454
F1 -0.00119 -0.00005 0.00742
F2 0.02652 -0.00405 -0.01215
F3 -0.00140 0.00258 0.00381
F4 0.00084 -0.00002 0.00296
F5 0.00143 -0.00185 0.00129
F6 -0.00056 0.00034 -0.00084
F7 -0.00303 -0.00733 -0.00390
F8 0.00147 -0.00011 -0.00255
F9 0.01514 -0.00322 0.00083
F10 -0.01405 -0.00889 -0.01355
F11 -0.04467 0.05968 0.30701
F12 0.00201 0.00140 -0.00335
F13 -0.00135 -0.00142 -0.00621
F14 0.01015 0.03241 -0.02386
F15 0.00114 0.00004 -0.00767
F16 0.00039 0.00818 -0.01260
F17 0.00098 0.00100 0.00306
F18 0.00052 -0.00223 -0.00393
F19 -0.00055 -0.00616 0.00850
F20 -0.00117 -0.00575 -0.00942
F21 -0.03168 -0.00460 -0.04734
F22 -0.00017 -0.00269 -0.00163
F23 0.00013 0.00289 -0.00129
F24 0.00260 -0.04692 -0.02338
F25 -0.00222 -0.00577 0.00510
F26 0.00227 -0.00131 -0.00865
F27 -0.00691 -0.01232 0.01877
F28 -0.00327 -0.00208 -0.00404
F29 0.00155 -0.00035 -0.00399
F30 0.00321 -0.00637 -0.00426
Si1 -0.00270 -0.00230 0.00476
Si2 0.03161 -0.03315 -0.18474
Si3 -0.00570 0.00677 0.01134
Se1 0.02409 0.02272 -0.00246
Se2 0.00241 0.00625 -0.02047
Se3 -0.01527 0.00299 0.02236
Y1 0.00318 0.00725 0.01538
Y2 0.00430 0.00441 -0.01028

F12 moved by 0.01500 0.00000 -0.00001
F1 -0.00054 0.00066 0.00022
F2 -0.00047 0.00010 0.00041
F3 0.00081 -0.00044 0.00075
F4 0.00047 -0.00004 0.00177
F5 0.01475 0.01411 -0.00825
F6 0.00105 -0.00065 0.00007
F7 0.00706 -0.00287 -0.00138
F8 0.00155 0.00104 0.00166
F9 0.01585 -0.00352 0.00212
F10 -0.00106 0.00132 0.00287
F11 -0.00037 -0.00059 -0.00045
F12 -0.36183 -0.29203 0.01624
F13 0.00193 0.00108 0.00094
F14 0.00003 0.00040 -0.00024
F15 0.02542 0.01799 0.00654
F16 0.00007 0.00652 -0.00901
F17 0.00141 0.00150 0.00149
F18 0.00082 0.00124 -0.00256
F19 -0.00088 -0.00352 0.00431
F20 -0.00116 -0.00426 -0.00631
F21 -0.00012 0.00033 -0.00138
F22 0.00042 -0.00035 0.00042
F23 0.00148 -0.00094 0.00128
F24 0.00010 -0.00034 -0.00022
F25 -0.00026 -0.00113 -0.00036
F26 -0.00180 -0.00029 -0.00162
F27 0.00055 0.00019 0.00041
F28 -0.00185 -0.00152 0.00349
F29 0.00294 -0.00129 0.00022
F30 -0.00471 -0.00503 -0.00155
Si1 -0.00617 -0.00044 -0.00242
Si2 0.00180 0.00191 0.00390
Si3 0.32878 0.26534 -0.01788
Se1 -0.00417 0.00199 -0.00191
Se2 -0.00180 0.00245 -0.00366
Se3 -0.01667 0.00173 0.00895
Y1 -0.00397 -0.00154 0.00299
Y2 0.00062 0.00085 -0.00180

F12 moved by -0.01500 0.00000 0.00001
F1 -0.00056 0.00079 0.00009
F2 -0.00068 0.00024 0.00053
F3 0.00020 0.00013 0.00149
F4 -0.00024 -0.00015 0.00054
F5 -0.01431 -0.01813 0.02076
F6 0.00038 -0.00010 0.00010
F7 0.00711 -0.00285 -0.00139
F8 -0.00043 -0.00232 -0.00367
F9 0.01533 -0.00303 0.00219
F10 0.00015 0.00172 0.00292
F11 -0.00017 -0.00039 -0.00008
F12 0.34796 0.27342 -0.01647
F13 -0.00254 0.00191 0.00005
F14 0.00043 0.00098 -0.00046
F15 -0.02224 -0.01694 -0.01474
F16 -0.00081 0.00577 -0.00840
F17 0.00107 0.00152 0.00128
F18 0.00118 -0.00116 -0.00162
F19 -0.00131 -0.00297 0.00342
F20 -0.00180 -0.00444 -0.00651
F21 0.00073 0.00011 0.00017
F22 -0.00055 -0.00144 0.00016
F23 -0.00147 0.00086 0.00049
F24 0.00030 -0.00063 -0.00023
F25 -0.00014 -0.00159 -0.00008
F26 -0.00060 -0.00013 -0.00234
F27 0.00064 0.00034 0.00029
F28 -0.00152 -0.00156 0.00293
F29 -0.00140 -0.00145 0.00044
F30 0.01022 -0.00683 -0.00088
Si1 0.00254 0.00030 0.00096
Si2 -0.00041 0.00181 0.00325
Si3 -0.32007 -0.23277 0.01054
Se1 -0.00544 0.00156 -0.00066
Se2 -0.00029 0.00119 -0.00345
Se3 -0.01428 0.00297 0.00813
Y1 0.00463 0.00096 0.00043
Y2 -0.00156 0.00228 -0.00017

F12 moved by 0.00250 0.01479 0.00002
F1 -0.00044 0.00054 0.00034
F2 -0.00064 0.00007 0.00014
F3 0.00079 -0.00047 0.00066
F4 0.00047 0.00003 0.00222
F5 0.01278 -0.00185 -0.00102
F6 0.00069 -0.00035 0.00067
F7 0.00685 -0.00282 -0.00121
F8 0.00276 0.00185 0.00347
F9 0.01373 -0.00178 0.00219
F10 -0.00031 0.00212 0.00460
F11 -0.00030 -0.00039 -0.00014
F12 -0.34922 -0.35342 0.01729
F13 0.00007 0.00339 0.00096
F14 0.00013 -0.00011 -0.00015
F15 0.01025 -0.00356 -0.00248
F16 -0.00024 0.00757 -0.00953
F17 0.00122 0.00141 0.00132
F18 0.00090 0.00170 -0.00291
F19 -0.00101 -0.00354 0.00412
F20 -0.00159 -0.00262 -0.00496
F21 0.00014 0.00017 -0.00118
F22 0.00050 0.00103 0.00039
F23 0.00098 -0.00206 0.00123
F24 0.00026 0.00004 -0.00039
F25 -0.00030 -0.00088 -0.00052
F26 -0.00143 -0.00039 -0.00310
F27 0.00037 -0.00024 0.00096
F28 -0.00170 -0.00167 0.00439
F29 0.00157 -0.00020 0.00092
F30 0.01807 0.02847 0.00072
Si1 -0.00531 -0.00060 -0.00446
Si2 0.00103 0.00247 0.00488
Si3 0.30832 0.33025 -0.02070
Se1 -0.00459 0.00201 -0.00402
Se2 -0.00140 0.00265 -0.00321
Se3 -0.01223 -0.00740 0.00706
Y1 -0.00143 -0.00147 0.00447
Y2 0.00033 0.00003 -0.00303

F12 moved by -0.00250 -0.01479 -0.00002
F1 -0.00066 0.00091 -0.00003
F2 -0.00051 0.00028 0.00080
F3 0.00022 0.00016 0.00158
F4 -0.00024 -0.00022 0.00007
F5 -0.01249 -0.00274 0.01389
F6 0.00075 -0.00039 -0.00050
F7 0.00731 -0.00290 -0.00155
F8 -0.00171 -0.00316 -0.00558
F9 0.01752 -0.00481 0.00211
F10 -0.00060 0.00091 0.00120
F11 -0.00024 -0.00059 -0.00037
F12 0.32679 0.33841 -0.01716
F13 -0.00067 -0.00051 0.00001
F14 0.00033 0.00150 -0.00055
F15 -0.00792 0.00381 -0.00622
F16 -0.00050 0.00468 -0.00786
F17 0.00125 0.00161 0.00145
F18 0.00112 -0.00163 -0.00128
F19 -0.00118 -0.00293 0.00358
F20 -0.00136 -0.00608 -0.00785
F21 0.00047 0.00027 -0.00002
F22 -0.00064 -0.00282 0.00019
F23 -0.00096 0.00200 0.00056
F24 0.00014 -0.00101 -0.00006
F25 -0.00010 -0.00185 0.00008
F26 -0.00097 -0.00004 -0.00085
F27 0.00081 0.00077 -0.00027
F28 -0.00167 -0.00143 0.00207
F29 -0.00001 -0.00250 -0.00027
F30 -0.01178 -0.03862 -0.00305
Si1 0.00170 0.00038 0.00299
Si2 0.00036 0.00125 0.00225
Si3 -0.29090 -0.30155 0.01312
Se1 -0.00501 0.00158 0.00141
Se2 -0.00068 0.00098 -0.00388
Se3 -0.01873 0.01219 0.01001
Y1 0.00209 0.00096 -0.00110
Y2 -0.00128 0.00310 0.00109

F12 moved by 0.00087 0.00359 0.01454
F1 -0.00115 0.00093 0.00168
F2 -0.00057 0.00015 0.00166
F3 0.00023 0.00020 0.00193
F4 0.00014 0.00036 0.00285
F5 -0.02109 -0.01772 0.01174
F6 0.00052 0.00030 0.00070
F7 0.00635 -0.00228 -0.00074
F8 0.00303 0.00260 0.00285
F9 0.01509 -0.00305 0.00159
F10 0.00108 0.00502 0.00801
F11 -0.00027 0.00047 0.00212
F12 -0.06959 -0.07181 -0.04320
F13 -0.00090 -0.00018 -0.00247
F14 0.00020 0.00065 0.00087
F15 0.02327 0.00846 -0.00721
F16 0.00008 0.00736 -0.01034
F17 0.00136 0.00153 0.00195
F18 0.00094 -0.00033 -0.00179
F19 -0.00098 -0.00396 0.00533
F20 -0.00123 -0.00502 -0.00754
F21 0.00069 0.00003 0.00063
F22 0.00030 -0.00024 -0.00001
F23 0.00017 0.00038 0.00157
F24 0.00021 -0.00071 0.00076
F25 -0.00060 -0.00182 0.00141
F26 -0.00107 -0.00076 -0.00016
F27 0.00038 -0.00076 0.00255
F28 -0.00155 -0.00143 0.00389
F29 0.00119 -0.00012 -0.00143
F30 0.00722 0.00595 -0.01105
Si1 -0.00396 -0.00274 -0.00167
Si2 0.00079 0.00238 -0.00215
Si3 0.05913 0.07100 0.04394
Se1 -0.00568 -0.00143 -0.00816
Se2 -0.00017 0.00198 -0.00824
Se3 -0.01484 0.00097 0.01436
Y1 0.00128 0.00307 -0.00031
Y2 0.00003 0.00056 -0.00594

F12 moved by -0.00087 -0.00359 -0.01454
F1 0.00005 0.00051 -0.00137
F2 -0.00058 0.00020 -0.00072
F3 0.00078 -0.00051 0.00030
F4 0.00009 -0.00055 -0.00055
F5 0.02156 0.01346 0.00109
F6 0.00093 -0.00105 -0.00053
F7 0.00780 -0.00343 -0.00202
F8 -0.00202 -0.00398 -0.00498
F9 0.01611 -0.00351 0.00271
F10 -0.00196 -0.00190 -0.00210
F11 -0.00027 -0.00144 -0.00263
F12 0.07507 0.07727 0.04327
F13 0.00030 0.00312 0.00348
F14 0.00026 0.00073 -0.00158
F15 -0.02044 -0.00795 -0.00152
F16 -0.00083 0.00492 -0.00707
F17 0.00112 0.00149 0.00081
F18 0.00107 0.00039 -0.00238
F19 -0.00121 -0.00252 0.00238
F20 -0.00173 -0.00367 -0.00528
F21 -0.00007 0.00041 -0.00183
F22 -0.00044 -0.00156 0.00059
F23 -0.00016 -0.00045 0.00022
F24 0.00020 -0.00026 -0.00121
F25 0.00021 -0.00091 -0.00185
F26 -0.00134 0.00035 -0.00381
F27 0.00080 0.00129 -0.00185
F28 -0.00181 -0.00165 0.00253
F29 0.00038 -0.00259 0.00211
F30 -0.00154 -0.01747 0.00847
Si1 0.00035 0.00256 0.00016
Si2 0.00059 0.00133 0.00929
Si3 -0.06960 -0.06200 -0.05123
Se1 -0.00395 0.00494 0.00557
Se2 -0.00192 0.00166 0.00115
Se3 -0.01614 0.00377 0.00272
Y1 -0.00060 -0.00362 0.00368
Y2 -0.00098 0.00259 0.00398

F13 moved by 0.01500 0.00000 -0.00001
F1 -0.00102 0.00084 0.00089
F2 -0.00250 0.00074 0.00185
F3 0.00033 0.00053 0.00207
F4 0.00046 0.00043 0.00067
F5 0.01268 0.00724 0.00751
F6 -0.00054 -0.00003 -0.00052
F7 0.00723 -0.00298 -0.00116
F8 0.00161 -0.00060 -0.00170
F9 0.01090 -0.02157 -0.00774
F10 -0.00024 0.00150 0.00314
F11 -0.00038 -0.00014 0.00075
F12 0.00403 0.00155 -0.00150
F13 -0.05057 -0.01788 -0.01370
F14 0.00030 0.00054 -0.00029
F15 0.00380 0.00270 -0.00718
F16 -0.00562 0.00440 -0.00807
F17 0.00131 0.00168 0.00187
F18 0.00545 -0.00490 0.00444
F19 -0.00106 -0.00336 0.00439
F20 -0.00695 0.00450 0.00690
F21 0.00143 0.00036 0.00024
F22 -0.00032 0.00584 -0.00571
F23 -0.00037 0.00241 0.00037
F24 0.00056 -0.00036 0.00007
F25 -0.00026 -0.00301 0.00184
F26 -0.00028 -0.00078 -0.00483
F27 0.00056 -0.00019 0.00113
F28 -0.00149 -0.00219 0.00398
F29 0.00051 0.00251 -0.00428
F30 0.01137 -0.00779 -0.00072
Si1 -0.00206 -0.00383 0.00314
Si2 0.00023 0.00179 0.00342
Si3 -0.01934 0.00378 0.00453
Se1 -0.00512 0.00272 -0.00325
Se2 -0.00027 0.00103 -0.00648
Se3 0.02772 0.01811 0.01418
Y1 0.00950 0.00039 0.00314
Y2 -0.00152 0.00402 -0.00336

F13 moved by -0.01500 0.00000 0.00001
F1 -0.00008 0.00061 -0.00058
F2 0.00133 -0.00039 -0.00092
F3 0.00068 -0.00084 0.00016
F4 -0.00023 -0.00063 0.00164
F5 -0.01274 -0.01199 0.00517
F6 0.00200 -0.00072 0.00069
F7 0.00691 -0.00273 -0.00160
F8 -0.00054 -0.00067 -0.00029
F9 0.02018 0.01528 0.01216
F10 -0.00066 0.00156 0.00269
F11 -0.00016 -0.00083 -0.00126
F12 -0.00044 0.00156 0.00000
F13 0.05040 0.02059 0.01434
F14 0.00016 0.00084 -0.00042
F15 -0.00136 -0.00230 -0.00137
F16 0.00485 0.00783 -0.00948
F17 0.00116 0.00134 0.00089
F18 -0.00349 0.00506 -0.00878
F19 -0.00113 -0.00312 0.00333
F20 0.00406 -0.01319 -0.01969
F21 -0.00078 0.00010 -0.00145
F22 0.00011 -0.00762 0.00627
F23 0.00040 -0.00248 0.00142
F24 -0.00016 -0.00061 -0.00053
F25 -0.00013 0.00025 -0.00227
F26 -0.00212 0.00036 0.00080
F27 0.00062 0.00072 -0.00043
F28 -0.00187 -0.00089 0.00245
F29 0.00109 -0.00524 0.00497
F30 -0.00546 -0.00371 -0.00158
Si1 -0.00159 0.00370 -0.00466
Si2 0.00115 0.00193 0.00376
Si3 0.01129 0.00779 -0.01063
Se1 -0.00449 0.00080 0.00063
Se2 -0.00182 0.00262 -0.00061
Se3 -0.05889 -0.01315 0.00306
Y1 -0.00878 -0.00094 0.00068
Y2 0.00057 -0.00090 0.00142

F13 moved by 0.00250 0.01479 0.00002
F1 -0.00144 0.00106 0.00188
F2 -0.00221 0.00078 0.00340
F3 0.00006 0.00153 0.00342
F4 0.00030 0.00176 0.00093
F5 0.01452 0.00565 0.00612
F6 0.00003 0.00102 -0.00104
F7 0.00752 -0.00328 -0.00065
F8 0.00151 0.00078 -0.00232
F9 0.00495 0.01020 0.01013
F10 -0.00020 0.00087 0.00284
F11 -0.00044 0.00033 0.00271
F12 0.00177 0.00360 -0.00305
F13 -0.02805 -0.09481 -0.01796
F14 0.00018 0.00219 0.00071
F15 0.00429 0.00313 -0.00937
F16 -0.00502 -0.00444 -0.00465
F17 0.00153 0.00199 0.00261
F18 0.00236 -0.00436 -0.00328
F19 -0.00098 -0.00352 0.00510
F20 -0.01120 0.01413 0.01932
F21 0.00261 0.00075 0.00191
F22 0.00494 0.00870 -0.01307
F23 0.00079 0.00945 0.00243
F24 0.00009 -0.00189 0.00107
F25 0.00031 -0.00673 0.00503
F26 -0.00316 -0.00038 0.00193
F27 0.00025 -0.00097 0.00218
F28 -0.00151 -0.00393 0.00580
F29 0.00147 0.00687 -0.00990
F30 0.00544 -0.01095 -0.00400
Si1 -0.00385 -0.01304 0.00769
Si2 0.00122 0.00147 -0.00476
Si3 -0.01355 0.00376 0.01068
Se1 -0.00510 0.00570 -0.00670
Se2 0.00058 -0.00025 -0.01075
Se3 0.02346 0.04569 0.01270
Y1 -0.00206 0.01416 -0.01616
Y2 -0.00139 0.00298 -0.00291

F13 moved by -0.00250 -0.01479 -0.00002
F1 0.00032 0.00039 -0.00153
F2 0.00100 -0.00041 -0.00240
F3 0.00094 -0.00182 -0.00115
F4 -0.00006 -0.00196 0.00138
F5 -0.01460 -0.01014 0.00658
F6 0.00140 -0.00179 0.00120
F7 0.00664 -0.00243 -0.00210
F8 -0.00041 -0.00206 0.00030
F9 0.02588 -0.01633 -0.00551
F10 -0.00069 0.00219 0.00300
F11 -0.00011 -0.00128 -0.00317
F12 0.00185 -0.00045 0.00152
F13 0.02684 0.09467 0.01664
F14 0.00028 -0.00078 -0.00140
F15 -0.00192 -0.00266 0.00079
F16 0.00409 0.01639 -0.01290
F17 0.00095 0.00104 0.00018
F18 -0.00027 0.00432 -0.00082
F19 -0.00121 -0.00297 0.00265
F20 0.00804 -0.02235 -0.03154
F21 -0.00192 -0.00028 -0.00307
F22 -0.00490 -0.01029 0.01323
F23 -0.00077 -0.00954 -0.00075
F24 0.00031 0.00091 -0.00149
F25 -0.00072 0.00395 -0.00540
F26 0.00070 0.00000 -0.00584
F27 0.00093 0.00147 -0.00144
F28 -0.00185 0.00081 0.00067
F29 0.00011 -0.00957 0.01047
F30 0.00027 -0.00052 0.00154
Si1 0.00021 0.01297 -0.00910
Si2 0.00018 0.00221 0.01178
Si3 0.00546 0.00744 -0.01662
Se1 -0.00452 -0.00213 0.00398
Se2 -0.00265 0.00386 0.00351
Se3 -0.05287 -0.03815 0.00635
Y1 0.00268 -0.01495 0.01961
Y2 0.00043 0.00023 0.00086

F13 moved by 0.00087 0.00359 0.01454
F1 -0.00228 0.00096 0.00423
F2 -0.00606 0.00203 0.00704
F3 -0.00034 0.00239 0.00508
F4 -0.00062 0.00016 0.00310
F5 0.01225 0.00444 -0.00165
F6 0.00055 -0.00073 -0.00192
F7 0.00755 -0.00325 0.00057
F8 0.00069 -0.00100 -0.00424
F9 0.00258 0.01263 0.00426
F10 0.00075 0.00203 0.00568
F11 -0.00069 0.00198 0.00658
F12 0.00225 0.00248 -0.00441
F13 -0.02140 -0.03762 -0.12931
F14 0.00027 0.00334 0.00143
F15 -0.00124 -0.00102 -0.00743
F16 0.00528 0.01642 0.02495
F17 0.00152 0.00190 0.00379
F18 0.01005 -0.01018 0.00072
F19 -0.00062 -0.00521 0.00825
F20 -0.00939 0.01502 0.01908
F21 0.00801 0.00261 0.00460
F22 -0.00641 -0.01949 0.00053
F23 0.00086 0.01357 -0.00030
F24 0.00014 -0.00232 0.00254
F25 0.00069 -0.01191 0.01110
F26 -0.00629 0.00139 0.00335
F27 -0.00031 -0.00298 0.00533
F28 -0.00153 -0.00529 0.00851
F29 0.00269 0.00783 -0.01764
F30 0.00628 -0.01031 -0.00517
Si1 -0.00393 -0.00066 0.01686
Si2 0.00200 -0.00054 -0.01084
Si3 -0.00688 0.00793 0.01988
Se1 -0.00593 0.00656 -0.01701
Se2 0.00249 0.00100 -0.02046
Se3 0.00680 -0.01333 0.01452
Y1 0.00252 0.01167 0.04594
Y2 -0.00225 0.00751 -0.00753

F13 moved by -0.00087 -0.00359 -0.01454
F1 0.00118 0.00050 -0.00395
F2 0.00505 -0.00173 -0.00621
F3 0.00135 -0.00272 -0.00289
F4 0.00084 -0.00037 -0.00076
F5 -0.01208 -0.00884 0.01471
F6 0.00091 -0.00002 0.00214
F7 0.00663 -0.00247 -0.00335
F8 0.00039 -0.00026 0.00230
F9 0.02842 -0.01896 -0.00007
F10 -0.00166 0.00100 0.00007
F11 0.00016 -0.00299 -0.00718
F12 0.00133 0.00070 0.00291
F13 0.02110 0.03805 0.13282
F14 0.00018 -0.00201 -0.00213
F15 0.00374 0.00155 -0.00125
F16 -0.00570 -0.00353 -0.04046
F17 0.00096 0.00112 -0.00105
F18 -0.00820 0.01041 -0.00479
F19 -0.00158 -0.00124 -0.00059
F20 0.00646 -0.02364 -0.03181
F21 -0.00760 -0.00222 -0.00588
F22 0.00632 0.01781 0.00022
F23 -0.00084 -0.01390 0.00211
F24 0.00027 0.00139 -0.00300
F25 -0.00113 0.00945 -0.01175
F26 0.00399 -0.00183 -0.00731
F27 0.00151 0.00353 -0.00466
F28 -0.00183 0.00224 -0.00215
F29 -0.00113 -0.01049 0.01842
F30 -0.00057 -0.00115 0.00273
Si1 0.00031 0.00063 -0.01860
Si2 -0.00063 0.00428 0.01804
Si3 -0.00141 0.00320 -0.02599
Se1 -0.00369 -0.00301 0.01461
Se2 -0.00463 0.00261 0.01356
Se3 -0.03712 0.02011 0.00436
Y1 -0.00264 -0.01276 -0.04869
Y2 0.00136 -0.00445 0.00551

F14 moved by 0.01500 0.00000 -0.00001
F1 0.00476 -0.00578 -0.00516
F2 0.01743 -0.03255 0.00837
F3 0.00078 -0.00085 0.00043
F4 0.00741 0.00692 -0.00157
F5 0.00003 -0.00222 0.00692
F6 0.00911 -0.00468 0.00460
F7 0.00613 -0.00272 -0.00103
F8 0.00069 0.00132 -0.00312
F9 0.01567 -0.00329 0.00215
F10 -0.00076 0.00139 0.00286
F11 -0.00564 0.00823 -0.01237
F12 0.00161 0.00151 -0.00076
F13 -0.00022 0.00141 0.00055
F14 -0.09798 -0.01901 0.00722
F15 0.00120 0.00024 -0.00422
F16 -0.00033 0.00617 -0.00875
F17 0.00132 0.00112 0.00130
F18 0.00117 0.00052 -0.00160
F19 -0.00074 -0.00323 0.00358
F20 -0.00146 -0.00441 -0.00649
F21 0.03624 0.03775 0.00646
F22 0.00100 -0.00077 -0.00018
F23 0.00538 -0.00025 -0.00250
F24 -0.00243 -0.00034 -0.00036
F25 0.00117 -0.00155 -0.00037
F26 -0.00678 -0.00698 -0.00681
F27 0.00025 0.00241 0.00353
F28 -0.00179 -0.00188 0.00344
F29 0.00152 -0.00105 0.00030
F30 0.00274 -0.00567 -0.00118
Si1 -0.00952 -0.00235 0.00287
Si2 0.04009 0.01918 0.00046
Si3 -0.00346 0.00562 -0.00351
Se1 -0.00122 0.00377 -0.00248
Se2 -0.00422 0.00492 -0.00238
Se3 -0.01568 0.00237 0.00880
Y1 -0.00868 0.00061 0.00169
Y2 0.00526 -0.00587 -0.00068

F14 moved by -0.01500 0.00000 0.00001
F1 -0.00577 0.00710 0.00535
F2 -0.01883 0.03365 -0.00769
F3 0.00024 0.00052 0.00179
F4 -0.00738 -0.00736 0.00394
F5 0.00024 -0.00216 0.00594
F6 -0.00751 0.00379 -0.00428
F7 0.00804 -0.00299 -0.00174
F8 0.00042 -0.00259 0.00114
F9 0.01554 -0.00327 0.00216
F10 -0.00013 0.00168 0.00297
F11 0.00491 -0.00933 0.01202
F12 0.00200 0.00164 -0.00076
F13 -0.00037 0.00153 0.00045
F14 0.09870 0.01983 -0.00820
F15 0.00126 0.00026 -0.00441
F16 -0.00042 0.00611 -0.00865
F17 0.00115 0.00189 0.00145
F18 0.00083 -0.00044 -0.00258
F19 -0.00145 -0.00325 0.00413
F20 -0.00150 -0.00428 -0.00632
F21 -0.03470 -0.03611 -0.00749
F22 -0.00112 -0.00104 0.00077
F23 -0.00553 0.00019 0.00444
F24 0.00282 -0.00067 -0.00009
F25 -0.00157 -0.00117 -0.00008
F26 0.00452 0.00628 0.00268
F27 0.00096 -0.00188 -0.00285
F28 -0.00157 -0.00120 0.00299
F29 0.00006 -0.00167 0.00040
F30 0.00299 -0.00582 -0.00123
Si1 0.00584 0.00221 -0.00445
Si2 -0.03919 -0.01632 0.00685
Si3 -0.00469 0.00574 -0.00250
Se1 -0.00844 -0.00030 -0.00014
Se2 0.00210 -0.00125 -0.00467
Se3 -0.01529 0.00234 0.00826
Y1 0.00926 -0.00117 0.00169
Y2 -0.00639 0.00949 -0.00130

F14 moved by 0.00250 0.01479 0.00002
F1 -0.01003 0.00607 0.00934
F2 -0.02887 0.03068 -0.00793
F3 -0.00096 0.00295 0.00352
F4 0.01176 0.00681 -0.00263
F5 0.00027 -0.00299 0.00795
F6 -0.00840 0.00024 -0.00570
F7 0.00751 -0.00477 -0.00161
F8 0.00750 0.00246 -0.00886
F9 0.01520 -0.00289 0.00201
F10 -0.00171 0.00015 0.00229
F11 0.00810 0.01689 -0.03944
F12 0.00149 0.00080 -0.00060
F13 -0.00043 0.00297 0.00288
F14 -0.03684 -0.35288 0.03949
F15 0.00131 -0.00002 -0.00393
F16 -0.00019 0.00652 -0.00896
F17 0.00225 0.00299 0.00243
F18 -0.00303 0.01101 -0.00803
F19 -0.00142 -0.00298 0.00485
F20 -0.00154 -0.00413 -0.00638
F21 0.04660 0.03409 0.00775
F22 0.00070 0.00621 -0.00067
F23 0.00065 -0.00802 0.00095
F24 0.00564 0.01763 -0.00003
F25 -0.00770 0.00905 0.00005
F26 -0.01345 0.03850 0.02648
F27 0.00267 0.00193 0.01351
F28 -0.00163 -0.00336 0.00457
F29 0.00142 -0.00127 -0.00201
F30 0.00291 -0.00572 -0.00068
Si1 -0.00626 0.00213 0.00921
Si2 0.01720 0.15847 -0.01579
Si3 -0.00414 0.00763 -0.00556
Se1 -0.00042 0.01830 -0.00502
Se2 0.00203 -0.00896 -0.01047
Se3 -0.01547 -0.00067 0.00893
Y1 0.00641 -0.01218 -0.01001
Y2 0.00090 0.02634 -0.00190

F14 moved by -0.00250 -0.01479 -0.00002
F1 0.00901 -0.00452 -0.00912
F2 0.02720 -0.03015 0.00862
F3 0.00198 -0.00328 -0.00130
F4 -0.01194 -0.00712 0.00502
F5 0.00000 -0.00141 0.00488
F6 0.00990 -0.00085 0.00592
F7 0.00662 -0.00092 -0.00114
F8 -0.00653 -0.00370 0.00705
F9 0.01601 -0.00367 0.00230
F10 0.00082 0.00292 0.00354
F11 -0.00855 -0.01787 0.03842
F12 0.00212 0.00234 -0.00093
F13 -0.00016 -0.00003 -0.00186
F14 0.03434 0.33498 -0.03678
F15 0.00115 0.00052 -0.00471
F16 -0.00056 0.00576 -0.00843
F17 0.00022 0.00004 0.00032
F18 0.00513 -0.01112 0.00405
F19 -0.00077 -0.00349 0.00283
F20 -0.00142 -0.00456 -0.00642
F21 -0.04487 -0.03310 -0.00884
F22 -0.00084 -0.00799 0.00127
F23 -0.00053 0.00799 0.00077
F24 -0.00535 -0.01881 -0.00048
F25 0.00754 -0.01192 -0.00056
F26 0.01077 -0.03812 -0.02964
F27 -0.00155 -0.00139 -0.01307
F28 -0.00174 0.00028 0.00186
F29 0.00015 -0.00141 0.00269
F30 0.00282 -0.00578 -0.00173
Si1 0.00266 -0.00255 -0.01077
Si2 -0.01354 -0.13153 0.01913
Si3 -0.00401 0.00377 -0.00042
Se1 -0.00921 -0.01492 0.00228
Se2 -0.00414 0.01258 0.00348
Se3 -0.01551 0.00537 0.00810
Y1 -0.00586 0.01190 0.01342
Y2 -0.00133 -0.02825 0.00024

F14 moved by 0.00087 0.00359 0.01454
F1 -0.00658 0.00685 0.00319
F2 0.00317 -0.00659 -0.00814
F3 0.00048 0.00023 0.00195
F4 0.00248 0.00031 -0.00343
F5 0.00014 -0.00204 0.00836
F6 0.00440 -0.00382 0.00030
F7 0.00721 -0.00284 -0.00069
F8 -0.00222 -0.00486 0.00059
F9 0.01580 -0.00327 0.00267
F10 0.00050 0.00253 0.00522
F11 -0.00982 -0.02763 0.02203
F12 0.00183 0.00156 0.00045
F13 -0.00027 0.00286 0.00259
F14 -0.00269 -0.04696 -0.07892
F15 0.00155 0.00024 -0.00282
F16 -0.00069 0.00545 -0.00721
F17 0.00151 0.00196 0.00143
F18 0.00035 0.00285 -0.00444
F19 -0.00123 -0.00306 0.00394
F20 -0.00161 -0.00355 -0.00491
F21 0.01661 0.01335 -0.00733
F22 -0.00043 0.00016 0.00008
F23 -0.00330 -0.00131 0.00223
F24 0.00056 0.00136 -0.00386
F25 -0.00009 0.00073 -0.00329
F26 -0.01118 0.03869 0.01468
F27 0.00329 0.00667 0.00628
F28 -0.00148 -0.00274 0.00551
F29 0.00039 -0.00193 0.00194
F30 0.00280 -0.00534 0.00005
Si1 -0.00097 0.00282 0.00235
Si2 0.00289 0.01681 0.04804
Si3 -0.00443 0.00519 -0.00968
Se1 -0.00610 0.00092 -0.01255
Se2 -0.00115 -0.00155 -0.00339
Se3 -0.01543 0.00159 0.00290
Y1 0.00443 -0.00541 0.00362
Y2 -0.00070 0.00975 0.01027

F14 moved by -0.00087 -0.00359 -0.01454
F1 0.00564 -0.00553 -0.00295
F2 -0.00411 0.00663 0.00918
F3 0.00054 -0.00056 0.00027
F4 -0.00223 -0.00047 0.00575
F5 0.00014 -0.00234 0.00449
F6 -0.00292 0.00304 -0.00014
F7 0.00694 -0.00286 -0.00208
F8 0.00326 0.00352 -0.00253
F9 0.01541 -0.00329 0.00163
F10 -0.00140 0.00054 0.00059
F11 0.00953 0.02733 -0.02286
F12 0.00178 0.00159 -0.00197
F13 -0.00033 0.00008 -0.00161
F14 0.00317 0.04799 0.07829
F15 0.00091 0.00026 -0.00582
F16 -0.00005 0.00683 -0.01020
F17 0.00096 0.00105 0.00134
F18 0.00166 -0.00279 0.00026
F19 -0.00096 -0.00342 0.00377
F20 -0.00135 -0.00514 -0.00790
F21 -0.01611 -0.01307 0.00590
F22 0.00029 -0.00194 0.00050
F23 0.00325 0.00124 -0.00043
F24 -0.00017 -0.00237 0.00341
F25 -0.00030 -0.00349 0.00286
F26 0.00852 -0.03798 -0.01822
F27 -0.00221 -0.00639 -0.00581
F28 -0.00189 -0.00032 0.00090
F29 0.00119 -0.00077 -0.00126
F30 0.00293 -0.00615 -0.00247
Si1 -0.00267 -0.00301 -0.00384
Si2 -0.00161 -0.01394 -0.04095
Si3 -0.00373 0.00618 0.00368
Se1 -0.00354 0.00253 0.00999
Se2 -0.00093 0.00525 -0.00370
Se3 -0.01554 0.00312 0.01418
Y1 -0.00373 0.00490 -0.00011
Y2 -0.00031 -0.00624 -0.01216

F15 moved by 0.01500 0.00000 -0.00001
F1 -0.00117 0.00107 0.00086
F2 -0.00036 0.00010 0.00080
F3 0.00078 -0.00031 0.00131
F4 0.00028 0.00002 0.00157
F5 -0.00747 -0.00296 0.00553
F6 0.00033 -0.00022 0.00000
F7 0.00758 -0.00333 -0.00168
F8 0.00151 -0.00025 -0.00034
F9 0.01468 -0.00292 0.00168
F10 0.00192 -0.00153 -0.00361
F11 -0.00031 -0.00065 -0.00012
F12 0.02527 0.00659 0.01876
F13 0.00228 0.00422 -0.00292
F14 0.00020 0.00078 -0.00004
F15 -0.31543 0.07302 -0.26024
F16 0.00185 0.00901 -0.00983
F17 0.00125 0.00143 0.00184
F18 0.00050 -0.00007 -0.00163
F19 -0.00014 -0.00420 0.00680
F20 -0.00127 -0.00545 -0.00747
F21 0.00019 0.00014 -0.00029
F22 0.00029 -0.00099 -0.00017
F23 0.00017 0.00015 0.00084
F24 0.00022 -0.00069 0.00008
F25 -0.00058 -0.00151 0.00057
F26 -0.00105 -0.00032 -0.00115
F27 0.00077 0.00051 0.00007
F28 -0.00200 -0.00169 0.00297
F29 0.00163 -0.00247 -0.00202
F30 0.01260 -0.02070 0.01039
Si1 -0.00349 -0.00037 0.00060
Si2 0.00067 0.00206 0.00201
Si3 0.27911 -0.05815 0.22886
Se1 -0.00287 0.00360 0.00076
Se2 -0.00137 0.00290 -0.00726
Se3 -0.01750 0.00148 0.01262
Y1 0.00087 0.00040 0.00237
Y2 0.00011 0.00131 -0.00251

F15 moved by -0.01500 0.00000 0.00001
F1 0.00006 0.00039 -0.00054
F2 -0.00079 0.00025 0.00014
F3 0.00023 0.00000 0.00092
F4 -0.00005 -0.00021 0.00074
F5 0.00791 -0.00148 0.00767
F6 0.00111 -0.00052 0.00018
F7 0.00658 -0.00238 -0.00108
F8 -0.00043 -0.00101 -0.00167
F9 0.01651 -0.00363 0.00262
F10 -0.00290 0.00462 0.00954
F11 -0.00023 -0.00032 -0.00039
F12 -0.02240 -0.00373 -0.02096
F13 -0.00287 -0.00123 0.00386
F14 0.00026 0.00061 -0.00066
F15 0.33122 -0.07792 0.27078
F16 -0.00255 0.00336 -0.00758
F17 0.00122 0.00159 0.00093
F18 0.00150 0.00014 -0.00255
F19 -0.00204 -0.00230 0.00097
F20 -0.00169 -0.00324 -0.00535
F21 0.00042 0.00029 -0.00090
F22 -0.00042 -0.00080 0.00075
F23 -0.00016 -0.00022 0.00095
F24 0.00019 -0.00028 -0.00053
F25 0.00018 -0.00122 -0.00100
F26 -0.00134 -0.00010 -0.00281
F27 0.00042 0.00002 0.00063
F28 -0.00136 -0.00140 0.00345
F29 -0.00006 -0.00025 0.00268
F30 -0.00690 0.00953 -0.01305
Si1 -0.00014 0.00018 -0.00209
Si2 0.00070 0.00166 0.00512
Si3 -0.29999 0.07477 -0.25361
Se1 -0.00677 -0.00005 -0.00331
Se2 -0.00071 0.00076 0.00011
Se3 -0.01345 0.00319 0.00450
Y1 -0.00016 -0.00093 0.00102
Y2 -0.00106 0.00182 0.00054

F15 moved by 0.00250 0.01479 0.00002
F1 -0.00038 0.00053 0.00017
F2 -0.00057 0.00014 0.00037
F3 0.00060 -0.00032 0.00081
F4 0.00011 0.00004 0.00144
F5 -0.00267 -0.01143 0.00431
F6 0.00094 -0.00020 0.00060
F7 0.00690 -0.00299 -0.00123
F8 0.00040 -0.00013 -0.00016
F9 0.01498 -0.00213 0.00225
F10 -0.00146 0.00043 0.00359
F11 -0.00026 -0.00037 -0.00005
F12 0.02290 -0.00414 0.01147
F13 0.00262 0.00441 -0.00218
F14 0.00021 0.00044 -0.00024
F15 0.02006 -0.05511 0.02382
F16 0.00236 0.01008 -0.00946
F17 0.00092 0.00133 0.00111
F18 0.00098 0.00057 -0.00270
F19 -0.00107 -0.00361 0.00407
F20 -0.00213 -0.00056 -0.00439
F21 0.00025 0.00014 -0.00068
F22 0.00013 0.00058 0.00035
F23 0.00012 -0.00082 0.00129
F24 0.00021 -0.00033 -0.00028
F25 -0.00020 -0.00113 -0.00050
F26 -0.00116 -0.00040 -0.00230
F27 0.00028 -0.00032 0.00081
F28 -0.00205 -0.00198 0.00477
F29 -0.00032 0.00123 0.00264
F30 -0.02089 0.00320 -0.01390
Si1 -0.00186 -0.00126 -0.00384
Si2 0.00073 0.00207 0.00371
Si3 -0.02074 0.06379 -0.02802
Se1 -0.00370 0.00358 -0.00438
Se2 -0.00066 0.00262 -0.00266
Se3 -0.01538 -0.00920 0.00695
Y1 0.00028 0.00035 0.00386
Y2 -0.00042 0.00088 -0.00143

F15 moved by -0.00250 -0.01479 -0.00002
F1 -0.00073 0.00092 0.00015
F2 -0.00058 0.00021 0.00057
F3 0.00041 0.00001 0.00142
F4 0.00012 -0.00023 0.00087
F5 0.00302 0.00696 0.00873
F6 0.00050 -0.00054 -0.00043
F7 0.00726 -0.00272 -0.00154
F8 0.00070 -0.00112 -0.00183
F9 0.01623 -0.00443 0.00205
F10 0.00058 0.00260 0.00218
F11 -0.00028 -0.00060 -0.00046
F12 -0.01953 0.00737 -0.01305
F13 -0.00316 -0.00145 0.00309
F14 0.00024 0.00095 -0.00046
F15 -0.02012 0.05689 -0.03531
F16 -0.00301 0.00229 -0.00793
F17 0.00156 0.00169 0.00166
F18 0.00102 -0.00050 -0.00148
F19 -0.00111 -0.00288 0.00365
F20 -0.00080 -0.00819 -0.00843
F21 0.00036 0.00030 -0.00051
F22 -0.00026 -0.00237 0.00023
F23 -0.00010 0.00075 0.00051
F24 0.00019 -0.00064 -0.00016
F25 -0.00020 -0.00159 0.00007
F26 -0.00124 -0.00003 -0.00166
F27 0.00090 0.00085 -0.00010
F28 -0.00132 -0.00111 0.00167
F29 0.00193 -0.00395 -0.00202
F30 0.02617 -0.01454 0.01131
Si1 -0.00180 0.00105 0.00235
Si2 0.00065 0.00165 0.00340
Si3 0.01549 -0.05393 0.02501
Se1 -0.00590 -0.00002 0.00176
Se2 -0.00143 0.00101 -0.00448
Se3 -0.01561 0.01393 0.01019
Y1 0.00041 -0.00086 -0.00048
Y2 -0.00052 0.00225 -0.00056

F15 moved by 0.00087 0.00359 0.01454
F1 -0.00146 0.00105 0.00239
F2 -0.00072 0.00020 0.00216
F3 0.00059 -0.00018 0.00175
F4 -0.00023 0.00044 0.00306
F5 0.01045 -0.01173 0.03765
F6 0.00096 0.00053 0.00135
F7 0.00610 -0.00201 -0.00064
F8 0.00048 -0.00003 0.00014
F9 0.01487 -0.00301 0.00111
F10 -0.00502 0.00557 0.01056
F11 -0.00021 0.00076 0.00284
F12 0.01760 0.00040 -0.00083
F13 -0.00237 -0.00229 -0.00198
F14 0.00032 0.00100 0.00108
F15 -0.24849 0.05787 -0.30248
F16 0.00201 0.00954 -0.01198
F17 0.00145 0.00139 0.00232
F18 0.00100 -0.00144 -0.00069
F19 0.00052 -0.00502 0.00898
F20 -0.00104 -0.00574 -0.00903
F21 0.00123 -0.00007 0.00184
F22 -0.00007 -0.00062 0.00064
F23 -0.00064 0.00089 0.00188
F24 0.00031 -0.00094 0.00113
F25 -0.00087 -0.00237 0.00266
F26 -0.00059 -0.00062 0.00033
F27 0.00041 -0.00100 0.00307
F28 -0.00199 -0.00092 0.00376
F29 -0.00026 0.00169 0.00089
F30 0.00440 -0.00839 -0.00897
Si1 -0.00106 -0.00304 -0.00438
Si2 -0.00008 0.00217 -0.00410
Si3 0.22043 -0.04189 0.26726
Se1 -0.00417 -0.00338 -0.01115
Se2 -0.00064 0.00379 -0.01142
Se3 -0.01631 0.00180 0.01973
Y1 0.00359 0.00411 -0.00373
Y2 -0.00044 0.00146 -0.00718

F15 moved by -0.00087 -0.00359 -0.01454
F1 0.00035 0.00040 -0.00207
F2 -0.00044 0.00015 -0.00122
F3 0.00042 -0.00014 0.00048
F4 0.00046 -0.00062 -0.00073
F5 -0.01056 0.00770 -0.02598
F6 0.00050 -0.00128 -0.00116
F7 0.00805 -0.00370 -0.00212
F8 0.00060 -0.00123 -0.00211
F9 0.01632 -0.00355 0.00318
F10 0.00394 -0.00247 -0.00465
F11 -0.00033 -0.00173 -0.00334
F12 -0.01413 0.00280 -0.00050
F13 0.00177 0.00521 0.00302
F14 0.00014 0.00038 -0.00178
F15 0.26783 -0.06373 0.30548
F16 -0.00272 0.00279 -0.00546
F17 0.00103 0.00163 0.00045
F18 0.00101 0.00153 -0.00348
F19 -0.00264 -0.00149 -0.00112
F20 -0.00192 -0.00295 -0.00381
F21 -0.00062 0.00052 -0.00305
F22 -0.00005 -0.00116 -0.00003
F23 0.00067 -0.00099 -0.00008
F24 0.00009 -0.00003 -0.00158
F25 0.00046 -0.00036 -0.00308
F26 -0.00183 0.00020 -0.00429
F27 0.00078 0.00152 -0.00235
F28 -0.00139 -0.00214 0.00266
F29 0.00186 -0.00442 -0.00020
F30 0.00159 -0.00328 0.00680
Si1 -0.00261 0.00287 0.00279
Si2 0.00149 0.00154 0.01122
Si3 -0.24507 0.05939 -0.28430
Se1 -0.00541 0.00686 0.00850
Se2 -0.00146 -0.00012 0.00427
Se3 -0.01467 0.00292 -0.00257
Y1 -0.00298 -0.00469 0.00706
Y2 -0.00049 0.00167 0.00515

F16 moved by 0.01500 0.00000 -0.00001
F1 -0.00032 0.00075 -0.00050
F2 -0.00051 0.00017 0.00010
F3 0.00042 0.00002 0.00113
F4 0.00038 -0.00002 0.00023
F5 0.00005 -0.00213 0.00693
F6 -0.00025 -0.00039 -0.00097
F7 0.00778 -0.00283 0.00045
F8 0.00156 -0.00064 -0.00179
F9 0.00718 -0.02300 0.02590
F10 0.00085 0.00066 0.00382
F11 -0.00019 -0.00070 -0.00099
F12 0.00224 0.00162 -0.00033
F13 -0.00550 -0.00226 0.00747
F14 0.00028 0.00087 -0.00072
F15 0.00341 0.00255 -0.00261
F16 -0.05048 -0.04001 0.02961
F17 0.00132 0.00164 0.00123
F18 0.00102 -0.00007 -0.00210
F19 -0.00124 -0.00211 0.00246
F20 -0.00748 0.00060 -0.00302
F21 0.00016 0.00025 -0.00091
F22 -0.00039 -0.00144 -0.00199
F23 0.00028 0.00120 -0.00015
F24 0.00019 -0.00062 -0.00054
F25 -0.00010 -0.00132 -0.00098
F26 -0.00109 -0.00031 -0.00229
F27 0.00074 0.00076 -0.00036
F28 0.00086 -0.00113 0.00274
F29 0.00071 0.00439 -0.00579
F30 0.00475 -0.00650 -0.00168
Si1 -0.00311 -0.00093 0.00591
Si2 0.00052 0.00189 0.00509
Si3 -0.00668 0.00572 -0.00614
Se1 -0.00599 0.00058 0.00028
Se2 -0.00116 0.00082 -0.00162
Se3 0.04953 0.05989 -0.06095
Y1 0.00101 0.00022 0.00219
Y2 -0.00068 0.00181 0.00088

F16 moved by -0.01500 0.00000 0.00001
F1 -0.00079 0.00070 0.00083
F2 -0.00065 0.00018 0.00085
F3 0.00059 -0.00034 0.00109
F4 -0.00016 -0.00016 0.00210
F5 0.00024 -0.00226 0.00590
F6 0.00171 -0.00036 0.00117
F7 0.00637 -0.00289 -0.00317
F8 -0.00048 -0.00062 -0.00019
F9 0.02375 0.01684 -0.02191
F10 -0.00171 0.00235 0.00203
F11 -0.00035 -0.00026 0.00050
F12 0.00136 0.00151 -0.00120
F13 0.00497 0.00522 -0.00626
F14 0.00018 0.00051 0.00003
F15 -0.00100 -0.00214 -0.00607
F16 0.05128 0.05307 -0.04788
F17 0.00115 0.00138 0.00154
F18 0.00099 0.00015 -0.00207
F19 -0.00094 -0.00440 0.00529
F20 0.00440 -0.00949 -0.00981
F21 0.00046 0.00020 -0.00029
F22 0.00027 -0.00034 0.00260
F23 -0.00025 -0.00130 0.00195
F24 0.00021 -0.00035 0.00010
F25 -0.00030 -0.00141 0.00057
F26 -0.00132 -0.00011 -0.00167
F27 0.00043 -0.00026 0.00109
F28 -0.00423 -0.00197 0.00377
F29 0.00088 -0.00713 0.00654
F30 0.00105 -0.00501 -0.00081
Si1 -0.00052 0.00076 -0.00754
Si2 0.00087 0.00182 0.00200
Si3 -0.00145 0.00572 0.00021
Se1 -0.00359 0.00301 -0.00295
Se2 -0.00092 0.00287 -0.00553
Se3 -0.08182 -0.05604 0.07896
Y1 -0.00037 -0.00078 0.00113
Y2 -0.00026 0.00132 -0.00291

F16 moved by 0.00250 0.01479 0.00002
F1 -0.00035 0.00116 -0.00124
F2 -0.00043 0.00006 -0.00038
F3 0.00014 0.00083 0.00197
F4 0.00055 -0.00005 -0.00073
F5 -0.00033 -0.00170 0.00761
F6 -0.00062 -0.00034 -0.00190
F7 0.00587 -0.00285 -0.00216
F8 0.00174 -0.00059 -0.00271
F9 0.00305 0.00028 -0.00522
F10 -0.00290 0.00184 0.00064
F11 -0.00031 -0.00145 -0.00221
F12 0.00224 0.00297 0.00018
F13 -0.00286 -0.00927 0.01451
F14 0.00027 0.00110 -0.00121
F15 0.00431 0.00401 -0.00165
F16 -0.05598 -0.24388 0.17054
F17 0.00185 0.00222 0.00141
F18 0.00108 -0.00054 -0.00325
F19 -0.00110 0.00059 -0.00043
F20 0.00974 0.03913 -0.01512
F21 -0.00010 0.00017 -0.00135
F22 -0.00045 -0.00198 -0.00266
F23 0.00036 0.00200 -0.00075
F24 0.00011 -0.00084 -0.00096
F25 0.00021 -0.00118 -0.00191
F26 -0.00097 -0.00042 -0.00268
F27 0.00091 0.00180 -0.00176
F28 -0.00131 -0.00210 0.00284
F29 0.00162 0.00451 -0.00813
F30 0.00233 -0.00633 0.00064
Si1 -0.00381 -0.00138 0.01012
Si2 0.00052 0.00217 0.00709
Si3 -0.00490 0.00173 -0.00944
Se1 -0.00206 0.00137 0.00534
Se2 -0.00159 -0.00236 -0.00035
Se3 0.04287 0.20682 -0.16214
Y1 0.00089 0.00100 0.00352
Y2 -0.00052 0.00150 0.00389

F16 moved by -0.00250 -0.01479 -0.00002
F1 -0.00077 0.00030 0.00156
F2 -0.00073 0.00028 0.00132
F3 0.00087 -0.00115 0.00027
F4 -0.00032 -0.00014 0.00305
F5 0.00061 -0.00267 0.00522
F6 0.00207 -0.00040 0.00208
F7 0.00824 -0.00284 -0.00064
F8 -0.00066 -0.00068 0.00073
F9 0.02800 -0.00682 0.00934
F10 0.00205 0.00125 0.00522
F11 -0.00023 0.00048 0.00169
F12 0.00136 0.00018 -0.00171
F13 0.00225 0.01225 -0.01337
F14 0.00019 0.00029 0.00051
F15 -0.00200 -0.00362 -0.00706
F16 0.05252 0.24508 -0.17498
F17 0.00061 0.00079 0.00136
F18 0.00093 0.00062 -0.00093
F19 -0.00110 -0.00718 0.00828
F20 -0.01214 -0.04527 0.00183
F21 0.00071 0.00028 0.00014
F22 0.00033 0.00020 0.00325
F23 -0.00034 -0.00209 0.00255
F24 0.00030 -0.00013 0.00051
F25 -0.00061 -0.00155 0.00149
F26 -0.00144 0.00000 -0.00129
F27 0.00028 -0.00126 0.00246
F28 -0.00206 -0.00095 0.00355
F29 -0.00003 -0.00723 0.00883
F30 0.00338 -0.00510 -0.00305
Si1 0.00017 0.00120 -0.01169
Si2 0.00087 0.00155 0.00005
Si3 -0.00320 0.00957 0.00353
Se1 -0.00753 0.00204 -0.00795
Se2 -0.00050 0.00602 -0.00682
Se3 -0.07140 -0.19338 0.16673
Y1 -0.00025 -0.00156 -0.00017
Y2 -0.00041 0.00163 -0.00588

F16 moved by 0.00087 0.00359 0.01454
F1 -0.00129 0.00064 0.00240
F2 -0.00120 0.00047 0.00240
F3 0.00045 0.00002 0.00166
F4 -0.00046 -0.00007 0.00368
F5 0.00102 -0.00201 0.00523
F6 0.00218 -0.00040 0.00212
F7 0.01160 -0.00396 0.00404
F8 -0.00068 -0.00071 0.00065
F9 0.02417 -0.01127 0.00328
F10 0.00110 0.00055 0.00384
F11 -0.00029 0.00066 0.00281
F12 0.00162 0.00115 -0.00194
F13 -0.00033 0.00261 0.03468
F14 0.00019 0.00053 0.00100
F15 0.00095 0.00065 -0.00668
F16 0.02213 0.10638 -0.21230
F17 0.00098 0.00125 0.00197
F18 0.00175 -0.00062 -0.00019
F19 -0.00101 -0.00628 0.00763
F20 0.00544 0.01410 -0.02993
F21 0.00155 0.00052 0.00102
F22 -0.00016 -0.00142 0.00351
F23 -0.00028 -0.00072 0.00262
F24 0.00032 -0.00033 0.00112
F25 -0.00064 -0.00262 0.00314
F26 -0.00197 0.00020 -0.00010
F27 0.00022 -0.00184 0.00322
F28 -0.00143 -0.00220 0.00474
F29 0.00041 -0.00757 0.00727
F30 0.00222 -0.00492 -0.00267
Si1 -0.00002 0.00124 -0.01092
Si2 0.00096 0.00126 -0.00316
Si3 -0.00405 0.00597 0.00402
Se1 -0.00824 0.00577 -0.00853
Se2 0.00020 0.00361 -0.01004
Se3 -0.05544 -0.10190 0.19390
Y1 -0.00143 -0.00105 -0.00759
Y2 -0.00050 0.00232 -0.00791

F16 moved by -0.00087 -0.00359 -0.01454
F1 0.00019 0.00081 -0.00207
F2 0.00005 -0.00013 -0.00146
F3 0.00057 -0.00034 0.00055
F4 0.00068 -0.00012 -0.00135
F5 -0.00076 -0.00238 0.00765
F6 -0.00073 -0.00035 -0.00192
F7 0.00274 -0.00178 -0.00657
F8 0.00176 -0.00055 -0.00262
F9 0.00701 0.00486 0.00104
F10 -0.00200 0.00248 0.00195
F11 -0.00025 -0.00163 -0.00331
F12 0.00199 0.00200 0.00044
F13 -0.00033 0.00018 -0.03570
F14 0.00027 0.00084 -0.00169
F15 0.00153 -0.00015 -0.00195
F16 -0.02453 -0.10072 0.20067
F17 0.00148 0.00177 0.00080
F18 0.00024 0.00071 -0.00398
F19 -0.00118 -0.00027 0.00014
F20 -0.00848 -0.02284 0.01719
F21 -0.00095 -0.00008 -0.00222
F22 0.00004 -0.00033 -0.00291
F23 0.00030 0.00061 -0.00081
F24 0.00009 -0.00063 -0.00156
F25 0.00023 -0.00010 -0.00357
F26 -0.00043 -0.00062 -0.00387
F27 0.00097 0.00235 -0.00251
F28 -0.00193 -0.00087 0.00166
F29 0.00117 0.00487 -0.00653
F30 0.00351 -0.00655 0.00027
Si1 -0.00361 -0.00143 0.00928
Si2 0.00042 0.00246 0.01027
Si3 -0.00412 0.00538 -0.01010
Se1 -0.00142 -0.00218 0.00595
Se2 -0.00229 0.00006 0.00293
Se3 0.02618 0.11336 -0.18097
Y1 0.00210 0.00048 0.01100
Y2 -0.00044 0.00081 0.00588

F17 moved by 0.01500 0.00000 -0.00001
F1 -0.01433 -0.00168 0.00006
F2 -0.00083 0.00019 0.00047
F3 0.03936 -0.00607 -0.00386
F4 0.00055 0.00069 0.00398
F5 0.00015 -0.00218 0.00657
F6 0.00048 -0.00036 0.00042
F7 0.00788 -0.00275 -0.00142
F8 0.00088 -0.00061 -0.00040
F9 0.01546 -0.00313 0.00223
F10 0.00042 0.00047 0.00230
F11 0.00102 0.00024 -0.00025
F12 0.00198 0.00153 -0.00064
F13 -0.00022 0.00175 0.00071
F14 0.00032 0.00170 -0.00032
F15 0.00125 -0.00008 -0.00403
F16 -0.00029 0.00676 -0.00912
F17 -0.32425 -0.13317 -0.07676
F18 0.00107 -0.00033 -0.00186
F19 0.00178 0.01379 -0.00688
F20 -0.00184 -0.00346 -0.00550
F21 0.00064 0.00037 -0.00098
F22 -0.00031 -0.00141 0.00059
F23 -0.00007 0.00066 0.00117
F24 0.00236 -0.00114 -0.00053
F25 -0.00492 -0.00233 -0.00171
F26 -0.00111 -0.00010 -0.00215
F27 0.01190 0.00185 -0.00165
F28 -0.00155 -0.00078 0.00213
F29 0.00069 -0.00136 0.00075
F30 0.00295 -0.00584 -0.00119
Si1 -0.00109 -0.00042 -0.00366
Si2 -0.00112 0.00087 0.00468
Si3 -0.00457 0.00614 -0.00381
Se1 -0.00749 0.00230 0.00191
Se2 0.29000 0.12163 0.08658
Se3 -0.01530 0.00037 0.00746
Y1 0.00080 -0.00022 0.00258
Y2 -0.00258 0.00608 0.00211

F17 moved by -0.01500 0.00000 0.00001
F1 0.01312 0.00294 0.00012
F2 -0.00036 0.00017 0.00046
F3 -0.03618 0.00558 0.00587
F4 -0.00032 -0.00087 -0.00165
F5 0.00013 -0.00220 0.00627
F6 0.00097 -0.00039 -0.00025
F7 0.00626 -0.00295 -0.00134
F8 0.00021 -0.00065 -0.00160
F9 0.01575 -0.00343 0.00207
F10 -0.00133 0.00263 0.00352
F11 -0.00158 -0.00124 -0.00023
F12 0.00164 0.00162 -0.00089
F13 -0.00037 0.00120 0.00028
F14 0.00014 -0.00033 -0.00038
F15 0.00122 0.00057 -0.00461
F16 -0.00045 0.00553 -0.00829
F17 0.30511 0.12434 0.07225
F18 0.00095 0.00040 -0.00233
F19 -0.00394 -0.01986 0.01440
F20 -0.00111 -0.00520 -0.00729
F21 -0.00001 0.00007 -0.00021
F22 0.00017 -0.00038 -0.00001
F23 0.00010 -0.00074 0.00062
F24 -0.00199 0.00015 0.00013
F25 0.00450 -0.00040 0.00106
F26 -0.00131 -0.00032 -0.00182
F27 -0.01077 -0.00119 0.00240
F28 -0.00181 -0.00231 0.00430
F29 0.00090 -0.00135 -0.00008
F30 0.00278 -0.00565 -0.00123
Si1 -0.00255 0.00024 0.00215
Si2 0.00255 0.00289 0.00240
Si3 -0.00360 0.00523 -0.00218
Se1 -0.00214 0.00117 -0.00453
Se2 -0.27234 -0.10623 -0.08570
Se3 -0.01569 0.00429 0.00961
Y1 -0.00014 -0.00037 0.00086
Y2 0.00154 -0.00297 -0.00414

F17 moved by 0.00250 0.01479 0.00002
F1 0.00378 0.01639 0.01647
F2 -0.00136 0.00048 -0.00015
F3 -0.00973 -0.01299 -0.00472
F4 0.00047 0.00017 0.00302
F5 0.00014 -0.00214 0.00646
F6 0.00094 -0.00052 0.00095
F7 0.00689 -0.00211 -0.00144
F8 0.00058 -0.00058 -0.00036
F9 0.01566 -0.00310 0.00231
F10 0.00010 0.00141 0.00243
F11 0.00044 0.00105 -0.00015
F12 0.00182 0.00147 -0.00069
F13 -0.00011 0.00197 0.00081
F14 -0.00014 0.00239 -0.00024
F15 0.00115 0.00003 -0.00434
F16 -0.00023 0.00694 -0.00922
F17 -0.18300 -0.15034 -0.06437
F18 0.00140 -0.00053 -0.00198
F19 0.02349 0.01762 -0.00178
F20 -0.00177 -0.00287 -0.00470
F21 0.00066 0.00062 -0.00088
F22 -0.00029 -0.00152 0.00053
F23 0.00001 0.00069 0.00113
F24 0.00126 -0.00136 -0.00066
F25 -0.00244 -0.00538 -0.00450
F26 -0.00129 -0.00002 -0.00228
F27 0.00387 0.00226 -0.00035
F28 -0.00164 -0.00005 0.00156
F29 0.00073 -0.00143 0.00092
F30 0.00285 -0.00570 -0.00127
Si1 -0.00175 -0.00008 -0.00347
Si2 0.00051 -0.00033 0.00515
Si3 -0.00412 0.00595 -0.00310
Se1 -0.00456 -0.00281 0.00227
Se2 0.16060 0.12867 0.05946
Se3 -0.01573 -0.00047 0.00685
Y1 0.00053 -0.00072 0.00319
Y2 0.00032 0.00695 -0.00288

F17 moved by -0.00250 -0.01479 -0.00002
F1 -0.00467 -0.01415 -0.01543
F2 0.00021 -0.00013 0.00110
F3 0.01042 0.01273 0.00689
F4 -0.00023 -0.00037 -0.00073
F5 0.00014 -0.00225 0.00640
F6 0.00051 -0.00024 -0.00078
F7 0.00729 -0.00361 -0.00132
F8 0.00051 -0.00069 -0.00163
F9 0.01554 -0.00346 0.00199
F10 -0.00100 0.00163 0.00338
F11 -0.00100 -0.00205 -0.00038
F12 0.00179 0.00168 -0.00082
F13 -0.00048 0.00097 0.00018
F14 0.00059 -0.00103 -0.00046
F15 0.00131 0.00047 -0.00429
F16 -0.00051 0.00535 -0.00820
F17 0.17594 0.14955 0.06381
F18 0.00061 0.00062 -0.00221
F19 -0.02454 -0.02323 0.00916
F20 -0.00118 -0.00583 -0.00813
F21 -0.00005 -0.00018 -0.00032
F22 0.00016 -0.00026 0.00004
F23 0.00002 -0.00078 0.00066
F24 -0.00087 0.00041 0.00021
F25 0.00201 0.00270 0.00389
F26 -0.00112 -0.00040 -0.00169
F27 -0.00273 -0.00182 0.00108
F28 -0.00172 -0.00305 0.00490
F29 0.00085 -0.00127 -0.00024
F30 0.00289 -0.00578 -0.00114
Si1 -0.00192 -0.00009 0.00197
Si2 0.00089 0.00404 0.00197
Si3 -0.00403 0.00543 -0.00292
Se1 -0.00507 0.00654 -0.00493
Se2 -0.15412 -0.12299 -0.06345
Se3 -0.01525 0.00518 0.01026
Y1 0.00013 0.00013 0.00020
Y2 -0.00125 -0.00378 0.00097

F17 moved by 0.00087 0.00359 0.01454
F1 0.00221 0.01542 0.00816
F2 -0.00037 -0.00007 -0.00031
F3 -0.01972 -0.00957 -0.01164
F4 0.00050 0.00062 0.00365
F5 -0.00012 -0.00231 0.00757
F6 0.00111 -0.00003 0.00130
F7 0.00667 -0.00248 -0.00188
F8 0.00050 -0.00040 0.00020
F9 0.01601 -0.00314 0.00265
F10 -0.00063 0.00007 0.00130
F11 0.00026 0.00000 -0.00195
F12 0.00191 0.00146 -0.00015
F13 0.00022 0.00270 0.00269
F14 0.00007 0.00218 -0.00054
F15 0.00165 -0.00016 -0.00333
F16 -0.00048 0.00638 -0.00825
F17 -0.12231 -0.08903 -0.10840
F18 0.00056 -0.00058 -0.00061
F19 -0.01653 -0.01282 -0.00764
F20 -0.00191 -0.00204 -0.00356
F21 0.00004 0.00012 -0.00100
F22 0.00010 -0.00100 0.00161
F23 0.00000 0.00021 0.00154
F24 0.00071 -0.00200 -0.00056
F25 0.00420 -0.00249 0.01936
F26 -0.00118 -0.00023 -0.00179
F27 0.00687 0.00517 -0.00309
F28 -0.00182 0.00013 0.00112
F29 0.00053 -0.00150 0.00211
F30 0.00294 -0.00588 -0.00078
Si1 -0.00170 -0.00092 -0.00580
Si2 0.00030 0.00154 0.00636
Si3 -0.00469 0.00644 -0.00629
Se1 -0.00485 -0.00073 0.00712
Se2 0.14286 0.09107 0.10272
Se3 -0.01597 -0.00095 0.00339
Y1 -0.00029 0.00280 -0.00202
Y2 0.00243 0.00199 -0.00323

F17 moved by -0.00087 -0.00359 -0.01454
F1 -0.00312 -0.01332 -0.00761
F2 -0.00078 0.00042 0.00123
F3 0.02050 0.00915 0.01393
F4 -0.00026 -0.00081 -0.00135
F5 0.00040 -0.00208 0.00528
F6 0.00033 -0.00071 -0.00113
F7 0.00748 -0.00324 -0.00087
F8 0.00059 -0.00086 -0.00221
F9 0.01520 -0.00342 0.00165
F10 -0.00028 0.00301 0.00453
F11 -0.00081 -0.00096 0.00144
F12 0.00169 0.00168 -0.00137
F13 -0.00082 0.00023 -0.00170
F14 0.00039 -0.00079 -0.00017
F15 0.00080 0.00066 -0.00532
F16 -0.00026 0.00589 -0.00915
F17 0.12007 0.08949 0.11013
F18 0.00143 0.00066 -0.00357
F19 0.01409 0.00622 0.01536
F20 -0.00103 -0.00669 -0.00931
F21 0.00056 0.00033 -0.00022
F22 -0.00022 -0.00078 -0.00103
F23 0.00003 -0.00030 0.00024
F24 -0.00030 0.00105 0.00009
F25 -0.00440 -0.00030 -0.01876
F26 -0.00122 -0.00019 -0.00220
F27 -0.00567 -0.00467 0.00381
F28 -0.00155 -0.00322 0.00534
F29 0.00106 -0.00120 -0.00144
F30 0.00279 -0.00560 -0.00164
Si1 -0.00197 0.00073 0.00432
Si2 0.00109 0.00214 0.00082
Si3 -0.00345 0.00492 0.00030
Se1 -0.00475 0.00430 -0.00980
Se2 -0.14015 -0.08527 -0.11015
Se3 -0.01499 0.00570 0.01370
Y1 0.00094 -0.00331 0.00543
Y2 -0.00335 0.00116 0.00138

F18 moved by 0.01500 0.00000 -0.00001
F1 -0.00381 0.00157 0.00266
F2 0.00471 -0.00024 -0.00245
F3 0.00063 -0.00045 0.00128
F4 0.00324 -0.00090 0.00059
F5 -0.00156 -0.00182 0.00713
F6 0.00010 0.00360 -0.00214
F7 0.00740 -0.00315 -0.00128
F8 0.01349 -0.01420 -0.00280
F9 0.01523 -0.00258 0.00328
F10 -0.00034 0.00160 0.00327
F11 -0.00002 0.00012 0.00006
F12 0.00163 0.00149 -0.00079
F13 0.00420 0.00203 0.00959
F14 0.00040 -0.00352 -0.00001
F15 0.00073 0.00031 -0.00431
F16 -0.00036 0.00621 -0.00794
F17 0.00130 0.00191 0.00083
F18 -0.10970 0.05302 0.03009
F19 -0.00151 -0.00263 0.00310
F20 -0.00177 -0.00349 -0.00538
F21 -0.00572 0.00111 -0.00207
F22 0.01361 0.00657 0.00050
F23 0.00112 -0.01105 0.00240
F24 0.00522 0.00544 0.00808
F25 0.00504 0.00436 -0.02655
F26 0.01042 0.00378 -0.00164
F27 0.00160 -0.00058 0.00275
F28 -0.00162 -0.00190 0.00365
F29 0.00196 -0.00111 0.00021
F30 0.00299 -0.00473 -0.00203
Si1 -0.01419 0.00038 -0.00025
Si2 -0.00272 -0.00437 0.00198
Si3 -0.00208 0.00395 -0.00270
Se1 -0.00497 0.00312 -0.00311
Se2 -0.00244 -0.00107 -0.00076
Se3 -0.01717 -0.00247 0.00360
Y1 0.06095 -0.04570 -0.01143
Y2 0.01406 0.00538 -0.00738

F18 moved by -0.01500 0.00000 0.00001
F1 0.00269 -0.00012 -0.00233
F2 -0.00581 0.00058 0.00331
F3 0.00037 0.00015 0.00096
F4 -0.00299 0.00071 0.00168
F5 0.00183 -0.00253 0.00570
F6 0.00122 -0.00434 0.00229
F7 0.00677 -0.00257 -0.00148
F8 -0.01242 0.01326 0.00086
F9 0.01593 -0.00397 0.00101
F10 -0.00057 0.00146 0.00256
F11 -0.00051 -0.00110 -0.00059
F12 0.00199 0.00165 -0.00072
F13 -0.00475 0.00090 -0.00842
F14 0.00007 0.00480 -0.00070
F15 0.00173 0.00018 -0.00433
F16 -0.00039 0.00607 -0.00946
F17 0.00118 0.00112 0.00193
F18 0.10834 -0.04946 -0.03297
F19 -0.00068 -0.00385 0.00462
F20 -0.00119 -0.00519 -0.00742
F21 0.00630 -0.00059 0.00089
F22 -0.01343 -0.00815 0.00010
F23 -0.00113 0.01074 -0.00058
F24 -0.00480 -0.00641 -0.00869
F25 -0.00555 -0.00702 0.02578
F26 -0.01288 -0.00434 -0.00241
F27 -0.00039 0.00108 -0.00198
F28 -0.00174 -0.00119 0.00279
F29 -0.00040 -0.00159 0.00049
F30 0.00276 -0.00676 -0.00037
Si1 0.01067 -0.00062 -0.00122
Si2 0.00396 0.00814 0.00524
Si3 -0.00609 0.00742 -0.00329
Se1 -0.00464 0.00045 0.00048
Se2 0.00036 0.00467 -0.00635
Se3 -0.01373 0.00711 0.01341
Y1 -0.05683 0.04147 0.01381
Y2 -0.01517 -0.00219 0.00543

F18 moved by 0.00250 0.01479 0.00002
F1 0.00348 0.00025 -0.00379
F2 -0.00310 0.00105 0.00493
F3 0.00098 -0.00113 0.00014
F4 -0.00187 0.00063 0.00099
F5 0.00224 0.00526 0.00011
F6 0.01365 0.01122 0.00005
F7 0.00678 -0.00217 -0.00159
F8 -0.01571 0.01211 0.00180
F9 0.01711 -0.00429 0.00314
F10 -0.00039 0.00149 0.00188
F11 0.00016 0.00057 0.00184
F12 0.00295 0.00302 -0.00156
F13 -0.00446 -0.00191 -0.00731
F14 0.00073 0.01098 -0.00018
F15 0.00104 0.00081 -0.00595
F16 -0.00048 0.00560 -0.00911
F17 0.00089 0.00106 0.00081
F18 0.03298 -0.09928 0.01295
F19 -0.00100 -0.00317 0.00302
F20 -0.00110 -0.00530 -0.00757
F21 0.00503 0.00987 0.00996
F22 0.00157 -0.00780 0.00066
F23 0.00011 0.01143 0.00032
F24 0.00015 -0.00762 0.00297
F25 0.00537 -0.01376 -0.00223
F26 -0.00266 0.00408 0.00296
F27 -0.00100 0.00280 -0.00640
F28 -0.00176 -0.00063 0.00185
F29 0.00014 -0.00104 0.00303
F30 0.00365 -0.00566 -0.00310
Si1 -0.00251 -0.00537 -0.00493
Si2 -0.00437 -0.00334 -0.00884
Si3 -0.00729 0.00118 0.00584
Se1 -0.00559 -0.00294 0.00282
Se2 -0.00247 0.00545 -0.00014
Se3 -0.01630 0.01006 0.01145
Y1 -0.02333 0.03677 0.00561
Y2 -0.00354 0.02969 -0.01647

F18 moved by -0.00250 -0.01479 -0.00002
F1 -0.00453 0.00117 0.00406
F2 0.00195 -0.00069 -0.00402
F3 0.00003 0.00082 0.00208
F4 0.00209 -0.00084 0.00133
F5 -0.00201 -0.00987 0.01291
F6 -0.01185 -0.01161 0.00007
F7 0.00738 -0.00354 -0.00118
F8 0.01640 -0.01310 -0.00372
F9 0.01407 -0.00227 0.00115
F10 -0.00051 0.00157 0.00392
F11 -0.00071 -0.00153 -0.00237
F12 0.00065 0.00012 0.00005
F13 0.00386 0.00490 0.00831
F14 -0.00028 -0.00959 -0.00053
F15 0.00142 -0.00031 -0.00267
F16 -0.00026 0.00669 -0.00831
F17 0.00159 0.00195 0.00196
F18 -0.03175 0.09876 -0.01502
F19 -0.00118 -0.00332 0.00472
F20 -0.00185 -0.00340 -0.00526
F21 -0.00444 -0.00967 -0.01144
F22 -0.00172 0.00593 -0.00007
F23 -0.00006 -0.01144 0.00147
F24 0.00029 0.00669 -0.00335
F25 -0.00598 0.01094 0.00214
F26 0.00020 -0.00457 -0.00697
F27 0.00214 -0.00224 0.00699
F28 -0.00160 -0.00244 0.00456
F29 0.00143 -0.00169 -0.00232
F30 0.00207 -0.00579 0.00069
Si1 -0.00121 0.00535 0.00334
Si2 0.00580 0.00690 0.01603
Si3 -0.00082 0.01011 -0.01194
Se1 -0.00404 0.00643 -0.00536
Se2 0.00038 -0.00175 -0.00700
Se3 -0.01462 -0.00534 0.00568
Y1 0.02563 -0.03826 -0.00261
Y2 0.00210 -0.02511 0.01267

F18 moved by 0.00087 0.00359 0.01454
F1 -0.00206 0.00043 0.00209
F2 0.00033 0.00096 -0.00102
F3 0.00000 0.00144 0.00295
F4 0.00199 -0.00085 -0.00304
F5 0.00014 -0.00489 0.00591
F6 0.00014 0.00127 -0.00499
F7 0.00698 -0.00305 -0.00060
F8 -0.00454 0.00520 -0.00625
F9 0.02046 -0.00326 0.00663
F10 0.00008 0.00217 0.00508
F11 0.00002 0.00093 0.00180
F12 0.00163 0.00120 -0.00046
F13 0.00522 -0.00169 0.00168
F14 0.00082 -0.00285 -0.00118
F15 0.00162 -0.00030 -0.00318
F16 -0.00040 0.00486 -0.00661
F17 0.00138 0.00148 0.00268
F18 0.03714 -0.01501 -0.10164
F19 -0.00052 -0.00485 0.00714
F20 -0.00099 -0.00253 -0.00379
F21 0.00047 0.00780 0.00244
F22 0.00281 -0.00047 -0.00350
F23 0.00001 0.00282 -0.00110
F24 0.00692 0.00359 0.00687
F25 -0.02334 -0.00341 0.02705
F26 -0.00071 0.00050 -0.00518
F27 0.00040 -0.00205 0.00399
F28 -0.00168 -0.00324 0.00608
F29 0.00119 -0.00056 -0.00153
F30 0.00251 -0.00791 0.00045
Si1 -0.00158 -0.00417 0.01013
Si2 -0.00402 -0.00353 0.00493
Si3 -0.00384 0.01076 -0.00584
Se1 -0.00489 0.00441 -0.00973
Se2 0.00111 0.00279 -0.01365
Se3 -0.02208 0.00096 -0.00011
Y1 -0.02708 0.02613 0.03220
Y2 0.00445 -0.01509 0.04335

F18 moved by -0.00087 -0.00359 -0.01454
F1 0.00095 0.00102 -0.00176
F2 -0.00153 -0.00061 0.00201
F3 0.00101 -0.00176 -0.00071
F4 -0.00177 0.00067 0.00538
F5 0.00016 0.00052 0.00688
F6 0.00127 -0.00208 0.00516
F7 0.00717 -0.00266 -0.00216
F8 0.00562 -0.00648 0.00420
F9 0.01087 -0.00327 -0.00214
F10 -0.00098 0.00090 0.00074
F11 -0.00056 -0.00190 -0.00230
F12 0.00198 0.00194 -0.00107
F13 -0.00572 0.00453 -0.00071
F14 -0.00037 0.00433 0.00049
F15 0.00084 0.00079 -0.00547
F16 -0.00033 0.00741 -0.01079
F17 0.00109 0.00154 0.00008
F18 -0.03569 0.01381 0.09914
F19 -0.00168 -0.00162 0.00054
F20 -0.00194 -0.00615 -0.00901
F21 0.00017 -0.00756 -0.00371
F22 -0.00298 -0.00137 0.00404
F23 0.00002 -0.00282 0.00287
F24 -0.00674 -0.00465 -0.00757
F25 0.02371 0.00079 -0.02826
F26 -0.00173 -0.00089 0.00125
F27 0.00079 0.00256 -0.00326
F28 -0.00168 0.00016 0.00036
F29 0.00041 -0.00213 0.00215
F30 0.00321 -0.00361 -0.00284
Si1 -0.00206 0.00400 -0.01160
Si2 0.00543 0.00724 0.00208
Si3 -0.00433 0.00067 -0.00009
Se1 -0.00472 -0.00088 0.00710
Se2 -0.00319 0.00082 0.00660
Se3 -0.00900 0.00378 0.01720
Y1 0.02813 -0.02687 -0.02826
Y2 -0.00577 0.01986 -0.04658

F19 moved by 0.01500 0.00000 -0.00001
F1 0.00357 0.00561 -0.02089
F2 -0.00029 -0.00026 0.00072
F3 0.00123 -0.01543 0.00816
F4 0.00009 0.00021 0.00150
F5 0.00014 -0.00228 0.00680
F6 0.00051 -0.00021 -0.00022
F7 0.01152 0.00038 -0.00037
F8 0.00063 -0.00063 -0.00096
F9 0.01564 -0.00330 0.00220
F10 0.00751 0.00357 0.00130
F11 0.00011 -0.00113 -0.00065
F12 0.00201 0.00162 -0.00067
F13 -0.00026 0.00158 0.00094
F14 0.00058 0.00030 -0.00041
F15 0.00217 0.00010 -0.00274
F16 -0.00052 0.00618 -0.00864
F17 0.00401 0.02507 -0.02033
F18 0.00059 0.00020 -0.00153
F19 -0.06346 -0.00241 0.01811
F20 -0.00156 -0.00435 -0.00636
F21 0.00021 -0.00011 -0.00068
F22 -0.00001 -0.00066 0.00054
F23 -0.00004 -0.00023 0.00099
F24 0.00068 -0.00072 0.00002
F25 -0.00417 -0.00219 0.00374
F26 -0.00111 -0.00034 -0.00182
F27 0.00534 0.00105 0.00324
F28 -0.00162 -0.00136 0.00341
F29 0.00071 -0.00133 0.00051
F30 0.00302 -0.00587 -0.00113
Si1 -0.00147 -0.00045 -0.00121
Si2 -0.00022 0.00320 0.00356
Si3 -0.00499 0.00598 -0.00386
Se1 -0.01123 0.00059 -0.00187
Se2 0.04782 -0.01505 0.01029
Se3 -0.01536 0.00258 0.00789
Y1 0.00019 0.00093 0.00007
Y2 -0.00194 -0.00085 0.00034

F19 moved by -0.01500 0.00000 0.00001
F1 -0.00466 -0.00410 0.02163
F2 -0.00088 0.00062 0.00021
F3 -0.00040 0.01489 -0.00578
F4 0.00013 -0.00041 0.00078
F5 0.00014 -0.00210 0.00603
F6 0.00093 -0.00055 0.00038
F7 0.00266 -0.00596 -0.00237
F8 0.00046 -0.00064 -0.00105
F9 0.01556 -0.00325 0.00209
F10 -0.00803 -0.00041 0.00440
F11 -0.00065 0.00020 0.00019
F12 0.00159 0.00152 -0.00086
F13 -0.00034 0.00136 0.00002
F14 -0.00013 0.00108 -0.00028
F15 0.00027 0.00039 -0.00595
F16 -0.00022 0.00613 -0.00881
F17 -0.00169 -0.02273 0.02339
F18 0.00142 -0.00012 -0.00269
F19 0.06123 -0.00502 -0.00914
F20 -0.00139 -0.00433 -0.00645
F21 0.00041 0.00056 -0.00053
F22 -0.00012 -0.00113 0.00002
F23 0.00007 0.00015 0.00079
F24 -0.00029 -0.00022 -0.00049
F25 0.00391 -0.00049 -0.00435
F26 -0.00130 -0.00007 -0.00216
F27 -0.00396 -0.00057 -0.00232
F28 -0.00174 -0.00170 0.00300
F29 0.00088 -0.00137 0.00013
F30 0.00271 -0.00561 -0.00129
Si1 -0.00218 0.00029 -0.00024
Si2 0.00162 0.00046 0.00356
Si3 -0.00314 0.00539 -0.00208
Se1 0.00161 0.00288 -0.00079
Se2 -0.05023 0.02026 -0.01939
Se3 -0.01562 0.00208 0.00925
Y1 0.00048 -0.00155 0.00343
Y2 0.00094 0.00407 -0.00232

F19 moved by 0.00250 0.01479 0.00002
F1 -0.00094 -0.00888 0.00734
F2 -0.00111 0.00122 0.00012
F3 -0.01256 0.02571 -0.01070
F4 -0.00012 -0.00088 -0.00021
F5 0.00041 -0.00204 0.00507
F6 0.00049 -0.00072 -0.00054
F7 0.01401 0.00258 0.00030
F8 0.00060 -0.00079 -0.00172
F9 0.01522 -0.00286 0.00185
F10 0.00379 0.00233 0.00338
F11 -0.00009 0.00241 0.00188
F12 0.00157 0.00132 -0.00140
F13 -0.00041 0.00123 -0.00138
F14 0.00030 0.00087 -0.00024
F15 0.00046 0.00001 -0.00573
F16 0.00074 0.00990 -0.01279
F17 0.01790 0.02266 -0.01690
F18 0.00153 0.00004 -0.00368
F19 -0.01056 -0.19998 0.16147
F20 -0.00130 -0.00319 -0.00565
F21 0.00055 0.00089 -0.00073
F22 -0.00024 -0.00121 -0.00072
F23 0.00006 0.00019 0.00036
F24 -0.00007 0.00051 -0.00099
F25 0.00394 0.00019 -0.00776
F26 -0.00120 0.00006 -0.00279
F27 0.00083 -0.00467 0.00508
F28 -0.00116 -0.00059 0.00286
F29 0.00100 -0.00112 -0.00101
F30 0.00273 -0.00555 -0.00193
Si1 -0.00200 0.00068 0.00237
Si2 0.00126 -0.00151 0.00365
Si3 -0.00316 0.00576 0.00114
Se1 -0.00822 -0.00026 -0.00696
Se2 -0.00647 0.15439 -0.13120
Se3 -0.01594 -0.00160 0.01169
Y1 0.00098 -0.00300 0.00692
Y2 -0.00276 0.00588 -0.00044

F19 moved by -0.00250 -0.01479 -0.00002
F1 -0.00010 0.01029 -0.00722
F2 -0.00006 -0.00086 0.00083
F3 0.01425 -0.02729 0.01358
F4 0.00034 0.00068 0.00251
F5 -0.00013 -0.00235 0.00778
F6 0.00094 -0.00003 0.00070
F7 0.00044 -0.00806 -0.00298
F8 0.00049 -0.00047 -0.00028
F9 0.01598 -0.00369 0.00244
F10 -0.00468 0.00067 0.00241
F11 -0.00045 -0.00337 -0.00235
F12 0.00204 0.00182 -0.00013
F13 -0.00018 0.00170 0.00235
F14 0.00016 0.00049 -0.00046
F15 0.00201 0.00047 -0.00290
F16 -0.00145 0.00250 -0.00476
F17 -0.01619 -0.02058 0.02050
F18 0.00048 0.00004 -0.00054
F19 0.00738 0.20065 -0.16419
F20 -0.00165 -0.00548 -0.00715
F21 0.00007 -0.00043 -0.00046
F22 0.00010 -0.00057 0.00129
F23 -0.00004 -0.00027 0.00143
F24 0.00048 -0.00145 0.00055
F25 -0.00422 -0.00286 0.00719
F26 -0.00121 -0.00047 -0.00118
F27 0.00034 0.00513 -0.00433
F28 -0.00219 -0.00250 0.00358
F29 0.00059 -0.00158 0.00167
F30 0.00301 -0.00594 -0.00049
Si1 -0.00165 -0.00085 -0.00384
Si2 0.00013 0.00520 0.00344
Si3 -0.00500 0.00563 -0.00713
Se1 -0.00142 0.00394 0.00430
Se2 0.00502 -0.15603 0.13337
Se3 -0.01504 0.00625 0.00546
Y1 -0.00030 0.00238 -0.00346
Y2 0.00174 -0.00270 -0.00152

F19 moved by 0.00087 0.00359 0.01454
F1 -0.01362 -0.00053 0.02162
F2 0.00027 -0.00101 0.00048
F3 0.00120 0.00817 -0.02408
F4 0.00039 0.00098 0.00336
F5 -0.00037 -0.00254 0.00910
F6 0.00168 0.00022 0.00198
F7 0.00877 -0.00119 -0.00230
F8 0.00009 -0.00018 0.00080
F9 0.01640 -0.00358 0.00287
F10 -0.00495 -0.00153 -0.00062
F11 -0.00032 -0.00265 -0.00367
F12 0.00218 0.00170 0.00049
F13 0.00019 0.00253 0.00416
F14 -0.00002 0.00178 -0.00049
F15 0.00384 -0.00009 0.00025
F16 -0.00147 0.00301 -0.00487
F17 -0.00490 0.00369 -0.01369
F18 0.00039 -0.00067 0.00105
F19 0.00897 0.11023 -0.21272
F20 -0.00178 -0.00412 -0.00549
F21 -0.00010 -0.00051 -0.00050
F22 0.00018 -0.00063 0.00225
F23 -0.00004 -0.00016 0.00202
F24 0.00076 -0.00258 0.00023
F25 -0.00931 -0.00578 0.01308
F26 -0.00126 -0.00042 -0.00072
F27 0.00268 0.00417 -0.00350
F28 -0.00183 -0.00104 0.00148
F29 0.00037 -0.00165 0.00331
F30 0.00321 -0.00629 -0.00010
Si1 -0.00186 -0.00132 -0.00779
Si2 -0.00005 0.00457 0.00503
Si3 -0.00591 0.00666 -0.01036
Se1 -0.00449 0.00427 0.01263
Se2 0.01180 -0.11992 0.21526
Se3 -0.01547 0.00393 0.00144
Y1 -0.00096 0.00433 -0.00708
Y2 0.00538 -0.00184 -0.00492

F19 moved by -0.00087 -0.00359 -0.01454
F1 0.01182 0.00192 -0.02022
F2 -0.00142 0.00135 0.00044
F3 -0.00016 -0.00824 0.02603
F4 -0.00016 -0.00116 -0.00109
F5 0.00064 -0.00184 0.00372
F6 -0.00023 -0.00097 -0.00181
F7 0.00535 -0.00449 -0.00047
F8 0.00100 -0.00108 -0.00280
F9 0.01480 -0.00297 0.00143
F10 0.00403 0.00461 0.00650
F11 -0.00022 0.00167 0.00312
F12 0.00142 0.00144 -0.00202
F13 -0.00079 0.00042 -0.00318
F14 0.00047 -0.00038 -0.00022
F15 -0.00147 0.00059 -0.00902
F16 0.00074 0.00933 -0.01258
F17 0.00736 -0.00041 0.01612
F18 0.00162 0.00075 -0.00525
F19 -0.01055 -0.10884 0.21307
F20 -0.00117 -0.00456 -0.00732
F21 0.00070 0.00095 -0.00072
F22 -0.00031 -0.00115 -0.00168
F23 0.00007 0.00008 -0.00024
F24 -0.00034 0.00160 -0.00069
F25 0.00887 0.00303 -0.01346
F26 -0.00114 0.00000 -0.00326
F27 -0.00148 -0.00365 0.00420
F28 -0.00154 -0.00206 0.00499
F29 0.00121 -0.00105 -0.00265
F30 0.00251 -0.00518 -0.00232
Si1 -0.00181 0.00114 0.00633
Si2 0.00143 -0.00085 0.00219
Si3 -0.00222 0.00469 0.00439
Se1 -0.00504 -0.00076 -0.01536
Se2 -0.01378 0.11518 -0.21534
Se3 -0.01550 0.00076 0.01565
Y1 0.00163 -0.00489 0.01053
Y2 -0.00630 0.00500 0.00296

F20 moved by 0.01500 0.00000 -0.00001
F1 -0.00059 0.00078 -0.00001
F2 -0.00046 0.00013 0.00023
F3 0.00091 0.00089 0.00294
F4 0.00023 -0.00003 0.00091
F5 -0.00037 -0.00243 0.00683
F6 0.00036 -0.00034 -0.00006
F7 0.00711 -0.00295 -0.00140
F8 0.00085 -0.00060 -0.00097
F9 0.02538 0.01918 0.03590
F10 -0.00060 0.00136 0.00264
F11 -0.00019 -0.00055 -0.00055
F12 0.00213 0.00141 -0.00048
F13 -0.00572 -0.00725 -0.00508
F14 0.00025 0.00063 -0.00047
F15 0.00144 -0.00045 -0.00371
F16 -0.00622 0.01829 -0.00415
F17 0.00087 0.00128 0.00102
F18 0.00072 0.00046 -0.00168
F19 -0.00118 -0.00304 0.00350
F20 -0.04757 -0.02929 -0.02823
F21 0.00012 0.00019 -0.00079
F22 -0.00001 -0.00025 -0.00080
F23 0.00001 -0.00037 0.00076
F24 0.00025 -0.00044 -0.00035
F25 -0.00031 -0.00111 -0.00064
F26 -0.00101 -0.00029 -0.00228
F27 0.00055 0.00023 0.00023
F28 -0.00085 -0.00227 0.00372
F29 -0.00013 -0.00037 -0.00009
F30 0.00319 -0.00525 -0.00079
Si1 -0.00195 -0.00082 -0.00020
Si2 0.00053 0.00193 0.00432
Si3 -0.00448 0.00630 -0.00488
Se1 -0.00483 0.00243 -0.00105
Se2 -0.00017 0.00151 -0.00279
Se3 0.03097 0.00000 -0.00502
Y1 0.00141 -0.00050 0.00429
Y2 -0.00058 0.00161 -0.00080

F20 moved by -0.01500 0.00000 0.00001
F1 -0.00053 0.00068 0.00035
F2 -0.00070 0.00022 0.00073
F3 0.00010 -0.00115 -0.00062
F4 0.00000 -0.00016 0.00143
F5 0.00067 -0.00193 0.00601
F6 0.00109 -0.00041 0.00024
F7 0.00705 -0.00276 -0.00136
F8 0.00023 -0.00067 -0.00102
F9 0.00503 -0.02631 -0.03263
F10 -0.00030 0.00169 0.00317
F11 -0.00036 -0.00042 0.00006
F12 0.00149 0.00175 -0.00105
F13 0.00533 0.01042 0.00630
F14 0.00021 0.00076 -0.00023
F15 0.00102 0.00097 -0.00495
F16 0.00565 -0.00588 -0.01328
F17 0.00161 0.00176 0.00177
F18 0.00130 -0.00040 -0.00248
F19 -0.00101 -0.00343 0.00422
F20 0.04516 0.01935 0.01462
F21 0.00050 0.00026 -0.00040
F22 -0.00012 -0.00157 0.00143
F23 0.00002 0.00031 0.00104
F24 0.00016 -0.00053 -0.00009
F25 -0.00008 -0.00163 0.00024
F26 -0.00141 -0.00012 -0.00166
F27 0.00063 0.00028 0.00050
F28 -0.00249 -0.00087 0.00275
F29 0.00171 -0.00235 0.00080
F30 0.00251 -0.00618 -0.00163
Si1 -0.00170 0.00067 -0.00134
Si2 0.00087 0.00178 0.00276
Si3 -0.00368 0.00498 -0.00106
Se1 -0.00477 0.00116 -0.00159
Se2 -0.00190 0.00206 -0.00441
Se3 -0.06207 0.00618 0.02370
Y1 -0.00079 -0.00006 -0.00107
Y2 -0.00036 0.00154 -0.00123

F20 moved by 0.00250 0.01479 0.00002
F1 -0.00220 0.00204 0.00188
F2 -0.00095 0.00028 0.00189
F3 0.00055 0.00342 0.00678
F4 -0.00020 -0.00026 0.00259
F5 0.00137 -0.00059 0.00553
F6 0.00079 -0.00074 0.00015
F7 0.00708 -0.00291 -0.00157
F8 0.00064 -0.00112 -0.00092
F9 0.03003 -0.00498 0.01121
F10 -0.00076 0.00177 0.00259
F11 -0.00041 -0.00042 0.00112
F12 0.00194 0.00327 -0.00184
F13 0.00757 0.01678 0.01460
F14 0.00017 0.00091 0.00039
F15 0.00014 0.00418 -0.00659
F16 0.00348 0.04822 0.00008
F17 0.00203 0.00281 0.00332
F18 0.00180 -0.00099 0.00005
F19 -0.00112 -0.00206 0.00375
F20 -0.03278 -0.22358 -0.16613
F21 0.00115 0.00049 0.00054
F22 -0.00037 -0.00378 0.00287
F23 0.00013 0.00152 0.00110
F24 0.00028 -0.00070 0.00084
F25 -0.00041 -0.00260 0.00275
F26 -0.00185 0.00020 -0.00028
F27 0.00095 0.00053 0.00109
F28 -0.00164 -0.00201 0.00283
F29 0.00122 -0.00612 -0.00601
F30 0.00100 -0.00256 -0.00181
Si1 -0.00202 0.00334 -0.00044
Si2 0.00080 0.00166 -0.00090
Si3 -0.00311 -0.00298 0.00235
Se1 -0.00455 0.00164 -0.00081
Se2 0.00047 -0.00504 -0.01176
Se3 -0.00975 0.16918 0.14337
Y1 -0.00125 -0.00139 -0.00933
Y2 -0.00016 0.00260 -0.00528

F20 moved by -0.00250 -0.01479 -0.00002
F1 0.00108 -0.00058 -0.00156
F2 -0.00021 0.00007 -0.00096
F3 0.00048 -0.00372 -0.00446
F4 0.00043 0.00007 -0.00028
F5 -0.00108 -0.00378 0.00730
F6 0.00066 -0.00001 0.00003
F7 0.00707 -0.00279 -0.00120
F8 0.00044 -0.00014 -0.00107
F9 0.00104 -0.00145 -0.00707
F10 -0.00013 0.00132 0.00325
F11 -0.00013 -0.00055 -0.00163
F12 0.00166 -0.00011 0.00030
F13 -0.00810 -0.01382 -0.01358
F14 0.00029 0.00048 -0.00109
F15 0.00226 -0.00360 -0.00210
F16 -0.00454 -0.03847 -0.01795
F17 0.00044 0.00022 -0.00053
F18 0.00021 0.00106 -0.00422
F19 -0.00106 -0.00442 0.00399
F20 0.03108 0.22557 0.16492
F21 -0.00054 -0.00005 -0.00175
F22 0.00024 0.00198 -0.00228
F23 -0.00010 -0.00159 0.00069
F24 0.00012 -0.00027 -0.00129
F25 0.00001 -0.00014 -0.00316
F26 -0.00056 -0.00062 -0.00368
F27 0.00025 0.00002 -0.00039
F28 -0.00172 -0.00103 0.00356
F29 0.00035 0.00342 0.00664
F30 0.00470 -0.00886 -0.00061
Si1 -0.00164 -0.00351 -0.00107
Si2 0.00059 0.00206 0.00803
Si3 -0.00499 0.01424 -0.00826
Se1 -0.00506 0.00178 -0.00177
Se2 -0.00255 0.00864 0.00455
Se3 -0.02206 -0.17281 -0.13724
Y1 0.00189 0.00084 0.01264
Y2 -0.00077 0.00054 0.00328

F20 moved by 0.00087 0.00359 0.01454
F1 -0.00307 0.00248 0.00346
F2 -0.00125 0.00040 0.00324
F3 0.00110 0.00575 0.00974
F4 -0.00055 -0.00009 0.00428
F5 0.00203 -0.00026 0.00532
F6 0.00204 -0.00060 0.00183
F7 0.00813 -0.00370 -0.00121
F8 -0.00033 -0.00101 0.00028
F9 0.03594 0.00378 0.01139
F10 -0.00067 0.00115 0.00221
F11 -0.00052 0.00000 0.00298
F12 0.00193 0.00337 -0.00249
F13 0.01428 0.02753 0.02265
F14 0.00013 0.00077 0.00132
F15 -0.00004 0.00332 -0.00793
F16 0.00374 0.00819 -0.02778
F17 0.00229 0.00338 0.00431
F18 0.00218 -0.00150 0.00131
F19 -0.00106 -0.00221 0.00455
F20 -0.03004 -0.20974 -0.24711
F21 0.00188 0.00061 0.00167
F22 -0.00049 -0.00377 0.00483
F23 -0.00008 0.00097 0.00235
F24 0.00037 -0.00064 0.00178
F25 -0.00069 -0.00335 0.00501
F26 -0.00229 0.00040 0.00114
F27 0.00082 -0.00046 0.00266
F28 -0.00095 -0.00355 0.00393
F29 -0.00025 -0.00412 0.00653
F30 -0.00015 -0.00108 -0.00248
Si1 -0.00078 0.00302 -0.00702
Si2 0.00092 0.00150 -0.00561
Si3 -0.00354 -0.00349 0.00566
Se1 -0.00575 0.00524 -0.00363
Se2 0.00153 -0.00706 -0.01660
Se3 -0.02454 0.17320 0.23363
Y1 -0.00218 -0.00121 -0.01626
Y2 -0.00007 0.00280 -0.00995

F20 moved by -0.00087 -0.00359 -0.01454
F1 0.00195 -0.00101 -0.00313
F2 0.00010 -0.00005 -0.00231
F3 0.00002 -0.00595 -0.00731
F4 0.00078 -0.00009 -0.00196
F5 -0.00177 -0.00416 0.00755
F6 -0.00058 -0.00014 -0.00163
F7 0.00604 -0.00203 -0.00156
F8 0.00141 -0.00025 -0.00224
F9 -0.00539 -0.01065 -0.00742
F10 -0.00024 0.00191 0.00359
F11 -0.00002 -0.00098 -0.00350
F12 0.00167 -0.00026 0.00099
F13 -0.01514 -0.02515 -0.02207
F14 0.00032 0.00061 -0.00202
F15 0.00252 -0.00287 -0.00069
F16 -0.00454 0.00443 0.01080
F17 0.00018 -0.00032 -0.00150
F18 -0.00018 0.00159 -0.00549
F19 -0.00113 -0.00425 0.00315
F20 0.02905 0.21794 0.24867
F21 -0.00128 -0.00017 -0.00288
F22 0.00037 0.00204 -0.00426
F23 0.00011 -0.00108 -0.00055
F24 0.00004 -0.00032 -0.00224
F25 0.00029 0.00064 -0.00545
F26 -0.00012 -0.00083 -0.00512
F27 0.00038 0.00101 -0.00197
F28 -0.00242 0.00050 0.00246
F29 0.00186 0.00144 -0.00605
F30 0.00591 -0.01045 0.00008
Si1 -0.00287 -0.00320 0.00539
Si2 0.00046 0.00223 0.01275
Si3 -0.00463 0.01499 -0.01174
Se1 -0.00389 -0.00173 0.00111
Se2 -0.00363 0.01062 0.00947
Se3 -0.00760 -0.18498 -0.23059
Y1 0.00285 0.00067 0.01971
Y2 -0.00086 0.00031 0.00795

F21 moved by 0.01500 0.00000 -0.00001
F1 -0.00149 0.00159 -0.00052
F2 0.01690 -0.00092 -0.00080
F3 0.00124 -0.00110 0.00087
F4 0.00273 -0.00092 -0.00166
F5 -0.00245 -0.00276 0.00906
F6 -0.00156 -0.00109 -0.00105
F7 0.00804 -0.00254 -0.00072
F8 0.00270 -0.00084 -0.00218
F9 0.01557 -0.00303 0.00259
F10 0.00088 0.00273 0.00508
F11 0.01478 0.00472 0.03093
F12 0.00139 0.00148 -0.00032
F13 0.00082 0.00359 0.00806
F14 0.03532 0.04050 0.00437
F15 0.00111 0.00021 -0.00335
F16 -0.00053 0.00575 -0.00729
F17 0.00156 0.00181 0.00102
F18 -0.00508 0.00581 -0.00307
F19 -0.00120 -0.00298 0.00338
F20 -0.00167 -0.00345 -0.00497
F21 -0.30995 -0.00710 -0.08101
F22 0.00304 0.00454 0.00033
F23 0.00734 -0.00987 0.00618
F24 0.01590 -0.03079 0.00889
F25 0.00207 0.01208 -0.00642
F26 0.04937 -0.01212 -0.02723
F27 0.00129 0.00063 0.00084
F28 -0.00148 -0.00198 0.00474
F29 0.00060 -0.00196 0.00135
F30 0.00253 -0.00552 -0.00070
Si1 -0.00410 0.00535 0.00147
Si2 0.14992 -0.00625 0.04015
Si3 -0.00169 0.00538 -0.00570
Se1 -0.00816 -0.00358 -0.00856
Se2 -0.00491 0.00156 0.00001
Se3 -0.01601 -0.00032 0.00324
Y1 0.01608 0.00772 0.01653
Y2 0.00915 -0.00635 0.00646

F21 moved by -0.01500 0.00000 0.00001
F1 0.00038 -0.00011 0.00084
F2 -0.01779 0.00129 0.00163
F3 -0.00023 0.00079 0.00137
F4 -0.00250 0.00072 0.00394
F5 0.00273 -0.00162 0.00363
F6 0.00295 0.00039 0.00119
F7 0.00612 -0.00316 -0.00204
F8 -0.00157 -0.00044 0.00019
F9 0.01563 -0.00352 0.00172
F10 -0.00177 0.00034 0.00075
F11 -0.01516 -0.00567 -0.03170
F12 0.00224 0.00167 -0.00120
F13 -0.00141 -0.00060 -0.00686
F14 -0.03562 -0.04023 -0.00524
F15 0.00134 0.00028 -0.00530
F16 -0.00022 0.00653 -0.01009
F17 0.00090 0.00121 0.00174
F18 0.00693 -0.00581 -0.00121
F19 -0.00099 -0.00350 0.00433
F20 -0.00130 -0.00522 -0.00781
F21 0.33186 0.00469 0.08486
F22 -0.00312 -0.00614 0.00025
F23 -0.00718 0.00951 -0.00422
F24 -0.01549 0.03021 -0.00952
F25 -0.00253 -0.01462 0.00586
F26 -0.05292 0.01203 0.02405
F27 -0.00009 -0.00010 -0.00016
F28 -0.00189 -0.00111 0.00170
F29 0.00096 -0.00074 -0.00066
F30 0.00321 -0.00598 -0.00171
Si1 0.00053 -0.00552 -0.00294
Si2 -0.17069 0.01199 -0.03989
Si3 -0.00650 0.00601 -0.00025
Se1 -0.00149 0.00707 0.00591
Se2 0.00283 0.00205 -0.00708
Se3 -0.01497 0.00494 0.01372
Y1 -0.01302 -0.00718 -0.01142
Y2 -0.01012 0.00955 -0.00840

F21 moved by 0.00250 0.01479 0.00002
F1 -0.00182 0.00368 0.00090
F2 0.00267 -0.00354 -0.00072
F3 0.00052 -0.00041 0.00110
F4 0.00043 0.00204 0.00087
F5 -0.00005 -0.00316 0.00429
F6 -0.00018 0.00307 -0.00114
F7 0.00709 -0.00251 -0.00111
F8 0.00072 0.00080 -0.00150
F9 0.01573 -0.00311 0.00240
F10 0.00004 0.00205 0.00369
F11 0.00615 -0.00658 0.01162
F12 0.00184 0.00149 -0.00087
F13 0.00002 0.00232 0.00410
F14 0.04188 0.03446 0.00484
F15 0.00113 0.00018 -0.00443
F16 -0.00037 0.00601 -0.00815
F17 0.00144 0.00193 0.00111
F18 0.00084 0.01078 0.00326
F19 -0.00144 -0.00248 0.00287
F20 -0.00154 -0.00392 -0.00583
F21 -0.05952 -0.10760 -0.02552
F22 0.00077 0.00261 0.00052
F23 -0.00220 -0.00095 -0.00131
F24 -0.02374 0.02264 -0.01112
F25 0.00650 0.01177 -0.00435
F26 0.00089 -0.00836 -0.00387
F27 0.00123 0.00205 0.00019
F28 -0.00167 -0.00167 0.00379
F29 0.00070 -0.00066 -0.00019
F30 0.00303 -0.00617 -0.00113
Si1 -0.00051 -0.00549 0.00180
Si2 0.00462 0.04326 0.00656
Si3 -0.00419 0.00668 -0.00250
Se1 -0.00594 -0.00100 -0.00461
Se2 -0.00079 -0.00168 -0.00052
Se3 -0.01603 0.00059 0.00626
Y1 0.02116 0.01925 0.01790
Y2 0.00064 -0.01837 0.00082

F21 moved by -0.00250 -0.01479 -0.00002
F1 0.00072 -0.00224 -0.00062
F2 -0.00375 0.00389 0.00164
F3 0.00050 0.00008 0.00112
F4 -0.00020 -0.00224 0.00143
F5 0.00032 -0.00120 0.00852
F6 0.00164 -0.00389 0.00135
F7 0.00707 -0.00319 -0.00165
F8 0.00037 -0.00206 -0.00049
F9 0.01549 -0.00345 0.00191
F10 -0.00092 0.00103 0.00214
F11 -0.00645 0.00580 -0.01183
F12 0.00177 0.00166 -0.00065
F13 -0.00061 0.00064 -0.00306
F14 -0.04282 -0.03389 -0.00571
F15 0.00132 0.00032 -0.00421
F16 -0.00037 0.00626 -0.00925
F17 0.00103 0.00108 0.00165
F18 0.00115 -0.01043 -0.00721
F19 -0.00075 -0.00400 0.00482
F20 -0.00141 -0.00477 -0.00698
F21 0.05937 0.10784 0.02361
F22 -0.00089 -0.00440 0.00007
F23 0.00224 0.00088 0.00312
F24 0.02354 -0.02328 0.01040
F25 -0.00660 -0.01405 0.00377
F26 -0.00282 0.00784 -0.00030
F27 -0.00003 -0.00151 0.00048
F28 -0.00170 -0.00141 0.00265
F29 0.00088 -0.00205 0.00088
F30 0.00270 -0.00532 -0.00128
Si1 -0.00317 0.00531 -0.00334
Si2 -0.00238 -0.03965 0.00082
Si3 -0.00396 0.00469 -0.00350
Se1 -0.00372 0.00444 0.00198
Se2 -0.00133 0.00534 -0.00648
Se3 -0.01495 0.00410 0.01077
Y1 -0.01971 -0.01976 -0.01385
Y2 -0.00151 0.02156 -0.00273

F21 moved by 0.00087 0.00359 0.01454
F1 -0.00070 0.00244 -0.00081
F2 0.00379 -0.00177 -0.00551
F3 0.00096 -0.00098 0.00108
F4 0.00138 -0.00034 -0.00212
F5 -0.00232 -0.00445 0.01969
F6 -0.00058 -0.00044 -0.00186
F7 0.00782 -0.00181 -0.00042
F8 0.00139 -0.00045 -0.00241
F9 0.01590 -0.00307 0.00290
F10 0.00144 0.00352 0.00623
F11 0.03414 0.00651 0.04568
F12 0.00105 0.00110 0.00061
F13 0.00063 0.00402 0.00614
F14 0.01794 0.01681 -0.00762
F15 0.00150 0.00009 -0.00186
F16 -0.00067 0.00542 -0.00673
F17 0.00092 0.00141 0.00099
F18 -0.00060 0.01365 -0.00030
F19 -0.00125 -0.00318 0.00376
F20 -0.00168 -0.00307 -0.00424
F21 -0.09974 -0.03687 -0.12589
F22 0.00158 0.00435 0.00012
F23 0.00321 -0.00654 0.00176
F24 0.00597 -0.01207 -0.00590
F25 -0.00033 0.00169 -0.00729
F26 -0.02137 0.00148 -0.00143
F27 0.00123 0.00149 -0.00117
F28 -0.00156 -0.00201 0.00543
F29 0.00067 -0.00175 0.00111
F30 0.00232 -0.00512 0.00046
Si1 -0.00249 0.00126 0.00388
Si2 0.02863 0.01158 0.05863
Si3 -0.00145 0.00587 -0.01195
Se1 -0.00942 -0.00777 -0.01067
Se2 -0.00168 0.00193 -0.00114
Se3 -0.01604 -0.00057 0.00076
Y1 0.02686 0.01305 0.02962
Y2 0.00259 -0.00545 0.01047

F21 moved by -0.00087 -0.00359 -0.01454
F1 -0.00041 -0.00099 0.00114
F2 -0.00489 0.00211 0.00645
F3 0.00004 0.00067 0.00116
F4 -0.00113 0.00015 0.00439
F5 0.00253 -0.00006 -0.00633
F6 0.00200 -0.00029 0.00201
F7 0.00631 -0.00391 -0.00234
F8 -0.00028 -0.00081 0.00040
F9 0.01531 -0.00348 0.00141
F10 -0.00236 -0.00047 -0.00042
F11 -0.03591 -0.00756 -0.04779
F12 0.00255 0.00204 -0.00213
F13 -0.00121 -0.00105 -0.00509
F14 -0.01735 -0.01522 0.00715
F15 0.00096 0.00040 -0.00676
F16 -0.00007 0.00686 -0.01067
F17 0.00155 0.00162 0.00178
F18 0.00255 -0.01321 -0.00381
F19 -0.00094 -0.00332 0.00397
F20 -0.00127 -0.00561 -0.00856
F21 0.10091 0.03642 0.12431
F22 -0.00168 -0.00605 0.00046
F23 -0.00313 0.00635 0.00003
F24 -0.00532 0.01076 0.00565
F25 -0.00013 -0.00446 0.00679
F26 0.01901 -0.00198 -0.00274
F27 -0.00006 -0.00099 0.00192
F28 -0.00180 -0.00108 0.00101
F29 0.00091 -0.00095 -0.00044
F30 0.00340 -0.00636 -0.00287
Si1 -0.00116 -0.00144 -0.00531
Si2 -0.02874 -0.00763 -0.05127
Si3 -0.00665 0.00549 0.00591
Se1 -0.00015 0.01142 0.00805
Se2 -0.00042 0.00172 -0.00602
Se3 -0.01494 0.00524 0.01628
Y1 -0.02452 -0.01286 -0.02542
Y2 -0.00347 0.00855 -0.01233

F22 moved by 0.01500 0.00000 -0.00001
F1 -0.00050 0.00056 0.00033
F2 -0.00200 0.00056 0.00083
F3 0.00047 -0.00005 0.00111
F4 -0.00199 0.01376 -0.01558
F5 0.00091 -0.00184 0.00564
F6 0.01682 -0.02772 0.01047
F7 0.00707 -0.00279 -0.00142
F8 0.03348 0.03354 -0.00147
F9 0.01483 -0.00345 0.00169
F10 -0.00045 0.00155 0.00285
F11 -0.00015 -0.00048 -0.00017
F12 0.00229 0.00207 -0.00052
F13 -0.00049 0.00650 -0.00724
F14 0.00128 0.00129 -0.00094
F15 0.00159 0.00038 -0.00438
F16 -0.00069 0.00581 -0.00871
F17 0.00100 0.00133 0.00160
F18 0.01435 -0.00061 0.00020
F19 -0.00104 -0.00342 0.00415
F20 -0.00142 -0.00466 -0.00678
F21 0.00337 0.00053 0.00080
F22 -0.10030 -0.03954 -0.00110
F23 -0.00269 0.00594 0.00026
F24 0.00128 -0.00185 -0.00110
F25 0.00343 -0.00175 0.00740
F26 -0.00071 -0.00510 -0.00401
F27 0.00086 0.00040 -0.00035
F28 -0.00169 -0.00143 0.00309
F29 -0.00853 -0.00451 -0.00107
F30 0.00311 -0.00591 -0.00121
Si1 0.04024 -0.00231 -0.00023
Si2 -0.00102 0.00278 0.00495
Si3 -0.00604 0.00513 -0.00247
Se1 -0.00503 0.00124 -0.00083
Se2 0.00048 0.00284 -0.00443
Se3 -0.01193 0.00562 0.01146
Y1 0.01480 0.01124 0.00515
Y2 -0.01493 0.00434 0.00201

F22 moved by -0.01500 0.00000 0.00001
F1 -0.00059 0.00089 -0.00002
F2 0.00086 -0.00022 0.00008
F3 0.00054 -0.00026 0.00112
F4 0.00190 -0.01406 0.01802
F5 -0.00064 -0.00256 0.00722
F6 -0.01548 0.02756 -0.01046
F7 0.00709 -0.00292 -0.00134
F8 -0.03153 -0.03368 -0.00041
F9 0.01638 -0.00310 0.00263
F10 -0.00045 0.00151 0.00297
F11 -0.00040 -0.00050 -0.00036
F12 0.00132 0.00107 -0.00099
F13 -0.00005 -0.00359 0.00835
F14 -0.00083 0.00008 0.00023
F15 0.00088 0.00011 -0.00425
F16 -0.00004 0.00648 -0.00871
F17 0.00148 0.00170 0.00116
F18 -0.01270 0.00063 -0.00447
F19 -0.00115 -0.00306 0.00356
F20 -0.00153 -0.00402 -0.00604
F21 -0.00279 -0.00010 -0.00203
F22 0.10025 0.03813 0.00221
F23 0.00270 -0.00615 0.00155
F24 -0.00087 0.00087 0.00061
F25 -0.00384 -0.00096 -0.00801
F26 -0.00170 0.00462 0.00002
F27 0.00032 0.00013 0.00106
F28 -0.00168 -0.00165 0.00334
F29 0.01018 0.00143 0.00144
F30 0.00262 -0.00559 -0.00119
Si1 -0.04389 0.00175 -0.00125
Si2 0.00242 0.00098 0.00223
Si3 -0.00213 0.00628 -0.00357
Se1 -0.00458 0.00231 -0.00177
Se2 -0.00259 0.00077 -0.00266
Se3 -0.01909 -0.00103 0.00558
Y1 -0.01432 -0.01251 -0.00195
Y2 0.01397 -0.00133 -0.00389

F22 moved by 0.00250 0.01479 0.00002
F1 0.00008 -0.00052 -0.00156
F2 -0.00228 0.00211 0.00362
F3 0.00075 -0.00052 0.00072
F4 0.01504 0.02141 -0.03528
F5 0.00089 0.00069 0.00492
F6 -0.02788 0.02393 -0.01383
F7 0.00695 -0.00253 -0.00143
F8 0.03814 0.02586 -0.00314
F9 0.01625 -0.00530 0.00203
F10 -0.00037 0.00172 0.00277
F11 -0.00022 0.00077 0.00126
F12 0.00242 0.00349 -0.00053
F13 0.00617 0.01059 -0.02191
F14 0.00053 0.00783 -0.00115
F15 0.00119 0.00176 -0.00440
F16 -0.00096 0.00511 -0.00900
F17 0.00069 0.00093 0.00148
F18 0.01046 -0.00806 0.00033
F19 -0.00085 -0.00363 0.00425
F20 -0.00082 -0.00740 -0.00873
F21 0.00599 0.00287 0.00390
F22 -0.05559 -0.32107 0.01629
F23 -0.00034 0.01914 -0.00150
F24 -0.00090 -0.00388 0.00151
F25 0.00512 -0.00783 0.00847
F26 -0.00959 0.01352 0.00594
F27 0.00127 0.00080 -0.00199
F28 -0.00171 -0.00112 0.00265
F29 -0.00608 0.03616 0.03806
F30 0.00244 -0.00442 -0.00189
Si1 0.01663 0.13733 -0.00624
Si2 0.00232 -0.00583 -0.00645
Si3 -0.00399 -0.00205 -0.00150
Se1 -0.00532 -0.00075 0.00009
Se2 -0.00007 0.00607 -0.00372
Se3 -0.01377 0.02298 0.01675
Y1 0.00430 0.01170 0.00146
Y2 -0.00687 0.01815 0.00774

F22 moved by -0.00250 -0.01479 -0.00002
F1 -0.00118 0.00196 0.00187
F2 0.00118 -0.00176 -0.00275
F3 0.00026 0.00021 0.00151
F4 -0.01464 -0.02145 0.03692
F5 -0.00064 -0.00509 0.00798
F6 0.02882 -0.02443 0.01381
F7 0.00721 -0.00319 -0.00134
F8 -0.03604 -0.02661 0.00121
F9 0.01495 -0.00125 0.00227
F10 -0.00054 0.00134 0.00304
F11 -0.00033 -0.00175 -0.00182
F12 0.00118 -0.00035 -0.00098
F13 -0.00698 -0.00787 0.02358
F14 -0.00009 -0.00652 0.00043
F15 0.00126 -0.00127 -0.00422
F16 0.00026 0.00722 -0.00845
F17 0.00179 0.00209 0.00129
F18 -0.00856 0.00834 -0.00448
F19 -0.00133 -0.00285 0.00346
F20 -0.00213 -0.00133 -0.00411
F21 -0.00558 -0.00245 -0.00524
F22 0.05463 0.30005 -0.01348
F23 0.00038 -0.01940 0.00331
F24 0.00130 0.00300 -0.00195
F25 -0.00548 0.00527 -0.00892
F26 0.00747 -0.01429 -0.01010
F27 -0.00009 -0.00028 0.00269
F28 -0.00166 -0.00195 0.00376
F29 0.00742 -0.03806 -0.03637
F30 0.00328 -0.00703 -0.00051
Si1 -0.01804 -0.11643 0.00265
Si2 -0.00091 0.00949 0.01375
Si3 -0.00412 0.01340 -0.00459
Se1 -0.00429 0.00430 -0.00266
Se2 -0.00203 -0.00244 -0.00338
Se3 -0.01732 -0.01841 0.00050
Y1 -0.00531 -0.01526 0.00111
Y2 0.00597 -0.01495 -0.00979

F22 moved by 0.00087 0.00359 0.01454
F1 -0.00053 0.00043 0.00135
F2 -0.00131 0.00119 0.00127
F3 0.00000 0.00099 0.00281
F4 -0.01282 -0.02772 0.02119
F5 0.00050 -0.00119 0.00378
F6 0.00277 -0.00704 -0.00773
F7 0.00693 -0.00292 -0.00062
F8 0.01582 0.00960 -0.01149
F9 0.01454 -0.00375 0.00231
F10 0.00006 0.00211 0.00468
F11 -0.00034 0.00071 0.00182
F12 0.00209 0.00212 -0.00103
F13 -0.00452 -0.00818 -0.00172
F14 -0.00014 0.00154 -0.00051
F15 0.00077 0.00075 -0.00402
F16 -0.00277 0.00331 -0.00476
F17 0.00140 0.00156 0.00266
F18 0.00374 -0.00159 -0.00532
F19 -0.00079 -0.00437 0.00616
F20 -0.00241 -0.00235 -0.00299
F21 0.00179 0.00108 0.00030
F22 -0.01667 -0.06224 -0.09903
F23 -0.00020 0.00558 -0.00365
F24 -0.00089 0.00055 0.00108
F25 0.00848 -0.00117 0.01053
F26 -0.00446 0.00621 -0.00208
F27 -0.00036 -0.00133 0.00281
F28 -0.00166 -0.00300 0.00557
F29 -0.00410 0.04458 0.02634
F30 0.00334 -0.00637 -0.00164
Si1 0.00151 0.01924 0.04847
Si2 0.00196 -0.00228 0.00056
Si3 -0.00336 0.00415 -0.00059
Se1 -0.00484 0.00361 -0.00853
Se2 0.00032 0.00214 -0.01248
Se3 -0.01004 0.00948 0.00278
Y1 0.00618 0.00803 0.01796
Y2 0.00006 0.00654 0.00374

F22 moved by -0.00087 -0.00359 -0.01454
F1 -0.00059 0.00104 -0.00100
F2 0.00017 -0.00085 -0.00034
F3 0.00100 -0.00129 -0.00057
F4 0.01323 0.02806 -0.01901
F5 -0.00023 -0.00320 0.00906
F6 -0.00102 0.00596 0.00810
F7 0.00723 -0.00280 -0.00213
F8 -0.01484 -0.01103 0.00934
F9 0.01663 -0.00279 0.00198
F10 -0.00096 0.00095 0.00115
F11 -0.00021 -0.00169 -0.00233
F12 0.00151 0.00102 -0.00050
F13 0.00391 0.01105 0.00268
F14 0.00060 -0.00021 -0.00017
F15 0.00167 -0.00026 -0.00463
F16 0.00197 0.00891 -0.01256
F17 0.00108 0.00147 0.00010
F18 -0.00173 0.00175 0.00116
F19 -0.00140 -0.00211 0.00156
F20 -0.00057 -0.00627 -0.00975
F21 -0.00120 -0.00065 -0.00152
F22 0.01689 0.05970 0.09911
F23 0.00023 -0.00579 0.00542
F24 0.00133 -0.00151 -0.00156
F25 -0.00922 -0.00156 -0.01133
F26 0.00212 -0.00672 -0.00188
F27 0.00154 0.00184 -0.00207
F28 -0.00170 -0.00009 0.00088
F29 0.00549 -0.04577 -0.02499
F30 0.00240 -0.00512 -0.00079
Si1 -0.00514 -0.01925 -0.05005
Si2 -0.00059 0.00606 0.00658
Si3 -0.00477 0.00724 -0.00538
Se1 -0.00478 -0.00004 0.00587
Se2 -0.00242 0.00144 0.00535
Se3 -0.02084 -0.00482 0.01458
Y1 -0.00579 -0.00912 -0.01447
Y2 -0.00096 -0.00354 -0.00590

F23 moved by 0.01500 0.00000 -0.00001
F1 -0.00045 0.00091 0.00053
F2 -0.00057 0.00177 -0.00146
F3 0.00047 -0.00008 0.00108
F4 -0.00593 -0.00552 -0.00332
F5 0.01283 -0.00726 -0.00414
F6 0.03334 0.03312 0.00787
F7 0.00718 -0.00290 -0.00148
F8 0.01984 -0.03536 0.00510
F9 0.01570 -0.00308 0.00210
F10 -0.00048 0.00147 0.00274
F11 0.00036 -0.00021 -0.00049
F12 0.00328 0.00230 -0.00085
F13 -0.00068 0.00233 0.00120
F14 0.00577 0.00036 -0.00406
F15 0.00140 0.00033 -0.00502
F16 -0.00010 0.00646 -0.00910
F17 0.00115 0.00152 0.00137
F18 0.00213 -0.00007 -0.00214
F19 -0.00115 -0.00318 0.00379
F20 -0.00148 -0.00423 -0.00654
F21 0.00750 -0.00321 0.00304
F22 -0.00275 -0.00078 0.00022
F23 -0.10252 -0.01151 0.01096
F24 0.00118 -0.00023 -0.00073
F25 -0.00007 -0.00110 0.00034
F26 0.00601 0.00688 -0.00549
F27 0.00067 0.00022 0.00015
F28 -0.00168 -0.00143 0.00302
F29 -0.00323 0.00897 -0.01018
F30 0.00364 -0.00632 -0.00191
Si1 0.03783 0.02010 -0.00281
Si2 -0.00660 -0.00023 0.00757
Si3 -0.00794 0.00505 0.00086
Se1 -0.00501 0.00175 -0.00046
Se2 -0.00041 0.00147 -0.00348
Se3 -0.01605 0.00020 0.00919
Y1 0.00618 -0.01090 0.00270
Y2 -0.00931 0.00239 -0.00015

F23 moved by -0.01500 0.00000 0.00001
F1 -0.00064 0.00053 -0.00022
F2 -0.00060 -0.00142 0.00238
F3 0.00053 -0.00022 0.00116
F4 0.00603 0.00563 0.00579
F5 -0.01301 0.00312 0.01739
F6 -0.03276 -0.03494 -0.00791
F7 0.00698 -0.00282 -0.00128
F8 -0.01849 0.03332 -0.00686
F9 0.01551 -0.00347 0.00220
F10 -0.00042 0.00159 0.00308
F11 -0.00091 -0.00077 -0.00004
F12 0.00033 0.00083 -0.00065
F13 0.00009 0.00063 -0.00018
F14 -0.00514 0.00099 0.00320
F15 0.00107 0.00016 -0.00361
F16 -0.00063 0.00584 -0.00832
F17 0.00133 0.00150 0.00140
F18 -0.00012 0.00015 -0.00205
F19 -0.00104 -0.00330 0.00393
F20 -0.00147 -0.00446 -0.00628
F21 -0.00702 0.00376 -0.00436
F22 0.00263 -0.00095 0.00037
F23 0.10249 0.01177 -0.00923
F24 -0.00078 -0.00070 0.00027
F25 -0.00031 -0.00162 -0.00078
F26 -0.00824 -0.00706 0.00144
F27 0.00050 0.00030 0.00056
F28 -0.00168 -0.00165 0.00341
F29 0.00498 -0.01149 0.01072
F30 0.00209 -0.00515 -0.00049
Si1 -0.04095 -0.01934 0.00118
Si2 0.00800 0.00392 -0.00034
Si3 -0.00024 0.00634 -0.00693
Se1 -0.00460 0.00180 -0.00213
Se2 -0.00169 0.00216 -0.00362
Se3 -0.01494 0.00442 0.00791
Y1 -0.00528 0.00984 0.00071
Y2 0.00844 0.00075 -0.00181

F23 moved by 0.00250 0.01479 0.00002
F1 -0.00114 0.00152 0.00198
F2 0.00528 0.00249 -0.00681
F3 0.00014 0.00046 0.00154
F4 -0.00996 0.03668 0.02952
F5 -0.00714 -0.00360 0.01367
F6 0.04270 0.03054 0.00947
F7 0.00741 -0.00336 -0.00155
F8 -0.02907 0.03141 -0.00653
F9 0.01533 -0.00128 0.00194
F10 -0.00067 0.00130 0.00288
F11 0.00003 -0.00177 -0.00296
F12 0.00115 -0.00020 0.00015
F13 0.00208 0.01072 0.01231
F14 0.00086 -0.00735 -0.00023
F15 0.00143 -0.00057 -0.00330
F16 0.00090 0.00803 -0.00996
F17 0.00192 0.00214 0.00144
F18 -0.00969 0.01337 -0.00185
F19 -0.00129 -0.00296 0.00366
F20 -0.00181 -0.00270 -0.00575
F21 -0.00806 0.00028 -0.00617
F22 0.00549 0.01748 0.00122
F23 -0.02702 -0.34318 0.03153
F24 0.00099 0.00638 -0.00157
F25 -0.00273 0.00854 -0.00811
F26 0.01115 0.00688 -0.00780
F27 0.00000 -0.00082 0.00283
F28 -0.00162 -0.00171 0.00338
F29 0.01090 0.02686 -0.03486
F30 0.00241 -0.00506 0.00006
Si1 0.01393 0.14358 -0.01267
Si2 -0.00343 0.00468 0.01501
Si3 -0.00311 0.00945 -0.00979
Se1 -0.00441 0.00479 -0.00146
Se2 -0.00210 -0.00250 -0.00445
Se3 -0.01842 -0.01499 0.00861
Y1 0.00226 0.03505 -0.00338
Y2 0.00535 -0.01059 -0.01202

F23 moved by -0.00250 -0.01479 -0.00002
F1 0.00003 -0.00003 -0.00167
F2 -0.00635 -0.00218 0.00760
F3 0.00088 -0.00078 0.00068
F4 0.01040 -0.03755 -0.02801
F5 0.00751 -0.00092 -0.00090
F6 -0.04224 -0.03175 -0.00945
F7 0.00674 -0.00236 -0.00121
F8 0.03076 -0.03292 0.00476
F9 0.01587 -0.00526 0.00236
F10 -0.00023 0.00176 0.00293
F11 -0.00057 0.00077 0.00244
F12 0.00244 0.00332 -0.00169
F13 -0.00264 -0.00770 -0.01109
F14 -0.00050 0.00868 -0.00039
F15 0.00102 0.00105 -0.00536
F16 -0.00165 0.00426 -0.00743
F17 0.00056 0.00089 0.00131
F18 0.01141 -0.01309 -0.00230
F19 -0.00090 -0.00350 0.00403
F20 -0.00115 -0.00596 -0.00704
F21 0.00862 0.00003 0.00492
F22 -0.00553 -0.01906 -0.00058
F23 0.03022 0.36330 -0.03178
F24 -0.00059 -0.00736 0.00110
F25 0.00228 -0.01108 0.00742
F26 -0.01314 -0.00718 0.00371
F27 0.00119 0.00136 -0.00214
F28 -0.00174 -0.00137 0.00305
F29 -0.00942 -0.02967 0.03609
F30 0.00334 -0.00647 -0.00249
Si1 -0.02010 -0.16815 0.01408
Si2 0.00477 -0.00071 -0.00781
Si3 -0.00506 0.00202 0.00389
Se1 -0.00520 -0.00126 -0.00114
Se2 -0.00002 0.00608 -0.00256
Se3 -0.01258 0.01958 0.00838
Y1 -0.00222 -0.03024 0.00623
Y2 -0.00619 0.01344 0.01005

F23 moved by 0.00087 0.00359 0.01454
F1 -0.00077 0.00161 0.00150
F2 -0.00281 -0.00327 0.00159
F3 0.00010 0.00053 0.00237
F4 -0.00858 0.03806 0.01959
F5 -0.01006 0.00126 0.01160
F6 0.01700 0.01297 -0.00499
F7 0.00677 -0.00283 -0.00077
F8 0.00309 -0.00574 -0.01015
F9 0.01490 -0.00336 0.00268
F10 -0.00003 0.00217 0.00454
F11 -0.00041 -0.00014 0.00111
F12 0.00206 0.00142 0.00005
F13 -0.00024 0.00543 0.00181
F14 -0.00284 -0.00061 0.00096
F15 0.00123 0.00044 -0.00319
F16 -0.00107 0.00515 -0.00688
F17 0.00167 0.00185 0.00198
F18 -0.00011 0.00246 -0.00391
F19 -0.00104 -0.00372 0.00507
F20 -0.00170 -0.00372 -0.00484
F21 0.00342 -0.00282 -0.00057
F22 0.00060 0.00132 -0.00343
F23 0.00110 -0.05604 -0.07151
F24 0.00001 0.00071 -0.00060
F25 -0.00079 0.00118 -0.00271
F26 0.00129 0.00044 -0.00698
F27 -0.00017 -0.00088 0.00273
F28 -0.00168 -0.00261 0.00506
F29 -0.00826 -0.02913 0.01880
F30 0.00270 -0.00500 -0.00044
Si1 0.00216 0.02524 0.04052
Si2 0.00112 0.00456 0.00713
Si3 -0.00313 0.00443 -0.00719
Se1 -0.00453 0.00298 -0.00740
Se2 -0.00118 0.00000 -0.00836
Se3 -0.01423 0.00414 0.00307
Y1 0.00133 0.00456 0.01138
Y2 0.00312 -0.00308 0.00037

F23 moved by -0.00087 -0.00359 -0.01454
F1 -0.00034 -0.00016 -0.00117
F2 0.00170 0.00368 -0.00070
F3 0.00091 -0.00084 -0.00014
F4 0.00905 -0.03945 -0.01783
F5 0.01008 -0.00558 0.00131
F6 -0.01550 -0.01361 0.00539
F7 0.00739 -0.00289 -0.00199
F8 -0.00224 0.00481 0.00809
F9 0.01630 -0.00319 0.00162
F10 -0.00087 0.00088 0.00127
F11 -0.00013 -0.00084 -0.00163
F12 0.00156 0.00171 -0.00156
F13 -0.00035 -0.00237 -0.00074
F14 0.00337 0.00197 -0.00168
F15 0.00123 0.00005 -0.00545
F16 0.00033 0.00713 -0.01052
F17 0.00080 0.00117 0.00078
F18 0.00210 -0.00235 -0.00027
F19 -0.00115 -0.00277 0.00264
F20 -0.00126 -0.00495 -0.00796
F21 -0.00285 0.00330 -0.00064
F22 -0.00072 -0.00305 0.00401
F23 -0.00092 0.05666 0.07334
F24 0.00041 -0.00167 0.00015
F25 0.00038 -0.00388 0.00227
F26 -0.00372 -0.00089 0.00299
F27 0.00135 0.00140 -0.00202
F28 -0.00168 -0.00047 0.00137
F29 0.00966 0.02596 -0.01793
F30 0.00303 -0.00648 -0.00197
Si1 -0.00569 -0.02461 -0.04179
Si2 0.00025 -0.00083 0.00001
Si3 -0.00502 0.00695 0.00116
Se1 -0.00509 0.00055 0.00479
Se2 -0.00090 0.00363 0.00127
Se3 -0.01674 0.00050 0.01398
Y1 -0.00057 -0.00567 -0.00801
Y2 -0.00410 0.00617 -0.00246

F24 moved by 0.01500 0.00000 -0.00001
F1 0.00265 -0.00027 -0.00230
F2 0.03082 0.03285 -0.00104
F3 0.00152 -0.00134 0.00137
F4 0.00019 -0.00364 -0.00059
F5 -0.00031 -0.00223 0.00679
F6 0.00397 0.00002 0.00150
F7 0.00626 -0.00226 -0.00126
F8 -0.00119 -0.00018 -0.00034
F9 0.01590 -0.00336 0.00229
F10 -0.00051 0.00165 0.00282
F11 -0.00803 -0.00242 -0.00170
F12 0.00170 0.00165 -0.00077
F13 0.00006 0.00130 0.00045
F14 -0.00239 0.00677 -0.00131
F15 0.00124 0.00025 -0.00421
F16 -0.00038 0.00604 -0.00856
F17 0.00341 0.00222 0.00158
F18 0.00602 -0.00090 0.00495
F19 -0.00061 -0.00359 0.00446
F20 -0.00143 -0.00427 -0.00626
F21 0.01603 -0.02668 0.01097
F22 0.00101 -0.00219 -0.00058
F23 0.00099 0.00061 0.00047
F24 -0.09923 -0.03646 -0.00835
F25 0.01372 -0.00191 0.00083
F26 -0.00208 0.01213 -0.01800
F27 -0.00031 0.00231 -0.00180
F28 -0.00181 -0.00131 0.00304
F29 0.00085 -0.00150 0.00060
F30 0.00273 -0.00577 -0.00122
Si1 -0.00320 0.00069 0.00032
Si2 0.04437 0.00324 0.00460
Si3 -0.00346 0.00555 -0.00304
Se1 -0.00413 -0.00023 -0.00052
Se2 -0.00745 0.00498 -0.00275
Se3 -0.01592 0.00263 0.00813
Y1 -0.01400 0.00307 0.00403
Y2 0.01302 0.01254 0.00540

F24 moved by -0.01500 0.00000 0.00001
F1 -0.00378 0.00176 0.00261
F2 -0.03280 -0.03361 0.00192
F3 -0.00050 0.00101 0.00083
F4 0.00004 0.00349 0.00292
F5 0.00058 -0.00215 0.00606
F6 -0.00250 -0.00075 -0.00131
F7 0.00790 -0.00345 -0.00151
F8 0.00226 -0.00108 -0.00164
F9 0.01531 -0.00320 0.00201
F10 -0.00037 0.00143 0.00302
F11 0.00747 0.00189 0.00148
F12 0.00191 0.00150 -0.00075
F13 -0.00065 0.00164 0.00055
F14 0.00286 -0.00526 0.00059
F15 0.00121 0.00024 -0.00443
F16 -0.00036 0.00624 -0.00884
F17 -0.00094 0.00080 0.00116
F18 -0.00399 0.00096 -0.00899
F19 -0.00158 -0.00287 0.00320
F20 -0.00152 -0.00442 -0.00656
F21 -0.01536 0.02660 -0.01199
F22 -0.00114 0.00041 0.00120
F23 -0.00096 -0.00067 0.00132
F24 0.09961 0.03537 0.00741
F25 -0.01375 -0.00077 -0.00121
F26 -0.00002 -0.01244 0.01390
F27 0.00150 -0.00176 0.00246
F28 -0.00155 -0.00177 0.00339
F29 0.00074 -0.00120 0.00008
F30 0.00300 -0.00571 -0.00120
Si1 -0.00047 -0.00090 -0.00186
Si2 -0.04297 0.00070 0.00244
Si3 -0.00468 0.00581 -0.00295
Se1 -0.00556 0.00365 -0.00212
Se2 0.00532 -0.00134 -0.00427
Se3 -0.01505 0.00208 0.00894
Y1 0.01466 -0.00351 -0.00070
Y2 -0.01380 -0.00872 -0.00717

F24 moved by 0.00250 0.01479 0.00002
F1 0.00160 0.00287 -0.00340
F2 0.03594 0.02627 -0.00192
F3 0.00152 -0.00258 -0.00043
F4 -0.00700 0.01106 0.00783
F5 -0.00013 -0.00187 0.00493
F6 0.00724 0.00244 0.00480
F7 0.00645 -0.00029 -0.00112
F8 -0.00190 0.00141 0.00243
F9 0.01596 -0.00357 0.00229
F10 0.00184 0.00369 0.00480
F11 -0.00278 0.04571 0.03526
F12 0.00193 0.00209 -0.00112
F13 -0.00012 0.00003 -0.00105
F14 -0.00005 0.01998 -0.00313
F15 0.00103 0.00043 -0.00479
F16 -0.00051 0.00579 -0.00843
F17 0.00096 0.00084 0.00009
F18 0.00767 -0.00835 0.00493
F19 -0.00125 -0.00229 0.00161
F20 -0.00143 -0.00455 -0.00649
F21 -0.02692 0.02372 -0.01534
F22 -0.00122 -0.00437 0.00206
F23 0.00041 0.00694 0.00034
F24 -0.05132 -0.27855 0.01304
F25 0.00880 -0.00862 0.00129
F26 0.01337 0.01766 -0.03472
F27 0.00290 0.01545 -0.01327
F28 -0.00189 0.00009 0.00172
F29 0.00063 -0.00085 0.00186
F30 0.00285 -0.00603 -0.00164
Si1 -0.00035 -0.00730 -0.01028
Si2 0.01752 0.11082 -0.00717
Si3 -0.00358 0.00484 -0.00024
Se1 -0.01190 -0.01779 -0.00122
Se2 -0.00034 0.00561 0.00403
Se3 -0.01561 0.00460 0.00797
Y1 -0.00658 0.01639 0.01076
Y2 0.00630 0.01826 0.00372

F24 moved by -0.00250 -0.01479 -0.00002
F1 -0.00256 -0.00148 0.00359
F2 -0.03810 -0.02642 0.00282
F3 -0.00046 0.00222 0.00266
F4 0.00701 -0.01101 -0.00539
F5 0.00041 -0.00251 0.00791
F6 -0.00559 -0.00316 -0.00449
F7 0.00768 -0.00540 -0.00165
F8 0.00292 -0.00267 -0.00436
F9 0.01526 -0.00299 0.00201
F10 -0.00276 -0.00065 0.00097
F11 0.00243 -0.04764 -0.03673
F12 0.00167 0.00106 -0.00040
F13 -0.00048 0.00291 0.00204
F14 0.00049 -0.01842 0.00241
F15 0.00143 0.00006 -0.00384
F16 -0.00024 0.00650 -0.00897
F17 0.00151 0.00216 0.00267
F18 -0.00571 0.00826 -0.00913
F19 -0.00092 -0.00423 0.00613
F20 -0.00153 -0.00414 -0.00632
F21 0.02799 -0.02350 0.01434
F22 0.00110 0.00250 -0.00149
F23 -0.00038 -0.00694 0.00146
F24 0.05286 0.29615 -0.01730
F25 -0.00913 0.00574 -0.00176
F26 -0.01588 -0.01809 0.03124
F27 -0.00172 -0.01465 0.01368
F28 -0.00148 -0.00314 0.00466
F29 0.00096 -0.00186 -0.00115
F30 0.00288 -0.00546 -0.00078
Si1 -0.00333 0.00719 0.00865
Si2 -0.01840 -0.12755 0.01745
Si3 -0.00457 0.00652 -0.00576
Se1 0.00233 0.02127 -0.00123
Se2 -0.00193 -0.00170 -0.01112
Se3 -0.01537 0.00012 0.00910
Y1 0.00720 -0.01702 -0.00726
Y2 -0.00554 -0.01204 -0.00465

F24 moved by 0.00087 0.00359 0.01454
F1 0.00256 -0.00024 -0.00414
F2 0.01377 0.01036 -0.00952
F3 0.00291 -0.00248 0.00127
F4 -0.00248 0.00465 0.00065
F5 0.00012 -0.00246 0.00768
F6 0.00235 0.00045 0.00088
F7 0.00758 -0.00240 -0.00084
F8 -0.00032 0.00030 -0.00037
F9 0.01610 -0.00330 0.00286
F10 0.00142 0.00323 0.00568
F11 -0.00204 0.04468 0.02308
F12 0.00184 0.00153 0.00018
F13 0.00005 0.00232 0.00257
F14 -0.00001 0.00577 -0.00473
F15 0.00148 0.00018 -0.00307
F16 -0.00072 0.00539 -0.00712
F17 0.00089 0.00099 0.00085
F18 0.01101 -0.00029 0.00620
F19 -0.00088 -0.00381 0.00396
F20 -0.00159 -0.00333 -0.00467
F21 0.00269 -0.00644 -0.00744
F22 -0.00117 0.00009 0.00164
F23 -0.00036 0.00045 0.00071
F24 -0.02206 -0.05450 -0.09242
F25 0.00282 -0.00218 -0.00501
F26 -0.01384 -0.02451 0.01708
F27 0.00053 -0.00090 -0.00234
F28 -0.00156 -0.00208 0.00452
F29 0.00049 -0.00130 0.00208
F30 0.00288 -0.00578 -0.00011
Si1 -0.00075 -0.00344 -0.00280
Si2 0.00411 0.00951 0.04911
Si3 -0.00433 0.00609 -0.00804
Se1 -0.00961 -0.00515 -0.00743
Se2 -0.00612 0.00789 0.00255
Se3 -0.01585 0.00152 0.00207
Y1 0.00015 0.00408 0.00720
Y2 0.00799 0.01511 0.01720

F24 moved by -0.00087 -0.00359 -0.01454
F1 -0.00365 0.00169 0.00444
F2 -0.01480 -0.00985 0.01059
F3 -0.00197 0.00218 0.00089
F4 0.00265 -0.00476 0.00166
F5 0.00016 -0.00193 0.00515
F6 -0.00087 -0.00118 -0.00068
F7 0.00656 -0.00330 -0.00192
F8 0.00139 -0.00154 -0.00161
F9 0.01511 -0.00326 0.00145
F10 -0.00235 -0.00018 0.00011
F11 0.00164 -0.04690 -0.02413
F12 0.00177 0.00161 -0.00170
F13 -0.00064 0.00061 -0.00159
F14 0.00047 -0.00426 0.00403
F15 0.00098 0.00031 -0.00557
F16 -0.00003 0.00690 -0.01029
F17 0.00159 0.00203 0.00191
F18 -0.00868 0.00034 -0.01006
F19 -0.00131 -0.00267 0.00375
F20 -0.00136 -0.00536 -0.00814
F21 -0.00234 0.00716 0.00602
F22 0.00101 -0.00188 -0.00103
F23 0.00038 -0.00049 0.00107
F24 0.02207 0.05353 0.09208
F25 -0.00323 -0.00061 0.00455
F26 0.01124 0.02359 -0.02082
F27 0.00065 0.00144 0.00304
F28 -0.00181 -0.00099 0.00190
F29 0.00109 -0.00140 -0.00140
F30 0.00286 -0.00571 -0.00231
Si1 -0.00289 0.00319 0.00127
Si2 -0.00273 -0.00546 -0.04200
Si3 -0.00382 0.00528 0.00207
Se1 0.00006 0.00869 0.00486
Se2 0.00406 -0.00425 -0.00969
Se3 -0.01513 0.00320 0.01502
Y1 0.00047 -0.00450 -0.00365
Y2 -0.00855 -0.01131 -0.01925

F25 moved by 0.01500 0.00000 -0.00001
F1 -0.01060 -0.00160 0.00860
F2 0.01335 -0.01650 -0.00063
F3 0.00124 -0.00635 -0.00138
F4 0.00844 0.00270 0.00230
F5 -0.00017 -0.00215 0.00601
F6 -0.00416 -0.00081 -0.00169
F7 0.00772 -0.00314 -0.00131
F8 0.00532 -0.00131 -0.00385
F9 0.01482 -0.00308 0.00174
F10 -0.00004 0.00181 0.00341
F11 0.00105 0.00027 0.00156
F12 0.00175 0.00148 -0.00115
F13 -0.00037 0.00197 0.00125
F14 0.00161 -0.00718 0.00164
F15 0.00085 0.00031 -0.00500
F16 -0.00028 0.00654 -0.00927
F17 -0.00348 0.00001 0.00650
F18 0.00634 0.00490 -0.02767
F19 -0.00516 0.00163 -0.00655
F20 -0.00159 -0.00455 -0.00687
F21 0.00266 0.00644 -0.00236
F22 0.00355 0.00385 0.00808
F23 0.00012 -0.00253 0.00092
F24 0.01376 0.00618 0.00040
F25 -0.08623 0.03420 0.02326
F26 0.00131 -0.00052 -0.00213
F27 0.00485 -0.00003 0.00430
F28 -0.00156 -0.00160 0.00323
F29 0.00105 -0.00060 -0.00047
F30 0.00295 -0.00558 -0.00168
Si1 -0.00364 -0.00426 -0.00085
Si2 -0.01297 -0.00032 0.00043
Si3 -0.00372 0.00532 -0.00087
Se1 -0.00573 0.00182 -0.00337
Se2 0.01656 0.00561 0.00014
Se3 -0.01454 0.00161 0.01013
Y1 0.01501 -0.00792 0.00520
Y2 0.02997 -0.01665 -0.01201

F25 moved by -0.01500 0.00000 0.00001
F1 0.00954 0.00289 -0.00816
F2 -0.01446 0.01641 0.00150
F3 -0.00023 0.00600 0.00363
F4 -0.00821 -0.00278 0.00007
F5 0.00045 -0.00223 0.00683
F6 0.00565 0.00002 0.00186
F7 0.00644 -0.00257 -0.00146
F8 -0.00431 0.00005 0.00193
F9 0.01639 -0.00348 0.00256
F10 -0.00086 0.00125 0.00240
F11 -0.00158 -0.00125 -0.00209
F12 0.00186 0.00166 -0.00037
F13 -0.00024 0.00092 -0.00035
F14 -0.00113 0.00874 -0.00236
F15 0.00161 0.00019 -0.00364
F16 -0.00047 0.00574 -0.00815
F17 0.00593 0.00294 -0.00362
F18 -0.00425 -0.00491 0.02397
F19 0.00293 -0.00806 0.01414
F20 -0.00136 -0.00415 -0.00596
F21 -0.00194 -0.00607 0.00120
F22 -0.00371 -0.00564 -0.00737
F23 -0.00011 0.00258 0.00088
F24 -0.01371 -0.00735 -0.00087
F25 0.08811 -0.03899 -0.02468
F26 -0.00375 0.00011 -0.00180
F27 -0.00367 0.00059 -0.00365
F28 -0.00180 -0.00148 0.00318
F29 0.00052 -0.00210 0.00116
F30 0.00279 -0.00591 -0.00074
Si1 0.00012 0.00406 -0.00072
Si2 0.01427 0.00412 0.00667
Si3 -0.00444 0.00604 -0.00512
Se1 -0.00390 0.00168 0.00082
Se2 -0.01831 -0.00176 -0.00752
Se3 -0.01643 0.00314 0.00699
Y1 -0.01444 0.00743 -0.00187
Y2 -0.03326 0.02218 0.01073

F25 moved by 0.00250 0.01479 0.00002
F1 -0.00134 0.02433 -0.02005
F2 -0.01931 0.01533 0.00348
F3 0.00262 -0.00694 -0.00434
F4 -0.00035 0.00346 0.00528
F5 0.00127 -0.00124 0.00432
F6 0.00381 0.00624 0.00735
F7 0.00611 -0.00181 -0.00133
F8 -0.00130 0.00010 0.00222
F9 0.01565 -0.00379 0.00168
F10 -0.00021 0.00171 0.00238
F11 -0.00082 0.00165 0.00403
F12 0.00202 0.00201 -0.00141
F13 -0.00191 -0.00344 -0.00880
F14 0.00026 0.00984 -0.00047
F15 0.00102 0.00051 -0.00549
F16 -0.00031 0.00639 -0.01011
F17 -0.00052 -0.00264 0.00225
F18 0.00751 -0.01237 -0.00566
F19 -0.00259 -0.00080 -0.00266
F20 -0.00124 -0.00563 -0.00819
F21 0.01364 0.01174 -0.00116
F22 0.00015 -0.00659 0.00338
F23 0.00029 0.00927 0.00104
F24 0.00194 -0.00639 0.00084
F25 0.02161 -0.12210 0.04600
F26 -0.00307 0.00036 -0.00219
F27 0.00207 0.00268 -0.00160
F28 -0.00169 -0.00029 0.00152
F29 0.00106 -0.00118 0.00112
F30 0.00290 -0.00570 -0.00203
Si1 -0.00534 -0.00485 -0.00961
Si2 0.00071 -0.00199 -0.00210
Si3 -0.00471 0.00441 0.00129
Se1 -0.00393 -0.00477 0.00189
Se2 0.00020 0.02105 0.00360
Se3 -0.01479 0.00733 0.01413
Y1 -0.00370 0.03180 -0.01817
Y2 -0.01765 0.03234 -0.00246

F25 moved by -0.00250 -0.01479 -0.00002
F1 0.00017 -0.02198 0.01954
F2 0.01867 -0.01534 -0.00265
F3 -0.00161 0.00665 0.00655
F4 0.00064 -0.00358 -0.00296
F5 -0.00101 -0.00315 0.00856
F6 -0.00236 -0.00683 -0.00701
F7 0.00804 -0.00390 -0.00143
F8 0.00239 -0.00138 -0.00420
F9 0.01555 -0.00276 0.00263
F10 -0.00069 0.00134 0.00343
F11 0.00029 -0.00262 -0.00459
F12 0.00159 0.00113 -0.00010
F13 0.00134 0.00647 0.00995
F14 0.00018 -0.00854 -0.00024
F15 0.00144 -0.00002 -0.00313
F16 -0.00043 0.00590 -0.00728
F17 0.00296 0.00562 0.00069
F18 -0.00538 0.01259 0.00122
F19 0.00043 -0.00573 0.01043
F20 -0.00172 -0.00304 -0.00460
F21 -0.01344 -0.01171 0.00004
F22 -0.00031 0.00478 -0.00287
F23 -0.00027 -0.00939 0.00075
F24 -0.00151 0.00551 -0.00132
F25 -0.02158 0.11933 -0.04767
F26 0.00068 -0.00076 -0.00179
F27 -0.00092 -0.00219 0.00231
F28 -0.00167 -0.00280 0.00491
F29 0.00052 -0.00154 -0.00044
F30 0.00283 -0.00578 -0.00038
Si1 0.00167 0.00480 0.00808
Si2 0.00075 0.00556 0.00934
Si3 -0.00344 0.00696 -0.00736
Se1 -0.00565 0.00836 -0.00448
Se2 -0.00215 -0.01722 -0.01105
Se3 -0.01619 -0.00269 0.00288
Y1 0.00485 -0.03365 0.02340
Y2 0.01540 -0.02842 0.00085

F25 moved by 0.00087 0.00359 0.01454
F1 0.00548 -0.01229 -0.00400
F2 -0.00648 0.00661 -0.00631
F3 -0.00186 0.00827 0.00546
F4 0.00040 0.00079 -0.00340
F5 -0.00123 -0.00302 0.00934
F6 0.00107 0.00587 0.00224
F7 0.00691 -0.00324 -0.00113
F8 0.00116 0.00040 -0.00193
F9 0.01656 -0.00313 0.00355
F10 -0.00060 0.00140 0.00385
F11 -0.00004 -0.00089 -0.00425
F12 0.00172 0.00140 0.00077
F13 0.00130 0.00504 0.00832
F14 0.00012 0.00309 -0.00348
F15 0.00193 -0.00010 -0.00170
F16 -0.00110 0.00466 -0.00529
F17 -0.00064 -0.00335 0.02119
F18 -0.02308 -0.00086 0.02565
F19 0.00236 -0.01050 0.01697
F20 -0.00184 -0.00170 -0.00234
F21 -0.00228 0.00026 -0.00674
F22 0.00765 0.00513 0.01001
F23 0.00063 -0.00559 0.00030
F24 0.00188 -0.00045 -0.00510
F25 0.02693 0.01282 -0.12094
F26 0.00126 -0.00155 -0.00661
F27 -0.00435 -0.00272 -0.00241
F28 -0.00172 -0.00289 0.00556
F29 0.00045 -0.00103 0.00365
F30 0.00285 -0.00612 0.00055
Si1 -0.00604 -0.00642 -0.00066
Si2 0.00210 0.00055 0.01877
Si3 -0.00377 0.00700 -0.01166
Se1 -0.00495 0.00640 -0.00495
Se2 0.00403 0.00518 -0.01355
Se3 -0.01638 -0.00123 -0.00554
Y1 0.00211 -0.01693 0.04526
Y2 -0.01250 0.00910 0.03054

F25 moved by -0.00087 -0.00359 -0.01454
F1 -0.00668 0.01375 0.00461
F2 0.00529 -0.00620 0.00733
F3 0.00289 -0.00873 -0.00324
F4 -0.00014 -0.00100 0.00569
F5 0.00151 -0.00137 0.00349
F6 0.00034 -0.00649 -0.00203
F7 0.00725 -0.00247 -0.00163
F8 -0.00002 -0.00167 -0.00013
F9 0.01464 -0.00343 0.00075
F10 -0.00029 0.00168 0.00198
F11 -0.00051 -0.00005 0.00382
F12 0.00189 0.00174 -0.00230
F13 -0.00191 -0.00212 -0.00739
F14 0.00034 -0.00175 0.00280
F15 0.00052 0.00059 -0.00695
F16 0.00036 0.00762 -0.01214
F17 0.00301 0.00657 -0.01957
F18 0.02427 0.00084 -0.02906
F19 -0.00463 0.00419 -0.00953
F20 -0.00111 -0.00700 -0.01049
F21 0.00297 0.00029 0.00551
F22 -0.00754 -0.00682 -0.00916
F23 -0.00060 0.00541 0.00146
F24 -0.00140 -0.00047 0.00469
F25 -0.02676 -0.01443 0.11888
F26 -0.00365 0.00112 0.00259
F27 0.00563 0.00327 0.00318
F28 -0.00164 -0.00019 0.00087
F29 0.00114 -0.00166 -0.00300
F30 0.00288 -0.00537 -0.00297
Si1 0.00238 0.00625 -0.00071
Si2 -0.00074 0.00309 -0.01167
Si3 -0.00437 0.00438 0.00571
Se1 -0.00468 -0.00292 0.00227
Se2 -0.00602 -0.00159 0.00644
Se3 -0.01459 0.00596 0.02268
Y1 -0.00104 0.01452 -0.04008
Y2 0.01106 -0.00557 -0.03271

F26 moved by 0.01500 0.00000 -0.00001
F1 -0.00002 -0.00001 -0.00011
F2 0.01071 0.00442 0.04234
F3 0.00041 -0.00036 0.00093
F4 -0.00089 0.00034 0.00294
F5 0.00710 -0.00495 0.01385
F6 0.00340 -0.00060 0.00136
F7 0.00652 -0.00254 -0.00139
F8 -0.00095 -0.00069 -0.00038
F9 0.01590 -0.00363 0.00190
F10 -0.00081 0.00133 0.00234
F11 -0.00245 -0.00148 -0.00345
F12 0.00120 0.00144 -0.00055
F13 0.00062 -0.00060 -0.00426
F14 -0.00551 -0.01041 -0.00725
F15 0.00137 0.00026 -0.00368
F16 -0.00026 0.00636 -0.00955
F17 0.00134 0.00140 0.00142
F18 0.01259 -0.00318 -0.00141
F19 -0.00100 -0.00325 0.00379
F20 -0.00128 -0.00502 -0.00736
F21 0.05210 -0.00672 -0.02337
F22 0.00046 -0.00956 -0.00097
F23 0.00706 0.01089 0.00033
F24 -0.00098 0.01447 -0.01674
F25 0.00233 -0.00365 0.00268
F26 -0.14844 0.00942 0.01649
F27 0.00040 0.00075 -0.00042
F28 -0.00179 -0.00118 0.00260
F29 0.00119 -0.00162 -0.00060
F30 0.00230 -0.00523 -0.00092
Si1 -0.00202 -0.00093 -0.00289
Si2 0.05012 -0.00161 -0.00498
Si3 -0.00220 0.00534 -0.00693
Se1 -0.00349 0.00169 0.00117
Se2 -0.00077 0.00299 -0.00382
Se3 -0.01545 0.00479 0.01233
Y1 0.01422 -0.00038 -0.00111
Y2 -0.00309 0.00174 -0.00434

F26 moved by -0.01500 0.00000 0.00001
F1 -0.00109 0.00148 0.00042
F2 -0.01157 -0.00414 -0.04195
F3 0.00061 0.00004 0.00130
F4 0.00115 -0.00054 -0.00068
F5 -0.00667 0.00043 -0.00073
F6 -0.00200 -0.00015 -0.00122
F7 0.00764 -0.00317 -0.00137
F8 0.00206 -0.00056 -0.00163
F9 0.01531 -0.00292 0.00241
F10 -0.00009 0.00174 0.00350
F11 0.00187 0.00052 0.00299
F12 0.00240 0.00170 -0.00096
F13 -0.00122 0.00361 0.00542
F14 0.00579 0.01228 0.00683
F15 0.00108 0.00023 -0.00494
F16 -0.00049 0.00592 -0.00783
F17 0.00114 0.00162 0.00134
F18 -0.01071 0.00367 -0.00277
F19 -0.00119 -0.00323 0.00392
F20 -0.00168 -0.00365 -0.00543
F21 -0.05021 0.00674 0.02109
F22 -0.00053 0.00792 0.00156
F23 -0.00720 -0.01134 0.00149
F24 0.00107 -0.01563 0.01647
F25 -0.00273 0.00101 -0.00324
F26 0.14849 -0.01001 -0.01858
F27 0.00078 -0.00023 0.00114
F28 -0.00157 -0.00192 0.00386
F29 0.00039 -0.00108 0.00128
F30 0.00343 -0.00626 -0.00149
Si1 -0.00167 0.00080 0.00145
Si2 -0.04854 0.00508 0.01073
Si3 -0.00588 0.00602 0.00091
Se1 -0.00612 0.00184 -0.00387
Se2 -0.00136 0.00066 -0.00327
Se3 -0.01554 -0.00016 0.00464
Y1 -0.01721 0.00037 0.00466
Y2 0.00227 0.00127 0.00253

F26 moved by 0.00250 0.01479 0.00002
F1 -0.00156 0.00211 0.00088
F2 0.00539 -0.01171 0.01332
F3 0.00030 -0.00010 0.00126
F4 0.00044 0.00213 0.00097
F5 -0.00221 -0.00304 0.00425
F6 0.00026 0.00198 -0.00043
F7 0.00683 -0.00265 -0.00122
F8 0.00127 0.00130 -0.00129
F9 0.01565 -0.00322 0.00229
F10 -0.00033 0.00167 0.00316
F11 -0.00104 -0.00282 0.00091
F12 0.00163 0.00138 -0.00124
F13 -0.00072 0.00103 0.00139
F14 -0.00709 0.03769 0.02765
F15 0.00115 0.00008 -0.00458
F16 -0.00045 0.00598 -0.00836
F17 0.00136 0.00166 0.00132
F18 0.00705 0.00314 -0.00242
F19 -0.00121 -0.00296 0.00357
F20 -0.00153 -0.00403 -0.00603
F21 -0.00326 -0.00696 -0.00026
F22 -0.00488 0.01256 0.00337
F23 0.00792 0.00758 -0.00038
F24 0.01220 0.01794 -0.03245
F25 -0.00008 -0.00115 -0.00123
F26 -0.01665 -0.09704 -0.03208
F27 0.00098 0.00179 0.00047
F28 -0.00171 -0.00170 0.00351
F29 0.00095 0.00056 0.00022
F30 0.00318 -0.00650 -0.00096
Si1 -0.00340 -0.01299 0.00115
Si2 0.00341 0.04812 0.01946
Si3 -0.00398 0.00792 -0.00123
Se1 -0.00471 0.00114 -0.00310
Se2 -0.00011 0.00030 -0.00299
Se3 -0.01534 0.00159 0.00659
Y1 0.00260 0.01085 0.00433
Y2 -0.00227 -0.01367 0.00017

F26 moved by -0.00250 -0.01479 -0.00002
F1 0.00047 -0.00067 -0.00058
F2 -0.00629 0.01225 -0.01198
F3 0.00071 -0.00022 0.00097
F4 -0.00020 -0.00232 0.00132
F5 0.00249 -0.00131 0.00858
F6 0.00116 -0.00272 0.00059
F7 0.00731 -0.00305 -0.00154
F8 -0.00018 -0.00256 -0.00071
F9 0.01556 -0.00334 0.00202
F10 -0.00057 0.00139 0.00266
F11 0.00049 0.00187 -0.00139
F12 0.00198 0.00176 -0.00027
F13 0.00011 0.00192 -0.00040
F14 0.00782 -0.03736 -0.02936
F15 0.00131 0.00041 -0.00405
F16 -0.00030 0.00629 -0.00903
F17 0.00111 0.00135 0.00144
F18 -0.00484 -0.00303 -0.00176
F19 -0.00098 -0.00353 0.00414
F20 -0.00143 -0.00465 -0.00677
F21 0.00357 0.00747 -0.00080
F22 0.00453 -0.01397 -0.00267
F23 -0.00819 -0.00785 0.00219
F24 -0.01159 -0.01873 0.03123
F25 -0.00030 -0.00161 0.00078
F26 0.01375 0.09645 0.02836
F27 0.00020 -0.00126 0.00022
F28 -0.00166 -0.00138 0.00293
F29 0.00063 -0.00325 0.00048
F30 0.00256 -0.00499 -0.00143
Si1 -0.00027 0.01276 -0.00262
Si2 -0.00200 -0.04398 -0.01172
Si3 -0.00420 0.00346 -0.00481
Se1 -0.00490 0.00236 0.00047
Se2 -0.00199 0.00337 -0.00410
Se3 -0.01562 0.00311 0.01043
Y1 -0.00155 -0.01132 -0.00072
Y2 0.00131 0.01686 -0.00210

F26 moved by 0.00087 0.00359 0.01454
F1 -0.00090 0.00152 0.00028
F2 0.03907 0.00281 0.05554
F3 0.00067 -0.00067 0.00207
F4 0.00183 -0.00005 -0.00330
F5 0.00790 -0.00568 0.01100
F6 -0.00234 0.00026 -0.00316
F7 0.00605 -0.00208 -0.00007
F8 0.00186 -0.00032 -0.00386
F9 0.01553 -0.00268 0.00293
F10 0.00059 0.00304 0.00602
F11 -0.00232 0.00199 0.00596
F12 0.00210 0.00034 0.00123
F13 -0.00316 0.00563 0.00509
F14 -0.00618 0.03748 0.01599
F15 0.00202 -0.00025 -0.00200
F16 -0.00069 0.00548 -0.00658
F17 0.00111 0.00128 0.00165
F18 0.00306 0.00551 -0.00661
F19 -0.00095 -0.00400 0.00526
F20 -0.00179 -0.00256 -0.00360
F21 -0.02443 0.00081 0.00067
F22 -0.00318 0.01042 -0.00105
F23 -0.00122 -0.00298 -0.00298
F24 -0.01227 -0.02539 0.01889
F25 -0.00028 -0.00152 -0.00494
F26 0.00678 -0.05387 -0.27780
F27 0.00039 -0.00057 0.00185
F28 -0.00172 -0.00295 0.00616
F29 0.00082 -0.00090 -0.00022
F30 0.00380 -0.00571 0.00216
Si1 -0.00216 -0.00403 0.00866
Si2 -0.02033 0.03084 0.15674
Si3 -0.00868 0.00992 -0.01523
Se1 -0.00476 -0.00038 -0.01181
Se2 -0.00204 0.00458 -0.00621
Se3 -0.01519 -0.00324 -0.00108
Y1 0.01849 0.00067 0.03021
Y2 0.00257 -0.00275 0.01213

F26 moved by -0.00087 -0.00359 -0.01454
F1 -0.00020 -0.00008 0.00005
F2 -0.04187 -0.00251 -0.05665
F3 0.00034 0.00037 0.00017
F4 -0.00160 -0.00013 0.00562
F5 -0.00742 0.00120 0.00186
F6 0.00379 -0.00099 0.00333
F7 0.00811 -0.00364 -0.00269
F8 -0.00077 -0.00094 0.00186
F9 0.01567 -0.00387 0.00137
F10 -0.00149 0.00002 -0.00019
F11 0.00180 -0.00296 -0.00647
F12 0.00151 0.00277 -0.00273
F13 0.00246 -0.00263 -0.00405
F14 0.00682 -0.03701 -0.01705
F15 0.00044 0.00074 -0.00663
F16 -0.00005 0.00681 -0.01083
F17 0.00137 0.00174 0.00112
F18 -0.00097 -0.00552 0.00238
F19 -0.00123 -0.00249 0.00247
F20 -0.00117 -0.00612 -0.00920
F21 0.02513 -0.00034 -0.00175
F22 0.00300 -0.01215 0.00155
F23 0.00134 0.00304 0.00472
F24 0.01287 0.02486 -0.01954
F25 -0.00011 -0.00123 0.00454
F26 -0.01439 0.05713 0.29439
F27 0.00079 0.00108 -0.00112
F28 -0.00164 -0.00014 0.00028
F29 0.00077 -0.00179 0.00085
F30 0.00197 -0.00578 -0.00449
Si1 -0.00151 0.00378 -0.01011
Si2 0.02777 -0.03050 -0.16789
Si3 0.00041 0.00155 0.00915
Se1 -0.00486 0.00394 0.00917
Se2 -0.00004 -0.00096 -0.00095
Se3 -0.01577 0.00787 0.01814
Y1 -0.01774 -0.00109 -0.02651
Y2 -0.00351 0.00595 -0.01416

F27 moved by 0.01500 0.00000 -0.00001
F1 0.03257 -0.00492 -0.00001
F2 -0.00176 0.00077 0.00030
F3 -0.00049 0.00105 0.00342
F4 0.00454 -0.00063 -0.01215
F5 0.00037 -0.00233 0.00598
F6 0.00237 -0.00042 -0.00012
F7 -0.00036 -0.01979 0.00915
F8 -0.00088 -0.00053 -0.00164
F9 0.01599 -0.00327 0.00202
F10 -0.00822 -0.00242 0.00487
F11 -0.00080 0.00419 0.00626
F12 0.00176 0.00136 -0.00092
F13 -0.00033 0.00114 -0.00035
F14 -0.00015 0.00285 0.00194
F15 0.00140 -0.00009 -0.00443
F16 -0.00022 0.00643 -0.00917
F17 0.01242 0.00285 0.00670
F18 0.00199 -0.00171 -0.00192
F19 0.00346 -0.00377 0.00579
F20 -0.00152 -0.00399 -0.00627
F21 0.00098 0.00073 -0.00011
F22 0.00021 -0.00024 -0.00086
F23 0.00010 -0.00066 0.00026
F24 -0.00068 0.00202 -0.00085
F25 0.00400 -0.00058 -0.00572
F26 -0.00139 0.00022 -0.00229
F27 -0.08219 -0.02080 0.00869
F28 -0.00724 0.01159 -0.01485
F29 0.00093 -0.00121 -0.00040
F30 0.00295 -0.00638 -0.00183
Si1 -0.00288 0.00092 0.00468
Si2 0.00267 -0.00178 0.00058
Si3 -0.00451 0.00709 -0.00169
Se1 0.05383 0.02144 -0.01316
Se2 -0.02213 0.00635 -0.00449
Se3 -0.01563 0.00170 0.01015
Y1 -0.00028 -0.00124 0.00433
Y2 0.00918 0.00409 0.00811

F27 moved by -0.01500 0.00000 0.00001
F1 -0.03265 0.00666 0.00060
F2 0.00063 -0.00045 0.00064
F3 0.00161 -0.00145 -0.00135
F4 -0.00432 0.00046 0.01470
F5 -0.00010 -0.00206 0.00688
F6 -0.00095 -0.00032 0.00030
F7 0.01449 0.01413 -0.01188
F8 0.00198 -0.00073 -0.00034
F9 0.01521 -0.00329 0.00228
F10 0.00730 0.00540 0.00118
F11 0.00026 -0.00522 -0.00683
F12 0.00185 0.00179 -0.00059
F13 -0.00026 0.00181 0.00136
F14 0.00056 -0.00152 -0.00268
F15 0.00105 0.00060 -0.00420
F16 -0.00053 0.00584 -0.00823
F17 -0.01025 0.00000 -0.00419
F18 0.00000 0.00181 -0.00226
F19 -0.00584 -0.00269 0.00177
F20 -0.00143 -0.00471 -0.00655
F21 -0.00040 -0.00031 -0.00111
F22 -0.00034 -0.00154 0.00146
F23 -0.00007 0.00058 0.00153
F24 0.00111 -0.00298 0.00039
F25 -0.00451 -0.00219 0.00547
F26 -0.00101 -0.00065 -0.00169
F27 0.08232 0.02031 -0.00814
F28 0.00394 -0.01472 0.02131
F29 0.00065 -0.00149 0.00108
F30 0.00278 -0.00510 -0.00057
Si1 -0.00078 -0.00112 -0.00622
Si2 -0.00129 0.00560 0.00661
Si3 -0.00362 0.00426 -0.00437
Se1 -0.06328 -0.01665 0.00953
Se2 0.02026 -0.00268 -0.00232
Se3 -0.01534 0.00303 0.00691
Y1 0.00093 0.00074 -0.00100
Y2 -0.00992 -0.00118 -0.00949

F27 moved by 0.00250 0.01479 0.00002
F1 0.00892 -0.01036 0.00151
F2 -0.00103 0.00243 0.00177
F3 0.00128 0.00322 0.00485
F4 0.00297 -0.00319 -0.00534
F5 0.00078 -0.00230 0.00460
F6 -0.00101 -0.00157 -0.00202
F7 0.00007 0.01658 -0.01328
F8 0.00134 -0.00135 -0.00337
F9 0.01570 -0.00307 0.00143
F10 -0.00813 -0.00985 0.00000
F11 -0.00048 0.00744 0.01173
F12 0.00172 0.00104 -0.00170
F13 -0.00076 0.00027 -0.00266
F14 0.00231 0.00236 0.00630
F15 0.00149 -0.00044 -0.00548
F16 0.00016 0.00765 -0.01131
F17 0.00457 0.00351 0.00673
F18 0.00034 0.00244 -0.00504
F19 0.00051 -0.00834 0.00936
F20 -0.00151 -0.00403 -0.00720
F21 0.00079 0.00201 0.00030
F22 0.00012 -0.00025 -0.00166
F23 -0.00002 -0.00124 -0.00011
F24 0.00205 0.01449 -0.00517
F25 0.00019 0.00127 -0.00477
F26 -0.00075 0.00130 -0.00325
F27 -0.03389 -0.08019 0.03161
F28 -0.00858 0.01905 -0.02385
F29 0.00128 -0.00086 -0.00251
F30 0.00310 -0.00682 -0.00304
Si1 -0.00262 0.00160 0.00764
Si2 0.00078 -0.01153 -0.00396
Si3 -0.00507 0.00834 0.00299
Se1 0.03632 0.03349 -0.00737
Se2 -0.01636 0.01073 -0.01453
Se3 -0.01536 0.00041 0.01637
Y1 0.00121 -0.00396 0.00671
Y2 0.00763 0.00968 0.01372

F27 moved by -0.00250 -0.01479 -0.00002
F1 -0.01030 0.01186 -0.00110
F2 -0.00013 -0.00211 -0.00082
F3 -0.00041 -0.00358 -0.00262
F4 -0.00263 0.00303 0.00744
F5 -0.00050 -0.00208 0.00823
F6 0.00245 0.00081 0.00216
F7 0.01378 -0.02150 0.00995
F8 -0.00024 0.00008 0.00134
F9 0.01551 -0.00348 0.00286
F10 0.00699 0.01264 0.00598
F11 -0.00007 -0.00847 -0.01223
F12 0.00189 0.00210 0.00018
F13 0.00016 0.00265 0.00362
F14 -0.00183 -0.00099 -0.00686
F15 0.00096 0.00093 -0.00317
F16 -0.00089 0.00465 -0.00613
F17 -0.00221 -0.00053 -0.00404
F18 0.00164 -0.00227 0.00080
F19 -0.00265 0.00191 -0.00164
F20 -0.00145 -0.00467 -0.00564
F21 -0.00017 -0.00159 -0.00149
F22 -0.00024 -0.00150 0.00221
F23 0.00004 0.00113 0.00188
F24 -0.00165 -0.01574 0.00494
F25 -0.00063 -0.00397 0.00439
F26 -0.00166 -0.00174 -0.00071
F27 0.03404 0.07836 -0.02838
F28 0.00514 -0.02176 0.02987
F29 0.00031 -0.00183 0.00314
F30 0.00263 -0.00468 0.00061
Si1 -0.00107 -0.00177 -0.00899
Si2 0.00063 0.01540 0.01108
Si3 -0.00308 0.00305 -0.00894
Se1 -0.04421 -0.02772 0.00275
Se2 0.01453 -0.00744 0.00733
Se3 -0.01560 0.00429 0.00082
Y1 -0.00054 0.00339 -0.00330
Y2 -0.00849 -0.00686 -0.01552

F27 moved by 0.00087 0.00359 0.01454
F1 0.01316 -0.00095 -0.00861
F2 -0.00083 0.00031 -0.00170
F3 0.00400 -0.00117 -0.00238
F4 -0.01136 0.00053 0.02096
F5 -0.00069 -0.00220 0.00918
F6 0.00323 0.00102 0.00296
F7 0.01230 -0.01254 -0.00321
F8 -0.00092 0.00005 0.00256
F9 0.01603 -0.00347 0.00313
F10 -0.00918 -0.01004 0.03058
F11 -0.00002 -0.00775 -0.01331
F12 0.00184 0.00203 0.00107
F13 0.00035 0.00283 0.00429
F14 0.00388 0.01386 0.00413
F15 0.00103 0.00057 -0.00199
F16 -0.00095 0.00454 -0.00593
F17 0.00032 0.00166 -0.00044
F18 0.00318 -0.00648 0.00247
F19 0.00200 -0.00031 0.00015
F20 -0.00161 -0.00351 -0.00443
F21 0.00092 0.00045 -0.00191
F22 -0.00070 -0.00294 0.00283
F23 -0.00019 0.00215 0.00243
F24 -0.00144 -0.00971 -0.00088
F25 0.00388 -0.00329 -0.00388
F26 -0.00185 0.00043 -0.00083
F27 -0.00125 0.00869 -0.08761
F28 0.00025 -0.01065 0.01531
F29 0.00006 -0.00196 0.00441
F30 0.00262 -0.00547 0.00109
Si1 0.00011 -0.00156 -0.01347
Si2 -0.00118 -0.00129 0.01529
Si3 -0.00285 0.00423 -0.01297
Se1 -0.00562 0.02282 0.01795
Se2 -0.00854 0.00562 0.01831
Se3 -0.01580 0.00319 -0.00132
Y1 -0.00066 0.00155 -0.00105
Y2 -0.00349 0.00876 0.00684

F27 moved by -0.00087 -0.00359 -0.01454
F1 -0.01422 0.00233 0.00871
F2 -0.00034 0.00004 0.00259
F3 -0.00305 0.00078 0.00461
F4 0.01112 -0.00072 -0.01801
F5 0.00096 -0.00218 0.00370
F6 -0.00172 -0.00173 -0.00273
F7 0.00185 0.00677 0.00062
F8 0.00197 -0.00129 -0.00449
F9 0.01519 -0.00309 0.00119
F10 0.00863 0.01364 -0.02640
F11 -0.00050 0.00674 0.01263
F12 0.00177 0.00111 -0.00257
F13 -0.00094 0.00014 -0.00324
F14 -0.00331 -0.01210 -0.00467
F15 0.00144 -0.00007 -0.00663
F16 0.00020 0.00772 -0.01144
F17 0.00221 0.00137 0.00324
F18 -0.00113 0.00639 -0.00655
F19 -0.00430 -0.00615 0.00749
F20 -0.00134 -0.00516 -0.00834
F21 -0.00030 0.00000 0.00067
F22 0.00056 0.00112 -0.00222
F23 0.00022 -0.00219 -0.00062
F24 0.00182 0.00864 0.00036
F25 -0.00417 0.00054 0.00331
F26 -0.00056 -0.00083 -0.00314
F27 0.00193 -0.00856 0.08797
F28 -0.00351 0.00740 -0.00861
F29 0.00151 -0.00075 -0.00367
F30 0.00311 -0.00599 -0.00349
Si1 -0.00375 0.00136 0.01182
Si2 0.00255 0.00491 -0.00792
Si3 -0.00532 0.00712 0.00689
Se1 -0.00416 -0.01890 -0.02121
Se2 0.00633 -0.00197 -0.02532
Se3 -0.01518 0.00151 0.01823
Y1 0.00129 -0.00208 0.00447
Y2 0.00318 -0.00586 -0.00724

F28 moved by 0.01500 0.00000 -0.00001
F1 -0.00006 0.00108 -0.00042
F2 -0.00109 -0.00004 0.00010
F3 0.00085 -0.00071 0.00062
F4 -0.00004 0.00000 0.00128
F5 0.00006 -0.00215 0.00642
F6 0.00078 -0.00034 0.00009
F7 0.02133 0.01489 -0.03536
F8 0.00050 -0.00061 -0.00098
F9 0.01677 -0.00323 0.00173
F10 -0.00187 0.01945 -0.00393
F11 -0.00089 -0.00008 0.00126
F12 0.00163 0.00158 -0.00062
F13 -0.00011 0.00160 0.00058
F14 0.00012 0.00075 -0.00016
F15 0.00090 -0.00008 -0.00454
F16 0.00218 0.00609 -0.00862
F17 0.00138 0.00155 0.00124
F18 0.00106 -0.00004 -0.00209
F19 -0.00104 -0.00273 0.00360
F20 -0.00066 -0.00443 -0.00568
F21 0.00050 0.00020 -0.00050
F22 -0.00007 -0.00091 0.00030
F23 0.00002 0.00002 0.00087
F24 0.00007 -0.00065 -0.00006
F25 -0.00008 -0.00138 -0.00028
F26 -0.00131 -0.00022 -0.00204
F27 -0.00484 -0.00560 0.00398
F28 -0.05679 -0.04293 0.04318
F29 0.00083 -0.00136 0.00037
F30 0.00205 -0.00537 -0.00040
Si1 -0.00180 -0.00019 -0.00075
Si2 0.00162 0.00180 0.00304
Si3 -0.00290 0.00600 -0.00287
Se1 0.04186 0.01247 -0.00414
Se2 -0.00122 0.00163 -0.00230
Se3 -0.01872 0.00241 0.00684
Y1 0.00014 -0.00012 0.00193
Y2 -0.00111 0.00165 -0.00169

F28 moved by -0.01500 0.00000 0.00001
F1 -0.00114 0.00044 0.00067
F2 -0.00006 0.00039 0.00083
F3 0.00014 0.00044 0.00166
F4 0.00029 -0.00019 0.00098
F5 0.00022 -0.00223 0.00641
F6 0.00065 -0.00041 0.00006
F7 -0.00806 -0.02099 0.03382
F8 0.00060 -0.00065 -0.00104
F9 0.01446 -0.00332 0.00254
F10 0.00117 -0.01660 0.00982
F11 0.00034 -0.00095 -0.00180
F12 0.00197 0.00156 -0.00090
F13 -0.00049 0.00132 0.00037
F14 0.00034 0.00060 -0.00056
F15 0.00155 0.00056 -0.00411
F16 -0.00291 0.00620 -0.00886
F17 0.00112 0.00150 0.00155
F18 0.00094 0.00014 -0.00213
F19 -0.00115 -0.00376 0.00415
F20 -0.00230 -0.00424 -0.00715
F21 0.00009 0.00024 -0.00073
F22 -0.00006 -0.00086 0.00025
F23 0.00001 -0.00011 0.00090
F24 0.00033 -0.00028 -0.00042
F25 -0.00032 -0.00132 -0.00019
F26 -0.00109 -0.00021 -0.00196
F27 0.00631 0.00640 -0.00351
F28 0.05379 0.03942 -0.03682
F29 0.00077 -0.00133 0.00026
F30 0.00369 -0.00613 -0.00200
Si1 -0.00187 0.00001 -0.00065
Si2 -0.00024 0.00193 0.00416
Si3 -0.00524 0.00542 -0.00310
Se1 -0.05133 -0.00815 0.00059
Se2 -0.00090 0.00191 -0.00493
Se3 -0.01229 0.00225 0.01038
Y1 0.00053 -0.00044 0.00155
Y2 0.00020 0.00145 -0.00011

F28 moved by 0.00250 0.01479 0.00002
F1 -0.00499 0.00450 -0.00198
F2 -0.00059 -0.00007 -0.00011
F3 -0.00152 0.00382 0.00500
F4 0.00094 -0.00028 -0.00171
F5 0.00050 -0.00250 0.00539
F6 -0.00012 -0.00056 -0.00149
F7 0.01779 -0.01046 -0.00444
F8 0.00096 -0.00073 -0.00272
F9 0.01716 -0.00352 0.00100
F10 0.00951 0.03609 -0.00552
F11 -0.00197 -0.00725 0.00226
F12 0.00180 0.00147 -0.00060
F13 -0.00091 -0.00077 -0.00271
F14 -0.00013 -0.00106 -0.00109
F15 0.00103 -0.00020 -0.00362
F16 0.00047 0.00547 -0.00921
F17 0.00202 0.00289 0.00268
F18 0.00066 0.00099 -0.00403
F19 -0.00093 -0.00221 0.00408
F20 -0.00204 -0.00475 -0.00822
F21 -0.00008 0.00016 -0.00102
F22 0.00004 -0.00050 -0.00129
F23 0.00012 -0.00021 -0.00016
F24 0.00041 0.00107 -0.00115
F25 -0.00024 -0.00010 -0.00191
F26 -0.00086 -0.00043 -0.00339
F27 0.01260 0.01743 -0.01343
F28 -0.05005 -0.18456 0.14075
F29 0.00123 -0.00054 -0.00225
F30 0.00331 -0.00761 0.00008
Si1 -0.00232 -0.00025 0.00593
Si2 0.00122 0.00251 0.00514
Si3 -0.00425 0.00882 -0.00315
Se1 0.01407 0.14648 -0.11991
Se2 -0.00148 -0.00764 -0.00933
Se3 -0.01562 0.00576 0.01675
Y1 0.00056 -0.00049 0.00675
Y2 0.00178 -0.00078 0.00863

F28 moved by -0.00250 -0.01479 -0.00002
F1 0.00384 -0.00300 0.00227
F2 -0.00057 0.00042 0.00105
F3 0.00249 -0.00407 -0.00270
F4 -0.00070 0.00010 0.00401
F5 -0.00022 -0.00188 0.00746
F6 0.00156 -0.00019 0.00165
F7 -0.00364 0.00495 0.00158
F8 0.00013 -0.00053 0.00072
F9 0.01409 -0.00305 0.00329
F10 -0.01113 -0.03514 0.01187
F11 0.00145 0.00631 -0.00272
F12 0.00182 0.00170 -0.00093
F13 0.00032 0.00369 0.00370
F14 0.00058 0.00243 0.00039
F15 0.00142 0.00072 -0.00501
F16 -0.00121 0.00677 -0.00816
F17 0.00046 0.00015 0.00010
F18 0.00134 -0.00091 -0.00015
F19 -0.00128 -0.00424 0.00362
F20 -0.00093 -0.00397 -0.00462
F21 0.00069 0.00028 -0.00019
F22 -0.00017 -0.00129 0.00187
F23 -0.00009 0.00013 0.00194
F24 0.00000 -0.00202 0.00070
F25 -0.00016 -0.00262 0.00147
F26 -0.00155 0.00001 -0.00058
F27 -0.01142 -0.01696 0.01418
F28 0.04935 0.18954 -0.14401
F29 0.00035 -0.00216 0.00292
F30 0.00243 -0.00383 -0.00246
Si1 -0.00133 0.00008 -0.00741
Si2 0.00017 0.00121 0.00199
Si3 -0.00391 0.00243 -0.00290
Se1 -0.02558 -0.14915 0.12650
Se2 -0.00056 0.01114 0.00215
Se3 -0.01538 -0.00091 0.00033
Y1 0.00010 -0.00006 -0.00335
Y2 -0.00271 0.00389 -0.01055

F28 moved by 0.00087 0.00359 0.01454
F1 0.00381 -0.00289 0.00309
F2 -0.00121 0.00057 0.00198
F3 0.00161 -0.00211 -0.00177
F4 -0.00085 0.00017 0.00476
F5 -0.00100 -0.00151 0.00903
F6 0.00183 -0.00013 0.00219
F7 -0.00877 -0.00894 0.00606
F8 0.00002 -0.00047 0.00129
F9 0.01441 -0.00345 0.00320
F10 -0.00145 0.01686 -0.02203
F11 -0.00046 0.00022 0.00702
F12 0.00207 0.00263 -0.00032
F13 0.00030 0.00331 0.00440
F14 0.00036 0.00156 0.00144
F15 0.00095 0.00168 -0.00398
F16 -0.00063 0.00571 -0.00719
F17 0.00038 0.00038 0.00001
F18 0.00134 -0.00113 0.00060
F19 -0.00085 -0.00338 0.00224
F20 -0.00113 -0.00487 -0.00600
F21 0.00169 0.00051 0.00134
F22 -0.00016 -0.00132 0.00238
F23 -0.00015 0.00011 0.00244
F24 0.00008 -0.00152 0.00121
F25 -0.00018 -0.00272 0.00211
F26 -0.00173 0.00012 0.00054
F27 -0.01413 -0.01917 0.01592
F28 0.02479 0.08878 -0.15714
F29 0.00023 -0.00220 0.00363
F30 0.00321 0.00070 0.00734
Si1 -0.00126 0.00001 -0.00955
Si2 0.00141 0.00033 -0.00336
Si3 -0.00233 -0.00225 -0.00832
Se1 -0.00291 -0.08162 0.15054
Se2 -0.00010 0.00846 0.00296
Se3 -0.01646 0.00354 0.00077
Y1 0.00008 -0.00006 -0.00638
Y2 -0.00277 0.00407 -0.01246

F28 moved by -0.00087 -0.00359 -0.01454
F1 -0.00492 0.00436 -0.00281
F2 0.00006 -0.00023 -0.00107
F3 -0.00059 0.00179 0.00400
F4 0.00109 -0.00036 -0.00248
F5 0.00129 -0.00289 0.00379
F6 -0.00039 -0.00062 -0.00204
F7 0.02260 0.00299 -0.00870
F8 0.00107 -0.00080 -0.00330
F9 0.01684 -0.00310 0.00108
F10 0.00040 -0.01372 0.02766
F11 -0.00009 -0.00126 -0.00714
F12 0.00154 0.00049 -0.00119
F13 -0.00090 -0.00038 -0.00343
F14 0.00010 -0.00018 -0.00216
F15 0.00152 -0.00121 -0.00466
F16 -0.00013 0.00656 -0.01021
F17 0.00210 0.00264 0.00276
F18 0.00066 0.00122 -0.00482
F19 -0.00133 -0.00311 0.00548
F20 -0.00183 -0.00380 -0.00678
F21 -0.00108 -0.00007 -0.00255
F22 0.00002 -0.00045 -0.00182
F23 0.00018 -0.00019 -0.00066
F24 0.00032 0.00057 -0.00168
F25 -0.00021 0.00001 -0.00258
F26 -0.00068 -0.00054 -0.00454
F27 0.01524 0.01961 -0.01510
F28 -0.02643 -0.08617 0.16014
F29 0.00135 -0.00050 -0.00298
F30 0.00248 -0.01242 -0.01016
Si1 -0.00240 -0.00019 0.00811
Si2 0.00000 0.00340 0.01058
Si3 -0.00586 0.01377 0.00234
Se1 -0.00787 0.07991 -0.14978
Se2 -0.00202 -0.00481 -0.01005
Se3 -0.01449 0.00114 0.01630
Y1 0.00057 -0.00050 0.00987
Y2 0.00182 -0.00096 0.01059

F29 moved by 0.01500 0.00000 -0.00001
F1 -0.00014 0.00095 -0.00001
F2 -0.00039 0.00034 0.00008
F3 0.00057 -0.00037 0.00075
F4 -0.00203 -0.00058 -0.00158
F5 0.00161 -0.00599 0.00755
F6 0.01408 0.00147 0.03250
F7 0.00714 -0.00283 -0.00161
F8 0.04088 -0.00879 -0.03715
F9 0.01738 0.00460 -0.00309
F10 -0.00054 0.00140 0.00244
F11 -0.00016 -0.00068 -0.00099
F12 0.00398 0.00202 -0.00057
F13 -0.00057 0.00222 0.00231
F14 0.00096 0.00122 -0.00094
F15 0.00207 -0.00102 -0.00514
F16 -0.00044 0.00699 -0.00931
F17 0.00113 0.00147 0.00113
F18 0.00219 -0.00083 -0.00155
F19 -0.00118 -0.00302 0.00338
F20 -0.00238 -0.00376 -0.00759
F21 0.00013 0.00016 -0.00070
F22 -0.00946 -0.00598 -0.00267
F23 -0.00418 0.01093 -0.01077
F24 0.00025 -0.00066 -0.00050
F25 0.00007 -0.00114 -0.00064
F26 -0.00081 -0.00011 -0.00201
F27 0.00073 0.00074 -0.00052
F28 -0.00165 -0.00110 0.00253
F29 -0.09347 0.00774 0.06036
F30 0.00327 -0.00564 -0.00115
Si1 0.05101 -0.00431 -0.04302
Si2 -0.00015 0.00169 0.00464
Si3 -0.00915 0.00893 -0.00195
Se1 -0.00494 0.00118 0.00084
Se2 -0.00097 0.00188 -0.00184
Se3 -0.00851 -0.00877 0.01318
Y1 0.00226 -0.00218 0.00024
Y2 -0.00854 0.00183 0.00340

F29 moved by -0.01500 0.00000 0.00001
F1 -0.00096 0.00050 0.00033
F2 -0.00078 0.00000 0.00087
F3 0.00043 0.00006 0.00149
F4 0.00222 0.00040 0.00391
F5 -0.00134 0.00171 0.00525
F6 -0.01257 -0.00220 -0.03276
F7 0.00701 -0.00288 -0.00115
F8 -0.03852 0.00726 0.03401
F9 0.01369 -0.01141 0.00757
F10 -0.00036 0.00166 0.00339
F11 -0.00038 -0.00029 0.00049
F12 -0.00037 0.00116 -0.00094
F13 0.00000 0.00073 -0.00133
F14 -0.00050 0.00017 0.00023
F15 0.00038 0.00155 -0.00348
F16 -0.00028 0.00528 -0.00811
F17 0.00134 0.00155 0.00164
F18 -0.00017 0.00089 -0.00264
F19 -0.00101 -0.00347 0.00435
F20 -0.00054 -0.00496 -0.00521
F21 0.00049 0.00028 -0.00050
F22 0.00925 0.00461 0.00355
F23 0.00403 -0.01115 0.01270
F24 0.00014 -0.00031 0.00005
F25 -0.00045 -0.00160 0.00022
F26 -0.00161 -0.00030 -0.00196
F27 0.00045 -0.00022 0.00124
F28 -0.00171 -0.00199 0.00391
F29 0.09511 -0.01065 -0.05849
F30 0.00245 -0.00583 -0.00127
Si1 -0.05543 0.00417 0.04134
Si2 0.00155 0.00202 0.00248
Si3 0.00104 0.00233 -0.00405
Se1 -0.00467 0.00236 -0.00349
Se2 -0.00112 0.00176 -0.00530
Se3 -0.02267 0.01385 0.00379
Y1 -0.00168 0.00163 0.00317
Y2 0.00755 0.00131 -0.00534

F29 moved by 0.00250 0.01479 0.00002
F1 -0.00020 0.00043 -0.00054
F2 -0.00010 0.00102 -0.00025
F3 0.00057 -0.00040 0.00072
F4 -0.00013 -0.00332 0.00058
F5 -0.00331 0.00375 0.00694
F6 0.00004 -0.00894 0.00268
F7 0.00685 -0.00267 -0.00174
F8 0.00332 -0.00977 -0.00368
F9 0.01959 0.00024 -0.00144
F10 -0.00065 0.00188 0.00289
F11 -0.00022 -0.00063 -0.00135
F12 0.00225 0.00277 0.00023
F13 0.00345 0.00910 0.00791
F14 0.00066 0.00077 -0.00104
F15 0.00026 0.00282 -0.00195
F16 0.00520 0.01112 -0.01656
F17 0.00122 0.00143 0.00121
F18 0.00143 0.00022 -0.00130
F19 -0.00109 -0.00299 0.00343
F20 -0.00067 -0.00912 -0.00826
F21 -0.00033 0.00101 -0.00119
F22 -0.00439 0.03538 0.03606
F23 0.00948 0.02852 -0.03665
F24 0.00007 0.00003 -0.00034
F25 0.00057 -0.00125 -0.00002
F26 -0.00140 0.00175 -0.00201
F27 0.00075 0.00078 -0.00050
F28 -0.00170 -0.00067 0.00206
F29 -0.00580 -0.10943 -0.02277
F30 0.00083 -0.00190 -0.00010
Si1 -0.00277 0.05225 0.03208
Si2 0.00053 -0.00030 0.00562
Si3 0.00070 -0.00365 -0.00905
Se1 -0.00464 0.00000 0.00129
Se2 -0.00136 0.00226 -0.00218
Se3 -0.02520 0.01025 0.00941
Y1 -0.00255 -0.01691 -0.00076
Y2 -0.00121 0.00415 0.00056

F29 moved by -0.00250 -0.01479 -0.00002
F1 -0.00093 0.00103 0.00091
F2 -0.00105 -0.00068 0.00119
F3 0.00043 0.00010 0.00154
F4 0.00034 0.00315 0.00181
F5 0.00348 -0.00801 0.00583
F6 0.00172 0.00829 -0.00201
F7 0.00731 -0.00305 -0.00101
F8 -0.00266 0.00857 0.00204
F9 0.01145 -0.00689 0.00587
F10 -0.00024 0.00119 0.00296
F11 -0.00032 -0.00034 0.00087
F12 0.00136 0.00035 -0.00176
F13 -0.00410 -0.00624 -0.00709
F14 -0.00019 0.00056 0.00037
F15 0.00217 -0.00230 -0.00666
F16 -0.00611 0.00101 -0.00061
F17 0.00126 0.00160 0.00157
F18 0.00055 -0.00007 -0.00290
F19 -0.00110 -0.00351 0.00432
F20 -0.00231 0.00056 -0.00456
F21 0.00093 -0.00057 -0.00002
F22 0.00452 -0.03806 -0.03666
F23 -0.00925 -0.02828 0.03757
F24 0.00035 -0.00097 -0.00011
F25 -0.00099 -0.00144 -0.00041
F26 -0.00100 -0.00218 -0.00197
F27 0.00043 -0.00029 0.00126
F28 -0.00167 -0.00244 0.00441
F29 0.00742 0.10739 0.02308
F30 0.00492 -0.00961 -0.00233
Si1 -0.00101 -0.05188 -0.03268
Si2 0.00085 0.00405 0.00149
Si3 -0.00880 0.01507 0.00310
Se1 -0.00498 0.00359 -0.00403
Se2 -0.00071 0.00136 -0.00504
Se3 -0.00549 -0.00624 0.00816
Y1 0.00323 0.01633 0.00424
Y2 0.00025 -0.00113 -0.00273

F29 moved by 0.00087 0.00359 0.01454
F1 -0.00238 0.00180 0.00452
F2 -0.00100 -0.00020 0.00186
F3 -0.00032 0.00165 0.00397
F4 -0.00273 0.00090 0.00693
F5 0.00077 -0.00079 0.00051
F6 0.02926 0.00184 0.04198
F7 0.00699 -0.00302 -0.00017
F8 -0.02259 0.00192 0.01030
F9 0.01076 -0.00798 0.00286
F10 0.00036 0.00252 0.00572
F11 -0.00044 0.00065 0.00350
F12 0.00184 0.00248 -0.00243
F13 -0.00389 -0.00589 -0.01313
F14 0.00030 -0.00158 0.00164
F15 -0.00129 0.00356 -0.00373
F16 -0.00496 0.00004 -0.00159
F17 0.00163 0.00199 0.00297
F18 0.00099 0.00272 -0.00436
F19 -0.00091 -0.00453 0.00704
F20 -0.00172 -0.01184 0.00119
F21 0.00112 -0.00028 0.00014
F22 -0.00242 0.04404 0.02541
F23 -0.00781 -0.02596 0.01878
F24 0.00042 0.00106 0.00111
F25 -0.00079 -0.00044 0.00297
F26 -0.00215 0.00029 -0.00247
F27 -0.00008 -0.00226 0.00486
F28 -0.00163 -0.00387 0.00685
F29 0.05180 -0.05800 -0.31726
F30 0.00352 -0.00638 -0.00278
Si1 -0.03929 0.02703 0.21030
Si2 0.00143 0.00309 -0.00163
Si3 0.00041 0.00022 0.00613
Se1 -0.00511 0.00465 -0.01318
Se2 0.00136 -0.00061 -0.01556
Se3 -0.00420 0.03711 0.00900
Y1 -0.00457 -0.00200 0.00978
Y2 -0.00264 -0.00392 -0.01200

F29 moved by -0.00087 -0.00359 -0.01454
F1 0.00127 -0.00036 -0.00421
F2 -0.00015 0.00055 -0.00092
F3 0.00133 -0.00195 -0.00173
F4 0.00300 -0.00108 -0.00463
F5 -0.00046 -0.00366 0.01232
F6 -0.02885 -0.00255 -0.04316
F7 0.00716 -0.00269 -0.00259
F8 0.02383 -0.00314 -0.01212
F9 0.02037 0.00141 0.00136
F10 -0.00127 0.00054 0.00009
F11 -0.00010 -0.00163 -0.00401
F12 0.00177 0.00066 0.00090
F13 0.00329 0.00881 0.01412
F14 0.00015 0.00297 -0.00234
F15 0.00369 -0.00298 -0.00488
F16 0.00424 0.01222 -0.01582
F17 0.00084 0.00103 -0.00020
F18 0.00101 -0.00263 0.00021
F19 -0.00128 -0.00195 0.00067
F20 -0.00124 0.00280 -0.01355
F21 -0.00051 0.00072 -0.00134
F22 0.00246 -0.04711 -0.02544
F23 0.00800 0.02624 -0.01711
F24 -0.00002 -0.00204 -0.00156
F25 0.00039 -0.00229 -0.00341
F26 -0.00025 -0.00072 -0.00149
F27 0.00127 0.00279 -0.00416
F28 -0.00174 0.00080 -0.00043
F29 -0.05655 0.05787 0.34321
F30 0.00221 -0.00510 0.00035
Si1 0.04241 -0.02911 -0.23576
Si2 -0.00005 0.00063 0.00876
Si3 -0.00855 0.01115 -0.01201
Se1 -0.00451 -0.00112 0.01058
Se2 -0.00346 0.00424 0.00846
Se3 -0.02672 -0.03192 0.00829
Y1 0.00527 0.00150 -0.00643
Y2 0.00177 0.00708 0.00998

F30 moved by 0.01500 0.00000 -0.00001
F1 -0.00057 0.00072 0.00011
F2 -0.00047 0.00019 0.00051
F3 0.00063 -0.00037 0.00095
F4 0.00019 -0.00030 0.00131
F5 0.00391 -0.01920 -0.00869
F6 0.00107 -0.00096 0.00003
F7 0.00695 -0.00280 -0.00150
F8 0.00054 -0.00080 -0.00056
F9 0.02180 -0.00220 0.00152
F10 -0.00129 0.00185 0.00158
F11 -0.00035 -0.00060 -0.00058
F12 -0.00564 0.01805 0.00018
F13 0.00801 0.00266 0.00317
F14 0.00010 0.00076 -0.00043
F15 0.01103 -0.02555 0.00298
F16 0.00144 0.00531 -0.00925
F17 0.00133 0.00148 0.00147
F18 0.00111 0.00082 -0.00266
F19 -0.00094 -0.00341 0.00425
F20 -0.00114 -0.00625 -0.00904
F21 -0.00004 0.00045 -0.00120
F22 0.00018 -0.00135 0.00087
F23 0.00078 -0.00065 0.00083
F24 0.00007 -0.00048 -0.00021
F25 -0.00012 -0.00134 -0.00024
F26 -0.00176 0.00019 -0.00111
F27 0.00068 0.00049 0.00004
F28 -0.00250 -0.00097 0.00348
F29 0.00120 -0.00348 0.00150
F30 -0.12022 0.17035 0.02544
Si1 -0.00297 0.00215 -0.00189
Si2 0.00170 0.00146 0.00378
Si3 0.10430 -0.14428 -0.02393
Se1 -0.00382 0.00140 -0.00031
Se2 -0.00149 0.00225 -0.00391
Se3 -0.02001 0.00521 0.01077
Y1 -0.00370 -0.00238 0.00161
Y2 0.00005 0.00157 -0.00086

F30 moved by -0.01500 0.00000 0.00001
F1 -0.00053 0.00073 0.00020
F2 -0.00068 0.00015 0.00043
F3 0.00038 0.00006 0.00129
F4 0.00004 0.00012 0.00100
F5 -0.00381 0.01461 0.02133
F6 0.00037 0.00022 0.00014
F7 0.00722 -0.00292 -0.00127
F8 0.00057 -0.00045 -0.00142
F9 0.00934 -0.00426 0.00281
F10 0.00039 0.00120 0.00419
F11 -0.00019 -0.00037 0.00007
F12 0.00928 -0.01471 -0.00167
F13 -0.00882 0.00028 -0.00231
F14 0.00036 0.00062 -0.00027
F15 -0.00846 0.02548 -0.01137
F16 -0.00226 0.00700 -0.00812
F17 0.00115 0.00155 0.00130
F18 0.00088 -0.00075 -0.00153
F19 -0.00125 -0.00307 0.00347
F20 -0.00181 -0.00239 -0.00370
F21 0.00064 -0.00001 0.00000
F22 -0.00031 -0.00042 -0.00031
F23 -0.00076 0.00057 0.00096
F24 0.00034 -0.00049 -0.00024
F25 -0.00028 -0.00138 -0.00020
F26 -0.00064 -0.00062 -0.00285
F27 0.00051 0.00004 0.00066
F28 -0.00087 -0.00213 0.00293
F29 0.00038 0.00082 -0.00087
F30 0.12751 -0.17765 -0.02730
Si1 -0.00070 -0.00237 0.00041
Si2 -0.00032 0.00227 0.00335
Si3 -0.11362 0.15182 0.01738
Se1 -0.00579 0.00217 -0.00227
Se2 -0.00060 0.00138 -0.00320
Se3 -0.01100 -0.00052 0.00625
Y1 0.00439 0.00186 0.00184
Y2 -0.00099 0.00156 -0.00111

F30 moved by 0.00250 0.01479 0.00002
F1 -0.00041 0.00068 0.00026
F2 -0.00053 0.00008 0.00068
F3 0.00049 0.00005 0.00113
F4 0.00008 0.00041 0.00137
F5 -0.01224 0.00132 0.01708
F6 0.00052 0.00063 0.00037
F7 0.00693 -0.00336 -0.00103
F8 0.00096 0.00069 -0.00044
F9 0.01603 -0.00124 0.00310
F10 -0.00107 -0.00073 -0.00075
F11 -0.00025 -0.00051 0.00033
F12 0.00142 0.03701 0.00292
F13 -0.00089 -0.00326 -0.00240
F14 0.00028 0.00072 0.00004
F15 -0.01196 0.00744 -0.00766
F16 -0.00080 0.00548 -0.00779
F17 0.00116 0.00156 0.00125
F18 0.00202 0.00006 -0.00441
F19 -0.00120 -0.00305 0.00331
F20 -0.00095 -0.00160 -0.00285
F21 0.00047 -0.00020 0.00003
F22 -0.00019 0.00036 -0.00057
F23 -0.00044 0.00067 0.00147
F24 0.00015 -0.00077 -0.00018
F25 -0.00002 -0.00135 -0.00062
F26 -0.00079 -0.00098 -0.00161
F27 -0.00003 -0.00067 0.00084
F28 -0.00144 -0.00343 0.01044
F29 0.00096 0.00215 -0.00109
F30 0.14592 -0.44015 -0.05941
Si1 -0.00192 -0.00495 -0.00062
Si2 0.00026 0.00265 0.00204
Si3 -0.12746 0.39018 0.04528
Se1 -0.00290 0.00910 -0.00441
Se2 -0.00083 0.00139 -0.00269
Se3 -0.01245 -0.00112 0.00491
Y1 0.00166 0.00490 0.00249
Y2 -0.00049 -0.00018 -0.00080

F30 moved by -0.00250 -0.01479 -0.00002
F1 -0.00069 0.00077 0.00005
F2 -0.00062 0.00027 0.00026
F3 0.00052 -0.00036 0.00110
F4 0.00015 -0.00059 0.00093
F5 0.01258 -0.00549 -0.00420
F6 0.00092 -0.00137 -0.00020
F7 0.00723 -0.00236 -0.00173
F8 0.00012 -0.00195 -0.00157
F9 0.01520 -0.00526 0.00122
F10 0.00016 0.00377 0.00651
F11 -0.00029 -0.00046 -0.00084
F12 0.00211 -0.03524 -0.00459
F13 0.00032 0.00609 0.00337
F14 0.00018 0.00067 -0.00074
F15 0.01456 -0.00680 -0.00098
F16 0.00005 0.00674 -0.00958
F17 0.00132 0.00146 0.00152
F18 0.00000 0.00000 0.00021
F19 -0.00099 -0.00343 0.00439
F20 -0.00198 -0.00708 -0.00992
F21 0.00013 0.00064 -0.00123
F22 0.00005 -0.00215 0.00114
F23 0.00046 -0.00073 0.00031
F24 0.00025 -0.00021 -0.00027
F25 -0.00037 -0.00138 0.00018
F26 -0.00162 0.00056 -0.00233
F27 0.00121 0.00119 -0.00014
F28 -0.00192 0.00030 -0.00394
F29 0.00063 -0.00482 0.00173
F30 -0.15618 0.45923 0.06239
Si1 -0.00170 0.00473 -0.00083
Si2 0.00113 0.00107 0.00508
Si3 0.13492 -0.40845 -0.05658
Se1 -0.00669 -0.00549 0.00186
Se2 -0.00126 0.00223 -0.00440
Se3 -0.01837 0.00597 0.01208
Y1 -0.00099 -0.00541 0.00088
Y2 -0.00045 0.00332 -0.00114

F30 moved by 0.00087 0.00359 0.01454
F1 -0.00086 0.00070 0.00159
F2 -0.00050 0.00030 0.00211
F3 0.00030 0.00018 0.00172
F4 -0.00014 0.00030 0.00232
F5 -0.02058 0.02074 0.01995
F6 0.00062 0.00038 0.00064
F7 0.00599 -0.00259 -0.00046
F8 0.00078 -0.00020 -0.00076
F9 0.01526 -0.00260 0.00164
F10 -0.00022 0.00101 0.00951
F11 -0.00024 0.00066 0.00264
F12 0.00125 0.01259 -0.00995
F13 0.00010 -0.00244 -0.00343
F14 0.00027 0.00121 0.00088
F15 0.00949 -0.01269 -0.01007
F16 -0.00089 0.00786 -0.01040
F17 0.00124 0.00146 0.00180
F18 0.00045 -0.00166 -0.00055
F19 -0.00104 -0.00392 0.00501
F20 -0.00094 -0.00437 -0.00673
F21 0.00083 0.00011 0.00118
F22 -0.00010 -0.00127 -0.00016
F23 -0.00077 0.00148 0.00151
F24 0.00018 -0.00097 0.00099
F25 -0.00061 -0.00209 0.00165
F26 -0.00084 -0.00022 0.00137
F27 -0.00017 -0.00166 0.00322
F28 -0.00083 -0.00082 0.01359
F29 0.00090 0.00055 -0.00182
F30 0.06200 -0.17486 -0.07906
Si1 -0.00145 -0.00273 -0.00056
Si2 0.00072 0.00150 -0.00399
Si3 -0.05384 0.15173 0.06643
Se1 -0.00413 0.00346 -0.01268
Se2 -0.00007 0.00236 -0.00734
Se3 -0.01394 0.00111 0.01534
Y1 0.00255 0.00333 -0.00178
Y2 -0.00075 0.00206 -0.00533

F30 moved by -0.00087 -0.00359 -0.01454
F1 -0.00024 0.00074 -0.00128
F2 -0.00066 0.00005 -0.00117
F3 0.00071 -0.00049 0.00051
F4 0.00037 -0.00049 0.00000
F5 0.02150 -0.02577 -0.00748
F6 0.00082 -0.00113 -0.00046
F7 0.00815 -0.00312 -0.00230
F8 0.00031 -0.00106 -0.00122
F9 0.01591 -0.00395 0.00266
F10 -0.00071 0.00196 -0.00356
F11 -0.00030 -0.00163 -0.00314
F12 0.00234 -0.00936 0.00862
F13 -0.00072 0.00536 0.00444
F14 0.00019 0.00017 -0.00157
F15 -0.00710 0.01333 0.00136
F16 0.00010 0.00443 -0.00700
F17 0.00124 0.00156 0.00097
F18 0.00156 0.00175 -0.00364
F19 -0.00115 -0.00256 0.00269
F20 -0.00201 -0.00431 -0.00607
F21 -0.00022 0.00033 -0.00238
F22 -0.00003 -0.00051 0.00075
F23 0.00080 -0.00157 0.00029
F24 0.00023 0.00001 -0.00144
F25 0.00021 -0.00063 -0.00209
F26 -0.00158 -0.00021 -0.00537
F27 0.00135 0.00217 -0.00250
F28 -0.00248 -0.00214 -0.00676
F29 0.00069 -0.00324 0.00250
F30 -0.05792 0.16528 0.07434
Si1 -0.00222 0.00255 -0.00097
Si2 0.00067 0.00222 0.01112
Si3 0.04668 -0.14186 -0.07030
Se1 -0.00546 0.00015 0.01001
Se2 -0.00202 0.00128 0.00026
Se3 -0.01687 0.00352 0.00174
Y1 -0.00190 -0.00390 0.00515
Y2 -0.00019 0.00108 0.00333

Si1 moved by 0.01500 0.00000 -0.00001
F1 -0.00072 -0.00205 -0.00398
F2 -0.00002 -0.00070 0.00093
F3 0.00056 -0.00033 0.00122
F4 0.05027 -0.00375 -0.02549
F5 -0.00160 0.00023 0.00929
F6 0.13568 -0.02282 0.01894
F7 0.00689 -0.00296 -0.00105
F8 0.18341 -0.00830 0.05265
F9 0.01576 -0.00431 0.00330
F10 -0.00041 0.00151 0.00336
F11 -0.00103 -0.00061 0.00073
F12 -0.00256 -0.00127 -0.00205
F13 -0.00056 -0.00056 -0.00118
F14 -0.00746 -0.00259 0.00182
F15 -0.00046 0.00050 -0.00349
F16 -0.00169 0.00431 -0.00629
F17 0.00196 0.00148 0.00149
F18 -0.01147 0.00157 -0.00144
F19 -0.00074 -0.00348 0.00388
F20 -0.00161 -0.00452 -0.00525
F21 -0.00204 0.00195 -0.00159
F22 0.04213 0.01031 -0.00149
F23 0.03919 0.00956 0.00005
F24 -0.00115 0.00125 0.00053
F25 -0.00211 -0.00455 -0.00365
F26 -0.00135 -0.00179 -0.00194
F27 -0.00045 -0.00035 0.00256
F28 -0.00165 -0.00205 0.00394
F29 0.05444 -0.01131 -0.04302
F30 0.00173 -0.00568 -0.00077
Si1 -0.57638 0.00830 0.03060
Si2 0.00751 0.00268 0.00279
Si3 0.00818 0.00578 -0.00877
Se1 -0.00358 0.00331 -0.00404
Se2 -0.00641 0.00276 -0.00350
Se3 -0.01655 0.01334 -0.00052
Y1 -0.00288 0.01407 0.00288
Y2 0.09720 0.00107 -0.02145

Si1 moved by -0.01500 0.00000 0.00001
F1 -0.00041 0.00353 0.00436
F2 -0.00110 0.00104 0.00000
F3 0.00045 0.00002 0.00101
F4 -0.05044 0.00361 0.02839
F5 0.00184 -0.00466 0.00353
F6 -0.15553 0.02379 -0.02522
F7 0.00727 -0.00275 -0.00172
F8 -0.15930 0.00492 -0.04983
F9 0.01536 -0.00223 0.00100
F10 -0.00049 0.00155 0.00245
F11 0.00049 -0.00038 -0.00123
F12 0.00614 0.00436 0.00049
F13 -0.00008 0.00348 0.00220
F14 0.00791 0.00388 -0.00245
F15 0.00289 -0.00001 -0.00517
F16 0.00091 0.00794 -0.01106
F17 0.00050 0.00155 0.00127
F18 0.01339 -0.00132 -0.00269
F19 -0.00145 -0.00300 0.00384
F20 -0.00136 -0.00417 -0.00752
F21 0.00260 -0.00154 0.00038
F22 -0.04200 -0.01052 0.00190
F23 -0.03959 -0.01151 0.00194
F24 0.00158 -0.00225 -0.00098
F25 0.00166 0.00190 0.00322
F26 -0.00100 0.00132 -0.00204
F27 0.00166 0.00089 -0.00188
F28 -0.00172 -0.00103 0.00249
F29 -0.05201 0.00843 0.04288
F30 0.00401 -0.00584 -0.00166
Si1 0.57047 -0.00748 -0.02969
Si2 -0.00619 0.00122 0.00431
Si3 -0.01626 0.00570 0.00288
Se1 -0.00605 0.00022 0.00144
Se2 0.00438 0.00086 -0.00358
Se3 -0.01423 -0.00850 0.01742
Y1 0.00383 -0.01479 0.00057
Y2 -0.09806 0.00179 0.01875

Si1 moved by 0.00250 0.01479 0.00002
F1 -0.00114 0.00267 -0.00068
F2 -0.00397 -0.00589 0.00313
F3 0.00088 -0.00105 0.00050
F4 0.00418 0.04487 0.01727
F5 0.00585 -0.00576 -0.00091
F6 0.01870 0.03992 0.00371
F7 0.00667 -0.00246 -0.00110
F8 0.01729 0.04275 0.00503
F9 0.01662 -0.00272 0.00286
F10 -0.00029 0.00138 0.00260
F11 -0.00046 -0.00142 0.00238
F12 0.00070 0.00069 -0.00355
F13 -0.00405 -0.01129 0.00282
F14 -0.00332 0.00294 0.00245
F15 0.00067 -0.00081 -0.00691
F16 -0.00142 0.00467 -0.00661
F17 0.00102 0.00156 0.00056
F18 -0.00056 -0.00520 -0.00478
F19 -0.00140 -0.00245 0.00241
F20 -0.00222 -0.00084 -0.00390
F21 0.00529 -0.00581 0.00186
F22 0.00381 0.11750 -0.01063
F23 0.02734 0.16644 -0.01407
F24 0.00074 -0.00762 -0.00168
F25 -0.00456 -0.00606 -0.00593
F26 -0.00210 -0.01319 -0.00270
F27 0.00144 0.00170 -0.00125
F28 -0.00177 -0.00176 0.00345
F29 0.00573 0.04958 0.00800
F30 0.00490 -0.01095 -0.00267
Si1 -0.08983 -0.53172 -0.00330
Si2 0.00212 0.01994 -0.00206
Si3 -0.00666 0.01587 0.01054
Se1 -0.00464 -0.00007 -0.00202
Se2 -0.00166 0.00117 0.00327
Se3 -0.01236 -0.00185 -0.01364
Y1 0.01604 0.12239 0.00877
Y2 0.00249 -0.01711 0.00678

Si1 moved by -0.00250 -0.01479 -0.00002
F1 0.00005 -0.00123 0.00094
F2 0.00279 0.00622 -0.00216
F3 0.00013 0.00073 0.00172
F4 -0.00436 -0.04462 -0.01321
F5 -0.00550 0.00137 0.01366
F6 -0.01533 -0.04072 -0.00304
F7 0.00749 -0.00324 -0.00166
F8 -0.01823 -0.04399 -0.00748
F9 0.01457 -0.00388 0.00145
F10 -0.00061 0.00168 0.00321
F11 -0.00009 0.00046 -0.00286
F12 0.00289 0.00248 0.00201
F13 0.00344 0.01413 -0.00191
F14 0.00372 -0.00144 -0.00313
F15 0.00178 0.00132 -0.00175
F16 0.00065 0.00755 -0.01075
F17 0.00144 0.00145 0.00220
F18 0.00261 0.00521 0.00065
F19 -0.00079 -0.00403 0.00530
F20 -0.00072 -0.00788 -0.00892
F21 -0.00466 0.00623 -0.00305
F22 -0.00631 -0.14046 0.01315
F23 -0.02481 -0.14225 0.01302
F24 -0.00037 0.00658 0.00126
F25 0.00427 0.00329 0.00556
F26 -0.00032 0.01278 -0.00119
F27 -0.00024 -0.00115 0.00189
F28 -0.00159 -0.00131 0.00297
F29 -0.00357 -0.05276 -0.00987
F30 0.00084 -0.00054 0.00023
Si1 0.08602 0.52816 0.00319
Si2 -0.00067 -0.01626 0.00903
Si3 -0.00150 -0.00457 -0.01641
Se1 -0.00498 0.00355 -0.00055
Se2 -0.00043 0.00256 -0.01033
Se3 -0.01855 0.00688 0.03077
Y1 -0.01545 -0.12289 -0.00541
Y2 -0.00359 0.02058 -0.00855

Si1 moved by 0.00087 0.00359 0.01454
F1 -0.00091 -0.00238 -0.00883
F2 -0.00146 -0.00004 0.00356
F3 0.00352 -0.00577 -0.00713
F4 -0.00710 0.02054 0.16621
F5 0.00074 -0.00716 0.01226
F6 0.04282 0.00494 0.05612
F7 0.00783 -0.00214 -0.00448
F8 0.02963 0.01093 0.07042
F9 0.01825 0.00198 -0.00117
F10 -0.00233 -0.00120 -0.00527
F11 -0.00010 -0.00238 -0.00471
F12 -0.00020 -0.00210 -0.00143
F13 0.00258 0.00593 0.01671
F14 0.00277 0.01038 0.00093
F15 0.00238 -0.00329 -0.00778
F16 0.00583 0.01534 -0.02095
F17 -0.00163 -0.00067 -0.00317
F18 0.00087 -0.00537 0.00910
F19 -0.00164 0.00010 -0.00431
F20 -0.00111 -0.00324 -0.01201
F21 0.00359 0.00095 0.00388
F22 0.00248 0.02669 0.04775
F23 0.00501 0.02387 0.04201
F24 0.00135 -0.01163 -0.00034
F25 -0.00132 -0.01120 0.00046
F26 -0.00350 -0.00120 0.00677
F27 0.00605 0.00791 -0.01477
F28 -0.00176 0.00498 -0.00717
F29 -0.04129 0.05035 0.22989
F30 0.00223 -0.00673 -0.00135
Si1 -0.00302 -0.13513 -0.61234
Si2 0.00054 0.00205 -0.00437
Si3 -0.00853 0.02123 -0.00191
Se1 -0.00621 -0.00998 0.03094
Se2 -0.00192 0.01428 0.03247
Se3 -0.02950 -0.05209 0.03870
Y1 0.00221 0.02502 -0.03146
Y2 -0.02709 0.01624 -0.01325

Si1 moved by -0.00087 -0.00359 -0.01454
F1 -0.00012 0.00385 0.00916
F2 0.00031 0.00040 -0.00268
F3 -0.00251 0.00546 0.00936
F4 0.01315 -0.02379 -0.18385
F5 -0.00047 0.00272 0.00066
F6 -0.04169 -0.00556 -0.05548
F7 0.00632 -0.00358 0.00171
F8 -0.02934 -0.01224 -0.07304
F9 0.01286 -0.00855 0.00550
F10 0.00143 0.00424 0.01106
F11 -0.00043 0.00140 0.00415
F12 0.00376 0.00520 -0.00007
F13 -0.00317 -0.00300 -0.01563
F14 -0.00235 -0.00900 -0.00170
F15 0.00010 0.00374 -0.00085
F16 -0.00664 -0.00317 0.00370
F17 0.00409 0.00369 0.00593
F18 0.00111 0.00542 -0.01331
F19 -0.00055 -0.00657 0.01200
F20 -0.00184 -0.00539 -0.00068
F21 -0.00302 -0.00050 -0.00514
F22 -0.00249 -0.02715 -0.04708
F23 -0.00520 -0.02560 -0.04025
F24 -0.00098 0.01071 -0.00014
F25 0.00101 0.00856 -0.00098
F26 0.00113 0.00078 -0.01079
F27 -0.00486 -0.00736 0.01543
F28 -0.00160 -0.00805 0.01358
F29 0.03624 -0.05097 -0.20477
F30 0.00351 -0.00479 -0.00105
Si1 0.00116 0.13631 0.60606
Si2 0.00084 0.00161 0.01168
Si3 0.00034 -0.00969 -0.00417
Se1 -0.00338 0.01354 -0.03351
Se2 -0.00016 -0.01070 -0.03961
Se3 -0.00139 0.05674 -0.02188
Y1 -0.00145 -0.02565 0.03498
Y2 0.02633 -0.01307 0.01169

Si2 moved by 0.01500 0.00000 -0.00001
F1 -0.00266 0.00435 0.00143
F2 0.16001 -0.00248 0.04765
F3 0.00002 0.00281 0.00098
F4 -0.00004 -0.00146 0.00116
F5 0.00289 -0.00213 0.00148
F6 -0.00138 0.00144 -0.00084
F7 0.01389 -0.00458 -0.00278
F8 0.00115 -0.00142 -0.00066
F9 0.01512 -0.00313 0.00215
F10 0.00246 0.00285 0.00535
F11 0.05354 0.00070 -0.03875
F12 0.00291 0.00172 -0.00075
F13 -0.00076 0.00208 0.00175
F14 0.04008 0.01043 -0.00276
F15 0.00122 0.00029 -0.00514
F16 -0.00055 0.00600 -0.00837
F17 -0.00062 0.00162 0.00106
F18 -0.00231 -0.00459 -0.00564
F19 -0.00201 -0.00252 0.00297
F20 -0.00165 -0.00420 -0.00619
F21 0.17177 -0.02432 0.02874
F22 -0.00180 0.00107 0.00123
F23 -0.00729 -0.00293 0.00247
F24 0.04374 0.00955 -0.00189
F25 -0.01379 0.00084 0.00148
F26 0.04824 -0.00580 -0.02855
F27 0.00255 0.00002 -0.00164
F28 -0.00076 -0.00116 0.00378
F29 -0.00006 -0.00136 0.00115
F30 0.00388 -0.00636 -0.00108
Si1 0.00505 0.00009 -0.00135
Si2 -0.58731 0.01548 0.01544
Si3 -0.00862 0.00668 -0.00092
Se1 -0.02243 -0.00654 -0.00486
Se2 0.00672 -0.01073 -0.00102
Se3 -0.01458 0.00170 0.00702
Y1 0.09668 -0.00091 -0.01313
Y2 -0.00321 0.01691 -0.00097

Si2 moved by -0.01500 0.00000 0.00001
F1 0.00161 -0.00290 -0.00112
F2 -0.18397 0.00468 -0.05192
F3 0.00098 -0.00312 0.00126
F4 0.00022 0.00131 0.00116
F5 -0.00258 -0.00225 0.01130
F6 0.00287 -0.00215 0.00102
F7 0.00016 -0.00109 0.00004
F8 -0.00010 0.00016 -0.00132
F9 0.01609 -0.00343 0.00215
F10 -0.00342 0.00017 0.00040
F11 -0.05494 -0.00160 0.03908
F12 0.00071 0.00142 -0.00077
F13 0.00015 0.00086 -0.00075
F14 -0.03921 -0.00725 0.00178
F15 0.00124 0.00020 -0.00351
F16 -0.00019 0.00629 -0.00904
F17 0.00306 0.00139 0.00171
F18 0.00437 0.00456 0.00145
F19 -0.00017 -0.00398 0.00475
F20 -0.00131 -0.00449 -0.00662
F21 -0.14882 0.02284 -0.02316
F22 0.00164 -0.00282 -0.00066
F23 0.00732 0.00294 -0.00075
F24 -0.04360 -0.01202 0.00168
F25 0.01344 -0.00373 -0.00192
F26 -0.05040 0.00536 0.02427
F27 -0.00141 0.00051 0.00233
F28 -0.00262 -0.00191 0.00262
F29 0.00165 -0.00132 -0.00049
F30 0.00186 -0.00513 -0.00133
Si1 -0.00864 -0.00043 -0.00012
Si2 0.58969 -0.01243 -0.01100
Si3 0.00041 0.00471 -0.00506
Se1 0.01306 0.01021 0.00244
Se2 -0.00871 0.01443 -0.00615
Se3 -0.01639 0.00298 0.01005
Y1 -0.09605 0.00063 0.01727
Y2 0.00202 -0.01361 -0.00107

Si2 moved by 0.00250 0.01479 0.00002
F1 0.00879 -0.01206 -0.00649
F2 0.01912 0.04454 0.00755
F3 0.00291 -0.00238 0.00019
F4 -0.00103 -0.01233 -0.00057
F5 -0.00014 -0.00033 0.00636
F6 0.00564 -0.00651 0.00244
F7 0.00904 -0.00481 -0.00297
F8 -0.00300 -0.00694 0.00132
F9 0.01548 -0.00347 0.00189
F10 -0.00147 0.00001 0.00106
F11 0.00290 0.04485 0.02138
F12 0.00203 0.00219 -0.00038
F13 -0.00045 0.00122 -0.00164
F14 0.02326 0.13267 -0.01929
F15 0.00143 0.00043 -0.00419
F16 -0.00036 0.00643 -0.00935
F17 -0.00007 -0.00049 0.00159
F18 -0.00580 -0.00478 -0.00681
F19 0.00011 -0.00671 0.00728
F20 -0.00143 -0.00454 -0.00670
F21 0.01703 0.03928 0.00320
F22 0.00055 -0.00836 -0.00194
F23 -0.00322 0.00246 0.00326
F24 0.00997 0.13055 -0.02378
F25 -0.00469 -0.00435 -0.00026
F26 0.00390 0.04522 0.01298
F27 -0.00274 -0.01266 0.00034
F28 -0.00159 -0.00083 0.00158
F29 0.00049 -0.00350 0.00224
F30 0.00264 -0.00498 -0.00174
Si1 0.00001 0.01795 -0.00505
Si2 -0.08377 -0.51244 -0.01618
Si3 -0.00404 0.00246 -0.00327
Se1 -0.00558 0.01234 0.01659
Se2 -0.01280 0.02249 -0.00792
Se3 -0.01509 0.00405 0.01106
Y1 0.00416 -0.01977 0.00878
Y2 0.01788 0.12310 0.00743

Si2 moved by -0.00250 -0.01479 -0.00002
F1 -0.00995 0.01360 0.00687
F2 -0.01829 -0.04416 -0.00614
F3 -0.00190 0.00210 0.00207
F4 0.00128 0.01214 0.00282
F5 0.00042 -0.00408 0.00653
F6 -0.00421 0.00579 -0.00229
F7 0.00509 -0.00093 0.00021
F8 0.00411 0.00569 -0.00334
F9 0.01572 -0.00308 0.00241
F10 0.00053 0.00301 0.00473
F11 -0.00392 -0.04528 -0.01981
F12 0.00157 0.00094 -0.00113
F13 -0.00015 0.00176 0.00270
F14 -0.02504 -0.15440 0.02227
F15 0.00103 0.00006 -0.00443
F16 -0.00038 0.00586 -0.00806
F17 0.00254 0.00351 0.00119
F18 0.00767 0.00493 0.00257
F19 -0.00229 0.00023 0.00045
F20 -0.00153 -0.00414 -0.00610
F21 -0.01853 -0.03881 -0.00497
F22 -0.00065 0.00665 0.00248
F23 0.00329 -0.00267 -0.00149
F24 -0.00718 -0.11104 0.02033
F25 0.00424 0.00171 -0.00023
F26 -0.00598 -0.04612 -0.01840
F27 0.00390 0.01315 0.00048
F28 -0.00177 -0.00229 0.00486
F29 0.00110 0.00079 -0.00160
F30 0.00310 -0.00650 -0.00066
Si1 -0.00372 -0.01809 0.00370
Si2 0.08519 0.51860 0.02233
Si3 -0.00411 0.00895 -0.00281
Se1 -0.00390 -0.00848 -0.01930
Se2 0.01071 -0.01894 0.00075
Se3 -0.01588 0.00059 0.00600
Y1 -0.00332 0.01885 -0.00560
Y2 -0.01874 -0.11992 -0.00936

Si2 moved by 0.00087 0.00359 0.01454
F1 -0.00174 -0.00325 0.00815
F2 0.03275 0.01253 0.07244
F3 -0.00326 0.00651 0.00376
F4 -0.00212 -0.00020 0.01095
F5 -0.00104 -0.00036 -0.00475
F6 0.00401 0.00043 0.00461
F7 0.00505 -0.00848 -0.00597
F8 -0.00051 -0.00084 0.00240
F9 0.01457 -0.00377 -0.00072
F10 -0.01053 -0.00888 -0.01312
F11 -0.04455 0.01527 0.19361
F12 0.00219 0.00298 -0.00672
F13 -0.00052 -0.00666 -0.01241
F14 0.00383 0.01989 0.04325
F15 -0.00024 0.00071 -0.01198
F16 0.00112 0.00942 -0.01644
F17 0.00199 0.00239 0.00377
F18 -0.00233 -0.01322 0.00122
F19 -0.00082 -0.00396 0.00604
F20 -0.00072 -0.00889 -0.01457
F21 0.04625 0.00541 0.05411
F22 0.00138 -0.01286 -0.00080
F23 0.00295 0.01110 0.00225
F24 0.00403 0.01591 0.04296
F25 -0.00451 -0.00717 0.01646
F26 -0.00969 0.02892 0.16941
F27 -0.00309 -0.00976 0.01374
F28 -0.00220 0.00031 -0.00456
F29 0.00174 -0.00002 -0.00487
F30 0.00303 -0.00709 -0.00853
Si1 -0.00199 -0.00099 -0.00858
Si2 -0.01786 -0.14312 -0.58190
Si3 -0.00243 0.00283 0.03256
Se1 0.01935 0.05714 0.04430
Se2 0.00553 -0.00443 -0.02209
Se3 -0.01519 0.01011 0.03901
Y1 -0.02723 0.01597 -0.01128
Y2 0.00285 0.02612 -0.03575

Si2 moved by -0.00087 -0.00359 -0.01454
F1 0.00066 0.00471 -0.00790
F2 -0.03330 -0.01210 -0.07087
F3 0.00434 -0.00694 -0.00158
F4 0.00231 0.00001 -0.00861
F5 0.00128 -0.00401 0.01753
F6 -0.00252 -0.00119 -0.00438
F7 0.00897 0.00285 0.00322
F8 0.00159 -0.00043 -0.00433
F9 0.01663 -0.00279 0.00503
F10 0.00956 0.01186 0.01879
F11 0.05047 -0.02018 -0.21837
F12 0.00142 0.00017 0.00519
F13 -0.00007 0.00961 0.01346
F14 -0.00314 -0.01667 -0.04416
F15 0.00269 -0.00021 0.00333
F16 -0.00186 0.00285 -0.00094
F17 0.00047 0.00062 -0.00104
F18 0.00422 0.01322 -0.00533
F19 -0.00137 -0.00250 0.00162
F20 -0.00224 0.00021 0.00178
F21 -0.04532 -0.00513 -0.05589
F22 -0.00148 0.01102 0.00140
F23 -0.00289 -0.01117 -0.00040
F24 -0.00379 -0.01838 -0.04332
F25 0.00415 0.00450 -0.01692
F26 0.00139 -0.02588 -0.15465
F27 0.00428 0.01035 -0.01312
F28 -0.00117 -0.00336 0.01091
F29 -0.00016 -0.00269 0.00559
F30 0.00271 -0.00439 0.00610
Si1 -0.00165 0.00088 0.00690
Si2 0.01792 0.14729 0.59512
Si3 -0.00574 0.00852 -0.03844
Se1 -0.02873 -0.05385 -0.04691
Se2 -0.00768 0.00813 0.01526
Se3 -0.01577 -0.00542 -0.02199
Y1 0.02776 -0.01662 0.01427
Y2 -0.00388 -0.02289 0.03363

Si3 moved by 0.01500 0.00000 -0.00001
F1 -0.00006 0.00045 0.00006
F2 -0.00197 0.00033 0.00017
F3 -0.00048 0.00067 0.00179
F4 -0.00107 0.00020 0.00048
F5 0.11771 -0.00566 -0.16332
F6 0.00141 0.00117 0.00155
F7 0.00620 -0.00231 -0.00075
F8 -0.00372 -0.00220 -0.00429
F9 0.01648 -0.00394 0.00248
F10 0.00419 0.00448 0.00755
F11 0.00012 0.00041 0.00118
F12 0.31763 0.23976 -0.01448
F13 -0.01570 -0.00582 0.00037
F14 0.00084 0.00052 -0.00070
F15 0.29727 -0.07021 0.24464
F16 -0.00299 0.00569 -0.00843
F17 0.00076 0.00155 0.00077
F18 0.00303 -0.00358 -0.00107
F19 -0.00202 -0.00215 0.00175
F20 -0.00186 -0.00337 -0.00612
F21 0.00271 -0.00030 0.00206
F22 -0.00203 -0.00050 0.00105
F23 -0.00383 0.00162 0.00173
F24 0.00080 -0.00009 -0.00062
F25 0.00017 -0.00208 0.00026
F26 0.00061 -0.00040 -0.00669
F27 0.00015 -0.00068 0.00190
F28 -0.00051 -0.00191 0.00508
F29 -0.00430 0.00437 0.00391
F30 0.11244 -0.15519 -0.02198
Si1 0.01038 -0.00480 -0.00499
Si2 -0.00379 0.00265 0.00531
Si3 -0.84796 -0.00870 -0.04364
Se1 -0.00858 -0.00030 -0.00697
Se2 0.00155 0.00001 -0.00107
Se3 -0.00487 0.00149 0.01020
Y1 0.01508 0.00583 -0.00925
Y2 -0.00375 0.00300 0.00008

Si3 moved by -0.01500 0.00000 0.00001
F1 -0.00104 0.00100 0.00026
F2 0.00080 0.00002 0.00078
F3 0.00149 -0.00098 0.00044
F4 0.00129 -0.00039 0.00185
F5 -0.11806 0.00110 0.17055
F6 0.00009 -0.00193 -0.00137
F7 0.00793 -0.00339 -0.00201
F8 0.00476 0.00096 0.00232
F9 0.01481 -0.00267 0.00181
F10 -0.00512 -0.00144 -0.00176
F11 -0.00067 -0.00138 -0.00169
F12 -0.33122 -0.25812 0.01436
F13 0.01495 0.00830 0.00074
F14 -0.00039 0.00086 0.00000
F15 -0.28182 0.06526 -0.23419
F16 0.00224 0.00652 -0.00900
F17 0.00172 0.00148 0.00201
F18 -0.00098 0.00368 -0.00313
F19 -0.00016 -0.00433 0.00597
F20 -0.00106 -0.00540 -0.00678
F21 -0.00210 0.00076 -0.00330
F22 0.00189 -0.00130 -0.00042
F23 0.00388 -0.00167 0.00012
F24 -0.00041 -0.00088 0.00017
F25 -0.00055 -0.00066 -0.00068
F26 -0.00308 -0.00001 0.00279
F27 0.00103 0.00119 -0.00118
F28 -0.00286 -0.00117 0.00139
F29 0.00588 -0.00699 -0.00313
F30 -0.10547 0.14744 0.02016
Si1 -0.01406 0.00458 0.00332
Si2 0.00525 0.00105 0.00182
Si3 0.84362 0.04362 0.02214
Se1 -0.00099 0.00384 0.00427
Se2 -0.00365 0.00363 -0.00604
Se3 -0.02607 0.00368 0.00715
Y1 -0.01464 -0.00636 0.01235
Y2 0.00283 0.00014 -0.00206

Si3 moved by 0.00250 0.01479 0.00002
F1 -0.00109 0.00113 -0.00022
F2 -0.00045 0.00065 0.00127
F3 0.00003 0.00017 0.00212
F4 0.00009 -0.00126 -0.00105
F5 0.01972 0.04506 -0.01512
F6 0.00095 -0.00236 -0.00272
F7 0.00772 -0.00214 -0.00218
F8 -0.00140 -0.00496 -0.00634
F9 0.01774 -0.00846 0.00156
F10 0.00079 0.00552 0.00223
F11 -0.00027 -0.00052 -0.00108
F12 0.28850 0.30866 -0.01701
F13 -0.00490 -0.00116 0.00344
F14 0.00027 0.00259 -0.00140
F15 -0.01720 0.05967 -0.03028
F16 -0.00084 0.00217 -0.00740
F17 0.00160 0.00170 0.00197
F18 -0.00039 -0.00473 0.00439
F19 -0.00096 -0.00304 0.00449
F20 -0.00092 -0.01286 -0.01363
F21 0.00039 0.00119 -0.00024
F22 -0.00095 -0.00843 0.00078
F23 -0.00125 0.00400 -0.00117
F24 0.00018 -0.00122 0.00032
F25 -0.00050 -0.00268 0.00151
F26 -0.00125 0.00206 0.00089
F27 0.00191 0.00253 -0.00155
F28 -0.00120 0.00158 -0.00548
F29 0.00314 -0.01031 -0.00231
F30 -0.13314 0.40815 0.05157
Si1 0.00025 0.00941 0.01167
Si2 0.00092 -0.00142 0.00185
Si3 -0.14723 -0.82695 0.00552
Se1 -0.00786 -0.00854 0.01038
Se2 -0.00102 0.00090 -0.00635
Se3 -0.02367 0.04217 0.01741
Y1 0.00350 -0.00698 -0.00987
Y2 -0.00120 0.00874 0.00202

Si3 moved by -0.00250 -0.01479 -0.00002
F1 -0.00002 0.00032 0.00054
F2 -0.00071 -0.00030 -0.00034
F3 0.00098 -0.00049 0.00011
F4 0.00014 0.00106 0.00339
F5 -0.02140 -0.04966 0.03173
F6 0.00048 0.00160 0.00293
F7 0.00642 -0.00355 -0.00058
F8 0.00253 0.00369 0.00442
F9 0.01317 0.00197 0.00273
F10 -0.00167 -0.00238 0.00366
F11 -0.00027 -0.00045 0.00056
F12 -0.31098 -0.32310 0.01712
F13 0.00413 0.00419 -0.00235
F14 0.00019 -0.00124 0.00070
F15 0.01652 -0.05762 0.01870
F16 0.00005 0.01017 -0.01005
F17 0.00087 0.00132 0.00080
F18 0.00235 0.00483 -0.00847
F19 -0.00122 -0.00346 0.00326
F20 -0.00206 0.00420 0.00082
F21 0.00022 -0.00073 -0.00100
F22 0.00083 0.00668 -0.00017
F23 0.00130 -0.00417 0.00295
F24 0.00023 0.00028 -0.00077
F25 0.00009 -0.00003 -0.00193
F26 -0.00119 -0.00245 -0.00491
F27 -0.00072 -0.00200 0.00228
F28 -0.00215 -0.00461 0.01182
F29 -0.00166 0.00762 0.00310
F30 0.12282 -0.38940 -0.04860
Si1 -0.00391 -0.00946 -0.01335
Si2 0.00049 0.00513 0.00537
Si3 0.18650 0.82446 -0.01946
Se1 -0.00180 0.01190 -0.01303
Se2 -0.00107 0.00277 -0.00080
Se3 -0.00684 -0.03770 -0.00029
Y1 -0.00284 0.00620 0.01324
Y2 0.00025 -0.00559 -0.00411

Si3 moved by 0.00087 0.00359 0.01454
F1 0.00213 -0.00022 -0.00762
F2 -0.00077 -0.00003 -0.00687
F3 0.00135 -0.00150 -0.00252
F4 0.00159 -0.00251 -0.00480
F5 -0.14024 0.02159 0.38197
F6 0.00219 -0.00543 -0.00356
F7 0.01112 -0.00558 -0.00502
F8 -0.00123 -0.00350 -0.00228
F9 0.01680 -0.00442 0.00522
F10 -0.00465 -0.01021 -0.01702
F11 -0.00049 -0.00574 -0.01344
F12 0.06762 0.06936 0.04736
F13 0.00571 0.01286 0.02065
F14 -0.00024 -0.00127 -0.00666
F15 0.24453 -0.05585 0.27747
F16 -0.00361 -0.00074 0.00036
F17 0.00053 0.00161 -0.00175
F18 0.00098 0.00752 -0.00559
F19 -0.00195 0.00106 -0.00441
F20 -0.00319 -0.00087 -0.00067
F21 -0.00231 0.00139 -0.00949
F22 0.00022 -0.00128 0.00240
F23 0.00343 -0.00639 -0.00220
F24 0.00015 0.00206 -0.00583
F25 0.00179 0.00224 -0.00960
F26 -0.00494 0.00272 -0.01387
F27 0.00220 0.00648 -0.01153
F28 -0.00143 -0.00096 -0.00416
F29 0.00230 -0.00958 0.01021
F30 -0.04667 0.14246 0.06578
Si1 -0.00673 0.01630 0.00027
Si2 0.00271 0.00048 0.03868
Si3 -0.10954 -0.17535 -0.78919
Se1 -0.00314 0.01491 0.04289
Se2 -0.00461 -0.00090 0.02074
Se3 -0.01636 0.00942 -0.02379
Y1 -0.01600 -0.02311 0.01751
Y2 0.00086 0.00300 0.02035

Si3 moved by -0.00087 -0.00359 -0.01454
F1 -0.00325 0.00169 0.00791
F2 -0.00034 0.00037 0.00780
F3 -0.00034 0.00120 0.00477
F4 -0.00136 0.00232 0.00707
F5 0.15802 -0.02497 -0.40001
F6 -0.00082 0.00472 0.00372
F7 0.00308 -0.00017 0.00224
F8 0.00237 0.00226 0.00024
F9 0.01440 -0.00214 -0.00089
F10 0.00374 0.01301 0.02234
F11 -0.00005 0.00472 0.01286
F12 -0.06157 -0.06386 -0.04773
F13 -0.00630 -0.00987 -0.01973
F14 0.00070 0.00267 0.00596
F15 -0.22514 0.05016 -0.27500
F16 0.00283 0.01295 -0.01767
F17 0.00194 0.00142 0.00451
F18 0.00100 -0.00742 0.00133
F19 -0.00025 -0.00752 0.01209
F20 0.00023 -0.00779 -0.01206
F21 0.00286 -0.00096 0.00824
F22 -0.00034 -0.00047 -0.00188
F23 -0.00337 0.00628 0.00393
F24 0.00024 -0.00305 0.00537
F25 -0.00218 -0.00493 0.00910
F26 0.00263 -0.00321 0.01000
F27 -0.00100 -0.00591 0.01216
F28 -0.00193 -0.00219 0.01058
F29 -0.00073 0.00689 -0.00964
F30 0.05149 -0.15229 -0.07052
Si1 0.00312 -0.01652 -0.00157
Si2 -0.00131 0.00328 -0.03157
Si3 0.06524 0.18806 0.80434
Se1 -0.00637 -0.01103 -0.04506
Se2 0.00251 0.00447 -0.02781
Se3 -0.01453 -0.00477 0.04061
Y1 0.01659 0.02256 -0.01380
Y2 -0.00179 0.00006 -0.02221

Se1 moved by 0.01500 0.00000 -0.00001
F1 -0.00448 0.00888 0.00307
F2 0.00597 0.00209 0.00251
F3 -0.00157 0.00362 0.00507
F4 -0.00065 -0.00059 0.00301
F5 0.00025 -0.00200 0.00628
F6 0.00016 -0.00012 -0.00041
F7 0.35027 -0.12832 -0.02554
F8 0.00089 -0.00065 -0.00076
F9 0.01316 -0.00248 0.00169
F10 0.08685 0.06602 0.08032
F11 0.01023 -0.01349 -0.02722
F12 0.00244 0.00167 -0.00173
F13 -0.00061 0.00123 -0.00058
F14 0.00385 0.00455 -0.00281
F15 0.00320 0.00102 -0.00400
F16 -0.00158 0.00908 -0.01281
F17 -0.00141 0.00225 0.00132
F18 0.00084 -0.00072 -0.00200
F19 -0.00749 -0.00546 0.00499
F20 -0.00152 -0.00408 -0.00742
F21 -0.00300 -0.00033 -0.00503
F22 -0.00029 -0.00137 0.00038
F23 -0.00020 0.00039 0.00108
F24 0.00090 -0.00782 -0.00345
F25 -0.00110 -0.00031 -0.00061
F26 0.00011 -0.00033 -0.00199
F27 0.05892 0.03050 -0.01103
F28 0.04474 0.01067 0.00003
F29 0.00066 -0.00116 -0.00002
F30 0.00385 -0.00400 -0.00105
Si1 -0.00058 -0.00012 -0.00224
Si2 -0.01700 0.00388 0.02887
Si3 -0.00792 0.00329 -0.00043
Se1 -0.54222 0.02824 -0.02440
Se2 0.02461 -0.00345 -0.01668
Se3 -0.01385 -0.00215 0.01473
Y1 0.00258 -0.00037 0.00212
Y2 -0.00901 0.00195 -0.00326

Se1 moved by -0.01500 0.00000 0.00001
F1 0.00339 -0.00727 -0.00275
F2 -0.00719 -0.00176 -0.00164
F3 0.00248 -0.00381 -0.00273
F4 0.00085 0.00040 -0.00073
F5 0.00005 -0.00239 0.00651
F6 0.00128 -0.00063 0.00055
F7 -0.36426 0.13711 0.02738
F8 0.00019 -0.00062 -0.00127
F9 0.01811 -0.00410 0.00262
F10 -0.08744 -0.06448 -0.07611
F11 -0.01051 0.01246 0.02661
F12 0.00117 0.00145 0.00017
F13 0.00002 0.00171 0.00156
F14 -0.00338 -0.00316 0.00215
F15 -0.00069 -0.00055 -0.00467
F16 0.00082 0.00311 -0.00445
F17 0.00395 0.00084 0.00146
F18 0.00117 0.00080 -0.00222
F19 0.00535 -0.00074 0.00252
F20 -0.00145 -0.00462 -0.00538
F21 0.00366 0.00077 0.00384
F22 0.00016 -0.00041 0.00017
F23 0.00022 -0.00048 0.00069
F24 -0.00052 0.00683 0.00298
F25 0.00074 -0.00236 0.00007
F26 -0.00252 -0.00008 -0.00202
F27 -0.05819 -0.03136 0.01279
F28 -0.04845 -0.01391 0.00675
F29 0.00093 -0.00155 0.00066
F30 0.00188 -0.00751 -0.00145
Si1 -0.00305 -0.00005 0.00086
Si2 0.01844 -0.00029 -0.02171
Si3 -0.00034 0.00818 -0.00533
Se1 0.56084 -0.03595 0.01734
Se2 -0.02651 0.00640 0.00974
Se3 -0.01710 0.00697 0.00225
Y1 -0.00193 -0.00021 0.00142
Y2 0.00790 0.00123 0.00135

Se1 moved by 0.00250 0.01479 0.00002
F1 0.00347 0.00591 -0.00121
F2 0.00592 -0.00346 -0.00747
F3 0.00482 -0.01216 -0.00607
F4 -0.00339 0.00122 0.01083
F5 0.00037 -0.00084 0.00473
F6 0.00220 0.00100 0.00288
F7 -0.07043 0.08101 0.00095
F8 -0.00033 0.00009 0.00209
F9 0.01409 -0.00312 0.00369
F10 0.09054 0.16923 0.13869
F11 0.00612 0.01350 -0.02992
F12 0.00212 0.00175 -0.00424
F13 0.00060 0.00517 0.00414
F14 0.00285 0.01765 -0.00579
F15 0.00336 0.00186 -0.00998
F16 -0.00177 0.00654 -0.00530
F17 0.00127 -0.00318 -0.00007
F18 0.00229 -0.00499 0.00172
F19 -0.00324 -0.00562 0.00723
F20 -0.00086 -0.00446 -0.00301
F21 -0.00557 -0.00170 -0.01042
F22 -0.00063 -0.00342 0.00278
F23 -0.00005 0.00307 0.00139
F24 -0.00160 -0.02094 -0.00299
F25 -0.00028 -0.00779 0.00607
F26 -0.00105 -0.00082 -0.00408
F27 0.02817 0.03139 0.01289
F28 0.01703 0.14995 -0.12072
F29 0.00020 -0.00301 0.00362
F30 0.00266 0.00191 -0.00134
Si1 -0.00012 -0.00215 -0.01244
Si2 -0.01060 0.01398 0.06233
Si3 -0.00677 -0.00456 0.01335
Se1 -0.06269 -0.46916 -0.00616
Se2 0.01022 0.03110 -0.00386
Se3 -0.01557 -0.00007 -0.00811
Y1 -0.00093 0.00615 0.00275
Y2 -0.01236 0.00895 -0.03895

Se1 moved by -0.00250 -0.01479 -0.00002
F1 -0.00452 -0.00455 0.00165
F2 -0.00697 0.00381 0.00832
F3 -0.00366 0.01165 0.00818
F4 0.00365 -0.00141 -0.00857
F5 -0.00007 -0.00355 0.00806
F6 -0.00077 -0.00174 -0.00273
F7 0.08413 -0.08799 -0.00357
F8 0.00143 -0.00136 -0.00411
F9 0.01711 -0.00342 0.00060
F10 -0.09660 -0.17389 -0.14410
F11 -0.00633 -0.01318 0.02970
F12 0.00149 0.00136 0.00269
F13 -0.00120 -0.00224 -0.00322
F14 -0.00236 -0.01618 0.00500
F15 -0.00088 -0.00140 0.00132
F16 0.00102 0.00580 -0.01218
F17 0.00105 0.00611 0.00276
F18 -0.00029 0.00507 -0.00594
F19 0.00115 -0.00100 0.00057
F20 -0.00210 -0.00419 -0.00977
F21 0.00609 0.00213 0.00908
F22 0.00050 0.00163 -0.00223
F23 0.00007 -0.00314 0.00037
F24 0.00200 0.01991 0.00247
F25 -0.00012 0.00504 -0.00653
F26 -0.00134 0.00040 0.00004
F27 -0.02894 -0.03374 -0.00983
F28 -0.01873 -0.14634 0.11775
F29 0.00140 0.00032 -0.00300
F30 0.00308 -0.01339 -0.00114
Si1 -0.00355 0.00197 0.01105
Si2 0.01174 -0.01021 -0.05436
Si3 -0.00143 0.01602 -0.01914
Se1 0.05872 0.47654 0.02057
Se2 -0.01244 -0.02701 -0.00310
Se3 -0.01538 0.00463 0.02533
Y1 0.00160 -0.00669 0.00081
Y2 0.01150 -0.00579 0.03717

Se1 moved by 0.00087 0.00359 0.01454
F1 -0.01049 0.01004 0.00787
F2 0.00679 -0.00405 -0.00746
F3 -0.00323 0.00440 0.01342
F4 0.00315 0.00005 -0.00822
F5 0.00380 -0.00222 -0.00559
F6 -0.00345 -0.00068 -0.00689
F7 -0.05590 0.03216 0.05235
F8 0.00268 -0.00104 -0.00885
F9 0.01558 -0.00243 -0.00028
F10 0.10846 0.15618 0.23096
F11 0.00220 0.00912 -0.00819
F12 0.00128 -0.00092 -0.00781
F13 -0.00198 -0.00256 -0.01312
F14 -0.00022 0.00151 -0.01212
F15 0.00372 -0.00265 -0.01476
F16 0.00084 0.01254 -0.01683
F17 0.00431 0.00337 0.00856
F18 -0.00044 0.00312 -0.01052
F19 -0.00222 -0.00935 0.02007
F20 -0.00107 -0.00396 -0.00813
F21 -0.00821 -0.00231 -0.01150
F22 0.00025 -0.00023 -0.00663
F23 0.00080 0.00045 -0.00504
F24 0.00054 -0.00576 -0.00709
F25 -0.00228 0.00056 -0.00299
F26 0.00129 -0.00253 -0.01258
F27 -0.00265 0.00506 0.02440
F28 0.00183 -0.08347 0.15240
F29 0.00273 0.00053 -0.01142
F30 0.00376 -0.00707 -0.01177
Si1 -0.00401 -0.00094 0.02877
Si2 -0.00585 0.02324 0.05972
Si3 -0.01017 0.01542 0.04210
Se1 -0.04633 -0.11633 -0.49134
Se2 0.00055 -0.01121 -0.05086
Se3 -0.01474 -0.00664 0.03441
Y1 0.00049 0.00189 0.03143
Y2 0.00823 -0.01328 0.03355

Se1 moved by -0.00087 -0.00359 -0.01454
F1 0.00936 -0.00852 -0.00742
F2 -0.00785 0.00433 0.00837
F3 0.00428 -0.00475 -0.01122
F4 -0.00294 -0.00021 0.01061
F5 -0.00354 -0.00215 0.01846
F6 0.00489 -0.00004 0.00708
F7 0.07082 -0.03857 -0.05639
F8 -0.00158 -0.00020 0.00688
F9 0.01562 -0.00413 0.00456
F10 -0.11831 -0.16885 -0.24060
F11 -0.00249 -0.00888 0.00826
F12 0.00233 0.00409 0.00630
F13 0.00138 0.00546 0.01409
F14 0.00067 -0.00008 0.01131
F15 -0.00130 0.00320 0.00619
F16 -0.00155 -0.00030 -0.00059
F17 -0.00190 -0.00039 -0.00582
F18 0.00243 -0.00307 0.00637
F19 0.00009 0.00279 -0.01233
F20 -0.00189 -0.00477 -0.00475
F21 0.00876 0.00271 0.01025
F22 -0.00038 -0.00156 0.00724
F23 -0.00077 -0.00050 0.00684
F24 -0.00015 0.00465 0.00666
F25 0.00185 -0.00333 0.00266
F26 -0.00368 0.00207 0.00862
F27 0.00343 -0.00556 -0.02271
F28 -0.00411 0.08598 -0.14983
F29 -0.00115 -0.00322 0.01211
F30 0.00195 -0.00439 0.00947
Si1 0.00036 0.00072 -0.03037
Si2 0.00718 -0.01904 -0.05211
Si3 0.00208 -0.00421 -0.04833
Se1 0.04388 0.13035 0.50758
Se2 -0.00241 0.01501 0.04354
Se3 -0.01624 0.01150 -0.01722
Y1 0.00016 -0.00237 -0.02807
Y2 -0.00924 0.01622 -0.03571

Se2 moved by 0.01500 0.00000 -0.00001
F1 0.03849 -0.02163 0.00613
F2 0.00246 0.00170 -0.00369
F3 0.08628 -0.06960 -0.06369
F4 0.00221 -0.00077 -0.00221
F5 -0.00066 -0.00229 0.00793
F6 0.00403 0.00019 0.00406
F7 0.00358 -0.00286 -0.00100
F8 -0.00144 0.00004 0.00003
F9 0.01642 -0.00319 0.00296
F10 -0.00325 -0.00018 0.00263
F11 -0.00386 0.00185 -0.00420
F12 0.00105 0.00134 0.00024
F13 0.00048 0.00297 0.00374
F14 -0.00294 0.00433 -0.00120
F15 0.00088 0.00070 -0.00399
F16 -0.00049 0.00561 -0.00729
F17 0.27200 0.10755 0.09854
F18 -0.00043 -0.00115 0.00051
F19 0.04789 -0.01784 0.01823
F20 -0.00061 -0.00298 -0.00415
F21 -0.00360 0.00115 -0.00127
F22 0.00148 -0.00015 0.00143
F23 0.00065 -0.00121 0.00099
F24 -0.00617 0.00148 -0.00562
F25 0.01698 -0.00320 0.00468
F26 -0.00089 0.00070 -0.00327
F27 -0.02058 -0.01206 -0.00306
F28 -0.00182 -0.00208 0.00444
F29 0.00087 -0.00169 0.00289
F30 0.00242 -0.00545 -0.00024
Si1 -0.00724 0.00019 -0.00137
Si2 0.00834 -0.01144 0.01324
Si3 -0.00146 0.00527 -0.00673
Se1 0.02084 0.00945 -0.00345
Se2 -0.49156 0.00679 -0.03158
Se3 -0.01682 0.00064 0.00168
Y1 -0.00457 0.00721 -0.00751
Y2 0.04108 0.00061 -0.01884

Se2 moved by -0.01500 0.00000 0.00001
F1 -0.04192 0.02542 -0.00468
F2 -0.00352 -0.00138 0.00467
F3 -0.08325 0.06492 0.06240
F4 -0.00193 0.00056 0.00441
F5 0.00094 -0.00209 0.00489
F6 -0.00261 -0.00094 -0.00393
F7 0.01069 -0.00297 -0.00171
F8 0.00255 -0.00131 -0.00206
F9 0.01475 -0.00337 0.00133
F10 0.00238 0.00319 0.00330
F11 0.00334 -0.00284 0.00365
F12 0.00256 0.00181 -0.00177
F13 -0.00108 -0.00005 -0.00279
F14 0.00338 -0.00301 0.00047
F15 0.00154 -0.00019 -0.00467
F16 -0.00025 0.00668 -0.01015
F17 -0.29037 -0.11639 -0.10471
F18 0.00237 0.00127 -0.00471
F19 -0.05015 0.01023 -0.00892
F20 -0.00235 -0.00575 -0.00871
F21 0.00415 -0.00070 0.00003
F22 -0.00160 -0.00161 -0.00087
F23 -0.00062 0.00110 0.00078
F24 0.00662 -0.00230 0.00506
F25 -0.01789 0.00034 -0.00450
F26 -0.00148 -0.00111 -0.00074
F27 0.02182 0.01207 0.00383
F28 -0.00150 -0.00121 0.00223
F29 0.00072 -0.00100 -0.00227
F30 0.00331 -0.00603 -0.00217
Si1 0.00355 -0.00037 0.00000
Si2 -0.00710 0.01503 -0.00604
Si3 -0.00665 0.00607 0.00077
Se1 -0.03031 -0.00489 0.00000
Se2 0.51068 0.01188 0.03357
Se3 -0.01413 0.00411 0.01554
Y1 0.00525 -0.00771 0.01090
Y2 -0.04185 0.00253 0.01754

Se2 moved by 0.00250 0.01479 0.00002
F1 -0.00417 0.04572 -0.01362
F2 0.00466 -0.00615 0.00793
F3 -0.05521 0.13119 0.09999
F4 -0.00052 0.00230 -0.00334
F5 0.00007 -0.00264 0.00722
F6 -0.00062 0.00043 -0.00421
F7 0.00780 -0.00801 -0.00017
F8 0.00082 -0.00103 -0.00429
F9 0.01491 -0.00425 0.00145
F10 -0.00301 0.00181 0.00565
F11 0.00092 -0.01105 -0.00273
F12 0.00229 0.00227 -0.00066
F13 -0.00096 -0.00020 0.00073
F14 0.00273 -0.00997 -0.00135
F15 0.00222 0.00095 -0.00251
F16 -0.00140 0.00202 -0.00560
F17 0.15599 0.12595 0.07330
F18 -0.00206 0.00392 -0.00149
F19 -0.01097 0.15535 -0.15612
F20 -0.00161 -0.01090 -0.01332
F21 -0.00058 -0.00311 0.00026
F22 0.00121 0.00332 -0.00025
F23 -0.00022 -0.00447 0.00011
F24 0.00226 0.00292 0.00411
F25 0.00615 0.01684 -0.00053
F26 -0.00001 -0.00180 0.00095
F27 0.00173 0.00670 0.00133
F28 -0.00185 -0.01099 0.01250
F29 0.00087 -0.00096 -0.00184
F30 0.00322 -0.00618 -0.00041
Si1 -0.00178 -0.00093 0.01208
Si2 -0.01036 0.02253 -0.00607
Si3 -0.00542 0.00497 -0.00604
Se1 -0.00529 0.03276 -0.02216
Se2 -0.08374 -0.47068 -0.00252
Se3 -0.01332 0.01598 0.01388
Y1 0.00195 0.00507 -0.01171
Y2 -0.00668 -0.02968 0.01945

Se2 moved by -0.00250 -0.01479 -0.00002
F1 0.00171 -0.04287 0.01467
F2 -0.00592 0.00647 -0.00713
F3 0.06095 -0.13514 -0.10287
F4 0.00075 -0.00245 0.00568
F5 0.00021 -0.00174 0.00562
F6 0.00207 -0.00116 0.00438
F7 0.00614 0.00237 -0.00255
F8 0.00026 -0.00022 0.00230
F9 0.01630 -0.00231 0.00286
F10 0.00210 0.00132 0.00023
F11 -0.00146 0.01007 0.00218
F12 0.00131 0.00088 -0.00087
F13 0.00037 0.00315 0.00028
F14 -0.00229 0.01140 0.00062
F15 0.00023 -0.00045 -0.00614
F16 0.00065 0.01024 -0.01178
F17 -0.16257 -0.12502 -0.07414
F18 0.00405 -0.00385 -0.00265
F19 0.00768 -0.15635 0.15394
F20 -0.00135 0.00223 0.00056
F21 0.00119 0.00352 -0.00150
F22 -0.00134 -0.00509 0.00083
F23 0.00025 0.00439 0.00166
F24 -0.00186 -0.00397 -0.00455
F25 -0.00695 -0.01964 0.00068
F26 -0.00241 0.00136 -0.00497
F27 -0.00012 -0.00590 -0.00068
F28 -0.00153 0.00793 -0.00605
F29 0.00072 -0.00174 0.00250
F30 0.00251 -0.00529 -0.00200
Si1 -0.00188 0.00071 -0.01354
Si2 0.01188 -0.01869 0.01335
Si3 -0.00272 0.00638 0.00006
Se1 -0.00404 -0.02945 0.01944
Se2 0.08833 0.47307 0.01274
Se3 -0.01766 -0.01127 0.00314
Y1 -0.00134 -0.00549 0.01513
Y2 0.00583 0.03260 -0.02145

Se2 moved by 0.00087 0.00359 0.01454
F1 0.01548 0.00245 0.01785
F2 -0.00378 0.00301 0.00628
F3 -0.07278 0.12747 0.17054
F4 -0.00159 -0.00082 -0.00695
F5 0.00234 -0.00138 -0.00217
F6 -0.00204 -0.00291 -0.00883
F7 0.01266 -0.00476 0.00209
F8 0.00122 -0.00248 -0.00992
F9 0.01228 -0.00358 -0.00151
F10 0.00626 0.01040 0.01417
F11 0.00029 -0.00004 0.01525
F12 0.00180 0.00208 -0.00549
F13 -0.00330 -0.00541 -0.01463
F14 0.00187 -0.00888 0.00127
F15 -0.00209 0.00192 -0.01186
F16 0.00127 0.00802 -0.01526
F17 0.12553 0.07887 0.11080
F18 0.00296 0.00388 -0.01292
F19 0.01182 -0.09424 0.20947
F20 -0.00071 -0.01397 -0.01906
F21 0.00349 0.00180 0.00128
F22 -0.00060 0.00014 -0.00869
F23 0.00003 -0.00209 -0.00388
F24 0.00135 0.00771 0.00505
F25 0.00535 0.00960 -0.01198
F26 -0.00119 0.00003 -0.00402
F27 -0.00050 -0.00895 0.02507
F28 -0.00044 -0.00965 0.01328
F29 0.00247 -0.00012 -0.01253
F30 0.00260 -0.00495 -0.00500
Si1 -0.00184 0.00640 0.03682
Si2 0.00058 0.00195 -0.01642
Si3 -0.00195 0.00236 0.02110
Se1 -0.01728 0.01115 -0.05300
Se2 -0.06228 -0.11357 -0.52050
Se3 -0.01285 0.01419 0.04390
Y1 0.00511 -0.01967 0.03201
Y2 -0.03150 0.00402 0.01838

Se2 moved by -0.00087 -0.00359 -0.01454
F1 -0.01786 0.00020 -0.01635
F2 0.00259 -0.00264 -0.00525
F3 0.08053 -0.13642 -0.17430
F4 0.00182 0.00073 0.00941
F5 -0.00205 -0.00301 0.01502
F6 0.00354 0.00213 0.00901
F7 0.00142 -0.00089 -0.00487
F8 -0.00017 0.00121 0.00791
F9 0.01893 -0.00297 0.00581
F10 -0.00722 -0.00745 -0.00849
F11 -0.00083 -0.00089 -0.01569
F12 0.00180 0.00104 0.00397
F13 0.00271 0.00836 0.01561
F14 -0.00145 0.01027 -0.00188
F15 0.00459 -0.00146 0.00325
F16 -0.00201 0.00430 -0.00219
F17 -0.12844 -0.07821 -0.10857
F18 -0.00091 -0.00382 0.00872
F19 -0.01448 0.09617 -0.21006
F20 -0.00223 0.00543 0.00637
F21 -0.00281 -0.00131 -0.00243
F22 0.00046 -0.00191 0.00924
F23 -0.00001 0.00197 0.00567
F24 -0.00091 -0.00865 -0.00541
F25 -0.00583 -0.01236 0.01182
F26 -0.00124 -0.00042 0.00011
F27 0.00185 0.00961 -0.02427
F28 -0.00292 0.00669 -0.00701
F29 -0.00089 -0.00258 0.01321
F30 0.00314 -0.00655 0.00258
Si1 -0.00183 -0.00646 -0.03815
Si2 0.00077 0.00170 0.02330
Si3 -0.00624 0.00906 -0.02709
Se1 0.00782 -0.00793 0.05092
Se2 0.06057 0.11843 0.52626
Se3 -0.01814 -0.00966 -0.02685
Y1 -0.00441 0.01887 -0.02852
Y2 0.03038 -0.00058 -0.02077

Se3 moved by 0.01500 0.00000 -0.00001
F1 0.00000 0.00034 -0.00025
F2 -0.00035 0.00006 0.00024
F3 0.00091 -0.00140 -0.00027
F4 -0.00025 -0.00050 0.00200
F5 -0.00041 -0.00128 0.00740
F6 0.00424 0.00000 0.00151
F7 0.00664 -0.00264 -0.00101
F8 -0.00287 -0.00090 0.00087
F9 0.40197 -0.07606 0.02066
F10 -0.00052 0.00139 0.00259
F11 -0.00043 -0.00059 -0.00044
F12 0.00062 0.00509 -0.00089
F13 0.04306 0.03240 0.01251
F14 0.00003 0.00074 -0.00028
F15 -0.00085 0.00075 -0.00520
F16 0.06566 0.05332 -0.06669
F17 0.00144 0.00124 0.00095
F18 -0.00075 -0.00050 -0.00852
F19 -0.00096 -0.00373 0.00401
F20 0.04494 -0.00659 -0.01832
F21 -0.00022 -0.00023 -0.00102
F22 0.00355 0.00029 0.00535
F23 -0.00054 -0.00291 0.00292
F24 -0.00023 -0.00053 -0.00055
F25 0.00073 -0.00081 -0.00131
F26 -0.00115 -0.00007 -0.00170
F27 0.00047 0.00042 0.00000
F28 -0.00488 -0.00106 0.00219
F29 0.00799 -0.01256 0.01425
F30 -0.00155 -0.00190 -0.00036
Si1 -0.00305 0.00327 -0.01596
Si2 0.00159 0.00211 0.00371
Si3 0.00663 -0.00493 -0.00202
Se1 -0.00327 0.00134 -0.00046
Se2 -0.00238 0.00421 -0.00144
Se3 -0.56200 0.00979 0.03462
Y1 -0.00518 0.00357 0.00878
Y2 0.00141 -0.00113 0.00212

Se3 moved by -0.01500 0.00000 0.00001
F1 -0.00114 0.00112 0.00059
F2 -0.00079 0.00029 0.00070
F3 0.00010 0.00111 0.00254
F4 0.00050 0.00032 0.00032
F5 0.00061 -0.00306 0.00551
F6 -0.00285 -0.00074 -0.00134
F7 0.00762 -0.00310 -0.00176
F8 0.00404 -0.00038 -0.00282
F9 -0.40614 0.07892 -0.02116
F10 -0.00036 0.00169 0.00321
F11 -0.00011 -0.00039 -0.00008
F12 0.00300 -0.00191 -0.00063
F13 -0.04356 -0.03028 -0.01214
F14 0.00043 0.00063 -0.00041
F15 0.00321 -0.00017 -0.00350
F16 -0.06571 -0.04068 0.04883
F17 0.00104 0.00179 0.00184
F18 0.00270 0.00061 0.00447
F19 -0.00123 -0.00277 0.00375
F20 -0.04810 -0.00305 0.00436
F21 0.00081 0.00068 -0.00018
F22 -0.00360 -0.00206 -0.00479
F23 0.00057 0.00283 -0.00116
F24 0.00064 -0.00043 0.00011
F25 -0.00115 -0.00190 0.00089
F26 -0.00124 -0.00035 -0.00225
F27 0.00076 0.00014 0.00068
F28 0.00155 -0.00189 0.00403
F29 -0.00619 0.00985 -0.01367
F30 0.00746 -0.00943 -0.00205
Si1 -0.00072 -0.00349 0.01459
Si2 -0.00022 0.00162 0.00339
Si3 -0.01456 0.01576 -0.00402
Se1 -0.00651 0.00206 -0.00195
Se2 0.00030 -0.00062 -0.00580
Se3 0.56523 -0.01289 -0.01061
Y1 0.00598 -0.00415 -0.00530
Y2 -0.00233 0.00429 -0.00421

Se3 moved by 0.00250 0.01479 0.00002
F1 0.00149 -0.00140 -0.00055
F2 0.00106 -0.00063 -0.00266
F3 0.00231 -0.00606 -0.00582
F4 -0.00021 0.00055 0.00302
F5 -0.00333 -0.01040 0.00598
F6 0.00611 0.00090 0.00861
F7 0.00853 -0.00284 0.00033
F8 -0.00588 0.00102 0.00694
F9 0.00430 0.04960 0.00426
F10 0.00206 0.00206 0.00654
F11 0.00010 0.00013 -0.00112
F12 0.00097 -0.00756 0.00023
F13 0.02153 0.04419 -0.02620
F14 0.00021 -0.00232 -0.00036
F15 0.00013 -0.01113 -0.00214
F16 0.06601 0.19982 -0.17160
F17 -0.00066 -0.00103 -0.00134
F18 -0.00401 0.00844 -0.00645
F19 -0.00083 -0.00728 0.00644
F20 0.00363 0.17128 0.13765
F21 -0.00237 -0.00117 -0.00314
F22 0.00382 0.01950 0.00328
F23 -0.00217 -0.01750 0.00745
F24 0.00040 0.00170 -0.00169
F25 -0.00080 0.00388 -0.00529
F26 0.00124 -0.00136 -0.00743
F27 -0.00009 -0.00156 0.00165
F28 -0.00213 0.00182 0.00349
F29 -0.00926 0.00741 0.03606
F30 0.00502 -0.00927 -0.00148
Si1 0.00877 -0.00582 -0.05816
Si2 0.00022 0.00374 0.01105
Si3 -0.00348 0.04422 -0.00551
Se1 -0.00903 0.00022 -0.00978
Se2 -0.00297 0.01609 0.00561
Se3 -0.09746 -0.48420 0.01478
Y1 0.00693 -0.00044 0.05065
Y2 -0.00012 -0.00462 -0.00333

Se3 moved by -0.00250 -0.01479 -0.00002
F1 -0.00262 0.00286 0.00092
F2 -0.00222 0.00097 0.00364
F3 -0.00131 0.00578 0.00808
F4 0.00043 -0.00070 -0.00065
F5 0.00364 0.00596 0.00686
F6 -0.00458 -0.00161 -0.00831
F7 0.00564 -0.00290 -0.00307
F8 0.00685 -0.00223 -0.00885
F9 0.02921 -0.05727 0.00024
F10 -0.00298 0.00094 -0.00077
F11 -0.00064 -0.00109 0.00067
F12 0.00260 0.01067 -0.00176
F13 -0.02376 -0.04500 0.02495
F14 0.00025 0.00369 -0.00030
F15 0.00248 0.01157 -0.00650
F16 -0.06986 -0.19674 0.16711
F17 0.00314 0.00406 0.00412
F18 0.00603 -0.00839 0.00225
F19 -0.00136 0.00081 0.00127
F20 -0.00606 -0.17117 -0.13916
F21 0.00300 0.00161 0.00197
F22 -0.00395 -0.02118 -0.00259
F23 0.00217 0.01734 -0.00554
F24 0.00001 -0.00267 0.00126
F25 0.00040 -0.00661 0.00490
F26 -0.00366 0.00093 0.00352
F27 0.00126 0.00203 -0.00089
F28 -0.00122 -0.00499 0.00304
F29 0.01060 -0.00902 -0.03517
F30 0.00088 -0.00247 -0.00098
Si1 -0.01225 0.00532 0.05581
Si2 0.00117 0.00000 -0.00407
Si3 -0.00488 -0.03260 -0.00047
Se1 -0.00058 0.00355 0.00702
Se2 0.00090 -0.01254 -0.01283
Se3 0.06848 0.49337 -0.01936
Y1 -0.00635 0.00000 -0.04758
Y2 -0.00082 0.00770 0.00123

Se3 moved by 0.00087 0.00359 0.01454
F1 0.00485 -0.00160 -0.01024
F2 0.00217 -0.00113 -0.00885
F3 0.00317 -0.00786 -0.00914
F4 0.00302 0.00096 -0.00982
F5 -0.00682 -0.00714 0.01274
F6 -0.00393 0.00163 -0.00527
F7 0.00337 0.00001 -0.00476
F8 0.00485 0.00147 -0.00419
F9 0.06513 0.00128 0.05788
F10 -0.00228 0.00329 0.00134
F11 0.00034 -0.00426 -0.01333
F12 0.00198 -0.00211 0.00565
F13 0.01083 0.01363 -0.00230
F14 0.00048 0.00034 -0.00611
F15 0.00487 -0.00480 0.00769
F16 -0.05154 -0.09880 0.18017
F17 -0.00028 -0.00062 -0.00402
F18 -0.00498 0.00572 -0.01253
F19 -0.00169 -0.00106 -0.00335
F20 -0.01282 0.18559 0.23265
F21 -0.00544 -0.00147 -0.00836
F22 0.00375 0.01146 -0.00698
F23 0.00010 -0.00427 -0.00302
F24 -0.00016 -0.00043 -0.00692
F25 0.00120 0.00522 -0.01698
F26 0.00310 -0.00297 -0.01252
F27 0.00198 0.00721 -0.01103
F28 -0.00359 0.00767 -0.00645
F29 0.00309 0.00038 0.00915
F30 0.00549 -0.01045 0.00636
Si1 -0.00795 -0.02153 0.02116
Si2 -0.00084 0.00498 0.03534
Si3 -0.00231 0.02339 -0.03792
Se1 0.00031 -0.01619 0.02637
Se2 -0.00822 0.01175 0.03295
Se3 -0.02333 -0.10575 -0.52029
Y1 0.01281 0.01059 0.06638
Y2 -0.00064 -0.00414 0.02856

Se3 moved by -0.00087 -0.00359 -0.01454
F1 -0.00594 0.00304 0.01055
F2 -0.00334 0.00149 0.00976
F3 -0.00214 0.00747 0.01132
F4 -0.00281 -0.00120 0.01212
F5 0.00713 0.00276 0.00002
F6 0.00536 -0.00243 0.00538
F7 0.01069 -0.00566 0.00199
F8 -0.00377 -0.00279 0.00211
F9 -0.03215 -0.00819 -0.05254
F10 0.00140 -0.00020 0.00454
F11 -0.00088 0.00330 0.01280
F12 0.00161 0.00524 -0.00717
F13 -0.01247 -0.01351 0.00128
F14 -0.00002 0.00106 0.00539
F15 -0.00237 0.00525 -0.01629
F16 0.04848 0.10408 -0.19274
F17 0.00273 0.00361 0.00676
F18 0.00704 -0.00565 0.00835
F19 -0.00050 -0.00544 0.01108
F20 0.01061 -0.17749 -0.23077
F21 0.00605 0.00192 0.00714
F22 -0.00395 -0.01349 0.00726
F23 -0.00006 0.00426 0.00473
F24 0.00056 -0.00053 0.00647
F25 -0.00156 -0.00794 0.01653
F26 -0.00552 0.00258 0.00855
F27 -0.00081 -0.00670 0.01176
F28 0.00019 -0.01074 0.01293
F29 -0.00142 -0.00290 -0.00887
F30 0.00024 -0.00112 -0.00881
Si1 0.00432 0.02188 -0.02230
Si2 0.00224 -0.00130 -0.02816
Si3 -0.00592 -0.01190 0.03201
Se1 -0.00983 0.01963 -0.02911
Se2 0.00613 -0.00801 -0.03998
Se3 -0.00668 0.10378 0.51957
Y1 -0.01229 -0.01149 -0.06320
Y2 -0.00031 0.00733 -0.03049

Y1 moved by 0.01500 0.00000 -0.00001
F1 0.00098 0.00065 -0.00167
F2 0.00411 -0.00171 -0.00012
F3 0.00104 -0.00196 0.00040
F4 -0.00266 -0.00116 0.00548
F5 -0.00422 -0.00416 0.01688
F6 0.01149 -0.00053 0.00296
F7 0.00583 -0.00211 -0.00100
F8 -0.00823 0.00101 -0.00013
F9 0.01931 -0.00490 0.00238
F10 -0.00064 0.00176 0.00293
F11 -0.00769 -0.00075 -0.00266
F12 -0.00250 0.00052 0.00072
F13 0.00882 -0.00240 0.00356
F14 -0.00874 0.00853 0.00253
F15 0.00173 0.00009 -0.00093
F16 0.00032 0.00661 -0.01063
F17 0.00170 0.00164 0.00068
F18 0.05796 -0.03284 -0.02500
F19 -0.00124 -0.00256 0.00236
F20 -0.00039 -0.00608 -0.00858
F21 0.01356 0.01773 0.01951
F22 0.01472 0.00198 0.00513
F23 0.00569 0.00124 0.00122
F24 -0.01415 -0.00513 0.00168
F25 0.01453 -0.00825 0.00230
F26 0.01655 -0.00117 0.01595
F27 -0.00001 0.00125 -0.00084
F28 -0.00187 -0.00129 0.00293
F29 0.00274 -0.00461 -0.00405
F30 -0.00117 -0.00372 0.00080
Si1 -0.00518 0.01662 -0.00269
Si2 0.09705 -0.01087 -0.02818
Si3 0.01080 0.00637 -0.02075
Se1 -0.00256 0.00009 -0.00092
Se2 -0.00599 0.00430 0.00107
Se3 -0.02109 0.00981 0.01973
Y1 -0.21601 0.04288 -0.02135
Y2 0.01537 -0.02686 0.01832

Y1 moved by -0.01500 0.00000 0.00001
F1 -0.00211 0.00084 0.00199
F2 -0.00461 0.00185 0.00062
F3 -0.00002 0.00163 0.00183
F4 0.00294 0.00090 -0.00323
F5 0.00409 -0.00042 -0.00386
F6 -0.01016 -0.00025 -0.00281
F7 0.00834 -0.00361 -0.00175
F8 0.00945 -0.00232 -0.00187
F9 0.01185 -0.00162 0.00194
F10 -0.00025 0.00131 0.00290
F11 0.00719 -0.00017 0.00222
F12 0.00611 0.00264 -0.00226
F13 -0.00946 0.00547 -0.00251
F14 0.00919 -0.00697 -0.00313
F15 0.00069 0.00041 -0.00774
F16 -0.00106 0.00568 -0.00670
F17 0.00077 0.00139 0.00207
F18 -0.05981 0.03674 0.02191
F19 -0.00095 -0.00390 0.00533
F20 -0.00258 -0.00255 -0.00416
F21 -0.01556 -0.01873 -0.02274
F22 -0.01440 -0.00278 -0.00428
F23 -0.00577 -0.00139 0.00061
F24 0.01451 0.00403 -0.00194
F25 -0.01492 0.00537 -0.00249
F26 -0.01492 0.00002 -0.01979
F27 0.00120 -0.00073 0.00158
F28 -0.00149 -0.00181 0.00352
F29 -0.00119 0.00189 0.00476
F30 0.00691 -0.00777 -0.00328
Si1 0.00154 -0.01639 0.00124
Si2 -0.09565 0.01404 0.03389
Si3 -0.01890 0.00489 0.01504
Se1 -0.00708 0.00343 -0.00177
Se2 0.00381 -0.00070 -0.00805
Se3 -0.00994 -0.00543 -0.00294
Y1 0.21852 -0.04527 0.02632
Y2 -0.01611 0.03024 -0.02045

Y1 moved by 0.00250 0.01479 0.00002
F1 -0.00027 -0.00433 0.00193
F2 0.00317 0.01103 0.00099
F3 -0.00065 0.00308 0.00294
F4 -0.00010 -0.01584 0.00077
F5 -0.00537 0.00132 0.01908
F6 -0.00541 -0.01937 -0.00138
F7 0.00784 -0.00391 -0.00181
F8 0.00329 -0.01714 -0.00168
F9 0.01344 -0.00279 0.00100
F10 -0.00104 0.00117 0.00294
F11 -0.00156 -0.00131 -0.00818
F12 -0.00014 0.00037 0.00321
F13 0.00191 0.01531 0.00995
F14 -0.00040 -0.01034 -0.00214
F15 0.00197 0.00070 0.00054
F16 0.00025 0.00744 -0.01014
F17 0.00139 0.00110 0.00447
F18 -0.03318 0.03957 0.01268
F19 0.00010 -0.00601 0.00891
F20 -0.00152 -0.00570 -0.00745
F21 0.00954 0.02138 0.01074
F22 0.01514 0.01267 0.00679
F23 -0.00884 0.03172 -0.00141
F24 0.00108 0.01499 0.00025
F25 -0.00562 0.03234 -0.02485
F26 0.00105 0.01077 -0.00086
F27 -0.00048 -0.00309 0.00294
F28 -0.00155 -0.00174 0.00343
F29 -0.00076 -0.01815 0.00187
F30 0.00011 0.00009 0.00157
Si1 0.01203 0.12270 -0.00579
Si2 0.01582 -0.01927 0.01989
Si3 0.00436 -0.00168 -0.02763
Se1 -0.00451 0.00796 -0.00061
Se2 0.00546 0.00622 -0.02379
Se3 -0.01263 0.00254 0.02168
Y1 0.00813 -0.25510 -0.00465
Y2 -0.02201 0.04131 -0.01620

Y1 moved by -0.00250 -0.01479 -0.00002
F1 -0.00085 0.00584 -0.00156
F2 -0.00429 -0.01073 -0.00007
F3 0.00166 -0.00338 -0.00070
F4 0.00020 0.01571 0.00167
F5 0.00550 -0.00599 -0.00612
F6 0.00702 0.01867 0.00161
F7 0.00633 -0.00181 -0.00095
F8 -0.00229 0.01598 -0.00031
F9 0.01772 -0.00369 0.00330
F10 0.00014 0.00188 0.00287
F11 0.00104 0.00030 0.00761
F12 0.00374 0.00274 -0.00474
F13 -0.00248 -0.01218 -0.00886
F14 0.00084 0.01149 0.00148
F15 0.00048 -0.00023 -0.00920
F16 -0.00096 0.00488 -0.00724
F17 0.00109 0.00193 -0.00172
F18 0.03309 -0.03835 -0.01654
F19 -0.00230 -0.00045 -0.00122
F20 -0.00145 -0.00292 -0.00531
F21 -0.01005 -0.02124 -0.01283
F22 -0.01322 -0.01111 -0.00524
F23 0.00972 -0.03746 0.00379
F24 -0.00065 -0.01582 -0.00073
F25 0.00463 -0.03341 0.02211
F26 -0.00345 -0.01133 -0.00324
F27 0.00166 0.00360 -0.00219
F28 -0.00181 -0.00136 0.00301
F29 0.00235 0.01557 -0.00141
F30 0.00564 -0.01161 -0.00399
Si1 -0.01536 -0.12333 0.00455
Si2 -0.01477 0.02328 -0.01246
Si3 -0.01254 0.01324 0.02171
Se1 -0.00510 -0.00435 -0.00202
Se2 -0.00755 -0.00271 0.01668
Se3 -0.01841 0.00160 -0.00471
Y1 -0.00614 0.25511 0.00897
Y2 0.02090 -0.03835 0.01397

Y1 moved by 0.00087 0.00359 0.01454
F1 -0.00178 0.00229 -0.00211
F2 0.01002 0.00456 0.02768
F3 0.00164 -0.00244 -0.00405
F4 -0.00257 -0.00272 0.01361
F5 0.00400 0.00169 0.00898
F6 0.00618 -0.00466 0.01014
F7 0.00941 -0.00442 -0.00500
F8 -0.00294 -0.00536 0.00718
F9 0.01701 -0.00850 -0.00190
F10 -0.00316 -0.00213 -0.00546
F11 0.00165 -0.00712 -0.01441
F12 0.00248 0.00381 -0.00244
F13 0.00209 -0.01303 0.05769
F14 -0.00009 -0.01333 0.00392
F15 0.00209 0.00241 -0.00899
F16 0.00029 0.00819 -0.01881
F17 0.00209 0.00273 -0.00201
F18 -0.01837 0.01508 0.03028
F19 -0.00244 0.00150 -0.00502
F20 0.00113 -0.01596 -0.02211
F21 0.01543 0.01849 0.02549
F22 0.00728 0.00192 0.01802
F23 -0.00119 0.00344 0.01116
F24 0.00245 0.01162 0.00307
F25 0.00211 -0.01358 0.04076
F26 -0.00324 0.00535 0.02628
F27 0.00290 0.00398 -0.00311
F28 -0.00147 0.00339 -0.00613
F29 -0.00099 -0.00777 0.00951
F30 0.00199 -0.00344 -0.00414
Si1 0.00257 0.03708 -0.03710
Si2 -0.00860 0.00607 -0.00701
Si3 -0.01225 -0.00582 0.00921
Se1 -0.00432 0.00404 0.02847
Se2 -0.00846 -0.00874 0.02543
Se3 -0.00790 0.04995 0.06495
Y1 -0.02488 -0.06476 -0.23710
Y2 0.00990 -0.00381 -0.03495

Y1 moved by -0.00087 -0.00359 -0.01454
F1 0.00072 -0.00082 0.00233
F2 -0.00992 -0.00487 -0.02921
F3 -0.00062 0.00207 0.00623
F4 0.00281 0.00248 -0.01138
F5 -0.00382 -0.00610 0.00416
F6 -0.00478 0.00389 -0.00997
F7 0.00472 -0.00127 0.00223
F8 0.00408 0.00408 -0.00913
F9 0.01418 0.00188 0.00617
F10 0.00224 0.00518 0.01123
F11 -0.00217 0.00614 0.01381
F12 0.00110 -0.00065 0.00097
F13 -0.00178 0.01615 -0.05026
F14 0.00051 0.01474 -0.00471
F15 0.00041 -0.00188 0.00039
F16 -0.00104 0.00407 0.00146
F17 0.00035 0.00026 0.00472
F18 0.02005 -0.01475 -0.03491
F19 0.00024 -0.00795 0.01265
F20 -0.00405 0.00719 0.00922
F21 -0.01695 -0.01905 -0.02781
F22 -0.00701 -0.00303 -0.01729
F23 0.00117 -0.00359 -0.00928
F24 -0.00207 -0.01264 -0.00362
F25 -0.00284 0.01286 -0.04324
F26 0.00066 -0.00581 -0.03052
F27 -0.00171 -0.00340 0.00373
F28 -0.00189 -0.00643 0.01249
F29 0.00252 0.00499 -0.00861
F30 0.00371 -0.00798 0.00176
Si1 -0.00613 -0.03690 0.03540
Si2 0.01011 -0.00233 0.01473
Si3 0.00403 0.01700 -0.01548
Se1 -0.00526 -0.00059 -0.03091
Se2 0.00633 0.01247 -0.03226
Se3 -0.02286 -0.04460 -0.04734
Y1 0.02581 0.06239 0.23893
Y2 -0.01079 0.00677 0.03331

Y2 moved by 0.01500 0.00000 -0.00001
F1 0.01138 0.01537 -0.00586
F2 -0.00857 0.00172 0.00049
F3 -0.00333 0.00625 0.00690
F4 0.00910 -0.00163 0.01538
F5 0.00092 -0.00234 0.00521
F6 0.00972 0.01590 0.01717
F7 0.00738 -0.00147 -0.00251
F8 0.00313 -0.00182 -0.00286
F9 0.01524 -0.00320 0.00192
F10 -0.00071 0.00147 0.00007
F11 0.00094 -0.00374 -0.00452
F12 0.00289 0.00220 -0.00045
F13 -0.00132 0.00074 -0.00111
F14 0.00609 0.00087 -0.00098
F15 0.00182 0.00020 -0.00431
F16 -0.00058 0.00612 -0.00871
F17 -0.00081 0.00266 0.00422
F18 0.01573 -0.00539 0.00356
F19 -0.00252 -0.00531 0.01048
F20 -0.00158 -0.00401 -0.00607
F21 0.00999 -0.00031 0.00208
F22 -0.01449 -0.00490 0.00257
F23 -0.00886 0.00724 0.00329
F24 0.01339 0.00271 0.00641
F25 0.03279 -0.02474 -0.00928
F26 -0.00390 -0.00154 0.00167
F27 0.01001 0.00688 -0.00550
F28 -0.00234 0.00085 0.00030
F29 -0.00728 -0.00074 -0.00163
F30 0.00338 -0.00585 -0.00149
Si1 0.09581 -0.01321 -0.03014
Si2 -0.00193 0.02068 0.00255
Si3 -0.00737 0.00552 -0.00143
Se1 -0.01325 -0.00891 0.01087
Se2 0.04045 -0.01155 -0.03489
Se3 -0.01364 0.00238 0.00825
Y1 0.01591 -0.02478 0.01757
Y2 -0.21359 0.02570 0.00076

Y2 moved by -0.01500 0.00000 0.00001
F1 -0.01125 -0.01343 0.00477
F2 0.00730 -0.00135 0.00043
F3 0.00431 -0.00650 -0.00461
F4 -0.01264 0.00227 -0.01324
F5 -0.00064 -0.00207 0.00765
F6 -0.00590 -0.01533 -0.01522
F7 0.00675 -0.00421 -0.00026
F8 -0.00273 0.00076 0.00130
F9 0.01599 -0.00336 0.00238
F10 -0.00019 0.00158 0.00571
F11 -0.00146 0.00277 0.00391
F12 0.00071 0.00094 -0.00106
F13 0.00076 0.00222 0.00211
F14 -0.00555 0.00057 0.00022
F15 0.00065 0.00029 -0.00433
F16 -0.00016 0.00617 -0.00871
F17 0.00332 0.00038 -0.00143
F18 -0.01352 0.00528 -0.00780
F19 0.00035 -0.00121 -0.00276
F20 -0.00137 -0.00467 -0.00675
F21 -0.00928 0.00077 -0.00328
F22 0.01442 0.00325 -0.00220
F23 0.00888 -0.00749 -0.00159
F24 -0.01342 -0.00469 -0.00719
F25 -0.03045 0.01949 0.00796
F26 0.00144 0.00119 -0.00557
F27 -0.00907 -0.00623 0.00580
F28 -0.00103 -0.00393 0.00612
F29 0.00882 -0.00198 0.00225
F30 0.00235 -0.00564 -0.00091
Si1 -0.09943 0.01356 0.03001
Si2 0.00331 -0.01729 0.00462
Si3 -0.00079 0.00589 -0.00461
Se1 0.00364 0.01240 -0.01336
Se2 -0.04245 0.01509 0.02736
Se3 -0.01737 0.00229 0.00888
Y1 -0.01556 0.02409 -0.01403
Y2 0.21119 -0.02188 -0.00256

Y2 moved by 0.00250 0.01479 0.00002
F1 -0.00145 0.02734 -0.00100
F2 0.00202 -0.01616 -0.00002
F3 -0.00152 0.00240 0.00477
F4 -0.00136 0.01176 0.00315
F5 -0.00056 -0.00592 0.00676
F6 0.00880 0.02004 0.00958
F7 0.00728 -0.00308 -0.00075
F8 0.00161 0.01176 0.00415
F9 0.01652 -0.00276 0.00289
F10 0.00004 0.00217 0.00484
F11 -0.00231 -0.01609 0.00012
F12 0.00129 0.00027 -0.00136
F13 0.00195 0.00228 0.00590
F14 -0.00672 0.03199 0.00091
F15 0.00107 -0.00040 -0.00427
F16 -0.00016 0.00604 -0.00794
F17 0.00533 0.00629 0.00085
F18 0.00743 0.02511 -0.02469
F19 -0.00375 0.00112 0.00042
F20 -0.00146 -0.00328 -0.00535
F21 -0.00600 -0.01852 -0.00221
F22 0.00031 0.01443 0.00168
F23 -0.00065 -0.01085 -0.00046
F24 0.01196 0.01183 0.00988
F25 -0.01336 0.02809 -0.00142
F26 -0.00136 -0.01575 -0.00208
F27 0.00482 0.00933 0.00465
F28 -0.00169 -0.00346 0.00582
F29 -0.00032 0.00137 -0.00622
F30 0.00296 -0.00752 -0.00034
Si1 0.01428 -0.02125 0.01366
Si2 0.01515 0.12418 -0.00217
Si3 -0.00321 0.01257 -0.00294
Se1 -0.00594 0.00704 -0.01603
Se2 0.00486 -0.03123 0.00146
Se3 -0.01785 -0.00331 0.00427
Y1 -0.02508 0.04029 -0.01029
Y2 -0.01288 -0.23813 0.00378

Y2 moved by -0.00250 -0.01479 -0.00002
F1 0.00085 -0.02576 0.00072
F2 -0.00308 0.01642 0.00098
F3 0.00257 -0.00278 -0.00258
F4 0.00155 -0.01189 -0.00075
F5 0.00084 0.00154 0.00602
F6 -0.00620 -0.02042 -0.00855
F7 0.00684 -0.00256 -0.00201
F8 -0.00073 -0.01300 -0.00602
F9 0.01469 -0.00380 0.00141
F10 -0.00090 0.00092 0.00096
F11 0.00179 0.01516 -0.00039
F12 0.00233 0.00289 -0.00017
F13 -0.00255 0.00062 -0.00496
F14 0.00650 -0.02520 -0.00200
F15 0.00138 0.00090 -0.00439
F16 -0.00058 0.00624 -0.00947
F17 -0.00292 -0.00331 0.00188
F18 -0.00484 -0.02669 0.02252
F19 0.00157 -0.00761 0.00722
F20 -0.00149 -0.00542 -0.00747
F21 0.00645 0.01894 0.00095
F22 -0.00048 -0.01639 -0.00110
F23 0.00070 0.01103 0.00221
F24 -0.01357 -0.01615 -0.01151
F25 0.01438 -0.03177 0.00074
F26 -0.00091 0.01530 -0.00201
F27 -0.00360 -0.00854 -0.00419
F28 -0.00167 0.00043 0.00056
F29 0.00185 -0.00406 0.00697
F30 0.00278 -0.00398 -0.00209
Si1 -0.01753 0.02082 -0.01543
Si2 -0.01411 -0.12014 0.00902
Si3 -0.00495 -0.00123 -0.00294
Se1 -0.00380 -0.00396 0.01346
Se2 -0.00703 0.03514 -0.00832
Se3 -0.01312 0.00809 0.01281
Y1 0.02593 -0.04074 0.01399
Y2 0.01113 0.24093 -0.00610

Y2 moved by 0.00087 0.00359 0.01454
F1 -0.00379 -0.00788 0.01702
F2 -0.00344 -0.00524 0.00913
F3 0.00308 -0.00503 -0.00545
F4 -0.00080 0.00560 0.03079
F5 0.00090 -0.00328 0.00196
F6 0.01480 0.01627 0.02468
F7 0.00422 0.00216 -0.00417
F8 0.00578 0.00712 0.03756
F9 0.01189 -0.00191 -0.00120
F10 -0.00153 0.00007 -0.00585
F11 -0.00161 -0.00286 0.00861
F12 0.00089 -0.00063 -0.00535
F13 -0.00208 0.00023 -0.00418
F14 -0.00095 0.00656 0.01139
F15 -0.00028 -0.00009 -0.01033
F16 0.00150 0.01062 -0.01662
F17 0.00514 0.00028 -0.00060
F18 -0.00323 -0.00795 0.04166
F19 -0.00048 -0.00189 -0.00100
F20 -0.00127 -0.00830 -0.01404
F21 0.00620 -0.00382 0.00990
F22 0.00266 0.01094 0.00336
F23 0.00052 -0.01358 0.00474
F24 0.00935 0.00553 0.01953
F25 -0.01380 0.00560 0.03166
F26 -0.00463 -0.00233 0.01104
F27 0.00988 0.01563 0.00378
F28 -0.00247 0.00759 -0.01003
F29 0.00461 0.00023 -0.01273
F30 0.00301 -0.00602 -0.00536
Si1 -0.01587 0.00542 -0.01201
Si2 0.00418 0.04002 -0.03446
Si3 -0.00284 0.01020 0.01751
Se1 -0.00740 -0.03400 0.03917
Se2 -0.01644 0.01662 0.01220
Se3 -0.01292 -0.00188 0.03748
Y1 0.01313 -0.00874 -0.03194
Y2 -0.00589 -0.05129 -0.19788

Y2 moved by -0.00087 -0.00359 -0.01454
F1 0.00370 0.00979 -0.01778
F2 0.00224 0.00560 -0.00824
F3 -0.00206 0.00468 0.00763
F4 0.00111 -0.00575 -0.02825
F5 -0.00065 -0.00114 0.01094
F6 -0.01150 -0.01612 -0.02353
F7 0.00996 -0.00790 0.00140
F8 -0.00619 -0.00755 -0.03673
F9 0.01928 -0.00463 0.00550
F10 0.00062 0.00296 0.01162
F11 0.00109 0.00186 -0.00932
F12 0.00270 0.00374 0.00383
F13 0.00151 0.00275 0.00528
F14 0.00143 -0.00508 -0.01223
F15 0.00274 0.00057 0.00171
F16 -0.00225 0.00166 -0.00076
F17 -0.00284 0.00272 0.00334
F18 0.00561 0.00635 -0.04431
F19 -0.00171 -0.00458 0.00861
F20 -0.00169 -0.00037 0.00126
F21 -0.00554 0.00428 -0.01110
F22 -0.00275 -0.01265 -0.00267
F23 -0.00045 0.01345 -0.00286
F24 -0.00951 -0.00747 -0.02010
F25 0.01380 -0.00853 -0.03196
F26 0.00220 0.00194 -0.01492
F27 -0.00958 -0.01476 -0.00485
F28 -0.00088 -0.01070 0.01648
F29 -0.00303 -0.00294 0.01347
F30 0.00271 -0.00546 0.00297
Si1 0.01199 -0.00559 0.00994
Si2 -0.00287 -0.03657 0.04176
Si3 -0.00526 0.00125 -0.02358
Se1 -0.00218 0.03789 -0.04192
Se2 0.01445 -0.01290 -0.01895
Se3 -0.01801 0.00650 -0.02048
Y1 -0.01254 0.00833 0.03502
Y2 0.00443 0.05437 0.19380
```

### The stretched cell

Its vectors, as rows in Å, are:

```
 6.1495   0.0032  -0.0051
 1.2859   7.5239   0.0007
 0.6985   2.8492  11.7225
```

It returned this stress in GPa, positive in tension:

```
 0.2075  -0.0011   0.0002
-0.0011   0.2053  -0.0037
 0.0002  -0.0037   0.2093
```

So its pressure is -0.2080 GPa from the relaxed cell's 0.0006, at a volume +1.20% from it. The largest force left on an atom is 17.7 meV/Å. Its displaced cells returned these forces in eV/Å, with the shifts in Å:

```
at rest
F1 -0.00054 0.00074 0.00012
F2 -0.00072 0.00013 0.00041
F3 0.00046 -0.00011 0.00116
F4 0.00006 -0.00013 0.00111
F5 0.00043 -0.00230 0.00632
F6 0.00061 -0.00032 0.00013
F7 0.00701 -0.00278 -0.00109
F8 0.00066 -0.00059 -0.00092
F9 0.01538 -0.00310 0.00135
F10 -0.00047 0.00165 0.00285
F11 -0.00017 -0.00053 -0.00027
F12 0.00162 0.00173 -0.00078
F13 -0.00015 0.00156 0.00070
F14 0.00020 0.00073 -0.00035
F15 0.00113 0.00030 -0.00408
F16 -0.00100 0.00609 -0.00836
F17 0.00126 0.00135 0.00127
F18 0.00093 -0.00005 -0.00203
F19 -0.00123 -0.00305 0.00343
F20 -0.00163 -0.00431 -0.00643
F21 0.00040 0.00021 -0.00062
F22 -0.00008 -0.00087 0.00028
F23 0.00002 -0.00013 0.00089
F24 0.00020 -0.00051 -0.00027
F25 -0.00015 -0.00128 -0.00018
F26 -0.00094 -0.00019 -0.00194
F27 0.00056 0.00025 0.00042
F28 -0.00167 -0.00147 0.00317
F29 0.00076 -0.00125 0.00039
F30 0.00315 -0.00589 -0.00141
Si1 -0.00187 -0.00002 -0.00083
Si2 0.00073 0.00188 0.00354
Si3 -0.00427 0.00564 -0.00280
Se1 -0.00475 0.00150 -0.00174
Se2 -0.00104 0.00184 -0.00346
Se3 -0.01483 0.00211 0.00948
Y1 0.00024 -0.00029 0.00153
Y2 -0.00028 0.00145 -0.00099

F1 moved by 0.01500 0.00001 -0.00001
F1 -0.09091 0.02778 0.01655
F2 0.00095 -0.00170 0.00242
F3 0.01052 -0.02039 -0.02835
F4 0.00627 -0.00055 0.00623
F5 0.00059 -0.00221 0.00528
F6 -0.00359 -0.00053 -0.00160
F7 0.01315 -0.00544 -0.00020
F8 0.00462 -0.00206 -0.00335
F9 0.01473 -0.00315 0.00082
F10 0.00167 0.00482 0.00702
F11 0.00018 -0.00295 0.00093
F12 0.00162 0.00183 -0.00141
F13 -0.00064 0.00075 -0.00082
F14 0.00526 -0.00946 -0.00414
F15 0.00055 0.00057 -0.00501
F16 -0.00081 0.00627 -0.00917
F17 -0.01265 0.00812 0.00326
F18 -0.00224 0.00439 -0.00440
F19 0.00324 -0.00400 -0.00997
F20 -0.00169 -0.00588 -0.00854
F21 -0.00053 -0.00091 -0.00046
F22 -0.00006 -0.00024 0.00021
F23 0.00009 -0.00072 0.00085
F24 0.00334 0.00109 0.00226
F25 -0.01041 0.00018 0.00619
F26 -0.00039 -0.00131 -0.00206
F27 0.03177 0.00411 0.01117
F28 -0.00144 -0.00594 0.00897
F29 0.00114 -0.00094 -0.00155
F30 0.00314 -0.00576 -0.00176
Si1 -0.00182 -0.00065 -0.00132
Si2 -0.00149 0.01163 0.00012
Si3 -0.00379 0.00507 0.00006
Se1 -0.00838 0.00586 -0.01333
Se2 0.04117 -0.00906 0.01361
Se3 -0.01417 0.00397 0.01436
Y1 0.00177 -0.00024 0.00010
Y2 0.00927 -0.00236 -0.00294

F1 moved by -0.01500 -0.00001 0.00001
F1 0.09047 -0.02439 -0.01587
F2 -0.00241 0.00195 -0.00160
F3 -0.00942 0.01994 0.03031
F4 -0.00605 0.00028 -0.00387
F5 0.00028 -0.00238 0.00736
F6 0.00480 -0.00010 0.00176
F7 0.00083 -0.00009 -0.00197
F8 -0.00334 0.00091 0.00155
F9 0.01604 -0.00307 0.00188
F10 -0.00262 -0.00155 -0.00135
F11 -0.00050 0.00189 -0.00148
F12 0.00162 0.00163 -0.00016
F13 0.00034 0.00236 0.00222
F14 -0.00494 0.01111 0.00357
F15 0.00172 0.00003 -0.00314
F16 -0.00120 0.00591 -0.00756
F17 0.01489 -0.00513 -0.00069
F18 0.00416 -0.00456 0.00038
F19 -0.00574 -0.00215 0.01654
F20 -0.00156 -0.00274 -0.00432
F21 0.00135 0.00133 -0.00080
F22 -0.00011 -0.00150 0.00035
F23 -0.00006 0.00047 0.00093
F24 -0.00294 -0.00214 -0.00279
F25 0.01004 -0.00245 -0.00667
F26 -0.00149 0.00093 -0.00181
F27 -0.03182 -0.00373 -0.01070
F28 -0.00190 0.00305 -0.00269
F29 0.00037 -0.00156 0.00232
F30 0.00317 -0.00602 -0.00107
Si1 -0.00178 0.00058 -0.00030
Si2 0.00287 -0.00787 0.00698
Si3 -0.00475 0.00622 -0.00565
Se1 -0.00127 -0.00285 0.00976
Se2 -0.04130 0.01095 -0.02121
Se3 -0.01549 0.00026 0.00460
Y1 -0.00129 -0.00034 0.00302
Y2 -0.01093 0.00481 0.00214

F1 moved by 0.00253 0.01479 0.00000
F1 0.00944 -0.10226 0.00660
F2 -0.00206 0.00249 0.00024
F3 -0.00414 0.01090 0.01601
F4 0.00226 -0.00233 0.00201
F5 0.00043 -0.00218 0.00666
F6 0.00124 -0.00203 0.00298
F7 0.00305 -0.00192 -0.00149
F8 0.00188 -0.00152 -0.00155
F9 0.01559 -0.00302 0.00147
F10 -0.00263 -0.00175 -0.00096
F11 -0.00184 0.00270 0.00001
F12 0.00156 0.00159 -0.00063
F13 -0.00013 0.00171 0.00057
F14 -0.00505 0.00509 0.00392
F15 0.00135 0.00011 -0.00387
F16 -0.00096 0.00649 -0.00866
F17 -0.00333 0.01813 0.01287
F18 0.00121 0.00011 -0.00269
F19 0.00455 -0.01378 0.00210
F20 -0.00157 -0.00340 -0.00545
F21 0.00110 0.00278 0.00038
F22 -0.00023 -0.00200 0.00024
F23 0.00025 0.00050 0.00156
F24 -0.00021 0.00204 -0.00126
F25 -0.00380 0.02231 -0.01752
F26 -0.00157 0.00110 -0.00149
F27 0.00043 -0.00893 0.00357
F28 -0.00107 0.00132 -0.00050
F29 0.00107 -0.00155 0.00121
F30 0.00315 -0.00590 -0.00148
Si1 -0.00469 0.00232 -0.00440
Si2 0.00392 -0.00955 0.00192
Si3 -0.00444 0.00596 -0.00336
Se1 0.00249 0.00628 0.00438
Se2 -0.01733 0.04835 -0.01013
Se3 -0.01512 0.00060 0.00857
Y1 0.00047 -0.00532 0.00424
Y2 0.01475 0.02454 -0.01605

F1 moved by -0.00253 -0.01479 0.00000
F1 -0.01156 0.10634 -0.00634
F2 0.00062 -0.00223 0.00059
F3 0.00508 -0.01120 -0.01370
F4 -0.00216 0.00205 0.00018
F5 0.00043 -0.00241 0.00599
F6 -0.00005 0.00135 -0.00278
F7 0.01093 -0.00363 -0.00069
F8 -0.00055 0.00033 -0.00031
F9 0.01518 -0.00319 0.00123
F10 0.00166 0.00500 0.00660
F11 0.00143 -0.00370 -0.00055
F12 0.00167 0.00187 -0.00094
F13 -0.00017 0.00141 0.00084
F14 0.00536 -0.00364 -0.00453
F15 0.00092 0.00049 -0.00428
F16 -0.00104 0.00568 -0.00807
F17 0.00601 -0.01625 -0.01097
F18 0.00061 -0.00015 -0.00140
F19 -0.00723 0.00776 0.00486
F20 -0.00168 -0.00522 -0.00741
F21 -0.00032 -0.00233 -0.00161
F22 0.00008 0.00028 0.00032
F23 -0.00020 -0.00079 0.00022
F24 0.00061 -0.00299 0.00073
F25 0.00369 -0.02576 0.01782
F26 -0.00031 -0.00147 -0.00238
F27 0.00082 0.00943 -0.00265
F28 -0.00224 -0.00424 0.00683
F29 0.00045 -0.00095 -0.00044
F30 0.00316 -0.00588 -0.00135
Si1 0.00099 -0.00233 0.00279
Si2 -0.00242 0.01323 0.00509
Si3 -0.00409 0.00533 -0.00223
Se1 -0.01185 -0.00319 -0.00779
Se2 0.01659 -0.04575 0.00239
Se3 -0.01455 0.00361 0.01040
Y1 0.00000 0.00470 -0.00122
Y2 -0.01583 -0.02157 0.01475

F1 moved by 0.00087 0.00354 0.01455
F1 0.01577 -0.01930 -0.08097
F2 -0.00121 0.00137 -0.00231
F3 -0.00473 0.00897 0.01305
F4 0.00289 -0.00142 0.00159
F5 -0.00017 -0.00222 0.00879
F6 0.00608 -0.00025 0.01271
F7 0.01062 -0.00414 -0.00096
F8 -0.00166 0.00065 0.00250
F9 0.01612 -0.00320 0.00236
F10 -0.00138 0.00184 0.00271
F11 -0.00085 -0.00112 -0.00711
F12 0.00166 0.00187 0.00068
F13 0.00061 0.00310 0.00422
F14 -0.00593 0.01135 0.00146
F15 0.00183 0.00016 -0.00190
F16 -0.00153 0.00493 -0.00591
F17 -0.00035 0.02174 0.00866
F18 0.00329 -0.00410 0.00048
F19 -0.01975 0.00436 0.02110
F20 -0.00171 -0.00247 -0.00338
F21 -0.00012 0.00165 -0.00152
F22 0.00011 -0.00289 0.00174
F23 0.00049 0.00177 0.00189
F24 -0.00219 -0.00295 -0.00378
F25 0.00666 -0.01606 -0.00431
F26 -0.00135 0.00086 -0.00190
F27 0.00073 -0.00027 -0.00777
F28 -0.00224 -0.00278 0.00589
F29 0.00076 -0.00202 0.00507
F30 0.00311 -0.00576 -0.00006
Si1 -0.00703 0.00053 -0.01005
Si2 0.00272 -0.00736 0.01268
Si3 -0.00441 0.00534 -0.01037
Se1 -0.00010 0.00037 0.00759
Se2 0.00070 -0.00158 0.01589
Se3 -0.01545 0.00119 -0.00064
Y1 -0.00149 0.00048 -0.00022
Y2 -0.00049 0.00737 0.01209

F1 moved by -0.00087 -0.00354 -0.01455
F1 -0.01738 0.02228 0.08203
F2 -0.00025 -0.00109 0.00310
F3 0.00562 -0.00907 -0.01048
F4 -0.00270 0.00116 0.00063
F5 0.00102 -0.00237 0.00388
F6 -0.00473 -0.00039 -0.01199
F7 0.00335 -0.00141 -0.00123
F8 0.00297 -0.00182 -0.00432
F9 0.01465 -0.00301 0.00035
F10 0.00049 0.00146 0.00303
F11 0.00052 0.00006 0.00653
F12 0.00157 0.00160 -0.00223
F13 -0.00091 0.00002 -0.00280
F14 0.00617 -0.00970 -0.00211
F15 0.00044 0.00045 -0.00624
F16 -0.00049 0.00724 -0.01080
F17 0.00295 -0.01989 -0.00637
F18 -0.00140 0.00395 -0.00452
F19 0.01825 -0.01071 -0.01525
F20 -0.00154 -0.00614 -0.00945
F21 0.00092 -0.00120 0.00026
F22 -0.00026 0.00111 -0.00118
F23 -0.00043 -0.00199 -0.00010
F24 0.00255 0.00191 0.00319
F25 -0.00695 0.01354 0.00371
F26 -0.00053 -0.00123 -0.00199
F27 0.00049 0.00074 0.00867
F28 -0.00108 -0.00017 0.00045
F29 0.00077 -0.00049 -0.00424
F30 0.00320 -0.00601 -0.00276
Si1 0.00318 -0.00056 0.00834
Si2 -0.00125 0.01102 -0.00549
Si3 -0.00412 0.00594 0.00472
Se1 -0.00965 0.00286 -0.01125
Se2 -0.00237 0.00465 -0.02364
Se3 -0.01422 0.00304 0.01952
Y1 0.00195 -0.00107 0.00335
Y2 -0.00077 -0.00471 -0.01328

F2 moved by 0.01500 0.00001 -0.00001
F1 0.00115 -0.00091 -0.00008
F2 -0.31266 0.02645 -0.05776
F3 -0.00037 0.00019 0.00159
F4 -0.00134 0.00084 0.00194
F5 0.00181 -0.00211 0.00593
F6 0.00273 -0.00053 0.00092
F7 0.00452 -0.00214 -0.00102
F8 -0.00080 -0.00054 -0.00045
F9 0.01554 -0.00327 0.00116
F10 -0.00191 0.00073 0.00115
F11 0.04008 -0.01336 -0.02800
F12 0.00174 0.00166 -0.00077
F13 -0.00224 0.00025 -0.00458
F14 0.01793 -0.03062 0.01006
F15 0.00134 0.00028 -0.00424
F16 -0.00097 0.00624 -0.00906
F17 0.00104 0.00066 0.00168
F18 0.00636 -0.00375 -0.00047
F19 -0.00094 -0.00365 0.00445
F20 -0.00153 -0.00472 -0.00707
F21 0.01692 0.00059 0.00303
F22 -0.00158 -0.00250 -0.00004
F23 0.00013 0.00593 -0.00290
F24 0.03229 0.03217 0.00486
F25 0.01397 -0.02227 -0.00129
F26 0.00987 0.00365 0.03850
F27 -0.00061 -0.00003 0.00034
F28 -0.00213 -0.00139 0.00251
F29 0.00096 -0.00079 -0.00019
F30 0.00325 -0.00586 -0.00138
Si1 -0.00132 -0.00360 -0.00097
Si2 0.17724 -0.00901 0.03155
Si3 -0.00563 0.00595 -0.00293
Se1 0.00153 0.00689 0.00409
Se2 0.00179 0.00661 -0.00812
Se3 -0.01451 0.00374 0.01199
Y1 0.00466 0.00278 0.01001
Y2 -0.00828 0.00542 -0.00442

F2 moved by -0.01500 -0.00001 0.00001
F1 -0.00221 0.00238 0.00030
F2 0.28845 -0.02497 0.05282
F3 0.00130 -0.00045 0.00073
F4 0.00146 -0.00110 0.00028
F5 -0.00096 -0.00248 0.00671
F6 -0.00150 -0.00012 -0.00064
F7 0.00946 -0.00337 -0.00112
F8 0.00211 -0.00063 -0.00139
F9 0.01522 -0.00294 0.00155
F10 0.00096 0.00256 0.00453
F11 -0.03926 0.01194 0.02651
F12 0.00150 0.00180 -0.00080
F13 0.00197 0.00287 0.00606
F14 -0.01741 0.03159 -0.01056
F15 0.00093 0.00032 -0.00391
F16 -0.00104 0.00593 -0.00766
F17 0.00150 0.00204 0.00085
F18 -0.00452 0.00365 -0.00358
F19 -0.00152 -0.00245 0.00242
F20 -0.00172 -0.00389 -0.00577
F21 -0.01634 -0.00016 -0.00421
F22 0.00144 0.00076 0.00060
F23 -0.00005 -0.00620 0.00470
F24 -0.03124 -0.03229 -0.00529
F25 -0.01437 0.02015 0.00100
F26 -0.01198 -0.00400 -0.04202
F27 0.00172 0.00053 0.00049
F28 -0.00121 -0.00155 0.00382
F29 0.00057 -0.00171 0.00096
F30 0.00305 -0.00592 -0.00145
Si1 -0.00243 0.00355 -0.00068
Si2 -0.15397 0.01081 -0.01914
Si3 -0.00289 0.00534 -0.00266
Se1 -0.01090 -0.00388 -0.00756
Se2 -0.00398 -0.00285 0.00121
Se3 -0.01517 0.00046 0.00694
Y1 -0.00470 -0.00317 -0.00648
Y2 0.00775 -0.00257 0.00244

F2 moved by 0.00253 0.01479 0.00000
F1 -0.00207 0.00314 0.00080
F2 -0.02590 -0.08919 -0.01585
F3 0.00023 0.00062 0.00043
F4 -0.00017 0.00201 0.00126
F5 0.00059 -0.00267 0.00648
F6 0.00068 0.00109 0.00008
F7 0.00512 -0.00083 0.00141
F8 0.00051 0.00056 -0.00104
F9 0.01540 -0.00305 0.00140
F10 -0.00038 0.00227 0.00342
F11 -0.00415 -0.00813 0.00143
F12 0.00157 0.00163 -0.00078
F13 0.00009 0.00182 0.00154
F14 -0.02840 0.03054 -0.01188
F15 0.00110 0.00027 -0.00406
F16 -0.00099 0.00601 -0.00816
F17 0.00120 0.00151 0.00101
F18 0.00143 0.00032 -0.00120
F19 -0.00159 -0.00203 0.00216
F20 -0.00165 -0.00425 -0.00631
F21 0.00193 -0.00319 -0.00106
F22 0.00007 0.00082 0.00081
F23 0.00164 0.00292 -0.00376
F24 0.03859 0.02575 0.00392
F25 -0.01365 0.01221 0.00218
F26 0.00478 -0.01247 0.00990
F27 0.00092 0.00231 -0.00001
F28 -0.00194 -0.00164 0.00350
F29 0.00095 -0.00033 -0.00028
F30 0.00319 -0.00598 -0.00127
Si1 -0.00263 -0.00663 0.00044
Si2 0.02506 0.04505 0.00948
Si3 -0.00434 0.00612 -0.00313
Se1 -0.00197 -0.00143 -0.00405
Se2 0.00095 -0.00379 0.00009
Se3 -0.01492 0.00158 0.00875
Y1 -0.00102 0.01140 0.00537
Y2 -0.00023 -0.01435 -0.00301

F2 moved by -0.00253 -0.01479 0.00000
F1 0.00097 -0.00164 -0.00055
F2 0.02457 0.08952 0.01693
F3 0.00069 -0.00084 0.00186
F4 0.00029 -0.00227 0.00098
F5 0.00026 -0.00191 0.00616
F6 0.00055 -0.00174 0.00020
F7 0.00892 -0.00475 -0.00366
F8 0.00080 -0.00174 -0.00079
F9 0.01536 -0.00316 0.00130
F10 -0.00054 0.00103 0.00228
F11 0.00347 0.00719 -0.00176
F12 0.00167 0.00184 -0.00079
F13 -0.00040 0.00128 -0.00017
F14 0.02954 -0.02953 0.01147
F15 0.00116 0.00034 -0.00410
F16 -0.00102 0.00616 -0.00857
F17 0.00132 0.00118 0.00152
F18 0.00044 -0.00045 -0.00283
F19 -0.00087 -0.00406 0.00469
F20 -0.00160 -0.00437 -0.00655
F21 -0.00121 0.00362 -0.00019
F22 -0.00022 -0.00258 -0.00024
F23 -0.00162 -0.00322 0.00567
F24 -0.03702 -0.02612 -0.00436
F25 0.01292 -0.01444 -0.00244
F26 -0.00695 0.01188 -0.01422
F27 0.00022 -0.00180 0.00083
F28 -0.00139 -0.00129 0.00282
F29 0.00057 -0.00218 0.00108
F30 0.00312 -0.00580 -0.00156
Si1 -0.00110 0.00662 -0.00215
Si2 -0.02443 -0.04158 -0.00271
Si3 -0.00418 0.00515 -0.00244
Se1 -0.00760 0.00435 0.00057
Se2 -0.00303 0.00747 -0.00698
Se3 -0.01475 0.00267 0.01022
Y1 0.00143 -0.01206 -0.00252
Y2 -0.00032 0.01724 0.00099

F2 moved by 0.00087 0.00354 0.01455
F1 0.00106 0.00079 -0.00240
F2 -0.06627 -0.02790 -0.15225
F3 0.00115 -0.00342 0.00135
F4 0.00046 -0.00010 -0.00184
F5 0.00047 -0.00309 0.00876
F6 -0.00033 -0.00033 -0.00111
F7 0.00381 0.00127 0.00318
F8 0.00102 -0.00056 -0.00176
F9 0.01555 -0.00286 0.00210
F10 0.00035 0.00355 0.00541
F11 -0.03318 0.00602 0.01166
F12 0.00156 0.00139 0.00045
F13 0.00127 0.00418 0.00655
F14 0.00095 -0.00155 -0.00980
F15 0.00146 0.00014 -0.00241
F16 -0.00128 0.00532 -0.00626
F17 0.00125 0.00082 0.00059
F18 -0.00187 0.00503 -0.00447
F19 -0.00107 -0.00319 0.00324
F20 -0.00179 -0.00289 -0.00399
F21 -0.00012 -0.00157 -0.00635
F22 0.00033 0.00268 0.00032
F23 -0.00147 -0.00601 0.00244
F24 0.00842 0.00421 -0.00866
F25 -0.00370 0.00418 -0.00725
F26 0.04257 0.00215 0.05541
F27 0.00049 0.00201 -0.00212
F28 -0.00210 -0.00198 0.00484
F29 0.00045 -0.00162 0.00166
F30 0.00320 -0.00571 0.00014
Si1 -0.00163 0.00071 0.00229
Si2 0.05791 0.01043 0.07466
Si3 -0.00464 0.00660 -0.01017
Se1 -0.00209 -0.00694 -0.00798
Se2 -0.00455 0.00839 0.00125
Se3 -0.01522 -0.00107 0.00101
Y1 -0.00207 0.00376 0.03412
Y2 -0.00034 -0.00281 0.00741

F2 moved by -0.00087 -0.00354 -0.01455
F1 -0.00217 0.00072 0.00268
F2 0.06363 0.02785 0.14998
F3 -0.00023 0.00325 0.00095
F4 -0.00032 -0.00016 0.00404
F5 0.00039 -0.00152 0.00390
F6 0.00153 -0.00031 0.00135
F7 0.01027 -0.00698 -0.00555
F8 0.00031 -0.00061 -0.00011
F9 0.01521 -0.00334 0.00060
F10 -0.00127 -0.00026 0.00030
F11 0.03323 -0.00705 -0.01211
F12 0.00168 0.00207 -0.00201
F13 -0.00155 -0.00104 -0.00509
F14 -0.00087 0.00345 0.00893
F15 0.00081 0.00047 -0.00573
F16 -0.00072 0.00685 -0.01046
F17 0.00126 0.00188 0.00195
F18 0.00364 -0.00502 0.00035
F19 -0.00139 -0.00291 0.00364
F20 -0.00146 -0.00572 -0.00886
F21 0.00081 0.00198 0.00504
F22 -0.00047 -0.00437 0.00022
F23 0.00150 0.00567 -0.00064
F24 -0.00832 -0.00551 0.00797
F25 0.00342 -0.00677 0.00682
F26 -0.04269 -0.00250 -0.05715
F27 0.00065 -0.00154 0.00299
F28 -0.00122 -0.00096 0.00151
F29 0.00107 -0.00087 -0.00090
F30 0.00311 -0.00607 -0.00296
Si1 -0.00212 -0.00077 -0.00387
Si2 -0.05535 -0.00696 -0.06819
Si3 -0.00389 0.00471 0.00454
Se1 -0.00752 0.00996 0.00442
Se2 0.00248 -0.00480 -0.00824
Se3 -0.01445 0.00526 0.01793
Y1 0.00120 -0.00373 -0.02888
Y2 -0.00015 0.00566 -0.00932

F3 moved by 0.01500 0.00001 -0.00001
F1 0.00962 -0.00573 -0.00429
F2 -0.00157 0.00004 0.00119
F3 -0.12843 0.10475 0.08111
F4 -0.00038 -0.00057 -0.00071
F5 0.00066 -0.00226 0.00593
F6 0.00036 -0.00047 -0.00071
F7 0.00713 -0.00347 -0.00079
F8 0.00066 -0.00073 -0.00173
F9 0.01526 -0.00325 0.00111
F10 0.00005 0.00254 0.00374
F11 0.00109 -0.00319 0.00223
F12 0.00190 0.00194 -0.00112
F13 -0.00037 0.00110 -0.00012
F14 0.00047 -0.00080 -0.00002
F15 0.00136 0.00035 -0.00405
F16 -0.00107 0.00577 -0.00839
F17 0.03895 -0.01535 -0.01716
F18 0.00104 0.00041 -0.00268
F19 -0.00081 -0.01620 0.00767
F20 -0.00151 -0.00473 -0.00663
F21 0.00113 0.00010 -0.00018
F22 -0.00012 -0.00058 -0.00030
F23 -0.00001 -0.00052 0.00056
F24 0.00114 0.00030 0.00183
F25 0.00058 0.00075 -0.00310
F26 -0.00103 -0.00039 -0.00172
F27 -0.00013 0.00145 0.00376
F28 -0.00140 -0.00332 0.00476
F29 0.00083 -0.00118 -0.00050
F30 0.00328 -0.00594 -0.00162
Si1 -0.00183 0.00033 0.00226
Si2 0.00024 0.00438 -0.00089
Si3 -0.00516 0.00538 -0.00180
Se1 -0.00693 0.00590 -0.00655
Se2 0.08267 -0.06914 -0.06810
Se3 -0.01439 0.00390 0.01186
Y1 0.00080 -0.00153 0.00300
Y2 -0.00410 -0.00001 0.00217

F3 moved by -0.01500 -0.00001 0.00001
F1 -0.01035 0.00704 0.00447
F2 0.00010 0.00022 -0.00037
F3 0.13270 -0.10970 -0.08261
F4 0.00048 0.00031 0.00290
F5 0.00020 -0.00233 0.00671
F6 0.00086 -0.00018 0.00096
F7 0.00687 -0.00208 -0.00139
F8 0.00065 -0.00045 -0.00013
F9 0.01551 -0.00296 0.00159
F10 -0.00097 0.00080 0.00198
F11 -0.00143 0.00206 -0.00269
F12 0.00135 0.00153 -0.00045
F13 0.00007 0.00201 0.00150
F14 -0.00005 0.00222 -0.00067
F15 0.00091 0.00026 -0.00411
F16 -0.00093 0.00641 -0.00834
F17 -0.03869 0.01887 0.02051
F18 0.00082 -0.00050 -0.00140
F19 -0.00153 0.01022 -0.00073
F20 -0.00174 -0.00390 -0.00624
F21 -0.00031 0.00033 -0.00106
F22 -0.00004 -0.00115 0.00086
F23 0.00005 0.00026 0.00122
F24 -0.00074 -0.00131 -0.00231
F25 -0.00078 -0.00323 0.00262
F26 -0.00085 0.00000 -0.00215
F27 0.00130 -0.00084 -0.00285
F28 -0.00193 0.00035 0.00160
F29 0.00069 -0.00132 0.00126
F30 0.00303 -0.00584 -0.00122
Si1 -0.00190 -0.00036 -0.00386
Si2 0.00124 -0.00056 0.00787
Si3 -0.00339 0.00590 -0.00375
Se1 -0.00259 -0.00291 0.00296
Se2 -0.08640 0.07673 0.06422
Se3 -0.01528 0.00033 0.00712
Y1 -0.00032 0.00092 0.00011
Y2 0.00342 0.00287 -0.00411

F3 moved by 0.00253 0.01479 0.00000
F1 -0.01869 0.01412 0.00623
F2 -0.00055 0.00078 -0.00300
F3 0.08682 -0.16032 -0.09985
F4 0.00062 0.00052 0.00346
F5 0.00018 -0.00231 0.00696
F6 0.00122 0.00000 0.00154
F7 0.00507 0.00002 -0.00146
F8 0.00045 -0.00032 0.00033
F9 0.01605 -0.00278 0.00198
F10 -0.00013 0.00248 0.00236
F11 -0.00194 0.00266 -0.00332
F12 0.00141 0.00153 -0.00040
F13 0.00051 0.00296 0.00269
F14 -0.00040 0.00361 -0.00064
F15 0.00106 0.00017 -0.00399
F16 -0.00089 0.00686 -0.00832
F17 0.00182 -0.01320 -0.00805
F18 0.00069 -0.00086 -0.00031
F19 -0.01622 0.02459 0.00657
F20 -0.00088 -0.00133 -0.00209
F21 -0.00041 0.00012 -0.00128
F22 0.00003 -0.00123 0.00138
F23 0.00009 0.00043 0.00137
F24 -0.00079 -0.00248 -0.00161
F25 -0.00608 -0.00668 0.00936
F26 -0.00115 -0.00012 -0.00242
F27 0.00159 0.00340 -0.00079
F28 -0.00200 0.00180 0.00052
F29 0.00059 -0.00146 0.00208
F30 0.00297 -0.00567 -0.00116
Si1 -0.00205 -0.00078 -0.00568
Si2 0.00350 -0.00042 0.00990
Si3 -0.00367 0.00577 -0.00414
Se1 -0.00133 -0.00954 0.00495
Se2 -0.05516 0.13473 0.09015
Se3 -0.01606 -0.00276 0.00386
Y1 -0.00148 0.00294 -0.00120
Y2 0.00526 0.00274 -0.00596

F3 moved by -0.00253 -0.01479 0.00000
F1 0.01771 -0.01262 -0.00598
F2 -0.00089 -0.00054 0.00388
F3 -0.08063 0.15560 0.09753
F4 -0.00050 -0.00078 -0.00128
F5 0.00068 -0.00228 0.00568
F6 0.00000 -0.00065 -0.00129
F7 0.00899 -0.00567 -0.00071
F8 0.00087 -0.00086 -0.00219
F9 0.01471 -0.00343 0.00072
F10 -0.00081 0.00079 0.00331
F11 0.00165 -0.00378 0.00285
F12 0.00183 0.00193 -0.00116
F13 -0.00082 0.00014 -0.00130
F14 0.00082 -0.00220 -0.00005
F15 0.00121 0.00043 -0.00416
F16 -0.00112 0.00531 -0.00841
F17 0.00090 0.01577 0.01032
F18 0.00116 0.00078 -0.00376
F19 0.01294 -0.02942 0.00042
F20 -0.00238 -0.00731 -0.01082
F21 0.00121 0.00032 0.00004
F22 -0.00018 -0.00050 -0.00083
F23 -0.00004 -0.00070 0.00041
F24 0.00118 0.00151 0.00106
F25 0.00573 0.00415 -0.00968
F26 -0.00072 -0.00027 -0.00145
F27 -0.00047 -0.00291 0.00173
F28 -0.00132 -0.00481 0.00584
F29 0.00094 -0.00104 -0.00131
F30 0.00334 -0.00612 -0.00167
Si1 -0.00169 0.00074 0.00408
Si2 -0.00209 0.00417 -0.00290
Si3 -0.00486 0.00553 -0.00146
Se1 -0.00820 0.01278 -0.00850
Se2 0.04834 -0.12770 -0.09244
Se3 -0.01359 0.00701 0.01515
Y1 0.00196 -0.00352 0.00425
Y2 -0.00583 0.00013 0.00407

F3 moved by 0.00087 0.00354 0.01455
F1 -0.03348 0.02356 0.01037
F2 -0.00028 -0.00048 -0.00005
F3 0.10094 -0.15079 -0.15494
F4 0.00091 0.00083 0.00526
F5 -0.00009 -0.00244 0.00806
F6 0.00165 0.00003 0.00257
F7 0.00519 -0.00072 -0.00212
F8 0.00031 -0.00020 0.00140
F9 0.01655 -0.00266 0.00244
F10 -0.00159 0.00009 -0.00006
F11 -0.00043 0.00012 -0.00363
F12 0.00126 0.00134 0.00021
F13 0.00097 0.00390 0.00451
F14 -0.00058 0.00387 -0.00018
F15 0.00135 -0.00005 -0.00330
F16 -0.00098 0.00695 -0.00788
F17 -0.00215 -0.00747 -0.01318
F18 0.00104 -0.00120 0.00037
F19 0.00203 -0.00961 -0.01828
F20 -0.00031 0.00086 0.00066
F21 -0.00005 0.00022 -0.00083
F22 -0.00005 -0.00138 0.00226
F23 0.00000 0.00048 0.00212
F24 0.00014 -0.00251 -0.00018
F25 -0.00399 -0.00748 0.00751
F26 -0.00117 0.00001 -0.00119
F27 0.00282 0.00408 -0.00423
F28 -0.00206 0.00282 -0.00120
F29 0.00039 -0.00165 0.00367
F30 0.00295 -0.00579 -0.00076
Si1 -0.00183 -0.00079 -0.00992
Si2 0.00131 0.00037 0.00794
Si3 -0.00359 0.00647 -0.00698
Se1 -0.00009 -0.00839 0.01361
Se2 -0.07608 0.14582 0.16993
Se3 -0.01665 -0.00503 -0.00011
Y1 -0.00090 0.00235 -0.00447
Y2 0.00657 0.00448 -0.00941

F3 moved by -0.00087 -0.00354 -0.01455
F1 0.03179 -0.02158 -0.00986
F2 -0.00117 0.00075 0.00084
F3 -0.09332 0.14243 0.15261
F4 -0.00077 -0.00109 -0.00305
F5 0.00095 -0.00215 0.00458
F6 -0.00043 -0.00068 -0.00231
F7 0.00880 -0.00483 -0.00005
F8 0.00101 -0.00097 -0.00326
F9 0.01420 -0.00356 0.00025
F10 0.00065 0.00320 0.00577
F11 0.00006 -0.00111 0.00308
F12 0.00199 0.00213 -0.00178
F13 -0.00128 -0.00082 -0.00315
F14 0.00098 -0.00238 -0.00053
F15 0.00092 0.00065 -0.00485
F16 -0.00103 0.00521 -0.00884
F17 0.00491 0.00985 0.01541
F18 0.00081 0.00110 -0.00445
F19 -0.00428 0.00322 0.02479
F20 -0.00301 -0.00958 -0.01369
F21 0.00083 0.00022 -0.00044
F22 -0.00011 -0.00037 -0.00171
F23 0.00004 -0.00073 -0.00035
F24 0.00025 0.00150 -0.00036
F25 0.00373 0.00487 -0.00790
F26 -0.00071 -0.00038 -0.00272
F27 -0.00172 -0.00363 0.00507
F28 -0.00126 -0.00580 0.00756
F29 0.00114 -0.00085 -0.00291
F30 0.00336 -0.00599 -0.00208
Si1 -0.00191 0.00075 0.00831
Si2 0.00019 0.00328 -0.00072
Si3 -0.00495 0.00481 0.00141
Se1 -0.00934 0.01143 -0.01718
Se2 0.06741 -0.13382 -0.17169
Se3 -0.01299 0.00935 0.01914
Y1 0.00137 -0.00293 0.00764
Y2 -0.00706 -0.00147 0.00744

F4 moved by 0.01500 0.00001 -0.00001
F1 0.00559 0.00194 0.00225
F2 -0.00214 0.00013 0.00091
F3 0.00003 0.00053 0.00189
F4 -0.14340 0.00445 0.03290
F5 0.00087 -0.00269 0.00575
F6 0.05368 -0.00574 -0.02437
F7 0.00674 -0.00238 -0.00135
F8 0.01362 0.00211 0.04287
F9 0.01553 -0.00308 0.00114
F10 -0.00058 0.00158 0.00175
F11 0.00006 -0.00056 -0.00100
F12 0.00197 0.00200 -0.00087
F13 0.00016 0.00169 -0.00014
F14 0.00765 0.01145 -0.00090
F15 0.00129 0.00027 -0.00444
F16 -0.00077 0.00649 -0.00907
F17 0.00174 0.00165 0.00161
F18 0.00408 -0.00252 0.00035
F19 -0.00126 -0.00333 0.00384
F20 -0.00154 -0.00465 -0.00705
F21 0.00306 0.00007 0.00057
F22 -0.00169 0.01503 -0.01709
F23 -0.00585 -0.00978 -0.00585
F24 0.00024 -0.00773 -0.00105
F25 0.00742 -0.00357 -0.00004
F26 -0.00198 0.00033 -0.00021
F27 0.00539 0.00243 -0.01254
F28 -0.00179 -0.00059 0.00189
F29 -0.00138 -0.00111 -0.00253
F30 0.00322 -0.00594 -0.00167
Si1 0.04946 -0.00426 -0.01457
Si2 0.00061 0.00070 0.00146
Si3 -0.00539 0.00583 -0.00127
Se1 -0.00565 -0.00206 0.00246
Se2 0.00109 0.00084 -0.00520
Se3 -0.01507 0.00187 0.01256
Y1 -0.00264 0.00001 -0.00125
Y2 0.00760 -0.00143 -0.00175

F4 moved by -0.01500 -0.00001 0.00001
F1 -0.00673 -0.00044 -0.00220
F2 0.00067 0.00011 -0.00007
F3 0.00089 -0.00076 0.00043
F4 0.14131 -0.00443 -0.03255
F5 0.00000 -0.00191 0.00690
F6 -0.05387 0.00548 0.02580
F7 0.00726 -0.00317 -0.00084
F8 -0.01254 -0.00324 -0.04408
F9 0.01524 -0.00313 0.00156
F10 -0.00036 0.00171 0.00392
F11 -0.00041 -0.00050 0.00045
F12 0.00127 0.00146 -0.00070
F13 -0.00045 0.00143 0.00152
F14 -0.00705 -0.00962 0.00017
F15 0.00098 0.00033 -0.00373
F16 -0.00123 0.00570 -0.00768
F17 0.00079 0.00104 0.00092
F18 -0.00219 0.00233 -0.00432
F19 -0.00120 -0.00277 0.00302
F20 -0.00171 -0.00399 -0.00582
F21 -0.00222 0.00036 -0.00179
F22 0.00187 -0.01654 0.01744
F23 0.00605 0.00905 0.00734
F24 0.00009 0.00660 0.00051
F25 -0.00761 0.00074 -0.00034
F26 0.00008 -0.00070 -0.00362
F27 -0.00421 -0.00187 0.01307
F28 -0.00155 -0.00233 0.00440
F29 0.00294 -0.00139 0.00325
F30 0.00308 -0.00584 -0.00117
Si1 -0.05314 0.00439 0.01414
Si2 0.00089 0.00301 0.00555
Si3 -0.00314 0.00547 -0.00431
Se1 -0.00383 0.00497 -0.00584
Se2 -0.00323 0.00285 -0.00170
Se3 -0.01462 0.00235 0.00648
Y1 0.00298 -0.00048 0.00417
Y2 -0.00512 0.00372 -0.00028

F4 moved by 0.00253 0.01479 0.00000
F1 0.00008 -0.00117 -0.00025
F2 -0.00001 0.00211 -0.00001
F3 -0.00004 0.00071 0.00210
F4 -0.01934 -0.09237 -0.01801
F5 -0.00032 -0.00187 0.00729
F6 -0.00266 -0.00841 0.00004
F7 0.00734 -0.00300 -0.00117
F8 0.00583 -0.01316 0.00993
F9 0.01547 -0.00318 0.00137
F10 -0.00051 0.00159 0.00283
F11 0.00004 0.00088 -0.00083
F12 0.00171 0.00186 -0.00039
F13 0.00042 0.00336 0.00035
F14 0.00841 0.00812 -0.00176
F15 0.00126 0.00040 -0.00365
F16 -0.00090 0.00620 -0.00848
F17 0.00216 0.00153 0.00201
F18 0.00072 0.00039 -0.00251
F19 -0.00095 -0.00397 0.00479
F20 -0.00155 -0.00453 -0.00651
F21 0.00000 0.00244 -0.00118
F22 0.01352 0.02154 -0.03608
F23 -0.00685 0.03628 0.03065
F24 -0.00319 0.00977 0.00147
F25 0.00321 0.00097 -0.00027
F26 -0.00069 0.00204 -0.00214
F27 0.00081 -0.00242 -0.00030
F28 -0.00161 -0.00152 0.00327
F29 -0.00004 -0.00440 0.00162
F30 0.00296 -0.00539 -0.00117
Si1 0.00327 0.04437 0.00707
Si2 -0.00067 -0.01019 0.00606
Si3 -0.00413 0.00459 -0.00467
Se1 -0.00536 0.00228 -0.00121
Se2 -0.00132 0.00430 -0.00495
Se3 -0.01522 0.00268 0.01094
Y1 -0.00139 -0.01585 0.00223
Y2 -0.00042 0.01300 0.00152

F4 moved by -0.00253 -0.01479 0.00000
F1 -0.00118 0.00267 0.00054
F2 -0.00144 -0.00185 0.00084
F3 0.00097 -0.00095 0.00020
F4 0.01981 0.09217 0.02010
F5 0.00117 -0.00273 0.00537
F6 0.00423 0.00770 0.00006
F7 0.00668 -0.00256 -0.00101
F8 -0.00481 0.01182 -0.01223
F9 0.01529 -0.00303 0.00133
F10 -0.00043 0.00171 0.00286
F11 -0.00039 -0.00196 0.00028
F12 0.00152 0.00158 -0.00119
F13 -0.00072 -0.00023 0.00107
F14 -0.00771 -0.00650 0.00106
F15 0.00100 0.00020 -0.00451
F16 -0.00110 0.00598 -0.00825
F17 0.00034 0.00115 0.00051
F18 0.00111 -0.00044 -0.00154
F19 -0.00151 -0.00211 0.00206
F20 -0.00170 -0.00409 -0.00635
F21 0.00082 -0.00201 -0.00005
F22 -0.01394 -0.02360 0.03761
F23 0.00665 -0.03561 -0.02787
F24 0.00374 -0.01105 -0.00208
F25 -0.00366 -0.00356 -0.00008
F26 -0.00120 -0.00242 -0.00172
F27 0.00030 0.00293 0.00118
F28 -0.00173 -0.00141 0.00304
F29 0.00158 0.00190 -0.00089
F30 0.00335 -0.00639 -0.00166
Si1 -0.00693 -0.04469 -0.00961
Si2 0.00213 0.01399 0.00098
Si3 -0.00439 0.00672 -0.00092
Se1 -0.00413 0.00071 -0.00223
Se2 -0.00074 -0.00062 -0.00196
Se3 -0.01445 0.00151 0.00804
Y1 0.00188 0.01521 0.00078
Y2 -0.00041 -0.01014 -0.00372

F4 moved by 0.00087 0.00354 0.01455
F1 0.00453 0.00039 0.00027
F2 0.00023 0.00059 -0.00266
F3 -0.00139 0.00270 0.00498
F4 0.02693 -0.04770 -0.32749
F5 -0.00030 -0.00155 0.00747
F6 -0.02527 -0.00049 0.00206
F7 0.00710 -0.00348 -0.00029
F8 0.04291 -0.00088 0.05520
F9 0.01581 -0.00342 0.00227
F10 -0.00018 0.00214 0.00582
F11 -0.00009 -0.00050 -0.00230
F12 0.00222 0.00266 0.00068
F13 -0.00041 0.00187 0.00256
F14 -0.00031 -0.00049 -0.00435
F15 0.00157 0.00053 -0.00221
F16 -0.00174 0.00444 -0.00548
F17 0.00427 0.00273 0.00351
F18 0.00038 -0.00008 -0.00625
F19 -0.00088 -0.00467 0.00619
F20 -0.00178 -0.00298 -0.00371
F21 -0.00239 0.00093 -0.00388
F22 -0.01331 -0.02836 0.01956
F23 -0.00642 0.03783 0.02001
F24 -0.00223 0.00840 -0.00210
F25 0.00173 0.00286 -0.00585
F26 0.00086 -0.00013 -0.00637
F27 -0.01247 -0.00434 0.02088
F28 -0.00165 -0.00421 0.00747
F29 -0.00213 -0.00220 0.00654
F30 0.00325 -0.00557 -0.00028
Si1 -0.03049 0.03045 0.18409
Si2 0.00040 -0.00261 0.01446
Si3 -0.00489 0.00340 -0.00849
Se1 -0.00292 0.01068 -0.01317
Se2 -0.00430 -0.00131 -0.01061
Se3 -0.01432 0.00393 -0.00123
Y1 0.00404 -0.00510 0.01416
Y2 0.01366 0.00355 0.02854

F4 moved by -0.00087 -0.00354 -0.01455
F1 -0.00578 0.00114 0.00004
F2 -0.00167 -0.00035 0.00350
F3 0.00237 -0.00299 -0.00274
F4 -0.02192 0.04458 0.30875
F5 0.00116 -0.00305 0.00515
F6 0.02638 -0.00019 -0.00193
F7 0.00691 -0.00207 -0.00189
F8 -0.03995 -0.00037 -0.05509
F9 0.01495 -0.00279 0.00042
F10 -0.00075 0.00117 -0.00014
F11 -0.00027 -0.00055 0.00184
F12 0.00102 0.00080 -0.00226
F13 0.00011 0.00124 -0.00118
F14 0.00062 0.00178 0.00369
F15 0.00069 0.00008 -0.00595
F16 -0.00027 0.00774 -0.01126
F17 -0.00186 -0.00008 -0.00104
F18 0.00145 0.00003 0.00216
F19 -0.00158 -0.00137 0.00064
F20 -0.00148 -0.00566 -0.00916
F21 0.00318 -0.00052 0.00263
F22 0.01299 0.02620 -0.01890
F23 0.00628 -0.03711 -0.01777
F24 0.00266 -0.00942 0.00162
F25 -0.00212 -0.00536 0.00558
F26 -0.00273 -0.00026 0.00249
F27 0.01412 0.00493 -0.02070
F28 -0.00169 0.00130 -0.00118
F29 0.00364 -0.00031 -0.00577
F30 0.00306 -0.00620 -0.00256
Si1 0.02047 -0.02774 -0.16619
Si2 0.00107 0.00646 -0.00747
Si3 -0.00365 0.00788 0.00295
Se1 -0.00657 -0.00782 0.00973
Se2 0.00222 0.00490 0.00360
Se3 -0.01534 0.00032 0.02025
Y1 -0.00358 0.00446 -0.01106
Y2 -0.01411 -0.00079 -0.03080

F5 moved by 0.01500 0.00001 -0.00001
F1 -0.00039 0.00072 -0.00050
F2 0.00067 0.00006 0.00038
F3 0.00069 -0.00041 0.00067
F4 0.00050 -0.00097 0.00053
F5 -0.15017 0.00035 0.18905
F6 -0.00045 -0.00096 -0.00012
F7 0.00736 -0.00294 -0.00140
F8 0.00214 -0.00084 0.00006
F9 0.01467 -0.00265 0.00165
F10 -0.00094 0.00102 0.00152
F11 -0.00033 -0.00099 -0.00141
F12 0.01524 0.01249 -0.02578
F13 0.01311 0.01420 0.00920
F14 0.00011 0.00087 -0.00036
F15 -0.00650 -0.00146 0.00793
F16 -0.00098 0.00554 -0.00726
F17 0.00125 0.00134 0.00100
F18 -0.00072 0.00234 -0.00255
F19 -0.00123 -0.00278 0.00286
F20 -0.00206 -0.00297 -0.00467
F21 -0.00216 0.00041 -0.00281
F22 0.00067 -0.00023 0.00042
F23 0.01199 -0.00947 -0.00765
F24 -0.00022 -0.00069 -0.00022
F25 -0.00045 -0.00013 -0.00179
F26 0.00514 -0.00314 0.00551
F27 0.00080 0.00084 -0.00057
F28 -0.00172 -0.00107 0.00193
F29 0.00205 -0.00477 0.00173
F30 0.00689 -0.01863 -0.02019
Si1 -0.00342 0.00588 -0.00147
Si2 0.00328 0.00124 0.00236
Si3 0.11095 0.00991 -0.15853
Se1 -0.00473 0.00162 0.00183
Se2 -0.00178 0.00189 -0.00125
Se3 -0.01581 -0.00120 0.00279
Y1 -0.00387 -0.00505 0.00720
Y2 0.00045 0.00061 -0.00006

F5 moved by -0.01500 -0.00001 0.00001
F1 -0.00070 0.00077 0.00074
F2 -0.00210 0.00019 0.00042
F3 0.00023 0.00018 0.00164
F4 -0.00037 0.00070 0.00168
F5 0.14974 -0.00500 -0.18156
F6 0.00165 0.00032 0.00040
F7 0.00666 -0.00262 -0.00079
F8 -0.00081 -0.00034 -0.00189
F9 0.01609 -0.00356 0.00106
F10 0.00000 0.00226 0.00416
F11 -0.00002 -0.00008 0.00085
F12 -0.01225 -0.00942 0.02483
F13 -0.01307 -0.01070 -0.00753
F14 0.00031 0.00058 -0.00034
F15 0.00877 0.00205 -0.01633
F16 -0.00104 0.00662 -0.00944
F17 0.00127 0.00135 0.00153
F18 0.00254 -0.00244 -0.00148
F19 -0.00123 -0.00331 0.00398
F20 -0.00121 -0.00562 -0.00815
F21 0.00292 0.00002 0.00157
F22 -0.00082 -0.00149 0.00016
F23 -0.01153 0.00888 0.00907
F24 0.00062 -0.00031 -0.00032
F25 0.00014 -0.00240 0.00140
F26 -0.00716 0.00285 -0.00957
F27 0.00033 -0.00033 0.00139
F28 -0.00162 -0.00186 0.00438
F29 -0.00054 0.00222 -0.00091
F30 -0.00042 0.00702 0.01759
Si1 -0.00028 -0.00584 -0.00024
Si2 -0.00184 0.00253 0.00474
Si3 -0.11883 0.00143 0.15798
Se1 -0.00477 0.00138 -0.00525
Se2 -0.00031 0.00177 -0.00561
Se3 -0.01383 0.00536 0.01605
Y1 0.00450 0.00454 -0.00428
Y2 -0.00102 0.00229 -0.00190

F5 moved by 0.00253 0.01479 0.00000
F1 -0.00043 0.00084 0.00006
F2 -0.00030 -0.00030 -0.00031
F3 0.00053 -0.00019 0.00093
F4 -0.00025 0.00023 0.00168
F5 -0.02296 -0.06279 0.03477
F6 -0.00005 0.00300 0.00282
F7 0.00710 -0.00293 -0.00113
F8 0.00057 0.00039 0.00031
F9 0.01481 -0.00227 0.00159
F10 -0.00063 0.00101 0.00232
F11 -0.00025 -0.00087 -0.00077
F12 0.01975 0.00190 -0.02168
F13 0.01168 0.00967 0.00653
F14 0.00015 0.00001 -0.00003
F15 -0.00087 -0.00889 -0.00992
F16 -0.00102 0.00648 -0.00810
F17 0.00126 0.00139 0.00108
F18 0.00101 0.00776 -0.00680
F19 -0.00131 -0.00283 0.00295
F20 -0.00186 -0.00248 -0.00452
F21 -0.00062 -0.00064 -0.00290
F22 0.00042 0.00196 0.00064
F23 -0.00281 -0.00207 0.00331
F24 0.00007 -0.00024 -0.00060
F25 -0.00014 -0.00020 -0.00152
F26 -0.00211 -0.00123 -0.00343
F27 0.00048 0.00029 0.00022
F28 -0.00165 -0.00170 0.00364
F29 -0.00262 0.00438 0.00093
F30 -0.01255 -0.00265 0.01851
Si1 0.00014 -0.00288 -0.00519
Si2 0.00129 0.00354 0.00469
Si3 0.01604 0.05442 -0.02681
Se1 -0.00456 0.00276 -0.00135
Se2 -0.00128 0.00144 -0.00212
Se3 -0.01416 -0.00657 0.00529
Y1 -0.00263 0.00253 0.00577
Y2 -0.00020 -0.00226 -0.00084

F5 moved by -0.00253 -0.01479 0.00000
F1 -0.00065 0.00065 0.00017
F2 -0.00113 0.00055 0.00112
F3 0.00039 -0.00004 0.00138
F4 0.00037 -0.00048 0.00054
F5 0.02215 0.05757 -0.01864
F6 0.00131 -0.00375 -0.00263
F7 0.00692 -0.00263 -0.00106
F8 0.00075 -0.00156 -0.00214
F9 0.01596 -0.00394 0.00112
F10 -0.00031 0.00227 0.00335
F11 -0.00010 -0.00020 0.00021
F12 -0.01688 0.00161 0.02041
F13 -0.01167 -0.00642 -0.00497
F14 0.00025 0.00145 -0.00067
F15 0.00319 0.00957 0.00156
F16 -0.00099 0.00568 -0.00861
F17 0.00126 0.00130 0.00145
F18 0.00085 -0.00761 0.00261
F19 -0.00116 -0.00326 0.00390
F20 -0.00140 -0.00613 -0.00832
F21 0.00140 0.00106 0.00165
F22 -0.00057 -0.00369 -0.00006
F23 0.00285 0.00184 -0.00151
F24 0.00032 -0.00078 0.00006
F25 -0.00016 -0.00235 0.00113
F26 0.00026 0.00082 -0.00041
F27 0.00065 0.00022 0.00059
F28 -0.00168 -0.00123 0.00268
F29 0.00424 -0.00699 -0.00011
F30 0.01864 -0.00914 -0.02115
Si1 -0.00389 0.00283 0.00352
Si2 0.00018 0.00022 0.00241
Si3 -0.02293 -0.04281 0.01760
Se1 -0.00494 0.00023 -0.00206
Se2 -0.00082 0.00223 -0.00474
Se3 -0.01551 0.01078 0.01358
Y1 0.00321 -0.00303 -0.00285
Y2 -0.00034 0.00515 -0.00107

F5 moved by 0.00087 0.00354 0.01455
F1 -0.00152 0.00127 0.00249
F2 -0.00097 0.00024 0.00264
F3 0.00010 0.00056 0.00269
F4 -0.00056 0.00098 0.00218
F5 0.18052 -0.02008 -0.46861
F6 -0.00066 0.00379 0.00153
F7 0.00626 -0.00235 -0.00010
F8 0.00062 0.00016 -0.00247
F9 0.01523 -0.00299 0.00085
F10 0.00023 0.00355 0.00667
F11 0.00026 0.00097 0.00416
F12 -0.00761 -0.00348 0.00111
F13 0.00346 0.00274 -0.00628
F14 0.00066 0.00196 0.00121
F15 -0.00014 -0.00467 0.02686
F16 -0.00066 0.00740 -0.00993
F17 0.00144 0.00139 0.00235
F18 0.00155 -0.00459 -0.00195
F19 -0.00094 -0.00435 0.00618
F20 -0.00131 -0.00484 -0.00701
F21 0.00288 -0.00230 0.01179
F22 -0.00072 -0.00158 -0.00177
F23 -0.01024 0.00803 0.00493
F24 0.00051 -0.00194 0.00122
F25 -0.00056 -0.00298 0.00284
F26 0.00519 -0.00331 0.00228
F27 0.00010 -0.00144 0.00354
F28 -0.00175 -0.00257 0.00619
F29 0.00094 0.00065 -0.00549
F30 -0.01561 0.00776 0.01529
Si1 0.00122 -0.00818 0.00530
Si2 -0.00385 0.00296 -0.00691
Si3 -0.16477 0.01306 0.40987
Se1 -0.00464 0.00046 -0.01301
Se2 0.00036 0.00221 -0.01168
Se3 -0.01343 -0.00059 0.01553
Y1 0.00984 0.01085 0.00098
Y2 -0.00141 0.00122 -0.00546

F5 moved by -0.00087 -0.00354 -0.01455
F1 0.00043 0.00021 -0.00225
F2 -0.00047 0.00001 -0.00182
F3 0.00082 -0.00079 -0.00038
F4 0.00069 -0.00124 0.00005
F5 -0.16268 0.01715 0.45041
F6 0.00191 -0.00456 -0.00130
F7 0.00776 -0.00321 -0.00209
F8 0.00070 -0.00134 0.00065
F9 0.01553 -0.00322 0.00185
F10 -0.00117 -0.00025 -0.00098
F11 -0.00062 -0.00205 -0.00472
F12 0.01089 0.00694 -0.00294
F13 -0.00382 0.00028 0.00761
F14 -0.00026 -0.00052 -0.00191
F15 0.00243 0.00501 -0.03394
F16 -0.00135 0.00478 -0.00681
F17 0.00108 0.00131 0.00018
F18 0.00028 0.00448 -0.00204
F19 -0.00152 -0.00174 0.00068
F20 -0.00193 -0.00380 -0.00588
F21 -0.00213 0.00284 -0.01355
F22 0.00057 -0.00014 0.00237
F23 0.01056 -0.00843 -0.00319
F24 -0.00013 0.00095 -0.00176
F25 0.00025 0.00043 -0.00320
F26 -0.00719 0.00299 -0.00616
F27 0.00103 0.00194 -0.00271
F28 -0.00158 -0.00036 0.00013
F29 0.00054 -0.00310 0.00632
F30 0.02141 -0.01922 -0.01783
Si1 -0.00497 0.00818 -0.00709
Si2 0.00540 0.00078 0.01400
Si3 0.13959 -0.00338 -0.38488
Se1 -0.00484 0.00253 0.00956
Se2 -0.00246 0.00147 0.00478
Se3 -0.01622 0.00486 0.00352
Y1 -0.00938 -0.01150 0.00187
Y2 0.00086 0.00171 0.00345

F6 moved by 0.01500 0.00001 -0.00001
F1 -0.00470 0.00213 0.00564
F2 0.00137 -0.00016 -0.00060
F3 0.00021 0.00055 0.00209
F4 0.05447 -0.01299 -0.02609
F5 -0.00062 -0.00283 0.00517
F6 -0.31081 0.00495 -0.07620
F7 0.00734 -0.00310 -0.00073
F8 0.01812 -0.00195 -0.00246
F9 0.01421 -0.00327 0.00168
F10 -0.00019 0.00201 0.00391
F11 -0.00028 -0.00069 0.00104
F12 0.00189 0.00162 -0.00101
F13 -0.00139 0.00109 0.00071
F14 0.00862 -0.01002 0.00544
F15 0.00074 0.00058 -0.00388
F16 -0.00187 0.00487 -0.00651
F17 0.00100 0.00162 0.00160
F18 0.00035 0.01313 -0.00587
F19 -0.00147 -0.00323 0.00445
F20 -0.00192 -0.00418 -0.00509
F21 -0.00187 -0.00038 -0.00167
F22 0.01597 -0.03286 0.00902
F23 0.03314 0.03784 0.00682
F24 0.00344 0.00531 -0.00035
F25 -0.00499 0.00282 -0.00039
F26 0.00178 -0.00118 -0.00502
F27 0.00226 -0.00172 0.00326
F28 -0.00165 -0.00229 0.00450
F29 0.01379 -0.00454 0.03037
F30 0.00350 -0.00616 -0.00147
Si1 0.15241 -0.00811 0.03890
Si2 -0.00153 0.00743 0.00575
Si3 -0.00347 0.00574 -0.00138
Se1 -0.00528 0.00303 -0.00632
Se2 0.00247 -0.00011 -0.00596
Se3 -0.01171 0.00691 0.00333
Y1 0.01117 -0.00846 0.00856
Y2 0.00551 0.00660 0.00876

F6 moved by -0.01500 -0.00001 0.00001
F1 0.00368 -0.00060 -0.00531
F2 -0.00286 0.00043 0.00143
F3 0.00070 -0.00077 0.00023
F4 -0.05308 0.01240 0.02742
F5 0.00149 -0.00181 0.00744
F6 0.29177 -0.00289 0.07169
F7 0.00668 -0.00245 -0.00147
F8 -0.01706 0.00076 0.00071
F9 0.01654 -0.00294 0.00102
F10 -0.00075 0.00129 0.00176
F11 -0.00006 -0.00038 -0.00160
F12 0.00136 0.00184 -0.00056
F13 0.00109 0.00203 0.00071
F14 -0.00838 0.01178 -0.00633
F15 0.00153 0.00002 -0.00429
F16 -0.00014 0.00731 -0.01023
F17 0.00152 0.00107 0.00093
F18 0.00160 -0.01339 0.00191
F19 -0.00100 -0.00286 0.00241
F20 -0.00134 -0.00444 -0.00777
F21 0.00273 0.00076 0.00045
F22 -0.01612 0.03069 -0.00828
F23 -0.03241 -0.03710 -0.00483
F24 -0.00311 -0.00652 -0.00019
F25 0.00479 -0.00533 0.00011
F26 -0.00365 0.00081 0.00118
F27 -0.00113 0.00229 -0.00257
F28 -0.00169 -0.00063 0.00180
F29 -0.01245 0.00204 -0.02936
F30 0.00282 -0.00562 -0.00137
Si1 -0.13522 0.00623 -0.03402
Si2 0.00289 -0.00368 0.00128
Si3 -0.00511 0.00557 -0.00415
Se1 -0.00424 -0.00010 0.00294
Se2 -0.00450 0.00375 -0.00098
Se3 -0.01794 -0.00273 0.01568
Y1 -0.01067 0.00784 -0.00553
Y2 -0.00827 -0.00470 -0.01224

F6 moved by 0.00253 0.01479 0.00000
F1 -0.00145 -0.00067 0.00155
F2 -0.00056 0.00153 -0.00011
F3 0.00027 0.00035 0.00160
F4 0.00334 -0.00934 -0.00138
F5 -0.00038 0.00114 0.00962
F6 -0.04590 -0.10328 -0.01951
F7 0.00717 -0.00302 -0.00100
F8 0.00410 -0.00425 -0.00218
F9 0.01499 -0.00320 0.00134
F10 -0.00047 0.00173 0.00327
F11 -0.00029 -0.00016 -0.00087
F12 0.00141 0.00177 -0.00016
F13 -0.00005 0.00282 -0.00002
F14 -0.00260 0.00018 -0.00285
F15 0.00121 0.00048 -0.00322
F16 -0.00117 0.00592 -0.00809
F17 0.00123 0.00124 0.00168
F18 0.00474 0.01284 -0.00397
F19 -0.00112 -0.00345 0.00427
F20 -0.00165 -0.00464 -0.00636
F21 -0.00075 0.00387 -0.00177
F22 -0.02431 0.02257 -0.01010
F23 0.03956 0.03194 0.00746
F24 0.00111 0.00323 -0.00016
F25 -0.00127 0.00577 0.00420
F26 -0.00074 0.00202 -0.00238
F27 0.00079 -0.00124 0.00255
F28 -0.00165 -0.00180 0.00369
F29 0.00449 -0.01079 0.00928
F30 0.00268 -0.00492 -0.00091
Si1 -0.00078 0.04312 0.00100
Si2 0.00223 -0.00366 0.00622
Si3 -0.00276 0.00358 -0.00704
Se1 -0.00457 0.00307 -0.00316
Se2 0.00010 0.00223 -0.00657
Se3 -0.01396 0.00402 0.01014
Y1 0.00182 -0.02063 0.00305
Y2 0.01524 0.01967 0.01088

F6 moved by -0.00253 -0.01479 0.00000
F1 0.00038 0.00218 -0.00127
F2 -0.00088 -0.00128 0.00093
F3 0.00064 -0.00057 0.00072
F4 -0.00372 0.00916 0.00382
F5 0.00123 -0.00564 0.00313
F6 0.04776 0.10266 0.02021
F7 0.00685 -0.00253 -0.00118
F8 -0.00286 0.00308 0.00035
F9 0.01578 -0.00300 0.00135
F10 -0.00047 0.00157 0.00242
F11 -0.00007 -0.00091 0.00032
F12 0.00183 0.00168 -0.00140
F13 -0.00024 0.00033 0.00145
F14 0.00298 0.00127 0.00213
F15 0.00106 0.00012 -0.00492
F16 -0.00083 0.00627 -0.00865
F17 0.00130 0.00146 0.00085
F18 -0.00311 -0.01334 0.00000
F19 -0.00135 -0.00264 0.00259
F20 -0.00160 -0.00398 -0.00650
F21 0.00153 -0.00336 0.00048
F22 0.02480 -0.02465 0.01092
F23 -0.03825 -0.03145 -0.00545
F24 -0.00073 -0.00424 -0.00039
F25 0.00100 -0.00851 -0.00472
F26 -0.00114 -0.00239 -0.00149
F27 0.00033 0.00175 -0.00174
F28 -0.00169 -0.00113 0.00263
F29 -0.00322 0.00823 -0.00883
F30 0.00362 -0.00685 -0.00191
Si1 -0.00361 -0.04302 -0.00289
Si2 -0.00075 0.00743 0.00089
Si3 -0.00576 0.00774 0.00139
Se1 -0.00492 -0.00008 -0.00029
Se2 -0.00220 0.00141 -0.00032
Se3 -0.01572 0.00011 0.00884
Y1 -0.00143 0.02000 -0.00004
Y2 -0.01652 -0.01686 -0.01342

F6 moved by 0.00087 0.00354 0.01455
F1 -0.00245 0.00351 0.01202
F2 0.00010 0.00027 -0.00095
F3 -0.00040 0.00153 0.00339
F4 -0.02248 0.00163 0.00256
F5 -0.00004 0.00127 0.00787
F6 -0.08802 -0.03182 -0.11781
F7 0.00722 -0.00313 -0.00042
F8 0.00553 -0.00254 -0.00721
F9 0.01545 -0.00386 0.00199
F10 -0.00004 0.00233 0.00482
F11 -0.00019 -0.00034 0.00036
F12 0.00153 0.00231 -0.00016
F13 -0.00077 0.00085 -0.00126
F14 0.00393 -0.00590 0.00053
F15 0.00107 0.00085 -0.00277
F16 -0.00197 0.00425 -0.00578
F17 0.00158 0.00215 0.00236
F18 -0.00035 0.00344 -0.00755
F19 -0.00154 -0.00369 0.00562
F20 -0.00172 -0.00434 -0.00472
F21 -0.00100 0.00001 -0.00254
F22 0.00408 -0.01062 -0.00707
F23 0.01781 0.01632 -0.00507
F24 0.00180 0.00466 -0.00071
F25 -0.00208 0.00756 0.00111
F26 0.00040 -0.00039 -0.00520
F27 0.00042 -0.00207 0.00420
F28 -0.00172 -0.00304 0.00577
F29 0.03407 -0.00706 0.04522
F30 0.00302 -0.00540 -0.00083
Si1 0.02350 0.00972 0.05511
Si2 0.00012 0.00314 0.00830
Si3 -0.00256 0.00220 -0.00668
Se1 -0.00514 0.00467 -0.00964
Se2 0.00326 -0.00304 -0.01200
Se3 -0.01339 0.01065 0.00244
Y1 0.00360 -0.00721 0.01227
Y2 0.01741 0.01112 0.02243

F6 moved by -0.00087 -0.00354 -0.01455
F1 0.00138 -0.00208 -0.01222
F2 -0.00156 -0.00002 0.00180
F3 0.00132 -0.00177 -0.00109
F4 0.02260 -0.00180 -0.00014
F5 0.00090 -0.00578 0.00481
F6 0.08835 0.03185 0.11800
F7 0.00678 -0.00242 -0.00176
F8 -0.00427 0.00137 0.00536
F9 0.01531 -0.00235 0.00071
F10 -0.00089 0.00097 0.00087
F11 -0.00016 -0.00072 -0.00088
F12 0.00171 0.00115 -0.00141
F13 0.00047 0.00225 0.00261
F14 -0.00358 0.00746 -0.00123
F15 0.00119 -0.00025 -0.00539
F16 -0.00004 0.00791 -0.01094
F17 0.00094 0.00053 0.00017
F18 0.00226 -0.00350 0.00354
F19 -0.00091 -0.00241 0.00123
F20 -0.00153 -0.00430 -0.00815
F21 0.00183 0.00040 0.00133
F22 -0.00450 0.00925 0.00744
F23 -0.01783 -0.01670 0.00662
F24 -0.00144 -0.00576 0.00018
F25 0.00182 -0.01036 -0.00151
F26 -0.00230 0.00002 0.00136
F27 0.00070 0.00259 -0.00338
F28 -0.00161 0.00011 0.00054
F29 -0.03138 0.00440 -0.04293
F30 0.00329 -0.00638 -0.00201
Si1 -0.02569 -0.00998 -0.05686
Si2 0.00133 0.00063 -0.00131
Si3 -0.00596 0.00909 0.00112
Se1 -0.00434 -0.00171 0.00620
Se2 -0.00542 0.00678 0.00511
Se3 -0.01624 -0.00634 0.01657
Y1 -0.00320 0.00665 -0.00930
Y2 -0.01929 -0.00882 -0.02505

F7 moved by 0.01500 0.00001 -0.00001
F1 0.00562 -0.00431 0.00475
F2 -0.00318 -0.00140 -0.00244
F3 0.00060 -0.00214 -0.00023
F4 -0.00019 0.00025 0.00113
F5 0.00078 -0.00226 0.00552
F6 0.00094 -0.00022 0.00031
F7 -0.37407 0.14421 0.05176
F8 0.00040 -0.00051 -0.00105
F9 0.01669 -0.00343 0.00152
F10 -0.01404 -0.00534 -0.00731
F11 0.00300 0.00415 0.00808
F12 0.00159 0.00153 -0.00142
F13 0.00004 0.00194 0.00103
F14 -0.00073 0.00138 -0.00033
F15 0.00156 0.00006 -0.00502
F16 -0.00062 0.00486 -0.00455
F17 0.00224 0.00104 0.00089
F18 0.00124 -0.00042 -0.00204
F19 0.00358 0.00338 0.00307
F20 -0.00159 -0.00428 -0.00540
F21 0.00127 0.00008 0.00006
F22 -0.00008 -0.00102 0.00018
F23 0.00013 0.00020 0.00051
F24 -0.00060 -0.00098 0.00037
F25 0.00051 -0.00240 -0.00013
F26 -0.00148 -0.00032 -0.00288
F27 -0.00758 -0.00461 0.00746
F28 0.01461 0.00670 -0.01607
F29 0.00084 -0.00148 0.00037
F30 0.00297 -0.00597 -0.00241
Si1 -0.00210 -0.00039 -0.00005
Si2 0.00734 0.00268 0.00130
Si3 -0.00497 0.00633 0.00099
Se1 0.36701 -0.14685 -0.04613
Se2 -0.00530 0.00365 0.00277
Se3 -0.01553 0.00346 0.00577
Y1 -0.00102 0.00069 0.00370
Y2 0.00016 0.00173 -0.00406

F7 moved by -0.01500 -0.00001 0.00001
F1 -0.00671 0.00579 -0.00447
F2 0.00176 0.00162 0.00319
F3 0.00034 0.00187 0.00253
F4 0.00032 -0.00051 0.00109
F5 0.00008 -0.00233 0.00712
F6 0.00028 -0.00043 -0.00005
F7 0.36115 -0.13537 -0.04884
F8 0.00093 -0.00066 -0.00080
F9 0.01408 -0.00278 0.00117
F10 0.01271 0.00861 0.01287
F11 -0.00321 -0.00513 -0.00844
F12 0.00165 0.00192 -0.00015
F13 -0.00034 0.00117 0.00036
F14 0.00112 0.00008 -0.00040
F15 0.00070 0.00054 -0.00314
F16 -0.00137 0.00732 -0.01221
F17 0.00029 0.00164 0.00166
F18 0.00061 0.00033 -0.00202
F19 -0.00608 -0.00971 0.00382
F20 -0.00165 -0.00434 -0.00746
F21 -0.00049 0.00034 -0.00131
F22 -0.00007 -0.00072 0.00038
F23 -0.00008 -0.00046 0.00127
F24 0.00098 -0.00003 -0.00091
F25 -0.00081 -0.00016 -0.00022
F26 -0.00039 -0.00006 -0.00101
F27 0.00852 0.00523 -0.00664
F28 -0.01717 -0.00948 0.02164
F29 0.00068 -0.00102 0.00040
F30 0.00333 -0.00581 -0.00043
Si1 -0.00164 0.00035 -0.00158
Si2 -0.00578 0.00115 0.00585
Si3 -0.00355 0.00496 -0.00654
Se1 -0.34989 0.13529 0.03836
Se2 0.00312 0.00013 -0.00979
Se3 -0.01417 0.00076 0.01320
Y1 0.00147 -0.00125 -0.00061
Y2 -0.00070 0.00114 0.00213

F7 moved by 0.00253 0.01479 0.00000
F1 -0.00217 0.00124 -0.00068
F2 -0.00053 0.00175 0.00368
F3 -0.00021 0.00255 0.00235
F4 0.00040 -0.00035 0.00044
F5 0.00033 -0.00241 0.00667
F6 0.00035 -0.00050 -0.00014
F7 0.08215 -0.11419 -0.00510
F8 0.00084 -0.00069 -0.00117
F9 0.01527 -0.00309 0.00119
F10 -0.01768 0.01241 0.01150
F11 0.00714 0.00047 0.00523
F12 0.00161 0.00172 -0.00038
F13 -0.00025 0.00126 0.00048
F14 0.00018 -0.00109 0.00012
F15 0.00083 0.00018 -0.00339
F16 -0.00090 0.00595 -0.00869
F17 0.00143 0.00201 0.00137
F18 0.00069 0.00062 -0.00239
F19 0.00283 0.00281 0.00362
F20 -0.00171 -0.00439 -0.00706
F21 0.00087 0.00046 0.00045
F22 -0.00002 -0.00057 0.00013
F23 0.00000 -0.00056 0.00097
F24 0.00063 0.00177 -0.00031
F25 -0.00033 -0.00037 -0.00078
F26 -0.00074 -0.00008 -0.00139
F27 -0.01614 0.01908 -0.01220
F28 0.01806 -0.01120 -0.00337
F29 0.00079 -0.00112 0.00018
F30 0.00321 -0.00637 -0.00122
Si1 -0.00199 0.00031 -0.00006
Si2 0.00020 0.00048 -0.00201
Si3 -0.00397 0.00637 -0.00483
Se1 -0.07702 0.08652 0.00440
Se2 -0.00128 -0.00302 -0.00329
Se3 -0.01466 0.00237 0.01151
Y1 0.00076 -0.00129 0.00059
Y2 0.00106 0.00094 0.00358

F7 moved by -0.00253 -0.01479 0.00000
F1 0.00103 0.00033 0.00086
F2 -0.00091 -0.00146 -0.00278
F3 0.00111 -0.00269 0.00000
F4 -0.00028 0.00009 0.00178
F5 0.00052 -0.00218 0.00599
F6 0.00087 -0.00015 0.00040
F7 -0.06935 0.10874 0.00276
F8 0.00048 -0.00048 -0.00067
F9 0.01548 -0.00312 0.00151
F10 0.01731 -0.00943 -0.00617
F11 -0.00730 -0.00151 -0.00564
F12 0.00163 0.00174 -0.00119
F13 -0.00005 0.00186 0.00093
F14 0.00024 0.00253 -0.00082
F15 0.00144 0.00042 -0.00475
F16 -0.00110 0.00622 -0.00802
F17 0.00109 0.00069 0.00117
F18 0.00117 -0.00072 -0.00166
F19 -0.00553 -0.00911 0.00317
F20 -0.00155 -0.00423 -0.00581
F21 -0.00007 -0.00003 -0.00169
F22 -0.00014 -0.00116 0.00044
F23 0.00004 0.00030 0.00082
F24 -0.00024 -0.00278 -0.00022
F25 0.00003 -0.00217 0.00041
F26 -0.00113 -0.00030 -0.00247
F27 0.01786 -0.01944 0.01363
F28 -0.02134 0.00807 0.00957
F29 0.00073 -0.00138 0.00060
F30 0.00310 -0.00541 -0.00160
Si1 -0.00174 -0.00035 -0.00161
Si2 0.00121 0.00328 0.00905
Si3 -0.00456 0.00490 -0.00079
Se1 0.06762 -0.08216 -0.00786
Se2 -0.00076 0.00656 -0.00366
Se3 -0.01500 0.00187 0.00745
Y1 -0.00028 0.00070 0.00244
Y2 -0.00166 0.00195 -0.00556

F7 moved by 0.00087 0.00354 0.01455
F1 0.00001 0.00026 0.00020
F2 -0.00067 0.00304 0.00499
F3 0.00059 0.00008 0.00047
F4 -0.00010 -0.00021 0.00178
F5 0.00012 -0.00231 0.00741
F6 0.00091 -0.00034 0.00071
F7 0.06767 -0.03952 -0.06861
F8 0.00051 -0.00058 -0.00022
F9 0.01544 -0.00331 0.00173
F10 -0.02364 0.01781 0.00621
F11 0.00765 0.00159 0.00327
F12 0.00162 0.00187 -0.00015
F13 0.00008 0.00216 0.00240
F14 0.00046 0.00005 0.00046
F15 0.00087 0.00045 -0.00326
F16 0.00015 0.00498 -0.00391
F17 0.00127 0.00142 0.00079
F18 0.00098 -0.00012 -0.00131
F19 0.00082 -0.00012 0.00206
F20 -0.00166 -0.00444 -0.00625
F21 0.00117 0.00041 0.00053
F22 -0.00010 -0.00084 0.00098
F23 -0.00007 -0.00036 0.00153
F24 0.00037 0.00024 0.00021
F25 -0.00008 -0.00109 -0.00010
F26 -0.00094 -0.00002 -0.00064
F27 0.00626 -0.00792 -0.00127
F28 -0.02962 0.00005 0.00816
F29 0.00056 -0.00154 0.00162
F30 0.00305 -0.00566 -0.00061
Si1 -0.00158 0.00025 -0.00369
Si2 -0.00035 0.00032 -0.00198
Si3 -0.00371 0.00501 -0.00643
Se1 -0.03209 0.02167 0.05187
Se2 -0.00095 0.00191 -0.00010
Se3 -0.01461 0.00364 0.00605
Y1 0.00063 -0.00095 -0.00198
Y2 -0.00101 0.00212 -0.00290

F7 moved by -0.00087 -0.00354 -0.01455
F1 -0.00117 0.00130 -0.00002
F2 -0.00077 -0.00265 -0.00397
F3 0.00032 -0.00027 0.00186
F4 0.00023 -0.00005 0.00044
F5 0.00074 -0.00228 0.00525
F6 0.00031 -0.00031 -0.00045
F7 -0.05304 0.03328 0.06590
F8 0.00081 -0.00060 -0.00162
F9 0.01531 -0.00289 0.00097
F10 0.02328 -0.01518 -0.00075
F11 -0.00773 -0.00252 -0.00374
F12 0.00162 0.00159 -0.00141
F13 -0.00038 0.00096 -0.00100
F14 -0.00004 0.00138 -0.00114
F15 0.00140 0.00016 -0.00489
F16 -0.00225 0.00721 -0.01300
F17 0.00125 0.00128 0.00176
F18 0.00087 0.00003 -0.00275
F19 -0.00332 -0.00601 0.00482
F20 -0.00160 -0.00417 -0.00660
F21 -0.00037 0.00002 -0.00177
F22 -0.00005 -0.00089 -0.00041
F23 0.00012 0.00009 0.00026
F24 0.00003 -0.00123 -0.00075
F25 -0.00023 -0.00144 -0.00027
F26 -0.00093 -0.00036 -0.00322
F27 -0.00514 0.00838 0.00192
F28 0.02688 -0.00284 -0.00189
F29 0.00096 -0.00096 -0.00083
F30 0.00325 -0.00612 -0.00221
Si1 -0.00215 -0.00029 0.00203
Si2 0.00176 0.00341 0.00900
Si3 -0.00482 0.00627 0.00080
Se1 0.02074 -0.01770 -0.05435
Se2 -0.00111 0.00170 -0.00686
Se3 -0.01506 0.00056 0.01290
Y1 -0.00015 0.00035 0.00501
Y2 0.00044 0.00079 0.00098

F8 moved by 0.01500 0.00001 -0.00001
F1 0.00344 0.00130 -0.00264
F2 -0.00217 0.00023 0.00084
F3 0.00046 -0.00033 0.00085
F4 0.01324 0.00301 0.04201
F5 0.00190 -0.00264 0.00629
F6 0.01833 0.00020 0.00398
F7 0.00674 -0.00255 -0.00129
F8 -0.28746 0.02478 -0.05398
F9 0.01698 -0.00263 0.00082
F10 -0.00060 0.00153 0.00236
F11 0.00001 -0.00019 -0.00132
F12 0.00268 0.00359 0.00098
F13 0.00089 0.00233 0.00064
F14 0.00041 0.00803 -0.00500
F15 0.00208 -0.00001 -0.00414
F16 -0.00010 0.00718 -0.00996
F17 0.00161 0.00133 0.00122
F18 0.01421 -0.01826 -0.00331
F19 -0.00114 -0.00301 0.00295
F20 -0.00139 -0.00430 -0.00735
F21 0.00258 0.00002 0.00017
F22 0.03203 0.03094 0.00659
F23 0.01859 -0.03285 0.01049
F24 -0.00158 -0.00271 -0.00051
F25 0.00476 -0.00408 0.00077
F26 -0.00246 0.00084 -0.00073
F27 -0.00091 0.00133 -0.00133
F28 -0.00169 -0.00104 0.00250
F29 0.04028 -0.00478 -0.02467
F30 0.00313 -0.00547 -0.00128
Si1 0.15361 -0.00986 0.01914
Si2 0.00136 -0.00194 0.00328
Si3 -0.00846 0.00458 -0.00394
Se1 -0.00443 0.00054 0.00074
Se2 -0.00312 0.00243 -0.00284
Se3 -0.01770 -0.00374 0.01558
Y1 -0.00864 0.00405 -0.00262
Y2 0.00255 0.00215 0.00472

F8 moved by -0.01500 -0.00001 0.00001
F1 -0.00452 0.00019 0.00288
F2 0.00073 0.00002 -0.00002
F3 0.00045 0.00010 0.00147
F4 -0.01292 -0.00328 -0.04018
F5 -0.00105 -0.00195 0.00637
F6 -0.01686 -0.00084 -0.00379
F7 0.00727 -0.00300 -0.00089
F8 0.31194 -0.02754 0.05767
F9 0.01379 -0.00359 0.00189
F10 -0.00033 0.00177 0.00333
F11 -0.00036 -0.00087 0.00078
F12 0.00052 -0.00013 -0.00254
F13 -0.00118 0.00078 0.00077
F14 -0.00005 -0.00656 0.00429
F15 0.00018 0.00062 -0.00401
F16 -0.00191 0.00499 -0.00675
F17 0.00091 0.00136 0.00132
F18 -0.01230 0.01783 -0.00079
F19 -0.00132 -0.00308 0.00392
F20 -0.00186 -0.00432 -0.00550
F21 -0.00179 0.00040 -0.00142
F22 -0.03285 -0.03358 -0.00618
F23 -0.01865 0.03311 -0.00887
F24 0.00195 0.00169 -0.00002
F25 -0.00504 0.00152 -0.00114
F26 0.00059 -0.00122 -0.00314
F27 0.00202 -0.00082 0.00215
F28 -0.00164 -0.00190 0.00382
F29 -0.03988 0.00248 0.02635
F30 0.00317 -0.00631 -0.00155
Si1 -0.17950 0.01205 -0.02585
Si2 0.00011 0.00571 0.00379
Si3 -0.00002 0.00669 -0.00169
Se1 -0.00506 0.00244 -0.00421
Se2 0.00101 0.00124 -0.00408
Se3 -0.01202 0.00801 0.00335
Y1 0.00907 -0.00457 0.00569
Y2 -0.00262 0.00056 -0.00721

F8 moved by 0.00253 0.01479 0.00000
F1 -0.00133 0.00016 0.00116
F2 -0.00092 0.00129 0.00022
F3 0.00032 0.00015 0.00144
F4 0.00508 -0.01245 0.01101
F5 0.00043 -0.00134 0.00685
F6 0.00228 -0.00368 -0.00029
F7 0.00704 -0.00286 -0.00109
F8 -0.02403 -0.09036 -0.01584
F9 0.01547 -0.00323 0.00129
F10 -0.00047 0.00175 0.00304
F11 0.00003 0.00019 -0.00116
F12 0.00325 0.00385 0.00170
F13 0.00006 0.00311 0.00001
F14 0.00227 0.00482 -0.00624
F15 0.00163 0.00065 -0.00363
F16 -0.00086 0.00633 -0.00873
F17 0.00134 0.00139 0.00148
F18 -0.00967 0.01052 0.00047
F19 -0.00122 -0.00320 0.00383
F20 -0.00157 -0.00478 -0.00686
F21 0.00056 0.00165 -0.00068
F22 0.03776 0.02471 0.00507
F23 -0.03033 0.03173 -0.00997
F24 0.00034 0.00115 0.00013
F25 0.00003 -0.00087 0.00084
F26 -0.00124 0.00193 -0.00191
F27 0.00041 -0.00030 0.00098
F28 -0.00166 -0.00151 0.00326
F29 -0.00011 -0.00977 0.00082
F30 0.00297 -0.00455 -0.00126
Si1 0.02042 0.04293 0.00434
Si2 0.00007 -0.00508 0.00489
Si3 -0.00635 0.00167 -0.00479
Se1 -0.00469 0.00209 -0.00193
Se2 -0.00073 0.00145 -0.00508
Se3 -0.01566 0.00263 0.01227
Y1 0.00021 -0.01630 0.00018
Y2 -0.00108 0.01413 0.00418

F8 moved by -0.00253 -0.01479 0.00000
F1 0.00026 0.00133 -0.00092
F2 -0.00052 -0.00103 0.00059
F3 0.00059 -0.00037 0.00089
F4 -0.00464 0.01237 -0.00832
F5 0.00043 -0.00325 0.00580
F6 -0.00098 0.00302 0.00055
F7 0.00698 -0.00270 -0.00109
F8 0.02527 0.08896 0.01373
F9 0.01531 -0.00297 0.00141
F10 -0.00046 0.00155 0.00266
F11 -0.00037 -0.00125 0.00060
F12 0.00002 -0.00035 -0.00320
F13 -0.00035 0.00002 0.00142
F14 -0.00181 -0.00330 0.00538
F15 0.00065 -0.00005 -0.00452
F16 -0.00115 0.00585 -0.00799
F17 0.00119 0.00131 0.00106
F18 0.01184 -0.01086 -0.00461
F19 -0.00125 -0.00290 0.00304
F20 -0.00169 -0.00383 -0.00599
F21 0.00024 -0.00122 -0.00058
F22 -0.03911 -0.02710 -0.00465
F23 0.02959 -0.03147 0.01149
F24 0.00005 -0.00214 -0.00068
F25 -0.00034 -0.00165 -0.00122
F26 -0.00063 -0.00231 -0.00198
F27 0.00070 0.00079 -0.00013
F28 -0.00167 -0.00143 0.00308
F29 0.00196 0.00725 -0.00022
F30 0.00334 -0.00722 -0.00156
Si1 -0.02323 -0.04274 -0.00569
Si2 0.00138 0.00881 0.00224
Si3 -0.00223 0.00960 -0.00084
Se1 -0.00480 0.00093 -0.00157
Se2 -0.00136 0.00220 -0.00187
Se3 -0.01402 0.00152 0.00668
Y1 0.00026 0.01573 0.00291
Y2 0.00057 -0.01110 -0.00592

F8 moved by 0.00087 0.00354 0.01455
F1 -0.00301 0.00042 0.00389
F2 -0.00035 0.00020 -0.00042
F3 -0.00035 0.00132 0.00326
F4 0.04281 0.00068 0.05486
F5 0.00142 -0.00103 0.00456
F6 -0.00018 -0.00209 -0.00582
F7 0.00688 -0.00301 -0.00034
F8 -0.06428 -0.02664 -0.15178
F9 0.01568 -0.00398 0.00179
F10 0.00001 0.00242 0.00502
F11 -0.00030 -0.00023 0.00091
F12 0.00437 0.00570 0.00210
F13 -0.00085 0.00075 -0.00248
F14 -0.00140 -0.00554 0.00153
F15 0.00189 0.00106 -0.00309
F16 -0.00164 0.00462 -0.00646
F17 0.00189 0.00187 0.00236
F18 -0.00298 0.00488 -0.00727
F19 -0.00121 -0.00379 0.00541
F20 -0.00158 -0.00439 -0.00538
F21 -0.00067 0.00025 -0.00190
F22 0.00979 0.00443 -0.00815
F23 -0.00116 0.00047 -0.00928
F24 0.00081 0.00306 -0.00045
F25 -0.00278 0.00236 -0.00156
F26 -0.00043 -0.00004 -0.00473
F27 -0.00019 -0.00203 0.00459
F28 -0.00172 -0.00309 0.00585
F29 -0.03335 -0.00044 0.01221
F30 0.00352 -0.00513 -0.00127
Si1 0.05507 0.00772 0.07089
Si2 0.00088 0.00235 0.00685
Si3 -0.00784 0.00013 -0.00323
Se1 -0.00437 0.00458 -0.01018
Se2 -0.00008 -0.00157 -0.01175
Se3 -0.01322 0.00955 0.00539
Y1 0.00087 -0.00485 0.00943
Y2 -0.00192 0.00901 0.03466

F8 moved by -0.00087 -0.00354 -0.01455
F1 0.00197 0.00109 -0.00371
F2 -0.00111 0.00004 0.00126
F3 0.00127 -0.00155 -0.00095
F4 -0.04443 -0.00087 -0.05466
F5 -0.00053 -0.00356 0.00805
F6 0.00151 0.00146 0.00615
F7 0.00713 -0.00254 -0.00185
F8 0.06636 0.02589 0.15327
F9 0.01509 -0.00223 0.00090
F10 -0.00095 0.00088 0.00067
F11 -0.00005 -0.00083 -0.00143
F12 -0.00106 -0.00213 -0.00356
F13 0.00055 0.00236 0.00385
F14 0.00183 0.00709 -0.00224
F15 0.00040 -0.00046 -0.00506
F16 -0.00036 0.00756 -0.01028
F17 0.00062 0.00081 0.00017
F18 0.00484 -0.00497 0.00328
F19 -0.00125 -0.00230 0.00145
F20 -0.00167 -0.00424 -0.00749
F21 0.00150 0.00017 0.00068
F22 -0.00968 -0.00590 0.00889
F23 0.00156 -0.00122 0.01119
F24 -0.00043 -0.00411 -0.00007
F25 0.00255 -0.00500 0.00126
F26 -0.00146 -0.00034 0.00089
F27 0.00132 0.00254 -0.00378
F28 -0.00161 0.00016 0.00047
F29 0.03448 -0.00206 -0.01149
F30 0.00280 -0.00664 -0.00157
Si1 -0.05975 -0.00747 -0.07186
Si2 0.00058 0.00143 0.00015
Si3 -0.00076 0.01112 -0.00231
Se1 -0.00512 -0.00163 0.00673
Se2 -0.00202 0.00529 0.00488
Se3 -0.01645 -0.00532 0.01365
Y1 -0.00047 0.00434 -0.00644
Y2 0.00284 -0.00686 -0.03907

F9 moved by 0.01500 0.00001 -0.00001
F1 -0.00120 0.00106 0.00085
F2 -0.00057 0.00012 0.00059
F3 0.00033 0.00059 0.00222
F4 0.00020 -0.00006 0.00153
F5 -0.00027 -0.00276 0.00631
F6 -0.00055 -0.00053 0.00034
F7 0.00831 -0.00311 -0.00102
F8 0.00224 -0.00078 -0.00067
F9 -0.41880 0.08630 -0.04782
F10 0.00013 0.00187 0.00324
F11 -0.00011 -0.00042 0.00010
F12 0.00190 -0.00022 -0.00082
F13 -0.00570 -0.00792 -0.01000
F14 0.00027 0.00033 -0.00011
F15 0.00037 -0.00018 -0.00453
F16 -0.00745 -0.00620 0.00440
F17 0.00107 0.00139 0.00158
F18 0.00067 0.00138 0.00218
F19 -0.00122 -0.00339 0.00424
F20 0.01076 0.00897 0.01124
F21 0.00036 0.00033 -0.00039
F22 -0.00092 -0.00006 -0.00094
F23 0.00008 -0.00041 0.00028
F24 0.00048 -0.00021 0.00008
F25 -0.00089 -0.00108 0.00068
F26 -0.00062 -0.00022 -0.00213
F27 0.00094 0.00030 0.00076
F28 -0.00059 -0.00023 0.00166
F29 0.00187 0.00224 -0.00515
F30 0.00953 -0.00717 -0.00191
Si1 -0.00144 0.00078 0.00141
Si2 0.00022 0.00186 0.00278
Si3 -0.00407 0.00788 -0.00232
Se1 -0.00727 0.00037 -0.00138
Se2 -0.00013 0.00112 -0.00634
Se3 0.40884 -0.08133 0.04021
Y1 0.00396 -0.00299 0.00344
Y2 -0.00072 0.00241 -0.00460

F9 moved by -0.01500 -0.00001 0.00001
F1 0.00011 0.00043 -0.00059
F2 -0.00088 0.00014 0.00025
F3 0.00057 -0.00081 0.00012
F4 -0.00009 -0.00020 0.00070
F5 0.00115 -0.00184 0.00631
F6 0.00178 -0.00012 -0.00005
F7 0.00570 -0.00245 -0.00116
F8 -0.00095 -0.00039 -0.00118
F9 0.41503 -0.08328 0.04583
F10 -0.00106 0.00143 0.00246
F11 -0.00024 -0.00063 -0.00062
F12 0.00135 0.00366 -0.00075
F13 0.00526 0.01102 0.01134
F14 0.00014 0.00112 -0.00059
F15 0.00192 0.00076 -0.00362
F16 0.00521 0.01815 -0.02087
F17 0.00145 0.00130 0.00096
F18 0.00123 -0.00147 -0.00622
F19 -0.00124 -0.00271 0.00264
F20 -0.01344 -0.01721 -0.02348
F21 0.00044 0.00010 -0.00085
F22 0.00074 -0.00168 0.00154
F23 -0.00004 0.00014 0.00151
F24 -0.00008 -0.00080 -0.00061
F25 0.00058 -0.00148 -0.00102
F26 -0.00126 -0.00015 -0.00174
F27 0.00018 0.00018 0.00010
F28 -0.00274 -0.00273 0.00471
F29 -0.00035 -0.00471 0.00590
F30 -0.00322 -0.00479 -0.00094
Si1 -0.00220 -0.00076 -0.00317
Si2 0.00123 0.00190 0.00426
Si3 -0.00458 0.00355 -0.00324
Se1 -0.00222 0.00266 -0.00217
Se2 -0.00193 0.00255 -0.00063
Se3 -0.40417 0.07627 -0.01729
Y1 -0.00349 0.00236 -0.00046
Y2 0.00014 0.00050 0.00258

F9 moved by 0.00253 0.01479 0.00000
F1 -0.00069 0.00089 0.00012
F2 -0.00086 0.00021 0.00067
F3 0.00030 0.00035 0.00171
F4 0.00011 -0.00020 0.00088
F5 0.00076 -0.00161 0.00624
F6 0.00025 -0.00043 -0.00058
F7 0.00690 -0.00276 -0.00129
F8 0.00140 -0.00084 -0.00175
F9 0.02936 -0.07395 -0.00907
F10 -0.00069 0.00169 0.00259
F11 -0.00020 -0.00057 -0.00021
F12 0.00146 0.00286 -0.00092
F13 -0.01861 0.01529 0.01261
F14 0.00020 0.00105 -0.00037
F15 0.00134 0.00129 -0.00418
F16 -0.02239 0.01094 -0.01393
F17 0.00137 0.00149 0.00142
F18 0.00150 -0.00090 -0.00125
F19 -0.00124 -0.00274 0.00323
F20 0.02298 -0.00767 0.00284
F21 0.00063 0.00036 -0.00042
F22 -0.00038 -0.00269 0.00009
F23 0.00024 0.00177 0.00020
F24 0.00016 -0.00073 -0.00015
F25 -0.00009 -0.00179 0.00026
F26 -0.00125 -0.00007 -0.00133
F27 0.00063 0.00043 0.00026
F28 -0.00151 -0.00151 0.00287
F29 0.00846 0.00155 -0.00664
F30 0.00499 -0.00453 -0.00134
Si1 -0.00282 0.00087 0.00469
Si2 0.00080 0.00165 0.00288
Si3 -0.00483 0.00108 -0.00255
Se1 -0.00441 0.00138 -0.00092
Se2 -0.00082 0.00085 -0.00406
Se3 -0.02193 0.05493 0.01128
Y1 -0.00083 -0.00001 -0.00340
Y2 -0.00028 0.00210 -0.00046

F9 moved by -0.00253 -0.01479 0.00000
F1 -0.00039 0.00060 0.00011
F2 -0.00059 0.00005 0.00015
F3 0.00062 -0.00058 0.00060
F4 0.00002 -0.00006 0.00133
F5 0.00010 -0.00297 0.00642
F6 0.00097 -0.00022 0.00084
F7 0.00710 -0.00279 -0.00090
F8 -0.00008 -0.00034 -0.00011
F9 0.00278 0.06743 0.01205
F10 -0.00025 0.00161 0.00310
F11 -0.00015 -0.00050 -0.00033
F12 0.00178 0.00063 -0.00065
F13 0.01889 -0.01273 -0.01165
F14 0.00021 0.00041 -0.00033
F15 0.00093 -0.00067 -0.00396
F16 0.02082 0.00118 -0.00255
F17 0.00115 0.00120 0.00111
F18 0.00036 0.00080 -0.00282
F19 -0.00122 -0.00335 0.00363
F20 -0.02585 -0.00112 -0.01538
F21 0.00016 0.00007 -0.00084
F22 0.00024 0.00093 0.00048
F23 -0.00020 -0.00202 0.00158
F24 0.00022 -0.00028 -0.00039
F25 -0.00021 -0.00076 -0.00063
F26 -0.00063 -0.00031 -0.00255
F27 0.00050 0.00007 0.00056
F28 -0.00184 -0.00143 0.00347
F29 -0.00669 -0.00392 0.00723
F30 0.00121 -0.00724 -0.00149
Si1 -0.00092 -0.00088 -0.00630
Si2 0.00065 0.00211 0.00422
Si3 -0.00369 0.01015 -0.00307
Se1 -0.00507 0.00161 -0.00254
Se2 -0.00127 0.00284 -0.00282
Se3 -0.01066 -0.04974 0.00746
Y1 0.00129 -0.00057 0.00647
Y2 -0.00028 0.00081 -0.00148

F9 moved by 0.00087 0.00354 0.01455
F1 -0.00110 0.00098 0.00112
F2 -0.00094 0.00023 0.00122
F3 0.00018 0.00067 0.00226
F4 -0.00013 -0.00009 0.00198
F5 0.00078 -0.00196 0.00574
F6 0.00083 -0.00041 0.00060
F7 0.00717 -0.00296 -0.00072
F8 0.00034 -0.00062 -0.00064
F9 -0.03355 -0.02125 -0.06216
F10 -0.00025 0.00152 0.00310
F11 -0.00024 -0.00019 0.00094
F12 0.00157 0.00211 -0.00138
F13 -0.01443 0.01440 0.00504
F14 0.00019 0.00070 0.00017
F15 0.00074 0.00074 -0.00511
F16 0.01734 -0.00358 -0.00872
F17 0.00137 0.00151 0.00174
F18 0.00199 0.00025 0.00150
F19 -0.00119 -0.00326 0.00412
F20 0.03798 -0.00196 0.00050
F21 0.00087 0.00040 0.00007
F22 -0.00048 -0.00139 0.00043
F23 0.00003 0.00015 0.00133
F24 0.00030 -0.00046 0.00039
F25 -0.00049 -0.00181 0.00138
F26 -0.00128 0.00000 -0.00103
F27 0.00043 -0.00039 0.00152
F28 -0.00191 -0.00245 0.00435
F29 -0.00232 -0.00328 0.00080
F30 0.00288 -0.00440 -0.00214
Si1 -0.00111 0.00058 -0.00302
Si2 0.00078 0.00158 0.00066
Si3 -0.00415 0.00379 0.00043
Se1 -0.00498 0.00299 -0.00443
Se2 -0.00023 0.00088 -0.00689
Se3 -0.00653 0.01592 0.06254
Y1 0.00001 -0.00123 -0.00351
Y2 -0.00048 0.00232 -0.00417

F9 moved by -0.00087 -0.00354 -0.01455
F1 0.00002 0.00050 -0.00089
F2 -0.00051 0.00003 -0.00040
F3 0.00073 -0.00090 0.00006
F4 0.00025 -0.00017 0.00023
F5 0.00008 -0.00263 0.00691
F6 0.00040 -0.00023 -0.00034
F7 0.00683 -0.00259 -0.00147
F8 0.00097 -0.00055 -0.00120
F9 0.06546 0.01487 0.06523
F10 -0.00069 0.00178 0.00259
F11 -0.00011 -0.00088 -0.00149
F12 0.00167 0.00137 -0.00018
F13 0.01448 -0.01176 -0.00364
F14 0.00022 0.00076 -0.00088
F15 0.00153 -0.00013 -0.00303
F16 -0.01913 0.01555 -0.00805
F17 0.00115 0.00118 0.00079
F18 -0.00018 -0.00038 -0.00570
F19 -0.00127 -0.00283 0.00274
F20 -0.04013 -0.00632 -0.01299
F21 -0.00008 0.00002 -0.00132
F22 0.00035 -0.00035 0.00013
F23 0.00001 -0.00041 0.00046
F24 0.00008 -0.00055 -0.00093
F25 0.00019 -0.00075 -0.00174
F26 -0.00060 -0.00038 -0.00284
F27 0.00070 0.00089 -0.00069
F28 -0.00144 -0.00049 0.00199
F29 0.00387 0.00081 0.00003
F30 0.00339 -0.00734 -0.00067
Si1 -0.00264 -0.00064 0.00135
Si2 0.00067 0.00219 0.00643
Si3 -0.00439 0.00746 -0.00605
Se1 -0.00450 0.00000 0.00097
Se2 -0.00187 0.00279 0.00000
Se3 -0.02589 -0.01118 -0.04420
Y1 0.00045 0.00067 0.00657
Y2 -0.00007 0.00058 0.00223

F10 moved by 0.01500 0.00001 -0.00001
F1 0.00157 -0.00177 -0.00036
F2 -0.00215 0.00045 0.00125
F3 0.00096 0.00014 -0.00007
F4 -0.00005 -0.00015 0.00141
F5 -0.00004 -0.00238 0.00709
F6 0.00089 -0.00037 0.00056
F7 -0.00649 -0.01810 -0.02068
F8 0.00053 -0.00057 -0.00043
F9 0.01597 -0.00343 0.00162
F10 -0.07513 -0.07317 -0.05701
F11 -0.00053 0.00840 0.01054
F12 0.00111 0.00187 0.00051
F13 0.00007 0.00179 0.00184
F14 -0.00010 -0.00046 0.00088
F15 0.00270 -0.00074 -0.00738
F16 -0.00008 0.00370 -0.00626
F17 0.00218 0.00160 0.00108
F18 0.00103 0.00002 -0.00155
F19 0.00483 -0.00068 -0.00137
F20 -0.00177 -0.00457 -0.00652
F21 0.00165 0.00046 0.00107
F22 -0.00007 -0.00077 0.00075
F23 -0.00001 -0.00035 0.00134
F24 0.00014 0.00172 0.00102
F25 0.00022 -0.00109 -0.00038
F26 -0.00128 -0.00002 -0.00097
F27 -0.00703 -0.00622 -0.00739
F28 -0.00274 0.00989 0.00019
F29 0.00067 -0.00143 0.00124
F30 0.00247 -0.00634 -0.00095
Si1 -0.00182 0.00014 -0.00265
Si2 0.00350 0.00048 -0.00602
Si3 -0.00044 0.00615 -0.00691
Se1 0.07864 0.08034 0.08695
Se2 -0.00401 0.00001 0.00341
Se3 -0.01498 0.00437 0.00706
Y1 0.00005 -0.00083 -0.00091
Y2 -0.00047 0.00190 -0.00201

F10 moved by -0.01500 -0.00001 0.00001
F1 -0.00272 0.00331 0.00058
F2 0.00071 -0.00020 -0.00044
F3 -0.00006 -0.00037 0.00242
F4 0.00018 -0.00010 0.00080
F5 0.00090 -0.00221 0.00555
F6 0.00033 -0.00028 -0.00031
F7 0.02027 0.01281 0.01857
F8 0.00080 -0.00060 -0.00142
F9 0.01478 -0.00277 0.00108
F10 0.07602 0.07539 0.06193
F11 0.00021 -0.00946 -0.01113
F12 0.00214 0.00159 -0.00210
F13 -0.00037 0.00132 -0.00045
F14 0.00051 0.00192 -0.00158
F15 -0.00036 0.00131 -0.00089
F16 -0.00197 0.00854 -0.01053
F17 0.00033 0.00106 0.00147
F18 0.00082 -0.00011 -0.00252
F19 -0.00762 -0.00550 0.00843
F20 -0.00148 -0.00405 -0.00633
F21 -0.00086 -0.00003 -0.00234
F22 -0.00008 -0.00097 -0.00019
F23 0.00005 0.00009 0.00043
F24 0.00025 -0.00274 -0.00157
F25 -0.00054 -0.00146 0.00002
F26 -0.00060 -0.00036 -0.00292
F27 0.00819 0.00666 0.00807
F28 -0.00073 -0.01271 0.00621
F29 0.00085 -0.00107 -0.00048
F30 0.00384 -0.00543 -0.00187
Si1 -0.00191 -0.00018 0.00103
Si2 -0.00207 0.00328 0.01318
Si3 -0.00815 0.00509 0.00132
Se1 -0.08926 -0.07655 -0.08956
Se2 0.00196 0.00369 -0.01049
Se3 -0.01469 -0.00018 0.01193
Y1 0.00043 0.00025 0.00401
Y2 -0.00008 0.00099 0.00008

F10 moved by 0.00253 0.01479 0.00000
F1 0.00294 -0.00357 0.00100
F2 -0.00186 0.00096 0.00236
F3 0.00137 0.00063 -0.00082
F4 -0.00002 -0.00018 0.00166
F5 -0.00025 -0.00283 0.00855
F6 0.00101 -0.00032 0.00087
F7 -0.00219 0.00684 0.01004
F8 0.00052 -0.00047 -0.00008
F9 0.01571 -0.00316 0.00125
F10 -0.08897 -0.22087 -0.15436
F11 -0.00038 0.00672 0.01036
F12 0.00135 0.00215 0.00225
F13 -0.00012 0.00110 0.00165
F14 0.00000 -0.00080 0.00118
F15 -0.00089 -0.00046 -0.00075
F16 -0.00154 0.00593 -0.00882
F17 0.00006 0.00143 -0.00039
F18 0.00102 -0.00008 -0.00130
F19 0.00127 -0.00222 -0.00041
F20 -0.00183 -0.00413 -0.00684
F21 0.00177 0.00056 0.00149
F22 -0.00006 -0.00067 0.00091
F23 -0.00004 -0.00039 0.00166
F24 0.00030 0.00197 0.00112
F25 0.00019 -0.00111 -0.00043
F26 -0.00119 0.00001 -0.00032
F27 -0.00440 -0.01150 -0.00958
F28 0.01656 0.03403 0.00912
F29 0.00060 -0.00099 0.00150
F30 0.00330 -0.00808 -0.00100
Si1 -0.00185 -0.00008 -0.00383
Si2 0.00252 -0.00002 -0.00804
Si3 -0.00123 0.00901 -0.01517
Se1 0.07431 0.18368 0.14354
Se2 -0.00291 0.00242 0.00656
Se3 -0.01505 0.00312 0.01020
Y1 0.00042 -0.00082 -0.00241
Y2 -0.00041 0.00219 -0.00272

F10 moved by -0.00253 -0.01479 0.00000
F1 -0.00407 0.00511 -0.00075
F2 0.00043 -0.00070 -0.00154
F3 -0.00051 -0.00085 0.00320
F4 0.00015 -0.00008 0.00055
F5 0.00112 -0.00175 0.00410
F6 0.00021 -0.00033 -0.00061
F7 0.01606 -0.01214 -0.01180
F8 0.00080 -0.00071 -0.00177
F9 0.01507 -0.00306 0.00145
F10 0.08308 0.21418 0.14840
F11 0.00006 -0.00782 -0.01097
F12 0.00190 0.00132 -0.00388
F13 -0.00018 0.00201 -0.00025
F14 0.00041 0.00226 -0.00189
F15 0.00315 0.00111 -0.00737
F16 -0.00047 0.00622 -0.00788
F17 0.00248 0.00128 0.00294
F18 0.00083 -0.00001 -0.00276
F19 -0.00375 -0.00384 0.00728
F20 -0.00142 -0.00452 -0.00604
F21 -0.00099 -0.00013 -0.00275
F22 -0.00009 -0.00107 -0.00035
F23 0.00009 0.00013 0.00012
F24 0.00009 -0.00300 -0.00167
F25 -0.00050 -0.00145 0.00008
F26 -0.00068 -0.00039 -0.00356
F27 0.00549 0.01204 0.01026
F28 -0.01886 -0.03486 -0.00243
F29 0.00092 -0.00152 -0.00073
F30 0.00300 -0.00368 -0.00179
Si1 -0.00188 0.00004 0.00220
Si2 -0.00110 0.00378 0.01520
Si3 -0.00735 0.00211 0.00959
Se1 -0.07962 -0.17300 -0.13599
Se2 0.00087 0.00115 -0.01359
Se3 -0.01464 0.00120 0.00876
Y1 0.00006 0.00025 0.00548
Y2 -0.00013 0.00071 0.00078

F10 moved by 0.00087 0.00354 0.01455
F1 0.00440 -0.00475 0.00096
F2 -0.00266 0.00117 0.00334
F3 0.00155 -0.00054 -0.00217
F4 -0.00102 0.00002 0.00425
F5 -0.00101 -0.00271 0.01082
F6 0.00175 -0.00008 0.00217
F7 -0.00532 0.00978 0.00280
F8 0.00015 -0.00029 0.00142
F9 0.01585 -0.00344 0.00165
F10 -0.08390 -0.19892 -0.26275
F11 -0.00043 0.01175 0.01581
F12 0.00153 0.00303 0.00381
F13 0.00015 0.00156 0.00387
F14 0.00009 -0.00024 0.00243
F15 -0.00411 0.00130 0.00338
F16 -0.00042 0.00358 -0.00658
F17 0.00033 0.00095 -0.00067
F18 0.00133 -0.00106 0.00046
F19 -0.00160 -0.00201 -0.00115
F20 -0.00194 -0.00446 -0.00691
F21 0.00282 0.00070 0.00289
F22 -0.00013 -0.00093 0.00218
F23 -0.00016 -0.00020 0.00268
F24 0.00012 0.00200 0.00233
F25 0.00046 -0.00179 0.00067
F26 -0.00156 0.00019 0.00136
F27 0.00044 -0.00570 0.02690
F28 -0.00390 -0.00121 -0.01874
F29 0.00026 -0.00124 0.00353
F30 0.00235 -0.00912 0.00462
Si1 -0.00138 -0.00034 -0.00947
Si2 0.00361 -0.00076 -0.01447
Si3 0.00020 0.00561 -0.02391
Se1 0.09214 0.18413 0.24411
Se2 -0.00189 0.00471 0.00976
Se3 -0.01522 0.00573 0.00634
Y1 0.00025 -0.00047 -0.00744
Y2 -0.00311 0.00405 -0.01025

F10 moved by -0.00087 -0.00354 -0.01455
F1 -0.00548 0.00624 -0.00078
F2 0.00121 -0.00091 -0.00253
F3 -0.00062 0.00033 0.00447
F4 0.00113 -0.00028 -0.00204
F5 0.00189 -0.00188 0.00179
F6 -0.00053 -0.00057 -0.00191
F7 0.01911 -0.01495 -0.00483
F8 0.00117 -0.00089 -0.00327
F9 0.01492 -0.00277 0.00106
F10 0.07569 0.18605 0.25256
F11 0.00013 -0.01267 -0.01627
F12 0.00171 0.00037 -0.00551
F13 -0.00044 0.00157 -0.00246
F14 0.00032 0.00170 -0.00313
F15 0.00662 -0.00073 -0.01165
F16 -0.00160 0.00860 -0.01012
F17 0.00216 0.00175 0.00318
F18 0.00053 0.00097 -0.00454
F19 -0.00082 -0.00405 0.00794
F20 -0.00131 -0.00415 -0.00593
F21 -0.00202 -0.00026 -0.00415
F22 -0.00002 -0.00081 -0.00163
F23 0.00020 -0.00006 -0.00090
F24 0.00027 -0.00301 -0.00288
F25 -0.00075 -0.00075 -0.00107
F26 -0.00031 -0.00057 -0.00526
F27 0.00070 0.00611 -0.02470
F28 0.00041 -0.00204 0.02478
F29 0.00126 -0.00127 -0.00275
F30 0.00399 -0.00254 -0.00763
Si1 -0.00235 0.00031 0.00785
Si2 -0.00217 0.00449 0.02161
Si3 -0.00889 0.00569 0.01858
Se1 -0.09414 -0.16514 -0.23284
Se2 -0.00020 -0.00110 -0.01648
Se3 -0.01444 -0.00152 0.01254
Y1 0.00022 -0.00013 0.01056
Y2 0.00248 -0.00112 0.00832

F11 moved by 0.01500 0.00001 -0.00001
F1 -0.00021 -0.00098 -0.00017
F2 0.03830 -0.01033 -0.03304
F3 0.00171 -0.00213 0.00132
F4 0.00030 0.00005 0.00115
F5 0.00028 -0.00235 0.00679
F6 0.00049 -0.00042 0.00014
F7 0.00999 0.00390 0.00488
F8 0.00085 -0.00041 -0.00111
F9 0.01545 -0.00315 0.00129
F10 -0.00083 0.00148 0.00262
F11 -0.10077 -0.00115 0.05645
F12 0.00152 0.00171 -0.00080
F13 -0.00026 0.00139 0.00026
F14 -0.00499 0.01046 -0.01260
F15 0.00110 0.00031 -0.00404
F16 -0.00094 0.00605 -0.00841
F17 0.00247 0.00179 0.00162
F18 0.00119 0.00033 -0.00186
F19 -0.00086 -0.00300 0.00339
F20 -0.00156 -0.00446 -0.00665
F21 0.01502 0.00396 0.03342
F22 0.00005 -0.00087 0.00019
F23 0.00068 0.00009 0.00065
F24 -0.00758 -0.00223 -0.00161
F25 0.00118 -0.00205 0.00026
F26 -0.00310 -0.00061 -0.00391
F27 -0.00003 0.00001 0.00091
F28 -0.00226 -0.00318 0.00335
F29 0.00088 -0.00122 0.00017
F30 0.00307 -0.00586 -0.00141
Si1 -0.00266 -0.00006 -0.00058
Si2 0.05585 -0.00385 -0.04756
Si3 -0.00390 0.00561 -0.00292
Se1 0.00556 0.00605 -0.00111
Se2 -0.00455 0.00375 -0.00328
Se3 -0.01497 0.00248 0.01009
Y1 -0.00744 -0.00027 0.00409
Y2 0.00100 -0.00086 -0.00197

F11 moved by -0.01500 -0.00001 0.00001
F1 -0.00089 0.00244 0.00044
F2 -0.04104 0.01096 0.03500
F3 -0.00080 0.00194 0.00098
F4 -0.00017 -0.00031 0.00107
F5 0.00058 -0.00224 0.00585
F6 0.00072 -0.00023 0.00012
F7 0.00378 -0.00968 -0.00730
F8 0.00048 -0.00076 -0.00074
F9 0.01531 -0.00306 0.00141
F10 -0.00008 0.00181 0.00308
F11 0.10051 -0.00016 -0.05809
F12 0.00172 0.00175 -0.00077
F13 -0.00003 0.00172 0.00114
F14 0.00561 -0.00881 0.01170
F15 0.00116 0.00029 -0.00412
F16 -0.00107 0.00613 -0.00832
F17 0.00007 0.00092 0.00092
F18 0.00064 -0.00041 -0.00221
F19 -0.00160 -0.00310 0.00348
F20 -0.00170 -0.00416 -0.00621
F21 -0.01424 -0.00352 -0.03418
F22 -0.00020 -0.00087 0.00037
F23 -0.00063 -0.00036 0.00113
F24 0.00800 0.00085 0.00083
F25 -0.00150 -0.00049 -0.00060
F26 0.00126 0.00022 0.00001
F27 0.00117 0.00047 -0.00006
F28 -0.00108 0.00021 0.00298
F29 0.00065 -0.00128 0.00059
F30 0.00324 -0.00592 -0.00142
Si1 -0.00108 0.00002 -0.00105
Si2 -0.05338 0.00768 0.05480
Si3 -0.00463 0.00568 -0.00265
Se1 -0.01495 -0.00279 -0.00228
Se2 0.00243 -0.00008 -0.00368
Se3 -0.01470 0.00174 0.00891
Y1 0.00793 -0.00032 -0.00107
Y2 -0.00149 0.00374 -0.00002

F11 moved by 0.00253 0.01479 0.00000
F1 -0.00287 0.00405 -0.00123
F2 -0.00628 -0.00727 0.00324
F3 -0.00194 0.00322 0.00107
F4 0.00006 0.00134 0.00081
F5 -0.00004 -0.00256 0.00800
F6 0.00044 0.00007 0.00024
F7 0.01202 -0.00141 0.00167
F8 0.00103 0.00011 -0.00083
F9 0.01550 -0.00317 0.00170
F10 0.00815 0.00729 0.01314
F11 -0.01739 -0.10436 -0.02710
F12 0.00151 0.00181 0.00007
F13 0.00019 0.00226 0.00285
F14 0.00807 0.01878 -0.03473
F15 0.00102 0.00041 -0.00292
F16 -0.00116 0.00522 -0.00704
F17 0.00201 0.00274 0.00139
F18 0.00158 0.00095 -0.00090
F19 -0.00178 -0.00017 0.00068
F20 -0.00166 -0.00420 -0.00591
F21 0.00765 -0.00634 0.01309
F22 -0.00007 0.00041 0.00114
F23 0.00040 -0.00136 0.00146
F24 -0.00328 0.04641 0.03501
F25 0.00087 0.00057 -0.00105
F26 -0.00226 -0.00252 0.00069
F27 0.00495 0.00710 -0.00852
F28 -0.00148 -0.00826 0.00561
F29 0.00060 -0.00133 0.00147
F30 0.00305 -0.00588 -0.00034
Si1 -0.00208 -0.00106 -0.00228
Si2 0.01072 0.04614 0.00270
Si3 -0.00346 0.00553 -0.00770
Se1 -0.01520 0.01638 0.00314
Se2 0.00082 -0.00837 -0.00058
Se3 -0.01501 0.00260 0.00569
Y1 -0.00130 -0.00090 -0.00418
Y2 -0.00337 -0.01422 0.00046

F11 moved by -0.00253 -0.01479 0.00000
F1 0.00179 -0.00259 0.00154
F2 0.00528 0.00737 -0.00276
F3 0.00282 -0.00342 0.00124
F4 0.00005 -0.00157 0.00143
F5 0.00091 -0.00202 0.00459
F6 0.00078 -0.00070 0.00002
F7 0.00182 -0.00412 -0.00391
F8 0.00029 -0.00128 -0.00102
F9 0.01526 -0.00304 0.00099
F10 -0.00935 -0.00418 -0.00776
F11 0.01743 0.10350 0.02684
F12 0.00173 0.00165 -0.00167
F13 -0.00051 0.00083 -0.00152
F14 -0.00780 -0.01737 0.03477
F15 0.00125 0.00019 -0.00527
F16 -0.00084 0.00698 -0.00973
F17 0.00051 -0.00005 0.00117
F18 0.00029 -0.00109 -0.00316
F19 -0.00067 -0.00596 0.00624
F20 -0.00159 -0.00443 -0.00697
F21 -0.00714 0.00657 -0.01478
F22 -0.00010 -0.00217 -0.00059
F23 -0.00036 0.00115 0.00030
F24 0.00344 -0.04628 -0.03442
F25 -0.00117 -0.00319 0.00075
F26 0.00040 0.00211 -0.00465
F27 -0.00389 -0.00668 0.00955
F28 -0.00187 0.00551 0.00065
F29 0.00092 -0.00116 -0.00073
F30 0.00326 -0.00590 -0.00252
Si1 -0.00165 0.00097 0.00066
Si2 -0.00920 -0.04252 0.00385
Si3 -0.00509 0.00576 0.00226
Se1 0.00594 -0.01410 -0.00720
Se2 -0.00288 0.01212 -0.00649
Se3 -0.01465 0.00163 0.01339
Y1 0.00179 0.00046 0.00744
Y2 0.00278 0.01706 -0.00254

F11 moved by 0.00087 0.00354 0.01455
F1 0.00007 0.00160 -0.00709
F2 -0.02786 0.00424 0.01239
F3 0.00230 -0.00281 -0.00151
F4 -0.00064 -0.00020 -0.00089
F5 -0.00077 -0.00266 0.01130
F6 0.00184 -0.00104 0.00089
F7 0.01614 0.00161 0.00174
F8 -0.00026 -0.00111 0.00049
F9 0.01576 -0.00312 0.00262
F10 0.01200 0.01159 0.01845
F11 0.05255 -0.06338 -0.33393
F12 0.00142 0.00184 0.00166
F13 0.00099 0.00439 0.00720
F14 -0.00997 -0.03141 0.02305
F15 0.00131 0.00045 -0.00085
F16 -0.00161 0.00414 -0.00459
F17 0.00132 0.00174 -0.00049
F18 0.00141 0.00224 -0.00037
F19 -0.00175 -0.00023 -0.00105
F20 -0.00183 -0.00285 -0.00332
F21 0.03305 0.00498 0.04673
F22 0.00002 0.00098 0.00206
F23 -0.00007 -0.00303 0.00293
F24 -0.00232 0.04644 0.02294
F25 0.00191 0.00306 -0.00560
F26 -0.00443 0.00086 0.00449
F27 0.00778 0.01217 -0.01741
F28 -0.00048 -0.00135 0.00922
F29 0.00005 -0.00221 0.00453
F30 0.00284 -0.00528 0.00146
Si1 -0.00099 0.00207 -0.00577
Si2 -0.03785 0.04103 0.22020
Si3 -0.00287 0.00474 -0.01644
Se1 -0.03165 -0.01943 -0.00179
Se2 -0.00428 -0.00209 0.01323
Se3 -0.01526 0.00120 -0.00399
Y1 -0.00273 -0.00776 -0.01121
Y2 -0.00514 -0.00145 0.00873

F11 moved by -0.00087 -0.00354 -0.01455
F1 -0.00115 -0.00008 0.00740
F2 0.02636 -0.00406 -0.01182
F3 -0.00137 0.00255 0.00384
F4 0.00076 -0.00005 0.00311
F5 0.00164 -0.00194 0.00131
F6 -0.00063 0.00039 -0.00064
F7 -0.00244 -0.00723 -0.00393
F8 0.00159 -0.00006 -0.00235
F9 0.01501 -0.00309 0.00007
F10 -0.01321 -0.00854 -0.01314
F11 -0.04646 0.05841 0.30794
F12 0.00181 0.00161 -0.00325
F13 -0.00129 -0.00129 -0.00584
F14 0.01020 0.03251 -0.02366
F15 0.00097 0.00015 -0.00732
F16 -0.00039 0.00805 -0.01215
F17 0.00118 0.00092 0.00303
F18 0.00044 -0.00234 -0.00371
F19 -0.00071 -0.00592 0.00798
F20 -0.00142 -0.00576 -0.00954
F21 -0.03122 -0.00453 -0.04661
F22 -0.00018 -0.00271 -0.00151
F23 0.00012 0.00278 -0.00117
F24 0.00255 -0.04644 -0.02309
F25 -0.00221 -0.00565 0.00523
F26 0.00254 -0.00126 -0.00840
F27 -0.00680 -0.01188 0.01852
F28 -0.00291 -0.00178 -0.00324
F29 0.00147 -0.00029 -0.00379
F30 0.00347 -0.00650 -0.00431
Si1 -0.00275 -0.00213 0.00417
Si2 0.03249 -0.03345 -0.18864
Si3 -0.00568 0.00657 0.01096
Se1 0.02274 0.02261 -0.00195
Se2 0.00223 0.00592 -0.02023
Se3 -0.01441 0.00301 0.02302
Y1 0.00313 0.00719 0.01443
Y2 0.00454 0.00431 -0.01071

F12 moved by 0.01500 0.00001 -0.00001
F1 -0.00054 0.00069 0.00018
F2 -0.00060 0.00006 0.00036
F3 0.00073 -0.00037 0.00083
F4 0.00041 -0.00009 0.00169
F5 0.01425 0.01414 -0.00815
F6 0.00087 -0.00058 0.00009
F7 0.00698 -0.00279 -0.00109
F8 0.00175 0.00086 0.00145
F9 0.01564 -0.00331 0.00134
F10 -0.00099 0.00145 0.00282
F11 -0.00028 -0.00063 -0.00044
F12 -0.35600 -0.29239 0.01536
F13 0.00202 0.00130 0.00118
F14 0.00001 0.00045 -0.00023
F15 0.02527 0.01828 0.00670
F16 -0.00063 0.00638 -0.00858
F17 0.00141 0.00133 0.00137
F18 0.00074 0.00114 -0.00249
F19 -0.00105 -0.00330 0.00383
F20 -0.00130 -0.00417 -0.00627
F21 -0.00005 0.00032 -0.00139
F22 0.00040 -0.00038 0.00039
F23 0.00138 -0.00102 0.00116
F24 0.00009 -0.00036 -0.00026
F25 -0.00021 -0.00105 -0.00032
F26 -0.00150 -0.00029 -0.00155
F27 0.00052 0.00017 0.00048
F28 -0.00185 -0.00146 0.00345
F29 0.00268 -0.00142 0.00010
F30 -0.00466 -0.00549 -0.00182
Si1 -0.00603 -0.00018 -0.00218
Si2 0.00183 0.00194 0.00378
Si3 0.32372 0.26590 -0.01666
Se1 -0.00412 0.00176 -0.00229
Se2 -0.00172 0.00240 -0.00358
Se3 -0.01601 0.00155 0.00962
Y1 -0.00390 -0.00156 0.00294
Y2 0.00077 0.00074 -0.00179

F12 moved by -0.01500 -0.00001 0.00001
F1 -0.00055 0.00080 0.00006
F2 -0.00084 0.00020 0.00046
F3 0.00018 0.00015 0.00149
F4 -0.00029 -0.00017 0.00052
F5 -0.01325 -0.01836 0.02047
F6 0.00034 -0.00007 0.00017
F7 0.00704 -0.00277 -0.00110
F8 -0.00041 -0.00205 -0.00331
F9 0.01510 -0.00289 0.00136
F10 0.00004 0.00184 0.00286
F11 -0.00007 -0.00044 -0.00010
F12 0.34240 0.27429 -0.01575
F13 -0.00233 0.00186 0.00022
F14 0.00040 0.00100 -0.00047
F15 -0.02228 -0.01711 -0.01442
F16 -0.00138 0.00580 -0.00815
F17 0.00110 0.00136 0.00117
F18 0.00111 -0.00123 -0.00156
F19 -0.00141 -0.00280 0.00305
F20 -0.00196 -0.00445 -0.00659
F21 0.00085 0.00011 0.00014
F22 -0.00056 -0.00136 0.00017
F23 -0.00134 0.00076 0.00061
F24 0.00030 -0.00065 -0.00028
F25 -0.00010 -0.00150 -0.00003
F26 -0.00037 -0.00010 -0.00232
F27 0.00061 0.00033 0.00035
F28 -0.00149 -0.00148 0.00287
F29 -0.00119 -0.00110 0.00066
F30 0.01075 -0.00666 -0.00103
Si1 0.00232 0.00017 0.00056
Si2 -0.00037 0.00182 0.00329
Si3 -0.31602 -0.23360 0.00983
Se1 -0.00537 0.00124 -0.00116
Se2 -0.00036 0.00128 -0.00335
Se3 -0.01364 0.00268 0.00934
Y1 0.00438 0.00097 0.00014
Y2 -0.00134 0.00217 -0.00018

F12 moved by 0.00253 0.01479 0.00000
F1 -0.00045 0.00058 0.00030
F2 -0.00077 0.00002 0.00009
F3 0.00071 -0.00039 0.00075
F4 0.00038 -0.00002 0.00211
F5 0.01355 -0.00136 -0.00161
F6 0.00055 -0.00030 0.00070
F7 0.00681 -0.00276 -0.00094
F8 0.00266 0.00143 0.00287
F9 0.01353 -0.00171 0.00149
F10 -0.00042 0.00200 0.00409
F11 -0.00021 -0.00047 -0.00020
F12 -0.34954 -0.35938 0.01715
F13 0.00032 0.00336 0.00114
F14 0.00011 -0.00005 -0.00016
F15 0.01028 -0.00334 -0.00222
F16 -0.00101 0.00759 -0.00920
F17 0.00124 0.00125 0.00120
F18 0.00080 0.00160 -0.00280
F19 -0.00116 -0.00333 0.00368
F20 -0.00164 -0.00257 -0.00493
F21 0.00021 0.00017 -0.00122
F22 0.00047 0.00095 0.00038
F23 0.00094 -0.00210 0.00117
F24 0.00025 0.00000 -0.00043
F25 -0.00025 -0.00080 -0.00047
F26 -0.00117 -0.00038 -0.00298
F27 0.00035 -0.00022 0.00098
F28 -0.00171 -0.00164 0.00432
F29 0.00127 -0.00023 0.00092
F30 0.01774 0.02848 0.00092
Si1 -0.00504 -0.00036 -0.00433
Si2 0.00108 0.00248 0.00481
Si3 0.30846 0.33623 -0.01956
Se1 -0.00443 0.00194 -0.00421
Se2 -0.00135 0.00258 -0.00317
Se3 -0.01140 -0.00765 0.00798
Y1 -0.00159 -0.00156 0.00435
Y2 0.00046 -0.00004 -0.00296

F12 moved by -0.00253 -0.01479 0.00000
F1 -0.00064 0.00091 -0.00006
F2 -0.00068 0.00023 0.00074
F3 0.00021 0.00017 0.00157
F4 -0.00027 -0.00023 0.00010
F5 -0.01265 -0.00342 0.01425
F6 0.00068 -0.00034 -0.00044
F7 0.00720 -0.00280 -0.00124
F8 -0.00137 -0.00263 -0.00480
F9 0.01727 -0.00452 0.00121
F10 -0.00053 0.00128 0.00159
F11 -0.00014 -0.00060 -0.00034
F12 0.32642 0.34391 -0.01716
F13 -0.00063 -0.00030 0.00024
F14 0.00030 0.00152 -0.00054
F15 -0.00813 0.00370 -0.00599
F16 -0.00100 0.00455 -0.00750
F17 0.00128 0.00144 0.00133
F18 0.00106 -0.00171 -0.00127
F19 -0.00130 -0.00276 0.00318
F20 -0.00161 -0.00606 -0.00792
F21 0.00059 0.00026 -0.00002
F22 -0.00063 -0.00270 0.00017
F23 -0.00090 0.00187 0.00062
F24 0.00014 -0.00102 -0.00011
F25 -0.00005 -0.00176 0.00011
F26 -0.00070 -0.00001 -0.00088
F27 0.00078 0.00072 -0.00015
F28 -0.00162 -0.00132 0.00203
F29 0.00024 -0.00227 -0.00016
F30 -0.01089 -0.03893 -0.00364
Si1 0.00135 0.00028 0.00271
Si2 0.00037 0.00129 0.00224
Si3 -0.29111 -0.30686 0.01245
Se1 -0.00505 0.00110 0.00073
Se2 -0.00073 0.00108 -0.00374
Se3 -0.01826 0.01197 0.01097
Y1 0.00207 0.00103 -0.00131
Y2 -0.00103 0.00295 0.00101

F12 moved by 0.00087 0.00354 0.01455
F1 -0.00113 0.00095 0.00160
F2 -0.00072 0.00011 0.00156
F3 0.00020 0.00024 0.00197
F4 0.00006 0.00030 0.00273
F5 -0.02063 -0.01823 0.01167
F6 0.00038 0.00033 0.00075
F7 0.00634 -0.00227 -0.00051
F8 0.00283 0.00200 0.00220
F9 0.01491 -0.00290 0.00081
F10 0.00081 0.00455 0.00708
F11 -0.00020 0.00034 0.00200
F12 -0.06930 -0.07184 -0.04256
F13 -0.00083 -0.00014 -0.00225
F14 0.00018 0.00070 0.00083
F15 0.02310 0.00862 -0.00720
F16 -0.00063 0.00735 -0.01003
F17 0.00141 0.00138 0.00185
F18 0.00087 -0.00042 -0.00170
F19 -0.00114 -0.00374 0.00485
F20 -0.00140 -0.00495 -0.00757
F21 0.00077 0.00003 0.00058
F22 0.00025 -0.00026 0.00002
F23 0.00011 0.00027 0.00149
F24 0.00020 -0.00073 0.00067
F25 -0.00055 -0.00173 0.00139
F26 -0.00078 -0.00072 -0.00020
F27 0.00034 -0.00074 0.00255
F28 -0.00158 -0.00145 0.00396
F29 0.00099 -0.00006 -0.00132
F30 0.00750 0.00653 -0.01117
Si1 -0.00369 -0.00251 -0.00178
Si2 0.00080 0.00240 -0.00197
Si3 0.05871 0.07187 0.04495
Se1 -0.00536 -0.00127 -0.00836
Se2 -0.00021 0.00194 -0.00801
Se3 -0.01400 0.00069 0.01536
Y1 0.00127 0.00286 -0.00046
Y2 0.00014 0.00048 -0.00577

F12 moved by -0.00087 -0.00354 -0.01455
F1 0.00004 0.00053 -0.00136
F2 -0.00073 0.00015 -0.00074
F3 0.00072 -0.00047 0.00035
F4 0.00006 -0.00056 -0.00052
F5 0.02168 0.01376 0.00096
F6 0.00084 -0.00098 -0.00048
F7 0.00767 -0.00328 -0.00167
F8 -0.00159 -0.00327 -0.00415
F9 0.01586 -0.00331 0.00189
F10 -0.00173 -0.00121 -0.00132
F11 -0.00015 -0.00140 -0.00253
F12 0.07435 0.07758 0.04260
F13 0.00053 0.00325 0.00366
F14 0.00023 0.00076 -0.00153
F15 -0.02047 -0.00800 -0.00104
F16 -0.00138 0.00482 -0.00670
F17 0.00111 0.00131 0.00069
F18 0.00099 0.00031 -0.00234
F19 -0.00132 -0.00235 0.00201
F20 -0.00185 -0.00367 -0.00529
F21 0.00004 0.00040 -0.00182
F22 -0.00041 -0.00149 0.00055
F23 -0.00008 -0.00052 0.00029
F24 0.00019 -0.00028 -0.00121
F25 0.00025 -0.00084 -0.00175
F26 -0.00109 0.00035 -0.00368
F27 0.00079 0.00124 -0.00172
F28 -0.00176 -0.00148 0.00236
F29 0.00052 -0.00244 0.00211
F30 -0.00124 -0.01832 0.00817
Si1 0.00000 0.00247 0.00011
Si2 0.00065 0.00135 0.00905
Si3 -0.06952 -0.06296 -0.05184
Se1 -0.00414 0.00423 0.00489
Se2 -0.00187 0.00174 0.00110
Se3 -0.01567 0.00357 0.00360
Y1 -0.00077 -0.00343 0.00349
Y2 -0.00071 0.00244 0.00381

F13 moved by 0.01500 0.00001 -0.00001
F1 -0.00103 0.00085 0.00091
F2 -0.00283 0.00073 0.00184
F3 0.00024 0.00060 0.00216
F4 0.00036 0.00040 0.00070
F5 0.01334 0.00713 0.00689
F6 -0.00063 -0.00002 -0.00051
F7 0.00719 -0.00291 -0.00083
F8 0.00169 -0.00056 -0.00171
F9 0.00985 -0.02107 -0.00876
F10 -0.00025 0.00165 0.00314
F11 -0.00029 -0.00016 0.00082
F12 0.00378 0.00182 -0.00163
F13 -0.05052 -0.01863 -0.01475
F14 0.00028 0.00059 -0.00030
F15 0.00344 0.00251 -0.00682
F16 -0.00580 0.00472 -0.00639
F17 0.00132 0.00149 0.00176
F18 0.00548 -0.00504 0.00429
F19 -0.00119 -0.00322 0.00405
F20 -0.00662 0.00481 0.00790
F21 0.00178 0.00041 0.00031
F22 -0.00068 0.00506 -0.00544
F23 -0.00034 0.00263 0.00039
F24 0.00057 -0.00039 0.00003
F25 -0.00016 -0.00313 0.00209
F26 0.00007 -0.00083 -0.00513
F27 0.00052 -0.00026 0.00128
F28 -0.00153 -0.00213 0.00397
F29 0.00039 0.00276 -0.00455
F30 0.01051 -0.00794 -0.00118
Si1 -0.00210 -0.00370 0.00338
Si2 0.00021 0.00180 0.00341
Si3 -0.01903 0.00375 0.00528
Se1 -0.00508 0.00247 -0.00394
Se2 -0.00014 0.00113 -0.00662
Se3 0.02910 0.01814 0.01428
Y1 0.00953 0.00054 0.00312
Y2 -0.00141 0.00400 -0.00342

F13 moved by -0.01500 -0.00001 0.00001
F1 -0.00005 0.00064 -0.00066
F2 0.00137 -0.00048 -0.00102
F3 0.00067 -0.00083 0.00016
F4 -0.00024 -0.00066 0.00153
F5 -0.01284 -0.01209 0.00560
F6 0.00186 -0.00064 0.00077
F7 0.00681 -0.00264 -0.00135
F8 -0.00038 -0.00062 -0.00014
F9 0.02079 0.01510 0.01159
F10 -0.00068 0.00166 0.00256
F11 -0.00006 -0.00090 -0.00136
F12 -0.00056 0.00161 0.00008
F13 0.05068 0.02149 0.01579
F14 0.00013 0.00087 -0.00041
F15 -0.00119 -0.00199 -0.00126
F16 0.00374 0.00741 -0.01047
F17 0.00120 0.00120 0.00077
F18 -0.00367 0.00502 -0.00850
F19 -0.00127 -0.00287 0.00282
F20 0.00343 -0.01343 -0.02072
F21 -0.00094 0.00003 -0.00156
F22 0.00045 -0.00681 0.00599
F23 0.00039 -0.00287 0.00140
F24 -0.00018 -0.00062 -0.00057
F25 -0.00013 0.00054 -0.00243
F26 -0.00194 0.00044 0.00119
F27 0.00061 0.00075 -0.00045
F28 -0.00181 -0.00080 0.00236
F29 0.00114 -0.00528 0.00534
F30 -0.00407 -0.00385 -0.00155
Si1 -0.00163 0.00371 -0.00504
Si2 0.00124 0.00197 0.00370
Si3 0.01059 0.00772 -0.01097
Se1 -0.00441 0.00050 0.00045
Se2 -0.00195 0.00256 -0.00030
Se3 -0.05894 -0.01362 0.00486
Y1 -0.00900 -0.00112 0.00032
Y2 0.00085 -0.00110 0.00148

F13 moved by 0.00253 0.01479 0.00000
F1 -0.00143 0.00105 0.00181
F2 -0.00239 0.00073 0.00329
F3 -0.00003 0.00151 0.00341
F4 0.00024 0.00173 0.00092
F5 0.01473 0.00522 0.00543
F6 -0.00007 0.00104 -0.00099
F7 0.00742 -0.00317 -0.00036
F8 0.00161 0.00082 -0.00227
F9 0.00494 0.00965 0.00986
F10 -0.00019 0.00116 0.00301
F11 -0.00035 0.00028 0.00266
F12 0.00171 0.00363 -0.00309
F13 -0.02878 -0.09458 -0.01870
F14 0.00015 0.00226 0.00069
F15 0.00391 0.00285 -0.00880
F16 -0.00559 -0.00492 -0.00458
F17 0.00149 0.00174 0.00241
F18 0.00231 -0.00439 -0.00321
F19 -0.00113 -0.00339 0.00471
F20 -0.01025 0.01391 0.02011
F21 0.00267 0.00073 0.00181
F22 0.00446 0.00826 -0.01281
F23 0.00087 0.00941 0.00247
F24 0.00007 -0.00194 0.00099
F25 0.00040 -0.00658 0.00500
F26 -0.00299 -0.00037 0.00204
F27 0.00023 -0.00096 0.00226
F28 -0.00160 -0.00364 0.00563
F29 0.00121 0.00674 -0.00968
F30 0.00586 -0.01128 -0.00426
Si1 -0.00388 -0.01292 0.00755
Si2 0.00132 0.00148 -0.00467
Si3 -0.01354 0.00407 0.01114
Se1 -0.00505 0.00499 -0.00728
Se2 0.00073 0.00003 -0.01053
Se3 0.02458 0.04782 0.01315
Y1 -0.00242 0.01415 -0.01628
Y2 -0.00120 0.00287 -0.00281

F13 moved by -0.00253 -0.01479 0.00000
F1 0.00032 0.00044 -0.00153
F2 0.00089 -0.00046 -0.00241
F3 0.00094 -0.00171 -0.00105
F4 -0.00011 -0.00200 0.00130
F5 -0.01421 -0.00991 0.00707
F6 0.00127 -0.00171 0.00124
F7 0.00659 -0.00239 -0.00181
F8 -0.00027 -0.00202 0.00040
F9 0.02547 -0.01547 -0.00683
F10 -0.00074 0.00215 0.00271
F11 0.00000 -0.00133 -0.00314
F12 0.00153 -0.00016 0.00152
F13 0.02777 0.09464 0.01774
F14 0.00026 -0.00078 -0.00138
F15 -0.00172 -0.00226 0.00070
F16 0.00338 0.01676 -0.01229
F17 0.00103 0.00095 0.00014
F18 -0.00037 0.00418 -0.00077
F19 -0.00133 -0.00272 0.00218
F20 0.00682 -0.02207 -0.03236
F21 -0.00179 -0.00027 -0.00301
F22 -0.00446 -0.00982 0.01296
F23 -0.00084 -0.00968 -0.00080
F24 0.00032 0.00091 -0.00150
F25 -0.00070 0.00397 -0.00529
F26 0.00107 0.00003 -0.00586
F27 0.00089 0.00143 -0.00139
F28 -0.00173 0.00068 0.00074
F29 0.00030 -0.00924 0.01035
F30 0.00044 -0.00049 0.00139
Si1 0.00017 0.01299 -0.00912
Si2 0.00014 0.00224 0.01163
Si3 0.00507 0.00706 -0.01667
Se1 -0.00445 -0.00197 0.00368
Se2 -0.00278 0.00362 0.00347
Se3 -0.05262 -0.04077 0.00780
Y1 0.00285 -0.01497 0.01939
Y2 0.00062 0.00013 0.00077

F13 moved by 0.00087 0.00354 0.01455
F1 -0.00223 0.00094 0.00409
F2 -0.00623 0.00198 0.00678
F3 -0.00044 0.00237 0.00506
F4 -0.00070 0.00010 0.00304
F5 0.01218 0.00395 -0.00222
F6 0.00044 -0.00072 -0.00188
F7 0.00744 -0.00316 0.00083
F8 0.00084 -0.00093 -0.00422
F9 0.00237 0.01343 0.00475
F10 0.00071 0.00226 0.00577
F11 -0.00064 0.00187 0.00641
F12 0.00213 0.00256 -0.00441
F13 -0.02261 -0.03807 -0.12689
F14 0.00023 0.00344 0.00137
F15 -0.00117 -0.00090 -0.00711
F16 0.00605 0.01555 0.02430
F17 0.00151 0.00167 0.00358
F18 0.00983 -0.01005 0.00042
F19 -0.00083 -0.00502 0.00775
F20 -0.00834 0.01467 0.01961
F21 0.00795 0.00255 0.00432
F22 -0.00639 -0.01950 0.00072
F23 0.00095 0.01347 -0.00028
F24 0.00009 -0.00236 0.00241
F25 0.00082 -0.01174 0.01097
F26 -0.00623 0.00145 0.00363
F27 -0.00034 -0.00293 0.00539
F28 -0.00168 -0.00503 0.00842
F29 0.00236 0.00772 -0.01748
F30 0.00664 -0.01068 -0.00529
Si1 -0.00390 -0.00052 0.01685
Si2 0.00216 -0.00054 -0.01055
Si3 -0.00712 0.00818 0.01989
Se1 -0.00574 0.00596 -0.01750
Se2 0.00265 0.00120 -0.01998
Se3 0.00658 -0.01207 0.01448
Y1 0.00278 0.01156 0.04418
Y2 -0.00210 0.00732 -0.00722

F13 moved by -0.00087 -0.00354 -0.01455
F1 0.00115 0.00055 -0.00387
F2 0.00494 -0.00177 -0.00605
F3 0.00137 -0.00262 -0.00278
F4 0.00081 -0.00038 -0.00079
F5 -0.01141 -0.00855 0.01508
F6 0.00080 0.00006 0.00219
F7 0.00659 -0.00241 -0.00302
F8 0.00048 -0.00025 0.00243
F9 0.02818 -0.01936 -0.00213
F10 -0.00165 0.00100 -0.00014
F11 0.00029 -0.00297 -0.00703
F12 0.00109 0.00093 0.00286
F13 0.02254 0.03864 0.13066
F14 0.00018 -0.00203 -0.00207
F15 0.00347 0.00154 -0.00108
F16 -0.00765 -0.00281 -0.03918
F17 0.00100 0.00102 -0.00107
F18 -0.00812 0.01011 -0.00436
F19 -0.00164 -0.00104 -0.00094
F20 0.00512 -0.02323 -0.03240
F21 -0.00735 -0.00218 -0.00564
F22 0.00628 0.01787 0.00000
F23 -0.00091 -0.01397 0.00209
F24 0.00031 0.00139 -0.00296
F25 -0.00117 0.00945 -0.01153
F26 0.00446 -0.00185 -0.00749
F27 0.00148 0.00345 -0.00460
F28 -0.00165 0.00213 -0.00216
F29 -0.00087 -0.01019 0.01836
F30 -0.00035 -0.00106 0.00243
Si1 0.00020 0.00062 -0.01874
Si2 -0.00073 0.00432 0.01768
Si3 -0.00154 0.00288 -0.02557
Se1 -0.00377 -0.00296 0.01422
Se2 -0.00479 0.00245 0.01325
Se3 -0.03556 0.01837 0.00629
Y1 -0.00317 -0.01266 -0.04712
Y2 0.00159 -0.00449 0.00520

F14 moved by 0.01500 0.00001 -0.00001
F1 0.00459 -0.00547 -0.00498
F2 0.01683 -0.03189 0.00805
F3 0.00072 -0.00078 0.00049
F4 0.00731 0.00667 -0.00146
F5 0.00033 -0.00233 0.00681
F6 0.00919 -0.00468 0.00461
F7 0.00609 -0.00265 -0.00081
F8 0.00090 0.00144 -0.00309
F9 0.01545 -0.00312 0.00134
F10 -0.00077 0.00150 0.00279
F11 -0.00557 0.00840 -0.01249
F12 0.00143 0.00167 -0.00078
F13 -0.00007 0.00149 0.00074
F14 -0.09685 -0.01931 0.00702
F15 0.00111 0.00029 -0.00398
F16 -0.00096 0.00612 -0.00842
F17 0.00134 0.00096 0.00118
F18 0.00110 0.00045 -0.00156
F19 -0.00088 -0.00303 0.00317
F20 -0.00161 -0.00437 -0.00651
F21 0.03581 0.03720 0.00654
F22 0.00101 -0.00077 -0.00018
F23 0.00518 -0.00031 -0.00223
F24 -0.00242 -0.00033 -0.00038
F25 0.00120 -0.00145 -0.00032
F26 -0.00654 -0.00718 -0.00689
F27 0.00017 0.00234 0.00358
F28 -0.00178 -0.00180 0.00340
F29 0.00151 -0.00096 0.00037
F30 0.00303 -0.00581 -0.00138
Si1 -0.00976 -0.00225 0.00271
Si2 0.04039 0.01894 0.00041
Si3 -0.00368 0.00558 -0.00330
Se1 -0.00124 0.00349 -0.00282
Se2 -0.00417 0.00484 -0.00231
Se3 -0.01502 0.00214 0.00976
Y1 -0.00893 0.00062 0.00166
Y2 0.00561 -0.00565 -0.00072

F14 moved by -0.01500 -0.00001 0.00001
F1 -0.00560 0.00683 0.00511
F2 -0.01851 0.03287 -0.00748
F3 0.00020 0.00054 0.00181
F4 -0.00739 -0.00718 0.00373
F5 0.00053 -0.00226 0.00584
F6 -0.00781 0.00389 -0.00420
F7 0.00793 -0.00290 -0.00138
F8 0.00043 -0.00263 0.00127
F9 0.01532 -0.00309 0.00136
F10 -0.00015 0.00181 0.00292
F11 0.00503 -0.00959 0.01211
F12 0.00181 0.00179 -0.00079
F13 -0.00023 0.00163 0.00066
F14 0.09751 0.02022 -0.00799
F15 0.00116 0.00032 -0.00417
F16 -0.00105 0.00605 -0.00830
F17 0.00117 0.00172 0.00135
F18 0.00074 -0.00055 -0.00249
F19 -0.00158 -0.00306 0.00369
F20 -0.00165 -0.00425 -0.00634
F21 -0.03409 -0.03560 -0.00760
F22 -0.00116 -0.00101 0.00075
F23 -0.00530 0.00008 0.00416
F24 0.00280 -0.00073 -0.00016
F25 -0.00150 -0.00111 -0.00005
F26 0.00482 0.00652 0.00286
F27 0.00099 -0.00184 -0.00277
F28 -0.00156 -0.00113 0.00294
F29 0.00001 -0.00155 0.00043
F30 0.00328 -0.00596 -0.00144
Si1 0.00601 0.00224 -0.00444
Si2 -0.03942 -0.01601 0.00682
Si3 -0.00484 0.00569 -0.00230
Se1 -0.00830 -0.00056 -0.00068
Se2 0.00206 -0.00113 -0.00455
Se3 -0.01465 0.00210 0.00918
Y1 0.00932 -0.00121 0.00139
Y2 -0.00635 0.00904 -0.00125

F14 moved by 0.00253 0.01479 0.00000
F1 -0.00978 0.00585 0.00905
F2 -0.02868 0.03004 -0.00769
F3 -0.00099 0.00293 0.00354
F4 0.01148 0.00652 -0.00241
F5 0.00056 -0.00306 0.00783
F6 -0.00868 0.00031 -0.00556
F7 0.00748 -0.00466 -0.00128
F8 0.00782 0.00260 -0.00873
F9 0.01500 -0.00272 0.00125
F10 -0.00169 0.00030 0.00225
F11 0.00843 0.01744 -0.03963
F12 0.00132 0.00098 -0.00062
F13 -0.00027 0.00309 0.00313
F14 -0.03692 -0.34685 0.03807
F15 0.00121 0.00003 -0.00369
F16 -0.00084 0.00645 -0.00859
F17 0.00221 0.00276 0.00233
F18 -0.00320 0.01081 -0.00788
F19 -0.00155 -0.00281 0.00442
F20 -0.00168 -0.00407 -0.00635
F21 0.04638 0.03376 0.00784
F22 0.00070 0.00632 -0.00064
F23 0.00065 -0.00806 0.00096
F24 0.00569 0.01770 -0.00012
F25 -0.00761 0.00907 0.00010
F26 -0.01330 0.03854 0.02652
F27 0.00251 0.00184 0.01356
F28 -0.00167 -0.00327 0.00462
F29 0.00139 -0.00115 -0.00196
F30 0.00318 -0.00586 -0.00091
Si1 -0.00637 0.00208 0.00894
Si2 0.01710 0.15527 -0.01506
Si3 -0.00432 0.00754 -0.00530
Se1 -0.00041 0.01771 -0.00567
Se2 0.00209 -0.00863 -0.01032
Se3 -0.01484 -0.00096 0.00967
Y1 0.00626 -0.01219 -0.00987
Y2 0.00136 0.02435 -0.00177

F14 moved by -0.00253 -0.01479 0.00000
F1 0.00877 -0.00427 -0.00888
F2 0.02673 -0.02960 0.00828
F3 0.00191 -0.00317 -0.00123
F4 -0.01175 -0.00689 0.00471
F5 0.00030 -0.00155 0.00480
F6 0.00995 -0.00083 0.00587
F7 0.00651 -0.00087 -0.00089
F8 -0.00663 -0.00375 0.00708
F9 0.01577 -0.00349 0.00146
F10 0.00077 0.00302 0.00345
F11 -0.00869 -0.01850 0.03857
F12 0.00192 0.00248 -0.00096
F13 -0.00003 0.00002 -0.00171
F14 0.03442 0.32914 -0.03545
F15 0.00106 0.00057 -0.00447
F16 -0.00117 0.00571 -0.00812
F17 0.00031 -0.00007 0.00020
F18 0.00516 -0.01110 0.00402
F19 -0.00091 -0.00327 0.00242
F20 -0.00157 -0.00454 -0.00649
F21 -0.04447 -0.03279 -0.00897
F22 -0.00086 -0.00806 0.00122
F23 -0.00052 0.00786 0.00076
F24 -0.00542 -0.01892 -0.00047
F25 0.00754 -0.01177 -0.00052
F26 0.01116 -0.03814 -0.02958
F27 -0.00145 -0.00132 -0.01299
F28 -0.00166 0.00034 0.00171
F29 0.00012 -0.00132 0.00275
F30 0.00313 -0.00593 -0.00192
Si1 0.00269 -0.00235 -0.01064
Si2 -0.01339 -0.12851 0.01844
Si3 -0.00421 0.00378 -0.00026
Se1 -0.00910 -0.01488 0.00205
Se2 -0.00419 0.01229 0.00351
Se3 -0.01484 0.00518 0.00924
Y1 -0.00590 0.01189 0.01294
Y2 -0.00143 -0.02639 0.00008

F14 moved by 0.00087 0.00354 0.01455
F1 -0.00634 0.00658 0.00298
F2 0.00307 -0.00666 -0.00806
F3 0.00043 0.00025 0.00195
F4 0.00246 0.00031 -0.00346
F5 0.00045 -0.00216 0.00818
F6 0.00426 -0.00371 0.00021
F7 0.00714 -0.00277 -0.00045
F8 -0.00213 -0.00478 0.00053
F9 0.01553 -0.00307 0.00185
F10 0.00043 0.00263 0.00509
F11 -0.00984 -0.02793 0.02189
F12 0.00166 0.00172 0.00039
F13 -0.00012 0.00293 0.00275
F14 -0.00281 -0.04567 -0.07935
F15 0.00146 0.00029 -0.00264
F16 -0.00126 0.00542 -0.00692
F17 0.00150 0.00178 0.00130
F18 0.00024 0.00267 -0.00438
F19 -0.00136 -0.00285 0.00348
F20 -0.00171 -0.00353 -0.00494
F21 0.01665 0.01331 -0.00719
F22 -0.00044 0.00020 -0.00001
F23 -0.00303 -0.00139 0.00200
F24 0.00059 0.00134 -0.00392
F25 -0.00004 0.00080 -0.00322
F26 -0.01100 0.03875 0.01469
F27 0.00318 0.00658 0.00626
F28 -0.00154 -0.00264 0.00544
F29 0.00038 -0.00180 0.00189
F30 0.00309 -0.00549 -0.00021
Si1 -0.00102 0.00276 0.00248
Si2 0.00281 0.01637 0.04839
Si3 -0.00468 0.00517 -0.00922
Se1 -0.00583 0.00070 -0.01275
Se2 -0.00110 -0.00141 -0.00321
Se3 -0.01485 0.00129 0.00399
Y1 0.00425 -0.00530 0.00371
Y2 -0.00042 0.00931 0.01048

F14 moved by -0.00087 -0.00354 -0.01455
F1 0.00540 -0.00522 -0.00281
F2 -0.00430 0.00661 0.00899
F3 0.00048 -0.00050 0.00035
F4 -0.00231 -0.00054 0.00568
F5 0.00041 -0.00243 0.00446
F6 -0.00301 0.00303 0.00004
F7 0.00687 -0.00278 -0.00174
F8 0.00340 0.00353 -0.00233
F9 0.01524 -0.00314 0.00085
F10 -0.00136 0.00068 0.00060
F11 0.00975 0.02754 -0.02273
F12 0.00158 0.00174 -0.00196
F13 -0.00018 0.00018 -0.00136
F14 0.00325 0.04673 0.07874
F15 0.00081 0.00032 -0.00552
F16 -0.00075 0.00675 -0.00981
F17 0.00102 0.00090 0.00124
F18 0.00163 -0.00279 0.00032
F19 -0.00110 -0.00325 0.00339
F20 -0.00154 -0.00509 -0.00792
F21 -0.01594 -0.01303 0.00572
F22 0.00028 -0.00194 0.00057
F23 0.00301 0.00115 -0.00020
F24 -0.00021 -0.00240 0.00338
F25 -0.00026 -0.00339 0.00287
F26 0.00887 -0.03801 -0.01813
F27 -0.00216 -0.00633 -0.00566
F28 -0.00180 -0.00028 0.00087
F29 0.00114 -0.00070 -0.00111
F30 0.00322 -0.00629 -0.00262
Si1 -0.00270 -0.00281 -0.00412
Si2 -0.00146 -0.01342 -0.04136
Si3 -0.00386 0.00611 0.00363
Se1 -0.00368 0.00220 0.00931
Se2 -0.00097 0.00515 -0.00371
Se3 -0.01482 0.00294 0.01497
Y1 -0.00374 0.00477 -0.00054
Y2 -0.00020 -0.00603 -0.01238

F15 moved by 0.01500 0.00001 -0.00001
F1 -0.00113 0.00106 0.00079
F2 -0.00052 0.00006 0.00075
F3 0.00069 -0.00023 0.00140
F4 0.00021 -0.00002 0.00153
F5 -0.00713 -0.00307 0.00578
F6 0.00021 -0.00018 0.00006
F7 0.00744 -0.00317 -0.00130
F8 0.00161 -0.00026 -0.00030
F9 0.01459 -0.00276 0.00091
F10 0.00104 -0.00066 -0.00218
F11 -0.00020 -0.00064 -0.00007
F12 0.02504 0.00686 0.01865
F13 0.00217 0.00404 -0.00246
F14 0.00018 0.00081 -0.00003
F15 -0.31961 0.07400 -0.26068
F16 0.00115 0.00870 -0.00956
F17 0.00128 0.00128 0.00171
F18 0.00045 -0.00016 -0.00156
F19 -0.00059 -0.00393 0.00573
F20 -0.00145 -0.00532 -0.00750
F21 0.00030 0.00014 -0.00029
F22 0.00024 -0.00096 -0.00015
F23 0.00015 0.00005 0.00082
F24 0.00021 -0.00070 0.00004
F25 -0.00051 -0.00143 0.00057
F26 -0.00077 -0.00031 -0.00113
F27 0.00073 0.00043 0.00024
F28 -0.00198 -0.00157 0.00296
F29 0.00146 -0.00229 -0.00182
F30 0.01377 -0.02163 0.01031
Si1 -0.00341 -0.00026 0.00047
Si2 0.00069 0.00207 0.00193
Si3 0.28417 -0.05866 0.22854
Se1 -0.00320 0.00299 -0.00022
Se2 -0.00125 0.00277 -0.00698
Se3 -0.01712 0.00137 0.01344
Y1 0.00087 0.00035 0.00211
Y2 0.00025 0.00122 -0.00253

F15 moved by -0.01500 -0.00001 0.00001
F1 0.00004 0.00043 -0.00054
F2 -0.00093 0.00019 0.00007
F3 0.00023 0.00000 0.00093
F4 -0.00009 -0.00023 0.00069
F5 0.00816 -0.00158 0.00721
F6 0.00100 -0.00047 0.00021
F7 0.00658 -0.00239 -0.00089
F8 -0.00029 -0.00092 -0.00155
F9 0.01615 -0.00344 0.00179
F10 -0.00202 0.00398 0.00794
F11 -0.00014 -0.00042 -0.00047
F12 -0.02254 -0.00369 -0.02089
F13 -0.00247 -0.00088 0.00380
F14 0.00023 0.00065 -0.00067
F15 0.33579 -0.07891 0.27200
F16 -0.00312 0.00355 -0.00717
F17 0.00124 0.00141 0.00083
F18 0.00140 0.00005 -0.00250
F19 -0.00186 -0.00217 0.00118
F20 -0.00181 -0.00330 -0.00536
F21 0.00050 0.00028 -0.00094
F22 -0.00040 -0.00078 0.00071
F23 -0.00012 -0.00030 0.00096
F24 0.00018 -0.00032 -0.00057
F25 0.00021 -0.00114 -0.00092
F26 -0.00109 -0.00008 -0.00274
F27 0.00040 0.00008 0.00059
F28 -0.00135 -0.00137 0.00336
F29 0.00005 -0.00022 0.00258
F30 -0.00752 0.01020 -0.01340
Si1 -0.00030 0.00021 -0.00211
Si2 0.00075 0.00170 0.00513
Si3 -0.30601 0.07533 -0.25312
Se1 -0.00631 0.00002 -0.00321
Se2 -0.00082 0.00092 0.00002
Se3 -0.01252 0.00283 0.00556
Y1 -0.00035 -0.00089 0.00094
Y2 -0.00081 0.00169 0.00055

F15 moved by 0.00253 0.01479 0.00000
F1 -0.00038 0.00056 0.00013
F2 -0.00071 0.00009 0.00031
F3 0.00054 -0.00027 0.00088
F4 0.00006 0.00000 0.00139
F5 -0.00255 -0.01140 0.00366
F6 0.00082 -0.00016 0.00063
F7 0.00684 -0.00292 -0.00095
F8 0.00051 -0.00012 -0.00012
F9 0.01479 -0.00199 0.00148
F10 -0.00121 0.00064 0.00322
F11 -0.00017 -0.00044 -0.00010
F12 0.02295 -0.00384 0.01150
F13 0.00247 0.00415 -0.00177
F14 0.00019 0.00048 -0.00024
F15 0.02001 -0.05470 0.02341
F16 0.00132 0.00961 -0.00918
F17 0.00096 0.00118 0.00101
F18 0.00090 0.00048 -0.00262
F19 -0.00124 -0.00334 0.00356
F20 -0.00208 -0.00090 -0.00441
F21 0.00034 0.00014 -0.00072
F22 0.00011 0.00053 0.00035
F23 0.00013 -0.00091 0.00125
F24 0.00020 -0.00036 -0.00033
F25 -0.00016 -0.00105 -0.00045
F26 -0.00090 -0.00037 -0.00224
F27 0.00027 -0.00029 0.00083
F28 -0.00206 -0.00193 0.00474
F29 -0.00031 0.00118 0.00260
F30 -0.02119 0.00321 -0.01370
Si1 -0.00188 -0.00105 -0.00381
Si2 0.00078 0.00209 0.00371
Si3 -0.02027 0.06377 -0.02708
Se1 -0.00365 0.00341 -0.00450
Se2 -0.00071 0.00258 -0.00264
Se3 -0.01464 -0.00905 0.00797
Y1 0.00015 0.00023 0.00365
Y2 -0.00022 0.00079 -0.00141

F15 moved by -0.00253 -0.01479 0.00000
F1 -0.00071 0.00093 0.00012
F2 -0.00073 0.00017 0.00052
F3 0.00037 0.00004 0.00145
F4 0.00006 -0.00025 0.00084
F5 0.00348 0.00672 0.00917
F6 0.00040 -0.00048 -0.00036
F7 0.00717 -0.00264 -0.00124
F8 0.00081 -0.00105 -0.00172
F9 0.01598 -0.00422 0.00121
F10 0.00029 0.00264 0.00244
F11 -0.00018 -0.00062 -0.00043
F12 -0.01996 0.00739 -0.01313
F13 -0.00273 -0.00103 0.00309
F14 0.00022 0.00098 -0.00045
F15 -0.02025 0.05660 -0.03441
F16 -0.00324 0.00264 -0.00754
F17 0.00156 0.00151 0.00153
F18 0.00096 -0.00058 -0.00144
F19 -0.00122 -0.00276 0.00333
F20 -0.00115 -0.00776 -0.00845
F21 0.00046 0.00028 -0.00051
F22 -0.00027 -0.00228 0.00021
F23 -0.00009 0.00067 0.00053
F24 0.00019 -0.00066 -0.00020
F25 -0.00015 -0.00151 0.00011
F26 -0.00096 -0.00002 -0.00162
F27 0.00086 0.00079 0.00000
F28 -0.00128 -0.00101 0.00161
F29 0.00185 -0.00369 -0.00187
F30 0.02705 -0.01485 0.01071
Si1 -0.00186 0.00098 0.00217
Si2 0.00066 0.00167 0.00333
Si3 0.01469 -0.05398 0.02446
Se1 -0.00583 -0.00039 0.00101
Se2 -0.00138 0.00110 -0.00432
Se3 -0.01504 0.01330 0.01104
Y1 0.00036 -0.00077 -0.00060
Y2 -0.00034 0.00212 -0.00058

F15 moved by 0.00087 0.00354 0.01455
F1 -0.00142 0.00106 0.00228
F2 -0.00087 0.00016 0.00206
F3 0.00051 -0.00008 0.00185
F4 -0.00028 0.00038 0.00297
F5 0.01118 -0.01196 0.03664
F6 0.00086 0.00052 0.00136
F7 0.00606 -0.00199 -0.00039
F8 0.00058 -0.00002 0.00017
F9 0.01478 -0.00286 0.00036
F10 -0.00383 0.00518 0.00968
F11 -0.00014 0.00064 0.00273
F12 0.01734 0.00061 -0.00111
F13 -0.00219 -0.00200 -0.00174
F14 0.00029 0.00103 0.00103
F15 -0.25001 0.05795 -0.29647
F16 0.00106 0.00914 -0.01156
F17 0.00151 0.00127 0.00221
F18 0.00093 -0.00150 -0.00064
F19 -0.00019 -0.00470 0.00754
F20 -0.00128 -0.00564 -0.00899
F21 0.00132 -0.00006 0.00176
F22 -0.00010 -0.00060 0.00065
F23 -0.00062 0.00080 0.00187
F24 0.00030 -0.00094 0.00103
F25 -0.00079 -0.00225 0.00257
F26 -0.00035 -0.00056 0.00027
F27 0.00034 -0.00102 0.00312
F28 -0.00203 -0.00099 0.00399
F29 -0.00027 0.00164 0.00095
F30 0.00437 -0.00818 -0.00953
Si1 -0.00108 -0.00286 -0.00442
Si2 -0.00005 0.00216 -0.00387
Si3 0.22104 -0.04182 0.26459
Se1 -0.00399 -0.00299 -0.01137
Se2 -0.00063 0.00352 -0.01104
Se3 -0.01549 0.00168 0.02025
Y1 0.00345 0.00388 -0.00381
Y2 -0.00028 0.00139 -0.00698

F15 moved by -0.00087 -0.00354 -0.01455
F1 0.00033 0.00043 -0.00202
F2 -0.00057 0.00009 -0.00122
F3 0.00041 -0.00015 0.00047
F4 0.00040 -0.00064 -0.00073
F5 -0.01072 0.00774 -0.02514
F6 0.00038 -0.00117 -0.00108
F7 0.00795 -0.00356 -0.00179
F8 0.00074 -0.00115 -0.00199
F9 0.01598 -0.00334 0.00233
F10 0.00276 -0.00184 -0.00390
F11 -0.00022 -0.00170 -0.00326
F12 -0.01423 0.00290 -0.00026
F13 0.00188 0.00510 0.00319
F14 0.00012 0.00042 -0.00172
F15 0.26904 -0.06358 0.29952
F16 -0.00304 0.00306 -0.00520
F17 0.00101 0.00142 0.00033
F18 0.00093 0.00141 -0.00341
F19 -0.00223 -0.00142 -0.00057
F20 -0.00198 -0.00298 -0.00389
F21 -0.00052 0.00049 -0.00301
F22 -0.00005 -0.00113 -0.00006
F23 0.00067 -0.00107 -0.00007
F24 0.00009 -0.00007 -0.00156
F25 0.00048 -0.00031 -0.00291
F26 -0.00154 0.00019 -0.00413
F27 0.00079 0.00151 -0.00228
F28 -0.00132 -0.00192 0.00233
F29 0.00181 -0.00417 -0.00016
F30 0.00221 -0.00380 0.00693
Si1 -0.00266 0.00282 0.00268
Si2 0.00151 0.00160 0.01093
Si3 -0.24593 0.05912 -0.28080
Se1 -0.00548 0.00592 0.00784
Se2 -0.00146 0.00019 0.00407
Se3 -0.01418 0.00256 -0.00122
Y1 -0.00303 -0.00448 0.00682
Y2 -0.00027 0.00152 0.00495

F16 moved by 0.01500 0.00001 -0.00001
F1 -0.00035 0.00075 -0.00042
F2 -0.00069 0.00013 0.00012
F3 0.00039 0.00001 0.00116
F4 0.00029 -0.00007 0.00033
F5 0.00047 -0.00232 0.00667
F6 -0.00025 -0.00035 -0.00080
F7 0.00738 -0.00275 0.00012
F8 0.00156 -0.00060 -0.00162
F9 0.00892 -0.02371 0.02541
F10 0.00049 0.00093 0.00358
F11 -0.00011 -0.00070 -0.00085
F12 0.00199 0.00165 -0.00041
F13 -0.00487 -0.00218 0.00902
F14 0.00024 0.00089 -0.00066
F15 0.00324 0.00221 -0.00258
F16 -0.04830 -0.03142 0.02055
F17 0.00129 0.00142 0.00113
F18 0.00099 -0.00018 -0.00197
F19 -0.00128 -0.00224 0.00238
F20 -0.00736 0.00076 -0.00371
F21 0.00031 0.00025 -0.00085
F22 -0.00043 -0.00143 -0.00168
F23 0.00026 0.00103 -0.00002
F24 0.00020 -0.00063 -0.00052
F25 -0.00008 -0.00130 -0.00076
F26 -0.00087 -0.00027 -0.00216
F27 0.00067 0.00063 -0.00017
F28 0.00018 -0.00113 0.00296
F29 0.00051 0.00393 -0.00508
F30 0.00620 -0.00713 -0.00278
Si1 -0.00300 -0.00076 0.00507
Si2 0.00058 0.00189 0.00475
Si3 -0.00701 0.00643 -0.00545
Se1 -0.00556 0.00072 -0.00057
Se2 -0.00112 0.00108 -0.00187
Se3 0.04483 0.05257 -0.05049
Y1 0.00078 0.00014 0.00162
Y2 -0.00048 0.00172 0.00054

F16 moved by -0.01500 -0.00001 0.00001
F1 -0.00074 0.00074 0.00069
F2 -0.00076 0.00012 0.00071
F3 0.00053 -0.00025 0.00116
F4 -0.00017 -0.00019 0.00191
F5 0.00041 -0.00228 0.00595
F6 0.00149 -0.00030 0.00109
F7 0.00663 -0.00282 -0.00228
F8 -0.00025 -0.00058 -0.00020
F9 0.02155 0.01796 -0.02306
F10 -0.00139 0.00233 0.00215
F11 -0.00024 -0.00035 0.00034
F12 0.00124 0.00179 -0.00117
F13 0.00466 0.00531 -0.00744
F14 0.00016 0.00056 -0.00003
F15 -0.00103 -0.00169 -0.00561
F16 0.04764 0.04469 -0.03840
F17 0.00122 0.00126 0.00141
F18 0.00087 0.00008 -0.00208
F19 -0.00118 -0.00389 0.00452
F20 0.00398 -0.00957 -0.00917
F21 0.00050 0.00018 -0.00039
F22 0.00028 -0.00031 0.00227
F23 -0.00022 -0.00130 0.00182
F24 0.00020 -0.00038 -0.00001
F25 -0.00023 -0.00127 0.00043
F26 -0.00101 -0.00011 -0.00170
F27 0.00045 -0.00015 0.00103
F28 -0.00351 -0.00181 0.00343
F29 0.00102 -0.00647 0.00595
F30 0.00024 -0.00470 -0.00017
Si1 -0.00071 0.00073 -0.00685
Si2 0.00087 0.00186 0.00228
Si3 -0.00151 0.00494 -0.00006
Se1 -0.00391 0.00232 -0.00298
Se2 -0.00096 0.00264 -0.00511
Se3 -0.07569 -0.04956 0.07077
Y1 -0.00033 -0.00072 0.00138
Y2 -0.00008 0.00120 -0.00257

F16 moved by 0.00253 0.01479 0.00000
F1 -0.00034 0.00112 -0.00124
F2 -0.00057 0.00003 -0.00040
F3 0.00013 0.00073 0.00186
F4 0.00049 -0.00008 -0.00073
F5 -0.00010 -0.00180 0.00762
F6 -0.00074 -0.00030 -0.00182
F7 0.00584 -0.00269 -0.00198
F8 0.00188 -0.00053 -0.00261
F9 0.00222 0.00032 -0.00534
F10 -0.00267 0.00181 0.00052
F11 -0.00020 -0.00143 -0.00214
F12 0.00197 0.00319 0.00018
F13 -0.00227 -0.00967 0.01415
F14 0.00024 0.00112 -0.00117
F15 0.00397 0.00364 -0.00166
F16 -0.04740 -0.24552 0.17109
F17 0.00176 0.00195 0.00124
F18 0.00099 -0.00061 -0.00314
F19 -0.00127 -0.00020 0.00012
F20 0.00886 0.03882 -0.01500
F21 0.00000 0.00016 -0.00132
F22 -0.00051 -0.00195 -0.00257
F23 0.00037 0.00189 -0.00071
F24 0.00011 -0.00086 -0.00097
F25 0.00023 -0.00110 -0.00180
F26 -0.00071 -0.00040 -0.00258
F27 0.00086 0.00171 -0.00167
F28 -0.00148 -0.00187 0.00264
F29 0.00140 0.00460 -0.00799
F30 0.00207 -0.00640 0.00065
Si1 -0.00385 -0.00134 0.00992
Si2 0.00055 0.00217 0.00688
Si3 -0.00462 0.00153 -0.00927
Se1 -0.00192 0.00115 0.00497
Se2 -0.00158 -0.00196 -0.00022
Se3 0.03578 0.21037 -0.16256
Y1 0.00084 0.00101 0.00330
Y2 -0.00032 0.00140 0.00374

F16 moved by -0.00253 -0.01479 0.00000
F1 -0.00076 0.00037 0.00150
F2 -0.00088 0.00023 0.00123
F3 0.00079 -0.00097 0.00046
F4 -0.00037 -0.00018 0.00296
F5 0.00096 -0.00278 0.00501
F6 0.00197 -0.00035 0.00209
F7 0.00814 -0.00285 -0.00023
F8 -0.00057 -0.00064 0.00077
F9 0.02837 -0.00652 0.00787
F10 0.00178 0.00152 0.00522
F11 -0.00015 0.00037 0.00160
F12 0.00127 0.00027 -0.00177
F13 0.00196 0.01282 -0.01260
F14 0.00017 0.00034 0.00047
F15 -0.00182 -0.00312 -0.00656
F16 0.04330 0.24627 -0.17470
F17 0.00075 0.00073 0.00130
F18 0.00087 0.00051 -0.00091
F19 -0.00119 -0.00596 0.00684
F20 -0.01159 -0.04490 0.00168
F21 0.00080 0.00027 0.00008
F22 0.00036 0.00021 0.00314
F23 -0.00033 -0.00215 0.00250
F24 0.00028 -0.00015 0.00044
F25 -0.00054 -0.00146 0.00146
F26 -0.00117 0.00002 -0.00129
F27 0.00027 -0.00120 0.00251
F28 -0.00186 -0.00103 0.00365
F29 0.00012 -0.00712 0.00879
F30 0.00420 -0.00532 -0.00348
Si1 0.00013 0.00130 -0.01163
Si2 0.00090 0.00159 0.00019
Si3 -0.00387 0.00968 0.00378
Se1 -0.00756 0.00171 -0.00845
Se2 -0.00049 0.00566 -0.00677
Se3 -0.06359 -0.19711 0.16888
Y1 -0.00038 -0.00159 -0.00028
Y2 -0.00023 0.00151 -0.00573

F16 moved by 0.00087 0.00354 0.01455
F1 -0.00127 0.00068 0.00233
F2 -0.00136 0.00042 0.00228
F3 0.00036 0.00013 0.00179
F4 -0.00051 -0.00011 0.00360
F5 0.00135 -0.00211 0.00502
F6 0.00208 -0.00035 0.00214
F7 0.01053 -0.00374 0.00337
F8 -0.00059 -0.00067 0.00070
F9 0.02439 -0.01029 0.00102
F10 0.00110 0.00084 0.00413
F11 -0.00022 0.00058 0.00274
F12 0.00150 0.00128 -0.00200
F13 0.00119 0.00220 0.03385
F14 0.00016 0.00060 0.00095
F15 0.00071 0.00054 -0.00642
F16 0.01500 0.10846 -0.21030
F17 0.00106 0.00113 0.00188
F18 0.00169 -0.00070 -0.00019
F19 -0.00115 -0.00542 0.00667
F20 0.00444 0.01435 -0.03030
F21 0.00162 0.00050 0.00093
F22 -0.00011 -0.00138 0.00342
F23 -0.00027 -0.00082 0.00258
F24 0.00029 -0.00036 0.00103
F25 -0.00056 -0.00251 0.00308
F26 -0.00171 0.00022 -0.00011
F27 0.00017 -0.00179 0.00332
F28 -0.00123 -0.00225 0.00493
F29 0.00055 -0.00752 0.00733
F30 0.00224 -0.00509 -0.00277
Si1 -0.00005 0.00135 -0.01094
Si2 0.00103 0.00129 -0.00297
Si3 -0.00441 0.00597 0.00434
Se1 -0.00804 0.00518 -0.00951
Se2 0.00026 0.00349 -0.00990
Se3 -0.04827 -0.10519 0.19726
Y1 -0.00161 -0.00108 -0.00752
Y2 -0.00032 0.00219 -0.00774

F16 moved by -0.00087 -0.00354 -0.01455
F1 0.00018 0.00081 -0.00207
F2 -0.00008 -0.00016 -0.00145
F3 0.00056 -0.00037 0.00052
F4 0.00063 -0.00014 -0.00136
F5 -0.00051 -0.00249 0.00766
F6 -0.00085 -0.00030 -0.00185
F7 0.00362 -0.00184 -0.00537
F8 0.00190 -0.00050 -0.00252
F9 0.00634 0.00419 0.00172
F10 -0.00202 0.00243 0.00155
F11 -0.00013 -0.00164 -0.00326
F12 0.00174 0.00219 0.00044
F13 -0.00165 0.00081 -0.03440
F14 0.00025 0.00085 -0.00164
F15 0.00157 0.00007 -0.00173
F16 -0.01828 -0.10310 0.19941
F17 0.00145 0.00155 0.00066
F18 0.00016 0.00061 -0.00385
F19 -0.00131 -0.00073 0.00025
F20 -0.00777 -0.02303 0.01754
F21 -0.00082 -0.00007 -0.00217
F22 -0.00003 -0.00033 -0.00285
F23 0.00031 0.00053 -0.00078
F24 0.00010 -0.00065 -0.00157
F25 0.00025 -0.00004 -0.00343
F26 -0.00016 -0.00060 -0.00376
F27 0.00096 0.00227 -0.00247
F28 -0.00210 -0.00067 0.00139
F29 0.00097 0.00503 -0.00650
F30 0.00407 -0.00667 -0.00005
Si1 -0.00367 -0.00140 0.00916
Si2 0.00042 0.00247 0.01001
Si3 -0.00412 0.00530 -0.00999
Se1 -0.00150 -0.00214 0.00603
Se2 -0.00234 0.00022 0.00297
Se3 0.02002 0.11633 -0.18256
Y1 0.00210 0.00049 0.01060
Y2 -0.00024 0.00072 0.00571

F17 moved by 0.01500 0.00001 -0.00001
F1 -0.01436 -0.00174 -0.00025
F2 -0.00097 0.00011 0.00042
F3 0.04039 -0.00638 -0.00339
F4 0.00053 0.00072 0.00405
F5 0.00042 -0.00229 0.00651
F6 0.00035 -0.00032 0.00047
F7 0.00797 -0.00277 -0.00114
F8 0.00101 -0.00057 -0.00029
F9 0.01520 -0.00296 0.00144
F10 0.00046 0.00029 0.00219
F11 0.00102 0.00001 -0.00039
F12 0.00177 0.00168 -0.00063
F13 -0.00009 0.00178 0.00090
F14 0.00029 0.00167 -0.00033
F15 0.00116 0.00000 -0.00374
F16 -0.00097 0.00660 -0.00869
F17 -0.32564 -0.13035 -0.08164
F18 0.00100 -0.00039 -0.00179
F19 0.00233 0.01437 -0.00703
F20 -0.00193 -0.00358 -0.00563
F21 0.00072 0.00035 -0.00097
F22 -0.00033 -0.00139 0.00059
F23 -0.00007 0.00059 0.00119
F24 0.00212 -0.00117 -0.00047
F25 -0.00489 -0.00221 -0.00199
F26 -0.00085 -0.00010 -0.00206
F27 0.01116 0.00141 -0.00157
F28 -0.00151 -0.00080 0.00215
F29 0.00066 -0.00126 0.00082
F30 0.00324 -0.00599 -0.00137
Si1 -0.00109 -0.00035 -0.00384
Si2 -0.00100 0.00110 0.00460
Si3 -0.00470 0.00609 -0.00370
Se1 -0.00756 0.00297 0.00157
Se2 0.29037 0.11894 0.09108
Se3 -0.01458 0.00047 0.00850
Y1 0.00072 -0.00026 0.00234
Y2 -0.00235 0.00572 0.00212

F17 moved by -0.01500 -0.00001 0.00001
F1 0.01317 0.00303 0.00035
F2 -0.00051 0.00015 0.00039
F3 -0.03725 0.00595 0.00551
F4 -0.00041 -0.00097 -0.00180
F5 0.00044 -0.00230 0.00614
F6 0.00087 -0.00033 -0.00021
F7 0.00603 -0.00278 -0.00105
F8 0.00031 -0.00060 -0.00155
F9 0.01557 -0.00325 0.00126
F10 -0.00140 0.00305 0.00351
F11 -0.00138 -0.00110 -0.00012
F12 0.00147 0.00178 -0.00094
F13 -0.00020 0.00134 0.00049
F14 0.00012 -0.00022 -0.00036
F15 0.00112 0.00060 -0.00441
F16 -0.00104 0.00558 -0.00804
F17 0.30648 0.12146 0.07644
F18 0.00086 0.00029 -0.00227
F19 -0.00474 -0.02004 0.01371
F20 -0.00132 -0.00502 -0.00721
F21 0.00009 0.00008 -0.00027
F22 0.00017 -0.00035 -0.00003
F23 0.00011 -0.00084 0.00059
F24 -0.00175 0.00014 -0.00003
F25 0.00457 -0.00035 0.00142
F26 -0.00103 -0.00029 -0.00181
F27 -0.01008 -0.00078 0.00245
F28 -0.00183 -0.00214 0.00418
F29 0.00086 -0.00124 -0.00004
F30 0.00307 -0.00579 -0.00146
Si1 -0.00263 0.00031 0.00218
Si2 0.00249 0.00270 0.00242
Si3 -0.00385 0.00519 -0.00188
Se1 -0.00195 -0.00005 -0.00507
Se2 -0.27273 -0.10375 -0.08956
Se3 -0.01510 0.00372 0.01045
Y1 -0.00024 -0.00035 0.00077
Y2 0.00169 -0.00284 -0.00415

F17 moved by 0.00253 0.01479 0.00000
F1 0.00378 0.01681 0.01732
F2 -0.00144 0.00041 -0.00014
F3 -0.01002 -0.01272 -0.00459
F4 0.00044 0.00015 0.00297
F5 0.00042 -0.00225 0.00639
F6 0.00084 -0.00048 0.00103
F7 0.00688 -0.00208 -0.00118
F8 0.00070 -0.00054 -0.00029
F9 0.01539 -0.00294 0.00150
F10 -0.00004 0.00144 0.00230
F11 0.00045 0.00087 -0.00023
F12 0.00163 0.00163 -0.00070
F13 0.00000 0.00196 0.00097
F14 -0.00016 0.00236 -0.00024
F15 0.00108 0.00009 -0.00405
F16 -0.00092 0.00677 -0.00878
F17 -0.18055 -0.14801 -0.06741
F18 0.00134 -0.00060 -0.00196
F19 0.02381 0.01770 -0.00147
F20 -0.00180 -0.00313 -0.00509
F21 0.00074 0.00062 -0.00087
F22 -0.00030 -0.00151 0.00050
F23 0.00002 0.00061 0.00114
F24 0.00111 -0.00132 -0.00066
F25 -0.00239 -0.00519 -0.00499
F26 -0.00103 0.00000 -0.00219
F27 0.00345 0.00180 -0.00022
F28 -0.00156 -0.00009 0.00156
F29 0.00071 -0.00133 0.00096
F30 0.00314 -0.00587 -0.00146
Si1 -0.00181 0.00002 -0.00354
Si2 0.00057 -0.00024 0.00503
Si3 -0.00431 0.00591 -0.00300
Se1 -0.00446 -0.00243 0.00188
Se2 0.15828 0.12588 0.06131
Se3 -0.01498 -0.00028 0.00796
Y1 0.00047 -0.00081 0.00302
Y2 0.00055 0.00680 -0.00278

F17 moved by -0.00253 -0.01479 0.00000
F1 -0.00466 -0.01453 -0.01630
F2 0.00000 -0.00015 0.00098
F3 0.01062 0.01256 0.00685
F4 -0.00032 -0.00041 -0.00077
F5 0.00044 -0.00234 0.00627
F6 0.00039 -0.00018 -0.00076
F7 0.00715 -0.00349 -0.00100
F8 0.00061 -0.00063 -0.00156
F9 0.01537 -0.00327 0.00120
F10 -0.00089 0.00184 0.00339
F11 -0.00082 -0.00196 -0.00032
F12 0.00161 0.00183 -0.00087
F13 -0.00030 0.00115 0.00043
F14 0.00056 -0.00092 -0.00046
F15 0.00120 0.00051 -0.00410
F16 -0.00109 0.00541 -0.00795
F17 0.17384 0.14710 0.06650
F18 0.00051 0.00051 -0.00211
F19 -0.02511 -0.02293 0.00803
F20 -0.00145 -0.00550 -0.00778
F21 0.00006 -0.00018 -0.00037
F22 0.00015 -0.00022 0.00005
F23 0.00003 -0.00087 0.00065
F24 -0.00073 0.00033 0.00012
F25 0.00206 0.00269 0.00448
F26 -0.00085 -0.00038 -0.00168
F27 -0.00237 -0.00138 0.00108
F28 -0.00177 -0.00287 0.00480
F29 0.00081 -0.00117 -0.00018
F30 0.00317 -0.00592 -0.00137
Si1 -0.00193 -0.00005 0.00190
Si2 0.00089 0.00399 0.00202
Si3 -0.00423 0.00538 -0.00262
Se1 -0.00505 0.00560 -0.00540
Se2 -0.15210 -0.12040 -0.06506
Se3 -0.01469 0.00451 0.01102
Y1 0.00000 0.00020 0.00004
Y2 -0.00110 -0.00386 0.00086

F17 moved by 0.00087 0.00354 0.01455
F1 0.00223 0.01620 0.00891
F2 -0.00050 -0.00012 -0.00036
F3 -0.01973 -0.00922 -0.01203
F4 0.00050 0.00063 0.00369
F5 0.00017 -0.00242 0.00747
F6 0.00098 0.00000 0.00134
F7 0.00662 -0.00245 -0.00161
F8 0.00063 -0.00037 0.00028
F9 0.01569 -0.00296 0.00182
F10 -0.00054 -0.00002 0.00119
F11 0.00033 -0.00013 -0.00205
F12 0.00172 0.00162 -0.00017
F13 0.00037 0.00269 0.00281
F14 0.00003 0.00220 -0.00055
F15 0.00155 -0.00008 -0.00307
F16 -0.00112 0.00624 -0.00784
F17 -0.12579 -0.09029 -0.11207
F18 0.00048 -0.00064 -0.00054
F19 -0.01626 -0.01192 -0.00854
F20 -0.00188 -0.00244 -0.00410
F21 0.00011 0.00011 -0.00102
F22 0.00008 -0.00099 0.00154
F23 0.00000 0.00016 0.00154
F24 0.00070 -0.00197 -0.00065
F25 0.00383 -0.00276 0.01907
F26 -0.00091 -0.00020 -0.00175
F27 0.00640 0.00475 -0.00304
F28 -0.00172 0.00010 0.00109
F29 0.00052 -0.00140 0.00213
F30 0.00323 -0.00603 -0.00097
Si1 -0.00172 -0.00082 -0.00587
Si2 0.00036 0.00157 0.00632
Si3 -0.00484 0.00637 -0.00613
Se1 -0.00490 -0.00035 0.00685
Se2 0.14647 0.09105 0.10687
Se3 -0.01527 -0.00078 0.00451
Y1 -0.00044 0.00272 -0.00209
Y2 0.00264 0.00194 -0.00301

F17 moved by -0.00087 -0.00354 -0.01455
F1 -0.00313 -0.01402 -0.00839
F2 -0.00095 0.00039 0.00116
F3 0.02039 0.00888 0.01441
F4 -0.00037 -0.00089 -0.00148
F5 0.00069 -0.00217 0.00517
F6 0.00023 -0.00064 -0.00108
F7 0.00739 -0.00311 -0.00057
F8 0.00069 -0.00081 -0.00213
F9 0.01508 -0.00325 0.00088
F10 -0.00040 0.00334 0.00452
F11 -0.00069 -0.00093 0.00152
F12 0.00151 0.00184 -0.00140
F13 -0.00067 0.00042 -0.00142
F14 0.00037 -0.00074 -0.00016
F15 0.00072 0.00069 -0.00509
F16 -0.00089 0.00592 -0.00887
F17 0.12326 0.09025 0.11338
F18 0.00135 0.00055 -0.00352
F19 0.01353 0.00570 0.01540
F20 -0.00137 -0.00621 -0.00879
F21 0.00068 0.00032 -0.00025
F22 -0.00023 -0.00074 -0.00098
F23 0.00004 -0.00042 0.00024
F24 -0.00030 0.00097 0.00009
F25 -0.00396 0.00012 -0.01841
F26 -0.00096 -0.00018 -0.00214
F27 -0.00526 -0.00428 0.00388
F28 -0.00162 -0.00305 0.00526
F29 0.00101 -0.00110 -0.00136
F30 0.00307 -0.00575 -0.00186
Si1 -0.00202 0.00078 0.00424
Si2 0.00110 0.00216 0.00079
Si3 -0.00368 0.00490 0.00055
Se1 -0.00458 0.00337 -0.01042
Se2 -0.14335 -0.08508 -0.11395
Se3 -0.01440 0.00505 0.01446
Y1 0.00090 -0.00325 0.00516
Y2 -0.00318 0.00099 0.00115

F18 moved by 0.01500 0.00001 -0.00001
F1 -0.00374 0.00159 0.00252
F2 0.00475 -0.00030 -0.00268
F3 0.00057 -0.00037 0.00133
F4 0.00320 -0.00086 0.00053
F5 -0.00120 -0.00191 0.00698
F6 -0.00007 0.00377 -0.00218
F7 0.00732 -0.00308 -0.00098
F8 0.01389 -0.01360 -0.00251
F9 0.01508 -0.00247 0.00233
F10 -0.00036 0.00172 0.00323
F11 0.00011 0.00007 0.00006
F12 0.00144 0.00163 -0.00081
F13 0.00445 0.00213 0.00961
F14 0.00039 -0.00358 -0.00004
F15 0.00066 0.00035 -0.00406
F16 -0.00095 0.00614 -0.00758
F17 0.00133 0.00176 0.00071
F18 -0.10639 0.05170 0.02935
F19 -0.00161 -0.00245 0.00271
F20 -0.00186 -0.00344 -0.00535
F21 -0.00560 0.00127 -0.00194
F22 0.01382 0.00683 0.00039
F23 0.00109 -0.01095 0.00237
F24 0.00540 0.00555 0.00796
F25 0.00420 0.00416 -0.02582
F26 0.00973 0.00312 -0.00178
F27 0.00157 -0.00066 0.00296
F28 -0.00163 -0.00183 0.00364
F29 0.00195 -0.00097 0.00030
F30 0.00324 -0.00503 -0.00209
Si1 -0.01429 -0.00006 -0.00035
Si2 -0.00298 -0.00432 0.00210
Si3 -0.00236 0.00409 -0.00251
Se1 -0.00485 0.00290 -0.00365
Se2 -0.00244 -0.00108 -0.00082
Se3 -0.01682 -0.00264 0.00445
Y1 0.05871 -0.04418 -0.01128
Y2 0.01428 0.00500 -0.00709

F18 moved by -0.01500 -0.00001 0.00001
F1 0.00264 -0.00010 -0.00227
F2 -0.00613 0.00055 0.00343
F3 0.00034 0.00015 0.00099
F4 -0.00306 0.00061 0.00165
F5 0.00206 -0.00264 0.00566
F6 0.00117 -0.00441 0.00241
F7 0.00670 -0.00249 -0.00120
F8 -0.01261 0.01275 0.00071
F9 0.01564 -0.00372 0.00037
F10 -0.00057 0.00157 0.00247
F11 -0.00044 -0.00115 -0.00061
F12 0.00181 0.00183 -0.00075
F13 -0.00470 0.00097 -0.00805
F14 0.00003 0.00494 -0.00066
F15 0.00161 0.00025 -0.00409
F16 -0.00107 0.00604 -0.00913
F17 0.00119 0.00094 0.00182
F18 0.10503 -0.04847 -0.03212
F19 -0.00085 -0.00364 0.00416
F20 -0.00140 -0.00517 -0.00749
F21 0.00637 -0.00077 0.00071
F22 -0.01365 -0.00837 0.00019
F23 -0.00108 0.01047 -0.00056
F24 -0.00501 -0.00657 -0.00866
F25 -0.00463 -0.00666 0.02517
F26 -0.01164 -0.00363 -0.00217
F27 -0.00042 0.00113 -0.00206
F28 -0.00171 -0.00111 0.00270
F29 -0.00046 -0.00153 0.00050
F30 0.00308 -0.00675 -0.00073
Si1 0.01070 -0.00005 -0.00126
Si2 0.00429 0.00813 0.00504
Si3 -0.00620 0.00719 -0.00307
Se1 -0.00464 0.00013 0.00014
Se2 0.00036 0.00473 -0.00612
Se3 -0.01279 0.00680 0.01444
Y1 -0.05493 0.04004 0.01333
Y2 -0.01500 -0.00202 0.00511

F18 moved by 0.00253 0.01479 0.00000
F1 0.00335 0.00026 -0.00369
F2 -0.00345 0.00107 0.00496
F3 0.00092 -0.00105 0.00021
F4 -0.00180 0.00056 0.00090
F5 0.00248 0.00494 0.00000
F6 0.01375 0.01140 -0.00018
F7 0.00669 -0.00209 -0.00131
F8 -0.01508 0.01104 0.00157
F9 0.01672 -0.00409 0.00201
F10 -0.00039 0.00162 0.00188
F11 0.00024 0.00053 0.00186
F12 0.00275 0.00317 -0.00158
F13 -0.00435 -0.00176 -0.00692
F14 0.00072 0.01088 -0.00019
F15 0.00095 0.00086 -0.00567
F16 -0.00112 0.00556 -0.00876
F17 0.00093 0.00091 0.00072
F18 0.03213 -0.09663 0.01217
F19 -0.00112 -0.00300 0.00267
F20 -0.00133 -0.00527 -0.00763
F21 0.00538 0.01002 0.00991
F22 0.00168 -0.00783 0.00058
F23 0.00017 0.01124 0.00035
F24 0.00019 -0.00758 0.00293
F25 0.00502 -0.01369 -0.00176
F26 -0.00285 0.00353 0.00254
F27 -0.00102 0.00281 -0.00643
F28 -0.00170 -0.00056 0.00179
F29 0.00019 -0.00096 0.00308
F30 0.00389 -0.00589 -0.00315
Si1 -0.00299 -0.00520 -0.00492
Si2 -0.00436 -0.00328 -0.00846
Si3 -0.00738 0.00128 0.00584
Se1 -0.00561 -0.00318 0.00237
Se2 -0.00245 0.00542 -0.00025
Se3 -0.01543 0.00970 0.01245
Y1 -0.02249 0.03655 0.00544
Y2 -0.00320 0.02873 -0.01531

F18 moved by -0.00253 -0.01479 0.00000
F1 -0.00439 0.00121 0.00390
F2 0.00201 -0.00080 -0.00416
F3 -0.00001 0.00083 0.00210
F4 0.00191 -0.00084 0.00132
F5 -0.00166 -0.00975 0.01282
F6 -0.01218 -0.01169 0.00038
F7 0.00732 -0.00346 -0.00088
F8 0.01603 -0.01198 -0.00334
F9 0.01401 -0.00212 0.00068
F10 -0.00055 0.00168 0.00380
F11 -0.00059 -0.00158 -0.00241
F12 0.00048 0.00029 0.00002
F13 0.00404 0.00492 0.00833
F14 -0.00032 -0.00942 -0.00051
F15 0.00132 -0.00025 -0.00247
F16 -0.00089 0.00662 -0.00797
F17 0.00159 0.00177 0.00182
F18 -0.03109 0.09604 -0.01415
F19 -0.00134 -0.00311 0.00422
F20 -0.00192 -0.00336 -0.00524
F21 -0.00462 -0.00984 -0.01144
F22 -0.00186 0.00601 0.00000
F23 -0.00010 -0.01142 0.00143
F24 0.00024 0.00661 -0.00340
F25 -0.00553 0.01105 0.00175
F26 0.00095 -0.00397 -0.00645
F27 0.00211 -0.00228 0.00716
F28 -0.00164 -0.00236 0.00452
F29 0.00133 -0.00157 -0.00227
F30 0.00241 -0.00586 0.00033
Si1 -0.00082 0.00532 0.00319
Si2 0.00585 0.00689 0.01558
Si3 -0.00111 0.00994 -0.01153
Se1 -0.00389 0.00614 -0.00579
Se2 0.00037 -0.00168 -0.00672
Se3 -0.01419 -0.00546 0.00656
Y1 0.02460 -0.03809 -0.00278
Y2 0.00214 -0.02444 0.01159

F18 moved by 0.00087 0.00354 0.01455
F1 -0.00200 0.00041 0.00196
F2 0.00021 0.00089 -0.00115
F3 -0.00005 0.00146 0.00295
F4 0.00192 -0.00084 -0.00307
F5 0.00039 -0.00507 0.00595
F6 -0.00010 0.00117 -0.00497
F7 0.00693 -0.00298 -0.00034
F8 -0.00406 0.00463 -0.00625
F9 0.01983 -0.00325 0.00493
F10 0.00002 0.00228 0.00495
F11 0.00010 0.00081 0.00165
F12 0.00144 0.00139 -0.00047
F13 0.00518 -0.00154 0.00159
F14 0.00078 -0.00280 -0.00123
F15 0.00154 -0.00023 -0.00295
F16 -0.00098 0.00485 -0.00635
F17 0.00141 0.00128 0.00259
F18 0.03608 -0.01495 -0.10115
F19 -0.00070 -0.00467 0.00667
F20 -0.00112 -0.00259 -0.00390
F21 0.00070 0.00772 0.00224
F22 0.00277 -0.00054 -0.00363
F23 0.00003 0.00270 -0.00113
F24 0.00689 0.00361 0.00644
F25 -0.02305 -0.00297 0.02781
F26 -0.00077 0.00025 -0.00524
F27 0.00042 -0.00202 0.00412
F28 -0.00175 -0.00310 0.00599
F29 0.00122 -0.00045 -0.00159
F30 0.00289 -0.00786 0.00007
Si1 -0.00175 -0.00404 0.01018
Si2 -0.00392 -0.00332 0.00525
Si3 -0.00406 0.01048 -0.00574
Se1 -0.00470 0.00412 -0.01001
Se2 0.00124 0.00297 -0.01340
Se3 -0.02123 0.00079 0.00126
Y1 -0.02670 0.02621 0.03262
Y2 0.00496 -0.01480 0.04336

F18 moved by -0.00087 -0.00354 -0.01455
F1 0.00090 0.00108 -0.00170
F2 -0.00169 -0.00063 0.00204
F3 0.00096 -0.00169 -0.00063
F4 -0.00182 0.00058 0.00531
F5 0.00049 0.00048 0.00663
F6 0.00128 -0.00188 0.00524
F7 0.00708 -0.00258 -0.00185
F8 0.00538 -0.00583 0.00435
F9 0.01104 -0.00295 -0.00210
F10 -0.00096 0.00102 0.00076
F11 -0.00045 -0.00187 -0.00217
F12 0.00180 0.00206 -0.00111
F13 -0.00539 0.00456 -0.00022
F14 -0.00038 0.00435 0.00055
F15 0.00073 0.00082 -0.00522
F16 -0.00103 0.00731 -0.01037
F17 0.00110 0.00141 -0.00006
F18 -0.03477 0.01362 0.09891
F19 -0.00177 -0.00141 0.00017
F20 -0.00212 -0.00603 -0.00895
F21 0.00013 -0.00749 -0.00355
F22 -0.00297 -0.00126 0.00415
F23 0.00001 -0.00288 0.00289
F24 -0.00672 -0.00471 -0.00721
F25 0.02353 0.00050 -0.02899
F26 -0.00114 -0.00061 0.00140
F27 0.00071 0.00251 -0.00327
F28 -0.00159 0.00016 0.00035
F29 0.00032 -0.00204 0.00232
F30 0.00341 -0.00396 -0.00289
Si1 -0.00196 0.00401 -0.01180
Si2 0.00539 0.00707 0.00170
Si3 -0.00450 0.00086 0.00022
Se1 -0.00479 -0.00113 0.00650
Se2 -0.00331 0.00069 0.00653
Se3 -0.00854 0.00347 0.01771
Y1 0.02760 -0.02701 -0.02903
Y2 -0.00594 0.01937 -0.04663

F19 moved by 0.01500 0.00001 -0.00001
F1 0.00394 0.00598 -0.02078
F2 -0.00044 -0.00027 0.00066
F3 0.00073 -0.01505 0.00808
F4 0.00003 0.00015 0.00139
F5 0.00043 -0.00237 0.00662
F6 0.00037 -0.00017 -0.00023
F7 0.01186 0.00071 -0.00006
F8 0.00075 -0.00059 -0.00092
F9 0.01539 -0.00312 0.00139
F10 0.00591 0.00318 0.00168
F11 0.00020 -0.00113 -0.00064
F12 0.00180 0.00177 -0.00071
F13 -0.00011 0.00165 0.00107
F14 0.00055 0.00034 -0.00041
F15 0.00176 0.00018 -0.00306
F16 -0.00105 0.00607 -0.00829
F17 0.00469 0.02521 -0.02003
F18 0.00055 0.00013 -0.00152
F19 -0.06258 -0.00591 0.02142
F20 -0.00170 -0.00431 -0.00640
F21 0.00030 -0.00010 -0.00070
F22 -0.00003 -0.00064 0.00049
F23 -0.00003 -0.00031 0.00097
F24 0.00062 -0.00070 -0.00005
F25 -0.00396 -0.00203 0.00342
F26 -0.00084 -0.00031 -0.00180
F27 0.00564 0.00108 0.00337
F28 -0.00160 -0.00125 0.00329
F29 0.00069 -0.00122 0.00051
F30 0.00329 -0.00600 -0.00135
Si1 -0.00151 -0.00036 -0.00115
Si2 -0.00016 0.00313 0.00355
Si3 -0.00504 0.00588 -0.00353
Se1 -0.01145 0.00042 -0.00212
Se2 0.04747 -0.01225 0.00646
Se3 -0.01472 0.00226 0.00898
Y1 0.00011 0.00081 0.00007
Y2 -0.00185 -0.00084 0.00034

F19 moved by -0.01500 -0.00001 0.00001
F1 -0.00502 -0.00444 0.02147
F2 -0.00102 0.00055 0.00016
F3 0.00000 0.01462 -0.00562
F4 0.00008 -0.00043 0.00080
F5 0.00043 -0.00222 0.00600
F6 0.00085 -0.00048 0.00048
F7 0.00219 -0.00612 -0.00210
F8 0.00057 -0.00059 -0.00094
F9 0.01537 -0.00309 0.00130
F10 -0.00655 0.00020 0.00394
F11 -0.00055 0.00012 0.00016
F12 0.00144 0.00169 -0.00086
F13 -0.00019 0.00146 0.00030
F14 -0.00014 0.00111 -0.00028
F15 0.00049 0.00042 -0.00513
F16 -0.00095 0.00613 -0.00847
F17 -0.00235 -0.02324 0.02287
F18 0.00131 -0.00023 -0.00257
F19 0.06008 -0.00114 -0.01337
F20 -0.00155 -0.00430 -0.00646
F21 0.00051 0.00054 -0.00055
F22 -0.00013 -0.00111 0.00006
F23 0.00008 0.00006 0.00081
F24 -0.00024 -0.00029 -0.00050
F25 0.00379 -0.00048 -0.00394
F26 -0.00103 -0.00006 -0.00209
F27 -0.00431 -0.00064 -0.00233
F28 -0.00173 -0.00166 0.00302
F29 0.00084 -0.00127 0.00024
F30 0.00302 -0.00578 -0.00149
Si1 -0.00223 0.00033 -0.00045
Si2 0.00162 0.00057 0.00350
Si3 -0.00348 0.00541 -0.00199
Se1 0.00195 0.00251 -0.00141
Se2 -0.04977 0.01752 -0.01536
Se3 -0.01495 0.00192 0.01005
Y1 0.00038 -0.00145 0.00309
Y2 0.00123 0.00384 -0.00233

F19 moved by 0.00253 0.01479 0.00000
F1 -0.00065 -0.00901 0.00676
F2 -0.00127 0.00118 0.00008
F3 -0.01220 0.02597 -0.01021
F4 -0.00022 -0.00096 -0.00029
F5 0.00069 -0.00214 0.00499
F6 0.00038 -0.00067 -0.00048
F7 0.01443 0.00277 0.00055
F8 0.00071 -0.00075 -0.00164
F9 0.01504 -0.00275 0.00106
F10 0.00296 0.00228 0.00344
F11 -0.00006 0.00225 0.00187
F12 0.00140 0.00149 -0.00140
F13 -0.00032 0.00126 -0.00118
F14 0.00028 0.00088 -0.00021
F15 0.00038 0.00013 -0.00548
F16 -0.00019 0.00886 -0.01149
F17 0.01840 0.02237 -0.01614
F18 0.00145 -0.00006 -0.00363
F19 -0.01405 -0.20265 0.16065
F20 -0.00145 -0.00335 -0.00587
F21 0.00067 0.00089 -0.00073
F22 -0.00026 -0.00121 -0.00071
F23 0.00007 0.00009 0.00037
F24 -0.00007 0.00049 -0.00099
F25 0.00415 0.00033 -0.00776
F26 -0.00094 0.00007 -0.00271
F27 0.00097 -0.00463 0.00519
F28 -0.00122 -0.00065 0.00293
F29 0.00096 -0.00104 -0.00095
F30 0.00303 -0.00573 -0.00213
Si1 -0.00204 0.00077 0.00225
Si2 0.00131 -0.00143 0.00349
Si3 -0.00340 0.00576 0.00123
Se1 -0.00789 0.00011 -0.00755
Se2 -0.00414 0.15779 -0.13230
Se3 -0.01515 -0.00146 0.01278
Y1 0.00095 -0.00305 0.00673
Y2 -0.00269 0.00580 -0.00052

F19 moved by -0.00253 -0.01479 0.00000
F1 -0.00037 0.01047 -0.00670
F2 -0.00018 -0.00091 0.00076
F3 0.01378 -0.02749 0.01318
F4 0.00034 0.00070 0.00250
F5 0.00017 -0.00245 0.00765
F6 0.00083 0.00002 0.00074
F7 -0.00010 -0.00810 -0.00265
F8 0.00061 -0.00043 -0.00021
F9 0.01571 -0.00346 0.00163
F10 -0.00389 0.00097 0.00223
F11 -0.00029 -0.00330 -0.00236
F12 0.00184 0.00197 -0.00017
F13 0.00002 0.00184 0.00256
F14 0.00013 0.00056 -0.00048
F15 0.00190 0.00046 -0.00267
F16 -0.00179 0.00339 -0.00533
F17 -0.01667 -0.02062 0.01949
F18 0.00041 -0.00003 -0.00046
F19 0.01081 0.20417 -0.16454
F20 -0.00180 -0.00525 -0.00698
F21 0.00014 -0.00045 -0.00051
F22 0.00011 -0.00053 0.00126
F23 -0.00003 -0.00034 0.00141
F24 0.00046 -0.00148 0.00045
F25 -0.00434 -0.00283 0.00728
F26 -0.00094 -0.00045 -0.00116
F27 0.00013 0.00506 -0.00432
F28 -0.00211 -0.00230 0.00341
F29 0.00057 -0.00146 0.00171
F30 0.00328 -0.00606 -0.00071
Si1 -0.00169 -0.00080 -0.00387
Si2 0.00014 0.00517 0.00352
Si3 -0.00514 0.00555 -0.00680
Se1 -0.00162 0.00304 0.00400
Se2 0.00252 -0.15980 0.13496
Se3 -0.01452 0.00563 0.00624
Y1 -0.00045 0.00241 -0.00360
Y2 0.00205 -0.00285 -0.00144

F19 moved by 0.00087 0.00354 0.01455
F1 -0.01370 -0.00070 0.02062
F2 0.00014 -0.00105 0.00041
F3 0.00143 0.00848 -0.02400
F4 0.00039 0.00096 0.00320
F5 -0.00005 -0.00263 0.00887
F6 0.00155 0.00025 0.00196
F7 0.00844 -0.00112 -0.00213
F8 0.00020 -0.00016 0.00080
F9 0.01607 -0.00335 0.00201
F10 -0.00430 -0.00113 -0.00053
F11 -0.00018 -0.00261 -0.00363
F12 0.00195 0.00185 0.00042
F13 0.00041 0.00263 0.00428
F14 -0.00003 0.00179 -0.00051
F15 0.00315 0.00000 -0.00045
F16 -0.00184 0.00363 -0.00508
F17 -0.00456 0.00409 -0.01418
F18 0.00035 -0.00069 0.00104
F19 0.01170 0.10932 -0.20641
F20 -0.00187 -0.00399 -0.00541
F21 -0.00004 -0.00051 -0.00055
F22 0.00019 -0.00060 0.00215
F23 -0.00003 -0.00023 0.00197
F24 0.00066 -0.00252 0.00013
F25 -0.00927 -0.00566 0.01272
F26 -0.00099 -0.00039 -0.00073
F27 0.00271 0.00406 -0.00344
F28 -0.00168 -0.00094 0.00135
F29 0.00038 -0.00155 0.00326
F30 0.00346 -0.00636 -0.00034
Si1 -0.00193 -0.00123 -0.00756
Si2 -0.00001 0.00450 0.00506
Si3 -0.00595 0.00649 -0.00988
Se1 -0.00459 0.00360 0.01214
Se2 0.00841 -0.11998 0.21169
Se3 -0.01500 0.00349 0.00245
Y1 -0.00112 0.00421 -0.00701
Y2 0.00556 -0.00198 -0.00470

F19 moved by -0.00087 -0.00354 -0.01455
F1 0.01192 0.00211 -0.01934
F2 -0.00158 0.00129 0.00040
F3 -0.00048 -0.00846 0.02604
F4 -0.00027 -0.00121 -0.00102
F5 0.00091 -0.00196 0.00375
F6 -0.00032 -0.00090 -0.00170
F7 0.00553 -0.00441 -0.00007
F8 0.00111 -0.00102 -0.00265
F9 0.01468 -0.00286 0.00069
F10 0.00336 0.00445 0.00630
F11 -0.00016 0.00154 0.00306
F12 0.00129 0.00161 -0.00199
F13 -0.00071 0.00048 -0.00290
F14 0.00043 -0.00032 -0.00020
F15 -0.00093 0.00061 -0.00779
F16 -0.00016 0.00859 -0.01168
F17 0.00707 -0.00114 0.01639
F18 0.00151 0.00060 -0.00512
F19 -0.01340 -0.10766 0.20625
F20 -0.00139 -0.00462 -0.00744
F21 0.00083 0.00094 -0.00071
F22 -0.00034 -0.00114 -0.00160
F23 0.00007 -0.00003 -0.00020
F24 -0.00026 0.00150 -0.00068
F25 0.00892 0.00308 -0.01302
F26 -0.00088 0.00001 -0.00315
F27 -0.00157 -0.00358 0.00427
F28 -0.00167 -0.00201 0.00502
F29 0.00115 -0.00095 -0.00250
F30 0.00284 -0.00541 -0.00250
Si1 -0.00182 0.00119 0.00596
Si2 0.00144 -0.00073 0.00208
Si3 -0.00256 0.00478 0.00432
Se1 -0.00482 -0.00064 -0.01574
Se2 -0.01058 0.11544 -0.21191
Se3 -0.01466 0.00072 0.01652
Y1 0.00160 -0.00479 0.01012
Y2 -0.00609 0.00492 0.00274

F20 moved by 0.01500 0.00001 -0.00001
F1 -0.00062 0.00082 0.00003
F2 -0.00063 0.00009 0.00026
F3 0.00057 0.00065 0.00240
F4 0.00014 -0.00007 0.00095
F5 0.00002 -0.00245 0.00670
F6 0.00033 -0.00030 0.00005
F7 0.00703 -0.00287 -0.00110
F8 0.00089 -0.00057 -0.00089
F9 0.02704 0.01927 0.03484
F10 -0.00061 0.00147 0.00257
F11 -0.00011 -0.00058 -0.00046
F12 0.00195 0.00167 -0.00056
F13 -0.00507 -0.00613 -0.00393
F14 0.00022 0.00067 -0.00042
F15 0.00131 -0.00018 -0.00362
F16 -0.00659 0.01752 -0.00448
F17 0.00096 0.00122 0.00106
F18 0.00070 0.00028 -0.00157
F19 -0.00130 -0.00285 0.00315
F20 -0.04904 -0.03516 -0.03420
F21 0.00028 0.00019 -0.00073
F22 -0.00006 -0.00035 -0.00058
F23 0.00000 -0.00042 0.00081
F24 0.00024 -0.00047 -0.00034
F25 -0.00026 -0.00109 -0.00044
F26 -0.00078 -0.00025 -0.00214
F27 0.00052 0.00020 0.00036
F28 -0.00100 -0.00215 0.00366
F29 -0.00018 -0.00032 0.00036
F30 0.00327 -0.00515 -0.00102
Si1 -0.00187 -0.00063 -0.00047
Si2 0.00058 0.00194 0.00400
Si3 -0.00474 0.00582 -0.00439
Se1 -0.00474 0.00223 -0.00161
Se2 -0.00025 0.00140 -0.00306
Se3 0.03099 0.00554 0.00237
Y1 0.00122 -0.00053 0.00346
Y2 -0.00039 0.00153 -0.00100

F20 moved by -0.01500 -0.00001 0.00001
F1 -0.00049 0.00068 0.00023
F2 -0.00082 0.00017 0.00059
F3 0.00034 -0.00083 -0.00001
F4 -0.00003 -0.00019 0.00130
F5 0.00087 -0.00212 0.00593
F6 0.00091 -0.00035 0.00023
F7 0.00698 -0.00269 -0.00108
F8 0.00042 -0.00061 -0.00095
F9 0.00282 -0.02611 -0.03320
F10 -0.00033 0.00183 0.00312
F11 -0.00025 -0.00048 -0.00005
F12 0.00129 0.00181 -0.00102
F13 0.00499 0.00949 0.00557
F14 0.00018 0.00079 -0.00027
F15 0.00095 0.00082 -0.00456
F16 0.00475 -0.00521 -0.01227
F17 0.00156 0.00148 0.00149
F18 0.00117 -0.00040 -0.00247
F19 -0.00116 -0.00324 0.00373
F20 0.04629 0.02545 0.02067
F21 0.00053 0.00024 -0.00050
F22 -0.00009 -0.00143 0.00119
F23 0.00004 0.00018 0.00099
F24 0.00015 -0.00055 -0.00018
F25 -0.00004 -0.00149 0.00013
F26 -0.00110 -0.00012 -0.00170
F27 0.00060 0.00029 0.00049
F28 -0.00232 -0.00083 0.00271
F29 0.00170 -0.00221 0.00044
F30 0.00299 -0.00658 -0.00182
Si1 -0.00185 0.00063 -0.00122
Si2 0.00088 0.00182 0.00300
Si3 -0.00381 0.00538 -0.00113
Se1 -0.00474 0.00081 -0.00192
Se2 -0.00180 0.00221 -0.00396
Se3 -0.06063 0.00003 0.01812
Y1 -0.00079 -0.00005 -0.00058
Y2 -0.00017 0.00139 -0.00103

F20 moved by 0.00253 0.01479 0.00000
F1 -0.00211 0.00194 0.00179
F2 -0.00112 0.00025 0.00182
F3 0.00007 0.00308 0.00598
F4 -0.00025 -0.00028 0.00251
F5 0.00167 -0.00071 0.00538
F6 0.00069 -0.00067 0.00018
F7 0.00703 -0.00287 -0.00121
F8 0.00071 -0.00106 -0.00088
F9 0.03026 -0.00470 0.00978
F10 -0.00074 0.00187 0.00261
F11 -0.00031 -0.00040 0.00115
F12 0.00181 0.00345 -0.00183
F13 0.00803 0.01671 0.01464
F14 0.00015 0.00097 0.00037
F15 0.00014 0.00385 -0.00619
F16 0.00296 0.04773 0.00078
F17 0.00192 0.00239 0.00286
F18 0.00174 -0.00109 0.00002
F19 -0.00125 -0.00206 0.00349
F20 -0.03871 -0.21965 -0.16499
F21 0.00123 0.00048 0.00049
F22 -0.00034 -0.00371 0.00272
F23 0.00014 0.00143 0.00111
F24 0.00026 -0.00071 0.00076
F25 -0.00036 -0.00250 0.00267
F26 -0.00160 0.00022 -0.00024
F27 0.00083 0.00036 0.00125
F28 -0.00162 -0.00203 0.00298
F29 0.00102 -0.00595 -0.00542
F30 0.00125 -0.00281 -0.00203
Si1 -0.00203 0.00323 -0.00052
Si2 0.00088 0.00161 -0.00089
Si3 -0.00335 -0.00287 0.00237
Se1 -0.00447 0.00161 -0.00172
Se2 0.00067 -0.00426 -0.01125
Se3 -0.00368 0.16599 0.14393
Y1 -0.00149 -0.00133 -0.00934
Y2 -0.00003 0.00250 -0.00511

F20 moved by -0.00253 -0.01479 0.00000
F1 0.00100 -0.00044 -0.00153
F2 -0.00033 0.00000 -0.00099
F3 0.00086 -0.00329 -0.00359
F4 0.00037 0.00003 -0.00028
F5 -0.00080 -0.00386 0.00725
F6 0.00053 0.00002 0.00009
F7 0.00696 -0.00267 -0.00097
F8 0.00061 -0.00012 -0.00097
F9 0.00036 -0.00139 -0.00724
F10 -0.00018 0.00146 0.00311
F11 -0.00004 -0.00066 -0.00169
F12 0.00143 0.00002 0.00025
F13 -0.00827 -0.01356 -0.01321
F14 0.00026 0.00049 -0.00107
F15 0.00208 -0.00318 -0.00201
F16 -0.00529 -0.03807 -0.01799
F17 0.00059 0.00031 -0.00030
F18 0.00012 0.00099 -0.00406
F19 -0.00121 -0.00404 0.00340
F20 0.03716 0.22146 0.16363
F21 -0.00043 -0.00005 -0.00173
F22 0.00018 0.00195 -0.00215
F23 -0.00009 -0.00168 0.00067
F24 0.00013 -0.00030 -0.00129
F25 0.00005 -0.00007 -0.00300
F26 -0.00028 -0.00060 -0.00363
F27 0.00031 0.00016 -0.00042
F28 -0.00172 -0.00086 0.00332
F29 0.00049 0.00345 0.00616
F30 0.00503 -0.00890 -0.00081
Si1 -0.00170 -0.00326 -0.00114
Si2 0.00057 0.00216 0.00796
Si3 -0.00514 0.01404 -0.00787
Se1 -0.00502 0.00127 -0.00175
Se2 -0.00274 0.00791 0.00423
Se3 -0.02726 -0.16986 -0.13579
Y1 0.00194 0.00075 0.01231
Y2 -0.00053 0.00041 0.00311

F20 moved by 0.00087 0.00354 0.01455
F1 -0.00297 0.00235 0.00336
F2 -0.00144 0.00038 0.00316
F3 0.00022 0.00503 0.00854
F4 -0.00060 -0.00014 0.00420
F5 0.00239 -0.00035 0.00507
F6 0.00193 -0.00056 0.00183
F7 0.00802 -0.00360 -0.00081
F8 -0.00023 -0.00097 0.00028
F9 0.03571 0.00286 0.00813
F10 -0.00063 0.00132 0.00238
F11 -0.00042 0.00005 0.00305
F12 0.00182 0.00357 -0.00252
F13 0.01545 0.02819 0.02321
F14 0.00011 0.00086 0.00130
F15 -0.00013 0.00328 -0.00758
F16 0.00250 0.00805 -0.02780
F17 0.00218 0.00279 0.00367
F18 0.00216 -0.00164 0.00125
F19 -0.00121 -0.00226 0.00432
F20 -0.03693 -0.20644 -0.24506
F21 0.00197 0.00061 0.00160
F22 -0.00044 -0.00383 0.00472
F23 -0.00006 0.00100 0.00231
F24 0.00033 -0.00067 0.00170
F25 -0.00062 -0.00328 0.00493
F26 -0.00205 0.00044 0.00120
F27 0.00066 -0.00068 0.00291
F28 -0.00102 -0.00358 0.00425
F29 0.00000 -0.00407 0.00586
F30 0.00006 -0.00131 -0.00283
Si1 -0.00080 0.00310 -0.00688
Si2 0.00103 0.00141 -0.00560
Si3 -0.00381 -0.00343 0.00585
Se1 -0.00560 0.00516 -0.00500
Se2 0.00182 -0.00616 -0.01618
Se3 -0.01687 0.17092 0.23738
Y1 -0.00257 -0.00118 -0.01647
Y2 0.00005 0.00275 -0.00974

F20 moved by -0.00087 -0.00354 -0.01455
F1 0.00186 -0.00085 -0.00310
F2 0.00000 -0.00013 -0.00234
F3 0.00077 -0.00518 -0.00606
F4 0.00073 -0.00012 -0.00197
F5 -0.00155 -0.00426 0.00760
F6 -0.00070 -0.00009 -0.00154
F7 0.00601 -0.00197 -0.00137
F8 0.00154 -0.00020 -0.00209
F9 -0.00554 -0.00932 -0.00565
F10 -0.00031 0.00198 0.00330
F11 0.00007 -0.00112 -0.00359
F12 0.00141 -0.00014 0.00096
F13 -0.01605 -0.02567 -0.02225
F14 0.00030 0.00059 -0.00200
F15 0.00242 -0.00272 -0.00056
F16 -0.00455 0.00445 0.01153
F17 0.00034 -0.00008 -0.00110
F18 -0.00031 0.00156 -0.00531
F19 -0.00126 -0.00382 0.00254
F20 0.03635 0.21454 0.24659
F21 -0.00118 -0.00019 -0.00285
F22 0.00030 0.00214 -0.00417
F23 0.00010 -0.00129 -0.00051
F24 0.00006 -0.00034 -0.00224
F25 0.00032 0.00073 -0.00529
F26 0.00018 -0.00083 -0.00508
F27 0.00048 0.00119 -0.00209
F28 -0.00231 0.00067 0.00204
F29 0.00153 0.00159 -0.00523
F30 0.00628 -0.01052 0.00001
Si1 -0.00294 -0.00315 0.00509
Si2 0.00042 0.00236 0.01267
Si3 -0.00473 0.01484 -0.01151
Se1 -0.00391 -0.00218 0.00159
Se2 -0.00390 0.00977 0.00922
Se3 -0.01466 -0.18300 -0.23256
Y1 0.00306 0.00061 0.01959
Y2 -0.00060 0.00014 0.00774

F21 moved by 0.01500 0.00001 -0.00001
F1 -0.00149 0.00164 -0.00057
F2 0.01602 -0.00111 -0.00080
F3 0.00118 -0.00106 0.00090
F4 0.00270 -0.00100 -0.00172
F5 -0.00211 -0.00288 0.00911
F6 -0.00172 -0.00106 -0.00102
F7 0.00789 -0.00245 -0.00042
F8 0.00286 -0.00080 -0.00212
F9 0.01534 -0.00286 0.00179
F10 0.00079 0.00284 0.00499
F11 0.01454 0.00446 0.03061
F12 0.00118 0.00161 -0.00036
F13 0.00121 0.00361 0.00812
F14 0.03478 0.04030 0.00454
F15 0.00104 0.00025 -0.00312
F16 -0.00110 0.00570 -0.00699
F17 0.00157 0.00164 0.00088
F18 -0.00514 0.00601 -0.00291
F19 -0.00134 -0.00276 0.00292
F20 -0.00176 -0.00343 -0.00499
F21 -0.30536 -0.00695 -0.08006
F22 0.00312 0.00462 0.00029
F23 0.00749 -0.01015 0.00614
F24 0.01570 -0.03101 0.00892
F25 0.00207 0.01217 -0.00656
F26 0.05002 -0.01200 -0.02684
F27 0.00123 0.00063 0.00089
F28 -0.00152 -0.00190 0.00465
F29 0.00059 -0.00188 0.00138
F30 0.00282 -0.00566 -0.00090
Si1 -0.00423 0.00557 0.00150
Si2 0.14697 -0.00571 0.03987
Si3 -0.00191 0.00541 -0.00554
Se1 -0.00778 -0.00372 -0.00887
Se2 -0.00484 0.00158 0.00017
Se3 -0.01551 -0.00048 0.00430
Y1 0.01526 0.00737 0.01538
Y2 0.00946 -0.00653 0.00645

F21 moved by -0.01500 -0.00001 0.00001
F1 0.00040 -0.00012 0.00082
F2 -0.01723 0.00139 0.00153
F3 -0.00026 0.00083 0.00143
F4 -0.00257 0.00073 0.00391
F5 0.00297 -0.00170 0.00338
F6 0.00288 0.00046 0.00125
F7 0.00613 -0.00310 -0.00175
F8 -0.00151 -0.00038 0.00027
F9 0.01541 -0.00334 0.00092
F10 -0.00171 0.00047 0.00073
F11 -0.01472 -0.00551 -0.03138
F12 0.00208 0.00185 -0.00121
F13 -0.00151 -0.00045 -0.00650
F14 -0.03511 -0.03994 -0.00542
F15 0.00123 0.00035 -0.00505
F16 -0.00091 0.00647 -0.00970
F17 0.00094 0.00105 0.00165
F18 0.00684 -0.00618 -0.00125
F19 -0.00113 -0.00333 0.00395
F20 -0.00150 -0.00517 -0.00783
F21 0.32713 0.00456 0.08391
F22 -0.00322 -0.00617 0.00028
F23 -0.00731 0.00961 -0.00418
F24 -0.01530 0.03038 -0.00964
F25 -0.00244 -0.01454 0.00608
F26 -0.05304 0.01194 0.02375
F27 -0.00009 -0.00013 -0.00007
F28 -0.00181 -0.00104 0.00170
F29 0.00091 -0.00062 -0.00058
F30 0.00350 -0.00613 -0.00194
Si1 0.00058 -0.00560 -0.00312
Si2 -0.16743 0.01143 -0.03971
Si3 -0.00666 0.00589 0.00001
Se1 -0.00175 0.00667 0.00534
Se2 0.00276 0.00207 -0.00706
Se3 -0.01416 0.00462 0.01454
Y1 -0.01231 -0.00684 -0.01063
Y2 -0.01005 0.00950 -0.00839

F21 moved by 0.00253 0.01479 0.00000
F1 -0.00181 0.00363 0.00084
F2 0.00248 -0.00355 -0.00077
F3 0.00047 -0.00036 0.00114
F4 0.00036 0.00197 0.00083
F5 0.00019 -0.00327 0.00438
F6 -0.00033 0.00322 -0.00111
F7 0.00703 -0.00245 -0.00083
F8 0.00084 0.00084 -0.00143
F9 0.01549 -0.00294 0.00158
F10 -0.00001 0.00216 0.00362
F11 0.00611 -0.00668 0.01145
F12 0.00165 0.00165 -0.00089
F13 0.00027 0.00237 0.00424
F14 0.04127 0.03422 0.00505
F15 0.00105 0.00023 -0.00418
F16 -0.00098 0.00596 -0.00783
F17 0.00144 0.00177 0.00099
F18 0.00091 0.01088 0.00324
F19 -0.00156 -0.00227 0.00244
F20 -0.00167 -0.00389 -0.00584
F21 -0.05887 -0.10705 -0.02417
F22 0.00077 0.00267 0.00051
F23 -0.00220 -0.00102 -0.00124
F24 -0.02358 0.02247 -0.01117
F25 0.00651 0.01169 -0.00454
F26 0.00156 -0.00843 -0.00394
F27 0.00117 0.00200 0.00026
F28 -0.00167 -0.00159 0.00371
F29 0.00067 -0.00055 -0.00015
F30 0.00332 -0.00629 -0.00136
Si1 -0.00050 -0.00543 0.00171
Si2 0.00471 0.04331 0.00645
Si3 -0.00435 0.00658 -0.00230
Se1 -0.00581 -0.00118 -0.00495
Se2 -0.00082 -0.00162 -0.00046
Se3 -0.01542 0.00038 0.00725
Y1 0.02050 0.01896 0.01662
Y2 0.00080 -0.01842 0.00086

F21 moved by -0.00253 -0.01479 0.00000
F1 0.00072 -0.00215 -0.00062
F2 -0.00385 0.00381 0.00158
F3 0.00045 0.00012 0.00117
F4 -0.00024 -0.00224 0.00139
F5 0.00067 -0.00131 0.00823
F6 0.00157 -0.00395 0.00141
F7 0.00699 -0.00309 -0.00135
F8 0.00047 -0.00202 -0.00041
F9 0.01528 -0.00327 0.00112
F10 -0.00091 0.00115 0.00210
F11 -0.00623 0.00581 -0.01168
F12 0.00160 0.00182 -0.00067
F13 -0.00056 0.00075 -0.00279
F14 -0.04224 -0.03358 -0.00593
F15 0.00122 0.00037 -0.00398
F16 -0.00103 0.00621 -0.00889
F17 0.00107 0.00092 0.00153
F18 0.00093 -0.01069 -0.00707
F19 -0.00090 -0.00381 0.00440
F20 -0.00158 -0.00473 -0.00700
F21 0.05891 0.10726 0.02225
F22 -0.00092 -0.00441 0.00006
F23 0.00227 0.00076 0.00304
F24 0.02337 -0.02316 0.01036
F25 -0.00652 -0.01382 0.00403
F26 -0.00296 0.00795 -0.00013
F27 -0.00003 -0.00149 0.00054
F28 -0.00167 -0.00135 0.00263
F29 0.00086 -0.00195 0.00094
F30 0.00299 -0.00549 -0.00147
Si1 -0.00327 0.00538 -0.00340
Si2 -0.00245 -0.03965 0.00086
Si3 -0.00418 0.00470 -0.00328
Se1 -0.00372 0.00407 0.00144
Se2 -0.00129 0.00532 -0.00637
Se3 -0.01426 0.00384 0.01167
Y1 -0.01923 -0.01948 -0.01293
Y2 -0.00130 0.02139 -0.00277

F21 moved by 0.00087 0.00354 0.01455
F1 -0.00070 0.00240 -0.00084
F2 0.00386 -0.00180 -0.00554
F3 0.00090 -0.00090 0.00112
F4 0.00133 -0.00039 -0.00216
F5 -0.00182 -0.00448 0.01942
F6 -0.00070 -0.00040 -0.00185
F7 0.00768 -0.00176 -0.00014
F8 0.00152 -0.00043 -0.00237
F9 0.01563 -0.00289 0.00206
F10 0.00131 0.00359 0.00605
F11 0.03378 0.00612 0.04500
F12 0.00087 0.00124 0.00056
F13 0.00089 0.00401 0.00608
F14 0.01771 0.01673 -0.00742
F15 0.00143 0.00012 -0.00167
F16 -0.00122 0.00540 -0.00649
F17 0.00097 0.00126 0.00088
F18 -0.00049 0.01354 -0.00041
F19 -0.00138 -0.00296 0.00331
F20 -0.00175 -0.00308 -0.00429
F21 -0.09835 -0.03517 -0.12356
F22 0.00157 0.00428 0.00002
F23 0.00325 -0.00657 0.00167
F24 0.00601 -0.01215 -0.00589
F25 -0.00045 0.00140 -0.00711
F26 -0.02093 0.00140 -0.00157
F27 0.00119 0.00145 -0.00111
F28 -0.00161 -0.00192 0.00526
F29 0.00067 -0.00164 0.00106
F30 0.00260 -0.00526 0.00022
Si1 -0.00258 0.00139 0.00396
Si2 0.02901 0.01146 0.05913
Si3 -0.00174 0.00591 -0.01159
Se1 -0.00900 -0.00769 -0.01077
Se2 -0.00167 0.00190 -0.00107
Se3 -0.01552 -0.00076 0.00202
Y1 0.02495 0.01201 0.02765
Y2 0.00281 -0.00539 0.01041

F21 moved by -0.00087 -0.00354 -0.01455
F1 -0.00039 -0.00091 0.00110
F2 -0.00525 0.00205 0.00637
F3 0.00001 0.00069 0.00122
F4 -0.00119 0.00013 0.00435
F5 0.00262 -0.00023 -0.00626
F6 0.00189 -0.00023 0.00209
F7 0.00631 -0.00381 -0.00205
F8 -0.00018 -0.00075 0.00051
F9 0.01514 -0.00332 0.00065
F10 -0.00226 -0.00030 -0.00036
F11 -0.03535 -0.00726 -0.04711
F12 0.00236 0.00221 -0.00212
F13 -0.00117 -0.00088 -0.00463
F14 -0.01717 -0.01508 0.00696
F15 0.00084 0.00048 -0.00646
F16 -0.00078 0.00677 -0.01023
F17 0.00155 0.00143 0.00166
F18 0.00230 -0.01328 -0.00357
F19 -0.00108 -0.00315 0.00358
F20 -0.00150 -0.00553 -0.00855
F21 0.09990 0.03478 0.12209
F22 -0.00169 -0.00593 0.00054
F23 -0.00315 0.00621 0.00011
F24 -0.00537 0.01080 0.00556
F25 0.00008 -0.00401 0.00671
F26 0.01910 -0.00186 -0.00250
F27 -0.00007 -0.00098 0.00199
F28 -0.00173 -0.00103 0.00107
F29 0.00085 -0.00086 -0.00029
F30 0.00370 -0.00651 -0.00304
Si1 -0.00116 -0.00144 -0.00553
Si2 -0.02911 -0.00747 -0.05186
Si3 -0.00675 0.00537 0.00595
Se1 -0.00045 0.01079 0.00728
Se2 -0.00042 0.00179 -0.00591
Se3 -0.01416 0.00495 0.01690
Y1 -0.02294 -0.01191 -0.02391
Y2 -0.00330 0.00827 -0.01228

F22 moved by 0.01500 0.00001 -0.00001
F1 -0.00052 0.00058 0.00035
F2 -0.00223 0.00053 0.00081
F3 0.00042 0.00000 0.00116
F4 -0.00188 0.01409 -0.01578
F5 0.00117 -0.00193 0.00554
F6 0.01661 -0.02767 0.01023
F7 0.00700 -0.00272 -0.00113
F8 0.03352 0.03343 -0.00087
F9 0.01456 -0.00327 0.00102
F10 -0.00046 0.00167 0.00278
F11 -0.00005 -0.00054 -0.00018
F12 0.00210 0.00220 -0.00058
F13 -0.00068 0.00618 -0.00688
F14 0.00128 0.00133 -0.00094
F15 0.00146 0.00043 -0.00415
F16 -0.00135 0.00572 -0.00830
F17 0.00101 0.00116 0.00149
F18 0.01448 -0.00064 0.00022
F19 -0.00118 -0.00324 0.00375
F20 -0.00161 -0.00457 -0.00675
F21 0.00356 0.00053 0.00079
F22 -0.10067 -0.03928 -0.00097
F23 -0.00267 0.00591 0.00026
F24 0.00142 -0.00202 -0.00130
F25 0.00361 -0.00166 0.00742
F26 -0.00047 -0.00513 -0.00389
F27 0.00087 0.00039 -0.00028
F28 -0.00167 -0.00136 0.00305
F29 -0.00851 -0.00449 -0.00116
F30 0.00337 -0.00601 -0.00145
Si1 0.04028 -0.00241 -0.00024
Si2 -0.00100 0.00294 0.00488
Si3 -0.00612 0.00505 -0.00220
Se1 -0.00499 0.00099 -0.00128
Se2 0.00055 0.00287 -0.00439
Se3 -0.01119 0.00536 0.01220
Y1 0.01495 0.01127 0.00490
Y2 -0.01495 0.00432 0.00189

F22 moved by -0.01500 -0.00001 0.00001
F1 -0.00056 0.00091 -0.00011
F2 0.00079 -0.00028 -0.00001
F3 0.00049 -0.00023 0.00116
F4 0.00168 -0.01446 0.01812
F5 -0.00031 -0.00268 0.00713
F6 -0.01548 0.02760 -0.01014
F7 0.00701 -0.00284 -0.00105
F8 -0.03135 -0.03349 -0.00084
F9 0.01622 -0.00293 0.00169
F10 -0.00047 0.00163 0.00291
F11 -0.00030 -0.00053 -0.00037
F12 0.00114 0.00125 -0.00098
F13 0.00044 -0.00309 0.00839
F14 -0.00088 0.00011 0.00023
F15 0.00082 0.00016 -0.00400
F16 -0.00064 0.00647 -0.00843
F17 0.00151 0.00153 0.00104
F18 -0.01301 0.00048 -0.00435
F19 -0.00128 -0.00285 0.00311
F20 -0.00164 -0.00404 -0.00611
F21 -0.00279 -0.00011 -0.00205
F22 0.10062 0.03790 0.00207
F23 0.00270 -0.00629 0.00154
F24 -0.00103 0.00100 0.00072
F25 -0.00393 -0.00089 -0.00794
F26 -0.00141 0.00469 -0.00001
F27 0.00025 0.00011 0.00112
F28 -0.00167 -0.00157 0.00329
F29 0.01010 0.00161 0.00164
F30 0.00293 -0.00578 -0.00137
Si1 -0.04400 0.00202 -0.00140
Si2 0.00247 0.00086 0.00223
Si3 -0.00244 0.00627 -0.00342
Se1 -0.00450 0.00202 -0.00220
Se2 -0.00265 0.00078 -0.00252
Se3 -0.01852 -0.00125 0.00672
Y1 -0.01467 -0.01258 -0.00203
Y2 0.01437 -0.00154 -0.00378

F22 moved by 0.00253 0.01479 0.00000
F1 0.00009 -0.00053 -0.00161
F2 -0.00256 0.00217 0.00365
F3 0.00073 -0.00050 0.00073
F4 0.01537 0.02227 -0.03558
F5 0.00116 0.00048 0.00478
F6 -0.02828 0.02410 -0.01352
F7 0.00686 -0.00245 -0.00115
F8 0.03842 0.02577 -0.00250
F9 0.01604 -0.00508 0.00119
F10 -0.00037 0.00184 0.00273
F11 -0.00016 0.00076 0.00129
F12 0.00218 0.00355 -0.00058
F13 0.00549 0.01027 -0.02154
F14 0.00050 0.00796 -0.00112
F15 0.00110 0.00175 -0.00415
F16 -0.00160 0.00506 -0.00864
F17 0.00071 0.00076 0.00134
F18 0.01069 -0.00824 0.00028
F19 -0.00099 -0.00345 0.00384
F20 -0.00109 -0.00729 -0.00884
F21 0.00616 0.00289 0.00378
F22 -0.05535 -0.31853 0.01509
F23 -0.00031 0.01917 -0.00144
F24 -0.00104 -0.00393 0.00154
F25 0.00526 -0.00772 0.00847
F26 -0.00949 0.01370 0.00568
F27 0.00132 0.00079 -0.00194
F28 -0.00167 -0.00105 0.00260
F29 -0.00608 0.03562 0.03808
F30 0.00278 -0.00470 -0.00203
Si1 0.01639 0.13477 -0.00543
Si2 0.00259 -0.00601 -0.00655
Si3 -0.00414 -0.00173 -0.00129
Se1 -0.00528 -0.00103 -0.00035
Se2 -0.00006 0.00621 -0.00356
Se3 -0.01290 0.02227 0.01777
Y1 0.00432 0.01202 0.00136
Y2 -0.00676 0.01807 0.00761

F22 moved by -0.00253 -0.01479 0.00000
F1 -0.00117 0.00201 0.00185
F2 0.00116 -0.00192 -0.00289
F3 0.00018 0.00028 0.00158
F4 -0.01507 -0.02236 0.03709
F5 -0.00033 -0.00509 0.00792
F6 0.02900 -0.02450 0.01359
F7 0.00715 -0.00311 -0.00104
F8 -0.03609 -0.02644 0.00074
F9 0.01472 -0.00112 0.00151
F10 -0.00057 0.00146 0.00296
F11 -0.00020 -0.00183 -0.00187
F12 0.00105 -0.00010 -0.00098
F13 -0.00598 -0.00737 0.02360
F14 -0.00010 -0.00658 0.00040
F15 0.00117 -0.00114 -0.00398
F16 -0.00037 0.00716 -0.00813
F17 0.00182 0.00193 0.00119
F18 -0.00894 0.00835 -0.00431
F19 -0.00147 -0.00264 0.00302
F20 -0.00216 -0.00136 -0.00404
F21 -0.00556 -0.00248 -0.00516
F22 0.05438 0.29773 -0.01250
F23 0.00037 -0.01960 0.00325
F24 0.00142 0.00301 -0.00207
F25 -0.00552 0.00532 -0.00883
F26 0.00791 -0.01444 -0.00973
F27 -0.00019 -0.00029 0.00277
F28 -0.00166 -0.00188 0.00371
F29 0.00735 -0.03737 -0.03630
F30 0.00352 -0.00705 -0.00079
Si1 -0.01791 -0.11384 0.00189
Si2 -0.00112 0.00970 0.01377
Si3 -0.00435 0.01299 -0.00439
Se1 -0.00421 0.00403 -0.00309
Se2 -0.00203 -0.00254 -0.00336
Se3 -0.01687 -0.01818 0.00135
Y1 -0.00556 -0.01566 0.00090
Y2 0.00624 -0.01509 -0.00966

F22 moved by 0.00087 0.00354 0.01455
F1 -0.00047 0.00042 0.00120
F2 -0.00150 0.00119 0.00113
F3 -0.00004 0.00098 0.00280
F4 -0.01295 -0.02769 0.02041
F5 0.00074 -0.00130 0.00378
F6 0.00259 -0.00693 -0.00773
F7 0.00688 -0.00284 -0.00037
F8 0.01626 0.00989 -0.01119
F9 0.01430 -0.00356 0.00152
F10 0.00001 0.00224 0.00457
F11 -0.00026 0.00064 0.00169
F12 0.00186 0.00226 -0.00103
F13 -0.00434 -0.00803 -0.00131
F14 -0.00015 0.00161 -0.00059
F15 0.00071 0.00079 -0.00375
F16 -0.00309 0.00332 -0.00453
F17 0.00143 0.00138 0.00249
F18 0.00361 -0.00174 -0.00539
F19 -0.00096 -0.00416 0.00565
F20 -0.00237 -0.00244 -0.00310
F21 0.00184 0.00108 0.00015
F22 -0.01636 -0.06175 -0.09800
F23 -0.00017 0.00551 -0.00364
F24 -0.00111 0.00063 0.00109
F25 0.00851 -0.00105 0.01005
F26 -0.00409 0.00596 -0.00237
F27 -0.00038 -0.00128 0.00278
F28 -0.00172 -0.00284 0.00546
F29 -0.00420 0.04449 0.02672
F30 0.00365 -0.00651 -0.00181
Si1 0.00151 0.01913 0.04843
Si2 0.00206 -0.00240 0.00099
Si3 -0.00355 0.00409 -0.00058
Se1 -0.00470 0.00322 -0.00875
Se2 0.00026 0.00225 -0.01207
Se3 -0.00993 0.00916 0.00355
Y1 0.00602 0.00787 0.01767
Y2 0.00009 0.00642 0.00411

F22 moved by -0.00087 -0.00354 -0.01455
F1 -0.00063 0.00109 -0.00092
F2 0.00007 -0.00095 -0.00031
F3 0.00095 -0.00120 -0.00046
F4 0.01325 0.02794 -0.01831
F5 0.00011 -0.00329 0.00886
F6 -0.00106 0.00595 0.00819
F7 0.00714 -0.00273 -0.00181
F8 -0.01505 -0.01122 0.00918
F9 0.01642 -0.00264 0.00117
F10 -0.00094 0.00106 0.00114
F11 -0.00009 -0.00171 -0.00222
F12 0.00137 0.00119 -0.00055
F13 0.00401 0.01106 0.00268
F14 0.00057 -0.00021 -0.00009
F15 0.00155 -0.00019 -0.00440
F16 0.00103 0.00880 -0.01211
F17 0.00110 0.00132 0.00004
F18 -0.00175 0.00172 0.00135
F19 -0.00150 -0.00194 0.00123
F20 -0.00091 -0.00611 -0.00969
F21 -0.00107 -0.00066 -0.00141
F22 0.01650 0.05918 0.09803
F23 0.00022 -0.00589 0.00541
F24 0.00154 -0.00163 -0.00166
F25 -0.00916 -0.00152 -0.01074
F26 0.00227 -0.00642 -0.00148
F27 0.00151 0.00176 -0.00191
F28 -0.00162 -0.00011 0.00089
F29 0.00552 -0.04548 -0.02525
F30 0.00266 -0.00527 -0.00103
Si1 -0.00521 -0.01898 -0.05016
Si2 -0.00063 0.00623 0.00608
Si3 -0.00496 0.00721 -0.00498
Se1 -0.00479 -0.00019 0.00522
Se2 -0.00236 0.00137 0.00512
Se3 -0.01965 -0.00497 0.01567
Y1 -0.00579 -0.00893 -0.01450
Y2 -0.00061 -0.00364 -0.00626

F23 moved by 0.01500 0.00001 -0.00001
F1 -0.00047 0.00096 0.00054
F2 -0.00064 0.00177 -0.00154
F3 0.00043 -0.00004 0.00112
F4 -0.00596 -0.00582 -0.00357
F5 0.01199 -0.00707 -0.00372
F6 0.03297 0.03302 0.00822
F7 0.00711 -0.00282 -0.00119
F8 0.01940 -0.03452 0.00484
F9 0.01544 -0.00289 0.00130
F10 -0.00050 0.00159 0.00268
F11 0.00048 -0.00026 -0.00049
F12 0.00298 0.00243 -0.00093
F13 -0.00051 0.00250 0.00148
F14 0.00553 0.00041 -0.00378
F15 0.00127 0.00039 -0.00476
F16 -0.00076 0.00641 -0.00876
F17 0.00117 0.00136 0.00125
F18 0.00201 -0.00009 -0.00207
F19 -0.00128 -0.00299 0.00337
F20 -0.00165 -0.00419 -0.00654
F21 0.00773 -0.00326 0.00303
F22 -0.00275 -0.00072 0.00022
F23 -0.10054 -0.01247 0.01014
F24 0.00119 -0.00028 -0.00076
F25 -0.00004 -0.00098 0.00032
F26 0.00605 0.00649 -0.00527
F27 0.00066 0.00021 0.00020
F28 -0.00166 -0.00136 0.00297
F29 -0.00331 0.00921 -0.01014
F30 0.00389 -0.00644 -0.00212
Si1 0.03807 0.01953 -0.00266
Si2 -0.00674 -0.00017 0.00743
Si3 -0.00787 0.00501 0.00103
Se1 -0.00497 0.00147 -0.00092
Se2 -0.00038 0.00146 -0.00340
Se3 -0.01530 -0.00008 0.01007
Y1 0.00622 -0.01002 0.00252
Y2 -0.00923 0.00224 -0.00012

F23 moved by -0.01500 -0.00001 0.00001
F1 -0.00061 0.00053 -0.00030
F2 -0.00082 -0.00151 0.00234
F3 0.00048 -0.00018 0.00120
F4 0.00595 0.00585 0.00596
F5 -0.01152 0.00270 0.01674
F6 -0.03260 -0.03473 -0.00818
F7 0.00690 -0.00274 -0.00100
F8 -0.01783 0.03258 -0.00647
F9 0.01532 -0.00331 0.00139
F10 -0.00044 0.00171 0.00302
F11 -0.00083 -0.00080 -0.00007
F12 0.00026 0.00102 -0.00062
F13 0.00022 0.00063 -0.00005
F14 -0.00495 0.00102 0.00293
F15 0.00100 0.00021 -0.00338
F16 -0.00125 0.00578 -0.00798
F17 0.00135 0.00133 0.00129
F18 -0.00015 -0.00001 -0.00198
F19 -0.00118 -0.00311 0.00350
F20 -0.00161 -0.00443 -0.00632
F21 -0.00706 0.00380 -0.00439
F22 0.00261 -0.00097 0.00034
F23 0.10053 0.01256 -0.00840
F24 -0.00080 -0.00070 0.00021
F25 -0.00025 -0.00157 -0.00068
F26 -0.00775 -0.00664 0.00132
F27 0.00046 0.00028 0.00064
F28 -0.00168 -0.00157 0.00336
F29 0.00500 -0.01154 0.01078
F30 0.00241 -0.00532 -0.00069
Si1 -0.04129 -0.01865 0.00090
Si2 0.00821 0.00390 -0.00027
Si3 -0.00069 0.00629 -0.00668
Se1 -0.00452 0.00153 -0.00256
Se2 -0.00171 0.00220 -0.00353
Se3 -0.01438 0.00423 0.00891
Y1 -0.00552 0.00896 0.00057
Y2 0.00874 0.00067 -0.00184

F23 moved by 0.00253 0.01479 0.00000
F1 -0.00112 0.00155 0.00196
F2 0.00530 0.00244 -0.00678
F3 0.00007 0.00053 0.00163
F4 -0.01011 0.03610 0.02943
F5 -0.00658 -0.00359 0.01357
F6 0.04257 0.03053 0.00984
F7 0.00735 -0.00327 -0.00124
F8 -0.02845 0.03079 -0.00610
F9 0.01511 -0.00112 0.00117
F10 -0.00069 0.00141 0.00281
F11 0.00016 -0.00179 -0.00295
F12 0.00097 0.00001 0.00008
F13 0.00253 0.01083 0.01251
F14 0.00085 -0.00727 -0.00023
F15 0.00133 -0.00051 -0.00307
F16 0.00018 0.00797 -0.00962
F17 0.00195 0.00197 0.00136
F18 -0.00959 0.01318 -0.00175
F19 -0.00142 -0.00278 0.00326
F20 -0.00193 -0.00267 -0.00564
F21 -0.00812 0.00033 -0.00612
F22 0.00553 0.01761 0.00127
F23 -0.02753 -0.33655 0.02912
F24 0.00099 0.00638 -0.00159
F25 -0.00276 0.00842 -0.00790
F26 0.01092 0.00646 -0.00738
F27 -0.00011 -0.00086 0.00291
F28 -0.00162 -0.00167 0.00338
F29 0.01078 0.02745 -0.03480
F30 0.00265 -0.00519 -0.00017
Si1 0.01353 0.14115 -0.01166
Si2 -0.00343 0.00459 0.01469
Si3 -0.00323 0.00941 -0.00950
Se1 -0.00433 0.00454 -0.00199
Se2 -0.00209 -0.00250 -0.00452
Se3 -0.01766 -0.01511 0.00932
Y1 0.00266 0.03179 -0.00357
Y2 0.00536 -0.01053 -0.01174

F23 moved by -0.00253 -0.01479 0.00000
F1 0.00002 -0.00002 -0.00171
F2 -0.00666 -0.00222 0.00746
F3 0.00085 -0.00076 0.00068
F4 0.01045 -0.03700 -0.02798
F5 0.00752 -0.00113 -0.00099
F6 -0.04233 -0.03165 -0.00974
F7 0.00666 -0.00228 -0.00095
F8 0.03034 -0.03221 0.00447
F9 0.01564 -0.00507 0.00153
F10 -0.00024 0.00188 0.00288
F11 -0.00050 0.00070 0.00241
F12 0.00226 0.00344 -0.00167
F13 -0.00279 -0.00764 -0.01088
F14 -0.00054 0.00868 -0.00040
F15 0.00093 0.00110 -0.00511
F16 -0.00219 0.00421 -0.00709
F17 0.00057 0.00072 0.00116
F18 0.01117 -0.01307 -0.00228
F19 -0.00104 -0.00330 0.00358
F20 -0.00133 -0.00592 -0.00719
F21 0.00887 -0.00003 0.00483
F22 -0.00558 -0.01915 -0.00065
F23 0.03065 0.35649 -0.02914
F24 -0.00060 -0.00740 0.00103
F25 0.00241 -0.01081 0.00730
F26 -0.01240 -0.00673 0.00340
F27 0.00124 0.00137 -0.00209
F28 -0.00172 -0.00127 0.00295
F29 -0.00938 -0.03008 0.03616
F30 0.00368 -0.00662 -0.00268
Si1 -0.01971 -0.16540 0.01268
Si2 0.00483 -0.00059 -0.00756
Si3 -0.00532 0.00197 0.00400
Se1 -0.00516 -0.00155 -0.00148
Se2 -0.00001 0.00612 -0.00231
Se3 -0.01203 0.01922 0.00953
Y1 -0.00274 -0.02718 0.00608
Y2 -0.00582 0.01316 0.00977

F23 moved by 0.00087 0.00354 0.01455
F1 -0.00073 0.00160 0.00141
F2 -0.00295 -0.00327 0.00139
F3 0.00004 0.00057 0.00240
F4 -0.00879 0.03781 0.01963
F5 -0.00928 0.00112 0.01155
F6 0.01700 0.01314 -0.00476
F7 0.00672 -0.00276 -0.00051
F8 0.00323 -0.00564 -0.00996
F9 0.01472 -0.00320 0.00192
F10 -0.00008 0.00228 0.00443
F11 -0.00032 -0.00021 0.00100
F12 0.00176 0.00155 -0.00005
F13 -0.00001 0.00553 0.00198
F14 -0.00260 -0.00057 0.00073
F15 0.00112 0.00047 -0.00296
F16 -0.00161 0.00511 -0.00659
F17 0.00171 0.00169 0.00187
F18 -0.00013 0.00234 -0.00387
F19 -0.00120 -0.00351 0.00460
F20 -0.00179 -0.00368 -0.00488
F21 0.00349 -0.00276 -0.00067
F22 0.00059 0.00135 -0.00344
F23 0.00030 -0.05565 -0.07201
F24 0.00000 0.00070 -0.00069
F25 -0.00076 0.00115 -0.00262
F26 0.00153 0.00045 -0.00682
F27 -0.00024 -0.00088 0.00278
F28 -0.00172 -0.00251 0.00500
F29 -0.00813 -0.02891 0.01832
F30 0.00297 -0.00519 -0.00063
Si1 0.00212 0.02582 0.04096
Si2 0.00114 0.00444 0.00723
Si3 -0.00316 0.00454 -0.00700
Se1 -0.00440 0.00273 -0.00773
Se2 -0.00120 0.00001 -0.00819
Se3 -0.01388 0.00380 0.00407
Y1 0.00138 0.00361 0.01154
Y2 0.00316 -0.00307 0.00054

F23 moved by -0.00087 -0.00354 -0.01455
F1 -0.00037 -0.00011 -0.00115
F2 0.00155 0.00359 -0.00061
F3 0.00087 -0.00080 -0.00008
F4 0.00916 -0.03926 -0.01796
F5 0.00990 -0.00564 0.00116
F6 -0.01573 -0.01369 0.00525
F7 0.00729 -0.00280 -0.00168
F8 -0.00214 0.00479 0.00805
F9 0.01603 -0.00300 0.00078
F10 -0.00086 0.00102 0.00127
F11 -0.00003 -0.00085 -0.00154
F12 0.00149 0.00190 -0.00151
F13 -0.00028 -0.00230 -0.00051
F14 0.00307 0.00201 -0.00145
F15 0.00115 0.00013 -0.00519
F16 -0.00040 0.00706 -0.01013
F17 0.00081 0.00100 0.00066
F18 0.00197 -0.00240 -0.00018
F19 -0.00127 -0.00258 0.00227
F20 -0.00147 -0.00493 -0.00797
F21 -0.00273 0.00321 -0.00058
F22 -0.00073 -0.00304 0.00401
F23 -0.00011 0.05614 0.07381
F24 0.00041 -0.00171 0.00015
F25 0.00045 -0.00369 0.00227
F26 -0.00342 -0.00085 0.00293
F27 0.00137 0.00138 -0.00194
F28 -0.00161 -0.00043 0.00133
F29 0.00948 0.02594 -0.01736
F30 0.00333 -0.00659 -0.00220
Si1 -0.00573 -0.02510 -0.04236
Si2 0.00030 -0.00067 -0.00016
Si3 -0.00538 0.00676 0.00137
Se1 -0.00510 0.00027 0.00424
Se2 -0.00088 0.00367 0.00127
Se3 -0.01579 0.00036 0.01485
Y1 -0.00082 -0.00473 -0.00848
Y2 -0.00376 0.00594 -0.00263

F24 moved by 0.01500 0.00001 -0.00001
F1 0.00258 -0.00019 -0.00228
F2 0.03062 0.03251 -0.00088
F3 0.00140 -0.00129 0.00131
F4 0.00013 -0.00363 -0.00055
F5 0.00001 -0.00235 0.00669
F6 0.00391 0.00005 0.00153
F7 0.00622 -0.00220 -0.00101
F8 -0.00112 -0.00014 -0.00027
F9 0.01566 -0.00318 0.00146
F10 -0.00051 0.00177 0.00276
F11 -0.00797 -0.00239 -0.00165
F12 0.00151 0.00180 -0.00079
F13 0.00022 0.00137 0.00061
F14 -0.00240 0.00689 -0.00127
F15 0.00115 0.00031 -0.00398
F16 -0.00100 0.00600 -0.00825
F17 0.00319 0.00195 0.00151
F18 0.00615 -0.00098 0.00497
F19 -0.00080 -0.00337 0.00394
F20 -0.00158 -0.00426 -0.00631
F21 0.01592 -0.02648 0.01083
F22 0.00115 -0.00233 -0.00078
F23 0.00102 0.00053 0.00047
F24 -0.09906 -0.03583 -0.00778
F25 0.01389 -0.00179 0.00074
F26 -0.00167 0.01234 -0.01802
F27 -0.00029 0.00230 -0.00176
F28 -0.00178 -0.00123 0.00297
F29 0.00082 -0.00143 0.00062
F30 0.00302 -0.00591 -0.00142
Si1 -0.00327 0.00093 0.00025
Si2 0.04442 0.00259 0.00457
Si3 -0.00367 0.00553 -0.00284
Se1 -0.00415 -0.00053 -0.00090
Se2 -0.00731 0.00505 -0.00264
Se3 -0.01527 0.00242 0.00919
Y1 -0.01441 0.00314 0.00394
Y2 0.01326 0.01206 0.00501

F24 moved by -0.01500 -0.00001 0.00001
F1 -0.00369 0.00171 0.00252
F2 -0.03289 -0.03336 0.00163
F3 -0.00048 0.00104 0.00098
F4 -0.00001 0.00341 0.00279
F5 0.00085 -0.00224 0.00596
F6 -0.00266 -0.00069 -0.00124
F7 0.00780 -0.00335 -0.00117
F8 0.00242 -0.00103 -0.00155
F9 0.01510 -0.00303 0.00124
F10 -0.00040 0.00155 0.00296
F11 0.00760 0.00178 0.00141
F12 0.00172 0.00166 -0.00077
F13 -0.00052 0.00174 0.00079
F14 0.00283 -0.00530 0.00055
F15 0.00112 0.00030 -0.00418
F16 -0.00101 0.00617 -0.00847
F17 -0.00068 0.00074 0.00100
F18 -0.00426 0.00087 -0.00888
F19 -0.00167 -0.00270 0.00288
F20 -0.00167 -0.00436 -0.00655
F21 -0.01507 0.02640 -0.01190
F22 -0.00130 0.00059 0.00138
F23 -0.00097 -0.00076 0.00132
F24 0.09941 0.03471 0.00674
F25 -0.01381 -0.00072 -0.00104
F26 0.00010 -0.01262 0.01403
F27 0.00142 -0.00178 0.00255
F28 -0.00155 -0.00170 0.00336
F29 0.00070 -0.00107 0.00017
F30 0.00328 -0.00587 -0.00141
Si1 -0.00048 -0.00101 -0.00193
Si2 -0.04298 0.00136 0.00241
Si3 -0.00485 0.00575 -0.00273
Se1 -0.00542 0.00340 -0.00262
Se2 0.00519 -0.00137 -0.00420
Se3 -0.01440 0.00182 0.00976
Y1 0.01488 -0.00360 -0.00096
Y2 -0.01365 -0.00845 -0.00679

F24 moved by 0.00253 0.01479 0.00000
F1 0.00164 0.00279 -0.00345
F2 0.03588 0.02594 -0.00176
F3 0.00143 -0.00246 -0.00038
F4 -0.00710 0.01102 0.00754
F5 0.00017 -0.00200 0.00485
F6 0.00710 0.00249 0.00471
F7 0.00639 -0.00031 -0.00088
F8 -0.00184 0.00150 0.00250
F9 0.01572 -0.00339 0.00146
F10 0.00171 0.00377 0.00471
F11 -0.00290 0.04525 0.03495
F12 0.00174 0.00223 -0.00114
F13 0.00003 0.00008 -0.00088
F14 -0.00006 0.02012 -0.00307
F15 0.00095 0.00048 -0.00454
F16 -0.00113 0.00574 -0.00811
F17 0.00093 0.00073 0.00003
F18 0.00776 -0.00841 0.00497
F19 -0.00135 -0.00211 0.00126
F20 -0.00158 -0.00451 -0.00652
F21 -0.02704 0.02364 -0.01527
F22 -0.00135 -0.00438 0.00211
F23 0.00040 0.00687 0.00037
F24 -0.05062 -0.27395 0.01268
F25 0.00902 -0.00854 0.00124
F26 0.01380 0.01807 -0.03455
F27 0.00292 0.01477 -0.01284
F28 -0.00180 0.00012 0.00161
F29 0.00058 -0.00074 0.00193
F30 0.00315 -0.00617 -0.00183
Si1 -0.00020 -0.00732 -0.01037
Si2 0.01716 0.10779 -0.00651
Si3 -0.00380 0.00483 -0.00010
Se1 -0.01161 -0.01749 -0.00147
Se2 -0.00037 0.00546 0.00406
Se3 -0.01494 0.00438 0.00901
Y1 -0.00676 0.01649 0.01046
Y2 0.00598 0.01722 0.00321

F24 moved by -0.00253 -0.01479 0.00000
F1 -0.00259 -0.00137 0.00358
F2 -0.03833 -0.02617 0.00254
F3 -0.00047 0.00219 0.00270
F4 0.00700 -0.01103 -0.00520
F5 0.00069 -0.00258 0.00779
F6 -0.00567 -0.00311 -0.00432
F7 0.00760 -0.00522 -0.00131
F8 0.00309 -0.00268 -0.00428
F9 0.01505 -0.00282 0.00124
F10 -0.00267 -0.00049 0.00094
F11 0.00274 -0.04725 -0.03644
F12 0.00150 0.00124 -0.00042
F13 -0.00033 0.00303 0.00227
F14 0.00045 -0.01849 0.00234
F15 0.00132 0.00012 -0.00362
F16 -0.00088 0.00643 -0.00861
F17 0.00158 0.00194 0.00250
F18 -0.00596 0.00814 -0.00905
F19 -0.00109 -0.00403 0.00563
F20 -0.00167 -0.00411 -0.00633
F21 0.02829 -0.02343 0.01422
F22 0.00120 0.00254 -0.00156
F23 -0.00034 -0.00705 0.00142
F24 0.05213 0.29134 -0.01688
F25 -0.00926 0.00583 -0.00162
F26 -0.01579 -0.01848 0.03118
F27 -0.00179 -0.01402 0.01340
F28 -0.00154 -0.00303 0.00468
F29 0.00094 -0.00177 -0.00112
F30 0.00315 -0.00561 -0.00100
Si1 -0.00356 0.00735 0.00859
Si2 -0.01795 -0.12428 0.01661
Si3 -0.00473 0.00644 -0.00549
Se1 0.00215 0.02043 -0.00186
Se2 -0.00189 -0.00152 -0.01097
Se3 -0.01473 -0.00014 0.00994
Y1 0.00719 -0.01714 -0.00730
Y2 -0.00484 -0.01124 -0.00420

F24 moved by 0.00087 0.00354 0.01455
F1 0.00247 -0.00017 -0.00405
F2 0.01368 0.01025 -0.00945
F3 0.00269 -0.00234 0.00114
F4 -0.00241 0.00436 0.00034
F5 0.00041 -0.00256 0.00754
F6 0.00213 0.00049 0.00078
F7 0.00746 -0.00233 -0.00055
F8 -0.00020 0.00036 -0.00038
F9 0.01580 -0.00311 0.00200
F10 0.00130 0.00331 0.00553
F11 -0.00211 0.04424 0.02271
F12 0.00166 0.00169 0.00011
F13 0.00019 0.00237 0.00269
F14 -0.00001 0.00571 -0.00470
F15 0.00139 0.00023 -0.00288
F16 -0.00128 0.00535 -0.00683
F17 0.00100 0.00086 0.00070
F18 0.01089 -0.00032 0.00584
F19 -0.00104 -0.00357 0.00349
F20 -0.00169 -0.00334 -0.00473
F21 0.00293 -0.00661 -0.00737
F22 -0.00136 0.00022 0.00168
F23 -0.00034 0.00036 0.00066
F24 -0.02111 -0.05288 -0.09117
F25 0.00270 -0.00210 -0.00500
F26 -0.01366 -0.02441 0.01670
F27 0.00051 -0.00085 -0.00225
F28 -0.00158 -0.00199 0.00443
F29 0.00047 -0.00116 0.00204
F30 0.00317 -0.00591 -0.00037
Si1 -0.00074 -0.00348 -0.00249
Si2 0.00401 0.00935 0.04942
Si3 -0.00454 0.00602 -0.00762
Se1 -0.00921 -0.00520 -0.00770
Se2 -0.00604 0.00769 0.00240
Se3 -0.01526 0.00129 0.00322
Y1 0.00001 0.00405 0.00731
Y2 0.00773 0.01414 0.01681

F24 moved by -0.00087 -0.00354 -0.01455
F1 -0.00355 0.00167 0.00429
F2 -0.01500 -0.00984 0.01041
F3 -0.00182 0.00213 0.00112
F4 0.00248 -0.00454 0.00188
F5 0.00045 -0.00203 0.00509
F6 -0.00088 -0.00112 -0.00049
F7 0.00654 -0.00322 -0.00163
F8 0.00151 -0.00152 -0.00145
F9 0.01496 -0.00310 0.00070
F10 -0.00226 -0.00002 0.00014
F11 0.00190 -0.04654 -0.02378
F12 0.00158 0.00177 -0.00168
F13 -0.00049 0.00073 -0.00131
F14 0.00042 -0.00413 0.00400
F15 0.00088 0.00037 -0.00528
F16 -0.00073 0.00682 -0.00990
F17 0.00152 0.00182 0.00183
F18 -0.00871 0.00020 -0.00960
F19 -0.00143 -0.00252 0.00337
F20 -0.00156 -0.00528 -0.00813
F21 -0.00239 0.00732 0.00591
F22 0.00117 -0.00197 -0.00108
F23 0.00038 -0.00057 0.00111
F24 0.02116 0.05194 0.09077
F25 -0.00302 -0.00052 0.00463
F26 0.01159 0.02353 -0.02035
F27 0.00062 0.00137 0.00308
F28 -0.00175 -0.00093 0.00189
F29 0.00105 -0.00133 -0.00126
F30 0.00314 -0.00587 -0.00246
Si1 -0.00298 0.00337 0.00082
Si2 -0.00257 -0.00526 -0.04238
Si3 -0.00399 0.00527 0.00206
Se1 -0.00022 0.00820 0.00426
Se2 0.00399 -0.00402 -0.00936
Se3 -0.01442 0.00295 0.01574
Y1 0.00042 -0.00449 -0.00409
Y2 -0.00795 -0.01063 -0.01887

F25 moved by 0.01500 0.00001 -0.00001
F1 -0.01075 -0.00136 0.00830
F2 0.01348 -0.01599 -0.00026
F3 0.00114 -0.00625 -0.00138
F4 0.00757 0.00212 0.00215
F5 0.00014 -0.00223 0.00590
F6 -0.00425 -0.00067 -0.00151
F7 0.00767 -0.00307 -0.00099
F8 0.00552 -0.00124 -0.00377
F9 0.01465 -0.00292 0.00100
F10 -0.00009 0.00193 0.00338
F11 0.00117 0.00027 0.00158
F12 0.00156 0.00164 -0.00117
F13 -0.00018 0.00208 0.00153
F14 0.00157 -0.00710 0.00160
F15 0.00077 0.00036 -0.00473
F16 -0.00093 0.00647 -0.00889
F17 -0.00348 -0.00014 0.00596
F18 0.00540 0.00451 -0.02722
F19 -0.00514 0.00196 -0.00700
F20 -0.00174 -0.00450 -0.00687
F21 0.00271 0.00641 -0.00252
F22 0.00368 0.00394 0.00805
F23 0.00012 -0.00270 0.00091
F24 0.01385 0.00630 0.00018
F25 -0.08344 0.03294 0.02198
F26 0.00160 -0.00047 -0.00210
F27 0.00465 -0.00025 0.00444
F28 -0.00156 -0.00154 0.00323
F29 0.00102 -0.00050 -0.00037
F30 0.00323 -0.00575 -0.00186
Si1 -0.00380 -0.00422 -0.00097
Si2 -0.01301 -0.00065 0.00039
Si3 -0.00391 0.00532 -0.00071
Se1 -0.00558 0.00165 -0.00397
Se2 0.01666 0.00533 0.00099
Se3 -0.01394 0.00138 0.01095
Y1 0.01534 -0.00818 0.00537
Y2 0.02831 -0.01489 -0.01160

F25 moved by -0.01500 -0.00001 0.00001
F1 0.00970 0.00268 -0.00792
F2 -0.01486 0.01580 0.00103
F3 -0.00022 0.00598 0.00370
F4 -0.00745 -0.00228 0.00013
F5 0.00073 -0.00236 0.00674
F6 0.00552 -0.00003 0.00177
F7 0.00635 -0.00248 -0.00120
F8 -0.00427 0.00007 0.00200
F9 0.01612 -0.00330 0.00170
F10 -0.00085 0.00137 0.00231
F11 -0.00151 -0.00134 -0.00213
F12 0.00168 0.00182 -0.00040
F13 -0.00014 0.00098 -0.00023
F14 -0.00114 0.00873 -0.00232
F15 0.00149 0.00024 -0.00343
F16 -0.00108 0.00571 -0.00785
F17 0.00598 0.00276 -0.00330
F18 -0.00343 -0.00469 0.02360
F19 0.00264 -0.00800 0.01374
F20 -0.00151 -0.00412 -0.00599
F21 -0.00181 -0.00605 0.00132
F22 -0.00386 -0.00569 -0.00735
F23 -0.00009 0.00256 0.00088
F24 -0.01384 -0.00751 -0.00072
F25 0.08526 -0.03741 -0.02331
F26 -0.00351 0.00009 -0.00174
F27 -0.00352 0.00078 -0.00367
F28 -0.00178 -0.00139 0.00309
F29 0.00049 -0.00200 0.00116
F30 0.00308 -0.00603 -0.00097
Si1 0.00019 0.00416 -0.00074
Si2 0.01437 0.00450 0.00663
Si3 -0.00463 0.00596 -0.00487
Se1 -0.00393 0.00131 0.00054
Se2 -0.01838 -0.00143 -0.00819
Se3 -0.01572 0.00289 0.00804
Y1 -0.01496 0.00764 -0.00234
Y2 -0.03109 0.02007 0.01030

F25 moved by 0.00253 0.01479 0.00000
F1 -0.00103 0.02468 -0.01983
F2 -0.01901 0.01419 0.00297
F3 0.00253 -0.00689 -0.00428
F4 -0.00078 0.00290 0.00495
F5 0.00149 -0.00140 0.00425
F6 0.00381 0.00615 0.00723
F7 0.00600 -0.00174 -0.00109
F8 -0.00127 0.00015 0.00229
F9 0.01545 -0.00362 0.00087
F10 -0.00023 0.00183 0.00236
F11 -0.00071 0.00162 0.00401
F12 0.00183 0.00215 -0.00142
F13 -0.00196 -0.00327 -0.00852
F14 0.00025 0.00980 -0.00042
F15 0.00093 0.00056 -0.00521
F16 -0.00101 0.00633 -0.00974
F17 -0.00047 -0.00271 0.00165
F18 0.00707 -0.01249 -0.00529
F19 -0.00264 -0.00052 -0.00310
F20 -0.00145 -0.00558 -0.00823
F21 0.01373 0.01157 -0.00149
F22 0.00017 -0.00653 0.00337
F23 0.00033 0.00897 0.00101
F24 0.00202 -0.00639 0.00074
F25 0.02062 -0.11844 0.04441
F26 -0.00271 0.00035 -0.00218
F27 0.00197 0.00257 -0.00148
F28 -0.00161 -0.00024 0.00147
F29 0.00102 -0.00108 0.00119
F30 0.00319 -0.00586 -0.00221
Si1 -0.00535 -0.00468 -0.00941
Si2 0.00048 -0.00200 -0.00203
Si3 -0.00486 0.00441 0.00140
Se1 -0.00388 -0.00494 0.00147
Se2 0.00008 0.02103 0.00417
Se3 -0.01400 0.00702 0.01506
Y1 -0.00360 0.03029 -0.01641
Y2 -0.01641 0.03177 -0.00254

F25 moved by -0.00253 -0.01479 0.00000
F1 -0.00011 -0.02227 0.01925
F2 0.01804 -0.01425 -0.00222
F3 -0.00162 0.00667 0.00657
F4 0.00094 -0.00311 -0.00272
F5 -0.00064 -0.00319 0.00842
F6 -0.00258 -0.00665 -0.00681
F7 0.00800 -0.00382 -0.00109
F8 0.00259 -0.00134 -0.00412
F9 0.01531 -0.00259 0.00183
F10 -0.00071 0.00146 0.00333
F11 0.00037 -0.00268 -0.00459
F12 0.00141 0.00131 -0.00014
F13 0.00168 0.00646 0.01008
F14 0.00014 -0.00843 -0.00028
F15 0.00134 0.00004 -0.00293
F16 -0.00100 0.00584 -0.00697
F17 0.00295 0.00535 0.00106
F18 -0.00509 0.01252 0.00096
F19 0.00020 -0.00561 0.01002
F20 -0.00180 -0.00303 -0.00460
F21 -0.01334 -0.01154 0.00034
F22 -0.00035 0.00476 -0.00288
F23 -0.00028 -0.00926 0.00078
F24 -0.00160 0.00547 -0.00130
F25 -0.02049 0.11567 -0.04589
F26 0.00085 -0.00072 -0.00170
F27 -0.00087 -0.00211 0.00232
F28 -0.00172 -0.00269 0.00486
F29 0.00050 -0.00143 -0.00040
F30 0.00312 -0.00591 -0.00061
Si1 0.00160 0.00477 0.00774
Si2 0.00103 0.00562 0.00919
Si3 -0.00366 0.00687 -0.00704
Se1 -0.00558 0.00798 -0.00494
Se2 -0.00201 -0.01715 -0.01144
Se3 -0.01568 -0.00286 0.00383
Y1 0.00456 -0.03209 0.02119
Y2 0.01455 -0.02805 0.00093

F25 moved by 0.00087 0.00354 0.01455
F1 0.00537 -0.01212 -0.00416
F2 -0.00604 0.00575 -0.00651
F3 -0.00180 0.00794 0.00530
F4 0.00014 0.00050 -0.00366
F5 -0.00086 -0.00312 0.00917
F6 0.00103 0.00569 0.00205
F7 0.00683 -0.00313 -0.00086
F8 0.00123 0.00043 -0.00191
F9 0.01621 -0.00292 0.00266
F10 -0.00059 0.00149 0.00369
F11 0.00013 -0.00095 -0.00438
F12 0.00153 0.00156 0.00069
F13 0.00161 0.00508 0.00844
F14 0.00011 0.00308 -0.00344
F15 0.00180 -0.00003 -0.00158
F16 -0.00157 0.00465 -0.00506
F17 -0.00091 -0.00392 0.02076
F18 -0.02267 -0.00051 0.02646
F19 0.00191 -0.01028 0.01616
F20 -0.00186 -0.00179 -0.00244
F21 -0.00241 -0.00002 -0.00666
F22 0.00762 0.00515 0.00948
F23 0.00059 -0.00560 0.00027
F24 0.00177 -0.00052 -0.00517
F25 0.02540 0.01260 -0.11949
F26 0.00148 -0.00146 -0.00644
F27 -0.00395 -0.00241 -0.00245
F28 -0.00177 -0.00273 0.00541
F29 0.00046 -0.00093 0.00354
F30 0.00315 -0.00622 0.00027
Si1 -0.00602 -0.00618 -0.00024
Si2 0.00202 0.00062 0.01868
Si3 -0.00398 0.00689 -0.01117
Se1 -0.00492 0.00590 -0.00507
Se2 0.00458 0.00615 -0.01381
Se3 -0.01598 -0.00139 -0.00415
Y1 0.00231 -0.01623 0.04488
Y2 -0.01193 0.00896 0.03076

F25 moved by -0.00087 -0.00354 -0.01455
F1 -0.00655 0.01362 0.00470
F2 0.00456 -0.00542 0.00740
F3 0.00274 -0.00829 -0.00298
F4 0.00001 -0.00078 0.00587
F5 0.00172 -0.00147 0.00346
F6 0.00016 -0.00622 -0.00175
F7 0.00719 -0.00243 -0.00132
F8 0.00013 -0.00161 0.00000
F9 0.01455 -0.00329 0.00003
F10 -0.00033 0.00183 0.00203
F11 -0.00049 -0.00009 0.00392
F12 0.00171 0.00190 -0.00227
F13 -0.00192 -0.00199 -0.00710
F14 0.00030 -0.00166 0.00276
F15 0.00046 0.00064 -0.00659
F16 -0.00043 0.00753 -0.01168
F17 0.00334 0.00683 -0.01935
F18 0.02371 0.00033 -0.02969
F19 -0.00444 0.00436 -0.00955
F20 -0.00139 -0.00685 -0.01043
F21 0.00330 0.00057 0.00539
F22 -0.00754 -0.00680 -0.00867
F23 -0.00054 0.00525 0.00149
F24 -0.00130 -0.00044 0.00467
F25 -0.02513 -0.01407 0.11738
F26 -0.00333 0.00107 0.00252
F27 0.00516 0.00292 0.00335
F28 -0.00157 -0.00021 0.00092
F29 0.00107 -0.00156 -0.00279
F30 0.00316 -0.00556 -0.00310
Si1 0.00228 0.00614 -0.00129
Si2 -0.00060 0.00307 -0.01165
Si3 -0.00454 0.00440 0.00563
Se1 -0.00459 -0.00296 0.00151
Se2 -0.00659 -0.00255 0.00690
Se3 -0.01369 0.00563 0.02317
Y1 -0.00139 0.01381 -0.03999
Y2 0.01085 -0.00563 -0.03290

F26 moved by 0.01500 0.00001 -0.00001
F1 0.00000 0.00002 -0.00015
F2 0.01035 0.00415 0.04239
F3 0.00037 -0.00032 0.00098
F4 -0.00095 0.00030 0.00290
F5 0.00664 -0.00461 0.01300
F6 0.00331 -0.00058 0.00141
F7 0.00646 -0.00249 -0.00113
F8 -0.00085 -0.00063 -0.00029
F9 0.01570 -0.00347 0.00108
F10 -0.00081 0.00145 0.00228
F11 -0.00238 -0.00150 -0.00347
F12 0.00105 0.00158 -0.00055
F13 0.00085 -0.00064 -0.00425
F14 -0.00557 -0.01046 -0.00732
F15 0.00129 0.00030 -0.00346
F16 -0.00094 0.00631 -0.00920
F17 0.00135 0.00124 0.00131
F18 0.01155 -0.00362 -0.00155
F19 -0.00114 -0.00306 0.00338
F20 -0.00147 -0.00499 -0.00741
F21 0.05258 -0.00651 -0.02329
F22 0.00043 -0.00970 -0.00085
F23 0.00684 0.01035 0.00046
F24 -0.00085 0.01460 -0.01686
F25 0.00240 -0.00348 0.00264
F26 -0.14369 0.00966 0.01843
F27 0.00039 0.00073 -0.00035
F28 -0.00176 -0.00112 0.00256
F29 0.00115 -0.00152 -0.00051
F30 0.00260 -0.00539 -0.00112
Si1 -0.00204 -0.00078 -0.00304
Si2 0.05107 -0.00176 -0.00654
Si3 -0.00261 0.00541 -0.00669
Se1 -0.00351 0.00142 0.00071
Se2 -0.00081 0.00302 -0.00371
Se3 -0.01464 0.00463 0.01335
Y1 0.01050 -0.00011 -0.00081
Y2 -0.00295 0.00159 -0.00429

F26 moved by -0.01500 -0.00001 0.00001
F1 -0.00110 0.00149 0.00040
F2 -0.01149 -0.00397 -0.04210
F3 0.00055 0.00009 0.00134
F4 0.00110 -0.00057 -0.00072
F5 -0.00565 -0.00010 -0.00011
F6 -0.00213 -0.00006 -0.00118
F7 0.00755 -0.00307 -0.00105
F8 0.00219 -0.00053 -0.00157
F9 0.01506 -0.00273 0.00163
F10 -0.00012 0.00186 0.00343
F11 0.00199 0.00046 0.00299
F12 0.00218 0.00187 -0.00101
F13 -0.00116 0.00382 0.00582
F14 0.00580 0.01241 0.00690
F15 0.00097 0.00030 -0.00467
F16 -0.00107 0.00586 -0.00749
F17 0.00117 0.00145 0.00123
F18 -0.00983 0.00390 -0.00250
F19 -0.00133 -0.00303 0.00349
F20 -0.00179 -0.00361 -0.00541
F21 -0.05049 0.00652 0.02097
F22 -0.00052 0.00810 0.00142
F23 -0.00696 -0.01096 0.00135
F24 0.00092 -0.01580 0.01650
F25 -0.00271 0.00101 -0.00312
F26 0.14404 -0.01019 -0.02027
F27 0.00074 -0.00024 0.00120
F28 -0.00158 -0.00183 0.00380
F29 0.00037 -0.00098 0.00130
F30 0.00370 -0.00640 -0.00171
Si1 -0.00173 0.00079 0.00145
Si2 -0.04943 0.00526 0.01215
Si3 -0.00585 0.00587 0.00109
Se1 -0.00599 0.00156 -0.00428
Se2 -0.00131 0.00067 -0.00320
Se3 -0.01505 -0.00047 0.00550
Y1 -0.01349 0.00004 0.00397
Y2 0.00251 0.00120 0.00247

F26 moved by 0.00253 0.01479 0.00000
F1 -0.00155 0.00209 0.00084
F2 0.00504 -0.01192 0.01300
F3 0.00025 -0.00004 0.00131
F4 0.00040 0.00209 0.00092
F5 -0.00148 -0.00318 0.00452
F6 0.00008 0.00201 -0.00039
F7 0.00678 -0.00259 -0.00095
F8 0.00142 0.00135 -0.00120
F9 0.01540 -0.00304 0.00147
F10 -0.00036 0.00179 0.00309
F11 -0.00095 -0.00292 0.00086
F12 0.00143 0.00154 -0.00124
F13 -0.00061 0.00109 0.00159
F14 -0.00737 0.03778 0.02775
F15 0.00105 0.00015 -0.00431
F16 -0.00107 0.00593 -0.00803
F17 0.00137 0.00150 0.00121
F18 0.00614 0.00252 -0.00249
F19 -0.00134 -0.00277 0.00316
F20 -0.00166 -0.00400 -0.00605
F21 -0.00287 -0.00702 -0.00042
F22 -0.00496 0.01272 0.00310
F23 0.00752 0.00707 -0.00023
F24 0.01242 0.01833 -0.03248
F25 0.00001 -0.00109 -0.00111
F26 -0.01559 -0.09637 -0.03103
F27 0.00095 0.00176 0.00055
F28 -0.00170 -0.00162 0.00344
F29 0.00091 0.00063 0.00030
F30 0.00343 -0.00660 -0.00123
Si1 -0.00346 -0.01283 0.00097
Si2 0.00364 0.04815 0.01887
Si3 -0.00409 0.00775 -0.00116
Se1 -0.00465 0.00091 -0.00346
Se2 -0.00011 0.00034 -0.00295
Se3 -0.01469 0.00137 0.00755
Y1 0.00244 0.01089 0.00412
Y2 -0.00216 -0.01375 0.00009

F26 moved by -0.00253 -0.01479 0.00000
F1 0.00047 -0.00061 -0.00061
F2 -0.00622 0.01236 -0.01176
F3 0.00066 -0.00019 0.00101
F4 -0.00027 -0.00235 0.00128
F5 0.00235 -0.00138 0.00811
F6 0.00112 -0.00265 0.00063
F7 0.00722 -0.00296 -0.00123
F8 -0.00010 -0.00253 -0.00065
F9 0.01536 -0.00317 0.00123
F10 -0.00058 0.00152 0.00261
F11 0.00059 0.00189 -0.00135
F12 0.00181 0.00192 -0.00032
F13 0.00030 0.00202 -0.00019
F14 0.00806 -0.03736 -0.02945
F15 0.00122 0.00046 -0.00384
F16 -0.00094 0.00624 -0.00868
F17 0.00115 0.00118 0.00132
F18 -0.00411 -0.00259 -0.00157
F19 -0.00112 -0.00333 0.00371
F20 -0.00159 -0.00461 -0.00680
F21 0.00337 0.00752 -0.00068
F22 0.00458 -0.01408 -0.00243
F23 -0.00774 -0.00750 0.00204
F24 -0.01181 -0.01914 0.03117
F25 -0.00030 -0.00150 0.00074
F26 0.01327 0.09581 0.02738
F27 0.00017 -0.00126 0.00027
F28 -0.00164 -0.00132 0.00290
F29 0.00061 -0.00312 0.00050
F30 0.00288 -0.00518 -0.00158
Si1 -0.00029 0.01273 -0.00260
Si2 -0.00219 -0.04398 -0.01116
Si3 -0.00447 0.00355 -0.00447
Se1 -0.00484 0.00204 -0.00004
Se2 -0.00198 0.00338 -0.00397
Se3 -0.01498 0.00286 0.01135
Y1 -0.00161 -0.01138 -0.00084
Y2 0.00158 0.01672 -0.00202

F26 moved by 0.00087 0.00354 0.01455
F1 -0.00090 0.00151 0.00024
F2 0.03910 0.00246 0.05577
F3 0.00062 -0.00061 0.00208
F4 0.00177 -0.00008 -0.00330
F5 0.00749 -0.00533 0.01046
F6 -0.00247 0.00031 -0.00309
F7 0.00604 -0.00205 0.00012
F8 0.00198 -0.00029 -0.00382
F9 0.01520 -0.00246 0.00214
F10 0.00050 0.00311 0.00581
F11 -0.00229 0.00183 0.00578
F12 0.00195 0.00057 0.00110
F13 -0.00337 0.00585 0.00552
F14 -0.00638 0.03747 0.01598
F15 0.00191 -0.00018 -0.00185
F16 -0.00124 0.00546 -0.00632
F17 0.00117 0.00115 0.00152
F18 0.00256 0.00485 -0.00655
F19 -0.00111 -0.00377 0.00477
F20 -0.00185 -0.00254 -0.00361
F21 -0.02393 0.00069 0.00045
F22 -0.00312 0.01010 -0.00137
F23 -0.00119 -0.00289 -0.00293
F24 -0.01233 -0.02524 0.01840
F25 -0.00025 -0.00149 -0.00474
F26 0.00912 -0.05313 -0.27889
F27 0.00036 -0.00054 0.00188
F28 -0.00179 -0.00282 0.00603
F29 0.00080 -0.00078 -0.00035
F30 0.00396 -0.00584 0.00157
Si1 -0.00217 -0.00392 0.00869
Si2 -0.02147 0.03073 0.15852
Si3 -0.00873 0.00960 -0.01443
Se1 -0.00457 -0.00055 -0.01189
Se2 -0.00200 0.00447 -0.00600
Se3 -0.01466 -0.00370 -0.00004
Y1 0.01853 0.00074 0.03048
Y2 0.00276 -0.00271 0.01188

F26 moved by -0.00087 -0.00354 -0.01455
F1 -0.00019 -0.00003 0.00002
F2 -0.04220 -0.00224 -0.05702
F3 0.00030 0.00040 0.00025
F4 -0.00165 -0.00017 0.00553
F5 -0.00644 0.00066 0.00219
F6 0.00370 -0.00095 0.00335
F7 0.00798 -0.00351 -0.00230
F8 -0.00067 -0.00088 0.00197
F9 0.01555 -0.00374 0.00057
F10 -0.00144 0.00019 -0.00010
F11 0.00196 -0.00289 -0.00632
F12 0.00130 0.00286 -0.00265
F13 0.00295 -0.00268 -0.00406
F14 0.00698 -0.03693 -0.01702
F15 0.00037 0.00077 -0.00629
F16 -0.00076 0.00671 -0.01041
F17 0.00135 0.00154 0.00102
F18 -0.00063 -0.00503 0.00245
F19 -0.00135 -0.00233 0.00212
F20 -0.00141 -0.00607 -0.00923
F21 0.02482 -0.00023 -0.00157
F22 0.00293 -0.01181 0.00186
F23 0.00132 0.00277 0.00468
F24 0.01292 0.02466 -0.01912
F25 -0.00005 -0.00109 0.00443
F26 -0.01625 0.05636 0.29557
F27 0.00076 0.00102 -0.00103
F28 -0.00155 -0.00012 0.00031
F29 0.00073 -0.00171 0.00108
F30 0.00238 -0.00594 -0.00434
Si1 -0.00157 0.00381 -0.01029
Si2 0.02913 -0.03029 -0.16973
Si3 0.00009 0.00178 0.00877
Se1 -0.00492 0.00356 0.00837
Se2 -0.00008 -0.00081 -0.00098
Se3 -0.01500 0.00785 0.01897
Y1 -0.01800 -0.00118 -0.02711
Y2 -0.00332 0.00569 -0.01390

F27 moved by 0.01500 0.00001 -0.00001
F1 0.03173 -0.00475 -0.00014
F2 -0.00187 0.00067 0.00026
F3 -0.00021 0.00102 0.00319
F4 0.00485 -0.00068 -0.01263
F5 0.00066 -0.00242 0.00586
F6 0.00229 -0.00038 -0.00010
F7 -0.00106 -0.01861 0.00912
F8 -0.00080 -0.00048 -0.00163
F9 0.01576 -0.00310 0.00119
F10 -0.00809 -0.00210 0.00416
F11 -0.00077 0.00404 0.00616
F12 0.00158 0.00152 -0.00096
F13 -0.00020 0.00123 -0.00016
F14 -0.00023 0.00277 0.00190
F15 0.00129 -0.00002 -0.00423
F16 -0.00089 0.00636 -0.00884
F17 0.01175 0.00240 0.00626
F18 0.00191 -0.00178 -0.00181
F19 0.00365 -0.00347 0.00537
F20 -0.00167 -0.00404 -0.00640
F21 0.00105 0.00071 -0.00013
F22 0.00023 -0.00015 -0.00088
F23 0.00012 -0.00083 0.00023
F24 -0.00065 0.00205 -0.00089
F25 0.00387 -0.00055 -0.00521
F26 -0.00111 0.00023 -0.00224
F27 -0.08148 -0.02142 0.01013
F28 -0.00643 0.01134 -0.01536
F29 0.00090 -0.00112 -0.00038
F30 0.00322 -0.00648 -0.00204
Si1 -0.00304 0.00098 0.00484
Si2 0.00271 -0.00167 0.00049
Si3 -0.00468 0.00699 -0.00138
Se1 0.05437 0.02192 -0.01323
Se2 -0.02315 0.00563 -0.00403
Se3 -0.01500 0.00157 0.01120
Y1 -0.00040 -0.00114 0.00406
Y2 0.00979 0.00378 0.00827

F27 moved by -0.01500 -0.00001 0.00001
F1 -0.03185 0.00652 0.00065
F2 0.00046 -0.00044 0.00056
F3 0.00123 -0.00133 -0.00102
F4 -0.00475 0.00044 0.01511
F5 0.00019 -0.00217 0.00679
F6 -0.00109 -0.00027 0.00037
F7 0.01503 0.01309 -0.01128
F8 0.00213 -0.00069 -0.00020
F9 0.01500 -0.00311 0.00151
F10 0.00713 0.00533 0.00177
F11 0.00043 -0.00515 -0.00675
F12 0.00166 0.00195 -0.00060
F13 -0.00010 0.00189 0.00157
F14 0.00059 -0.00137 -0.00264
F15 0.00096 0.00063 -0.00391
F16 -0.00112 0.00580 -0.00787
F17 -0.00951 0.00013 -0.00396
F18 -0.00007 0.00171 -0.00224
F19 -0.00631 -0.00261 0.00133
F20 -0.00159 -0.00459 -0.00646
F21 -0.00027 -0.00029 -0.00112
F22 -0.00038 -0.00158 0.00146
F23 -0.00007 0.00057 0.00156
F24 0.00106 -0.00305 0.00035
F25 -0.00429 -0.00204 0.00503
F26 -0.00076 -0.00062 -0.00164
F27 0.08156 0.02085 -0.00941
F28 0.00314 -0.01431 0.02170
F29 0.00062 -0.00138 0.00117
F30 0.00308 -0.00529 -0.00077
Si1 -0.00070 -0.00103 -0.00653
Si2 -0.00127 0.00553 0.00662
Si3 -0.00383 0.00428 -0.00425
Se1 -0.06366 -0.01767 0.00870
Se2 0.02131 -0.00191 -0.00262
Se3 -0.01466 0.00268 0.00773
Y1 0.00086 0.00061 -0.00106
Y2 -0.01016 -0.00110 -0.00965

F27 moved by 0.00253 0.01479 0.00000
F1 0.00854 -0.01002 0.00175
F2 -0.00120 0.00231 0.00170
F3 0.00141 0.00302 0.00464
F4 0.00304 -0.00324 -0.00541
F5 0.00105 -0.00238 0.00450
F6 -0.00109 -0.00150 -0.00189
F7 0.00065 0.01500 -0.01252
F8 0.00148 -0.00130 -0.00327
F9 0.01550 -0.00294 0.00062
F10 -0.00822 -0.00979 0.00011
F11 -0.00050 0.00714 0.01137
F12 0.00153 0.00124 -0.00171
F13 -0.00066 0.00039 -0.00240
F14 0.00221 0.00230 0.00624
F15 0.00133 -0.00032 -0.00527
F16 -0.00060 0.00753 -0.01088
F17 0.00408 0.00292 0.00628
F18 0.00020 0.00240 -0.00493
F19 0.00049 -0.00809 0.00882
F20 -0.00168 -0.00416 -0.00741
F21 0.00088 0.00197 0.00027
F22 0.00011 -0.00022 -0.00160
F23 0.00000 -0.00137 -0.00010
F24 0.00204 0.01385 -0.00493
F25 0.00001 0.00129 -0.00428
F26 -0.00050 0.00130 -0.00315
F27 -0.03450 -0.07687 0.03009
F28 -0.00750 0.01857 -0.02428
F29 0.00124 -0.00080 -0.00242
F30 0.00336 -0.00690 -0.00319
Si1 -0.00274 0.00167 0.00746
Si2 0.00082 -0.01129 -0.00393
Si3 -0.00515 0.00813 0.00310
Se1 0.03624 0.03348 -0.00658
Se2 -0.01645 0.01060 -0.01400
Se3 -0.01468 0.00051 0.01723
Y1 0.00115 -0.00389 0.00630
Y2 0.00812 0.00948 0.01368

F27 moved by -0.00253 -0.01479 0.00000
F1 -0.00991 0.01156 -0.00141
F2 -0.00026 -0.00208 -0.00087
F3 -0.00062 -0.00329 -0.00232
F4 -0.00281 0.00302 0.00743
F5 -0.00018 -0.00221 0.00812
F6 0.00230 0.00084 0.00213
F7 0.01310 -0.01983 0.00979
F8 -0.00015 0.00012 0.00139
F9 0.01526 -0.00327 0.00207
F10 0.00704 0.01282 0.00574
F11 0.00014 -0.00826 -0.01189
F12 0.00170 0.00222 0.00014
F13 0.00035 0.00271 0.00377
F14 -0.00177 -0.00085 -0.00680
F15 0.00093 0.00092 -0.00290
F16 -0.00141 0.00466 -0.00587
F17 -0.00167 -0.00026 -0.00381
F18 0.00163 -0.00241 0.00081
F19 -0.00290 0.00204 -0.00195
F20 -0.00158 -0.00447 -0.00547
F21 -0.00008 -0.00156 -0.00151
F22 -0.00026 -0.00149 0.00214
F23 0.00004 0.00108 0.00187
F24 -0.00166 -0.01511 0.00460
F25 -0.00035 -0.00382 0.00398
F26 -0.00138 -0.00170 -0.00072
F27 0.03452 0.07513 -0.02679
F28 0.00410 -0.02113 0.03019
F29 0.00029 -0.00169 0.00316
F30 0.00295 -0.00489 0.00034
Si1 -0.00102 -0.00169 -0.00896
Si2 0.00065 0.01520 0.01097
Si3 -0.00338 0.00318 -0.00865
Se1 -0.04400 -0.02834 0.00115
Se2 0.01463 -0.00726 0.00698
Se3 -0.01498 0.00372 0.00183
Y1 -0.00066 0.00331 -0.00323
Y2 -0.00861 -0.00690 -0.01549

F27 moved by 0.00087 0.00354 0.01455
F1 0.01283 -0.00072 -0.00876
F2 -0.00093 0.00026 -0.00176
F3 0.00387 -0.00116 -0.00238
F4 -0.01180 0.00050 0.02084
F5 -0.00037 -0.00234 0.00908
F6 0.00309 0.00104 0.00290
F7 0.01222 -0.01278 -0.00213
F8 -0.00088 0.00008 0.00262
F9 0.01574 -0.00327 0.00232
F10 -0.00970 -0.00936 0.02970
F11 0.00021 -0.00759 -0.01327
F12 0.00166 0.00215 0.00100
F13 0.00057 0.00294 0.00452
F14 0.00381 0.01386 0.00406
F15 0.00102 0.00059 -0.00175
F16 -0.00149 0.00447 -0.00554
F17 0.00021 0.00145 -0.00069
F18 0.00324 -0.00669 0.00262
F19 0.00196 -0.00004 -0.00032
F20 -0.00170 -0.00343 -0.00434
F21 0.00100 0.00043 -0.00194
F22 -0.00070 -0.00293 0.00275
F23 -0.00019 0.00208 0.00241
F24 -0.00148 -0.00960 -0.00094
F25 0.00395 -0.00321 -0.00384
F26 -0.00159 0.00045 -0.00080
F27 0.00002 0.00788 -0.08659
F28 -0.00021 -0.01050 0.01565
F29 0.00004 -0.00186 0.00445
F30 0.00295 -0.00559 0.00080
Si1 0.00017 -0.00144 -0.01340
Si2 -0.00118 -0.00125 0.01529
Si3 -0.00321 0.00429 -0.01256
Se1 -0.00502 0.02277 0.01608
Se2 -0.00855 0.00530 0.01860
Se3 -0.01525 0.00282 -0.00049
Y1 -0.00080 0.00160 -0.00106
Y2 -0.00348 0.00879 0.00689

F27 moved by -0.00087 -0.00354 -0.01455
F1 -0.01388 0.00214 0.00881
F2 -0.00052 0.00000 0.00254
F3 -0.00301 0.00087 0.00469
F4 0.01144 -0.00076 -0.01799
F5 0.00122 -0.00225 0.00359
F6 -0.00181 -0.00165 -0.00259
F7 0.00178 0.00720 0.00010
F8 0.00216 -0.00125 -0.00441
F9 0.01503 -0.00294 0.00040
F10 0.00917 0.01317 -0.02561
F11 -0.00054 0.00649 0.01257
F12 0.00158 0.00131 -0.00255
F13 -0.00086 0.00020 -0.00307
F14 -0.00329 -0.01204 -0.00459
F15 0.00126 0.00002 -0.00638
F16 -0.00053 0.00769 -0.01114
F17 0.00236 0.00125 0.00326
F18 -0.00134 0.00643 -0.00657
F19 -0.00453 -0.00603 0.00712
F20 -0.00155 -0.00517 -0.00847
F21 -0.00019 0.00001 0.00066
F22 0.00054 0.00115 -0.00215
F23 0.00024 -0.00230 -0.00062
F24 0.00184 0.00849 0.00034
F25 -0.00415 0.00063 0.00336
F26 -0.00030 -0.00081 -0.00307
F27 0.00060 -0.00777 0.08704
F28 -0.00303 0.00740 -0.00904
F29 0.00147 -0.00065 -0.00361
F30 0.00336 -0.00617 -0.00361
Si1 -0.00389 0.00138 0.01160
Si2 0.00262 0.00492 -0.00799
Si3 -0.00533 0.00698 0.00690
Se1 -0.00463 -0.01942 -0.02023
Se2 0.00634 -0.00162 -0.02543
Se3 -0.01442 0.00140 0.01928
Y1 0.00124 -0.00214 0.00415
Y2 0.00356 -0.00611 -0.00728

F28 moved by 0.01500 0.00001 -0.00001
F1 -0.00037 0.00134 -0.00066
F2 -0.00118 -0.00007 0.00003
F3 0.00071 -0.00048 0.00086
F4 -0.00005 -0.00005 0.00109
F5 0.00038 -0.00228 0.00622
F6 0.00062 -0.00031 0.00005
F7 0.02240 0.01430 -0.03474
F8 0.00064 -0.00058 -0.00100
F9 0.01647 -0.00312 0.00103
F10 -0.00138 0.01968 -0.00366
F11 -0.00077 -0.00027 0.00093
F12 0.00144 0.00171 -0.00068
F13 -0.00001 0.00158 0.00064
F14 0.00009 0.00073 -0.00022
F15 0.00082 -0.00005 -0.00434
F16 0.00084 0.00597 -0.00803
F17 0.00143 0.00144 0.00120
F18 0.00096 -0.00008 -0.00212
F19 -0.00116 -0.00262 0.00334
F20 -0.00097 -0.00436 -0.00580
F21 0.00053 0.00019 -0.00058
F22 -0.00008 -0.00087 0.00022
F23 0.00003 -0.00008 0.00081
F24 0.00008 -0.00060 -0.00016
F25 -0.00004 -0.00122 -0.00032
F26 -0.00102 -0.00021 -0.00207
F27 -0.00405 -0.00464 0.00324
F28 -0.05902 -0.04736 0.04849
F29 0.00081 -0.00123 0.00030
F30 0.00248 -0.00569 -0.00080
Si1 -0.00186 -0.00010 -0.00049
Si2 0.00158 0.00187 0.00322
Si3 -0.00312 0.00612 -0.00244
Se1 0.04233 0.01639 -0.00992
Se2 -0.00123 0.00138 -0.00268
Se3 -0.01759 0.00232 0.00822
Y1 0.00006 -0.00016 0.00203
Y2 -0.00080 0.00142 -0.00119

F28 moved by -0.01500 -0.00001 0.00001
F1 -0.00082 0.00022 0.00084
F2 -0.00026 0.00033 0.00079
F3 0.00018 0.00029 0.00151
F4 0.00019 -0.00021 0.00108
F5 0.00048 -0.00232 0.00641
F6 0.00059 -0.00034 0.00019
F7 -0.00935 -0.02025 0.03381
F8 0.00069 -0.00060 -0.00088
F9 0.01432 -0.00309 0.00165
F10 0.00064 -0.01660 0.00944
F11 0.00041 -0.00085 -0.00149
F12 0.00180 0.00174 -0.00089
F13 -0.00029 0.00151 0.00072
F14 0.00031 0.00070 -0.00049
F15 0.00144 0.00064 -0.00382
F16 -0.00285 0.00622 -0.00876
F17 0.00110 0.00127 0.00136
F18 0.00088 0.00000 -0.00197
F19 -0.00130 -0.00350 0.00357
F20 -0.00229 -0.00424 -0.00707
F21 0.00025 0.00024 -0.00069
F22 -0.00007 -0.00086 0.00032
F23 0.00001 -0.00018 0.00095
F24 0.00031 -0.00038 -0.00040
F25 -0.00026 -0.00131 -0.00007
F26 -0.00085 -0.00018 -0.00183
F27 0.00547 0.00543 -0.00265
F28 0.05604 0.04420 -0.04243
F29 0.00072 -0.00125 0.00044
F30 0.00383 -0.00610 -0.00203
Si1 -0.00188 0.00006 -0.00106
Si2 -0.00014 0.00191 0.00390
Si3 -0.00539 0.00521 -0.00311
Se1 -0.05160 -0.01280 0.00566
Se2 -0.00088 0.00220 -0.00437
Se3 -0.01212 0.00188 0.01087
Y1 0.00041 -0.00042 0.00111
Y2 0.00028 0.00145 -0.00061

F28 moved by 0.00253 0.01479 0.00000
F1 -0.00496 0.00440 -0.00194
F2 -0.00072 -0.00010 -0.00013
F3 -0.00132 0.00346 0.00474
F4 0.00090 -0.00032 -0.00170
F5 0.00081 -0.00259 0.00524
F6 -0.00021 -0.00051 -0.00139
F7 0.01766 -0.01077 -0.00325
F8 0.00108 -0.00070 -0.00259
F9 0.01681 -0.00337 0.00028
F10 0.01011 0.03620 -0.00613
F11 -0.00193 -0.00706 0.00188
F12 0.00160 0.00158 -0.00071
F13 -0.00079 -0.00049 -0.00241
F14 -0.00014 -0.00102 -0.00108
F15 0.00099 -0.00019 -0.00353
F16 -0.00036 0.00557 -0.00899
F17 0.00195 0.00264 0.00251
F18 0.00057 0.00091 -0.00392
F19 -0.00103 -0.00216 0.00375
F20 -0.00217 -0.00481 -0.00834
F21 0.00000 0.00016 -0.00103
F22 0.00002 -0.00047 -0.00122
F23 0.00013 -0.00034 -0.00013
F24 0.00041 0.00102 -0.00117
F25 -0.00021 -0.00003 -0.00178
F26 -0.00061 -0.00040 -0.00330
F27 0.01238 0.01707 -0.01320
F28 -0.05481 -0.18156 0.14221
F29 0.00117 -0.00051 -0.00212
F30 0.00356 -0.00782 -0.00074
Si1 -0.00237 -0.00013 0.00564
Si2 0.00122 0.00253 0.00507
Si3 -0.00454 0.00883 -0.00245
Se1 0.01886 0.14418 -0.12145
Se2 -0.00148 -0.00699 -0.00907
Se3 -0.01505 0.00521 0.01755
Y1 0.00048 -0.00055 0.00640
Y2 0.00201 -0.00088 0.00846

F28 moved by -0.00253 -0.01479 0.00000
F1 0.00383 -0.00286 0.00216
F2 -0.00073 0.00035 0.00096
F3 0.00220 -0.00363 -0.00236
F4 -0.00077 0.00006 0.00390
F5 0.00005 -0.00200 0.00742
F6 0.00143 -0.00014 0.00164
F7 -0.00364 0.00541 0.00096
F8 0.00024 -0.00048 0.00074
F9 0.01399 -0.00286 0.00240
F10 -0.01180 -0.03501 0.01238
F11 0.00160 0.00603 -0.00236
F12 0.00165 0.00190 -0.00086
F13 0.00048 0.00359 0.00380
F14 0.00055 0.00247 0.00038
F15 0.00128 0.00082 -0.00462
F16 -0.00165 0.00657 -0.00770
F17 0.00057 0.00006 0.00004
F18 0.00128 -0.00100 -0.00015
F19 -0.00145 -0.00390 0.00311
F20 -0.00109 -0.00384 -0.00455
F21 0.00080 0.00027 -0.00022
F22 -0.00018 -0.00127 0.00178
F23 -0.00008 0.00008 0.00191
F24 -0.00001 -0.00202 0.00064
F25 -0.00009 -0.00252 0.00142
F26 -0.00127 0.00002 -0.00057
F27 -0.01125 -0.01661 0.01408
F28 0.05446 0.18642 -0.14549
F29 0.00035 -0.00199 0.00289
F30 0.00275 -0.00392 -0.00206
Si1 -0.00136 0.00008 -0.00727
Si2 0.00023 0.00123 0.00199
Si3 -0.00400 0.00235 -0.00319
Se1 -0.03057 -0.14710 0.12707
Se2 -0.00055 0.01053 0.00207
Se3 -0.01464 -0.00085 0.00142
Y1 0.00000 -0.00003 -0.00334
Y2 -0.00256 0.00377 -0.01038

F28 moved by 0.00087 0.00354 0.01455
F1 0.00407 -0.00294 0.00311
F2 -0.00137 0.00051 0.00186
F3 0.00158 -0.00216 -0.00177
F4 -0.00095 0.00015 0.00474
F5 -0.00066 -0.00170 0.00898
F6 0.00172 -0.00007 0.00222
F7 -0.00860 -0.00776 0.00475
F8 0.00012 -0.00041 0.00135
F9 0.01428 -0.00320 0.00236
F10 -0.00088 0.01671 -0.02268
F11 -0.00044 0.00028 0.00605
F12 0.00189 0.00276 -0.00024
F13 0.00049 0.00333 0.00464
F14 0.00034 0.00170 0.00140
F15 0.00091 0.00174 -0.00349
F16 -0.00105 0.00551 -0.00661
F17 0.00045 0.00023 -0.00012
F18 0.00130 -0.00124 0.00064
F19 -0.00105 -0.00309 0.00173
F20 -0.00128 -0.00467 -0.00572
F21 0.00174 0.00049 0.00121
F22 -0.00017 -0.00130 0.00233
F23 -0.00014 0.00006 0.00243
F24 0.00005 -0.00162 0.00115
F25 -0.00009 -0.00265 0.00207
F26 -0.00146 0.00013 0.00053
F27 -0.01469 -0.01960 0.01646
F28 0.02913 0.09067 -0.15826
F29 0.00022 -0.00204 0.00370
F30 0.00347 -0.00046 0.00601
Si1 -0.00126 0.00001 -0.00961
Si2 0.00136 0.00040 -0.00307
Si3 -0.00272 -0.00187 -0.00873
Se1 -0.00778 -0.08344 0.15512
Se2 -0.00022 0.00837 0.00320
Se3 -0.01557 0.00317 0.00122
Y1 -0.00003 -0.00002 -0.00640
Y2 -0.00270 0.00402 -0.01257

F28 moved by -0.00087 -0.00354 -0.01455
F1 -0.00516 0.00445 -0.00288
F2 -0.00008 -0.00026 -0.00106
F3 -0.00065 0.00192 0.00409
F4 0.00108 -0.00041 -0.00255
F5 0.00154 -0.00291 0.00363
F6 -0.00051 -0.00058 -0.00198
F7 0.02232 0.00200 -0.00686
F8 0.00120 -0.00076 -0.00322
F9 0.01652 -0.00300 0.00032
F10 -0.00019 -0.01332 0.02816
F11 0.00007 -0.00142 -0.00627
F12 0.00134 0.00068 -0.00133
F13 -0.00079 -0.00023 -0.00326
F14 0.00006 -0.00025 -0.00211
F15 0.00137 -0.00116 -0.00466
F16 -0.00097 0.00666 -0.01011
F17 0.00207 0.00246 0.00265
F18 0.00055 0.00115 -0.00473
F19 -0.00141 -0.00301 0.00514
F20 -0.00198 -0.00393 -0.00711
F21 -0.00094 -0.00006 -0.00247
F22 0.00001 -0.00044 -0.00178
F23 0.00019 -0.00032 -0.00066
F24 0.00034 0.00062 -0.00170
F25 -0.00021 0.00011 -0.00246
F26 -0.00041 -0.00051 -0.00443
F27 0.01572 0.01999 -0.01549
F28 -0.03049 -0.08781 0.16095
F29 0.00130 -0.00045 -0.00295
F30 0.00279 -0.01151 -0.00917
Si1 -0.00247 -0.00005 0.00802
Si2 0.00011 0.00337 0.01023
Si3 -0.00585 0.01330 0.00318
Se1 -0.00313 0.08101 -0.15501
Se2 -0.00188 -0.00468 -0.01010
Se3 -0.01407 0.00102 0.01774
Y1 0.00050 -0.00056 0.00955
Y2 0.00214 -0.00113 0.01069

F29 moved by 0.01500 0.00001 -0.00001
F1 -0.00016 0.00099 0.00003
F2 -0.00053 0.00029 0.00005
F3 0.00053 -0.00030 0.00082
F4 -0.00212 -0.00058 -0.00162
F5 0.00173 -0.00595 0.00734
F6 0.01376 0.00134 0.03242
F7 0.00708 -0.00276 -0.00130
F8 0.04138 -0.00862 -0.03694
F9 0.01643 0.00428 -0.00365
F10 -0.00056 0.00150 0.00238
F11 -0.00006 -0.00071 -0.00096
F12 0.00355 0.00194 -0.00070
F13 -0.00051 0.00210 0.00226
F14 0.00095 0.00125 -0.00091
F15 0.00184 -0.00090 -0.00488
F16 -0.00124 0.00679 -0.00875
F17 0.00116 0.00131 0.00103
F18 0.00215 -0.00084 -0.00145
F19 -0.00130 -0.00284 0.00299
F20 -0.00255 -0.00389 -0.00727
F21 0.00024 0.00015 -0.00069
F22 -0.00942 -0.00590 -0.00274
F23 -0.00423 0.01078 -0.01057
F24 0.00026 -0.00070 -0.00052
F25 0.00012 -0.00106 -0.00056
F26 -0.00056 -0.00010 -0.00194
F27 0.00071 0.00070 -0.00044
F28 -0.00162 -0.00106 0.00251
F29 -0.09359 0.00820 0.06108
F30 0.00356 -0.00589 -0.00139
Si1 0.05168 -0.00414 -0.04434
Si2 -0.00015 0.00174 0.00450
Si3 -0.00903 0.00922 -0.00156
Se1 -0.00492 0.00097 0.00032
Se2 -0.00094 0.00186 -0.00188
Se3 -0.00725 -0.00869 0.01397
Y1 0.00216 -0.00218 0.00009
Y2 -0.00852 0.00169 0.00328

F29 moved by -0.01500 -0.00001 0.00001
F1 -0.00093 0.00050 0.00022
F2 -0.00092 -0.00003 0.00078
F3 0.00038 0.00008 0.00151
F4 0.00220 0.00033 0.00387
F5 -0.00087 0.00145 0.00526
F6 -0.01247 -0.00197 -0.03258
F7 0.00693 -0.00279 -0.00088
F8 -0.03877 0.00718 0.03395
F9 0.01422 -0.01073 0.00652
F10 -0.00038 0.00180 0.00333
F11 -0.00029 -0.00035 0.00044
F12 -0.00032 0.00155 -0.00086
F13 0.00023 0.00102 -0.00089
F14 -0.00054 0.00021 0.00021
F15 0.00043 0.00153 -0.00325
F16 -0.00074 0.00538 -0.00799
F17 0.00137 0.00138 0.00151
F18 -0.00027 0.00073 -0.00262
F19 -0.00116 -0.00326 0.00389
F20 -0.00067 -0.00476 -0.00558
F21 0.00057 0.00028 -0.00055
F22 0.00919 0.00457 0.00361
F23 0.00409 -0.01118 0.01248
F24 0.00013 -0.00031 -0.00001
F25 -0.00040 -0.00150 0.00022
F26 -0.00133 -0.00027 -0.00193
F27 0.00042 -0.00021 0.00128
F28 -0.00172 -0.00188 0.00383
F29 0.09515 -0.01089 -0.05905
F30 0.00274 -0.00587 -0.00144
Si1 -0.05619 0.00414 0.04245
Si2 0.00161 0.00201 0.00256
Si3 0.00053 0.00194 -0.00404
Se1 -0.00457 0.00202 -0.00384
Se2 -0.00114 0.00181 -0.00508
Se3 -0.02262 0.01326 0.00489
Y1 -0.00177 0.00161 0.00299
Y2 0.00792 0.00122 -0.00522

F29 moved by 0.00253 0.01479 0.00000
F1 -0.00018 0.00044 -0.00057
F2 -0.00023 0.00100 -0.00026
F3 0.00054 -0.00036 0.00076
F4 -0.00017 -0.00337 0.00049
F5 -0.00285 0.00342 0.00704
F6 -0.00026 -0.00895 0.00241
F7 0.00680 -0.00261 -0.00145
F8 0.00362 -0.00979 -0.00376
F9 0.01892 0.00026 -0.00225
F10 -0.00066 0.00192 0.00274
F11 -0.00013 -0.00065 -0.00132
F12 0.00179 0.00280 0.00019
F13 0.00372 0.00892 0.00796
F14 0.00062 0.00083 -0.00102
F15 0.00021 0.00271 -0.00182
F16 0.00400 0.01111 -0.01620
F17 0.00124 0.00126 0.00110
F18 0.00140 0.00012 -0.00121
F19 -0.00122 -0.00281 0.00302
F20 -0.00086 -0.00904 -0.00832
F21 -0.00025 0.00101 -0.00120
F22 -0.00451 0.03483 0.03606
F23 0.00961 0.02891 -0.03653
F24 0.00004 0.00002 -0.00034
F25 0.00062 -0.00118 0.00003
F26 -0.00114 0.00174 -0.00192
F27 0.00071 0.00074 -0.00042
F28 -0.00165 -0.00067 0.00209
F29 -0.00569 -0.10700 -0.02003
F30 0.00102 -0.00206 -0.00031
Si1 -0.00228 0.05174 0.02915
Si2 0.00061 -0.00033 0.00545
Si3 0.00068 -0.00344 -0.00900
Se1 -0.00457 -0.00006 0.00082
Se2 -0.00139 0.00229 -0.00209
Se3 -0.02431 0.00905 0.01109
Y1 -0.00273 -0.01688 -0.00091
Y2 -0.00102 0.00407 0.00053

F29 moved by -0.00253 -0.01479 0.00000
F1 -0.00093 0.00106 0.00087
F2 -0.00121 -0.00075 0.00109
F3 0.00037 0.00015 0.00159
F4 0.00028 0.00313 0.00181
F5 0.00361 -0.00789 0.00553
F6 0.00179 0.00839 -0.00166
F7 0.00722 -0.00295 -0.00073
F8 -0.00273 0.00867 0.00226
F9 0.01169 -0.00656 0.00507
F10 -0.00027 0.00138 0.00298
F11 -0.00022 -0.00040 0.00082
F12 0.00145 0.00064 -0.00177
F13 -0.00408 -0.00588 -0.00674
F14 -0.00021 0.00058 0.00034
F15 0.00202 -0.00209 -0.00631
F16 -0.00615 0.00091 -0.00028
F17 0.00129 0.00143 0.00145
F18 0.00043 -0.00014 -0.00286
F19 -0.00124 -0.00330 0.00388
F20 -0.00241 0.00054 -0.00453
F21 0.00105 -0.00058 -0.00005
F22 0.00462 -0.03743 -0.03666
F23 -0.00936 -0.02882 0.03742
F24 0.00037 -0.00100 -0.00019
F25 -0.00095 -0.00135 -0.00037
F26 -0.00073 -0.00213 -0.00197
F27 0.00041 -0.00027 0.00131
F28 -0.00168 -0.00229 0.00429
F29 0.00720 0.10511 0.02042
F30 0.00532 -0.00975 -0.00253
Si1 -0.00159 -0.05129 -0.02984
Si2 0.00083 0.00412 0.00160
Si3 -0.00916 0.01478 0.00346
Se1 -0.00493 0.00310 -0.00444
Se2 -0.00067 0.00136 -0.00494
Se3 -0.00506 -0.00547 0.00830
Y1 0.00322 0.01627 0.00406
Y2 0.00044 -0.00128 -0.00270

F29 moved by 0.00087 0.00354 0.01455
F1 -0.00232 0.00181 0.00443
F2 -0.00116 -0.00024 0.00170
F3 -0.00038 0.00164 0.00396
F4 -0.00281 0.00080 0.00681
F5 0.00097 -0.00074 0.00045
F6 0.02909 0.00161 0.04190
F7 0.00694 -0.00294 0.00009
F8 -0.02254 0.00183 0.01000
F9 0.01087 -0.00808 0.00250
F10 0.00032 0.00266 0.00567
F11 -0.00036 0.00056 0.00336
F12 0.00142 0.00257 -0.00239
F13 -0.00404 -0.00572 -0.01295
F14 0.00029 -0.00154 0.00154
F15 -0.00123 0.00346 -0.00348
F16 -0.00512 -0.00004 -0.00126
F17 0.00167 0.00181 0.00283
F18 0.00095 0.00262 -0.00440
F19 -0.00110 -0.00432 0.00652
F20 -0.00147 -0.01131 0.00024
F21 0.00119 -0.00029 0.00003
F22 -0.00261 0.04387 0.02572
F23 -0.00781 -0.02605 0.01831
F24 0.00038 0.00107 0.00099
F25 -0.00070 -0.00035 0.00285
F26 -0.00185 0.00032 -0.00260
F27 -0.00014 -0.00224 0.00490
F28 -0.00173 -0.00372 0.00681
F29 0.05251 -0.05509 -0.31508
F30 0.00390 -0.00664 -0.00291
Si1 -0.03959 0.02541 0.20953
Si2 0.00147 0.00305 -0.00127
Si3 0.00028 0.00007 0.00599
Se1 -0.00492 0.00428 -0.01358
Se2 0.00139 -0.00052 -0.01518
Se3 -0.00460 0.03652 0.00961
Y1 -0.00460 -0.00214 0.00990
Y2 -0.00254 -0.00398 -0.01154

F29 moved by -0.00087 -0.00354 -0.01455
F1 0.00123 -0.00032 -0.00419
F2 -0.00029 0.00049 -0.00087
F3 0.00129 -0.00186 -0.00163
F4 0.00297 -0.00105 -0.00459
F5 -0.00008 -0.00391 0.01217
F6 -0.02890 -0.00220 -0.04299
F7 0.00707 -0.00261 -0.00228
F8 0.02400 -0.00296 -0.01167
F9 0.01981 0.00184 0.00014
F10 -0.00126 0.00064 0.00003
F11 0.00001 -0.00162 -0.00390
F12 0.00182 0.00089 0.00081
F13 0.00373 0.00880 0.01435
F14 0.00011 0.00300 -0.00224
F15 0.00345 -0.00278 -0.00464
F16 0.00313 0.01219 -0.01547
F17 0.00085 0.00088 -0.00029
F18 0.00089 -0.00271 0.00037
F19 -0.00136 -0.00177 0.00034
F20 -0.00175 0.00236 -0.01269
F21 -0.00039 0.00072 -0.00127
F22 0.00263 -0.04689 -0.02579
F23 0.00801 0.02613 -0.01662
F24 0.00001 -0.00209 -0.00153
F25 0.00040 -0.00222 -0.00320
F26 -0.00002 -0.00071 -0.00127
F27 0.00127 0.00274 -0.00407
F28 -0.00161 0.00079 -0.00049
F29 -0.05737 0.05494 0.34103
F30 0.00240 -0.00513 0.00007
Si1 0.04269 -0.02713 -0.23501
Si2 -0.00002 0.00071 0.00832
Si3 -0.00879 0.01122 -0.01146
Se1 -0.00457 -0.00130 0.01011
Se2 -0.00348 0.00419 0.00826
Se3 -0.02502 -0.03179 0.00954
Y1 0.00511 0.00162 -0.00688
Y2 0.00205 0.00692 0.00951

F30 moved by 0.01500 0.00001 -0.00001
F1 -0.00056 0.00074 0.00008
F2 -0.00062 0.00015 0.00044
F3 0.00058 -0.00032 0.00100
F4 0.00013 -0.00033 0.00126
F5 0.00400 -0.01886 -0.00908
F6 0.00095 -0.00086 0.00010
F7 0.00683 -0.00270 -0.00121
F8 0.00064 -0.00076 -0.00050
F9 0.02172 -0.00223 0.00052
F10 -0.00115 0.00191 0.00195
F11 -0.00026 -0.00063 -0.00057
F12 -0.00608 0.01769 0.00036
F13 0.00705 0.00305 0.00344
F14 0.00008 0.00078 -0.00042
F15 0.01185 -0.02627 0.00292
F16 0.00191 0.00453 -0.00907
F17 0.00135 0.00132 0.00135
F18 0.00100 0.00069 -0.00249
F19 -0.00110 -0.00320 0.00378
F20 -0.00149 -0.00622 -0.00913
F21 0.00005 0.00044 -0.00123
F22 0.00015 -0.00128 0.00087
F23 0.00076 -0.00077 0.00082
F24 0.00007 -0.00048 -0.00025
F25 -0.00008 -0.00125 -0.00020
F26 -0.00148 0.00018 -0.00118
F27 0.00063 0.00045 0.00015
F28 -0.00234 -0.00095 0.00342
F29 0.00118 -0.00348 0.00166
F30 -0.12268 0.17164 0.02933
Si1 -0.00291 0.00216 -0.00203
Si2 0.00173 0.00149 0.00376
Si3 0.10617 -0.14434 -0.02710
Se1 -0.00382 0.00106 -0.00089
Se2 -0.00146 0.00224 -0.00377
Se3 -0.01938 0.00537 0.01129
Y1 -0.00362 -0.00238 0.00150
Y2 0.00021 0.00146 -0.00089

F30 moved by -0.01500 -0.00001 0.00001
F1 -0.00053 0.00075 0.00017
F2 -0.00082 0.00011 0.00038
F3 0.00033 0.00010 0.00133
F4 -0.00001 0.00008 0.00096
F5 -0.00332 0.01407 0.02153
F6 0.00027 0.00022 0.00016
F7 0.00719 -0.00287 -0.00098
F8 0.00069 -0.00040 -0.00134
F9 0.00897 -0.00389 0.00221
F10 0.00022 0.00137 0.00371
F11 -0.00009 -0.00044 0.00003
F12 0.00935 -0.01401 -0.00190
F13 -0.00753 0.00005 -0.00216
F14 0.00033 0.00068 -0.00028
F15 -0.00945 0.02628 -0.01083
F16 -0.00405 0.00770 -0.00759
F17 0.00117 0.00137 0.00118
F18 0.00084 -0.00079 -0.00157
F19 -0.00136 -0.00290 0.00309
F20 -0.00176 -0.00235 -0.00365
F21 0.00074 -0.00001 -0.00002
F22 -0.00030 -0.00045 -0.00033
F23 -0.00072 0.00053 0.00096
F24 0.00032 -0.00053 -0.00028
F25 -0.00023 -0.00130 -0.00016
F26 -0.00039 -0.00057 -0.00269
F27 0.00050 0.00005 0.00068
F28 -0.00100 -0.00200 0.00290
F29 0.00035 0.00103 -0.00093
F30 0.13043 -0.17899 -0.03153
Si1 -0.00084 -0.00224 0.00040
Si2 -0.00029 0.00227 0.00331
Si3 -0.11574 0.15155 0.02082
Se1 -0.00568 0.00197 -0.00257
Se2 -0.00063 0.00143 -0.00315
Se3 -0.01032 -0.00115 0.00761
Y1 0.00413 0.00184 0.00160
Y2 -0.00076 0.00144 -0.00108

F30 moved by 0.00253 0.01479 0.00000
F1 -0.00042 0.00071 0.00024
F2 -0.00067 0.00004 0.00062
F3 0.00043 0.00009 0.00119
F4 0.00003 0.00034 0.00133
F5 -0.01157 0.00046 0.01692
F6 0.00040 0.00060 0.00039
F7 0.00690 -0.00324 -0.00076
F8 0.00107 0.00065 -0.00043
F9 0.01528 -0.00139 0.00241
F10 -0.00103 -0.00044 -0.00012
F11 -0.00016 -0.00054 0.00030
F12 0.00086 0.03732 0.00374
F13 -0.00093 -0.00330 -0.00239
F14 0.00026 0.00076 0.00003
F15 -0.01269 0.00766 -0.00706
F16 -0.00170 0.00545 -0.00751
F17 0.00118 0.00138 0.00114
F18 0.00179 -0.00009 -0.00411
F19 -0.00132 -0.00289 0.00297
F20 -0.00088 -0.00171 -0.00294
F21 0.00057 -0.00019 0.00001
F22 -0.00016 0.00025 -0.00054
F23 -0.00041 0.00059 0.00143
F24 0.00015 -0.00079 -0.00021
F25 0.00000 -0.00127 -0.00053
F26 -0.00053 -0.00092 -0.00158
F27 -0.00001 -0.00063 0.00092
F28 -0.00157 -0.00338 0.00932
F29 0.00082 0.00224 -0.00112
F30 0.14713 -0.43024 -0.06660
Si1 -0.00196 -0.00452 -0.00061
Si2 0.00028 0.00265 0.00203
Si3 -0.12744 0.38159 0.05127
Se1 -0.00300 0.00813 -0.00466
Se2 -0.00081 0.00146 -0.00274
Se3 -0.01113 -0.00119 0.00630
Y1 0.00159 0.00457 0.00226
Y2 -0.00030 -0.00018 -0.00088

F30 moved by -0.00253 -0.01479 0.00000
F1 -0.00067 0.00078 0.00000
F2 -0.00077 0.00022 0.00021
F3 0.00049 -0.00031 0.00114
F4 0.00009 -0.00060 0.00088
F5 0.01247 -0.00482 -0.00422
F6 0.00082 -0.00124 -0.00013
F7 0.00712 -0.00233 -0.00143
F8 0.00025 -0.00182 -0.00144
F9 0.01548 -0.00478 0.00032
F10 0.00009 0.00372 0.00577
F11 -0.00019 -0.00052 -0.00083
F12 0.00232 -0.03523 -0.00549
F13 0.00065 0.00630 0.00375
F14 0.00015 0.00070 -0.00073
F15 0.01511 -0.00691 -0.00110
F16 -0.00031 0.00666 -0.00917
F17 0.00134 0.00131 0.00140
F18 0.00008 -0.00002 0.00003
F19 -0.00115 -0.00320 0.00389
F20 -0.00235 -0.00690 -0.00987
F21 0.00023 0.00062 -0.00125
F22 0.00000 -0.00200 0.00108
F23 0.00045 -0.00082 0.00035
F24 0.00024 -0.00023 -0.00032
F25 -0.00030 -0.00129 0.00017
F26 -0.00134 0.00054 -0.00227
F27 0.00114 0.00112 -0.00009
F28 -0.00176 0.00041 -0.00294
F29 0.00070 -0.00470 0.00186
F30 -0.15666 0.44791 0.06983
Si1 -0.00175 0.00444 -0.00099
Si2 0.00117 0.00111 0.00502
Si3 0.13437 -0.39882 -0.06278
Se1 -0.00648 -0.00507 0.00123
Se2 -0.00127 0.00220 -0.00418
Se3 -0.01836 0.00557 0.01257
Y1 -0.00110 -0.00510 0.00077
Y2 -0.00027 0.00309 -0.00106

F30 moved by 0.00087 0.00354 0.01455
F1 -0.00085 0.00073 0.00152
F2 -0.00067 0.00024 0.00198
F3 0.00026 0.00022 0.00176
F4 -0.00019 0.00026 0.00226
F5 -0.02038 0.02038 0.02052
F6 0.00052 0.00038 0.00067
F7 0.00601 -0.00254 -0.00024
F8 0.00089 -0.00017 -0.00067
F9 0.01498 -0.00253 0.00084
F10 -0.00017 0.00144 0.00820
F11 -0.00017 0.00053 0.00249
F12 0.00090 0.01303 -0.00977
F13 -0.00004 -0.00239 -0.00317
F14 0.00025 0.00123 0.00083
F15 0.00946 -0.01232 -0.01022
F16 -0.00242 0.00817 -0.01000
F17 0.00128 0.00130 0.00169
F18 0.00047 -0.00164 -0.00062
F19 -0.00118 -0.00372 0.00457
F20 -0.00106 -0.00439 -0.00693
F21 0.00094 0.00009 0.00113
F22 -0.00013 -0.00122 -0.00014
F23 -0.00075 0.00138 0.00152
F24 0.00018 -0.00098 0.00089
F25 -0.00055 -0.00199 0.00162
F26 -0.00056 -0.00024 0.00106
F27 -0.00019 -0.00160 0.00318
F28 -0.00103 -0.00132 0.01222
F29 0.00080 0.00064 -0.00169
F30 0.06577 -0.17861 -0.08196
Si1 -0.00151 -0.00261 -0.00072
Si2 0.00067 0.00158 -0.00367
Si3 -0.05703 0.15546 0.07093
Se1 -0.00385 0.00328 -0.01256
Se2 -0.00011 0.00233 -0.00718
Se3 -0.01251 0.00043 0.01685
Y1 0.00256 0.00323 -0.00196
Y2 -0.00055 0.00191 -0.00521

F30 moved by -0.00087 -0.00354 -0.01455
F1 -0.00023 0.00076 -0.00128
F2 -0.00077 0.00001 -0.00115
F3 0.00065 -0.00044 0.00056
F4 0.00031 -0.00052 -0.00003
F5 0.02190 -0.02561 -0.00829
F6 0.00070 -0.00103 -0.00040
F7 0.00799 -0.00302 -0.00194
F8 0.00043 -0.00100 -0.00116
F9 0.01575 -0.00368 0.00186
F10 -0.00078 0.00179 -0.00240
F11 -0.00018 -0.00159 -0.00302
F12 0.00231 -0.00949 0.00839
F13 -0.00027 0.00548 0.00458
F14 0.00016 0.00023 -0.00152
F15 -0.00726 0.01308 0.00200
F16 0.00035 0.00402 -0.00671
F17 0.00124 0.00139 0.00084
F18 0.00138 0.00155 -0.00343
F19 -0.00128 -0.00237 0.00229
F20 -0.00219 -0.00423 -0.00593
F21 -0.00014 0.00034 -0.00237
F22 -0.00002 -0.00052 0.00070
F23 0.00081 -0.00164 0.00027
F24 0.00021 -0.00003 -0.00142
F25 0.00024 -0.00057 -0.00198
F26 -0.00131 -0.00015 -0.00495
F27 0.00131 0.00208 -0.00233
F28 -0.00226 -0.00153 -0.00556
F29 0.00072 -0.00312 0.00248
F30 -0.06136 0.16927 0.07695
Si1 -0.00223 0.00257 -0.00097
Si2 0.00078 0.00218 0.01073
Si3 0.04974 -0.14619 -0.07443
Se1 -0.00562 -0.00022 0.00901
Se2 -0.00197 0.00134 0.00027
Se3 -0.01698 0.00371 0.00213
Y1 -0.00209 -0.00383 0.00500
Y2 -0.00001 0.00100 0.00322

Si1 moved by 0.01500 0.00001 -0.00001
F1 -0.00058 -0.00211 -0.00439
F2 -0.00015 -0.00075 0.00084
F3 0.00049 -0.00030 0.00125
F4 0.05115 -0.00369 -0.02711
F5 -0.00115 -0.00001 0.00902
F6 0.13388 -0.02257 0.01940
F7 0.00678 -0.00287 -0.00076
F8 0.17852 -0.00795 0.05233
F9 0.01573 -0.00413 0.00236
F10 -0.00042 0.00166 0.00335
F11 -0.00096 -0.00062 0.00072
F12 -0.00257 -0.00082 -0.00184
F13 -0.00041 -0.00048 -0.00091
F14 -0.00769 -0.00257 0.00181
F15 -0.00043 0.00056 -0.00324
F16 -0.00217 0.00424 -0.00594
F17 0.00203 0.00127 0.00139
F18 -0.01162 0.00107 -0.00141
F19 -0.00087 -0.00329 0.00342
F20 -0.00164 -0.00447 -0.00526
F21 -0.00203 0.00201 -0.00166
F22 0.04218 0.01014 -0.00136
F23 0.03950 0.00908 0.00018
F24 -0.00119 0.00142 0.00050
F25 -0.00217 -0.00443 -0.00356
F26 -0.00106 -0.00180 -0.00187
F27 -0.00059 -0.00042 0.00274
F28 -0.00166 -0.00198 0.00392
F29 0.05512 -0.01090 -0.04333
F30 0.00213 -0.00584 -0.00100
Si1 -0.57135 0.00846 0.03166
Si2 0.00773 0.00253 0.00286
Si3 0.00717 0.00545 -0.00850
Se1 -0.00340 0.00304 -0.00455
Se2 -0.00668 0.00293 -0.00332
Se3 -0.01661 0.01282 0.00090
Y1 -0.00303 0.01427 0.00269
Y2 0.09804 0.00105 -0.02131

Si1 moved by -0.01500 -0.00001 0.00001
F1 -0.00054 0.00363 0.00471
F2 -0.00126 0.00100 -0.00003
F3 0.00043 0.00008 0.00107
F4 -0.05143 0.00346 0.02981
F5 0.00198 -0.00463 0.00359
F6 -0.15376 0.02362 -0.02559
F7 0.00724 -0.00269 -0.00142
F8 -0.15464 0.00464 -0.04934
F9 0.01496 -0.00207 0.00033
F10 -0.00052 0.00164 0.00234
F11 0.00062 -0.00046 -0.00124
F12 0.00578 0.00423 0.00024
F13 0.00007 0.00357 0.00234
F14 0.00809 0.00394 -0.00244
F15 0.00268 0.00005 -0.00493
F16 0.00013 0.00790 -0.01072
F17 0.00048 0.00142 0.00114
F18 0.01339 -0.00101 -0.00259
F19 -0.00160 -0.00281 0.00345
F20 -0.00162 -0.00414 -0.00756
F21 0.00278 -0.00161 0.00040
F22 -0.04209 -0.01033 0.00177
F23 -0.03988 -0.01117 0.00179
F24 0.00160 -0.00247 -0.00103
F25 0.00182 0.00194 0.00322
F26 -0.00076 0.00137 -0.00202
F27 0.00175 0.00094 -0.00193
F28 -0.00168 -0.00095 0.00241
F29 -0.05276 0.00823 0.04334
F30 0.00419 -0.00597 -0.00184
Si1 0.56563 -0.00747 -0.03088
Si2 -0.00635 0.00142 0.00417
Si3 -0.01564 0.00593 0.00303
Se1 -0.00611 -0.00006 0.00107
Se2 0.00466 0.00073 -0.00358
Se3 -0.01289 -0.00846 0.01787
Y1 0.00378 -0.01501 0.00043
Y2 -0.09851 0.00158 0.01862

Si1 moved by 0.00253 0.01479 0.00000
F1 -0.00115 0.00268 -0.00068
F2 -0.00416 -0.00605 0.00293
F3 0.00081 -0.00097 0.00056
F4 0.00420 0.04474 0.01604
F5 0.00597 -0.00575 -0.00099
F6 0.01868 0.04004 0.00383
F7 0.00660 -0.00239 -0.00084
F8 0.01689 0.04306 0.00492
F9 0.01620 -0.00255 0.00191
F10 -0.00030 0.00156 0.00261
F11 -0.00035 -0.00154 0.00230
F12 0.00074 0.00103 -0.00342
F13 -0.00385 -0.01116 0.00303
F14 -0.00336 0.00283 0.00235
F15 0.00064 -0.00062 -0.00658
F16 -0.00194 0.00456 -0.00621
F17 0.00106 0.00142 0.00047
F18 -0.00116 -0.00517 -0.00471
F19 -0.00151 -0.00224 0.00202
F20 -0.00224 -0.00100 -0.00384
F21 0.00552 -0.00584 0.00187
F22 0.00362 0.11502 -0.00987
F23 0.02669 0.16370 -0.01221
F24 0.00090 -0.00772 -0.00184
F25 -0.00457 -0.00586 -0.00575
F26 -0.00174 -0.01310 -0.00269
F27 0.00136 0.00166 -0.00108
F28 -0.00175 -0.00164 0.00334
F29 0.00604 0.04914 0.00607
F30 0.00515 -0.01073 -0.00294
Si1 -0.08961 -0.52655 -0.00253
Si2 0.00191 0.02021 -0.00181
Si3 -0.00707 0.01480 0.01043
Se1 -0.00461 -0.00036 -0.00243
Se2 -0.00163 0.00103 0.00325
Se3 -0.01209 -0.00126 -0.01207
Y1 0.01681 0.12220 0.00810
Y2 0.00331 -0.01717 0.00647

Si1 moved by -0.00253 -0.01479 0.00000
F1 0.00008 -0.00121 0.00087
F2 0.00269 0.00629 -0.00207
F3 0.00012 0.00073 0.00174
F4 -0.00453 -0.04457 -0.01199
F5 -0.00504 0.00116 0.01354
F6 -0.01556 -0.04074 -0.00307
F7 0.00740 -0.00315 -0.00135
F8 -0.01755 -0.04419 -0.00722
F9 0.01455 -0.00370 0.00079
F10 -0.00063 0.00174 0.00308
F11 0.00000 0.00050 -0.00280
F12 0.00249 0.00246 0.00183
F13 0.00352 0.01418 -0.00171
F14 0.00372 -0.00126 -0.00303
F15 0.00163 0.00124 -0.00160
F16 -0.00009 0.00756 -0.01047
F17 0.00145 0.00126 0.00206
F18 0.00306 0.00500 0.00071
F19 -0.00095 -0.00385 0.00485
F20 -0.00100 -0.00765 -0.00903
F21 -0.00470 0.00624 -0.00309
F22 -0.00613 -0.13781 0.01216
F23 -0.02421 -0.13985 0.01140
F24 -0.00055 0.00663 0.00134
F25 0.00437 0.00325 0.00546
F26 -0.00015 0.01272 -0.00111
F27 -0.00022 -0.00114 0.00185
F28 -0.00159 -0.00129 0.00298
F29 -0.00392 -0.05208 -0.00787
F30 0.00116 -0.00105 0.00008
Si1 0.08576 0.52313 0.00220
Si2 -0.00040 -0.01649 0.00871
Si3 -0.00147 -0.00358 -0.01589
Se1 -0.00489 0.00329 -0.00101
Se2 -0.00046 0.00274 -0.01013
Se3 -0.01752 0.00580 0.03108
Y1 -0.01641 -0.12273 -0.00507
Y2 -0.00402 0.02042 -0.00824

Si1 moved by 0.00087 0.00354 0.01455
F1 -0.00115 -0.00228 -0.00846
F2 -0.00167 -0.00006 0.00376
F3 0.00351 -0.00563 -0.00698
F4 -0.00890 0.01963 0.16743
F5 0.00113 -0.00729 0.01191
F6 0.04233 0.00487 0.05646
F7 0.00764 -0.00205 -0.00409
F8 0.02911 0.01091 0.07090
F9 0.01775 0.00204 -0.00202
F10 -0.00222 -0.00104 -0.00512
F11 0.00000 -0.00227 -0.00428
F12 -0.00001 -0.00175 -0.00150
F13 0.00306 0.00599 0.01701
F14 0.00267 0.01020 0.00120
F15 0.00225 -0.00309 -0.00751
F16 0.00450 0.01526 -0.02046
F17 -0.00171 -0.00081 -0.00328
F18 0.00064 -0.00533 0.00928
F19 -0.00164 0.00022 -0.00440
F20 -0.00141 -0.00324 -0.01179
F21 0.00380 0.00094 0.00402
F22 0.00249 0.02642 0.04783
F23 0.00501 0.02382 0.04264
F24 0.00139 -0.01167 -0.00005
F25 -0.00132 -0.01081 0.00096
F26 -0.00328 -0.00119 0.00696
F27 0.00623 0.00772 -0.01448
F28 -0.00143 0.00480 -0.00715
F29 -0.04252 0.04780 0.22943
F30 0.00244 -0.00668 -0.00166
Si1 -0.00163 -0.13209 -0.61383
Si2 0.00062 0.00219 -0.00530
Si3 -0.00897 0.02075 -0.00136
Se1 -0.00651 -0.01002 0.02999
Se2 -0.00169 0.01426 0.03186
Se3 -0.02704 -0.05124 0.03883
Y1 0.00216 0.02487 -0.03179
Y2 -0.02561 0.01586 -0.01495

Si1 moved by -0.00087 -0.00354 -0.01455
F1 0.00014 0.00380 0.00872
F2 0.00023 0.00032 -0.00299
F3 -0.00259 0.00541 0.00930
F4 0.01503 -0.02278 -0.18509
F5 -0.00027 0.00265 0.00080
F6 -0.04149 -0.00539 -0.05574
F7 0.00636 -0.00351 0.00190
F8 -0.02851 -0.01214 -0.07336
F9 0.01292 -0.00826 0.00475
F10 0.00128 0.00432 0.01079
F11 -0.00034 0.00120 0.00370
F12 0.00321 0.00516 -0.00005
F13 -0.00335 -0.00289 -0.01552
F14 -0.00229 -0.00875 -0.00196
F15 0.00004 0.00366 -0.00063
F16 -0.00656 -0.00319 0.00390
F17 0.00421 0.00351 0.00581
F18 0.00119 0.00520 -0.01336
F19 -0.00082 -0.00630 0.01125
F20 -0.00183 -0.00532 -0.00094
F21 -0.00305 -0.00050 -0.00532
F22 -0.00252 -0.02689 -0.04717
F23 -0.00517 -0.02566 -0.04090
F24 -0.00103 0.01071 -0.00051
F25 0.00110 0.00833 -0.00139
F26 0.00145 0.00080 -0.01087
F27 -0.00511 -0.00721 0.01527
F28 -0.00191 -0.00772 0.01346
F29 0.03735 -0.04846 -0.20434
F30 0.00388 -0.00514 -0.00115
Si1 -0.00046 0.13345 0.60749
Si2 0.00083 0.00152 0.01254
Si3 0.00040 -0.00930 -0.00431
Se1 -0.00296 0.01304 -0.03344
Se2 -0.00038 -0.01065 -0.03882
Se3 -0.00256 0.05542 -0.02015
Y1 -0.00159 -0.02552 0.03497
Y2 0.02521 -0.01291 0.01339

Si2 moved by 0.01500 0.00001 -0.00001
F1 -0.00269 0.00433 0.00141
F2 0.15378 -0.00211 0.04717
F3 -0.00004 0.00280 0.00105
F4 -0.00010 -0.00151 0.00111
F5 0.00300 -0.00217 0.00135
F6 -0.00158 0.00157 -0.00082
F7 0.01351 -0.00439 -0.00216
F8 0.00126 -0.00136 -0.00061
F9 0.01488 -0.00294 0.00140
F10 0.00230 0.00300 0.00531
F11 0.05401 0.00029 -0.03957
F12 0.00272 0.00190 -0.00081
F13 -0.00068 0.00225 0.00206
F14 0.04032 0.01031 -0.00281
F15 0.00111 0.00037 -0.00489
F16 -0.00115 0.00593 -0.00800
F17 -0.00050 0.00147 0.00096
F18 -0.00268 -0.00465 -0.00552
F19 -0.00212 -0.00231 0.00257
F20 -0.00178 -0.00412 -0.00614
F21 0.16863 -0.02391 0.02911
F22 -0.00183 0.00133 0.00124
F23 -0.00745 -0.00300 0.00244
F24 0.04376 0.00914 -0.00192
F25 -0.01383 0.00071 0.00148
F26 0.04943 -0.00582 -0.02976
F27 0.00253 0.00000 -0.00162
F28 -0.00081 -0.00111 0.00366
F29 -0.00012 -0.00120 0.00119
F30 0.00417 -0.00652 -0.00137
Si1 0.00521 -0.00012 -0.00132
Si2 -0.58076 0.01549 0.01834
Si3 -0.00869 0.00649 -0.00052
Se1 -0.02157 -0.00673 -0.00555
Se2 0.00664 -0.01038 -0.00113
Se3 -0.01398 0.00131 0.00772
Y1 0.09817 -0.00128 -0.01408
Y2 -0.00306 0.01697 -0.00095

Si2 moved by -0.01500 -0.00001 0.00001
F1 0.00165 -0.00284 -0.00117
F2 -0.17748 0.00421 -0.05150
F3 0.00094 -0.00303 0.00127
F4 0.00017 0.00130 0.00112
F5 -0.00211 -0.00242 0.01123
F6 0.00284 -0.00219 0.00109
F7 0.00040 -0.00113 0.00000
F8 0.00002 0.00019 -0.00122
F9 0.01588 -0.00327 0.00130
F10 -0.00329 0.00026 0.00032
F11 -0.05523 -0.00129 0.03986
F12 0.00052 0.00155 -0.00076
F13 0.00036 0.00086 -0.00066
F14 -0.03951 -0.00709 0.00184
F15 0.00116 0.00024 -0.00327
F16 -0.00086 0.00624 -0.00873
F17 0.00299 0.00120 0.00158
F18 0.00459 0.00445 0.00145
F19 -0.00034 -0.00380 0.00432
F20 -0.00147 -0.00449 -0.00671
F21 -0.14577 0.02248 -0.02355
F22 0.00165 -0.00304 -0.00068
F23 0.00750 0.00284 -0.00072
F24 -0.04362 -0.01162 0.00161
F25 0.01356 -0.00342 -0.00183
F26 -0.05105 0.00542 0.02565
F27 -0.00144 0.00050 0.00244
F28 -0.00254 -0.00182 0.00264
F29 0.00164 -0.00127 -0.00043
F30 0.00215 -0.00527 -0.00146
Si1 -0.00888 -0.00009 -0.00030
Si2 0.58296 -0.01246 -0.01409
Si3 0.00010 0.00482 -0.00504
Se1 0.01230 0.00984 0.00226
Se2 -0.00862 0.01412 -0.00586
Se3 -0.01569 0.00289 0.01123
Y1 -0.09775 0.00098 0.01787
Y2 0.00225 -0.01389 -0.00109

Si2 moved by 0.00253 0.01479 0.00000
F1 0.00867 -0.01164 -0.00636
F2 0.01832 0.04460 0.00744
F3 0.00281 -0.00232 0.00020
F4 -0.00108 -0.01226 -0.00057
F5 0.00023 -0.00052 0.00623
F6 0.00571 -0.00648 0.00249
F7 0.00885 -0.00460 -0.00252
F8 -0.00299 -0.00701 0.00134
F9 0.01528 -0.00330 0.00110
F10 -0.00139 0.00019 0.00107
F11 0.00309 0.04519 0.02126
F12 0.00186 0.00234 -0.00040
F13 -0.00032 0.00133 -0.00142
F14 0.02299 0.12971 -0.01858
F15 0.00131 0.00049 -0.00398
F16 -0.00101 0.00635 -0.00897
F17 0.00018 -0.00061 0.00145
F18 -0.00589 -0.00482 -0.00658
F19 -0.00011 -0.00644 0.00673
F20 -0.00159 -0.00456 -0.00679
F21 0.01737 0.03925 0.00321
F22 0.00068 -0.00850 -0.00207
F23 -0.00322 0.00226 0.00315
F24 0.00930 0.12732 -0.02276
F25 -0.00503 -0.00427 -0.00020
F26 0.00424 0.04528 0.01249
F27 -0.00266 -0.01246 0.00028
F28 -0.00155 -0.00077 0.00159
F29 0.00049 -0.00345 0.00224
F30 0.00294 -0.00516 -0.00189
Si1 -0.00018 0.01826 -0.00497
Si2 -0.08327 -0.50622 -0.01623
Si3 -0.00431 0.00254 -0.00310
Se1 -0.00568 0.01131 0.01529
Se2 -0.01253 0.02191 -0.00756
Se3 -0.01443 0.00388 0.01201
Y1 0.00444 -0.01968 0.00829
Y2 0.01850 0.12289 0.00708

Si2 moved by -0.00253 -0.01479 0.00000
F1 -0.00981 0.01321 0.00668
F2 -0.01785 -0.04432 -0.00615
F3 -0.00190 0.00213 0.00215
F4 0.00123 0.01200 0.00273
F5 0.00064 -0.00409 0.00646
F6 -0.00451 0.00585 -0.00224
F7 0.00514 -0.00099 0.00033
F8 0.00433 0.00585 -0.00321
F9 0.01548 -0.00290 0.00160
F10 0.00043 0.00307 0.00460
F11 -0.00393 -0.04569 -0.01966
F12 0.00137 0.00111 -0.00116
F13 0.00002 0.00183 0.00288
F14 -0.02480 -0.15114 0.02146
F15 0.00096 0.00011 -0.00416
F16 -0.00099 0.00583 -0.00775
F17 0.00234 0.00330 0.00110
F18 0.00761 0.00479 0.00246
F19 -0.00235 0.00034 0.00015
F20 -0.00166 -0.00405 -0.00605
F21 -0.01863 -0.03879 -0.00502
F22 -0.00079 0.00683 0.00259
F23 0.00331 -0.00263 -0.00138
F24 -0.00654 -0.10806 0.01934
F25 0.00466 0.00179 -0.00021
F26 -0.00576 -0.04614 -0.01787
F27 0.00376 0.01291 0.00066
F28 -0.00179 -0.00220 0.00476
F29 0.00104 0.00094 -0.00149
F30 0.00337 -0.00662 -0.00093
Si1 -0.00362 -0.01825 0.00347
Si2 0.08477 0.51242 0.02230
Si3 -0.00422 0.00878 -0.00257
Se1 -0.00369 -0.00800 -0.01888
Se2 0.01044 -0.01832 0.00056
Se3 -0.01524 0.00028 0.00693
Y1 -0.00380 0.01874 -0.00544
Y2 -0.01899 -0.11994 -0.00901

Si2 moved by 0.00087 0.00354 0.01455
F1 -0.00168 -0.00315 0.00808
F2 0.03131 0.01254 0.07273
F3 -0.00320 0.00638 0.00377
F4 -0.00222 -0.00022 0.01112
F5 -0.00076 -0.00054 -0.00453
F6 0.00399 0.00048 0.00483
F7 0.00529 -0.00826 -0.00557
F8 -0.00045 -0.00080 0.00269
F9 0.01462 -0.00369 -0.00142
F10 -0.00999 -0.00855 -0.01270
F11 -0.04471 0.01632 0.19716
F12 0.00193 0.00311 -0.00652
F13 -0.00034 -0.00648 -0.01192
F14 0.00367 0.01939 0.04366
F15 -0.00038 0.00080 -0.01149
F16 0.00018 0.00923 -0.01580
F17 0.00202 0.00217 0.00368
F18 -0.00222 -0.01291 0.00154
F19 -0.00096 -0.00386 0.00568
F20 -0.00114 -0.00880 -0.01458
F21 0.04618 0.00522 0.05468
F22 0.00138 -0.01291 -0.00039
F23 0.00285 0.01072 0.00246
F24 0.00386 0.01549 0.04336
F25 -0.00454 -0.00695 0.01641
F26 -0.01094 0.02869 0.17126
F27 -0.00312 -0.00959 0.01377
F28 -0.00196 0.00029 -0.00426
F29 0.00161 -0.00004 -0.00440
F30 0.00333 -0.00723 -0.00838
Si1 -0.00197 -0.00069 -0.00958
Si2 -0.01445 -0.14107 -0.58681
Si3 -0.00245 0.00287 0.03142
Se1 0.01762 0.05502 0.04214
Se2 0.00542 -0.00423 -0.02185
Se3 -0.01415 0.01019 0.03914
Y1 -0.02656 0.01569 -0.01347
Y2 0.00296 0.02538 -0.03591

Si2 moved by -0.00087 -0.00354 -0.01455
F1 0.00061 0.00465 -0.00790
F2 -0.03222 -0.01221 -0.07130
F3 0.00418 -0.00671 -0.00151
F4 0.00230 -0.00004 -0.00887
F5 0.00158 -0.00404 0.01711
F6 -0.00272 -0.00114 -0.00451
F7 0.00859 0.00278 0.00340
F8 0.00176 -0.00039 -0.00448
F9 0.01613 -0.00252 0.00412
F10 0.00899 0.01177 0.01825
F11 0.05093 -0.02131 -0.22215
F12 0.00131 0.00036 0.00494
F13 0.00005 0.00960 0.01338
F14 -0.00303 -0.01612 -0.04456
F15 0.00265 -0.00019 0.00333
F16 -0.00219 0.00293 -0.00090
F17 0.00048 0.00050 -0.00118
F18 0.00397 0.01273 -0.00553
F19 -0.00151 -0.00222 0.00114
F20 -0.00211 0.00019 0.00176
F21 -0.04497 -0.00496 -0.05647
F22 -0.00150 0.01112 0.00097
F23 -0.00278 -0.01097 -0.00061
F24 -0.00363 -0.01798 -0.04381
F25 0.00428 0.00444 -0.01677
F26 0.00304 -0.02567 -0.15643
F27 0.00426 0.01015 -0.01302
F28 -0.00138 -0.00321 0.01051
F29 -0.00010 -0.00247 0.00522
F30 0.00298 -0.00454 0.00554
Si1 -0.00176 0.00071 0.00775
Si2 0.01458 0.14533 0.60018
Si3 -0.00609 0.00839 -0.03689
Se1 -0.02688 -0.05225 -0.04560
Se2 -0.00755 0.00797 0.01519
Se3 -0.01551 -0.00597 -0.02024
Y1 0.02691 -0.01636 0.01614
Y2 -0.00362 -0.02237 0.03380

Si3 moved by 0.01500 0.00001 -0.00001
F1 -0.00006 0.00048 0.00001
F2 -0.00210 0.00028 0.00008
F3 -0.00043 0.00064 0.00174
F4 -0.00107 0.00020 0.00048
F5 0.11490 -0.00214 -0.16010
F6 0.00146 0.00105 0.00150
F7 0.00628 -0.00235 -0.00057
F8 -0.00359 -0.00195 -0.00398
F9 0.01568 -0.00376 0.00160
F10 0.00338 0.00410 0.00672
F11 0.00019 0.00024 0.00098
F12 0.31321 0.24066 -0.01370
F13 -0.01504 -0.00558 0.00043
F14 0.00078 0.00058 -0.00076
F15 0.30301 -0.07067 0.24505
F16 -0.00376 0.00614 -0.00838
F17 0.00084 0.00138 0.00069
F18 0.00287 -0.00356 -0.00106
F19 -0.00201 -0.00203 0.00149
F20 -0.00207 -0.00337 -0.00622
F21 0.00278 -0.00027 0.00193
F22 -0.00192 -0.00047 0.00104
F23 -0.00355 0.00157 0.00187
F24 0.00078 -0.00014 -0.00067
F25 0.00021 -0.00196 0.00027
F26 0.00065 -0.00027 -0.00651
F27 0.00013 -0.00059 0.00175
F28 -0.00053 -0.00193 0.00484
F29 -0.00402 0.00460 0.00398
F30 0.11467 -0.15526 -0.02589
Si1 0.00953 -0.00484 -0.00524
Si2 -0.00364 0.00257 0.00546
Si3 -0.84843 -0.01223 -0.04416
Se1 -0.00791 -0.00010 -0.00663
Se2 0.00121 0.00017 -0.00111
Se3 -0.00291 0.00027 0.01197
Y1 0.01384 0.00563 -0.00913
Y2 -0.00336 0.00289 0.00022

Si3 moved by -0.01500 -0.00001 0.00001
F1 -0.00102 0.00100 0.00024
F2 0.00064 -0.00002 0.00075
F3 0.00134 -0.00086 0.00058
F4 0.00119 -0.00045 0.00177
F5 -0.11487 -0.00252 0.16758
F6 -0.00018 -0.00172 -0.00123
F7 0.00771 -0.00320 -0.00160
F8 0.00486 0.00079 0.00216
F9 0.01516 -0.00251 0.00109
F10 -0.00434 -0.00081 -0.00103
F11 -0.00054 -0.00130 -0.00151
F12 -0.32652 -0.25852 0.01343
F13 0.01459 0.00826 0.00109
F14 -0.00038 0.00088 0.00006
F15 -0.28717 0.06572 -0.23387
F16 0.00173 0.00595 -0.00835
F17 0.00169 0.00131 0.00185
F18 -0.00097 0.00348 -0.00301
F19 -0.00045 -0.00406 0.00538
F20 -0.00115 -0.00532 -0.00673
F21 -0.00198 0.00071 -0.00321
F22 0.00176 -0.00130 -0.00043
F23 0.00363 -0.00180 -0.00003
F24 -0.00040 -0.00087 0.00014
F25 -0.00050 -0.00061 -0.00061
F26 -0.00259 -0.00010 0.00271
F27 0.00099 0.00107 -0.00090
F28 -0.00281 -0.00100 0.00153
F29 0.00553 -0.00702 -0.00310
F30 -0.10724 0.14745 0.02379
Si1 -0.01329 0.00476 0.00343
Si2 0.00516 0.00117 0.00159
Si3 0.84279 0.04661 0.02229
Se1 -0.00155 0.00308 0.00305
Se2 -0.00331 0.00351 -0.00583
Se3 -0.02670 0.00441 0.00723
Y1 -0.01359 -0.00619 0.01191
Y2 0.00281 0.00002 -0.00220

Si3 moved by 0.00253 0.01479 0.00000
F1 -0.00103 0.00111 -0.00026
F2 -0.00066 0.00059 0.00119
F3 0.00006 0.00018 0.00207
F4 0.00005 -0.00118 -0.00100
F5 0.02296 0.04542 -0.02282
F6 0.00083 -0.00220 -0.00261
F7 0.00756 -0.00208 -0.00184
F8 -0.00108 -0.00461 -0.00601
F9 0.01741 -0.00808 0.00059
F10 0.00071 0.00545 0.00264
F11 -0.00015 -0.00051 -0.00096
F12 0.28838 0.31408 -0.01632
F13 -0.00468 -0.00072 0.00379
F14 0.00024 0.00258 -0.00136
F15 -0.01675 0.05974 -0.02948
F16 -0.00075 0.00193 -0.00706
F17 0.00163 0.00154 0.00185
F18 -0.00029 -0.00470 0.00416
F19 -0.00113 -0.00282 0.00396
F20 -0.00150 -0.01262 -0.01361
F21 0.00056 0.00112 -0.00016
F22 -0.00098 -0.00805 0.00064
F23 -0.00121 0.00394 -0.00098
F24 0.00019 -0.00122 0.00024
F25 -0.00041 -0.00256 0.00148
F26 -0.00090 0.00195 0.00072
F27 0.00183 0.00236 -0.00135
F28 -0.00103 0.00165 -0.00510
F29 0.00349 -0.00999 -0.00247
F30 -0.13235 0.39828 0.05866
Si1 -0.00018 0.00846 0.01139
Si2 0.00082 -0.00127 0.00184
Si3 -0.15139 -0.82364 0.00563
Se1 -0.00787 -0.00855 0.00883
Se2 -0.00106 0.00098 -0.00599
Se3 -0.02383 0.04125 0.01754
Y1 0.00354 -0.00614 -0.00976
Y2 -0.00101 0.00833 0.00194

Si3 moved by -0.00253 -0.01479 0.00000
F1 -0.00006 0.00038 0.00052
F2 -0.00080 -0.00033 -0.00037
F3 0.00086 -0.00041 0.00024
F4 0.00008 0.00091 0.00325
F5 -0.02399 -0.05045 0.03914
F6 0.00038 0.00153 0.00292
F7 0.00645 -0.00346 -0.00035
F8 0.00243 0.00342 0.00423
F9 0.01305 0.00193 0.00210
F10 -0.00163 -0.00209 0.00312
F11 -0.00020 -0.00055 0.00043
F12 -0.31153 -0.32896 0.01632
F13 0.00422 0.00392 -0.00229
F14 0.00016 -0.00115 0.00066
F15 0.01584 -0.05759 0.01840
F16 -0.00130 0.01031 -0.00970
F17 0.00089 0.00115 0.00069
F18 0.00211 0.00463 -0.00811
F19 -0.00133 -0.00329 0.00294
F20 -0.00177 0.00403 0.00076
F21 0.00024 -0.00068 -0.00112
F22 0.00083 0.00634 -0.00004
F23 0.00127 -0.00428 0.00275
F24 0.00021 0.00024 -0.00078
F25 0.00010 0.00002 -0.00181
F26 -0.00100 -0.00230 -0.00464
F27 -0.00069 -0.00186 0.00220
F28 -0.00229 -0.00453 0.01135
F29 -0.00208 0.00750 0.00337
F30 0.12275 -0.38098 -0.05547
Si1 -0.00356 -0.00838 -0.01322
Si2 0.00065 0.00502 0.00530
Si3 0.19041 0.82321 -0.01967
Se1 -0.00166 0.01138 -0.01235
Se2 -0.00103 0.00272 -0.00097
Se3 -0.00536 -0.03727 0.00145
Y1 -0.00308 0.00535 0.01280
Y2 0.00044 -0.00540 -0.00403

Si3 moved by 0.00087 0.00354 0.01455
F1 0.00210 -0.00019 -0.00744
F2 -0.00085 -0.00008 -0.00668
F3 0.00129 -0.00151 -0.00250
F4 0.00151 -0.00247 -0.00473
F5 -0.13681 0.01427 0.38583
F6 0.00199 -0.00510 -0.00343
F7 0.01080 -0.00524 -0.00447
F8 -0.00090 -0.00332 -0.00218
F9 0.01634 -0.00414 0.00435
F10 -0.00412 -0.00902 -0.01557
F11 -0.00030 -0.00541 -0.01295
F12 0.06728 0.07058 0.04811
F13 0.00642 0.01323 0.02064
F14 -0.00026 -0.00122 -0.00641
F15 0.24464 -0.05530 0.27438
F16 -0.00361 -0.00092 0.00077
F17 0.00045 0.00136 -0.00189
F18 0.00092 0.00729 -0.00565
F19 -0.00198 0.00112 -0.00454
F20 -0.00318 -0.00096 -0.00062
F21 -0.00225 0.00135 -0.00932
F22 0.00027 -0.00115 0.00217
F23 0.00342 -0.00641 -0.00220
F24 0.00014 0.00198 -0.00564
F25 0.00180 0.00222 -0.00925
F26 -0.00464 0.00256 -0.01325
F27 0.00224 0.00630 -0.01118
F28 -0.00117 -0.00045 -0.00484
F29 0.00255 -0.00957 0.00990
F30 -0.04916 0.14564 0.07013
Si1 -0.00684 0.01580 0.00056
Si2 0.00289 0.00052 0.03732
Si3 -0.11019 -0.17338 -0.79415
Se1 -0.00422 0.01243 0.04054
Se2 -0.00457 -0.00051 0.02018
Se3 -0.01701 0.00906 -0.02330
Y1 -0.01606 -0.02210 0.01757
Y2 0.00109 0.00271 0.01975

Si3 moved by -0.00087 -0.00354 -0.01455
F1 -0.00321 0.00170 0.00767
F2 -0.00056 0.00033 0.00750
F3 -0.00038 0.00129 0.00483
F4 -0.00139 0.00221 0.00691
F5 0.15483 -0.01712 -0.40453
F6 -0.00083 0.00450 0.00368
F7 0.00325 -0.00036 0.00227
F8 0.00227 0.00216 0.00030
F9 0.01440 -0.00207 -0.00163
F10 0.00318 0.01210 0.02084
F11 -0.00005 0.00430 0.01236
F12 -0.06164 -0.06475 -0.04851
F13 -0.00672 -0.01008 -0.01933
F14 0.00068 0.00269 0.00572
F15 -0.22559 0.04985 -0.27184
F16 0.00156 0.01303 -0.01740
F17 0.00206 0.00134 0.00442
F18 0.00091 -0.00736 0.00151
F19 -0.00049 -0.00719 0.01138
F20 -0.00007 -0.00763 -0.01216
F21 0.00299 -0.00095 0.00804
F22 -0.00042 -0.00057 -0.00166
F23 -0.00335 0.00612 0.00393
F24 0.00024 -0.00301 0.00509
F25 -0.00211 -0.00476 0.00884
F26 0.00285 -0.00301 0.00948
F27 -0.00110 -0.00577 0.01195
F28 -0.00216 -0.00254 0.01114
F29 -0.00105 0.00709 -0.00922
F30 0.05430 -0.15526 -0.07521
Si1 0.00315 -0.01588 -0.00202
Si2 -0.00143 0.00328 -0.03028
Si3 0.06632 0.18460 0.81047
Se1 -0.00520 -0.00915 -0.04364
Se2 0.00248 0.00413 -0.02706
Se3 -0.01257 -0.00490 0.04201
Y1 0.01646 0.02152 -0.01421
Y2 -0.00164 0.00012 -0.02162

Se1 moved by 0.01500 0.00001 -0.00001
F1 -0.00408 0.00869 0.00334
F2 0.00546 0.00192 0.00237
F3 -0.00176 0.00379 0.00516
F4 -0.00087 -0.00059 0.00316
F5 0.00046 -0.00211 0.00636
F6 0.00009 -0.00006 -0.00032
F7 0.35136 -0.13018 -0.01530
F8 0.00097 -0.00059 -0.00056
F9 0.01288 -0.00235 0.00107
F10 0.08369 0.06466 0.07751
F11 0.01019 -0.01302 -0.02593
F12 0.00224 0.00193 -0.00152
F13 -0.00048 0.00131 -0.00023
F14 0.00373 0.00455 -0.00257
F15 0.00271 0.00114 -0.00362
F16 -0.00184 0.00905 -0.01234
F17 -0.00150 0.00215 0.00108
F18 0.00083 -0.00091 -0.00178
F19 -0.00790 -0.00493 0.00433
F20 -0.00163 -0.00404 -0.00736
F21 -0.00260 -0.00033 -0.00471
F22 -0.00032 -0.00137 0.00046
F23 -0.00021 0.00033 0.00115
F24 0.00082 -0.00761 -0.00322
F25 -0.00096 -0.00026 -0.00058
F26 0.00030 -0.00030 -0.00181
F27 0.05932 0.03017 -0.01021
F28 0.04509 0.01575 -0.00628
F29 0.00059 -0.00105 0.00016
F30 0.00408 -0.00429 -0.00098
Si1 -0.00050 -0.00010 -0.00269
Si2 -0.01616 0.00369 0.02702
Si3 -0.00749 0.00307 -0.00138
Se1 -0.54179 0.02675 -0.02627
Se2 0.02514 -0.00445 -0.01590
Se3 -0.01304 -0.00212 0.01490
Y1 0.00247 -0.00036 0.00161
Y2 -0.00928 0.00205 -0.00412

Se1 moved by -0.01500 -0.00001 0.00001
F1 0.00301 -0.00706 -0.00308
F2 -0.00696 -0.00167 -0.00161
F3 0.00258 -0.00390 -0.00274
F4 0.00096 0.00034 -0.00097
F5 0.00043 -0.00249 0.00623
F6 0.00113 -0.00059 0.00055
F7 -0.36558 0.13938 0.01666
F8 0.00035 -0.00060 -0.00131
F9 0.01794 -0.00388 0.00163
F10 -0.08421 -0.06264 -0.07314
F11 -0.01029 0.01190 0.02531
F12 0.00100 0.00151 -0.00009
F13 0.00018 0.00179 0.00161
F14 -0.00332 -0.00309 0.00191
F15 -0.00039 -0.00055 -0.00457
F16 -0.00019 0.00305 -0.00426
F17 0.00410 0.00061 0.00148
F18 0.00103 0.00082 -0.00232
F19 0.00550 -0.00087 0.00232
F20 -0.00163 -0.00459 -0.00549
F21 0.00344 0.00076 0.00347
F22 0.00016 -0.00037 0.00008
F23 0.00025 -0.00059 0.00061
F24 -0.00045 0.00659 0.00267
F25 0.00069 -0.00225 0.00013
F26 -0.00218 -0.00008 -0.00210
F27 -0.05870 -0.03108 0.01213
F28 -0.04882 -0.01866 0.01279
F29 0.00094 -0.00146 0.00058
F30 0.00223 -0.00751 -0.00193
Si1 -0.00322 0.00007 0.00116
Si2 0.01767 -0.00005 -0.01993
Si3 -0.00114 0.00830 -0.00397
Se1 0.56063 -0.03566 0.01923
Se2 -0.02705 0.00744 0.00915
Se3 -0.01661 0.00644 0.00400
Y1 -0.00200 -0.00024 0.00160
Y2 0.00856 0.00089 0.00221

Se1 moved by 0.00253 0.01479 0.00000
F1 0.00317 0.00603 -0.00176
F2 0.00567 -0.00337 -0.00727
F3 0.00450 -0.01146 -0.00566
F4 -0.00354 0.00117 0.01070
F5 0.00056 -0.00102 0.00494
F6 0.00206 0.00103 0.00288
F7 -0.07182 0.08200 -0.00168
F8 -0.00022 0.00015 0.00215
F9 0.01382 -0.00290 0.00286
F10 0.08860 0.17347 0.14244
F11 0.00604 0.01250 -0.02958
F12 0.00198 0.00213 -0.00382
F13 0.00076 0.00482 0.00417
F14 0.00280 0.01737 -0.00553
F15 0.00287 0.00208 -0.00903
F16 -0.00193 0.00648 -0.00528
F17 0.00220 -0.00284 0.00025
F18 0.00228 -0.00508 0.00176
F19 -0.00334 -0.00475 0.00618
F20 -0.00092 -0.00420 -0.00290
F21 -0.00528 -0.00163 -0.01004
F22 -0.00062 -0.00340 0.00265
F23 -0.00005 0.00301 0.00144
F24 -0.00163 -0.02036 -0.00297
F25 -0.00012 -0.00761 0.00582
F26 -0.00079 -0.00076 -0.00390
F27 0.02905 0.03159 0.01323
F28 0.02147 0.14781 -0.12232
F29 0.00022 -0.00270 0.00355
F30 0.00286 0.00106 -0.00119
Si1 -0.00013 -0.00212 -0.01238
Si2 -0.01038 0.01326 0.06019
Si3 -0.00637 -0.00446 0.01095
Se1 -0.06423 -0.47070 -0.00481
Se2 0.00847 0.02861 -0.00370
Se3 -0.01482 -0.00031 -0.00610
Y1 -0.00105 0.00613 0.00245
Y2 -0.01213 0.00897 -0.03872

Se1 moved by -0.00253 -0.01479 0.00000
F1 -0.00421 -0.00462 0.00214
F2 -0.00702 0.00362 0.00802
F3 -0.00345 0.01105 0.00787
F4 0.00368 -0.00143 -0.00853
F5 0.00032 -0.00357 0.00765
F6 -0.00085 -0.00168 -0.00263
F7 0.08526 -0.08880 -0.00036
F8 0.00155 -0.00133 -0.00403
F9 0.01693 -0.00330 -0.00017
F10 -0.09453 -0.17821 -0.14826
F11 -0.00608 -0.01232 0.02931
F12 0.00126 0.00130 0.00222
F13 -0.00107 -0.00172 -0.00285
F14 -0.00236 -0.01582 0.00475
F15 -0.00058 -0.00151 0.00085
F16 -0.00008 0.00576 -0.01151
F17 0.00016 0.00544 0.00221
F18 -0.00043 0.00499 -0.00586
F19 0.00097 -0.00148 0.00078
F20 -0.00233 -0.00439 -0.00993
F21 0.00599 0.00205 0.00866
F22 0.00047 0.00165 -0.00212
F23 0.00009 -0.00325 0.00032
F24 0.00202 0.01929 0.00236
F25 -0.00019 0.00503 -0.00619
F26 -0.00107 0.00038 -0.00004
F27 -0.02988 -0.03387 -0.01011
F28 -0.02282 -0.14435 0.11932
F29 0.00131 0.00021 -0.00282
F30 0.00345 -0.01284 -0.00170
Si1 -0.00362 0.00208 0.01084
Si2 0.01158 -0.00946 -0.05233
Si3 -0.00220 0.01583 -0.01633
Se1 0.06004 0.47807 0.01869
Se2 -0.01068 -0.02448 -0.00309
Se3 -0.01483 0.00441 0.02519
Y1 0.00154 -0.00669 0.00078
Y2 0.01166 -0.00604 0.03693

Se1 moved by 0.00087 0.00354 0.01455
F1 -0.01094 0.01010 0.00795
F2 0.00659 -0.00395 -0.00714
F3 -0.00321 0.00465 0.01347
F4 0.00319 0.00001 -0.00816
F5 0.00388 -0.00221 -0.00543
F6 -0.00356 -0.00063 -0.00670
F7 -0.04579 0.02788 0.05026
F8 0.00286 -0.00099 -0.00862
F9 0.01534 -0.00232 -0.00120
F10 0.10445 0.15976 0.23463
F11 0.00214 0.00777 -0.00866
F12 0.00116 -0.00049 -0.00753
F13 -0.00208 -0.00271 -0.01299
F14 -0.00016 0.00117 -0.01175
F15 0.00300 -0.00219 -0.01419
F16 -0.00007 0.01261 -0.01708
F17 0.00465 0.00338 0.00872
F18 -0.00060 0.00305 -0.01029
F19 -0.00216 -0.00914 0.01944
F20 -0.00131 -0.00431 -0.00894
F21 -0.00792 -0.00222 -0.01109
F22 0.00023 -0.00022 -0.00645
F23 0.00079 0.00025 -0.00490
F24 0.00059 -0.00539 -0.00699
F25 -0.00237 0.00074 -0.00271
F26 0.00154 -0.00244 -0.01216
F27 -0.00219 0.00612 0.02279
F28 -0.00224 -0.08436 0.15696
F29 0.00263 0.00065 -0.01135
F30 0.00390 -0.00722 -0.01139
Si1 -0.00412 -0.00079 0.02825
Si2 -0.00600 0.02231 0.05748
Si3 -0.00946 0.01432 0.04002
Se1 -0.04881 -0.11378 -0.49388
Se2 0.00089 -0.01191 -0.05080
Se3 -0.01392 -0.00587 0.03648
Y1 0.00053 0.00179 0.03027
Y2 0.00857 -0.01342 0.03367

Se1 moved by -0.00087 -0.00354 -0.01455
F1 0.00982 -0.00853 -0.00757
F2 -0.00795 0.00414 0.00795
F3 0.00417 -0.00491 -0.01117
F4 -0.00308 -0.00023 0.01047
F5 -0.00303 -0.00237 0.01809
F6 0.00477 0.00000 0.00699
F7 0.06096 -0.03429 -0.05362
F8 -0.00153 -0.00017 0.00680
F9 0.01541 -0.00390 0.00388
F10 -0.11394 -0.17253 -0.24454
F11 -0.00226 -0.00772 0.00866
F12 0.00208 0.00398 0.00599
F13 0.00177 0.00579 0.01438
F14 0.00057 0.00033 0.01096
F15 -0.00077 0.00284 0.00610
F16 -0.00191 -0.00049 0.00036
F17 -0.00219 -0.00073 -0.00621
F18 0.00245 -0.00317 0.00627
F19 -0.00024 0.00297 -0.01255
F20 -0.00194 -0.00435 -0.00398
F21 0.00867 0.00260 0.00980
F22 -0.00038 -0.00153 0.00704
F23 -0.00075 -0.00048 0.00670
F24 -0.00021 0.00424 0.00647
F25 0.00203 -0.00333 0.00246
F26 -0.00340 0.00202 0.00829
F27 0.00291 -0.00665 -0.02094
F28 0.00025 0.08717 -0.15477
F29 -0.00112 -0.00315 0.01215
F30 0.00239 -0.00453 0.00866
Si1 0.00039 0.00070 -0.03000
Si2 0.00737 -0.01809 -0.04995
Si3 0.00099 -0.00318 -0.04583
Se1 0.04547 0.12770 0.50959
Se2 -0.00274 0.01574 0.04364
Se3 -0.01575 0.01025 -0.01744
Y1 -0.00006 -0.00229 -0.02726
Y2 -0.00921 0.01614 -0.03584

Se2 moved by 0.01500 0.00001 -0.00001
F1 0.03950 -0.02230 0.00569
F2 0.00221 0.00163 -0.00373
F3 0.08598 -0.06922 -0.06334
F4 0.00225 -0.00080 -0.00227
F5 -0.00031 -0.00240 0.00784
F6 0.00409 0.00025 0.00424
F7 0.00285 -0.00238 -0.00085
F8 -0.00140 0.00008 0.00003
F9 0.01627 -0.00303 0.00212
F10 -0.00344 0.00021 0.00255
F11 -0.00366 0.00192 -0.00404
F12 0.00094 0.00153 0.00016
F13 0.00075 0.00318 0.00408
F14 -0.00292 0.00442 -0.00115
F15 0.00090 0.00068 -0.00373
F16 -0.00108 0.00555 -0.00689
F17 0.27242 0.10502 0.10269
F18 -0.00050 -0.00122 0.00069
F19 0.04730 -0.01510 0.01367
F20 -0.00085 -0.00273 -0.00393
F21 -0.00343 0.00110 -0.00127
F22 0.00153 -0.00013 0.00135
F23 0.00069 -0.00131 0.00096
F24 -0.00604 0.00140 -0.00557
F25 0.01710 -0.00328 0.00532
F26 -0.00067 0.00071 -0.00318
F27 -0.02166 -0.01197 -0.00301
F28 -0.00183 -0.00201 0.00426
F29 0.00086 -0.00163 0.00297
F30 0.00274 -0.00558 -0.00050
Si1 -0.00755 0.00035 -0.00121
Si2 0.00829 -0.01112 0.01295
Si3 -0.00199 0.00523 -0.00646
Se1 0.02143 0.00726 -0.00309
Se2 -0.49035 0.00777 -0.03320
Se3 -0.01641 0.00016 0.00232
Y1 -0.00494 0.00720 -0.00774
Y2 0.04096 0.00056 -0.01873

Se2 moved by -0.01500 -0.00001 0.00001
F1 -0.04296 0.02616 -0.00428
F2 -0.00356 -0.00140 0.00459
F3 -0.08309 0.06465 0.06217
F4 -0.00207 0.00053 0.00439
F5 0.00117 -0.00219 0.00478
F6 -0.00289 -0.00090 -0.00402
F7 0.01128 -0.00329 -0.00128
F8 0.00273 -0.00127 -0.00191
F9 0.01447 -0.00318 0.00057
F10 0.00253 0.00304 0.00327
F11 0.00333 -0.00300 0.00348
F12 0.00230 0.00193 -0.00174
F13 -0.00106 -0.00009 -0.00272
F14 0.00331 -0.00302 0.00043
F15 0.00133 -0.00007 -0.00445
F16 -0.00092 0.00664 -0.00986
F17 -0.29071 -0.11393 -0.10954
F18 0.00230 0.00117 -0.00476
F19 -0.04993 0.00786 -0.00522
F20 -0.00240 -0.00593 -0.00897
F21 0.00418 -0.00067 0.00000
F22 -0.00167 -0.00159 -0.00081
F23 -0.00064 0.00103 0.00080
F24 0.00648 -0.00227 0.00493
F25 -0.01794 0.00058 -0.00507
F26 -0.00117 -0.00109 -0.00073
F27 0.02278 0.01194 0.00391
F28 -0.00147 -0.00113 0.00231
F29 0.00067 -0.00087 -0.00224
F30 0.00357 -0.00619 -0.00233
Si1 0.00379 -0.00039 -0.00031
Si2 -0.00698 0.01476 -0.00583
Si3 -0.00650 0.00603 0.00091
Se1 -0.03077 -0.00328 -0.00122
Se2 0.50975 0.01068 0.03578
Se3 -0.01323 0.00411 0.01677
Y1 0.00543 -0.00773 0.01080
Y2 -0.04138 0.00235 0.01741

Se2 moved by 0.00253 0.01479 0.00000
F1 -0.00416 0.04608 -0.01308
F2 0.00439 -0.00606 0.00763
F3 -0.05486 0.13033 0.09954
F4 -0.00057 0.00241 -0.00317
F5 0.00037 -0.00272 0.00705
F6 -0.00071 0.00052 -0.00423
F7 0.00793 -0.00775 0.00020
F8 0.00089 -0.00095 -0.00416
F9 0.01483 -0.00397 0.00077
F10 -0.00279 0.00239 0.00565
F11 0.00113 -0.01068 -0.00253
F12 0.00206 0.00235 -0.00072
F13 -0.00070 0.00016 0.00109
F14 0.00262 -0.00959 -0.00134
F15 0.00200 0.00096 -0.00253
F16 -0.00178 0.00231 -0.00550
F17 0.15395 0.12324 0.07491
F18 -0.00218 0.00378 -0.00120
F19 -0.00840 0.15928 -0.15798
F20 -0.00190 -0.01005 -0.01259
F21 -0.00048 -0.00308 0.00016
F22 0.00122 0.00346 -0.00017
F23 -0.00023 -0.00457 0.00009
F24 0.00230 0.00272 0.00390
F25 0.00592 0.01687 0.00070
F26 0.00026 -0.00177 0.00087
F27 0.00073 0.00665 0.00109
F28 -0.00210 -0.01022 0.01211
F29 0.00080 -0.00085 -0.00169
F30 0.00348 -0.00627 -0.00068
Si1 -0.00172 -0.00103 0.01197
Si2 -0.01002 0.02193 -0.00569
Si3 -0.00552 0.00498 -0.00551
Se1 -0.00611 0.02981 -0.02236
Se2 -0.08318 -0.47054 -0.00345
Se3 -0.01288 0.01411 0.01406
Y1 0.00164 0.00534 -0.01206
Y2 -0.00622 -0.02957 0.01885

Se2 moved by -0.00253 -0.01479 0.00000
F1 0.00173 -0.04324 0.01407
F2 -0.00592 0.00628 -0.00694
F3 0.06046 -0.13412 -0.10227
F4 0.00070 -0.00263 0.00543
F5 0.00049 -0.00187 0.00559
F6 0.00194 -0.00115 0.00448
F7 0.00587 0.00227 -0.00235
F8 0.00042 -0.00022 0.00232
F9 0.01594 -0.00224 0.00193
F10 0.00185 0.00097 0.00011
F11 -0.00148 0.00961 0.00195
F12 0.00118 0.00111 -0.00086
F13 0.00040 0.00296 0.00032
F14 -0.00223 0.01109 0.00062
F15 0.00026 -0.00034 -0.00564
F16 -0.00023 0.00985 -0.01120
F17 -0.16015 -0.12240 -0.07603
F18 0.00402 -0.00389 -0.00282
F19 0.00501 -0.15947 0.15461
F20 -0.00135 0.00144 -0.00022
F21 0.00128 0.00348 -0.00144
F22 -0.00137 -0.00519 0.00074
F23 0.00028 0.00432 0.00168
F24 -0.00192 -0.00380 -0.00442
F25 -0.00664 -0.01952 -0.00047
F26 -0.00215 0.00137 -0.00478
F27 0.00078 -0.00590 -0.00032
F28 -0.00125 0.00731 -0.00576
F29 0.00073 -0.00165 0.00246
F30 0.00282 -0.00550 -0.00215
Si1 -0.00201 0.00094 -0.01358
Si2 0.01160 -0.01806 0.01289
Si3 -0.00299 0.00628 -0.00005
Se1 -0.00312 -0.02707 0.01877
Se2 0.08738 0.47233 0.01419
Se3 -0.01679 -0.00987 0.00485
Y1 -0.00123 -0.00579 0.01515
Y2 0.00574 0.03229 -0.02086

Se2 moved by 0.00087 0.00354 0.01455
F1 0.01573 0.00255 0.01851
F2 -0.00398 0.00294 0.00611
F3 -0.07264 0.12687 0.17134
F4 -0.00175 -0.00067 -0.00662
F5 0.00252 -0.00147 -0.00206
F6 -0.00203 -0.00279 -0.00860
F7 0.01323 -0.00480 0.00243
F8 0.00125 -0.00235 -0.00963
F9 0.01249 -0.00344 -0.00202
F10 0.00564 0.01050 0.01402
F11 0.00028 -0.00003 0.01519
F12 0.00159 0.00217 -0.00537
F13 -0.00334 -0.00511 -0.01404
F14 0.00180 -0.00867 0.00133
F15 -0.00205 0.00186 -0.01138
F16 0.00038 0.00815 -0.01492
F17 0.12842 0.07859 0.11452
F18 0.00275 0.00358 -0.01258
F19 0.00875 -0.09438 0.20581
F20 -0.00124 -0.01329 -0.01866
F21 0.00366 0.00177 0.00124
F22 -0.00065 0.00024 -0.00838
F23 0.00003 -0.00233 -0.00376
F24 0.00136 0.00758 0.00475
F25 0.00605 0.00995 -0.01211
F26 -0.00090 0.00000 -0.00388
F27 -0.00042 -0.00861 0.02511
F28 -0.00093 -0.00913 0.01321
F29 0.00231 -0.00002 -0.01214
F30 0.00292 -0.00522 -0.00512
Si1 -0.00179 0.00636 0.03605
Si2 0.00054 0.00202 -0.01624
Si3 -0.00224 0.00264 0.02067
Se1 -0.01675 0.01004 -0.05335
Se2 -0.06364 -0.11312 -0.52131
Se3 -0.01171 0.01295 0.04381
Y1 0.00523 -0.01912 0.03088
Y2 -0.03086 0.00378 0.01721

Se2 moved by -0.00087 -0.00354 -0.01455
F1 -0.01812 0.00014 -0.01708
F2 0.00250 -0.00266 -0.00519
F3 0.08028 -0.13570 -0.17501
F4 0.00188 0.00051 0.00899
F5 -0.00165 -0.00312 0.01470
F6 0.00331 0.00211 0.00887
F7 0.00070 -0.00070 -0.00463
F8 0.00002 0.00117 0.00777
F9 0.01827 -0.00276 0.00472
F10 -0.00663 -0.00731 -0.00847
F11 -0.00064 -0.00100 -0.01565
F12 0.00164 0.00127 0.00380
F13 0.00304 0.00823 0.01543
F14 -0.00143 0.01014 -0.00194
F15 0.00435 -0.00129 0.00325
F16 -0.00238 0.00406 -0.00184
F17 -0.13168 -0.07839 -0.11274
F18 -0.00084 -0.00370 0.00851
F19 -0.01147 0.09655 -0.20692
F20 -0.00200 0.00479 0.00593
F21 -0.00280 -0.00130 -0.00243
F22 0.00050 -0.00197 0.00891
F23 0.00001 0.00203 0.00555
F24 -0.00094 -0.00857 -0.00520
F25 -0.00643 -0.01253 0.01202
F26 -0.00099 -0.00037 0.00007
F27 0.00169 0.00923 -0.02418
F28 -0.00239 0.00632 -0.00704
F29 -0.00079 -0.00248 0.01293
F30 0.00339 -0.00657 0.00228
Si1 -0.00196 -0.00629 -0.03752
Si2 0.00088 0.00168 0.02305
Si3 -0.00633 0.00870 -0.02625
Se1 0.00742 -0.00734 0.05038
Se2 0.06213 0.11823 0.52718
Se3 -0.01798 -0.00888 -0.02488
Y1 -0.00472 0.01831 -0.02774
Y2 0.03015 -0.00058 -0.01960

Se3 moved by 0.01500 0.00001 -0.00001
F1 0.00010 0.00035 -0.00043
F2 -0.00038 -0.00001 0.00004
F3 0.00090 -0.00142 -0.00041
F4 -0.00016 -0.00048 0.00175
F5 -0.00059 -0.00142 0.00764
F6 0.00371 0.00004 0.00133
F7 0.00637 -0.00251 -0.00089
F8 -0.00215 -0.00095 0.00102
F9 0.40386 -0.07371 0.00396
F10 -0.00060 0.00148 0.00250
F11 -0.00031 -0.00069 -0.00065
F12 0.00044 0.00543 -0.00075
F13 0.04389 0.03278 0.01177
F14 0.00002 0.00075 -0.00035
F15 -0.00122 0.00094 -0.00480
F16 0.05958 0.04679 -0.05758
F17 0.00152 0.00115 0.00086
F18 -0.00111 -0.00031 -0.00831
F19 -0.00111 -0.00340 0.00336
F20 0.04402 -0.00064 -0.01197
F21 -0.00028 -0.00026 -0.00116
F22 0.00363 0.00052 0.00473
F23 -0.00043 -0.00291 0.00257
F24 -0.00023 -0.00054 -0.00066
F25 0.00072 -0.00057 -0.00156
F26 -0.00072 -0.00008 -0.00178
F27 0.00041 0.00044 -0.00004
F28 -0.00439 -0.00115 0.00241
F29 0.00855 -0.01231 0.01311
F30 -0.00128 -0.00138 0.00008
Si1 -0.00378 0.00305 -0.01407
Si2 0.00157 0.00215 0.00408
Si3 0.00774 -0.00602 -0.00301
Se1 -0.00305 0.00116 -0.00079
Se2 -0.00262 0.00408 -0.00077
Se3 -0.55975 0.00735 0.03633
Y1 -0.00451 0.00357 0.01021
Y2 0.00166 -0.00124 0.00224

Se3 moved by -0.01500 -0.00001 0.00001
F1 -0.00122 0.00116 0.00070
F2 -0.00105 0.00027 0.00080
F3 0.00002 0.00123 0.00277
F4 0.00030 0.00023 0.00048
F5 0.00138 -0.00312 0.00507
F6 -0.00254 -0.00068 -0.00108
F7 0.00773 -0.00307 -0.00130
F8 0.00355 -0.00025 -0.00283
F9 -0.40911 0.07678 -0.00420
F10 -0.00031 0.00184 0.00319
F11 -0.00003 -0.00038 0.00011
F12 0.00282 -0.00193 -0.00082
F13 -0.04413 -0.03051 -0.01100
F14 0.00039 0.00070 -0.00034
F15 0.00339 -0.00025 -0.00341
F16 -0.06098 -0.03389 0.04001
F17 0.00100 0.00155 0.00169
F18 0.00292 0.00024 0.00439
F19 -0.00135 -0.00271 0.00355
F20 -0.04760 -0.00882 -0.00196
F21 0.00106 0.00069 -0.00008
F22 -0.00370 -0.00226 -0.00419
F23 0.00048 0.00266 -0.00081
F24 0.00063 -0.00047 0.00013
F25 -0.00105 -0.00197 0.00123
F26 -0.00114 -0.00030 -0.00207
F27 0.00075 0.00009 0.00086
F28 0.00109 -0.00167 0.00374
F29 -0.00682 0.00983 -0.01244
F30 0.00778 -0.01026 -0.00289
Si1 -0.00006 -0.00314 0.01256
Si2 -0.00014 0.00161 0.00294
Si3 -0.01606 0.01675 -0.00262
Se1 -0.00661 0.00173 -0.00254
Se2 0.00055 -0.00044 -0.00628
Se3 0.56516 -0.01124 -0.01195
Y1 0.00513 -0.00417 -0.00710
Y2 -0.00221 0.00417 -0.00433

Se3 moved by 0.00253 0.01479 0.00000
F1 0.00138 -0.00114 -0.00056
F2 0.00094 -0.00072 -0.00275
F3 0.00228 -0.00550 -0.00524
F4 -0.00022 0.00046 0.00294
F5 -0.00295 -0.01030 0.00594
F6 0.00594 0.00089 0.00847
F7 0.00823 -0.00272 0.00044
F8 -0.00566 0.00092 0.00697
F9 0.00742 0.04929 0.00452
F10 0.00174 0.00217 0.00618
F11 0.00017 -0.00013 -0.00135
F12 0.00085 -0.00738 0.00015
F13 0.02203 0.04664 -0.02502
F14 0.00019 -0.00234 -0.00043
F15 0.00011 -0.01068 -0.00191
F16 0.05801 0.20326 -0.17301
F17 -0.00029 -0.00080 -0.00114
F18 -0.00406 0.00827 -0.00623
F19 -0.00104 -0.00667 0.00569
F20 0.00934 0.16813 0.13723
F21 -0.00222 -0.00116 -0.00313
F22 0.00379 0.01909 0.00328
F23 -0.00217 -0.01744 0.00719
F24 0.00042 0.00170 -0.00172
F25 -0.00076 0.00391 -0.00515
F26 0.00160 -0.00135 -0.00761
F27 -0.00001 -0.00126 0.00149
F28 -0.00191 0.00153 0.00345
F29 -0.00887 0.00651 0.03579
F30 0.00569 -0.00921 -0.00208
Si1 0.00835 -0.00497 -0.05699
Si2 0.00010 0.00387 0.01134
Si3 -0.00442 0.04346 -0.00523
Se1 -0.00867 -0.00009 -0.00920
Se2 -0.00324 0.01450 0.00516
Se3 -0.09980 -0.48524 0.01602
Y1 0.00752 -0.00084 0.04980
Y2 0.00021 -0.00467 -0.00328

Se3 moved by -0.00253 -0.01479 0.00000
F1 -0.00249 0.00264 0.00085
F2 -0.00240 0.00097 0.00361
F3 -0.00138 0.00531 0.00760
F4 0.00032 -0.00068 -0.00066
F5 0.00385 0.00566 0.00670
F6 -0.00463 -0.00151 -0.00808
F7 0.00580 -0.00286 -0.00260
F8 0.00687 -0.00205 -0.00873
F9 0.02568 -0.05657 -0.00174
F10 -0.00269 0.00108 -0.00052
F11 -0.00052 -0.00092 0.00087
F12 0.00235 0.01080 -0.00172
F13 -0.02405 -0.04727 0.02414
F14 0.00022 0.00379 -0.00024
F15 0.00231 0.01123 -0.00624
F16 -0.06251 -0.20061 0.16939
F17 0.00282 0.00351 0.00370
F18 0.00594 -0.00840 0.00215
F19 -0.00142 0.00059 0.00118
F20 -0.01160 -0.16819 -0.13888
F21 0.00304 0.00159 0.00192
F22 -0.00395 -0.02072 -0.00262
F23 0.00220 0.01711 -0.00529
F24 -0.00003 -0.00271 0.00121
F25 0.00045 -0.00648 0.00484
F26 -0.00349 0.00096 0.00380
F27 0.00113 0.00171 -0.00060
F28 -0.00142 -0.00455 0.00297
F29 0.01013 -0.00797 -0.03478
F30 0.00079 -0.00284 -0.00078
Si1 -0.01191 0.00462 0.05451
Si2 0.00136 -0.00009 -0.00443
Si3 -0.00431 -0.03192 -0.00033
Se1 -0.00082 0.00329 0.00557
Se2 0.00119 -0.01091 -0.01220
Se3 0.07110 0.49450 -0.01873
Y1 -0.00713 0.00038 -0.04705
Y2 -0.00077 0.00752 0.00117

Se3 moved by 0.00087 0.00354 0.01455
F1 0.00466 -0.00143 -0.01001
F2 0.00212 -0.00121 -0.00869
F3 0.00320 -0.00741 -0.00875
F4 0.00292 0.00090 -0.00959
F5 -0.00680 -0.00717 0.01332
F6 -0.00407 0.00161 -0.00501
F7 0.00363 -0.00011 -0.00457
F8 0.00504 0.00147 -0.00396
F9 0.04924 0.00512 0.05496
F10 -0.00230 0.00291 0.00044
F11 0.00047 -0.00432 -0.01314
F12 0.00155 -0.00188 0.00567
F13 0.01016 0.01378 -0.00263
F14 0.00048 0.00016 -0.00593
F15 0.00469 -0.00450 0.00748
F16 -0.04511 -0.10154 0.18296
F17 -0.00007 -0.00053 -0.00392
F18 -0.00513 0.00566 -0.01199
F19 -0.00171 -0.00062 -0.00383
F20 -0.00510 0.18329 0.23557
F21 -0.00521 -0.00144 -0.00807
F22 0.00352 0.01143 -0.00714
F23 0.00005 -0.00448 -0.00300
F24 -0.00004 -0.00038 -0.00677
F25 0.00113 0.00527 -0.01643
F26 0.00346 -0.00297 -0.01242
F27 0.00209 0.00719 -0.01109
F28 -0.00309 0.00744 -0.00694
F29 0.00306 0.00100 0.00848
F30 0.00546 -0.01002 0.00650
Si1 -0.00766 -0.02070 0.02058
Si2 -0.00108 0.00513 0.03457
Si3 -0.00185 0.02207 -0.03796
Se1 -0.00029 -0.01528 0.02707
Se2 -0.00859 0.01069 0.03207
Se3 -0.02226 -0.10493 -0.52078
Y1 0.01382 0.01002 0.06543
Y2 -0.00038 -0.00420 0.02752

Se3 moved by -0.00087 -0.00354 -0.01455
F1 -0.00574 0.00291 0.01025
F2 -0.00358 0.00147 0.00950
F3 -0.00228 0.00712 0.01101
F4 -0.00282 -0.00121 0.01180
F5 0.00770 0.00258 -0.00076
F6 0.00529 -0.00231 0.00522
F7 0.01029 -0.00539 0.00238
F8 -0.00373 -0.00270 0.00203
F9 -0.01632 -0.01180 -0.05148
F10 0.00138 0.00043 0.00532
F11 -0.00082 0.00327 0.01259
F12 0.00167 0.00532 -0.00724
F13 -0.01157 -0.01349 0.00198
F14 -0.00007 0.00130 0.00521
F15 -0.00237 0.00505 -0.01559
F16 0.04110 0.10652 -0.19467
F17 0.00257 0.00319 0.00643
F18 0.00704 -0.00577 0.00792
F19 -0.00075 -0.00549 0.01071
F20 0.00331 -0.17531 -0.23361
F21 0.00601 0.00188 0.00681
F22 -0.00374 -0.01340 0.00743
F23 0.00001 0.00428 0.00471
F24 0.00042 -0.00062 0.00623
F25 -0.00141 -0.00782 0.01606
F26 -0.00536 0.00262 0.00855
F27 -0.00097 -0.00670 0.01194
F28 -0.00028 -0.01034 0.01330
F29 -0.00147 -0.00332 -0.00808
F30 0.00086 -0.00186 -0.00938
Si1 0.00394 0.02116 -0.02188
Si2 0.00255 -0.00140 -0.02745
Si3 -0.00676 -0.01064 0.03246
Se1 -0.00911 0.01816 -0.03065
Se2 0.00650 -0.00692 -0.03891
Se3 -0.00778 0.10299 0.52190
Y1 -0.01350 -0.01094 -0.06255
Y2 -0.00019 0.00716 -0.02943

Y1 moved by 0.01500 0.00001 -0.00001
F1 0.00098 0.00074 -0.00173
F2 0.00430 -0.00203 -0.00131
F3 0.00102 -0.00196 0.00041
F4 -0.00271 -0.00135 0.00545
F5 -0.00393 -0.00463 0.01710
F6 0.01147 -0.00057 0.00302
F7 0.00576 -0.00204 -0.00079
F8 -0.00813 0.00087 -0.00007
F9 0.01908 -0.00479 0.00132
F10 -0.00065 0.00187 0.00284
F11 -0.00784 -0.00076 -0.00272
F12 -0.00252 0.00059 0.00079
F13 0.00910 -0.00261 0.00425
F14 -0.00892 0.00854 0.00248
F15 0.00173 0.00009 -0.00073
F16 -0.00045 0.00661 -0.01039
F17 0.00174 0.00150 0.00050
F18 0.05589 -0.03180 -0.02472
F19 -0.00137 -0.00231 0.00186
F20 -0.00064 -0.00618 -0.00887
F21 0.01284 0.01730 0.01792
F22 0.01497 0.00211 0.00501
F23 0.00584 0.00160 0.00126
F24 -0.01447 -0.00514 0.00160
F25 0.01501 -0.00803 0.00251
F26 0.01297 -0.00054 0.01624
F27 -0.00006 0.00126 -0.00083
F28 -0.00184 -0.00121 0.00285
F29 0.00271 -0.00462 -0.00390
F30 -0.00071 -0.00386 0.00070
Si1 -0.00526 0.01767 -0.00287
Si2 0.09868 -0.01097 -0.02749
Si3 0.00948 0.00662 -0.02051
Se1 -0.00252 -0.00021 -0.00122
Se2 -0.00625 0.00417 0.00143
Se3 -0.01969 0.01017 0.02166
Y1 -0.21168 0.04078 -0.02115
Y2 0.01604 -0.02688 0.01815

Y1 moved by -0.01500 -0.00001 0.00001
F1 -0.00209 0.00079 0.00198
F2 -0.00505 0.00205 0.00165
F3 -0.00009 0.00172 0.00191
F4 0.00289 0.00103 -0.00329
F5 0.00442 -0.00013 -0.00431
F6 -0.01036 -0.00011 -0.00277
F7 0.00826 -0.00352 -0.00139
F8 0.00957 -0.00209 -0.00177
F9 0.01164 -0.00138 0.00139
F10 -0.00027 0.00144 0.00288
F11 0.00754 -0.00026 0.00227
F12 0.00576 0.00289 -0.00238
F13 -0.00944 0.00585 -0.00274
F14 0.00933 -0.00692 -0.00307
F15 0.00051 0.00052 -0.00746
F16 -0.00155 0.00557 -0.00626
F17 0.00078 0.00119 0.00201
F18 -0.05772 0.03541 0.02175
F19 -0.00110 -0.00376 0.00498
F20 -0.00263 -0.00238 -0.00390
F21 -0.01473 -0.01832 -0.02114
F22 -0.01466 -0.00284 -0.00418
F23 -0.00589 -0.00194 0.00056
F24 0.01481 0.00400 -0.00194
F25 -0.01530 0.00535 -0.00265
F26 -0.01106 -0.00053 -0.01994
F27 0.00121 -0.00077 0.00169
F28 -0.00149 -0.00174 0.00349
F29 -0.00122 0.00210 0.00472
F30 0.00703 -0.00792 -0.00359
Si1 0.00155 -0.01731 0.00128
Si2 -0.09723 0.01418 0.03315
Si3 -0.01795 0.00457 0.01520
Se1 -0.00700 0.00318 -0.00234
Se2 0.00409 -0.00053 -0.00822
Se3 -0.01005 -0.00625 -0.00299
Y1 0.21402 -0.04318 0.02574
Y2 -0.01641 0.03002 -0.02027

Y1 moved by 0.00253 0.01479 0.00000
F1 -0.00024 -0.00424 0.00184
F2 0.00302 0.01098 0.00106
F3 -0.00066 0.00302 0.00296
F4 -0.00023 -0.01587 0.00083
F5 -0.00505 0.00079 0.01893
F6 -0.00549 -0.01928 -0.00131
F7 0.00776 -0.00381 -0.00148
F8 0.00338 -0.01703 -0.00163
F9 0.01335 -0.00263 0.00036
F10 -0.00103 0.00124 0.00281
F11 -0.00144 -0.00128 -0.00815
F12 -0.00033 0.00043 0.00301
F13 0.00224 0.01535 0.01010
F14 -0.00043 -0.01028 -0.00207
F15 0.00185 0.00065 0.00060
F16 -0.00047 0.00742 -0.00982
F17 0.00139 0.00086 0.00429
F18 -0.03204 0.03929 0.01296
F19 -0.00014 -0.00583 0.00838
F20 -0.00170 -0.00560 -0.00747
F21 0.00915 0.02108 0.00959
F22 0.01524 0.01307 0.00652
F23 -0.00798 0.02851 -0.00150
F24 0.00105 0.01504 0.00021
F25 -0.00574 0.03090 -0.02353
F26 0.00102 0.01089 -0.00067
F27 -0.00041 -0.00304 0.00302
F28 -0.00157 -0.00171 0.00345
F29 -0.00076 -0.01802 0.00171
F30 0.00043 -0.00038 0.00139
Si1 0.01209 0.12272 -0.00548
Si2 0.01596 -0.01912 0.01954
Si3 0.00384 -0.00084 -0.02662
Se1 -0.00443 0.00766 -0.00113
Se2 0.00542 0.00648 -0.02315
Se3 -0.01186 0.00197 0.02224
Y1 0.00653 -0.24999 -0.00557
Y2 -0.02169 0.04062 -0.01620

Y1 moved by -0.00253 -0.01479 0.00000
F1 -0.00086 0.00580 -0.00154
F2 -0.00442 -0.01078 -0.00025
F3 0.00157 -0.00323 -0.00062
F4 0.00022 0.01568 0.00152
F5 0.00579 -0.00563 -0.00620
F6 0.00688 0.01868 0.00163
F7 0.00626 -0.00175 -0.00070
F8 -0.00215 0.01595 -0.00021
F9 0.01737 -0.00351 0.00234
F10 0.00010 0.00205 0.00289
F11 0.00112 0.00018 0.00755
F12 0.00356 0.00299 -0.00459
F13 -0.00251 -0.01206 -0.00860
F14 0.00082 0.01151 0.00141
F15 0.00041 -0.00007 -0.00877
F16 -0.00151 0.00479 -0.00688
F17 0.00114 0.00184 -0.00177
F18 0.03182 -0.03821 -0.01667
F19 -0.00233 -0.00024 -0.00153
F20 -0.00157 -0.00295 -0.00533
F21 -0.00948 -0.02096 -0.01169
F22 -0.01331 -0.01143 -0.00500
F23 0.00882 -0.03425 0.00389
F24 -0.00063 -0.01591 -0.00077
F25 0.00484 -0.03190 0.02098
F26 -0.00287 -0.01140 -0.00332
F27 0.00153 0.00352 -0.00214
F28 -0.00177 -0.00124 0.00289
F29 0.00229 0.01564 -0.00115
F30 0.00590 -0.01144 -0.00423
Si1 -0.01550 -0.12320 0.00408
Si2 -0.01487 0.02316 -0.01218
Si3 -0.01241 0.01229 0.02112
Se1 -0.00506 -0.00460 -0.00238
Se2 -0.00751 -0.00294 0.01621
Se3 -0.01788 0.00170 -0.00339
Y1 -0.00473 0.24980 0.00943
Y2 0.02097 -0.03788 0.01396

Y1 moved by 0.00087 0.00354 0.01455
F1 -0.00184 0.00248 -0.00196
F2 0.00892 0.00487 0.02971
F3 0.00161 -0.00235 -0.00388
F4 -0.00266 -0.00278 0.01354
F5 0.00458 0.00171 0.00808
F6 0.00614 -0.00453 0.01013
F7 0.00923 -0.00427 -0.00450
F8 -0.00283 -0.00518 0.00728
F9 0.01685 -0.00823 -0.00280
F10 -0.00300 -0.00192 -0.00520
F11 0.00189 -0.00686 -0.01371
F12 0.00243 0.00396 -0.00250
F13 0.00250 -0.01295 0.05604
F14 0.00002 -0.01298 0.00409
F15 0.00190 0.00240 -0.00871
F16 -0.00077 0.00814 -0.01822
F17 0.00204 0.00255 -0.00204
F18 -0.01780 0.01485 0.03096
F19 -0.00245 0.00165 -0.00522
F20 0.00034 -0.01568 -0.02224
F21 0.01449 0.01749 0.02380
F22 0.00715 0.00205 0.01777
F23 -0.00095 0.00246 0.01144
F24 0.00250 0.01143 0.00336
F25 0.00245 -0.01206 0.04037
F26 -0.00263 0.00529 0.02681
F27 0.00281 0.00377 -0.00283
F28 -0.00121 0.00322 -0.00595
F29 -0.00099 -0.00758 0.00978
F30 0.00237 -0.00376 -0.00435
Si1 0.00248 0.03617 -0.03708
Si2 -0.00932 0.00602 -0.00908
Si3 -0.01230 -0.00536 0.00983
Se1 -0.00459 0.00370 0.02707
Se2 -0.00857 -0.00881 0.02477
Se3 -0.00567 0.04881 0.06528
Y1 -0.02510 -0.06367 -0.23441
Y2 0.00999 -0.00406 -0.03545

Y1 moved by -0.00087 -0.00354 -0.01455
F1 0.00080 -0.00097 0.00212
F2 -0.00904 -0.00530 -0.03139
F3 -0.00068 0.00207 0.00615
F4 0.00279 0.00248 -0.01141
F5 -0.00381 -0.00632 0.00485
F6 -0.00497 0.00386 -0.00986
F7 0.00475 -0.00126 0.00231
F8 0.00420 0.00398 -0.00908
F9 0.01390 0.00197 0.00547
F10 0.00205 0.00521 0.01085
F11 -0.00222 0.00578 0.01308
F12 0.00079 -0.00049 0.00098
F13 -0.00181 0.01623 -0.04835
F14 0.00036 0.01446 -0.00488
F15 0.00041 -0.00176 0.00060
F16 -0.00125 0.00401 0.00154
F17 0.00045 0.00011 0.00453
F18 0.01929 -0.01465 -0.03544
F19 -0.00002 -0.00771 0.01201
F20 -0.00357 0.00699 0.00931
F21 -0.01569 -0.01797 -0.02601
F22 -0.00693 -0.00316 -0.01708
F23 0.00095 -0.00278 -0.00958
F24 -0.00214 -0.01249 -0.00400
F25 -0.00313 0.01148 -0.04281
F26 0.00062 -0.00571 -0.03094
F27 -0.00167 -0.00323 0.00357
F28 -0.00212 -0.00611 0.01222
F29 0.00247 0.00500 -0.00878
F30 0.00391 -0.00796 0.00155
Si1 -0.00612 -0.03587 0.03524
Si2 0.01091 -0.00224 0.01673
Si3 0.00370 0.01646 -0.01567
Se1 -0.00488 -0.00080 -0.03039
Se2 0.00645 0.01258 -0.03144
Se3 -0.02377 -0.04396 -0.04580
Y1 0.02556 0.06125 0.23598
Y2 -0.01050 0.00680 0.03381

Y2 moved by 0.01500 0.00001 -0.00001
F1 0.01015 0.01480 -0.00438
F2 -0.00879 0.00155 0.00043
F3 -0.00332 0.00619 0.00692
F4 0.00472 -0.00085 0.01520
F5 0.00117 -0.00236 0.00513
F6 0.00870 0.01528 0.01586
F7 0.00742 -0.00146 -0.00219
F8 0.00288 -0.00176 -0.00300
F9 0.01496 -0.00303 0.00115
F10 -0.00066 0.00154 0.00000
F11 0.00108 -0.00386 -0.00457
F12 0.00268 0.00231 -0.00054
F13 -0.00126 0.00083 -0.00095
F14 0.00621 0.00118 -0.00096
F15 0.00167 0.00027 -0.00410
F16 -0.00120 0.00608 -0.00839
F17 -0.00074 0.00253 0.00412
F18 0.01569 -0.00533 0.00391
F19 -0.00276 -0.00520 0.01005
F20 -0.00174 -0.00404 -0.00615
F21 0.01020 -0.00039 0.00209
F22 -0.01470 -0.00489 0.00240
F23 -0.00897 0.00700 0.00319
F24 0.01343 0.00215 0.00607
F25 0.03085 -0.02327 -0.00911
F26 -0.00369 -0.00160 0.00173
F27 0.01041 0.00709 -0.00567
F28 -0.00222 0.00094 0.00013
F29 -0.00749 -0.00059 -0.00167
F30 0.00364 -0.00599 -0.00169
Si1 0.09642 -0.01285 -0.02901
Si2 -0.00194 0.02124 0.00239
Si3 -0.00736 0.00545 -0.00118
Se1 -0.01365 -0.00904 0.01053
Se2 0.04017 -0.01134 -0.03439
Se3 -0.01293 0.00226 0.00922
Y1 0.01631 -0.02473 0.01715
Y2 -0.20540 0.02390 0.00029

Y2 moved by -0.01500 -0.00001 0.00001
F1 -0.01002 -0.01284 0.00328
F2 0.00723 -0.00127 0.00038
F3 0.00421 -0.00636 -0.00454
F4 -0.00803 0.00135 -0.01316
F5 -0.00030 -0.00226 0.00753
F6 -0.00508 -0.01462 -0.01388
F7 0.00657 -0.00407 0.00000
F8 -0.00227 0.00080 0.00161
F9 0.01582 -0.00318 0.00155
F10 -0.00027 0.00175 0.00567
F11 -0.00141 0.00281 0.00394
F12 0.00056 0.00115 -0.00102
F13 0.00100 0.00229 0.00236
F14 -0.00573 0.00034 0.00020
F15 0.00061 0.00033 -0.00405
F16 -0.00080 0.00611 -0.00835
F17 0.00329 0.00017 -0.00155
F18 -0.01363 0.00504 -0.00800
F19 0.00032 -0.00092 -0.00318
F20 -0.00151 -0.00458 -0.00671
F21 -0.00930 0.00084 -0.00333
F22 0.01462 0.00328 -0.00204
F23 0.00901 -0.00742 -0.00150
F24 -0.01349 -0.00419 -0.00693
F25 -0.02856 0.01829 0.00789
F26 0.00176 0.00129 -0.00554
F27 -0.00952 -0.00646 0.00610
F28 -0.00112 -0.00387 0.00620
F29 0.00897 -0.00193 0.00239
F30 0.00267 -0.00579 -0.00113
Si1 -0.10012 0.01333 0.02869
Si2 0.00338 -0.01781 0.00470
Si3 -0.00119 0.00587 -0.00443
Se1 0.00415 0.01199 -0.01389
Se2 -0.04216 0.01492 0.02706
Se3 -0.01678 0.00193 0.00978
Y1 -0.01613 0.02403 -0.01395
Y2 0.20326 -0.02032 -0.00213

Y2 moved by 0.00253 0.01479 0.00000
F1 -0.00215 0.02680 -0.00020
F2 0.00192 -0.01615 -0.00010
F3 -0.00157 0.00246 0.00483
F4 -0.00144 0.01172 0.00299
F5 -0.00027 -0.00587 0.00675
F6 0.00790 0.01969 0.00864
F7 0.00735 -0.00308 -0.00048
F8 0.00177 0.01169 0.00373
F9 0.01625 -0.00261 0.00202
F10 -0.00003 0.00231 0.00480
F11 -0.00222 -0.01633 0.00006
F12 0.00110 0.00047 -0.00137
F13 0.00217 0.00235 0.00601
F14 -0.00638 0.03006 0.00115
F15 0.00099 -0.00032 -0.00399
F16 -0.00078 0.00598 -0.00761
F17 0.00511 0.00613 0.00084
F18 0.00711 0.02428 -0.02393
F19 -0.00380 0.00131 0.00000
F20 -0.00158 -0.00323 -0.00531
F21 -0.00593 -0.01846 -0.00215
F22 0.00031 0.01444 0.00169
F23 -0.00070 -0.01076 -0.00044
F24 0.01159 0.01087 0.00924
F25 -0.01169 0.02759 -0.00127
F26 -0.00113 -0.01572 -0.00195
F27 0.00467 0.00931 0.00485
F28 -0.00177 -0.00336 0.00581
F29 -0.00043 0.00150 -0.00611
F30 0.00325 -0.00755 -0.00062
Si1 0.01465 -0.02110 0.01337
Si2 0.01525 0.12416 -0.00233
Si3 -0.00338 0.01222 -0.00283
Se1 -0.00576 0.00690 -0.01650
Se2 0.00500 -0.03103 0.00123
Se3 -0.01717 -0.00346 0.00520
Y1 -0.02501 0.03970 -0.01026
Y2 -0.01318 -0.23292 0.00426

Y2 moved by -0.00253 -0.01479 0.00000
F1 0.00155 -0.02518 -0.00012
F2 -0.00327 0.01631 0.00095
F3 0.00253 -0.00275 -0.00256
F4 0.00149 -0.01192 -0.00068
F5 0.00113 0.00128 0.00582
F6 -0.00553 -0.01997 -0.00756
F7 0.00663 -0.00241 -0.00170
F8 -0.00066 -0.01284 -0.00546
F9 0.01452 -0.00361 0.00068
F10 -0.00087 0.00102 0.00088
F11 0.00189 0.01531 -0.00035
F12 0.00215 0.00301 -0.00021
F13 -0.00248 0.00072 -0.00467
F14 0.00614 -0.02330 -0.00220
F15 0.00127 0.00094 -0.00418
F16 -0.00123 0.00619 -0.00911
F17 -0.00264 -0.00348 0.00166
F18 -0.00466 -0.02597 0.02181
F19 0.00135 -0.00741 0.00680
F20 -0.00167 -0.00539 -0.00755
F21 0.00657 0.01886 0.00085
F22 -0.00050 -0.01636 -0.00112
F23 0.00077 0.01077 0.00219
F24 -0.01321 -0.01521 -0.01089
F25 0.01277 -0.03112 0.00066
F26 -0.00060 0.01530 -0.00204
F27 -0.00350 -0.00854 -0.00426
F28 -0.00157 0.00048 0.00047
F29 0.00190 -0.00400 0.00696
F30 0.00306 -0.00424 -0.00224
Si1 -0.01798 0.02082 -0.01528
Si2 -0.01414 -0.12008 0.00912
Si3 -0.00516 -0.00096 -0.00263
Se1 -0.00387 -0.00436 0.01306
Se2 -0.00716 0.03496 -0.00792
Se3 -0.01249 0.00776 0.01377
Y1 0.02567 -0.04017 0.01362
Y2 0.01184 0.23552 -0.00657

Y2 moved by 0.00087 0.00354 0.01455
F1 -0.00276 -0.00733 0.01594
F2 -0.00359 -0.00513 0.00917
F3 0.00295 -0.00485 -0.00516
F4 -0.00084 0.00539 0.03096
F5 0.00115 -0.00321 0.00194
F6 0.01340 0.01531 0.02342
F7 0.00410 0.00217 -0.00395
F8 0.00605 0.00670 0.03704
F9 0.01208 -0.00188 -0.00175
F10 -0.00139 0.00023 -0.00560
F11 -0.00157 -0.00275 0.00899
F12 0.00072 -0.00040 -0.00522
F13 -0.00198 0.00041 -0.00374
F14 -0.00091 0.00620 0.01162
F15 -0.00039 -0.00001 -0.00988
F16 0.00054 0.01047 -0.01605
F17 0.00511 0.00020 -0.00050
F18 -0.00307 -0.00721 0.04171
F19 -0.00058 -0.00180 -0.00117
F20 -0.00161 -0.00808 -0.01390
F21 0.00631 -0.00370 0.00985
F22 0.00253 0.01080 0.00378
F23 0.00056 -0.01334 0.00481
F24 0.00887 0.00486 0.01905
F25 -0.01293 0.00536 0.03194
F26 -0.00433 -0.00232 0.01088
F27 0.00997 0.01554 0.00395
F28 -0.00199 0.00743 -0.01012
F29 0.00445 0.00030 -0.01217
F30 0.00327 -0.00622 -0.00546
Si1 -0.01574 0.00530 -0.01377
Si2 0.00419 0.03922 -0.03456
Si3 -0.00290 0.00999 0.01713
Se1 -0.00812 -0.03388 0.03873
Se2 -0.01635 0.01630 0.01124
Se3 -0.01213 -0.00201 0.03736
Y1 0.01304 -0.00912 -0.03257
Y2 -0.00607 -0.04895 -0.19394

Y2 moved by -0.00087 -0.00354 -0.01455
F1 0.00265 0.00925 -0.01673
F2 0.00209 0.00539 -0.00838
F3 -0.00202 0.00459 0.00743
F4 0.00102 -0.00561 -0.02852
F5 -0.00031 -0.00142 0.01075
F6 -0.01044 -0.01513 -0.02228
F7 0.00993 -0.00774 0.00176
F8 -0.00621 -0.00709 -0.03618
F9 0.01865 -0.00431 0.00445
F10 0.00045 0.00303 0.01126
F11 0.00124 0.00166 -0.00971
F12 0.00250 0.00383 0.00365
F13 0.00170 0.00275 0.00524
F14 0.00134 -0.00464 -0.01245
F15 0.00266 0.00060 0.00175
F16 -0.00256 0.00170 -0.00064
F17 -0.00276 0.00247 0.00300
F18 0.00533 0.00543 -0.04419
F19 -0.00188 -0.00428 0.00793
F20 -0.00165 -0.00052 0.00108
F21 -0.00545 0.00414 -0.01109
F22 -0.00265 -0.01247 -0.00311
F23 -0.00047 0.01303 -0.00294
F24 -0.00900 -0.00678 -0.01968
F25 0.01305 -0.00815 -0.03217
F26 0.00244 0.00197 -0.01467
F27 -0.00973 -0.01470 -0.00490
F28 -0.00133 -0.01039 0.01647
F29 -0.00293 -0.00281 0.01301
F30 0.00303 -0.00556 0.00264
Si1 0.01178 -0.00533 0.01155
Si2 -0.00281 -0.03571 0.04178
Si3 -0.00559 0.00137 -0.02278
Se1 -0.00133 0.03723 -0.04236
Se2 0.01436 -0.01253 -0.01781
Se3 -0.01750 0.00616 -0.01849
Y1 -0.01264 0.00868 0.03532
Y2 0.00506 0.05190 0.19002
```

### The modes' shifts

Each relaxed mode's eigenvector was applied to the two cells' dynamical matrices, which gives its frequency in each to first order and keeps the modes paired. The bulk modulus from the two cells is 0.4061/0.02400 = 16.9 GPa. For the highest mode the slope is (1033.81 − 1034.44)/0.4061 = -1.54 cm⁻¹ per GPa, and its Grüneisen parameter, the modulus times the slope over the frequency, is 16.9 × -1.54/1034.2 = -0.03. An error bar is half the difference between the slopes from squeezing and from stretching, so it holds both the noise and the curvature.

| cm⁻¹ | Symmetry | Squeezed | Stretched | Slope (cm⁻¹ per GPa) | Grüneisen parameter | Kinetic energy and motion |
| --- | --- | --- | --- | --- | --- | --- |
| 32.37 | A | 32.67 | 33.76 | -2.68 ± 4.09 | -1.40 | F 69%, Se 17% |
| 38.51 | A | 41.36 | 36.89 | 11.03 ± 3.32 | 4.85 | F 75%, Se 19% |
| 42.65 | A | 44.68 | 41.21 | 8.55 ± 1.68 | 3.39 | F 71%, Se 21% |
| 47.23 | A | 48.97 | 46.01 | 7.31 ± 1.49 | 2.62 | F 61%, Se 30% |
| 55.08 | A | 56.93 | 53.62 | 8.16 ± 1.17 | 2.51 | F 67%, Se 24% |
| 58.45 | A | 60.15 | 57.08 | 7.57 ± 1.03 | 2.19 | F 70% |
| 61.67 | A | 63.48 | 61.00 | 6.11 ± 2.97 | 1.68 | F 85% |
| 63.92 | A | 66.35 | 62.06 | 10.56 ± 1.68 | 2.80 | F 76%, Se 16% |
| 67.40 | A | 69.98 | 65.27 | 11.60 ± 1.42 | 2.91 | F 81% |
| 75.03 | A | 76.83 | 73.64 | 7.86 ± 1.19 | 1.77 | F 71%, Se 21% |
| 77.72 | A | 78.76 | 77.52 | 3.06 ± 2.15 | 0.67 | F 80%, Se 16% |
| 79.55 | A | 82.33 | 77.26 | 12.49 ± 1.51 | 2.66 | F 58%, Se 39% |
| 81.92 | A | 82.99 | 81.60 | 3.44 ± 1.91 | 0.71 | F 77% |
| 89.76 | A | 92.43 | 87.49 | 12.18 ± 1.28 | 2.30 | F 67%, Se 22% |
| 101.36 | A | 103.09 | 100.28 | 6.93 ± 1.76 | 1.16 | F 84% |
| 103.52 | A | 104.53 | 103.23 | 3.20 ± 1.85 | 0.52 | F 82% |
| 104.94 | A | 106.07 | 104.27 | 4.44 ± 1.27 | 0.72 | F 74%, Se 16% |
| 107.99 | A | 109.79 | 106.72 | 7.56 ± 1.48 | 1.18 | F 82% |
| 112.69 | A | 114.77 | 111.17 | 8.88 ± 1.60 | 1.33 | F 87% |
| 117.94 | A | 119.53 | 116.64 | 7.10 ± 0.87 | 1.02 | F 74% |
| 118.32 | A | 119.94 | 117.17 | 6.82 ± 1.33 | 0.98 | F 79% |
| 124.59 | A | 126.24 | 123.43 | 6.91 ± 1.39 | 0.94 | F 75% |
| 128.31 | A | 130.02 | 127.18 | 7.01 ± 1.60 | 0.92 | F 82% |
| 130.73 | A | 132.44 | 129.30 | 7.75 ± 0.86 | 1.00 | F 70%, Y 16% |
| 135.06 | A | 136.46 | 133.91 | 6.27 ± 0.78 | 0.79 | F 86% |
| 138.38 | A | 139.63 | 137.48 | 5.28 ± 0.97 | 0.65 | F 72% |
| 141.17 | A | 142.23 | 140.31 | 4.74 ± 0.61 | 0.57 | F 74% |
| 145.75 | A | 147.46 | 144.32 | 7.73 ± 0.88 | 0.90 | F 88% |
| 149.73 | A | 152.78 | 147.09 | 14.01 ± 1.35 | 1.58 | F 88% |
| 157.16 | A | 159.27 | 155.27 | 9.85 ± 0.81 | 1.06 | F 75% |
| 161.97 | A | 164.05 | 160.13 | 9.64 ± 0.84 | 1.01 | F 84% |
| 167.07 | A | 168.43 | 165.88 | 6.29 ± 0.60 | 0.64 | F 82% |
| 169.64 | A | 171.08 | 168.29 | 6.87 ± 0.39 | 0.69 | F 63%, Y 29% |
| 175.92 | A | 177.29 | 174.67 | 6.45 ± 0.46 | 0.62 | F 57%, Y 31% |
| 179.34 | A | 180.93 | 177.82 | 7.66 ± 0.36 | 0.72 | F 74% |
| 193.58 | A | 194.33 | 192.97 | 3.36 ± 0.42 | 0.29 | F 82% |
| 198.98 | A | 199.81 | 198.17 | 4.03 ± 0.15 | 0.34 | F 64%, Y 30% |
| 203.46 | A | 205.04 | 202.02 | 7.43 ± 0.52 | 0.62 | F 73%, Y 20% |
| 208.72 | A | 209.96 | 207.68 | 5.62 ± 0.63 | 0.46 | F 75%, Y 18% |
| 214.32 | A | 215.50 | 213.35 | 5.30 ± 0.62 | 0.42 | F 89% |
| 220.98 | A | 222.55 | 219.47 | 7.58 ± 0.34 | 0.58 | F 68%, Y 21% |
| 226.53 | A | 228.38 | 224.70 | 9.06 ± 0.30 | 0.68 | F 52%, Y 44% |
| 237.54 | A | 238.95 | 236.21 | 6.76 ± 0.37 | 0.48 | F 59%, Y 33% |
| 241.20 | A | 242.52 | 239.96 | 6.32 ± 0.36 | 0.44 | F 74%, Y 16% |
| 253.59 | A | 254.50 | 252.75 | 4.33 ± 0.29 | 0.29 | F 87% |
| 261.49 | A | 262.40 | 260.63 | 4.38 ± 0.26 | 0.28 | F 96% |
| 263.26 | A | 263.75 | 262.82 | 2.28 ± 0.22 | 0.15 | F 94% |
| 269.23 | A | 269.99 | 268.53 | 3.60 ± 0.26 | 0.23 | F 95% |
| 270.02 | A | 271.09 | 269.11 | 4.89 ± 0.52 | 0.31 | F 97% |
| 274.44 | A | 275.04 | 273.84 | 2.96 ± 0.10 | 0.18 | F 93% |
| 280.80 | A | 282.08 | 279.55 | 6.22 ± 0.24 | 0.37 | F 92% |
| 285.88 | A | 287.20 | 284.68 | 6.18 ± 0.48 | 0.37 | F 93% |
| 292.72 | A | 293.98 | 291.52 | 6.06 ± 0.28 | 0.35 | F 89% |
| 297.69 | A | 299.25 | 296.17 | 7.59 ± 0.32 | 0.43 | F 96% |
| 302.10 | A | 303.27 | 300.98 | 5.65 ± 0.28 | 0.32 | F 96% |
| 306.01 | A | 306.91 | 305.10 | 4.46 ± 0.06 | 0.25 | F 83% |
| 318.78 | A | 318.96 | 318.61 | 0.88 ± 0.04 | 0.05 | F 94% |
| 324.78 | A | 325.13 | 324.45 | 1.69 ± 0.07 | 0.09 | F 88% |
| 328.11 | A | 329.60 | 326.74 | 7.04 ± 0.44 | 0.36 | F 96% |
| 329.86 | A | 330.71 | 328.97 | 4.30 ± 0.02 | 0.22 | F 87% |
| 335.87 | A | 336.69 | 335.02 | 4.11 ± 0.03 | 0.21 | F 79% |
| 337.40 | A | 338.39 | 336.50 | 4.66 ± 0.33 | 0.23 | F 87% |
| 343.20 | A | 344.10 | 342.37 | 4.27 ± 0.25 | 0.21 | F 85% |
| 356.51 | A | 356.95 | 356.22 | 1.80 ± 0.40 | 0.09 | F 82% |
| 362.96 | A | 364.10 | 361.76 | 5.77 ± 0.02 | 0.27 | F 87% |
| 367.60 | A | 368.21 | 367.12 | 2.68 ± 0.38 | 0.12 | F 82%, Si 16% |
| 370.52 | A | 371.34 | 369.72 | 3.98 ± 0.14 | 0.18 | F 89% |
| 375.78 | A | 376.03 | 375.59 | 1.08 ± 0.16 | 0.05 | F 82% |
| 380.97 | A | 381.72 | 380.25 | 3.63 ± 0.19 | 0.16 | F 87% |
| 383.58 | A | 384.16 | 383.04 | 2.77 ± 0.20 | 0.12 | F 88% |
| 385.37 | A | 386.22 | 384.51 | 4.20 ± 0.10 | 0.18 | F 90% |
| 387.83 | A | 388.48 | 387.17 | 3.23 ± 0.07 | 0.14 | F 99% |
| 390.43 | A | 391.47 | 389.23 | 5.51 ± 0.26 | 0.24 | F 94% |
| 393.18 | A | 394.30 | 392.10 | 5.42 ± 0.24 | 0.23 | F 86% |
| 400.96 | A | 402.61 | 399.30 | 8.15 ± 0.17 | 0.34 | F 96% |
| 405.94 | A | 406.86 | 404.91 | 4.81 ± 0.17 | 0.20 | F 96% |
| 412.23 | A | 413.33 | 411.12 | 5.46 ± 0.14 | 0.22 | F 97% |
| 426.31 | A | 428.25 | 424.42 | 9.42 ± 0.34 | 0.37 | F 98% |
| 433.43 | A | 435.20 | 431.70 | 8.64 ± 0.32 | 0.34 | F 98% |
| 448.98 | A | 450.80 | 447.07 | 9.19 ± 0.02 | 0.35 | F 94% |
| 469.98 | A | 471.03 | 468.92 | 5.19 ± 0.13 | 0.19 | F 84%, Si 16% |
| 472.50 | A | 473.04 | 471.95 | 2.68 ± 0.05 | 0.10 | F 86% |
| 485.39 | A | 486.21 | 484.55 | 4.10 ± 0.06 | 0.14 | F 86% |
| 490.58 | A | 491.28 | 489.88 | 3.45 ± 0.09 | 0.12 | F 83%, Si 16% |
| 498.38 | A | 499.17 | 497.57 | 3.93 ± 0.06 | 0.13 | F 73%, Si 24% |
| 505.80 | A | 507.86 | 503.73 | 10.17 ± 0.22 | 0.34 | F 97%; stretches Si–F |
| 507.13 | A | 508.05 | 506.18 | 4.60 ± 0.07 | 0.15 | F 84% |
| 514.64 | A | 515.33 | 513.91 | 3.48 ± 0.01 | 0.11 | F 88% |
| 528.42 | A | 529.06 | 527.72 | 3.31 ± 0.07 | 0.11 | F 88% |
| 558.05 | A | 559.94 | 556.08 | 9.49 ± 0.05 | 0.29 | F 97% |
| 614.65 | A | 613.42 | 615.29 | -4.61 ± 1.57 | -0.13 | F 82%, Se 18% |
| 628.99 | A | 629.10 | 628.67 | 1.05 ± 0.51 | 0.03 | F 81%, Se 18% |
| 655.30 | A | 655.71 | 654.09 | 3.98 ± 1.88 | 0.10 | F 81%, Se 18% |
| 663.62 | A | 664.30 | 662.72 | 3.89 ± 0.41 | 0.10 | F 76%, Si 16%; stretches Si–F |
| 670.51 | A | 671.44 | 669.33 | 5.19 ± 0.50 | 0.13 | F 82% |
| 672.91 | A | 672.72 | 672.81 | -0.22 ± 0.76 | -0.01 | F 74% |
| 685.71 | A | 686.87 | 684.47 | 5.90 ± 0.04 | 0.15 | F 89%; stretches Si–F |
| 693.73 | A | 695.30 | 691.82 | 8.57 ± 0.64 | 0.21 | F 74%, Si 19%; stretches Si–F |
| 699.24 | A | 700.34 | 697.46 | 7.11 ± 1.47 | 0.17 | F 71%, Si 19%; stretches Si–F |
| 706.58 | A | 708.56 | 704.42 | 10.19 ± 0.21 | 0.24 | F 60%, Si 36%; stretches Si–F |
| 714.20 | A | 714.64 | 713.12 | 3.73 ± 1.52 | 0.09 | F 74%, Se 17% |
| 723.25 | A | 725.42 | 721.00 | 10.88 ± 0.05 | 0.25 | Si 53%, F 45%; stretches Si–F |
| 727.77 | A | 727.84 | 726.81 | 2.53 ± 2.16 | 0.06 | F 73%, Se 16% |
| 736.97 | A | 737.91 | 734.91 | 7.38 ± 2.59 | 0.17 | F 64%, Si 25%; stretches Si–F |
| 739.07 | A | 740.29 | 737.10 | 7.86 ± 1.66 | 0.18 | F 63%, Si 27%; stretches Si–F |
| 772.50 | A | 771.15 | 773.77 | -6.45 ± 0.34 | -0.14 | Si 53%, F 44%; stretches Si–F |
| 786.34 | A | 786.52 | 785.84 | 1.68 ± 0.76 | 0.04 | F 99%; stretches Si–F |
| 793.44 | A | 793.17 | 793.51 | -0.85 ± 0.54 | -0.02 | Si 53%, F 44%; stretches Si–F |
| 975.34 | A | 975.65 | 974.37 | 3.15 ± 1.58 | 0.05 | F 50%, Si 49%; stretches Si–F |
| 1013.60 | A | 1013.83 | 1013.05 | 1.93 ± 0.74 | 0.03 | Si 50%, F 50%; stretches Si–F |
| 1034.18 | A | 1033.81 | 1034.44 | -1.54 ± 0.32 | -0.03 | Si 50%, F 50%; stretches Si–F |

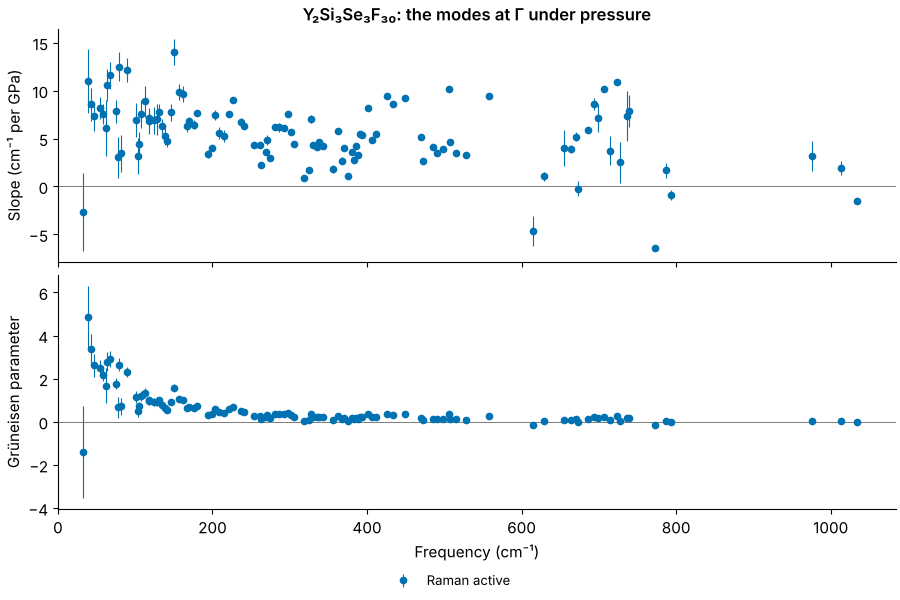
The slope with pressure (top) and the Grüneisen parameter (bottom) of each mode at Γ of polymorph F2 of Y2Si3Se3F30. An error bar is half the difference between the slopes from squeezing and from stretching.

The error bars are numerical, and rounded up. They leave out the functional's own error, which is usually the larger, and all effects of temperature.


```
Our DFT code, r²SCAN+rVV10, the forces in the squeezed cell: 38 atoms (P1 at rest), 4×3×2 k-points, 500 eV, 3 s (median of 229 runs) on one NVIDIA GB200 GPU
Our DFT code, r²SCAN+rVV10, the forces in the stretched cell: 38 atoms (P1 at rest), 4×3×2 k-points, 500 eV, 3 s (median of 229 runs) on one NVIDIA GB200 GPU
```

## Optical properties of Y2Si3Se3F30 in polymorph F2

Values are for ordering F2-1 (P1) alone. It stands for 100% of this polymorph's weight at 300 K, which includes any orderings that have no DFT of their own.

#### Set-up

The cell has 38 atoms, and these vectors in Å, which fix the axes x, y and z and all fractional coordinates: a₁ = (6.1291, -0.0163, -0.0068); a₂ = (1.2977, 7.5170, 0.0023); a₃ = (0.7248, 2.8374, 11.6618). The ground state is that of r²SCAN+rVV10 in VASP, at 600 eV on a 4×3×2 mesh, with 262 valence electrons.

```
       N       E                     dE             d eps       ncg     rms          rms(c)
DAV:   1    -0.307427698933E+03   -0.30743E+03   -0.61541E+00  6700   0.178E+01    0.431E+00
DAV:   2    -0.307316445442E+03    0.11125E+00   -0.77900E-01  6920   0.626E+00    0.312E+00
DAV:   3    -0.307306255889E+03    0.10190E-01   -0.97219E-02  6940   0.159E+00    0.145E+00
DAV:   4    -0.307304194748E+03    0.20611E-02   -0.18057E-02  7210   0.104E+00    0.524E-01
DAV:   5    -0.307301795465E+03    0.23993E-02   -0.43490E-03  7330   0.515E-01    0.156E-01
DAV:   6    -0.307301653985E+03    0.14148E-03   -0.23359E-03  7490   0.274E-01    0.119E-01
DAV:   7    -0.307301453460E+03    0.20052E-03   -0.35905E-04  8060   0.196E-01    0.329E-02
DAV:   8    -0.307301443116E+03    0.10344E-04   -0.31291E-04  7110   0.105E-01    0.309E-02
DAV:   9    -0.307301428178E+03    0.14938E-04   -0.28632E-05  4220   0.545E-02    0.225E-02
DAV:  10    -0.307301436761E+03   -0.85824E-05   -0.44623E-05  4460   0.419E-02
   1 F= -.30730144E+03 E0= -.30730144E+03  d E =-.334316E-11
```

Its density was then held while many empty bands were found on other meshes. ε₂ is the sum of the squared dipoles of all the vertical transitions at each energy, integrated by tetrahedra, and ε₁ follows from it by the Kramers–Kronig relation. This treats electrons and holes as independent, so it has no excitons, no local fields and no transitions that need a phonon. These are the optical run's main settings.

```
ENCUT = 600
NBANDS = 291
ISMEAR = -5
SIGMA = 0.03
METAGGA = R2SCAN
LUSE_VDW = True
BPARAM = 11.95
CPARAM = 0.0093
ICHARG = 11
LOPTICS = True
OMEGAMAX = 120
NEDOS = 12001
CSHIFT = 1e-06
```

#### Convergence

On the 3×3×1 mesh VASP's real part begins with the static tensor:

```
  frequency dependent      REAL DIELECTRIC FUNCTION (independent particle, no local field effects) density-density
     E(ev)        X           Y           Z          XY          YZ          ZX
    0.000000    2.121100    2.252766    2.168386    0.007745   -0.005310   -0.035169
```

On the 4×4×2 mesh VASP's real part begins with the static tensor:

```
  frequency dependent      REAL DIELECTRIC FUNCTION (independent particle, no local field effects) density-density
     E(ev)        X           Y           Z          XY          YZ          ZX
    0.000000    2.078336    2.201385    2.136237   -0.002176    0.002819   -0.035655
```

| Mesh | Distinct points | Bands | Complete to (eV) | Least direct gap (eV) | ε₁(0) along x | Along y | Along z | Mean |
| --- | --- | --- | --- | --- | --- | --- | --- | --- |
| 3×3×1 | 5 | 300 | 29.74 | 5.550 | 2.121 | 2.253 | 2.168 | 2.181 |
| 4×4×2 | 20 | 300 | 29.61 | 5.538 | 2.078 | 2.201 | 2.136 | 2.139 |

A run is complete up to its top band's lowest level, measured from the valence top. VASP rounds the number of bands up to suit its processors, so two meshes can have unlike numbers. The finer mesh is the one used from here on. As a check, the static limit was also summed directly from the dipoles at the mesh's points, as ε = 1 + (8π e²/V) Σ w r²/ΔE, where r² is the squared dipole as a mean over x, y and z, with e² = 14.400 eV Å, V = 537.51 Å³ and w each point's weight with its spins. That gives 2.138, against 2.139 from VASP. Up to 27 eV, where both runs are complete, this sum is 2.052 on the coarser mesh and 2.052 on the finer. The table shows how this sum and the oscillator strengths build up with the transitions' energy.

| Up to (eV) | ε₁(0) so far | Electrons' worth of strength |
| --- | --- | --- |
| 6 | 1.035 | 0.46 |
| 7 | 1.094 | 1.46 |
| 8 | 1.194 | 3.61 |
| 9 | 1.286 | 6.14 |
| 10 | 1.362 | 8.80 |
| 11 | 1.444 | 12.31 |
| 12 | 1.539 | 17.23 |
| 13 | 1.604 | 21.20 |
| 14 | 1.653 | 24.69 |
| 16 | 1.716 | 30.23 |
| 18 | 1.788 | 38.29 |
| 20 | 1.867 | 49.53 |
| 22 | 1.945 | 62.86 |
| 24 | 1.999 | 73.93 |
| 26 | 2.037 | 83.17 |
| 28 | 2.071 | 93.04 |
| 30 | 2.111 | 105.84 |
| all | 2.138 | 117.71 |

A complete set of bands would give about the cell's 262 electrons, so 144 are missing, all in transitions above 29.61 eV. One electron's strength at the energy ΔE adds (4π e² ħ²/mV)/ΔE² = 2.57 eV²/ΔE² to the static permittivity. So the permittivity here is too low, by at most 144 × 2.57/29.61² = 0.42, and by less as far as those transitions lie higher.

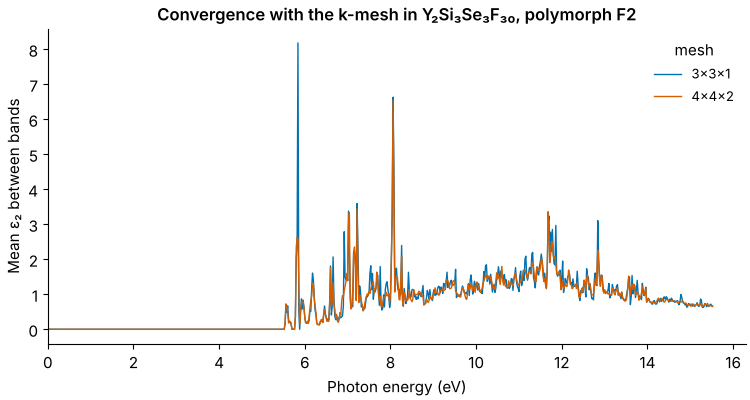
The mean ε₂ of transitions between bands on each k-mesh, as calculated, with no shift and no further smoothing.

#### The gap

The band edges were sought on the finer mesh and in a further run at the held density, at Γ and at the band edges' own points. These are VASP's levels in eV round the gap, where the edges and the least direct gap lie.

```
 k-point     2 :       0.0000    0.0000    0.0000
  band No.  band energies     occupation
    130      -2.2354      2.00000
    131      -1.8576      2.00000
    132       3.7361      0.00000
    133       3.8246      0.00000
 k-point     1 :       0.5000    0.0000    0.0000
  band No.  band energies     occupation
    130      -2.2015      2.00000
    131      -1.8692      2.00000
    132       3.6692      0.00000
    133       3.6988      0.00000
```

So r²SCAN+rVV10 has the valence top at Γ and the conduction bottom at (0.5, 0, 0), and its gap is 3.6692 − (-1.8576) = 5.527 eV. The least direct gap is 5.538 eV, at (0.5, 0, 0).

A semilocal functional tends to make gaps too narrow, so the levels were calculated again in the hybrid HSE06. A gap needs fewer k-points than a spectrum does. It was run at 500 eV on a 2×2×1 mesh, with the band edges' own points added at no weight where the mesh lacks them. r²SCAN was run first with the same settings and no rVV10, to give the starting orbitals and a gap to compare with.

```
 k-point     1 :       0.0000    0.0000    0.0000
  band No.  band energies     occupation
    130      -2.2340      2.00000
    131      -1.8593      2.00000
    132       3.7446      0.00000
    133       3.8287      0.00000
 k-point     2 :       0.5000    0.0000    0.0000
  band No.  band energies     occupation
    130      -2.2030      2.00000
    131      -1.8706      2.00000
    132       3.6797      0.00000
    133       3.7098      0.00000
```

Its gap is 3.6797 − (-1.8593) = 5.539 eV, and its least direct gap among these few points 5.550 eV. The hybrid then took these settings and cycles.

```
ENCUT = 500
NBANDS = 150
GGA = PE
LHFCALC = True
HFSCREEN = 0.20787
PRECFOCK = Fast
```

```
       N       E                     dE             d eps       ncg     rms          rms(c)
DAV:   1    -0.254649886655E+03   -0.25465E+03   -0.27503E+00  1560   0.939E+00    0.335E+00
DAV:   2    -0.254675222966E+03   -0.25336E-01   -0.18364E-01  1680   0.198E+00    0.244E+00
DAV:   3    -0.254666682801E+03    0.85402E-02   -0.13875E-02  1860   0.598E-01    0.181E+00
DAV:   4    -0.254662618173E+03    0.40646E-02   -0.46275E-03  1350   0.327E-01    0.134E+00
DAV:   5    -0.254660930756E+03    0.16874E-02   -0.25382E-03  1305   0.220E-01    0.101E+00
DAV:   6    -0.254660178504E+03    0.75225E-03   -0.81763E-04   870   0.178E-01    0.763E-01
DAV:   7    -0.254659841057E+03    0.33745E-03   -0.70653E-04   780   0.149E-01
   1 F= -.25465984E+03 E0= -.25465984E+03  d E =-.552887E-39
```

These are its levels at every point that was run.

```
 k-point     1 :       0.0000    0.0000    0.0000
  band No.  band energies     occupation
    130      -3.1527      2.00000
    131      -2.6380      2.00000
    132       4.2072      0.00000
    133       4.3048      0.00000
 k-point     2 :       0.5000    0.0000    0.0000
  band No.  band energies     occupation
    130      -3.0473      2.00000
    131      -2.6775      2.00000
    132       4.1312      0.00000
    133       4.1625      0.00000
 k-point     3 :       0.0000    0.5000    0.0000
  band No.  band energies     occupation
    130      -3.1904      2.00000
    131      -2.6532      2.00000
    132       4.2132      0.00000
    133       4.2987      0.00000
 k-point     4 :       0.5000    0.5000    0.0000
  band No.  band energies     occupation
    130      -3.0527      2.00000
    131      -2.6827      2.00000
    132       4.1403      0.00000
    133       4.1735      0.00000
```

The valence top lies at Γ and the conduction bottom at (0.5, 0, 0), so the gap is 4.1312 − (-2.6380) = 6.769 eV. Among these points the least direct gap is 6.809 eV, at (0.5, 0, 0). At the same settings the hybrid thus changes the gap by +1.230 eV. Those settings, with no rVV10, a lower cutoff and fewer points, take the gap from r²SCAN+rVV10's 5.527 to 5.539 eV, which no error bar here covers. Against the gap of the spectrum's own bands, HSE06's lies 6.7692 − 5.5268 = 1.2424 eV higher. Moving all their empty levels up by that puts their least direct gap at 5.538 + 1.242 = 6.78 eV.

For an error bar both were run again on a 2×1×1 mesh. First r²SCAN, then HSE06:

```
 k-point     1 :       0.0000    0.0000    0.0000
  band No.  band energies     occupation
    130      -2.2346      2.00000
    131      -1.8598      2.00000
    132       3.7435      0.00000
    133       3.8275      0.00000
 k-point     2 :       0.5000    0.0000    0.0000
  band No.  band energies     occupation
    130      -2.2035      2.00000
    131      -1.8711      2.00000
    132       3.6787      0.00000
    133       3.7088      0.00000
```

```
 k-point     1 :       0.0000    0.0000    0.0000
  band No.  band energies     occupation
    130      -3.1598      2.00000
    131      -2.6442      2.00000
    132       4.2100      0.00000
    133       4.3071      0.00000
 k-point     2 :       0.5000    0.0000    0.0000
  band No.  band energies     occupation
    130      -3.0551      2.00000
    131      -2.6827      2.00000
    132       4.1333      0.00000
    133       4.1642      0.00000
```

Here the gaps are 3.6787 − (-1.8598) = 5.538 eV and 4.1333 − (-2.6442) = 6.777 eV, so the hybrid's change is +1.239 eV. HSE06's gaps on the two meshes differ by |6.7692 − 6.7775| = 0.0083 eV.

Heavy atoms' orbitals make up part of the band edges, so r²SCAN was also run with spinors and spin–orbit coupling, self-consistently on a 2×2×1 mesh with the band edges' own points added. Without the coupling it gave edges that are already printed above. These are the edges with it, where each level holds one electron.

```
 k-point     1 :       0.0000    0.0000    0.0000
  band No.  band energies     occupation
    259      -2.2328      1.00000
    260      -2.2328      1.00000
    261      -1.8587      1.00000
    262      -1.8587      1.00000
    263       3.7248      0.00000
    264       3.7249      0.00000
    265       3.8074      0.00000
    266       3.8074      0.00000
 k-point     2 :       0.5000    0.0000    0.0000
  band No.  band energies     occupation
    259      -2.2026      1.00000
    260      -2.2026      1.00000
    261      -1.8699      1.00000
    262      -1.8699      1.00000
    263       3.6599      0.00000
    264       3.6599      0.00000
    265       3.6919      0.00000
    266       3.6919      0.00000
```

The gap goes from 3.6797 − (-1.8593) = 5.539 eV to 3.6599 − (-1.8587) = 5.519 eV, a change of -0.020 eV. Added to HSE06's gap, that gives 6.75 eV. The spectrum below leaves the coupling out.

#### Which transitions are allowed

A transition's oscillator strength along an axis is f = ΔE |r|² / (ħ²/2m), with r the dipole between its two states, read from VASP's file WAVEDER. It is added up over degenerate levels, for one spin. ħ²/2m is 3.810 eV Å². Here and below, physical constants are CODATA's. V1 is the highest filled band and C1 the lowest empty one. Here a transition counts as allowed if f reaches 0.05 along some axis, as forbidden if it stays under 0.001, and as weak in between. These are the lowest at the points of the further run, among those from at most the 11 highest filled bands to at most the 7 lowest empty ones, with r²SCAN+rVV10's own energies.

At (0.5, 0, 0):

| ΔE (eV) | From | To | r² along x, y, z (Å²) | f along x | f along y | f along z | Kind |
| --- | --- | --- | --- | --- | --- | --- | --- |
| 5.538 | V1 (F p 80% and Se s 11%) | C1 (Se p 53% and F p 33%) | 0.0161, 0.0131, 0.0256 | 0.0235 | 0.0190 | 0.0372 | weak |
| 5.568 | V1 (F p 80% and Se s 11%) | C2 (Se p 52% and F p 33%) | 0.0223, 0.0024, 0.0098 | 0.0325 | 0.0034 | 0.0144 | weak |
| 5.861 | V1 (F p 80% and Se s 11%) | C3 (Se p 54% and F p 33%) | 0.0891, 0.1541, 0.0301 | 0.1371 | 0.2370 | 0.0462 | allowed |
| 5.871 | V2 (F p 82%) | C1 (Se p 53% and F p 33%) | 0.0247, 0.0241, 0.0186 | 0.0380 | 0.0372 | 0.0286 | weak |
| 5.900 | V2 (F p 82%) | C2 (Se p 52% and F p 33%) | 0.0154, 0.0073, 0.0664 | 0.0238 | 0.0114 | 0.1028 | allowed |
| 6.062 | V3 (F p 94%) | C1 (Se p 53% and F p 33%) | 0.0144, 0.0038, 0.0071 | 0.0228 | 0.0061 | 0.0113 | weak |
| 6.079 | V4 (F p 92%) | C1 (Se p 53% and F p 33%) | 0.0001, 0.0040, 0.0090 | 0.0001 | 0.0064 | 0.0144 | weak |
| 6.091 | V3 (F p 94%) | C2 (Se p 52% and F p 33%) | 0.0035, 0.0039, 0.0177 | 0.0056 | 0.0063 | 0.0283 | weak |
| 6.108 | V4 (F p 92%) | C2 (Se p 52% and F p 33%) | 0.0193, 0.0025, 0.0013 | 0.0309 | 0.0040 | 0.0021 | weak |
| 6.112 | V5 (F p 88%) | C1 (Se p 53% and F p 33%) | 0.0181, 0.0075, 0.0346 | 0.0291 | 0.0120 | 0.0554 | allowed |
| 6.141 | V5 (F p 88%) | C2 (Se p 52% and F p 33%) | 0.0119, 0.0036, 0.0216 | 0.0192 | 0.0058 | 0.0348 | weak |
| 6.193 | V2 (F p 82%) | C3 (Se p 54% and F p 33%) | 0.0016, 0.0365, 0.0059 | 0.0026 | 0.0593 | 0.0096 | allowed |

At Γ:

| ΔE (eV) | From | To | r² along x, y, z (Å²) | f along x | f along y | f along z | Kind |
| --- | --- | --- | --- | --- | --- | --- | --- |
| 5.594 | V1 (F p 78% and Se s 12%) | C1 (Se p 52% and F p 33%) | 0.0034, 0.0329, 0.0097 | 0.0051 | 0.0483 | 0.0143 | weak |
| 5.682 | V1 (F p 78% and Se s 12%) | C2 (Se p 53% and F p 33%) | 0.0126, 0.0008, 0.0187 | 0.0189 | 0.0012 | 0.0279 | weak |
| 5.783 | V1 (F p 78% and Se s 12%) | C3 (Se p 54% and F p 32%) | 0.0732, 0.1388, 0.0525 | 0.1112 | 0.2107 | 0.0797 | allowed |
| 5.971 | V2 (F p 88%) | C1 (Se p 52% and F p 33%) | 0.0018, 0.0065, 0.0716 | 0.0029 | 0.0101 | 0.1123 | allowed |
| 6.060 | V2 (F p 88%) | C2 (Se p 53% and F p 33%) | 0.0093, 0.0305, 0.0000 | 0.0147 | 0.0486 | 0.0000 | weak |
| 6.110 | V3 (F p 98%) | C1 (Se p 52% and F p 33%) | 0.0011, 0.0001, 0.0008 | 0.0018 | 0.0001 | 0.0012 | weak |
| 6.160 | V2 (F p 88%) | C3 (Se p 54% and F p 32%) | 0.0018, 0.0000, 0.0121 | 0.0029 | 0.0001 | 0.0195 | weak |
| 6.162 | V4 (F p 87%) | C1 (Se p 52% and F p 33%) | 0.0050, 0.0153, 0.0220 | 0.0080 | 0.0247 | 0.0356 | weak |
| 6.199 | V3 (F p 98%) | C2 (Se p 53% and F p 33%) | 0.0001, 0.0010, 0.0001 | 0.0002 | 0.0017 | 0.0001 | weak |
| 6.250 | V4 (F p 87%) | C2 (Se p 53% and F p 33%) | 0.0164, 0.0234, 0.0374 | 0.0270 | 0.0383 | 0.0614 | allowed |
| 6.299 | V3 (F p 98%) | C3 (Se p 54% and F p 32%) | 0.0002, 0.0003, 0.0004 | 0.0003 | 0.0005 | 0.0007 | forbidden |
| 6.304 | V5 (F p 90%) | C1 (Se p 52% and F p 33%) | 0.0021, 0.0025, 0.0040 | 0.0034 | 0.0041 | 0.0067 | weak |

The lowest transition, at (0.5, 0, 0), goes from F p 80% and Se s 11% to Se p 53% and F p 33%. It is weak, with f = 0.037 along z. The lowest allowed one at the points listed lies 0.245 eV higher, at Γ.

#### The spectrum

These are rows of VASP's imaginary part, every 0.1 eV and then every 0.5, on the 4×4×2 mesh, from just under the gap, before any shift.

```
  frequency dependent IMAGINARY DIELECTRIC FUNCTION (independent particle, no local field effects) density-density
     E(ev)      X         Y         Z        XY        YZ        ZX
    5.300000    0.000000    0.000000    0.000000    0.000000    0.000000    0.000000
    5.400000    0.000000    0.000000    0.000000    0.000000    0.000000    0.000000
    5.500000    0.000000    0.000000    0.000000    0.000000    0.000000    0.000000
    5.600000    0.454538    0.754988    0.594598   -0.085901    0.261070   -0.492971
    5.700000    0.000000    0.000000    0.000000    0.000000    0.000000    0.000000
    5.800000    2.142067    4.340156    1.355726    2.967732   -2.365323   -1.693551
    5.900000    0.486685    0.448509    0.814304   -0.462888    0.522840   -0.557928
    6.000000    0.178105    0.256799    0.565794   -0.199818    0.280929   -0.243610
    6.100000    0.291766    0.277040    0.618397   -0.227524   -0.357564    0.360387
    6.200000    0.669393    1.418726    1.507025   -0.100151   -0.087894    0.534904
    6.300000    0.072527    0.116755    0.223025   -0.047718    0.068517   -0.025463
    6.400000    0.142111    0.316657    0.442745    0.083149    0.248078    0.126390
    6.500000    0.272074    0.396504    0.326709    0.031273    0.148731    0.173783
    6.600000    5.100512    0.492116    0.796242    0.844504   -0.198665   -0.486725
    6.700000    1.339720    0.154914    0.390862   -0.012776    0.047074   -0.047674
    6.800000    0.142203    0.280463    0.273685    0.044821   -0.053514   -0.028282
    6.900000    1.299756    0.998665    0.351083   -0.654379    0.080531   -0.210309
    7.000000    0.998935    2.314799    0.818476   -0.091676   -0.203615   -0.169984
    7.100000    0.374541    1.201375    0.358522    0.419768    0.082662    0.001813
    7.200000    0.750961    1.209683    0.840631    0.251771    0.010030    0.020623
    7.300000    0.774269    1.521612    0.526360   -0.095618    0.027863   -0.003630
    7.400000    0.660158    0.860631    0.716219    0.096012    0.124607   -0.055648
    7.500000    0.853529    1.563343    1.019507   -0.170663    0.141799   -0.114519
    7.600000    1.505061    1.670796    1.402970    0.030466    0.132573   -0.429769
    7.700000    0.794022    1.776624    1.642750   -0.125341   -0.734485    0.063090
    7.800000    0.435674    0.616776    0.823284   -0.014642   -0.109960   -0.022707
    7.900000    0.510839    1.331385    1.370320   -0.150331   -0.233950   -0.101145
    8.000000    0.580539    0.890514    1.462466   -0.166652    0.486377   -0.491904
    8.100000    0.356497    1.187594    1.563999   -0.126363    0.895880   -0.165607
    8.200000    0.345073    0.848732    1.213810    0.039581    0.081853    0.012516
    8.300000    0.327534    0.523313    0.893094   -0.085134   -0.061938   -0.048324
    8.400000    0.491105    0.716530    1.203072   -0.271544    0.213126   -0.152147
    8.500000    0.303977    0.677494    1.363737   -0.123643    0.353130   -0.134251
    8.600000    0.420246    0.995956    1.556975   -0.006948    0.535080   -0.012440
    8.700000    0.627879    1.195075    1.248047   -0.402658    0.431645   -0.243368
    8.800000    0.685627    0.846297    0.712611   -0.110969   -0.060248   -0.151445
    8.900000    0.730041    0.885735    0.751789    0.018108   -0.140709   -0.031582
    9.000000    0.838986    1.192908    1.149607   -0.044664   -0.035642   -0.143312
    9.100000    0.728411    1.244732    1.229894    0.037380   -0.076071   -0.372863
    9.200000    0.888961    1.303547    1.015047   -0.046239   -0.150757   -0.290425
    9.300000    1.483833    1.435684    1.171647   -0.453526   -0.135364   -0.098140
    9.400000    0.998136    1.424274    1.087202   -0.277335   -0.108347   -0.202325
    9.500000    1.611309    1.447821    1.098367   -0.190725    0.019405   -0.334375
    9.600000    1.099205    0.893177    0.898095   -0.071345    0.129701   -0.142122
    9.700000    0.909716    1.194659    1.498851   -0.060779    0.270982   -0.104265
    9.800000    0.856274    1.028488    0.960258    0.223702   -0.016291    0.048476
    9.900000    0.958723    1.670210    1.150705    0.161921    0.098935   -0.038208
   10.000000    0.981226    1.835239    1.360889    0.084768    0.008484   -0.171787
   10.100000    0.822614    1.247944    1.190327   -0.185053    0.122144   -0.123515
   10.200000    1.104536    1.330556    1.733405   -0.156952    0.194442   -0.100233
   10.300000    1.400522    1.185867    2.039835   -0.138242    0.065057   -0.230914
   10.400000    1.000858    1.199020    1.384648   -0.238996    0.223894    0.080436
   10.500000    1.418805    1.528928    1.048940   -0.377521   -0.094801    0.108693
   10.600000    1.774769    2.464427    1.784748   -0.452912   -0.547968    0.171491
   10.700000    1.199516    1.563502    1.050598   -0.132246   -0.229309   -0.084031
   10.800000    1.345136    1.584000    1.157553   -0.256800   -0.217389    0.024367
   10.900000    1.552515    1.592277    1.551934   -0.150875   -0.084202   -0.002286
   11.000000    1.195419    1.574614    1.050782   -0.119970   -0.157529   -0.019875
   11.100000    1.869926    1.993733    0.981407   -0.315143   -0.107723    0.111593
   11.200000    1.287139    1.717729    1.176172   -0.112472   -0.118333    0.149459
   11.300000    1.921145    2.364397    1.724734   -0.557758   -0.127428    0.233285
   11.400000    1.625792    1.178403    1.348449   -0.410145   -0.262935    0.344017
   11.500000    2.097560    1.529477    1.538974   -0.302720    0.038502   -0.192552
   11.600000    1.786636    1.432258    1.286069   -0.159022    0.073413   -0.013085
   11.700000    2.825982    1.160807    4.782671   -0.355459   -0.503570    2.291098
   11.800000    3.735015    1.165609    1.271013   -0.001873   -0.111683   -0.084487
   11.900000    2.514405    0.931375    1.250135    0.065426   -0.051860   -0.649368
   12.000000    1.580467    0.921596    1.099778   -0.177175   -0.008493    0.127601
   12.100000    1.387060    0.907395    1.356390   -0.105107   -0.152082   -0.005020
   12.200000    1.513483    0.893065    1.553062   -0.005082   -0.164198    0.185878
   12.300000    1.540917    0.858891    1.363991    0.072863   -0.042897    0.339211
   12.400000    1.056077    0.740416    0.891775   -0.063543    0.031032    0.151454
   12.500000    1.164698    0.953718    0.842656    0.011291   -0.026750    0.012099
   12.600000    2.515784    1.110641    1.268825    0.018693   -0.176532    0.272968
   12.700000    1.118460    0.914994    0.851341    0.003875    0.080147    0.133104
   12.800000    1.058205    1.467582    1.110766    0.189672    0.235966    0.100565
   12.900000    1.291361    1.336981    0.849643    0.189892   -0.184724   -0.037048
   13.000000    1.326004    1.120703    0.979753    0.199233    0.123660    0.063756
   13.100000    0.903663    1.240965    0.986067    0.070057    0.155759   -0.055783
   13.200000    1.264685    1.172937    1.173252    0.151948    0.130045    0.131354
   13.300000    1.351838    0.991967    1.188416    0.080274    0.108772   -0.209407
   13.400000    1.529985    0.849485    0.894244    0.013923   -0.065539    0.133679
   13.500000    0.717728    0.808977    0.969820    0.090844    0.085316   -0.061430
   13.600000    0.899196    0.870402    1.114725    0.092016    0.085736   -0.027980
   13.700000    1.133018    1.395785    1.231183    0.014932    0.528305   -0.008664
   13.800000    0.828407    0.724479    0.828446   -0.098980   -0.199668    0.070466
   13.900000    0.996005    1.068480    0.835872    0.372098   -0.300598   -0.270384
   14.000000    0.904319    0.710495    0.847519    0.035755   -0.073558   -0.139464
   14.100000    0.879597    0.678040    0.649072    0.058380   -0.018439    0.009212
   14.200000    0.850409    0.788506    0.710496    0.117850    0.104379    0.036027
   14.300000    0.968257    0.857447    0.729571    0.075000   -0.024569    0.109613
   14.400000    0.839775    0.802390    0.667358    0.044880    0.054176    0.059707
   14.500000    0.900383    0.898252    0.687067   -0.024186   -0.006017    0.061881
   14.600000    0.731352    0.981603    0.715965   -0.008045    0.037764    0.006847
   14.700000    0.752444    0.940600    0.713614    0.005818    0.083516    0.018155
   14.800000    0.758493    0.949271    0.671023    0.058150    0.032164    0.087349
   14.900000    0.696970    0.837660    0.665173    0.057106    0.010625    0.047056
   15.000000    0.678430    0.687141    0.616414    0.080890    0.009478    0.035937
   15.100000    0.672209    0.712708    0.600921    0.073196   -0.017315    0.041963
   15.200000    0.711388    0.731968    0.582683    0.022139   -0.055470    0.046818
   15.300000    0.703251    0.663824    0.642800   -0.033813   -0.035513    0.043477
   15.400000    0.755912    0.748451    0.662717    0.070203   -0.018634   -0.026856
   15.500000    0.679813    0.687809    0.652203   -0.007880   -0.039964    0.003165
   16.000000    0.746858    0.715131    0.777406   -0.003619   -0.023184    0.022345
   16.500000    0.886911    0.846043    0.751679   -0.010330    0.021437    0.046338
   17.000000    0.936708    0.892827    0.904653   -0.017497   -0.035158    0.026418
   17.500000    1.363898    1.219904    1.470770   -0.344556    0.038365   -0.026004
   18.000000    1.023122    1.011844    1.136686    0.003176    0.001156    0.003831
   18.500000    1.419067    1.505751    1.244099    0.264436    0.001483   -0.027773
   19.000000    1.120264    1.138639    1.281645   -0.041712   -0.030588   -0.024755
   19.500000    1.251557    1.189550    1.411213   -0.051914    0.008491    0.041511
   20.000000    1.264412    1.277538    1.270652   -0.006703   -0.002511    0.004805
   20.500000    1.314913    1.308064    1.271026   -0.047929   -0.011717   -0.056695
   21.000000    1.274933    1.330441    1.338556    0.032339    0.065027    0.021911
   21.500000    1.281002    1.223487    1.135798   -0.066364    0.020978    0.021454
   22.000000    1.106564    1.038364    1.061293   -0.020780   -0.004603    0.009863
   22.500000    1.109481    0.966634    0.995914    0.039873    0.021138   -0.018015
   23.000000    0.936139    0.913969    0.922955    0.041056   -0.015704    0.011199
   23.500000    0.867993    0.865165    0.838010    0.031960   -0.051414    0.001018
```

Every transition under 30 eV was moved up by the 1.242 eV that brings the gap to HSE06's, with its dipole kept, and ε₁ was found again. That takes the mean static permittivity from 2.14 to 2.03, with principal values from 1.97 to 2.09.

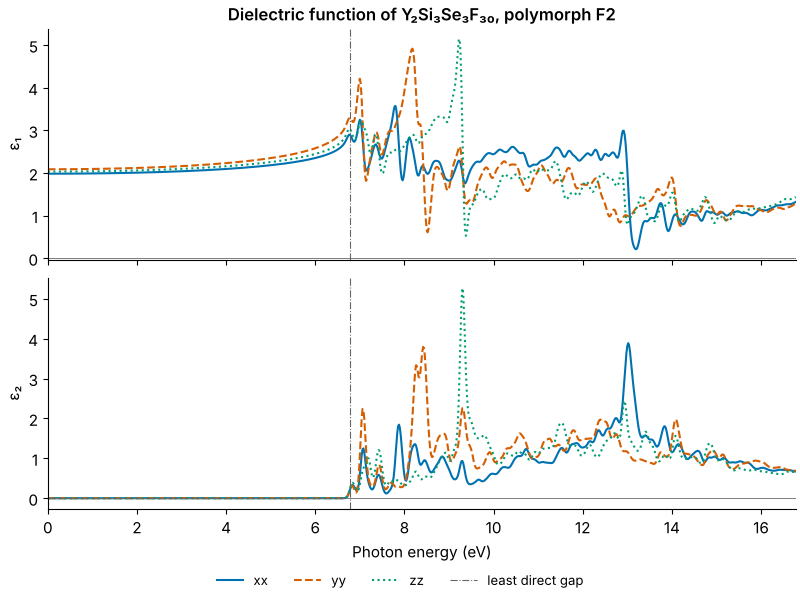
The real (top) and imaginary (bottom) diagonal parts of the dielectric tensor from independent transitions in r²SCAN+rVV10, moved up by 1.24 eV to HSE06's gap, smoothed by 0.05 eV.

The table gives the tensor that results, in the axes above, each value as a mean over 0.02 eV. The complex index is n + ik = √ε, the absorption coefficient is α = 4πk/λ, and the reflectance face on is |(√ε − 1)/(√ε + 1)|². In the table n, k and α are those of the mean of the tensor's diagonal, and R is the mean over its three principal polarisations.

| Energy (eV) | ε₁ xx | ε₁ yy | ε₁ zz | ε₁ xy | ε₁ xz | ε₁ yz | ε₂ xx | ε₂ yy | ε₂ zz | ε₂ xy | ε₂ xz | ε₂ yz | n | k | α (1/µm) | R (%) |
| --- | --- | --- | --- | --- | --- | --- | --- | --- | --- | --- | --- | --- | --- | --- | --- | --- |
| 0.0 | 1.98 | 2.09 | 2.03 | 0.00 | -0.03 | 0.00 | 0.00 | 0.00 | 0.00 | 0.00 | 0.00 | 0.00 | 1.426 | 0.000 | 0.00 | 3.1 |
| 0.5 | 1.98 | 2.09 | 2.03 | 0.00 | -0.03 | 0.00 | 0.00 | 0.00 | 0.00 | 0.00 | 0.00 | 0.00 | 1.427 | 0.000 | 0.00 | 3.1 |
| 1.0 | 1.99 | 2.09 | 2.04 | 0.00 | -0.03 | 0.00 | 0.00 | 0.00 | 0.00 | 0.00 | 0.00 | 0.00 | 1.428 | 0.000 | 0.00 | 3.1 |
| 1.5 | 2.00 | 2.10 | 2.05 | 0.00 | -0.03 | 0.00 | 0.00 | 0.00 | 0.00 | 0.00 | 0.00 | 0.00 | 1.431 | 0.000 | 0.00 | 3.1 |
| 2.0 | 2.01 | 2.12 | 2.06 | 0.00 | -0.03 | 0.00 | 0.00 | 0.00 | 0.00 | 0.00 | 0.00 | 0.00 | 1.435 | 0.000 | 0.00 | 3.2 |
| 2.5 | 2.02 | 2.14 | 2.07 | 0.00 | -0.03 | 0.00 | 0.00 | 0.00 | 0.00 | 0.00 | 0.00 | 0.00 | 1.441 | 0.000 | 0.00 | 3.3 |
| 3.0 | 2.04 | 2.16 | 2.10 | 0.00 | -0.04 | 0.00 | 0.00 | 0.00 | 0.00 | 0.00 | 0.00 | 0.00 | 1.449 | 0.000 | 0.00 | 3.4 |
| 3.5 | 2.06 | 2.19 | 2.12 | 0.00 | -0.04 | 0.00 | 0.00 | 0.00 | 0.00 | 0.00 | 0.00 | 0.00 | 1.458 | 0.000 | 0.00 | 3.5 |
| 4.0 | 2.09 | 2.23 | 2.16 | 0.00 | -0.04 | 0.00 | 0.00 | 0.00 | 0.00 | 0.00 | 0.00 | 0.00 | 1.470 | 0.000 | 0.00 | 3.6 |
| 4.5 | 2.13 | 2.28 | 2.20 | 0.00 | -0.05 | 0.00 | 0.00 | 0.00 | 0.00 | 0.00 | 0.00 | 0.00 | 1.485 | 0.000 | 0.00 | 3.8 |
| 5.0 | 2.18 | 2.35 | 2.26 | 0.01 | -0.05 | 0.00 | 0.00 | 0.00 | 0.00 | 0.00 | 0.00 | 0.00 | 1.504 | 0.000 | 0.00 | 4.1 |
| 5.5 | 2.25 | 2.44 | 2.33 | 0.02 | -0.07 | -0.01 | 0.00 | 0.00 | 0.00 | 0.00 | 0.00 | 0.00 | 1.530 | 0.000 | 0.00 | 4.4 |
| 5.8 | 2.30 | 2.52 | 2.39 | 0.03 | -0.08 | -0.01 | 0.00 | 0.00 | 0.00 | 0.00 | 0.00 | 0.00 | 1.551 | 0.000 | 0.00 | 4.7 |
| 5.9 | 2.33 | 2.55 | 2.42 | 0.03 | -0.08 | -0.01 | 0.00 | 0.00 | 0.00 | 0.00 | 0.00 | 0.00 | 1.559 | 0.000 | 0.00 | 4.8 |
| 6.0 | 2.35 | 2.58 | 2.44 | 0.03 | -0.09 | -0.01 | 0.00 | 0.00 | 0.00 | 0.00 | 0.00 | 0.00 | 1.568 | 0.000 | 0.00 | 4.9 |
| 6.1 | 2.38 | 2.62 | 2.47 | 0.04 | -0.10 | -0.02 | 0.00 | 0.00 | 0.00 | 0.00 | 0.00 | 0.00 | 1.578 | 0.000 | 0.00 | 5.0 |
| 6.2 | 2.41 | 2.66 | 2.51 | 0.05 | -0.10 | -0.02 | 0.00 | 0.00 | 0.00 | 0.00 | 0.00 | 0.00 | 1.589 | 0.000 | 0.00 | 5.2 |
| 6.3 | 2.45 | 2.71 | 2.55 | 0.06 | -0.12 | -0.03 | 0.00 | 0.00 | 0.00 | 0.00 | 0.00 | 0.00 | 1.602 | 0.000 | 0.00 | 5.4 |
| 6.4 | 2.49 | 2.77 | 2.60 | 0.07 | -0.13 | -0.04 | 0.00 | 0.00 | 0.00 | 0.00 | 0.00 | 0.00 | 1.618 | 0.000 | 0.00 | 5.6 |
| 6.5 | 2.54 | 2.84 | 2.66 | 0.08 | -0.16 | -0.05 | 0.00 | 0.00 | 0.00 | 0.00 | 0.00 | 0.00 | 1.638 | 0.000 | 0.00 | 5.8 |
| 6.6 | 2.62 | 2.95 | 2.74 | 0.11 | -0.20 | -0.06 | 0.00 | 0.00 | 0.00 | 0.00 | 0.00 | 0.00 | 1.664 | 0.000 | 0.00 | 6.2 |
| 6.7 | 2.76 | 3.11 | 2.88 | 0.16 | -0.29 | -0.09 | 0.00 | 0.00 | 0.00 | 0.00 | 0.00 | 0.00 | 1.708 | 0.000 | 0.00 | 6.8 |
| 6.8 | 3.05 | 3.54 | 3.21 | 0.17 | -0.53 | -0.02 | 0.67 | 0.56 | 0.72 | 0.29 | -0.69 | -0.25 | 1.816 | 0.180 | 12.39 | 9.0 |
| 6.9 | 2.71 | 3.25 | 2.75 | 0.27 | -0.09 | -0.20 | 0.27 | 0.05 | 0.34 | 0.01 | -0.30 | -0.01 | 1.706 | 0.065 | 4.54 | 6.9 |
| 7.0 | 3.48 | 4.67 | 3.33 | 1.11 | -0.64 | -0.80 | 0.00 | 0.00 | 0.00 | 0.00 | 0.00 | 0.00 | 1.956 | 0.000 | 0.00 | 10.0 |
| 7.1 | 1.25 | 0.26 | 2.61 | -2.41 | 0.88 | 1.77 | 1.40 | 2.40 | 0.55 | 1.80 | -0.88 | -1.13 | 1.299 | 0.559 | 40.26 | 20.7 |
| 7.2 | 2.14 | 2.23 | 2.51 | -0.52 | 0.65 | 0.20 | 0.37 | 0.44 | 1.52 | -0.38 | -0.63 | 0.66 | 1.535 | 0.253 | 18.49 | 6.4 |
| 7.3 | 2.55 | 2.67 | 2.73 | -0.30 | 0.78 | -0.29 | 0.15 | 0.28 | 0.21 | -0.17 | -0.04 | 0.06 | 1.629 | 0.066 | 4.87 | 5.7 |
| 7.4 | 2.64 | 3.29 | 2.98 | 0.01 | 0.28 | 0.27 | 0.74 | 0.66 | 1.39 | -0.58 | 0.81 | -0.76 | 1.744 | 0.266 | 19.96 | 9.2 |
| 7.5 | 2.17 | 2.21 | 1.66 | 0.26 | -0.41 | 0.60 | 0.34 | 0.32 | 0.79 | -0.31 | 0.37 | -0.36 | 1.429 | 0.169 | 12.85 | 5.4 |
| 7.6 | 2.73 | 2.90 | 2.47 | 0.19 | 0.00 | 0.39 | 0.08 | 0.23 | 0.25 | 0.01 | 0.05 | 0.09 | 1.645 | 0.056 | 4.29 | 6.0 |
| 7.7 | 3.05 | 3.07 | 2.42 | 0.07 | -0.09 | 0.12 | 0.33 | 0.65 | 0.68 | 0.31 | 0.30 | 0.52 | 1.695 | 0.163 | 12.69 | 7.3 |
| 7.8 | 4.26 | 3.21 | 2.64 | 0.15 | -0.28 | -0.03 | 0.25 | 0.12 | 0.31 | -0.02 | 0.14 | 0.02 | 1.836 | 0.062 | 4.90 | 8.7 |
| 7.9 | 2.30 | 3.34 | 2.43 | -0.13 | -0.19 | 0.08 | 3.02 | 0.39 | 0.41 | 0.28 | -0.17 | -0.08 | 1.683 | 0.379 | 30.32 | 9.9 |
| 8.0 | 1.93 | 3.79 | 2.61 | 0.04 | -0.15 | 0.06 | 0.32 | 0.28 | 0.32 | -0.01 | 0.01 | -0.03 | 1.669 | 0.092 | 7.43 | 6.3 |
| 8.1 | 3.35 | 4.60 | 2.79 | -0.32 | -0.27 | 0.24 | 0.96 | 0.96 | 0.34 | -0.38 | -0.19 | -0.02 | 1.902 | 0.198 | 16.23 | 9.9 |
| 8.2 | 2.44 | 5.27 | 2.90 | 0.96 | -0.06 | -0.11 | 1.29 | 2.18 | 0.55 | -0.09 | -0.22 | -0.08 | 1.913 | 0.350 | 29.07 | 11.0 |
| 8.3 | 1.10 | 0.48 | 2.40 | -0.63 | 0.32 | 0.87 | 0.91 | 1.95 | 0.51 | -0.16 | -0.11 | -0.19 | 1.237 | 0.453 | 38.09 | 10.6 |
| 8.4 | 2.19 | 2.43 | 2.97 | -0.16 | 0.10 | 0.30 | 1.08 | 5.45 | 0.46 | 2.05 | 0.17 | 0.57 | 1.728 | 0.674 | 57.42 | 13.5 |
| 8.5 | 1.81 | -0.65 | 2.89 | -1.76 | -0.30 | -0.23 | 0.68 | 1.39 | 0.57 | 0.13 | 0.09 | 0.09 | 1.217 | 0.361 | 31.12 | 21.7 |
| 8.6 | 2.10 | 1.30 | 3.11 | -0.67 | -0.16 | 0.11 | 0.50 | 0.78 | 0.40 | 0.08 | -0.04 | 0.09 | 1.486 | 0.188 | 16.43 | 5.5 |
| 8.7 | 2.26 | 2.18 | 3.27 | -0.58 | -0.13 | 0.08 | 0.88 | 1.43 | 0.70 | -0.10 | -0.06 | 0.10 | 1.632 | 0.308 | 27.14 | 7.4 |
| 8.8 | 2.33 | 2.11 | 3.36 | -0.26 | -0.12 | 0.00 | 0.98 | 1.74 | 1.00 | -0.04 | 0.03 | 0.26 | 1.655 | 0.375 | 33.45 | 8.3 |
| 8.9 | 1.83 | 2.23 | 3.62 | -0.60 | -0.05 | -0.58 | 0.96 | 1.65 | 0.92 | 0.13 | -0.02 | 0.02 | 1.640 | 0.359 | 32.36 | 8.3 |
| 9.0 | 1.85 | 1.46 | 3.19 | -0.46 | -0.14 | 0.37 | 0.96 | 1.09 | 0.74 | 0.04 | 0.00 | -0.10 | 1.504 | 0.309 | 28.18 | 6.5 |
| 9.1 | 1.99 | 2.22 | 3.85 | -0.49 | -0.33 | 0.29 | 0.45 | 0.97 | 1.33 | -0.09 | -0.05 | -0.13 | 1.662 | 0.275 | 25.38 | 7.1 |
| 9.2 | 2.22 | 2.33 | 4.40 | -0.50 | -0.67 | 0.89 | 0.48 | 1.26 | 1.29 | -0.09 | -0.08 | -0.16 | 1.751 | 0.290 | 27.00 | 8.5 |
| 9.3 | 1.96 | 2.38 | 3.44 | -0.26 | 0.16 | 0.35 | 1.71 | 4.48 | 12.36 | -1.65 | -2.41 | 0.28 | 2.156 | 1.434 | 135.18 | 23.6 |
| 9.4 | 1.88 | 1.13 | 0.80 | 0.15 | 0.55 | -0.42 | 0.35 | 1.68 | 2.45 | -0.04 | -0.08 | 1.16 | 1.271 | 0.587 | 55.95 | 9.5 |
| 9.5 | 2.12 | 1.11 | 1.14 | -0.17 | 0.13 | -0.51 | 0.39 | 2.23 | 3.39 | 0.08 | 0.01 | 1.30 | 1.403 | 0.715 | 68.80 | 12.0 |
| 9.6 | 2.24 | 1.57 | 1.35 | -0.21 | 0.04 | -0.06 | 0.34 | 0.64 | 1.49 | -0.14 | -0.05 | -0.03 | 1.347 | 0.305 | 29.72 | 4.7 |
| 9.7 | 2.12 | 1.86 | 1.43 | -0.01 | 0.12 | -0.03 | 0.45 | 0.78 | 1.51 | -0.18 | -0.16 | 0.24 | 1.383 | 0.330 | 32.43 | 5.3 |
| 9.8 | 2.36 | 2.09 | 1.47 | -0.09 | 0.11 | -0.15 | 0.50 | 0.93 | 1.72 | -0.10 | -0.04 | 0.43 | 1.450 | 0.362 | 35.99 | 6.6 |
| 9.9 | 2.50 | 2.10 | 1.41 | -0.22 | -0.03 | -0.37 | 0.58 | 1.32 | 1.32 | -0.40 | -0.04 | 0.40 | 1.462 | 0.367 | 36.87 | 6.6 |
| 10.0 | 2.35 | 1.76 | 1.31 | 0.09 | 0.11 | -0.55 | 0.54 | 0.90 | 1.35 | -0.10 | -0.11 | 0.02 | 1.385 | 0.336 | 34.02 | 5.8 |
| 10.1 | 2.52 | 2.08 | 1.64 | 0.04 | 0.08 | -0.39 | 0.57 | 1.01 | 0.87 | -0.01 | -0.16 | -0.09 | 1.470 | 0.278 | 28.41 | 5.2 |
| 10.2 | 2.48 | 2.20 | 1.94 | -0.05 | -0.02 | -0.16 | 0.78 | 1.00 | 0.86 | -0.12 | -0.12 | -0.13 | 1.513 | 0.290 | 30.01 | 5.5 |
| 10.3 | 2.43 | 2.13 | 1.91 | -0.14 | -0.01 | -0.12 | 0.74 | 1.34 | 1.17 | 0.03 | -0.22 | 0.00 | 1.511 | 0.359 | 37.52 | 6.3 |
| 10.4 | 2.63 | 2.33 | 1.86 | -0.32 | 0.10 | -0.13 | 0.84 | 1.28 | 1.07 | -0.08 | -0.12 | -0.08 | 1.547 | 0.344 | 36.27 | 6.4 |
| 10.5 | 2.49 | 2.18 | 2.08 | -0.33 | 0.19 | -0.10 | 0.94 | 1.31 | 1.09 | -0.36 | -0.09 | -0.10 | 1.543 | 0.361 | 38.43 | 6.5 |
| 10.6 | 2.38 | 1.73 | 1.78 | 0.14 | 0.05 | 0.02 | 1.05 | 1.74 | 1.12 | -0.45 | -0.23 | 0.03 | 1.469 | 0.444 | 47.71 | 7.1 |
| 10.7 | 2.59 | 1.62 | 1.98 | 0.12 | 0.10 | 0.12 | 1.16 | 1.54 | 1.39 | -0.23 | -0.15 | -0.14 | 1.506 | 0.452 | 49.03 | 7.6 |
| 10.8 | 2.08 | 1.56 | 1.92 | 0.12 | 0.24 | 0.08 | 0.91 | 1.22 | 0.88 | 0.03 | -0.15 | 0.08 | 1.407 | 0.357 | 39.09 | 5.2 |
| 10.9 | 2.30 | 2.03 | 2.21 | 0.03 | 0.25 | 0.01 | 1.06 | 1.02 | 1.12 | -0.14 | -0.22 | 0.16 | 1.518 | 0.353 | 38.94 | 6.3 |
| 11.0 | 2.14 | 2.00 | 1.99 | 0.16 | 0.31 | -0.13 | 0.76 | 0.89 | 1.00 | 0.11 | 0.09 | 0.10 | 1.461 | 0.303 | 33.84 | 5.0 |
| 11.1 | 2.29 | 2.27 | 2.08 | -0.06 | 0.16 | -0.07 | 0.90 | 1.31 | 1.30 | 0.16 | -0.04 | -0.03 | 1.535 | 0.382 | 42.95 | 6.7 |
| 11.2 | 2.29 | 1.94 | 1.99 | -0.17 | 0.06 | 0.01 | 0.91 | 1.36 | 1.29 | -0.08 | 0.00 | 0.11 | 1.493 | 0.398 | 45.15 | 6.4 |
| 11.3 | 2.37 | 1.65 | 2.02 | -0.29 | 0.17 | -0.04 | 0.87 | 1.45 | 1.21 | -0.05 | -0.09 | 0.23 | 1.475 | 0.398 | 45.60 | 6.5 |
| 11.4 | 2.63 | 1.87 | 2.48 | -0.30 | 0.15 | -0.10 | 1.11 | 1.19 | 1.60 | -0.17 | -0.13 | 0.14 | 1.580 | 0.412 | 47.61 | 7.5 |
| 11.5 | 2.60 | 1.62 | 1.89 | -0.11 | 0.26 | -0.37 | 1.29 | 1.27 | 1.77 | -0.26 | -0.20 | 0.19 | 1.505 | 0.479 | 55.86 | 7.9 |
| 11.6 | 2.28 | 1.92 | 1.27 | -0.19 | 0.38 | -0.22 | 1.12 | 1.08 | 1.98 | -0.17 | -0.14 | 0.10 | 1.435 | 0.486 | 57.13 | 8.0 |
| 11.7 | 2.72 | 2.28 | 1.70 | -0.25 | 0.28 | -0.41 | 1.31 | 1.51 | 1.29 | -0.33 | 0.06 | 0.07 | 1.558 | 0.440 | 52.13 | 7.8 |
| 11.8 | 2.36 | 1.80 | 1.65 | -0.03 | 0.22 | -0.38 | 1.13 | 1.66 | 1.11 | -0.29 | 0.13 | -0.21 | 1.461 | 0.444 | 53.12 | 6.7 |
| 11.9 | 2.30 | 1.65 | 1.38 | 0.17 | 0.00 | -0.17 | 1.54 | 1.43 | 1.24 | -0.23 | -0.05 | -0.21 | 1.421 | 0.492 | 59.35 | 7.1 |
| 12.0 | 2.40 | 1.73 | 1.73 | 0.00 | 0.27 | -0.15 | 1.47 | 1.57 | 1.05 | -0.19 | -0.01 | -0.11 | 1.473 | 0.463 | 56.29 | 7.0 |
| 12.1 | 2.54 | 1.77 | 1.85 | 0.00 | 0.14 | -0.07 | 1.19 | 1.37 | 1.17 | -0.10 | 0.00 | -0.13 | 1.491 | 0.416 | 51.08 | 6.7 |
| 12.2 | 2.21 | 1.70 | 1.46 | -0.06 | 0.13 | -0.08 | 1.32 | 1.45 | 1.29 | 0.00 | 0.01 | -0.21 | 1.420 | 0.476 | 58.90 | 6.8 |
| 12.3 | 2.64 | 1.98 | 1.63 | -0.08 | 0.33 | -0.01 | 1.55 | 1.59 | 1.00 | -0.43 | -0.01 | -0.07 | 1.514 | 0.456 | 56.80 | 7.2 |
| 12.4 | 2.07 | 1.41 | 1.98 | 0.01 | 0.21 | -0.08 | 1.64 | 2.03 | 1.17 | -0.17 | 0.12 | -0.13 | 1.458 | 0.553 | 69.54 | 8.4 |
| 12.5 | 2.56 | 1.30 | 1.86 | -0.17 | 0.15 | -0.11 | 1.73 | 1.85 | 1.36 | -0.42 | 0.19 | -0.13 | 1.488 | 0.553 | 70.08 | 8.6 |
| 12.6 | 2.16 | 0.71 | 1.74 | 0.33 | 0.16 | -0.05 | 1.63 | 1.55 | 1.45 | -0.36 | 0.18 | -0.15 | 1.363 | 0.567 | 72.47 | 8.7 |
| 12.7 | 2.38 | 1.25 | 1.75 | 0.21 | 0.05 | 0.07 | 1.96 | 1.59 | 1.69 | -0.28 | 0.12 | -0.07 | 1.465 | 0.596 | 76.75 | 9.1 |
| 12.8 | 1.96 | 0.66 | 1.43 | 0.22 | 0.50 | 0.12 | 1.81 | 1.58 | 1.43 | -0.19 | -0.06 | -0.09 | 1.314 | 0.612 | 79.34 | 9.5 |
| 12.9 | 3.86 | 1.05 | 3.63 | -0.01 | 1.72 | -0.25 | 2.12 | 1.12 | 1.72 | -0.20 | 0.57 | -0.16 | 1.752 | 0.472 | 61.75 | 10.4 |
| 13.0 | 2.62 | 0.97 | 0.75 | 0.30 | -0.74 | 0.13 | 4.66 | 1.30 | 1.44 | -0.43 | 0.72 | -0.11 | 1.467 | 0.840 | 110.67 | 12.7 |
| 13.1 | 0.16 | 0.96 | 0.96 | 0.31 | -0.60 | 0.13 | 3.16 | 0.96 | 1.55 | -0.02 | -0.38 | -0.16 | 1.164 | 0.813 | 107.95 | 12.6 |
| 13.2 | -0.21 | 1.16 | 1.09 | 0.12 | 0.41 | 0.09 | 2.47 | 0.97 | 1.19 | -0.07 | -0.44 | -0.05 | 1.088 | 0.709 | 94.83 | 11.6 |
| 13.3 | 0.64 | 1.21 | 1.53 | 0.28 | 0.12 | -0.07 | 1.44 | 1.03 | 1.13 | -0.12 | -0.18 | -0.08 | 1.177 | 0.509 | 68.63 | 6.9 |
| 13.4 | 1.05 | 1.29 | 1.31 | 0.30 | 0.17 | 0.07 | 1.83 | 0.95 | 2.20 | -0.02 | 0.29 | -0.36 | 1.279 | 0.649 | 88.20 | 8.9 |
| 13.5 | 1.02 | 1.38 | 0.96 | 0.25 | 0.11 | 0.16 | 1.37 | 0.89 | 1.27 | 0.09 | 0.10 | -0.07 | 1.171 | 0.503 | 68.76 | 6.0 |
| 13.6 | 0.91 | 1.41 | 0.91 | 0.13 | -0.07 | 0.12 | 1.60 | 0.85 | 1.48 | -0.08 | 0.50 | -0.08 | 1.177 | 0.556 | 76.69 | 7.2 |
| 13.7 | 1.31 | 1.75 | 1.11 | 0.40 | -0.17 | 0.05 | 1.30 | 1.17 | 0.87 | 0.03 | -0.02 | -0.05 | 1.259 | 0.442 | 61.40 | 5.4 |
| 13.8 | 1.33 | 1.35 | 1.34 | 0.05 | -0.05 | 0.12 | 1.47 | 0.97 | 0.97 | 0.19 | -0.05 | -0.01 | 1.243 | 0.458 | 64.03 | 5.2 |
| 13.9 | 0.47 | 1.59 | 1.12 | 0.13 | -0.04 | 0.22 | 1.74 | 0.99 | 1.07 | 0.09 | -0.09 | 0.00 | 1.165 | 0.545 | 76.73 | 7.7 |
| 14.0 | 0.93 | 2.09 | 1.78 | 0.10 | 0.03 | 0.24 | 1.08 | 1.43 | 1.00 | 0.07 | 0.07 | 0.23 | 1.338 | 0.438 | 62.08 | 5.9 |
| 14.1 | 1.08 | 0.70 | 0.62 | 0.26 | -0.13 | -0.22 | 1.45 | 2.40 | 1.97 | -0.07 | 0.14 | -0.06 | 1.204 | 0.806 | 115.14 | 12.7 |
| 14.2 | 0.76 | 0.49 | 0.71 | 0.19 | -0.13 | 0.49 | 1.27 | 1.32 | 0.91 | 0.19 | 0.03 | -0.04 | 0.998 | 0.584 | 84.11 | 9.6 |
| 14.3 | 0.79 | 1.02 | 1.07 | 0.09 | -0.10 | 0.18 | 1.03 | 1.14 | 1.04 | 0.06 | -0.04 | 0.13 | 1.096 | 0.488 | 70.75 | 5.6 |
| 14.4 | 1.18 | 1.02 | 1.25 | 0.09 | 0.04 | 0.05 | 0.95 | 1.02 | 0.96 | 0.09 | -0.06 | 0.13 | 1.152 | 0.423 | 61.78 | 4.2 |
| 14.5 | 1.20 | 1.03 | 1.19 | 0.11 | -0.06 | -0.01 | 1.09 | 1.14 | 0.96 | 0.15 | 0.03 | 0.18 | 1.162 | 0.457 | 67.22 | 4.8 |
| 14.6 | 1.04 | 1.04 | 1.05 | 0.01 | -0.15 | -0.05 | 1.11 | 0.88 | 0.88 | 0.17 | 0.26 | 0.02 | 1.110 | 0.432 | 63.92 | 4.5 |
| 14.7 | 0.81 | 1.22 | 1.38 | 0.04 | -0.15 | 0.07 | 0.84 | 0.79 | 0.85 | 0.11 | -0.02 | 0.01 | 1.128 | 0.367 | 54.64 | 3.6 |
| 14.8 | 1.15 | 1.35 | 1.33 | -0.03 | -0.07 | 0.01 | 1.35 | 1.44 | 1.65 | 0.52 | -0.30 | 0.04 | 1.271 | 0.582 | 87.36 | 7.5 |
| 14.9 | 1.10 | 1.30 | 0.85 | -0.10 | 0.13 | 0.37 | 0.97 | 1.15 | 1.34 | -0.06 | -0.13 | 0.05 | 1.154 | 0.499 | 75.29 | 6.2 |
| 15.0 | 0.97 | 1.01 | 0.93 | -0.05 | 0.07 | -0.26 | 1.09 | 1.20 | 0.90 | -0.34 | -0.06 | 0.12 | 1.098 | 0.484 | 73.57 | 5.3 |
| 15.1 | 1.13 | 1.34 | 1.08 | 0.17 | -0.28 | 0.16 | 0.90 | 1.05 | 1.12 | -0.23 | -0.19 | 0.16 | 1.172 | 0.437 | 66.85 | 5.0 |
| 15.2 | 0.91 | 0.73 | 0.89 | -0.02 | 0.16 | 0.11 | 1.18 | 1.25 | 1.07 | -0.38 | 0.23 | -0.45 | 1.066 | 0.546 | 84.07 | 6.7 |
| 15.3 | 1.06 | 1.02 | 0.83 | 0.13 | 0.18 | 0.11 | 0.86 | 0.77 | 0.73 | 0.01 | -0.04 | 0.02 | 1.053 | 0.372 | 57.62 | 3.5 |
| 15.4 | 1.03 | 1.18 | 1.04 | 0.09 | 0.14 | 0.12 | 0.91 | 0.71 | 0.66 | 0.11 | 0.04 | 0.01 | 1.097 | 0.347 | 54.15 | 2.9 |
| 15.5 | 1.13 | 1.20 | 1.06 | 0.05 | 0.12 | -0.06 | 0.96 | 0.88 | 0.81 | 0.06 | 0.05 | 0.16 | 1.133 | 0.391 | 61.44 | 3.7 |
| 15.6 | 1.03 | 1.17 | 1.04 | -0.01 | 0.04 | 0.06 | 0.89 | 0.86 | 0.76 | 0.07 | 0.06 | 0.00 | 1.106 | 0.378 | 59.76 | 3.4 |
| 15.7 | 1.07 | 1.20 | 1.12 | -0.02 | 0.01 | -0.03 | 0.94 | 0.92 | 0.70 | 0.04 | 0.10 | 0.05 | 1.129 | 0.377 | 60.06 | 3.4 |
| 15.8 | 0.98 | 1.26 | 1.18 | 0.04 | -0.01 | 0.01 | 0.81 | 0.89 | 0.72 | -0.03 | 0.01 | 0.03 | 1.127 | 0.357 | 57.21 | 3.2 |
| 15.9 | 1.10 | 1.15 | 1.15 | 0.06 | 0.04 | 0.00 | 0.72 | 0.95 | 0.67 | 0.04 | 0.03 | 0.06 | 1.119 | 0.349 | 56.25 | 3.0 |
| 16.0 | 1.15 | 1.12 | 1.20 | 0.07 | 0.05 | -0.04 | 0.78 | 0.94 | 0.68 | 0.06 | 0.09 | 0.04 | 1.132 | 0.353 | 57.26 | 3.1 |
| 16.1 | 1.09 | 1.07 | 1.20 | 0.03 | -0.02 | -0.06 | 0.76 | 0.80 | 0.66 | 0.12 | 0.09 | 0.03 | 1.111 | 0.333 | 54.32 | 2.8 |
| 16.2 | 1.18 | 1.14 | 1.23 | 0.04 | 0.00 | -0.05 | 0.72 | 0.77 | 0.63 | 0.12 | 0.06 | 0.01 | 1.131 | 0.313 | 51.40 | 2.5 |
| 16.3 | 1.21 | 1.15 | 1.25 | -0.02 | 0.00 | -0.05 | 0.69 | 0.81 | 0.66 | 0.06 | 0.06 | -0.02 | 1.142 | 0.316 | 52.15 | 2.6 |
| 16.4 | 1.25 | 1.18 | 1.30 | -0.05 | -0.01 | -0.05 | 0.74 | 0.82 | 0.60 | 0.11 | 0.06 | -0.01 | 1.158 | 0.312 | 51.86 | 2.7 |
| 16.5 | 1.24 | 1.07 | 1.37 | -0.08 | -0.03 | -0.02 | 0.70 | 0.83 | 0.60 | 0.01 | 0.04 | -0.03 | 1.150 | 0.309 | 51.72 | 2.7 |
| 16.6 | 1.27 | 1.19 | 1.36 | 0.00 | -0.04 | 0.00 | 0.72 | 0.72 | 0.70 | 0.02 | -0.01 | -0.03 | 1.170 | 0.304 | 51.21 | 2.5 |
| 16.7 | 1.29 | 1.24 | 1.40 | -0.04 | 0.00 | -0.02 | 0.69 | 0.67 | 0.67 | -0.02 | -0.01 | -0.03 | 1.179 | 0.287 | 48.64 | 2.4 |
| 17.0 | 1.33 | 1.32 | 1.41 | -0.01 | -0.02 | 0.00 | 0.70 | 0.69 | 0.69 | -0.04 | 0.02 | -0.01 | 1.199 | 0.290 | 49.97 | 2.5 |
| 17.5 | 1.51 | 1.49 | 1.57 | -0.01 | 0.02 | 0.02 | 0.77 | 0.76 | 0.73 | 0.02 | 0.01 | -0.03 | 1.270 | 0.296 | 52.56 | 3.1 |
| 18.0 | 1.51 | 1.41 | 1.58 | 0.01 | 0.01 | -0.03 | 0.89 | 0.87 | 0.84 | -0.04 | 0.03 | 0.00 | 1.271 | 0.341 | 62.16 | 3.6 |
| 18.5 | 1.49 | 1.48 | 1.61 | -0.07 | -0.03 | 0.02 | 1.03 | 0.93 | 1.02 | 0.00 | 0.01 | -0.02 | 1.294 | 0.384 | 71.92 | 4.3 |
| 19.0 | 1.31 | 1.23 | 1.31 | 0.07 | 0.00 | 0.02 | 0.99 | 0.96 | 1.14 | -0.06 | -0.03 | 0.02 | 1.209 | 0.425 | 81.81 | 4.5 |
| 19.5 | 1.44 | 1.41 | 1.36 | 0.03 | -0.02 | -0.01 | 0.99 | 1.01 | 1.16 | 0.00 | 0.07 | 0.01 | 1.257 | 0.419 | 82.78 | 4.6 |
| 20.0 | 1.14 | 1.20 | 1.28 | 0.03 | 0.00 | -0.03 | 1.29 | 1.15 | 1.24 | -0.05 | 0.07 | 0.05 | 1.211 | 0.507 | 102.80 | 5.9 |
| 20.5 | 1.18 | 1.26 | 1.13 | -0.03 | 0.00 | -0.03 | 1.19 | 1.17 | 1.26 | 0.00 | 0.00 | -0.02 | 1.201 | 0.502 | 104.39 | 5.8 |
| 21.0 | 1.17 | 1.18 | 1.01 | 0.03 | 0.01 | -0.06 | 1.16 | 1.21 | 1.23 | 0.00 | -0.02 | 0.00 | 1.174 | 0.510 | 108.46 | 5.9 |
| 21.5 | 1.15 | 1.09 | 0.99 | 0.04 | -0.03 | 0.02 | 1.32 | 1.40 | 1.33 | -0.09 | -0.09 | -0.03 | 1.184 | 0.570 | 124.28 | 7.1 |
| 22.0 | 0.85 | 0.85 | 0.84 | 0.05 | 0.07 | 0.06 | 1.27 | 1.43 | 1.29 | 0.04 | -0.01 | 0.02 | 1.101 | 0.605 | 134.86 | 7.9 |
| 22.5 | 0.85 | 0.74 | 0.71 | 0.02 | -0.01 | 0.03 | 1.26 | 1.34 | 1.18 | 0.09 | 0.04 | 0.07 | 1.059 | 0.594 | 135.54 | 7.8 |
| 23.0 | 0.72 | 0.63 | 0.66 | 0.03 | 0.03 | -0.04 | 1.23 | 1.25 | 1.23 | 0.02 | 0.03 | 0.00 | 1.018 | 0.606 | 141.30 | 8.3 |
| 23.5 | 0.67 | 0.65 | 0.53 | 0.06 | -0.01 | 0.01 | 1.17 | 1.04 | 1.06 | 0.03 | 0.03 | 0.04 | 0.966 | 0.563 | 134.13 | 7.6 |
| 24.0 | 0.47 | 0.52 | 0.57 | 0.01 | 0.01 | -0.04 | 1.10 | 0.95 | 0.99 | 0.07 | 0.02 | 0.04 | 0.911 | 0.556 | 135.27 | 8.0 |
| 24.5 | 0.47 | 0.58 | 0.61 | 0.02 | -0.01 | -0.04 | 0.93 | 0.88 | 0.89 | 0.02 | 0.01 | 0.02 | 0.898 | 0.502 | 124.74 | 6.9 |
| 25.0 | 0.51 | 0.50 | 0.53 | -0.02 | 0.02 | 0.02 | 0.90 | 0.90 | 0.85 | 0.00 | 0.00 | 0.01 | 0.875 | 0.504 | 127.62 | 7.1 |

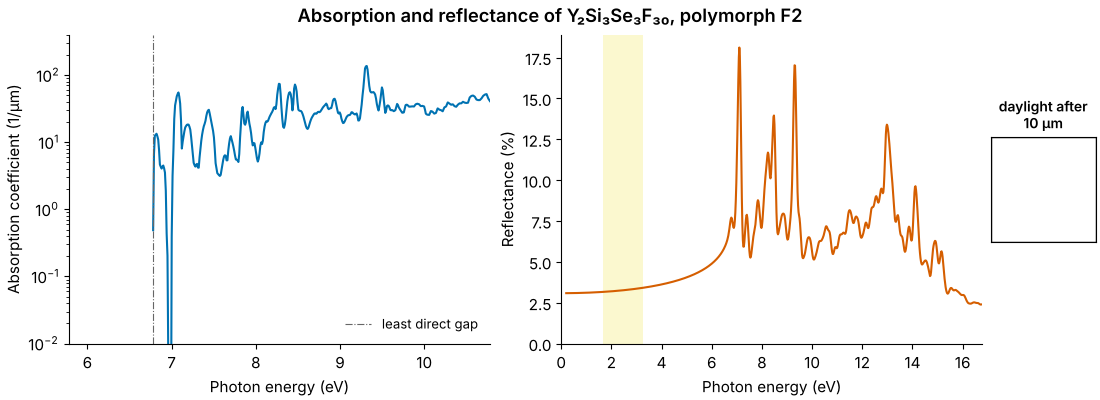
The absorption coefficient of the mean permittivity (left), and the reflectance face on as a mean over polarisations, smoothed by 0.05 eV (middle), moved up by 1.24 eV to HSE06's gap. Yellow marks the visible range. The square is the colour of daylight after 10 µm of the crystal, with no loss to reflection.

Daylight that has passed 10 µm of the crystal has the CIELAB coordinates L* 100, a* 0, b* 0, which is colourless. With no shift it has L* 100, a* 0, b* 0, which is colourless. Daylight and the eye are the CIE's standards, D65 and the observer of 1931.

These are the most prominent peaks of the mean ε₂ between bands below 17 eV, after smoothing by 0.1 eV. The shares are those of the transitions within 0.25 eV of each, by the shells on which they start and end.

| Energy (eV) | ε₂ | Largest shares |
| --- | --- | --- |
| 7.10 | 0.92 | F p → Se p 43% and F p → F p 27% |
| 8.34 | 1.58 | F p → Se p 44% and F p → F p 30% |
| 9.32 | 2.01 | F p → Se p 43% and F p → F p 31% |
| 10.62 | 1.24 | F p → Se p 40%, F p → F p 29% and F p → Y d 12% |
| 12.98 | 2.07 | F p → Y d 36%, F p → F p 19% and F p → Se p 18% |
| 14.10 | 1.41 | F p → Y d 31%, F p → F p 22% and F p → Se p 15% |

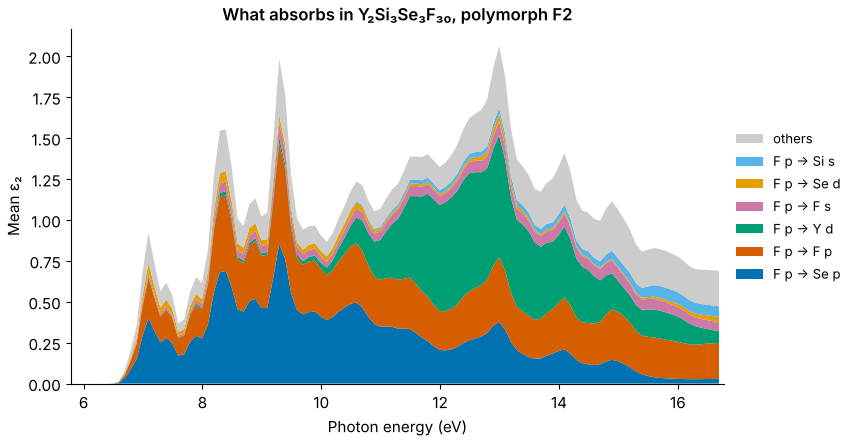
The mean ε₂, moved up by 1.24 eV to HSE06's gap, smoothed by 0.1 eV and split by the shells on which its transitions start and end. The shares are those at the coarser mesh's points, by the states' weights in the atoms' spheres.

#### Energy loss and films

A fast electron loses energy in proportion to −Im(1/ε), which peaks at a plasmon, where ε₁ passes through zero. A peak at which ε₁ stays far from zero comes from transitions between bands, and the main plasmon can lie above the range shown. Local fields, which are left out, move such peaks, and transitions above 30 eV count here only by their static part. The curve is highest near the end of its range, and isn't reliable there, since local fields can damp such a rise strongly and the calculated bands are running out.

A free-standing film of thickness d passes the share |(1 − r²) e^(iδ) / (1 − r² e^(2iδ))|² of the light, with r = (√ε − 1)/(√ε + 1) and δ = 2π √ε d/λ. The table gives it in %, for the mean permittivity.

| Wavelength (nm) | 50 nm | 200 nm | 1000 nm |
| --- | --- | --- | --- |
| 193 | 94.5 | 82.7 | 92.8 |
| 248 | 86.4 | 85.7 | 97.4 |
| 355 | 87.9 | 89.2 | 94.6 |
| 405 | 89.5 | 87.9 | 96.8 |
| 486 | 91.7 | 95.9 | 99.4 |
| 589 | 93.8 | 99.9 | 98.1 |
| 656 | 94.8 | 98.0 | 89.6 |
| 1064 | 97.8 | 88.4 | 91.5 |
| 1550 | 98.9 | 90.0 | 97.1 |
| 2500 | 99.6 | 94.6 | 97.6 |

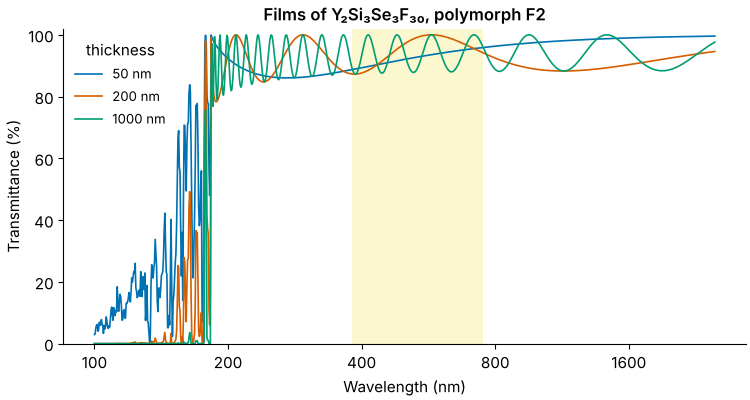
The transmittance of free-standing films of fine grains, with their interference fringes, moved up by 1.24 eV to HSE06's gap. Yellow marks the visible range.

#### Refractive index

Under the gap the principal indices are the roots of the tensor's eigenvalues, and the birefringence is the greatest less the least. The lattice's part, which lowers the index in the infrared, is left out.

| Wavelength (nm) | Least | Middle | Greatest | Mean | Birefringence |
| --- | --- | --- | --- | --- | --- |
| 193 | 1.550 | 1.632 | 1.682 | 1.621 | 0.132 |
| 248 | 1.467 | 1.511 | 1.533 | 1.504 | 0.065 |
| 355 | 1.430 | 1.463 | 1.480 | 1.458 | 0.050 |
| 405 | 1.423 | 1.455 | 1.471 | 1.450 | 0.048 |
| 486 | 1.417 | 1.447 | 1.462 | 1.442 | 0.046 |
| 589 | 1.412 | 1.441 | 1.456 | 1.436 | 0.044 |
| 656 | 1.410 | 1.439 | 1.454 | 1.434 | 0.044 |
| 1064 | 1.406 | 1.433 | 1.448 | 1.429 | 0.042 |
| 1550 | 1.404 | 1.432 | 1.446 | 1.427 | 0.042 |
| 2500 | 1.403 | 1.431 | 1.445 | 1.426 | 0.042 |
| 5000 | 1.403 | 1.430 | 1.445 | 1.426 | 0.042 |

The Abbe number is (n₅₈₉ − 1)/(n₄₈₆ − n₆₅₆) = 0.4365/0.00745 = 59. Infrared phonons and excitons, which are missing, would both lower it.

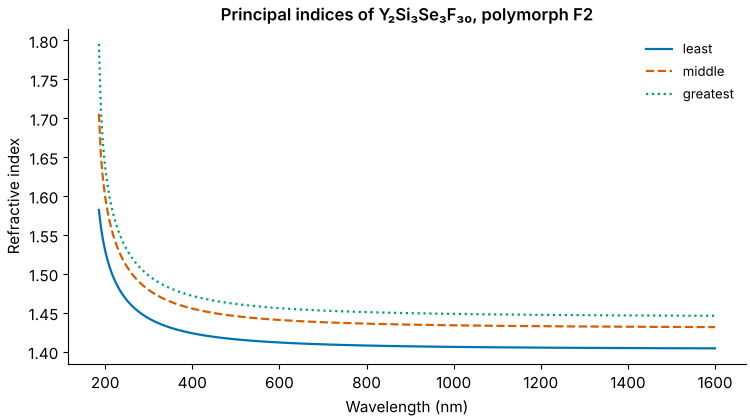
The three principal refractive indices where the crystal doesn't absorb by direct transitions, moved up by 1.24 eV to HSE06's gap. The lattice's part is left out.

Up to 5.09 eV the mean permittivity fits Sellmeier's form n² = 1.4889 + 0.5446 λ²/(λ² − 0.01815), with λ in µm, and misses by 2.0e-04 as a root mean square. From it come the group index, n − λ dn/dλ, and the dispersion of the group velocity, λ³/(2πc²) d²n/dλ². The lattice's part, which turns the dispersion negative in the infrared, is left out.

| Wavelength (nm) | Index | Group index | Dispersion (fs²/mm) |
| --- | --- | --- | --- |
| 248 | 1.504 | 1.719 | 428 |
| 355 | 1.458 | 1.531 | 167 |
| 405 | 1.450 | 1.502 | 130 |
| 486 | 1.442 | 1.476 | 97 |
| 589 | 1.437 | 1.459 | 74 |
| 656 | 1.434 | 1.452 | 64 |
| 1064 | 1.429 | 1.435 | 36 |
| 1550 | 1.427 | 1.430 | 24 |
| 2500 | 1.427 | 1.428 | 15 |

#### Excitons

The gap is indirect, so this is the exciton between the two band edges, and not the one that light makes directly. The band structure's run gave the edges' curvatures along x, y and z, as inverse masses in units of the free electron's: 0.010, 0.031, 0.031 for holes and 0.126, 0.031, 0.042 for electrons. Their means are 0.024 and 0.066, so the reduced mass is μ = 1/(0.024 + 0.066) = 11.070. With the electronic permittivity ε = 2.03, the hydrogen model binds an exciton by 13.606 eV × μ/ε² = 36431 meV, at a radius of 0.529 Å × ε/μ = 0.1 Å. That radius is under 8 Å, the least at which the model is trusted here, so the number only says that the exciton is tightly bound.

#### Error bars

Each value was found again from the coarser mesh's spectrum, and with the gap raised by its own error bar. Its error bar is the root of the sum of the two changes' squares. That covers the sampling of the Brillouin zone alone. The last column has each value with r²SCAN+rVV10's own gap, and so shows how much it hangs on the functional. Neither covers excitons, local fields or the lattice's motion.

|  | Finer mesh | Coarser mesh | Gap raised by its error bar | ± | With no shift |
| --- | --- | --- | --- | --- | --- |
| Mean electronic permittivity after the shift | 2.033 | 2.069 | 2.033 | 0.036 | 2.139 |
| Least principal permittivity | 1.968 | 2.004 | 1.968 | 0.035 | 2.061 |
| Greatest principal permittivity | 2.086 | 2.130 | 2.086 | 0.044 | 2.202 |
| Mean index at 589 nm | 1.4365 | 1.4494 | 1.4362 | 0.0130 | 1.4780 |
| Birefringence at 589 nm without local fields | 0.0443 | 0.0472 | 0.0442 | 0.0029 | 0.0527 |
| Abbe number | 58.6 | 57.7 | 58.7 | 0.9 | 42.1 |
| Energy at which absorption first reaches 1 per µm (eV) | 6.782 | 6.782 | 6.789 | 0.007 | 5.538 |
| Absorption 0.5 eV above the least direct gap (1/µm) | 4.30 | 4.15 | 4.49 | 0.24 | 3.51 |
| Absorption 1 eV above the least direct gap (1/µm) | 5.42 | 6.51 | 5.28 | 1.10 | 4.55 |
| Reflectance at 589 nm (%) | 3.21 | 3.37 | 3.21 | 0.16 | 3.72 |

The error bar of HSE06's gaps is the 0.0083 eV between its two meshes, and covers the mesh alone.

#### Limits

The shift rests on HSE06. Another hybrid can give another gap, which the error bars don't cover.

The exciton's radius is too small for the hydrogen model, so its binding is only a rough size.

Local fields differ between the axes, so they can change the birefringence by far more than its error bar here. A self-consistent response to a field includes them, and this spectrum doesn't.



Further known sources of error: the limited number of empty bands.

## The gap against temperature of Y2Si3Se3F30 in polymorph F2

Structure: F2-1 (P1), 38 atoms; these results are for that ordering alone

Atoms move even at 0 K, and that moves the band edges. The shift is found here by freezing the motion. In a supercell every phonon is given its root mean square amplitude at a temperature, with a random sign, and DFT gives the levels of that one arrangement. Each pattern of signs is calculated forward and reversed, which cancels every term that is odd in the displacements, and several patterns show how much is left of the cross terms between modes. The same signs serve at every temperature. Freezing the atoms is sound between levels that lie far more than a phonon's energy apart, and is rough for closer ones.

The levels are from VASP with r²SCAN+rVV10 at a cutoff of 500 eV. The density is summed at the one wave vector (¼, ¼, ¼) of the supercell, which can split degenerate levels a little, and the wave vectors of the band edges are added with no weight. The weighted point alone sets the Fermi level, so the occupations that VASP prints at the others mean nothing, and the edges are found by counting bands. Only differences from the same supercell at rest are used. A single edge's shift is measured from the cell's mean electrostatic potential, and only the gap's is free of that reference.

### The supercells and their phonons

A displaced supercell samples only the phonons whose waves fit it, so it should be wide in every direction. Among the multiples of the cell of its size, the roundest was taken, and a smaller one to show how much the size matters.

| Supercell | Atoms | Rows, in the cell's vectors | Lengths (Å) | Volume (Å³) |
| --- | --- | --- | --- | --- |
| Main | 114 | −1 −1 0; −1 0 1; −2 1 0 | 10.56, 13.17, 13.31 | 1613 |
| Small | 38 | 1 0 0; 0 1 0; 0 0 1 | 6.13, 7.63, 12.02 | 538 |

The phonons come from PET-MAD, a potential learned from r²SCAN, which is the one meant here unless another is named, by displacements of 0.02 Å at DFT's lattice. Its atoms were first relaxed, and moved by at most 0.098 Å. The modes are then laid on DFT's own positions. The main supercell has 339 modes besides the translations, all real. Their frequencies in THz are:

```
0.88 0.88 1.02 1.03 1.03 1.08 1.08 1.15 1.24 1.24 1.38 1.38 1.40 1.48 1.56 1.56
1.67 1.67 1.67 1.70 1.72 1.72 1.82 1.89 1.89 1.93 1.95 1.95 1.96 2.00 2.00 2.14
2.14 2.21 2.21 2.24 2.30 2.43 2.43 2.50 2.54 2.54 2.54 2.71 2.71 2.71 2.84 2.84
2.91 2.91 3.03 3.07 3.12 3.12 3.15 3.22 3.22 3.26 3.29 3.29 3.33 3.46 3.46 3.49
3.50 3.50 3.50 3.53 3.53 3.68 3.68 3.70 3.76 3.76 3.78 3.85 3.96 3.96 3.98 4.07
4.07 4.12 4.12 4.12 4.16 4.16 4.20 4.33 4.33 4.33 4.41 4.44 4.44 4.53 4.53 4.67
4.75 4.75 4.80 4.84 4.84 4.93 5.02 5.04 5.04 5.21 5.32 5.32 5.33 5.50 5.50 5.66
5.66 5.71 5.71 5.78 5.94 6.04 6.04 6.06 6.26 6.26 6.27 6.37 6.38 6.38 6.59 6.63
6.63 6.70 6.77 6.77 7.00 7.12 7.12 7.16 7.37 7.37 7.55 7.62 7.66 7.66 7.72 7.72
7.75 7.86 7.88 7.88 7.91 7.91 7.96 8.04 8.04 8.14 8.18 8.18 8.31 8.35 8.35 8.43
8.51 8.51 8.54 8.54 8.66 8.75 8.75 8.82 8.89 8.89 8.91 9.05 9.11 9.11 9.34 9.37
9.37 9.48 9.48 9.52 9.54 9.55 9.55 9.66 9.67 9.67 9.77 9.81 9.81 9.89 9.96 9.96
10.05 10.12 10.12 10.24 10.24 10.45 10.59 10.59 10.67 10.74 10.82 10.84 10.84 10.97 10.97 11.03
11.03 11.05 11.13 11.13 11.15 11.22 11.22 11.28 11.37 11.38 11.38 11.39 11.58 11.59 11.59 11.72
11.79 11.79 11.82 11.82 11.90 11.95 11.95 12.03 12.05 12.05 12.19 12.19 12.26 12.68 12.73 12.73
12.89 12.98 12.98 13.29 13.51 13.51 13.97 14.05 14.05 14.06 14.09 14.09 14.20 14.20 14.41 14.55
14.55 14.59 14.66 14.66 14.80 14.87 14.87 14.99 15.04 15.06 15.06 15.22 15.22 15.28 15.42 15.42
15.52 15.52 15.64 16.49 18.28 18.28 18.28 18.71 18.75 18.75 19.44 19.45 19.45 19.66 19.72 19.72
19.88 19.96 19.96 20.02 20.07 20.07 20.27 20.27 20.27 20.63 20.74 20.74 20.77 20.85 20.85 20.98
21.14 21.14 21.29 21.38 21.38 21.61 21.80 21.98 21.98 22.03 22.08 22.12 22.12 22.52 22.52 22.73
22.73 22.91 23.31 23.31 23.36 23.48 23.48 23.55 23.68 23.68 29.01 29.10 29.10 30.03 30.03 30.06
30.49 30.67 30.67
```

A mode of angular frequency ω has the mean square amplitude σ² = (ħ/2ω) coth(ħω/2kT), in coordinates weighted by the square root of the mass. Summed over the modes, that gives each element's root mean square displacement along one axis, in pm:

| T (K) | F | Si | Se | Y |
| --- | --- | --- | --- | --- |
| 0 | 7.0 | 4.8 | 4.4 | 3.5 |
| 75 | 8.7 | 6.1 | 6.3 | 4.2 |
| 150 | 11.2 | 7.8 | 8.5 | 5.3 |
| 300 | 15.3 | 10.6 | 11.8 | 7.2 |
| 600 | 21.4 | 14.8 | 16.6 | 10.1 |

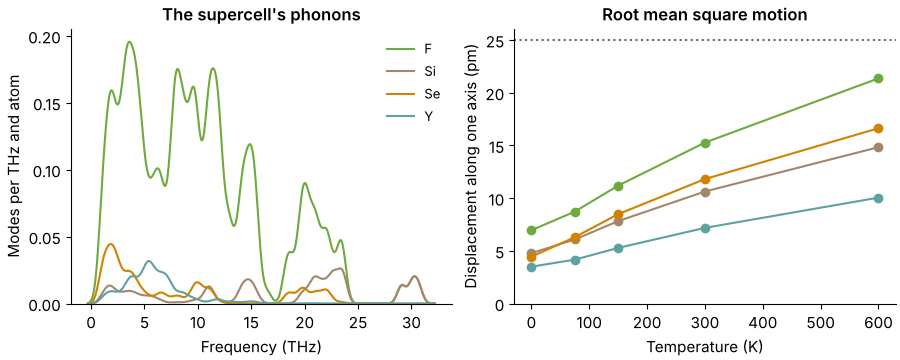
The phonons from which the supercell of 114 atoms is displaced, divided among the elements by their shares of each mode's kinetic energy (left), and each element's harmonic motion (right). Temperatures at which any element passes the dotted line aren't used.

Harmonic motion is taken as a guide only up to 25 pm, and the supercells are displaced as at 0, 300 and 600 K.

### The main supercell, of 114 atoms

At rest its 786 electrons fill 393 bands. VASP's settings, its cycles and its levels round the gap were:

```
ENCUT = 500
EDIFF = 3.42e-05
NBANDS = 496
ISMEAR = 0
SIGMA = 0.02
METAGGA = R2SCAN
LUSE_VDW = True
BPARAM = 11.95
CPARAM = 0.0093
ISYM = -1
```

```
       N       E                     dE             d eps       ncg     rms          rms(c)
DAV:   1    -0.922647850702E+03   -0.92265E+03   -0.18690E+01  4050   0.157E+01    0.758E+00
DAV:   2    -0.922317252883E+03    0.33060E+00   -0.23910E+00  4390   0.581E+00    0.540E+00
DAV:   3    -0.922297602284E+03    0.19651E-01   -0.25948E-01  4350   0.137E+00    0.258E+00
DAV:   4    -0.922292626665E+03    0.49756E-02   -0.52969E-02  4420   0.892E-01    0.841E-01
DAV:   5    -0.922286639691E+03    0.59870E-02   -0.13146E-02  4500   0.459E-01    0.255E-01
DAV:   6    -0.922286483347E+03    0.15634E-03   -0.58711E-03  4450   0.218E-01    0.185E-01
DAV:   7    -0.922286066060E+03    0.41729E-03   -0.80140E-04  4810   0.159E-01    0.466E-02
DAV:   8    -0.922285934024E+03    0.13204E-03   -0.76378E-04  4360   0.804E-02    0.509E-02
DAV:   9    -0.922285807387E+03    0.12664E-03   -0.58380E-05  2270   0.522E-02    0.285E-02
DAV:  10    -0.922285744154E+03    0.63233E-04   -0.14260E-04  2780   0.371E-02    0.141E-02
DAV:  11    -0.922285701454E+03    0.42701E-04   -0.50827E-05  2230   0.234E-02    0.707E-03
DAV:  12    -0.922285661372E+03    0.40082E-04   -0.15197E-05  1950   0.199E-02    0.408E-03
DAV:  13    -0.922285658934E+03    0.24381E-05   -0.10587E-05  1920   0.109E-02
   1 F= -.92228566E+03 E0= -.92228566E+03  d E =-.204416E-21
```

```
 k-point     2 :       0.0000    0.0000    0.0000
  band No.  band energies     occupation
    388      -2.2350      2.00000
    389      -2.2272      2.00000
    390      -2.2272      2.00000
    391      -1.8746      2.00000
    392      -1.8746      2.00000
    393      -1.8566      2.00000
    394       3.6853      0.00000
    395       3.6854      0.00000
    396       3.7360      0.00000
    397       3.7423      0.00000
    398       3.7423      0.00000
    399       3.8241      0.00000
 k-point     3 :      -0.5000   -0.5000    0.0000
  band No.  band energies     occupation
    388      -2.2585      2.00000
    389      -2.2585      2.00000
    390      -2.2010      2.00000
    391      -1.8691      2.00000
    392      -1.8620      2.00000
    393      -1.8619      2.00000
    394       3.6693      0.00000
    395       3.6992      0.00000
    396       3.7230      0.00000
    397       3.7231      0.00000
    398       3.7955      0.00000
    399       3.7955      0.00000
```
The first 9 conduction levels, from the gap outwards: 3.6693 3.6992 3.7230 3.7231 3.7955 3.7955 3.9447 3.9447 3.9911

In the supercell's zone the valence edge lies at Γ, and the conduction edge at (−0.5, −0.5, 0). The gap at rest is 3.6693 − (−1.8566) = 5.5259 eV, the energy is −922.2857 eV, and the root mean square force 0.012 eV/Å.

Vibrations mix levels that are closer than a phonon's energy, which here reaches 127 meV. So each edge is followed as the mean of a group of levels, cut off at the widest spacing that starts within 100 meV of the edge and ends beyond 35 meV. That is the mean of 3 levels within 0.018 eV for the valence edge, at −1.8686 eV, and the mean of 4 levels within 0.054 eV for the conduction edge, at 3.7037 eV. Their separation at rest is 5.5723 eV, and its change is taken as the gap's shift.

#### Main supercell at 0 K

Pattern 1, forward: 12 cycles, energy −918.5860 eV, root mean square force 0.821 eV/Å.

```
 k-point     2 :       0.0000    0.0000    0.0000
  band No.  band energies     occupation
    388      -2.1153      2.00000
    389      -2.0692      2.00000
    390      -2.0543      2.00000
    391      -2.0330      2.00000
    392      -1.6773      2.00000
    393      -1.5656      2.00000
    394       3.3513      0.00000
    395       3.4568      0.00000
    396       3.5356      0.00000
    397       3.6872      0.00000
    398       3.8362      0.00000
    399       3.8851      0.00000
 k-point     3 :      -0.5000   -0.5000    0.0000
  band No.  band energies     occupation
    388      -2.1163      2.00000
    389      -2.0954      2.00000
    390      -2.0515      2.00000
    391      -2.0447      2.00000
    392      -1.6775      2.00000
    393      -1.5621      2.00000
    394       3.3513      0.00000
    395       3.4538      0.00000
    396       3.5375      0.00000
    397       3.6849      0.00000
    398       3.8396      0.00000
    399       3.8811      0.00000
```
The first 9 conduction levels, from the gap outwards: 3.3513 3.4538 3.5375 3.6849 3.8396 3.8811 4.0705 4.2249 4.3304

Pattern 1, reversed: 12 cycles, energy −918.5731 eV, root mean square force 0.811 eV/Å.

```
 k-point     2 :       0.0000    0.0000    0.0000
  band No.  band energies     occupation
    388      -2.1014      2.00000
    389      -2.0686      2.00000
    390      -2.0521      2.00000
    391      -1.9952      2.00000
    392      -1.9069      2.00000
    393      -1.5344      2.00000
    394       3.1786      0.00000
    395       3.3367      0.00000
    396       3.3749      0.00000
    397       3.3957      0.00000
    398       3.5202      0.00000
    399       3.6408      0.00000
 k-point     3 :      -0.5000   -0.5000    0.0000
  band No.  band energies     occupation
    388      -2.0990      2.00000
    389      -2.0784      2.00000
    390      -2.0552      2.00000
    391      -1.9933      2.00000
    392      -1.8976      2.00000
    393      -1.5332      2.00000
    394       3.1772      0.00000
    395       3.3373      0.00000
    396       3.3749      0.00000
    397       3.3961      0.00000
    398       3.5196      0.00000
    399       3.6396      0.00000
```
The first 9 conduction levels, from the gap outwards: 3.1772 3.3373 3.3749 3.3961 3.5196 3.6396 3.7008 3.8162 3.9834

Pattern 2, forward: 12 cycles, energy −918.5504 eV, root mean square force 0.814 eV/Å.

```
 k-point     2 :       0.0000    0.0000    0.0000
  band No.  band energies     occupation
    388      -2.1929      2.00000
    389      -2.1453      2.00000
    390      -2.0571      2.00000
    391      -2.0033      2.00000
    392      -1.8491      2.00000
    393      -1.6907      2.00000
    394       3.3756      0.00000
    395       3.5120      0.00000
    396       3.5472      0.00000
    397       3.6151      0.00000
    398       3.6857      0.00000
    399       3.7145      0.00000
 k-point     3 :      -0.5000   -0.5000    0.0000
  band No.  band energies     occupation
    388      -2.1778      2.00000
    389      -2.1635      2.00000
    390      -2.0539      2.00000
    391      -1.9967      2.00000
    392      -1.8496      2.00000
    393      -1.6853      2.00000
    394       3.3768      0.00000
    395       3.5079      0.00000
    396       3.5449      0.00000
    397       3.6109      0.00000
    398       3.6930      0.00000
    399       3.7190      0.00000
```
The first 9 conduction levels, from the gap outwards: 3.3768 3.5079 3.5449 3.6109 3.6930 3.7190 3.8298 3.8359 3.9127

Pattern 2, reversed: 12 cycles, energy −918.5481 eV, root mean square force 0.831 eV/Å.

```
 k-point     2 :       0.0000    0.0000    0.0000
  band No.  band energies     occupation
    388      -2.1419      2.00000
    389      -2.1187      2.00000
    390      -2.0321      2.00000
    391      -1.9599      2.00000
    392      -1.7892      2.00000
    393      -1.7420      2.00000
    394       3.5041      0.00000
    395       3.5489      0.00000
    396       3.6785      0.00000
    397       3.7140      0.00000
    398       3.7956      0.00000
    399       3.8136      0.00000
 k-point     3 :      -0.5000   -0.5000    0.0000
  band No.  band energies     occupation
    388      -2.1554      2.00000
    389      -2.1190      2.00000
    390      -2.0390      2.00000
    391      -1.9577      2.00000
    392      -1.7871      2.00000
    393      -1.7389      2.00000
    394       3.5048      0.00000
    395       3.5442      0.00000
    396       3.6716      0.00000
    397       3.7210      0.00000
    398       3.7970      0.00000
    399       3.8148      0.00000
```
The first 9 conduction levels, from the gap outwards: 3.5048 3.5442 3.6716 3.7210 3.7970 3.8148 3.9429 4.0865 4.1897

Pattern 3, forward: 12 cycles, energy −918.4560 eV, root mean square force 0.868 eV/Å.

```
 k-point     2 :       0.0000    0.0000    0.0000
  band No.  band energies     occupation
    388      -2.2340      2.00000
    389      -2.1800      2.00000
    390      -2.1377      2.00000
    391      -1.9270      2.00000
    392      -1.8173      2.00000
    393      -1.7143      2.00000
    394       3.0168      0.00000
    395       3.3176      0.00000
    396       3.5197      0.00000
    397       3.7017      0.00000
    398       3.8502      0.00000
    399       3.8853      0.00000
 k-point     3 :      -0.5000   -0.5000    0.0000
  band No.  band energies     occupation
    388      -2.2346      2.00000
    389      -2.2020      2.00000
    390      -2.1284      2.00000
    391      -1.9232      2.00000
    392      -1.8159      2.00000
    393      -1.7096      2.00000
    394       3.0160      0.00000
    395       3.3172      0.00000
    396       3.5172      0.00000
    397       3.7032      0.00000
    398       3.8488      0.00000
    399       3.8837      0.00000
```
The first 9 conduction levels, from the gap outwards: 3.0160 3.3172 3.5172 3.7032 3.8488 3.8837 3.9149 4.0560 4.2022

Pattern 3, reversed: 12 cycles, energy −918.6559 eV, root mean square force 0.821 eV/Å.

```
 k-point     2 :       0.0000    0.0000    0.0000
  band No.  band energies     occupation
    388      -2.0919      2.00000
    389      -2.0292      2.00000
    390      -1.9462      2.00000
    391      -1.9183      2.00000
    392      -1.7759      2.00000
    393      -1.6505      2.00000
    394       3.4387      0.00000
    395       3.4662      0.00000
    396       3.5036      0.00000
    397       3.5436      0.00000
    398       3.6622      0.00000
    399       3.8467      0.00000
 k-point     3 :      -0.5000   -0.5000    0.0000
  band No.  band energies     occupation
    388      -2.0783      2.00000
    389      -2.0312      2.00000
    390      -1.9482      2.00000
    391      -1.9064      2.00000
    392      -1.7739      2.00000
    393      -1.6492      2.00000
    394       3.4306      0.00000
    395       3.4626      0.00000
    396       3.5087      0.00000
    397       3.5569      0.00000
    398       3.6651      0.00000
    399       3.8477      0.00000
```
The first 9 conduction levels, from the gap outwards: 3.4306 3.4626 3.5087 3.5569 3.6651 3.8477 3.9405 3.9927 4.3351

| Pattern | Separation, forward (eV) | Reversed (eV) | Their mean (eV) | Less that at rest (meV) | Valence edge's shift (meV) | Conduction edge's shift (meV) |
| --- | --- | --- | --- | --- | --- | --- |
| 1 | 5.2655 | 5.1335 | 5.1995 | −372.7 | +83.2 | −289.5 |
| 2 | 5.3578 | 5.4408 | 5.3993 | −173.0 | +29.6 | −143.4 |
| 3 | 5.2079 | 5.2713 | 5.2396 | −332.7 | +68.1 | −264.6 |

The mean shift of the gap is −292.8 meV, with a standard error of 61.0 meV over the 3 patterns.

#### Main supercell at 300 K

Pattern 1, forward: 12 cycles, energy −916.2596 eV, root mean square force 0.872 eV/Å.

```
 k-point     2 :       0.0000    0.0000    0.0000
  band No.  band energies     occupation
    388      -2.1275      2.00000
    389      -1.9889      2.00000
    390      -1.9440      2.00000
    391      -1.8926      2.00000
    392      -1.7032      2.00000
    393      -1.4620      2.00000
    394       3.0233      0.00000
    395       3.1688      0.00000
    396       3.2638      0.00000
    397       3.5211      0.00000
    398       3.7679      0.00000
    399       3.8343      0.00000
 k-point     3 :      -0.5000   -0.5000    0.0000
  band No.  band energies     occupation
    388      -2.1127      2.00000
    389      -1.9947      2.00000
    390      -1.9644      2.00000
    391      -1.8946      2.00000
    392      -1.7021      2.00000
    393      -1.4614      2.00000
    394       3.0237      0.00000
    395       3.1682      0.00000
    396       3.2632      0.00000
    397       3.5184      0.00000
    398       3.7656      0.00000
    399       3.8384      0.00000
```
The first 9 conduction levels, from the gap outwards: 3.0237 3.1682 3.2632 3.5184 3.7656 3.8384 3.8872 3.9972 4.2673

Pattern 1, reversed: 12 cycles, energy −916.1988 eV, root mean square force 0.886 eV/Å.

```
 k-point     2 :       0.0000    0.0000    0.0000
  band No.  band energies     occupation
    388      -2.0023      2.00000
    389      -1.9686      2.00000
    390      -1.9605      2.00000
    391      -1.9086      2.00000
    392      -1.8005      2.00000
    393      -1.4934      2.00000
    394       3.0734      0.00000
    395       3.1155      0.00000
    396       3.2004      0.00000
    397       3.3370      0.00000
    398       3.4046      0.00000
    399       3.4396      0.00000
 k-point     3 :      -0.5000   -0.5000    0.0000
  band No.  band energies     occupation
    388      -2.0163      2.00000
    389      -1.9622      2.00000
    390      -1.9564      2.00000
    391      -1.9134      2.00000
    392      -1.7954      2.00000
    393      -1.4923      2.00000
    394       3.0737      0.00000
    395       3.1127      0.00000
    396       3.2007      0.00000
    397       3.3393      0.00000
    398       3.4028      0.00000
    399       3.4323      0.00000
```
The first 9 conduction levels, from the gap outwards: 3.0737 3.1127 3.2007 3.3393 3.4028 3.4323 3.4625 3.4984 3.8503

Pattern 2, forward: 12 cycles, energy −915.7522 eV, root mean square force 0.923 eV/Å.

```
 k-point     2 :       0.0000    0.0000    0.0000
  band No.  band energies     occupation
    388      -2.1698      2.00000
    389      -2.0469      2.00000
    390      -2.0307      2.00000
    391      -1.9945      2.00000
    392      -1.8149      2.00000
    393      -1.7222      2.00000
    394       3.2216      0.00000
    395       3.3972      0.00000
    396       3.4254      0.00000
    397       3.4766      0.00000
    398       3.5567      0.00000
    399       3.6398      0.00000
 k-point     3 :      -0.5000   -0.5000    0.0000
  band No.  band energies     occupation
    388      -2.1645      2.00000
    389      -2.0626      2.00000
    390      -2.0165      2.00000
    391      -1.9888      2.00000
    392      -1.8197      2.00000
    393      -1.7132      2.00000
    394       3.2249      0.00000
    395       3.3931      0.00000
    396       3.4202      0.00000
    397       3.4722      0.00000
    398       3.5646      0.00000
    399       3.6392      0.00000
```
The first 9 conduction levels, from the gap outwards: 3.2249 3.3931 3.4202 3.4722 3.5646 3.6392 3.6555 3.7130 3.7544

Pattern 2, reversed: 12 cycles, energy −916.0223 eV, root mean square force 0.876 eV/Å.

```
 k-point     2 :       0.0000    0.0000    0.0000
  band No.  band energies     occupation
    388      -2.0205      2.00000
    389      -1.9703      2.00000
    390      -1.9600      2.00000
    391      -1.9411      2.00000
    392      -1.8117      2.00000
    393      -1.7657      2.00000
    394       3.2167      0.00000
    395       3.4192      0.00000
    396       3.5621      0.00000
    397       3.6071      0.00000
    398       3.6892      0.00000
    399       3.7983      0.00000
 k-point     3 :      -0.5000   -0.5000    0.0000
  band No.  band energies     occupation
    388      -2.0228      2.00000
    389      -1.9737      2.00000
    390      -1.9585      2.00000
    391      -1.9416      2.00000
    392      -1.8156      2.00000
    393      -1.7584      2.00000
    394       3.2165      0.00000
    395       3.4188      0.00000
    396       3.5524      0.00000
    397       3.6126      0.00000
    398       3.6909      0.00000
    399       3.7999      0.00000
```
The first 9 conduction levels, from the gap outwards: 3.2165 3.4188 3.5524 3.6126 3.6909 3.7999 3.8803 3.8876 4.0516

Pattern 3, forward: 12 cycles, energy −915.9956 eV, root mean square force 0.945 eV/Å.

```
 k-point     2 :       0.0000    0.0000    0.0000
  band No.  band energies     occupation
    388      -2.2068      2.00000
    389      -2.1383      2.00000
    390      -2.0722      2.00000
    391      -1.8926      2.00000
    392      -1.8436      2.00000
    393      -1.6729      2.00000
    394       2.8588      0.00000
    395       3.3392      0.00000
    396       3.3460      0.00000
    397       3.7165      0.00000
    398       3.7568      0.00000
    399       3.7833      0.00000
 k-point     3 :      -0.5000   -0.5000    0.0000
  band No.  band energies     occupation
    388      -2.2193      2.00000
    389      -2.1628      2.00000
    390      -2.0592      2.00000
    391      -1.8968      2.00000
    392      -1.8380      2.00000
    393      -1.6684      2.00000
    394       2.8578      0.00000
    395       3.3381      0.00000
    396       3.3455      0.00000
    397       3.7180      0.00000
    398       3.7536      0.00000
    399       3.7904      0.00000
```
The first 9 conduction levels, from the gap outwards: 2.8578 3.3381 3.3455 3.7180 3.7536 3.7904 3.9041 3.9601 4.0929

Pattern 3, reversed: 12 cycles, energy −916.4104 eV, root mean square force 0.865 eV/Å.

```
 k-point     2 :       0.0000    0.0000    0.0000
  band No.  band energies     occupation
    388      -2.0194      2.00000
    389      -1.9634      2.00000
    390      -1.8787      2.00000
    391      -1.8467      2.00000
    392      -1.8047      2.00000
    393      -1.6542      2.00000
    394       3.1278      0.00000
    395       3.2028      0.00000
    396       3.3995      0.00000
    397       3.4296      0.00000
    398       3.4525      0.00000
    399       3.5931      0.00000
 k-point     3 :      -0.5000   -0.5000    0.0000
  band No.  band energies     occupation
    388      -2.0086      2.00000
    389      -1.9448      2.00000
    390      -1.8810      2.00000
    391      -1.8564      2.00000
    392      -1.7951      2.00000
    393      -1.6573      2.00000
    394       3.1259      0.00000
    395       3.2051      0.00000
    396       3.4000      0.00000
    397       3.4319      0.00000
    398       3.4568      0.00000
    399       3.5971      0.00000
```
The first 9 conduction levels, from the gap outwards: 3.1259 3.2051 3.4000 3.4319 3.4568 3.5971 3.7515 3.9395 4.1837

| Pattern | Separation, forward (eV) | Reversed (eV) | Their mean (eV) | Less that at rest (meV) | Valence edge's shift (meV) | Conduction edge's shift (meV) |
| --- | --- | --- | --- | --- | --- | --- |
| 1 | 4.9293 | 4.9158 | 4.9225 | −649.7 | +158.5 | −491.2 |
| 2 | 5.2215 | 5.2896 | 5.2555 | −316.7 | +26.9 | −289.8 |
| 3 | 5.1179 | 5.0593 | 5.0886 | −483.7 | +82.8 | −400.9 |

The mean shift of the gap is −483.4 meV, with a standard error of 96.1 meV over the 3 patterns.

#### Main supercell at 600 K

Pattern 1, forward: 12 cycles, energy −911.5585 eV, root mean square force 1.076 eV/Å.

```
 k-point     2 :       0.0000    0.0000    0.0000
  band No.  band energies     occupation
    388      -1.9505      2.00000
    389      -1.8552      2.00000
    390      -1.7778      2.00000
    391      -1.7175      2.00000
    392      -1.6398      2.00000
    393      -1.3222      2.00000
    394       2.6263      0.00000
    395       2.6920      0.00000
    396       3.1223      0.00000
    397       3.2649      0.00000
    398       3.3157      0.00000
    399       3.6269      0.00000
 k-point     3 :      -0.5000   -0.5000    0.0000
  band No.  band energies     occupation
    388      -1.9512      2.00000
    389      -1.8555      2.00000
    390      -1.7895      2.00000
    391      -1.7211      2.00000
    392      -1.6392      2.00000
    393      -1.3242      2.00000
    394       2.6264      0.00000
    395       2.6925      0.00000
    396       3.1211      0.00000
    397       3.2625      0.00000
    398       3.3139      0.00000
    399       3.6324      0.00000
```
The first 9 conduction levels, from the gap outwards: 2.6264 2.6925 3.1211 3.2625 3.3139 3.6324 3.7875 3.9848 3.9969

Pattern 1, reversed: 12 cycles, energy −911.5053 eV, root mean square force 1.103 eV/Å.

```
 k-point     2 :       0.0000    0.0000    0.0000
  band No.  band energies     occupation
    388      -1.8468      2.00000
    389      -1.8146      2.00000
    390      -1.7823      2.00000
    391      -1.7024      2.00000
    392      -1.6047      2.00000
    393      -1.3987      2.00000
    394       2.7844      0.00000
    395       2.9228      0.00000
    396       2.9359      0.00000
    397       3.0841      0.00000
    398       3.1253      0.00000
    399       3.1374      0.00000
 k-point     3 :      -0.5000   -0.5000    0.0000
  band No.  band energies     occupation
    388      -1.8417      2.00000
    389      -1.8079      2.00000
    390      -1.7812      2.00000
    391      -1.7031      2.00000
    392      -1.6035      2.00000
    393      -1.3977      2.00000
    394       2.7848      0.00000
    395       2.9220      0.00000
    396       2.9326      0.00000
    397       3.0847      0.00000
    398       3.1270      0.00000
    399       3.1372      0.00000
```
The first 9 conduction levels, from the gap outwards: 2.7848 2.9220 2.9326 3.0847 3.1270 3.1372 3.1714 3.4260 3.5694

Pattern 2, forward: 12 cycles, energy −910.2524 eV, root mean square force 1.158 eV/Å.

```
 k-point     2 :       0.0000    0.0000    0.0000
  band No.  band energies     occupation
    388      -2.0829      2.00000
    389      -2.0297      2.00000
    390      -1.9703      2.00000
    391      -1.8364      2.00000
    392      -1.7185      2.00000
    393      -1.6665      2.00000
    394       2.8841      0.00000
    395       2.9536      0.00000
    396       3.1846      0.00000
    397       3.3064      0.00000
    398       3.5044      0.00000
    399       3.5132      0.00000
 k-point     3 :      -0.5000   -0.5000    0.0000
  band No.  band energies     occupation
    388      -2.0899      2.00000
    389      -2.0091      2.00000
    390      -1.9773      2.00000
    391      -1.8349      2.00000
    392      -1.7266      2.00000
    393      -1.6545      2.00000
    394       2.8807      0.00000
    395       2.9571      0.00000
    396       3.1840      0.00000
    397       3.3030      0.00000
    398       3.5007      0.00000
    399       3.5105      0.00000
```
The first 9 conduction levels, from the gap outwards: 2.8807 2.9571 3.1840 3.3030 3.5007 3.5105 3.5294 3.6020 3.6505

Pattern 2, reversed: 13 cycles, energy −910.4173 eV, root mean square force 1.136 eV/Å.

```
 k-point     2 :       0.0000    0.0000    0.0000
  band No.  band energies     occupation
    388      -1.9305      2.00000
    389      -1.8716      2.00000
    390      -1.8561      2.00000
    391      -1.7587      2.00000
    392      -1.7087      2.00000
    393      -1.5507      2.00000
    394       2.8832      0.00000
    395       3.2000      0.00000
    396       3.3807      0.00000
    397       3.4112      0.00000
    398       3.5331      0.00000
    399       3.6226      0.00000
 k-point     3 :      -0.5000   -0.5000    0.0000
  band No.  band energies     occupation
    388      -1.9313      2.00000
    389      -1.8753      2.00000
    390      -1.8546      2.00000
    391      -1.7580      2.00000
    392      -1.7131      2.00000
    393      -1.5491      2.00000
    394       2.8837      0.00000
    395       3.2005      0.00000
    396       3.3666      0.00000
    397       3.4154      0.00000
    398       3.5453      0.00000
    399       3.6250      0.00000
```
The first 9 conduction levels, from the gap outwards: 2.8837 3.2005 3.3666 3.4154 3.5453 3.6250 3.6749 3.8449 3.9361

Pattern 3, forward: 13 cycles, energy −911.1141 eV, root mean square force 1.169 eV/Å.

```
 k-point     2 :       0.0000    0.0000    0.0000
  band No.  band energies     occupation
    388      -2.0926      2.00000
    389      -2.0399      2.00000
    390      -1.9641      2.00000
    391      -1.8792      2.00000
    392      -1.7657      2.00000
    393      -1.5996      2.00000
    394       2.6420      0.00000
    395       3.1109      0.00000
    396       3.2315      0.00000
    397       3.4546      0.00000
    398       3.5819      0.00000
    399       3.6457      0.00000
 k-point     3 :      -0.5000   -0.5000    0.0000
  band No.  band energies     occupation
    388      -2.0922      2.00000
    389      -2.0747      2.00000
    390      -1.9523      2.00000
    391      -1.8852      2.00000
    392      -1.7620      2.00000
    393      -1.5950      2.00000
    394       2.6410      0.00000
    395       3.1102      0.00000
    396       3.2318      0.00000
    397       3.4577      0.00000
    398       3.5810      0.00000
    399       3.6479      0.00000
```
The first 9 conduction levels, from the gap outwards: 2.6410 3.1102 3.2318 3.4577 3.5810 3.6479 3.7686 3.9238 3.9414

Pattern 3, reversed: 12 cycles, energy −911.8823 eV, root mean square force 1.058 eV/Å.

```
 k-point     2 :       0.0000    0.0000    0.0000
  band No.  band energies     occupation
    388      -1.8398      2.00000
    389      -1.8267      2.00000
    390      -1.8028      2.00000
    391      -1.7986      2.00000
    392      -1.7199      2.00000
    393      -1.5667      2.00000
    394       2.7840      0.00000
    395       2.7990      0.00000
    396       3.0118      0.00000
    397       3.2312      0.00000
    398       3.3270      0.00000
    399       3.4731      0.00000
 k-point     3 :      -0.5000   -0.5000    0.0000
  band No.  band energies     occupation
    388      -1.8645      2.00000
    389      -1.8357      2.00000
    390      -1.8058      2.00000
    391      -1.7927      2.00000
    392      -1.7174      2.00000
    393      -1.5720      2.00000
    394       2.7858      0.00000
    395       2.7979      0.00000
    396       3.0128      0.00000
    397       3.2396      0.00000
    398       3.3246      0.00000
    399       3.4760      0.00000
```
The first 9 conduction levels, from the gap outwards: 2.7858 2.7979 3.0128 3.2396 3.3246 3.4760 3.5193 3.8270 3.9600

| Pattern | Separation, forward (eV) | Reversed (eV) | Their mean (eV) | Less that at rest (meV) | Valence edge's shift (meV) | Conduction edge's shift (meV) |
| --- | --- | --- | --- | --- | --- | --- |
| 1 | 4.4855 | 4.4996 | 4.4925 | −1079.7 | +304.4 | −775.3 |
| 2 | 4.8217 | 4.8893 | 4.8555 | −716.8 | +162.0 | −554.8 |
| 3 | 4.8583 | 4.6541 | 4.7562 | −816.0 | +147.0 | −669.0 |

The mean shift of the gap is −870.8 meV, with a standard error of 108.3 meV over the 3 patterns.

### The small supercell, of 38 atoms

At rest its 262 electrons fill 131 bands. VASP's settings, its cycles and its levels round the gap were:

```
ENCUT = 500
EDIFF = 1.14e-05
NBANDS = 166
ISMEAR = 0
SIGMA = 0.02
METAGGA = R2SCAN
LUSE_VDW = True
BPARAM = 11.95
CPARAM = 0.0093
ISYM = -1
```

```
       N       E                     dE             d eps       ncg     rms          rms(c)
DAV:   1    -0.307564762414E+03   -0.30756E+03   -0.56385E+00  1470   0.146E+01    0.425E+00
DAV:   2    -0.307445710394E+03    0.11905E+00   -0.69825E-01  1590   0.484E+00    0.311E+00
DAV:   3    -0.307436664959E+03    0.90454E-02   -0.78637E-02  1575   0.124E+00    0.154E+00
DAV:   4    -0.307434287283E+03    0.23777E-02   -0.15337E-02  1665   0.822E-01    0.508E-01
DAV:   5    -0.307432118196E+03    0.21691E-02   -0.37429E-03  1695   0.450E-01    0.163E-01
DAV:   6    -0.307432012943E+03    0.10525E-03   -0.18804E-03  1620   0.207E-01    0.113E-01
DAV:   7    -0.307431775904E+03    0.23704E-03   -0.28928E-04  1725   0.163E-01    0.297E-02
DAV:   8    -0.307431708633E+03    0.67272E-04   -0.24141E-04  1560   0.764E-02    0.264E-02
DAV:   9    -0.307431703908E+03    0.47244E-05   -0.28542E-05   990   0.532E-02    0.160E-02
DAV:  10    -0.307431678924E+03    0.24985E-04   -0.45212E-05  1065   0.379E-02    0.105E-02
DAV:  11    -0.307431675381E+03    0.35427E-05   -0.14674E-05   930   0.207E-02    0.478E-03
DAV:  12    -0.307431673354E+03    0.20270E-05   -0.45211E-06   765   0.163E-02
   1 F= -.30743167E+03 E0= -.30743167E+03  d E =-.144754E-16
```

```
 k-point     2 :       0.0000    0.0000    0.0000
  band No.  band energies     occupation
    126      -2.6759      2.00000
    127      -2.5671      2.00000
    128      -2.4253      2.00000
    129      -2.3728      2.00000
    130      -2.2346      2.00000
    131      -1.8564      2.00000
    132       3.7351      0.00000
    133       3.8235      0.00000
    134       3.9249      0.00000
    135       4.7513      0.00000
    136       4.8101      0.00000
    137       5.2185      0.00000
 k-point     3 :      -0.5000    0.0000    0.0000
  band No.  band energies     occupation
    126      -2.6097      2.00000
    127      -2.4424      2.00000
    128      -2.4091      2.00000
    129      -2.3921      2.00000
    130      -2.2013      2.00000
    131      -1.8685      2.00000
    132       3.6688      0.00000
    133       3.6985      0.00000
    134       3.9912      0.00000
    135       4.7053      0.00000
    136       4.8478      0.00000
    137       4.9789      0.00000
```

In the supercell's zone the valence edge lies at Γ, and the conduction edge at (−0.5, 0, 0). The gap at rest is 3.6688 − (−1.8564) = 5.5252 eV, the energy is −307.4317 eV, and the root mean square force 0.011 eV/Å.

Vibrations mix levels that are closer than a phonon's energy, which here reaches 126 meV. So each edge is followed as the mean of a group of levels, cut off at the widest spacing that starts within 100 meV of the edge and ends beyond 35 meV. That is one level for the valence edge, at −1.8564 eV, and the mean of 2 levels within 0.030 eV for the conduction edge, at 3.6837 eV. Their separation at rest is 5.5400 eV, and its change is taken as the gap's shift.

#### Small supercell at 300 K

Pattern 1, forward: 13 cycles, energy −305.4743 eV, root mean square force 0.886 eV/Å.

```
 k-point     2 :       0.0000    0.0000    0.0000
  band No.  band energies     occupation
    126      -2.6050      2.00000
    127      -2.5750      2.00000
    128      -2.5152      2.00000
    129      -2.4082      2.00000
    130      -2.2808      2.00000
    131      -1.8981      2.00000
    132       3.4524      0.00000
    133       3.6507      0.00000
    134       4.1530      0.00000
    135       4.4745      0.00000
    136       4.5799      0.00000
    137       4.9009      0.00000
 k-point     3 :      -0.5000    0.0000    0.0000
  band No.  band energies     occupation
    126      -2.5753      2.00000
    127      -2.5505      2.00000
    128      -2.5115      2.00000
    129      -2.3895      2.00000
    130      -2.2833      2.00000
    131      -1.7985      2.00000
    132       3.3322      0.00000
    133       3.5151      0.00000
    134       4.1996      0.00000
    135       4.4716      0.00000
    136       4.6310      0.00000
    137       4.6641      0.00000
```

Pattern 1, reversed: 12 cycles, energy −305.4853 eV, root mean square force 0.846 eV/Å.

```
 k-point     2 :       0.0000    0.0000    0.0000
  band No.  band energies     occupation
    126      -2.4315      2.00000
    127      -2.3230      2.00000
    128      -2.1606      2.00000
    129      -1.9141      2.00000
    130      -1.8781      2.00000
    131      -1.7647      1.99955
    132       3.1404      0.00000
    133       3.3344      0.00000
    134       4.0439      0.00000
    135       4.7486      0.00000
    136       5.1114      0.00000
    137       5.3958      0.00000
 k-point     3 :      -0.5000    0.0000    0.0000
  band No.  band energies     occupation
    126      -2.3590      2.00000
    127      -2.2578      2.00000
    128      -2.1426      2.00000
    129      -1.9476      2.00000
    130      -1.9286      2.00000
    131      -1.8860      2.00000
    132       3.2000      0.00000
    133       3.3328      0.00000
    134       3.9691      0.00000
    135       4.7548      0.00000
    136       4.9747      0.00000
    137       5.3224      0.00000
```

Pattern 2, forward: 12 cycles, energy −305.4905 eV, root mean square force 0.823 eV/Å.

```
 k-point     2 :       0.0000    0.0000    0.0000
  band No.  band energies     occupation
    126      -2.5748      2.00000
    127      -2.5457      2.00000
    128      -2.2293      2.00000
    129      -2.1479      2.00000
    130      -2.0230      2.00000
    131      -1.8722      2.00000
    132       3.5788      0.00000
    133       4.0303      0.00000
    134       4.0642      0.00000
    135       4.7582      0.00000
    136       4.9542      0.00000
    137       5.1079      0.00000
 k-point     3 :      -0.5000    0.0000    0.0000
  band No.  band energies     occupation
    126      -2.4767      2.00000
    127      -2.3323      2.00000
    128      -2.1919      2.00000
    129      -2.1398      2.00000
    130      -2.0541      2.00000
    131      -1.9834      2.00000
    132       3.4721      0.00000
    133       3.8804      0.00000
    134       4.1869      0.00000
    135       4.6869      0.00000
    136       4.8915      0.00000
    137       4.9608      0.00000
```

Pattern 2, reversed: 14 cycles, energy −305.4622 eV, root mean square force 0.837 eV/Å.

```
 k-point     2 :       0.0000    0.0000    0.0000
  band No.  band energies     occupation
    126      -2.4976      2.00000
    127      -2.4051      2.00000
    128      -2.4000      2.00000
    129      -2.2653      2.00000
    130      -1.9874      2.00000
    131      -1.6412      2.00000
    132       3.4099      0.00000
    133       3.6268      0.00000
    134       3.9076      0.00000
    135       4.4454      0.00000
    136       4.4801      0.00000
    137       4.6565      0.00000
 k-point     3 :      -0.5000    0.0000    0.0000
  band No.  band energies     occupation
    126      -2.4651      2.00000
    127      -2.4241      2.00000
    128      -2.3835      2.00000
    129      -2.2309      2.00000
    130      -1.9472      2.00000
    131      -1.6189      2.00000
    132       3.3834      0.00000
    133       3.6552      0.00000
    134       3.7887      0.00000
    135       4.3690      0.00000
    136       4.4969      0.00000
    137       4.6702      0.00000
```

| Pattern | Separation, forward (eV) | Reversed (eV) | Their mean (eV) | Less that at rest (meV) | Valence edge's shift (meV) | Conduction edge's shift (meV) |
| --- | --- | --- | --- | --- | --- | --- |
| 1 | 5.3217 | 5.0311 | 5.1764 | −363.6 | +25.0 | −338.6 |
| 2 | 5.5484 | 5.1605 | 5.3545 | −185.6 | +99.7 | −85.9 |

The mean shift of the gap is −274.6 meV, with a standard error of 89.0 meV over the 2 patterns.

### Wider groups of levels

Displacements also make the edge's levels repel those a little further out. That narrows the gap in the real crystal too, but a supercell holds only a few of those levels, and one that happens to lie close can push far too hard. In a flat band the outermost level is also just that of the site which the displacements favour most. The mean of a wider group, cut off at the widest spacing between 0.15 and 0.35 eV from the edge, has none of these effects among its own levels, real or not, though it keeps those with deeper ones, and may take in other bands that move differently. Its difference from the edge's own shift is counted as an error. In the main supercell the wide groups have 3 and 9 of the valence and conduction levels, whose means lie 5.6782 eV apart at rest. In the small supercell the wide groups have 1 and 3 of the valence and conduction levels, whose means lie 5.6426 eV apart at rest.

| Supercell | T (K) | Pattern | Separation, forward (eV) | Reversed (eV) | Their mean less that at rest (meV) |
| --- | --- | --- | --- | --- | --- |
| Main | 0 | 1 | 5.5780 | 5.3616 | −208.4 |
| Main | 0 | 2 | 5.5178 | 5.6384 | −100.1 |
| Main | 0 | 3 | 5.5372 | 5.5304 | −144.3 |
| Main | 300 | 1 | 5.3225 | 5.1089 | −462.5 |
| Main | 300 | 2 | 5.3813 | 5.5185 | −228.3 |
| Main | 300 | 3 | 5.4431 | 5.3343 | −289.5 |
| Main | 600 | 1 | 4.9396 | 4.6969 | −859.9 |
| Main | 600 | 2 | 5.0869 | 5.1719 | −548.8 |
| Main | 600 | 3 | 5.2263 | 5.0221 | −554.0 |
| Small | 300 | 1 | 5.5804 | 5.2653 | −219.7 |
| Small | 300 | 2 | 5.7187 | 5.2503 | −158.1 |

### The amplitudes against DFT's forces

The displaced supercells also test the amplitudes. DFT's forces F do the work W = −F·u against the displacements u, which for harmonic motion is twice the energy E above rest. So 2E − W/2 is the quadratic part of DFT's energy, which should equal the potential's harmonic energy, and W/2 − E is the quartic part.

| T (K) | Pattern | Potential's harmonic energy (eV) | E, mean of the pair (eV) | W, mean of the pair (eV) | Quadratic part (eV) | Quartic part (eV) |
| --- | --- | --- | --- | --- | --- | --- |
| 0 | 1 | 3.583 | 3.706 | 7.404 | 3.710 | −0.004 |
| 0 | 2 | 3.583 | 3.736 | 7.508 | 3.719 | 0.018 |
| 0 | 3 | 3.583 | 3.730 | 7.485 | 3.717 | 0.013 |
| 300 | 1 | 5.643 | 6.056 | 12.556 | 5.835 | 0.221 |
| 300 | 2 | 5.643 | 6.398 | 13.822 | 5.886 | 0.513 |
| 300 | 3 | 5.643 | 6.083 | 12.630 | 5.850 | 0.232 |
| 600 | 1 | 9.459 | 10.754 | 23.521 | 9.747 | 1.007 |
| 600 | 2 | 9.459 | 11.951 | 27.764 | 10.019 | 1.931 |
| 600 | 3 | 9.459 | 10.787 | 23.484 | 9.833 | 0.954 |

The mean work over twice the potential's mean harmonic energy is r = 1.042 at 0 K, r = 1.152 at 300 K and r = 1.317 at 600 K. A ratio above 1, from either part, means that DFT's own amplitudes would be smaller. Their squares, and with them the shift, go as 1/√r at 0 K and nearer to 1/r when warm.

### Polar waves longer than the supercell

A periodic supercell holds no wave longer than itself, and so misses the long-range field of those longitudinal optical phonons, which binds a free electron and a free hole. That part is added by Fröhlich's model, to lowest order, over a sphere of wave vectors with the volume of the supercell's zone. Its radius is q = (6π²/1613)^(1/3) = 0.3324 Å⁻¹. A phonon of energy ħω and strength s moves an edge of mass m into the gap by s (e²k/π) [(n + 1) arctan(q/k) + (n/2) ln|(q − k)/(q + k)|], where k = √(2mω/ħ), n is its Bose occupation and e² = 14.400 eV Å. The second term, for absorption, works against the first, so this part need not grow on warming. Its singularity at q = k is rounded off over a tenth of k.

The phonons and strengths are the poles of the inverse of the direction-averaged permittivity, from this structure's Born charges, modes at Γ and electronic permittivity, ε∞ = 2.058. Those three are taken from the calculation of the permittivity and Born charges, by perturbation theory and finite displacements. The strengths add up to 0.2751, which is 1/ε∞ less the inverse of the static permittivity. The bands' curvatures are second differences of VASP's r²SCAN levels in the relaxed structure, at each edge and 0.05 Å⁻¹ to either side of it:

| Inverse mass (1/mₑ) | Along x | Along y | Along z |
| --- | --- | --- | --- |
| Holes | 0.010 | 0.031 | 0.031 |
| Electrons | 0.126 | 0.031 | 0.042 |

The masses are the inverses of these, and are capped at 50 electron masses. An inverse mass under 0.1 means that the level moves by under 1 meV over that step, or the wrong way, so it shows little more than that the band is flat there. The formula is averaged over 400 directions d, along each of which the inverse mass is the sum of d²/m over x, y and z.

| Phonon (meV) | Strength s | Hole at 0 K (meV) | Electron at 0 K (meV) | Hole at 300 K (meV) | Electron at 300 K (meV) | Hole at 600 K (meV) | Electron at 600 K (meV) |
| --- | --- | --- | --- | --- | --- | --- | --- |
| 4.02 | 0.0011 | 1.0 | 0.8 | 3.0 | 3.6 | 5.2 | 6.8 |
| 4.78 | 0.0004 | 0.4 | 0.3 | 0.8 | 1.1 | 1.3 | 2.1 |
| 5.29 | 0.0002 | 0.2 | 0.2 | 0.3 | 0.5 | 0.5 | 0.9 |
| 5.87 | 0.0012 | 1.3 | 1.0 | 1.5 | 3.0 | 1.8 | 5.1 |
| 6.87 | 0.0023 | 2.4 | 1.9 | 1.4 | 4.6 | 0.2 | 7.7 |
| 7.27 | 0.0014 | 1.5 | 1.2 | 0.6 | 2.6 | −0.5 | 4.3 |
| 7.66 | 0.0010 | 1.2 | 0.9 | 0.2 | 1.9 | −0.9 | 3.1 |
| 7.93 | 0.0005 | 0.5 | 0.4 | 0.0 | 0.9 | −0.5 | 1.4 |
| 8.37 | 0.0006 | 0.7 | 0.6 | −0.1 | 1.0 | −0.9 | 1.5 |
| 9.33 | 0.0012 | 1.4 | 1.1 | −0.5 | 1.8 | −2.7 | 2.5 |
| 9.65 | 0.0008 | 0.9 | 0.8 | −0.4 | 1.1 | −1.9 | 1.5 |
| 9.87 | 0.0004 | 0.5 | 0.4 | −0.2 | 0.6 | −1.1 | 0.8 |
| 10.16 | 0.0002 | 0.3 | 0.2 | −0.1 | 0.3 | −0.6 | 0.4 |
| 11.13 | 0.0001 | 0.2 | 0.1 | −0.1 | 0.2 | −0.4 | 0.2 |
| 12.60 | 0.0008 | 1.0 | 0.8 | −0.3 | 0.8 | −2.1 | 0.7 |
| 13.03 | 0.0005 | 0.6 | 0.5 | −0.1 | 0.4 | −1.1 | 0.4 |
| 13.41 | 0.0006 | 0.7 | 0.6 | −0.1 | 0.5 | −1.2 | 0.4 |
| 14.00 | 0.0008 | 1.0 | 0.8 | −0.1 | 0.6 | −1.4 | 0.4 |
| 14.69 | 0.0006 | 0.7 | 0.6 | 0.0 | 0.4 | −0.8 | 0.2 |
| 15.47 | 0.0005 | 0.6 | 0.5 | 0.1 | 0.4 | −0.6 | 0.1 |
| 15.92 | 0.0003 | 0.3 | 0.3 | 0.1 | 0.2 | −0.3 | 0.1 |
| 16.23 | 0.0006 | 0.7 | 0.6 | 0.2 | 0.4 | −0.5 | 0.1 |
| 16.76 | 0.0003 | 0.4 | 0.3 | 0.1 | 0.2 | −0.2 | 0.0 |
| 17.16 | 0.0001 | 0.2 | 0.1 | 0.1 | 0.1 | −0.1 | 0.0 |
| 17.51 | 0.0002 | 0.3 | 0.2 | 0.1 | 0.2 | −0.1 | 0.0 |
| 18.18 | 0.0020 | 2.6 | 2.3 | 1.2 | 1.4 | −0.7 | 0.2 |
| 18.61 | 0.0011 | 1.4 | 1.2 | 0.7 | 0.7 | −0.3 | 0.1 |
| 19.50 | 0.0003 | 0.4 | 0.4 | 0.2 | 0.2 | 0.0 | 0.0 |
| 20.14 | 0.0009 | 1.2 | 1.0 | 0.7 | 0.6 | 0.0 | 0.1 |
| 20.74 | 0.0004 | 0.5 | 0.4 | 0.3 | 0.3 | 0.0 | 0.0 |
| 21.17 | 0.0023 | 3.0 | 2.6 | 2.0 | 1.7 | 0.4 | 0.2 |
| 21.86 | 0.0008 | 1.1 | 0.9 | 0.7 | 0.6 | 0.2 | 0.1 |
| 22.33 | 0.0018 | 2.4 | 2.1 | 1.7 | 1.4 | 0.6 | 0.2 |
| 24.02 | 0.0002 | 0.2 | 0.2 | 0.2 | 0.1 | 0.1 | 0.0 |
| 24.72 | 0.0004 | 0.5 | 0.5 | 0.4 | 0.3 | 0.2 | 0.1 |
| 25.37 | 0.0011 | 1.4 | 1.3 | 1.1 | 0.9 | 0.7 | 0.2 |
| 26.31 | 0.0049 | 6.6 | 5.8 | 5.4 | 4.1 | 3.3 | 1.2 |
| 26.58 | 0.0002 | 0.3 | 0.3 | 0.2 | 0.2 | 0.2 | 0.1 |
| 27.57 | 0.0015 | 2.0 | 1.8 | 1.7 | 1.3 | 1.1 | 0.4 |
| 28.62 | 0.0071 | 9.6 | 8.6 | 8.2 | 6.3 | 5.8 | 2.3 |
| 29.55 | 0.0012 | 1.6 | 1.4 | 1.4 | 1.1 | 1.0 | 0.4 |
| 30.23 | 0.0058 | 7.9 | 7.1 | 6.9 | 5.3 | 5.2 | 2.2 |
| 31.75 | 0.0045 | 6.2 | 5.6 | 5.5 | 4.3 | 4.3 | 2.0 |
| 32.45 | 0.0004 | 0.5 | 0.5 | 0.5 | 0.4 | 0.4 | 0.2 |
| 32.78 | 0.0024 | 3.3 | 3.0 | 3.0 | 2.3 | 2.4 | 1.1 |
| 33.40 | 0.0002 | 0.3 | 0.3 | 0.3 | 0.2 | 0.2 | 0.1 |
| 33.53 | 0.0008 | 1.1 | 1.0 | 1.0 | 0.8 | 0.8 | 0.4 |
| 34.17 | 0.0017 | 2.3 | 2.1 | 2.1 | 1.7 | 1.7 | 0.9 |
| 35.06 | 0.0027 | 3.7 | 3.4 | 3.4 | 2.7 | 2.9 | 1.5 |
| 35.59 | 0.0026 | 3.6 | 3.3 | 3.3 | 2.7 | 2.8 | 1.5 |
| 36.33 | 0.0005 | 0.7 | 0.6 | 0.7 | 0.5 | 0.6 | 0.3 |
| 36.94 | 0.0003 | 0.5 | 0.4 | 0.4 | 0.4 | 0.4 | 0.2 |
| 38.91 | 0.0095 | 13.2 | 12.0 | 12.4 | 10.2 | 10.8 | 6.3 |
| 39.53 | 0.0001 | 0.2 | 0.2 | 0.2 | 0.2 | 0.2 | 0.1 |
| 40.46 | 0.0014 | 1.9 | 1.7 | 1.8 | 1.5 | 1.6 | 1.0 |
| 40.70 | 0.0002 | 0.2 | 0.2 | 0.2 | 0.2 | 0.2 | 0.1 |
| 41.27 | 0.0035 | 4.9 | 4.5 | 4.7 | 3.9 | 4.2 | 2.6 |
| 41.68 | 0.0003 | 0.5 | 0.4 | 0.4 | 0.4 | 0.4 | 0.2 |
| 42.07 | 0.0027 | 3.7 | 3.4 | 3.6 | 3.0 | 3.2 | 2.0 |
| 43.23 | 0.0108 | 15.1 | 13.9 | 14.5 | 12.2 | 13.1 | 8.5 |
| 44.34 | 0.0020 | 2.8 | 2.6 | 2.7 | 2.3 | 2.5 | 1.6 |
| 45.26 | 0.0024 | 3.4 | 3.1 | 3.2 | 2.8 | 3.0 | 2.0 |
| 45.73 | 0.0014 | 2.0 | 1.9 | 2.0 | 1.7 | 1.8 | 1.2 |
| 46.20 | 0.0038 | 5.4 | 5.0 | 5.2 | 4.5 | 4.8 | 3.3 |
| 46.81 | 0.0036 | 5.1 | 4.7 | 4.9 | 4.2 | 4.5 | 3.1 |
| 47.36 | 0.0017 | 2.4 | 2.2 | 2.4 | 2.0 | 2.2 | 1.5 |
| 47.58 | 0.0003 | 0.5 | 0.4 | 0.5 | 0.4 | 0.4 | 0.3 |
| 48.03 | 0.0015 | 2.1 | 2.0 | 2.1 | 1.8 | 1.9 | 1.4 |
| 48.20 | 0.0034 | 4.8 | 4.4 | 4.7 | 4.1 | 4.3 | 3.1 |
| 48.55 | 0.0039 | 5.6 | 5.1 | 5.4 | 4.7 | 5.0 | 3.6 |
| 48.77 | 0.0009 | 1.3 | 1.2 | 1.2 | 1.1 | 1.1 | 0.8 |
| 50.06 | 0.0024 | 3.4 | 3.1 | 3.3 | 2.9 | 3.1 | 2.3 |
| 50.89 | 0.0061 | 8.7 | 8.0 | 8.5 | 7.4 | 7.9 | 5.9 |
| 51.62 | 0.0241 | 34.3 | 31.8 | 33.5 | 29.6 | 31.4 | 23.6 |
| 52.86 | 0.0001 | 0.2 | 0.2 | 0.2 | 0.2 | 0.2 | 0.1 |
| 53.80 | 0.0017 | 2.4 | 2.2 | 2.3 | 2.1 | 2.2 | 1.7 |
| 55.82 | 0.0029 | 4.2 | 3.9 | 4.1 | 3.7 | 3.9 | 3.1 |
| 58.94 | 0.0054 | 7.7 | 7.2 | 7.6 | 6.9 | 7.3 | 6.0 |
| 60.22 | 0.0005 | 0.7 | 0.6 | 0.6 | 0.6 | 0.6 | 0.5 |
| 61.11 | 0.0042 | 6.1 | 5.7 | 6.0 | 5.5 | 5.8 | 4.8 |
| 61.99 | 0.0043 | 6.2 | 5.8 | 6.1 | 5.6 | 5.9 | 4.9 |
| 62.92 | 0.0009 | 1.3 | 1.2 | 1.3 | 1.2 | 1.2 | 1.0 |
| 63.84 | 0.0007 | 1.0 | 1.0 | 1.0 | 0.9 | 1.0 | 0.8 |
| 69.24 | 0.0006 | 0.8 | 0.8 | 0.8 | 0.8 | 0.8 | 0.7 |
| 76.50 | 0.0020 | 2.9 | 2.7 | 2.9 | 2.7 | 2.8 | 2.5 |
| 78.26 | 0.0021 | 3.1 | 2.9 | 3.0 | 2.9 | 3.0 | 2.7 |
| 81.41 | 0.0007 | 1.0 | 0.9 | 0.9 | 0.9 | 0.9 | 0.8 |
| 82.59 | 0.0011 | 1.6 | 1.5 | 1.6 | 1.5 | 1.6 | 1.4 |
| 83.19 | 0.0001 | 0.2 | 0.2 | 0.2 | 0.2 | 0.2 | 0.2 |
| 84.14 | 0.0042 | 6.1 | 5.8 | 6.1 | 5.8 | 6.0 | 5.5 |
| 85.09 | 0.0005 | 0.7 | 0.6 | 0.7 | 0.6 | 0.7 | 0.6 |
| 86.46 | 0.0010 | 1.5 | 1.4 | 1.5 | 1.4 | 1.4 | 1.3 |
| 87.10 | 0.0024 | 3.5 | 3.3 | 3.5 | 3.3 | 3.4 | 3.1 |
| 88.16 | 0.0042 | 6.1 | 5.8 | 6.1 | 5.8 | 6.0 | 5.5 |
| 88.63 | 0.0011 | 1.7 | 1.6 | 1.7 | 1.6 | 1.6 | 1.5 |
| 90.11 | 0.0007 | 1.1 | 1.0 | 1.1 | 1.0 | 1.0 | 1.0 |
| 90.70 | 0.0041 | 5.9 | 5.7 | 5.9 | 5.6 | 5.9 | 5.4 |
| 91.41 | 0.0001 | 0.2 | 0.2 | 0.2 | 0.2 | 0.2 | 0.2 |
| 93.61 | 0.0250 | 36.7 | 35.0 | 36.6 | 34.8 | 36.2 | 33.5 |
| 96.36 | 0.0090 | 13.2 | 12.6 | 13.2 | 12.6 | 13.1 | 12.2 |
| 97.51 | 0.0002 | 0.3 | 0.3 | 0.3 | 0.3 | 0.3 | 0.3 |
| 99.93 | 0.0325 | 47.7 | 45.6 | 47.6 | 45.4 | 47.2 | 44.1 |
| 121.33 | 0.0038 | 5.6 | 5.4 | 5.6 | 5.4 | 5.6 | 5.3 |
| 126.06 | 0.0036 | 5.3 | 5.1 | 5.3 | 5.1 | 5.3 | 5.0 |
| 128.63 | 0.0048 | 7.1 | 6.8 | 7.1 | 6.8 | 7.1 | 6.8 |
| Sum | 0.2751 | 387.3 | 358.3 | 358.7 | 342.0 | 311.3 | 294.0 |

Both edges move into the gap, so its shift is minus their sum. A band isn't parabolic over the whole sphere, so the sum is repeated with every mass halved and doubled, and the larger change is its error bar.

| T (K) | Shift of the gap (meV) | With the masses halved | Doubled | Error bar |
| --- | --- | --- | --- | --- |
| 0 | −745.6 | −688.9 | −784.1 | 56.7 |
| 300 | −700.7 | −672.2 | −716.0 | 28.5 |
| 600 | −605.3 | −598.2 | −614.2 | 8.9 |

Fröhlich's coupling constant, the sum of s e²k/2ħω averaged over directions, is 28.88 for holes and 19.55 for electrons with these masses. The carriers' calculation uses its own bands' thermally averaged masses and one effective phonon, so its constants differ.

### Thermal expansion

The gap's change with volume hasn't been calculated, so the shifts are at a fixed lattice.

### Error bars and the sum

The sampling error is the standard error over the patterns. The error from the choice of levels is the difference from the wide groups' mean shifts, of −150.9 meV at 0 K, −326.7 meV at 300 K and −654.2 meV at 600 K. The error from the size is the difference between the two supercells' wide groups at 300 K, |−326.7 − (−188.9)| = 137.9 meV, or that difference's standard error of 76.6 meV if it is more. It includes the smaller supercell's sampling noise and its coarser sum over the electrons' wave vectors, and tests no direction in which the two are equally long. At another temperature it is multiplied by the ratio of the wide groups' shifts, capped at 2. The error from the amplitudes is the shift times |1/√r − 1| at 0 K, and times |1/r − 1| above.

| T (K) | Sampling (meV) | Choice of levels (meV) | Supercell's size, by the wider groups (meV) | Amplitudes (meV) | In quadrature (meV) | DFT's restoring work over the harmonic one |
| --- | --- | --- | --- | --- | --- | --- |
| 0 | 61.0 | 141.9 | 63.7 | 5.9 | 167.1 | 1.04 |
| 300 | 96.1 | 156.6 | 137.9 | 63.8 | 238.4 | 1.15 |
| 600 | 108.3 | 216.6 | 275.7 | 209.8 | 422.7 | 1.32 |

The parts add up as follows, and their bars in quadrature.

| T (K) | In the supercell (meV) | By longer polar waves (meV) | In all (meV) |
| --- | --- | --- | --- |
| 0 | −293 ± 167 | −746 ± 57 | −1039 ± 176 |
| 300 | −483 ± 238 | −701 ± 28 | −1184 ± 240 |
| 600 | −871 ± 423 | −605 ± 9 | −1476 ± 423 |

Between 300 and 600 K the slope is (−1476 − (−1184))/300 = −0.973 meV/K. The patterns' own slopes in the supercell are −1.433, −1.334 and −1.108 meV/K, with a standard error of 0.096. The errors from the levels, the size and the amplitudes change between those temperatures by 0.200, 0.460 and 0.487 meV/K, and all four in quadrature give ±0.705 meV/K.

If one phonon of energy E did it all, the supercell's shift would be A coth(E/2kT). A least-squares fit to the three temperatures gives A = −292.5 meV and E = 36.1 meV, and misses by at most 1.0 meV. Fitted one at a time, the patterns give 38.0, 24.5 and 45.0 meV, a standard error of 6.0. Fitted in the same way, the wider groups of levels give 24.0. The supercell's mean phonon has 42.3 meV.

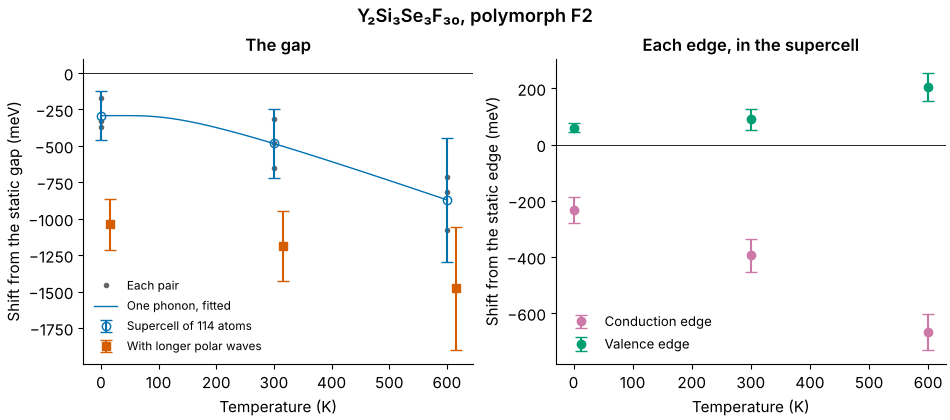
The gap's shift from its value with the atoms at rest, with its error bars (left), and each edge's shift in the main supercell, with its standard error (right). Points of one temperature are set a little apart.

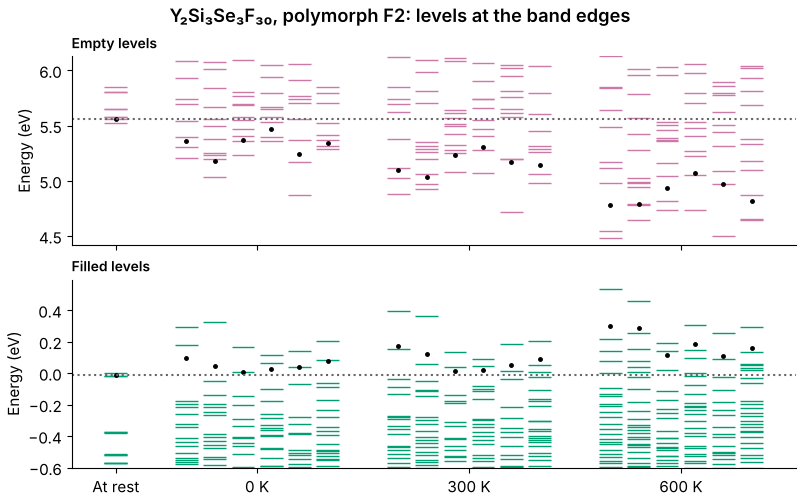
The levels at each band edge's wave vector in the main supercell, at rest and in each displaced arrangement that is used, measured from the highest filled level at rest. Black dots are the means that stand for the edges, and the dotted lines are those at rest.

### Limits

No bar covers the functional's error in the coupling. Self-trapping and spin–orbit coupling are left out. Each edge is followed at one wave vector, and another may pass it.

At 600 K DFT's restoring work is over 1.25 times the harmonic one. The amplitudes' error is then one-sided, towards a smaller shift.

Fröhlich's coupling constant is 28.9 for holes and 19.6 for electrons, from the masses at the very edges and summed over all polar phonons (thermally averaged masses and one effective phonon, as used for mobility, give other values). The longer polar waves are taken only to lowest order, which no bar covers.

The longer polar waves' part is for a free electron and a free hole, and would be smaller for a bound pair. Its bar is from halving and doubling the masses.

Thermal expansion is left out.

### Wall time and hardware

Phonons by finite displacements in PET-MAD, supercells of 114 and 38 atoms: 97 s of wall time on 16 virtual x86-64 CPUs (Intel(R) Xeon(R) Processor @ 2.80GHz), loading included

## Molecular dynamics of Y2Si3Se3F30, polymorph F2

Classical molecular dynamics in a learned interatomic potential, by velocity Verlet with stochastic rescaling of the velocities and of the cell, which sample the constant-temperature, constant-pressure ensemble. It asks whether the structure survives heat, where it melts, and how its atoms move. The nuclei are classical, which overstates the heat capacity and the expansion of light or stiffly bound atoms near room temperature, and understates their motion. The potential has no explicit electrons. The runs last tens of picoseconds in small boxes, so surviving them shows that nothing happens quickly, and says nothing of slow decomposition.

Polymorph F2 has several orderings. Only F2-1 was run, and it stands for orderings that have 100% of the weight at 300 K. No run is long enough for the orderings to come to equilibrium, so each keeps the one that it began with unless atoms are seen to move.

### The box

Relaxed again in the learned potential, the cell has 38 atoms, with a = 6.203, b = 7.615 and c = 12.138 Å, α = 76.2°, β = 86.5° and γ = 79.9°. Its volume is 14.421 Å³ per atom, 2.0% more than in r²SCAN+rVV10. This is the smallest cell with its shortest edges, and all directions below refer to it.

| Atom | Element | x | y | z |
| --- | --- | --- | --- | --- |
| 1 | F | 0.3001 | 0.5951 | 0.1985 |
| 2 | F | 0.6860 | 0.0155 | 0.2774 |
| 3 | F | 0.7105 | 0.3272 | 0.0441 |
| 4 | F | 0.6773 | 0.5236 | 0.3405 |
| 5 | F | 0.2144 | 0.8089 | 0.5770 |
| 6 | F | 0.3280 | 0.5359 | 0.4360 |
| 7 | F | 0.7204 | 0.8911 | 0.0685 |
| 8 | F | 0.8575 | 0.4713 | 0.5067 |
| 9 | F | 0.2771 | 0.2053 | 0.7219 |
| 10 | F | 0.9385 | 0.6905 | 0.9518 |
| 11 | F | 0.0280 | 0.0031 | 0.1752 |
| 12 | F | 0.9684 | 0.6070 | 0.7032 |
| 13 | F | 0.5151 | 0.9832 | 0.6319 |
| 14 | F | 0.9709 | 0.7560 | 0.3285 |
| 15 | F | 0.2931 | 0.6870 | 0.7878 |
| 16 | F | 0.5410 | 0.9542 | 0.8362 |
| 17 | F | 0.3264 | 0.3675 | 0.0823 |
| 18 | F | 0.1729 | 0.2066 | 0.4817 |
| 19 | F | 0.5106 | 0.6340 | 0.0216 |
| 20 | F | 0.5382 | 0.2664 | 0.8392 |
| 21 | F | 0.2134 | 0.9517 | 0.3502 |
| 22 | F | 0.6078 | 0.2734 | 0.4867 |
| 23 | F | 0.5719 | 0.7301 | 0.4636 |
| 24 | F | 0.9360 | 0.2168 | 0.2919 |
| 25 | F | 0.3735 | 0.2698 | 0.2996 |
| 26 | F | 0.8599 | 0.9712 | 0.4449 |
| 27 | F | 0.9041 | 0.5820 | 0.1578 |
| 28 | F | 0.0069 | 0.9933 | 0.9417 |
| 29 | F | 0.5157 | 0.4706 | 0.6117 |
| 30 | F | 0.9661 | 0.9326 | 0.7215 |
| 31 | Si | 0.5900 | 0.5029 | 0.4766 |
| 32 | Si | 0.9531 | 0.9852 | 0.3096 |
| 33 | Si | 0.1116 | 0.7558 | 0.6982 |
| 34 | Se | 0.9824 | 0.8034 | 0.0503 |
| 35 | Se | 0.5347 | 0.4435 | 0.1285 |
| 36 | Se | 0.5478 | 0.1473 | 0.7355 |
| 37 | Y | 0.4702 | 0.0356 | 0.4435 |
| 38 | Y | 0.0708 | 0.4505 | 0.3416 |

It was repeated 2×2×2 times, which gives 304 atoms and a box 12.2 Å wide at its narrowest. The time step was 2 fs, set by the lightest atom.

### Heating until it flows

Three independent runs began at 100 K and were heated at 20 K/ps at zero pressure, with the cell free to change size and shape. The first run's table has every element. Each row is a mean over 2 ps. An element's order is the projection of its 20 strongest Bragg amplitudes on those of the crystal at rest, Re Σ F(hkl) F₀(hkl)* / Σ |F₀(hkl)|². Vibration lowers it gently, and melting takes it to 0. Its move is the mean squared shift, in Å², of its atoms' mean positions since two rows before. The order counts as lost from where its mean over the atoms stays under 0.25, which sliding layers or turning groups can bring about too. The box flows from where every element's move stays over 1.5 Å².

| T (K) | Enthalpy (meV/atom) | V (Å³/atom) | F order | Si order | Se order | Y order | Mean order | F move | Si move | Se move | Y move |
| --- | --- | --- | --- | --- | --- | --- | --- | --- | --- | --- | --- |
| 120 | 0.0 | 14.551 | 0.95 | 0.98 | 0.98 | 0.99 | 0.96 | 0.00 | 0.00 | 0.00 | 0.00 |
| 160 | 11.5 | 14.632 | 0.94 | 0.97 | 0.97 | 0.99 | 0.95 | 0.01 | 0.01 | 0.01 | 0.01 |
| 200 | 23.2 | 14.729 | 0.93 | 0.97 | 0.97 | 0.99 | 0.94 | 0.01 | 0.01 | 0.01 | 0.00 |
| 240 | 32.1 | 14.797 | 0.91 | 0.96 | 0.97 | 0.99 | 0.92 | 0.01 | 0.00 | 0.00 | 0.00 |
| 280 | 41.7 | 14.979 | 0.88 | 0.95 | 0.95 | 0.98 | 0.89 | 0.01 | 0.01 | 0.01 | 0.00 |
| 320 | 56.4 | 15.147 | 0.72 | 0.85 | 0.90 | 0.91 | 0.75 | 0.15 | 0.11 | 0.07 | 0.12 |
| 360 | 66.5 | 15.168 | 0.72 | 0.86 | 0.86 | 0.93 | 0.75 | 0.11 | 0.03 | 0.13 | 0.03 |
| 400 | 78.7 | 15.374 | 0.63 | 0.78 | 0.80 | 0.90 | 0.67 | 0.45 | 0.48 | 0.28 | 0.46 |
| 440 | 88.7 | 15.433 | 0.64 | 0.80 | 0.72 | 0.93 | 0.68 | 0.19 | 0.07 | 0.13 | 0.01 |
| 480 | 100.3 | 15.556 | 0.53 | 0.72 | 0.68 | 0.89 | 0.57 | 0.23 | 0.18 | 0.11 | 0.09 |
| 520 | 112.9 | 15.831 | 0.56 | 0.75 | 0.61 | 0.92 | 0.59 | 0.56 | 0.39 | 0.27 | 0.03 |
| 560 | 127.5 | 16.082 | 0.42 | 0.60 | 0.36 | 0.87 | 0.46 | 1.23 | 0.61 | 1.08 | 0.21 |
| 600 | 135.9 | 16.478 | 0.32 | 0.50 | 0.28 | 0.84 | 0.36 | 1.97 | 1.49 | 1.36 | 0.09 |
| 640 | 142.0 | 16.906 | 0.26 | 0.46 | 0.32 | 0.76 | 0.31 | 2.21 | 1.44 | 1.50 | 0.72 |
| 680 | 166.4 | 16.865 | 0.19 | 0.38 | 0.16 | 0.73 | 0.23 | 2.21 | 1.46 | 1.83 | 0.81 |
| 720 | 172.1 | 17.143 | 0.14 | 0.35 | 0.08 | 0.70 | 0.18 | 2.72 | 1.34 | 3.17 | 0.93 |
| 760 | 177.9 | 17.440 | 0.15 | 0.26 | 0.06 | 0.56 | 0.17 | 3.63 | 2.59 | 3.49 | 1.34 |
| 800 | 189.6 | 17.876 | 0.08 | 0.17 | 0.07 | 0.40 | 0.10 | 4.81 | 3.20 | 5.30 | 2.84 |
| 840 | 195.9 | 18.134 | -0.06 | 0.14 | 0.03 | 0.48 | 0.00 | 4.12 | 3.44 | 4.44 | 1.29 |
| 880 | 220.7 | 18.455 | -0.07 | 0.06 | 0.04 | 0.38 | -0.02 | 4.68 | 4.62 | 4.83 | 0.95 |
| 920 | 224.4 | 18.176 | -0.14 | 0.01 | 0.00 | 0.24 | -0.09 | 3.78 | 2.70 | 4.82 | 0.63 |
| 960 | 230.1 | 18.353 | -0.06 | -0.01 | 0.02 | 0.05 | -0.05 | 5.45 | 3.91 | 6.77 | 1.75 |
| 1000 | 236.9 | 18.636 | -0.09 | 0.03 | 0.00 | -0.04 | -0.07 | 4.78 | 3.10 | 5.10 | 2.15 |
| 1040 | 253.4 | 19.363 | -0.05 | 0.00 | -0.05 | -0.11 | -0.05 | 5.21 | 4.59 | 5.05 | 1.05 |
| 1080 | 269.5 | 19.700 | -0.02 | -0.03 | -0.03 | -0.11 | -0.03 | 9.26 | 9.42 | 9.34 | 3.53 |
| 1120 | 282.3 | 20.132 | 0.02 | 0.01 | -0.04 | -0.04 | 0.02 | 8.13 | 6.45 | 10.06 | 2.53 |
| 1160 | 292.2 | 20.176 | 0.02 | 0.10 | -0.01 | 0.26 | 0.03 | 9.11 | 10.31 | 9.88 | 1.10 |
| 1200 | 307.1 | 20.704 | -0.05 | 0.00 | -0.01 | 0.21 | -0.03 | 8.75 | 9.14 | 8.65 | 1.85 |
| 1240 | 313.4 | 20.606 | 0.06 | 0.02 | -0.01 | 0.02 | 0.05 | 8.47 | 7.98 | 9.09 | 2.38 |
| 1280 | 322.3 | 21.789 | -0.05 | -0.01 | -0.02 | 0.04 | -0.04 | 11.28 | 10.65 | 13.93 | 2.21 |
| 1320 | 338.8 | 22.000 | -0.06 | -0.05 | -0.04 | 0.04 | -0.05 | 17.20 | 22.63 | 13.27 | 5.91 |
| 1360 | 352.4 | 22.381 | 0.01 | -0.02 | -0.03 | 0.04 | 0.01 | 23.08 | 18.29 | 30.38 | 9.71 |

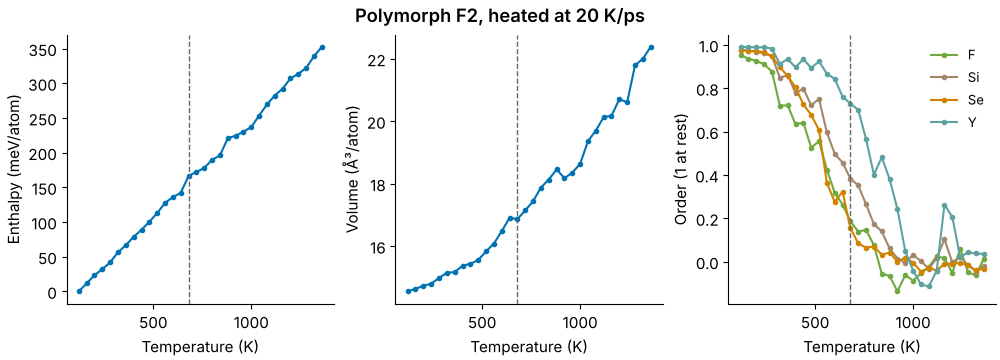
The enthalpy (from the first point), volume and each element's order as polymorph F2 is heated at 20 K/ps in the learned potential. The dashed line, at 680 K, is where the order's mean over the atoms falls under 0.25 for good.

Heated at 20 K/ps, the crystal lost its order at about 680 K, and all its atoms flowed from about 1200 K.

Another run, with the order's mean over the atoms, and the least move among the elements:

| T (K) | Enthalpy (meV/atom) | V (Å³/atom) | Mean order | Move |
| --- | --- | --- | --- | --- |
| 120 | 0.0 | 14.603 | 0.95 | 0.00 |
| 160 | 10.4 | 14.702 | 0.94 | 0.00 |
| 200 | 20.6 | 14.715 | 0.93 | 0.00 |
| 240 | 30.1 | 14.865 | 0.89 | 0.01 |
| 280 | 42.4 | 14.972 | 0.84 | 0.08 |
| 320 | 50.8 | 15.146 | 0.74 | 0.05 |
| 360 | 63.9 | 15.376 | 0.75 | 0.02 |
| 400 | 76.9 | 15.316 | 0.65 | 0.02 |
| 440 | 88.6 | 15.384 | 0.58 | 0.11 |
| 480 | 100.3 | 15.570 | 0.30 | 0.27 |
| 520 | 112.6 | 15.823 | 0.38 | 0.21 |
| 560 | 124.1 | 16.036 | 0.26 | 1.89 |
| 600 | 132.0 | 16.265 | 0.05 | 3.22 |
| 640 | 144.9 | 16.540 | -0.12 | 1.75 |
| 680 | 154.1 | 16.795 | -0.14 | 0.22 |
| 720 | 163.1 | 16.847 | -0.12 | 0.20 |
| 760 | 170.6 | 16.966 | -0.09 | 1.36 |
| 800 | 185.4 | 17.279 | -0.13 | 0.05 |
| 840 | 199.3 | 17.917 | 0.01 | 1.83 |
| 880 | 214.8 | 18.521 | -0.10 | 0.06 |
| 920 | 237.5 | 18.812 | -0.04 | 1.83 |
| 960 | 243.2 | 19.451 | 0.00 | 1.65 |
| 1000 | 255.4 | 19.618 | 0.10 | 0.12 |
| 1040 | 274.0 | 19.750 | 0.01 | 0.63 |
| 1080 | 278.1 | 20.379 | -0.04 | 2.40 |
| 1120 | 299.6 | 21.486 | -0.03 | 1.96 |
| 1160 | 309.6 | 21.943 | 0.06 | 2.54 |
| 1200 | 332.6 | 21.705 | 0.01 | 8.39 |
| 1240 | 340.4 | 21.893 | 0.01 | 15.63 |

Another run, with the order's mean over the atoms, and the least move among the elements:

| T (K) | Enthalpy (meV/atom) | V (Å³/atom) | Mean order | Move |
| --- | --- | --- | --- | --- |
| 120 | 0.0 | 14.542 | 0.95 | 0.00 |
| 160 | 10.2 | 14.615 | 0.94 | 0.01 |
| 200 | 20.8 | 14.716 | 0.92 | 0.02 |
| 240 | 36.3 | 14.755 | 0.89 | 0.01 |
| 280 | 42.6 | 14.927 | 0.86 | 0.01 |
| 320 | 54.5 | 14.957 | 0.71 | 0.09 |
| 360 | 64.5 | 15.025 | 0.76 | 0.06 |
| 400 | 78.1 | 15.261 | 0.56 | 0.41 |
| 440 | 85.1 | 15.583 | 0.49 | 0.54 |
| 480 | 99.3 | 15.849 | 0.30 | 0.27 |
| 520 | 112.4 | 16.104 | 0.32 | 0.08 |
| 560 | 122.7 | 16.169 | 0.43 | 0.33 |
| 600 | 132.6 | 16.593 | 0.40 | 0.47 |
| 640 | 144.1 | 16.828 | -0.05 | 1.32 |
| 680 | 161.9 | 17.077 | 0.03 | 0.46 |
| 720 | 167.3 | 17.519 | 0.19 | 0.44 |
| 760 | 183.1 | 17.886 | 0.10 | 1.39 |
| 800 | 194.1 | 18.291 | 0.05 | 1.64 |
| 840 | 198.1 | 18.370 | 0.01 | 4.04 |
| 880 | 217.2 | 18.789 | 0.02 | 7.20 |
| 920 | 223.0 | 19.272 | 0.22 | 2.40 |
| 960 | 247.8 | 20.108 | 0.08 | 0.89 |
| 1000 | 249.6 | 20.771 | 0.11 | 1.67 |
| 1040 | 264.3 | 20.939 | 0.09 | 1.56 |
| 1080 | 278.6 | 20.973 | 0.16 | 1.91 |
| 1120 | 285.8 | 21.362 | 0.03 | 1.90 |
| 1160 | 295.1 | 20.908 | 0.12 | 0.32 |
| 1200 | 308.7 | 21.896 | 0.03 | 1.22 |
| 1240 | 330.6 | 22.245 | -0.04 | 4.27 |
| 1280 | 354.9 | 23.016 | -0.02 | 4.29 |
| 1320 | 363.3 | 23.919 | 0.01 | 1.99 |
| 1360 | 382.5 | 24.046 | 0.00 | 4.72 |
| 1400 | 415.5 | 24.463 | 0.02 | 5.10 |

Read in the same way, the runs give:

| Run | Order lost (K) | Flows (K) |
| --- | --- | --- |
| 1 | 680 | 1200 |
| 2 | 600 | 1080 |
| 3 | 640 | 1240 |

Over 3 independent heating runs the order was lost at 640 ± 23 K. That error is the runs' scatter, and leaves out the potential's own. It is the standard error of the mean, or half the step between rows if that is larger.

The crystal lost its order within picoseconds at 840 K, where it was to be set beside its melt. So there is no melting point, and the heating gives only an upper bound on where this structure survives.

### Runs at fixed temperatures

Independent runs began from the crystal at rest. Each settled for 10 ps and was measured for 20 ps at zero pressure, and then ran for 20 ps in its mean cell with a weak thermostat, so that the vibrations are undisturbed. The temperatures were chosen from the runs above. The enthalpy is measured from the crystal at rest, and errors are from five blocks.

| T set (K) | T found (K) | Enthalpy (meV/atom) | V (Å³/atom) | a (Å) | b (Å) | c (Å) | α (°) | β (°) | γ (°) |
| --- | --- | --- | --- | --- | --- | --- | --- | --- | --- |
| 300 | 300 | 81.6 ± 0.8 | 15.529 ± 0.047 | 6.239 ± 0.010 | 7.636 ± 0.007 | 12.809 ± 0.051 | 79.80 ± 0.30 | 89.67 ± 0.40 | 79.44 ± 0.14 |
| 450 | 451 | 124.4 ± 0.4 | 15.951 ± 0.029 | 6.514 ± 0.036 | 7.660 ± 0.009 | 12.784 ± 0.056 | 75.66 ± 0.23 | 88.66 ± 0.40 | 78.92 ± 0.07 |
| 625 | 622 | 173.5 ± 1.0 | 17.036 ± 0.163 | 6.602 ± 0.011 | 7.645 ± 0.014 | 13.442 ± 0.146 | 76.42 ± 0.41 | 87.43 ± 0.43 | 79.13 ± 0.21 |
| 800 | 778 | 220.1 ± 1.1 | 17.994 ± 0.155 | 6.629 ± 0.035 | 7.664 ± 0.013 | 14.072 ± 0.163 | 78.56 ± 0.66 | 91.35 ± 0.73 | 78.23 ± 0.14 |
| 950 | 947 | 267.1 ± 1.2 | 18.810 ± 0.126 | 6.665 ± 0.019 | 7.702 ± 0.016 | 15.035 ± 0.145 | 72.12 ± 0.68 | 80.54 ± 0.60 | 78.57 ± 0.37 |

A run that is still changing shows a drift. These are successive tenths of each measured stretch, as the enthalpy in meV per atom and V in Å³ per atom.

| Tenth | 300 K | 450 K | 625 K | 800 K | 950 K |
| --- | --- | --- | --- | --- | --- |
| 1 | 78.9, 15.333 | 123.3, 16.003 | 170.5, 16.290 | 221.5, 17.321 | 260.5, 18.531 |
| 2 | 81.4, 15.406 | 124.7, 15.838 | 171.0, 16.887 | 221.6, 17.676 | 270.0, 18.459 |
| 3 | 80.9, 15.585 | 123.2, 15.909 | 176.4, 16.661 | 221.5, 17.893 | 266.0, 18.934 |
| 4 | 78.9, 15.566 | 125.4, 15.978 | 170.8, 16.967 | 222.2, 18.001 | 262.4, 18.823 |
| 5 | 82.7, 15.709 | 122.3, 16.086 | 170.2, 16.790 | 215.1, 18.271 | 257.6, 18.921 |
| 6 | 83.3, 15.595 | 128.9, 15.983 | 177.0, 17.173 | 222.3, 18.498 | 277.2, 19.179 |
| 7 | 85.4, 15.505 | 124.6, 16.106 | 174.8, 17.315 | 216.4, 18.422 | 273.5, 18.528 |
| 8 | 82.0, 15.474 | 121.5, 15.878 | 178.9, 17.305 | 216.5, 18.092 | 269.1, 18.541 |
| 9 | 81.5, 15.607 | 125.5, 15.715 | 174.3, 17.490 | 221.0, 18.082 | 267.0, 18.902 |
| 10 | 80.9, 15.512 | 124.5, 16.012 | 170.9, 17.487 | 223.3, 17.684 | 267.7, 19.284 |

### Whether it survives

The last frame of each run was relaxed at 0 K, cell and all. A crystal that only vibrated returns to its starting energy, one that gathered defects ends above it, and an end below it is a lower structure or distortion that this box can hold. The framework counts as standing if the order's mean over the atoms is over 0.2 and some element's is over 0.3.

| T (K) | F order | Si order | Se order | Y order | Mean order | Relaxed energy (meV/atom) | Relaxed V (Å³/atom) | Atoms off their sites |
| --- | --- | --- | --- | --- | --- | --- | --- | --- |
| 300 | -0.10 | 0.11 | 0.17 | 0.43 | -0.04 | 1.5 | 14.940 | 217 F, 22 Si, 22 Se, 14 Y |
| 450 | 0.13 | 0.30 | 0.17 | 0.48 | 0.16 | 4.1 | 15.104 | 163 F, 14 Si, 19 Se, 8 Y |
| 625 | -0.02 | 0.01 | -0.01 | 0.08 | -0.01 | 6.0 | 15.847 | 199 F, 24 Si, 24 Se, 16 Y |
| 800 | 0.02 | -0.01 | 0.02 | -0.01 | 0.02 | 11.7 | 15.764 | 199 F, 24 Si, 24 Se, 16 Y |
| 950 | -0.01 | 0.08 | -0.04 | 0.26 | 0.01 | 8.9 | 15.658 | 225 F, 24 Si, 24 Se, 16 Y |

It lost most or all of its order at 300, 450, 625, 800 and 950 K, whether by melting, by groups that turn or slide, or by a change of structure. That from 800 K ended 11.7 meV per atom above the starting structure, with 263 atoms more than 0.7 Å from any starting site of their element, and 300, 450, 625 and 950 K gave a higher state too.

Lost order needn't be melting: an element whose atoms stay, or that keeps a reflection well above chance (2/√atoms), is still ordered, as when groups turn or layers or chains slide. Its size is the Bragg amplitude per atom, at most 1, over three frames from the last fifth of the run, and only reflections over chance or 0.5 at rest are searched.

| T (K) | element | atoms | beyond 2 Å | beyond 6 Å | its strongest reflection | at rest | at the end | chance can give |
| --- | --- | --- | --- | --- | --- | --- | --- | --- |
| 300 | F | 240 | 21 | 0 | 0 4 0 | 0.32 | 0.31 | 0.13 |
| 300 | Si | 24 | 0 | 0 | 1 0 2 | 0.99 | 0.92 | 0.41 |
| 300 | Se | 24 | 0 | 0 | 0 0 3 | 0.81 | 0.79 | 0.41 |
| 300 | Y | 16 | 0 | 0 | 0 0 1 | 0.95 | 0.97 | 0.50 |
| 450 | F | 240 | 77 | 2 | 2 -2 -2 | 0.58 | 0.28 | 0.13 |
| 450 | Si | 24 | 2 | 0 | 1 0 2 | 0.99 | 0.82 | 0.41 |
| 450 | Se | 24 | 9 | 0 | 0 0 3 | 0.81 | 0.85 | 0.41 |
| 450 | Y | 16 | 0 | 0 | 0 0 1 | 0.95 | 0.97 | 0.50 |
| 625 | F | 240 | 226 | 21 | 2 -2 -2 | 0.58 | 0.35 | 0.13 |
| 625 | Si | 24 | 24 | 1 | 1 -1 -1 | 0.99 | 0.65 | 0.41 |
| 625 | Se | 24 | 21 | 1 | 0 0 2 | 0.60 | 0.64 | 0.41 |
| 625 | Y | 16 | 16 | 0 | 0 0 1 | 0.95 | 0.97 | 0.50 |
| 800 | F | 240 | 221 | 56 | 2 -2 -3 | 0.23 | 0.30 | 0.13 |
| 800 | Si | 24 | 24 | 4 | 3 3 4 | 0.65 | 0.62 | 0.41 |
| 800 | Se | 24 | 22 | 8 | 0 0 2 | 0.60 | 0.67 | 0.41 |
| 800 | Y | 16 | 16 | 0 | 0 0 1 | 0.95 | 0.97 | 0.50 |
| 950 | F | 240 | 235 | 79 | 1 -2 4 | 0.35 | 0.27 | 0.13 |
| 950 | Si | 24 | 24 | 4 | 1 -1 -2 | 0.56 | 0.61 | 0.41 |
| 950 | Se | 24 | 23 | 12 | 0 0 2 | 0.60 | 0.66 | 0.41 |
| 950 | Y | 16 | 16 | 0 | 0 0 1 | 0.95 | 0.97 | 0.50 |

### Thermal motion

The atoms' paths were followed over the last 40 ps of each run.

The mean squared displacement of F, in Å²:

| Time (ps) | 300 K | 450 K | 625 K | 800 K | 950 K |
| --- | --- | --- | --- | --- | --- |
| 0.05 | 0.052 | 0.076 | 0.110 | 0.142 | 0.172 |
| 0.10 | 0.113 | 0.168 | 0.245 | 0.321 | 0.392 |
| 0.15 | 0.179 | 0.271 | 0.403 | 0.535 | 0.656 |
| 0.25 | 0.281 | 0.449 | 0.698 | 0.954 | 1.186 |
| 0.45 | 0.426 | 0.715 | 1.205 | 1.701 | 2.152 |
| 0.75 | 0.522 | 0.964 | 1.735 | 2.572 | 3.263 |
| 1.35 | 0.645 | 1.290 | 2.398 | 3.781 | 4.824 |
| 2.30 | 0.842 | 1.720 | 3.141 | 5.485 | 6.893 |
| 4.00 | 1.035 | 2.293 | 4.435 | 8.280 | 10.442 |
| 6.00 | 0.934 | 2.944 | 5.708 | 12.161 | 14.891 |
| 8.00 | 0.957 | 3.450 | 6.581 | 15.634 | 19.755 |
| 10.00 | 1.013 | 3.940 | 7.288 | 18.902 | 24.688 |
| 12.00 | 1.196 | 4.247 | 8.386 | 22.993 | 29.436 |
| 14.00 | 1.194 | 4.446 | 9.895 | 26.058 | 34.529 |
| 16.00 | 1.238 | 4.801 | 11.481 | 29.849 | 40.309 |

The mean squared displacement of Si, in Å²:

| Time (ps) | 300 K | 450 K | 625 K | 800 K | 950 K |
| --- | --- | --- | --- | --- | --- |
| 0.05 | 0.021 | 0.027 | 0.044 | 0.060 | 0.072 |
| 0.10 | 0.053 | 0.071 | 0.112 | 0.152 | 0.185 |
| 0.15 | 0.087 | 0.119 | 0.187 | 0.258 | 0.316 |
| 0.25 | 0.152 | 0.214 | 0.344 | 0.485 | 0.604 |
| 0.45 | 0.258 | 0.367 | 0.644 | 0.932 | 1.198 |
| 0.75 | 0.337 | 0.504 | 0.977 | 1.506 | 2.008 |
| 1.35 | 0.449 | 0.685 | 1.383 | 2.373 | 3.308 |
| 2.30 | 0.620 | 0.927 | 1.837 | 3.784 | 5.292 |
| 4.00 | 0.771 | 1.272 | 2.719 | 6.480 | 8.836 |
| 6.00 | 0.643 | 1.711 | 3.743 | 10.349 | 13.131 |
| 8.00 | 0.633 | 2.076 | 4.448 | 14.030 | 18.186 |
| 10.00 | 0.669 | 2.439 | 4.968 | 17.368 | 22.064 |
| 12.00 | 0.814 | 2.635 | 5.959 | 21.556 | 26.065 |
| 14.00 | 0.819 | 2.761 | 7.306 | 24.532 | 30.277 |
| 16.00 | 0.776 | 3.109 | 8.805 | 28.644 | 34.110 |

The mean squared displacement of Se, in Å²:

| Time (ps) | 300 K | 450 K | 625 K | 800 K | 950 K |
| --- | --- | --- | --- | --- | --- |
| 0.05 | 0.019 | 0.026 | 0.041 | 0.057 | 0.066 |
| 0.10 | 0.055 | 0.079 | 0.116 | 0.164 | 0.191 |
| 0.15 | 0.101 | 0.148 | 0.217 | 0.310 | 0.363 |
| 0.25 | 0.186 | 0.288 | 0.429 | 0.631 | 0.751 |
| 0.45 | 0.307 | 0.506 | 0.799 | 1.251 | 1.528 |
| 0.75 | 0.407 | 0.723 | 1.225 | 2.067 | 2.521 |
| 1.35 | 0.510 | 0.999 | 1.789 | 3.276 | 4.044 |
| 2.30 | 0.676 | 1.362 | 2.508 | 5.028 | 6.192 |
| 4.00 | 0.833 | 1.882 | 3.880 | 7.891 | 9.992 |
| 6.00 | 0.720 | 2.463 | 5.363 | 12.121 | 14.694 |
| 8.00 | 0.695 | 2.933 | 6.306 | 15.672 | 19.748 |
| 10.00 | 0.718 | 3.410 | 7.114 | 19.435 | 25.670 |
| 12.00 | 0.866 | 3.808 | 8.199 | 23.960 | 31.327 |
| 14.00 | 0.841 | 3.979 | 9.703 | 27.546 | 37.455 |
| 16.00 | 0.841 | 4.220 | 11.449 | 31.449 | 44.430 |

The mean squared displacement of Y, in Å²:

| Time (ps) | 300 K | 450 K | 625 K | 800 K | 950 K |
| --- | --- | --- | --- | --- | --- |
| 0.05 | 0.019 | 0.026 | 0.043 | 0.056 | 0.067 |
| 0.10 | 0.039 | 0.052 | 0.090 | 0.124 | 0.150 |
| 0.15 | 0.048 | 0.063 | 0.116 | 0.170 | 0.204 |
| 0.25 | 0.073 | 0.090 | 0.173 | 0.262 | 0.309 |
| 0.45 | 0.112 | 0.137 | 0.282 | 0.432 | 0.505 |
| 0.75 | 0.159 | 0.189 | 0.440 | 0.688 | 0.773 |
| 1.35 | 0.252 | 0.281 | 0.703 | 1.157 | 1.243 |
| 2.30 | 0.417 | 0.462 | 1.054 | 2.049 | 2.225 |
| 4.00 | 0.534 | 0.775 | 1.870 | 3.649 | 4.220 |
| 6.00 | 0.400 | 1.161 | 2.827 | 6.140 | 7.259 |
| 8.00 | 0.400 | 1.509 | 3.496 | 8.025 | 10.996 |
| 10.00 | 0.435 | 1.824 | 3.971 | 10.367 | 14.993 |
| 12.00 | 0.544 | 1.964 | 4.993 | 13.055 | 19.295 |
| 14.00 | 0.540 | 2.118 | 6.370 | 14.729 | 24.233 |
| 16.00 | 0.525 | 2.254 | 8.071 | 17.331 | 29.769 |

U is the variance of an atom's position along one direction, for the atoms that kept to one site, with their mean position over each picosecond within 1 Å of it, and B = 8π²U is the thermal factor that diffraction would measure. Their errors are from the scatter among copies of one site, and from how far the run was off its temperature, and are doubled, since the copies don't move independently. The counts and the furthest move compare an atom's mean position in the last picosecond with that in the first, so they leave out vibration and fast turning. D is a sixth of the slope of the mean squared displacement, between a tenth and four tenths of the run. It is resolved if it's over three times its error, from resampling the atoms, and ten atoms went beyond 2 Å, or if it's over twice its error and five went beyond 6 Å. The element then diffuses if two went beyond 6 Å, and otherwise D is an upper limit. Short of that, it changes place if any atom went beyond 2 Å, and strays if over a quarter of its atoms didn't keep to one site. Otherwise it vibrates, off its site if half its atoms ended over 0.5 Å from any. The box counts as shifted if a fifth of every element went beyond 2 Å, or lay off its sites once relaxed (half, if that changed the energy by over 1.5 meV per atom). U and B are then upper limits, and only an element that went half as far again as any other gets a D. A run that lost its order gets no D, which would not be this crystal's.

| T (K) | Element | Atoms | Kept one site | Median from a site (Å) | U (Å²) | B (Å²) | Over 2 Å | Over 6 Å | Furthest (Å) | D (cm²/s) | Verdict |
| --- | --- | --- | --- | --- | --- | --- | --- | --- | --- | --- | --- |
| 300 | F | 240 | 0 | 1.20 | none | none | 21 | 0 | 4.3 | not given | order lost |
| 300 | Si | 24 | 0 | 1.20 | none | none | 0 | 0 | 2.0 | not given | order lost |
| 300 | Se | 24 | 0 | 1.40 | none | none | 0 | 0 | 1.7 | not given | order lost |
| 300 | Y | 16 | 0 | 1.20 | none | none | 0 | 0 | 1.5 | not given | order lost |
| 450 | F | 240 | 1 | 1.16 | none | none | 77 | 2 | 6.7 | not given | order lost |
| 450 | Si | 24 | 0 | 1.21 | none | none | 2 | 0 | 2.5 | not given | order lost |
| 450 | Se | 24 | 0 | 1.36 | none | none | 9 | 0 | 4.5 | not given | order lost |
| 450 | Y | 16 | 0 | 0.80 | none | none | 0 | 0 | 1.6 | not given | order lost |
| 625 | F | 240 | 0 | 1.25 | none | none | 226 | 21 | 9.2 | not given | order lost |
| 625 | Si | 24 | 0 | 2.36 | none | none | 24 | 1 | 7.0 | not given | order lost |
| 625 | Se | 24 | 0 | 2.83 | none | none | 21 | 1 | 7.4 | not given | order lost |
| 625 | Y | 16 | 0 | 2.04 | none | none | 16 | 0 | 4.1 | not given | order lost |
| 800 | F | 240 | 0 | 1.20 | none | none | 221 | 56 | 16.6 | not given | order lost |
| 800 | Si | 24 | 0 | 2.55 | none | none | 24 | 4 | 15.6 | not given | order lost |
| 800 | Se | 24 | 0 | 2.37 | none | none | 22 | 8 | 15.3 | not given | order lost |
| 800 | Y | 16 | 0 | 2.61 | none | none | 16 | 0 | 3.0 | not given | order lost |
| 950 | F | 240 | 0 | 1.34 | none | none | 235 | 79 | 19.7 | not given | order lost |
| 950 | Si | 24 | 0 | 2.81 | none | none | 24 | 4 | 16.2 | not given | order lost |
| 950 | Se | 24 | 0 | 2.60 | none | none | 23 | 12 | 16.6 | not given | order lost |
| 950 | Y | 16 | 0 | 2.10 | none | none | 16 | 0 | 5.5 | not given | order lost |

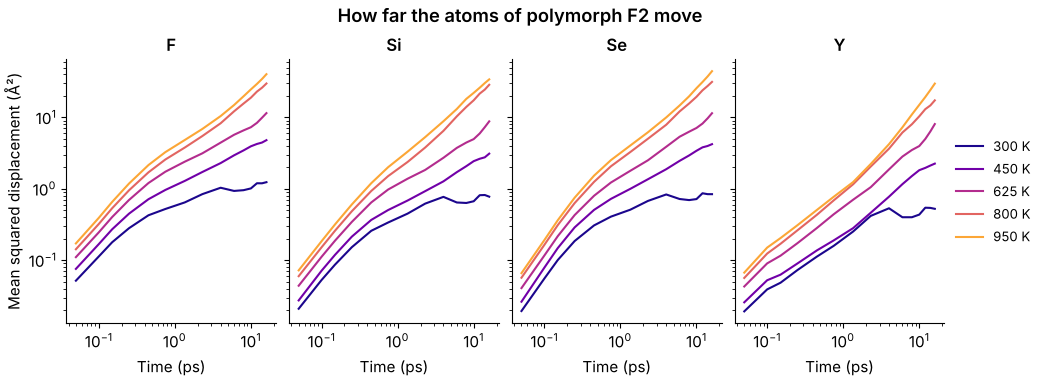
Each element's mean squared displacement against time in polymorph F2, with no defects put in. A level line is bounded motion, such as vibration or a group's turning, and one that keeps rising is hopping, diffusion or the sliding of layers or chains, or, in a run that lost its order, flow.

### Radial distributions

g(r) is the density of one element's atoms at a distance r from another's, over their mean density. It was gathered in the mean cell in steps of 0.05 Å, and is printed in steps of 0.1 Å from the first that isn't empty.

At 300 K:

| r (Å) | F–F | F–Si | F–Se | F–Y | Si–Si | Si–Se | Si–Y | Se–Se | Se–Y | Y–Y |
| --- | --- | --- | --- | --- | --- | --- | --- | --- | --- | --- |
| 1.45 | 0 | 0.16 | 0 | 0 | 0 | 0 | 0 | 0 | 0 | 0 |
| 1.55 | 0 | 8.76 | 0.04 | 0 | 0 | 0 | 0 | 0 | 0 | 0 |
| 1.65 | 0 | 12.87 | 9.74 | 0 | 0 | 0 | 0 | 0 | 0 | 0 |
| 1.75 | 0 | 8.52 | 6.50 | 0 | 0 | 0 | 0 | 0 | 0 | 0 |
| 1.85 | 0 | 0.28 | 1.35 | 0 | 0 | 0 | 0 | 0 | 0 | 0 |
| 1.95 | 0 | 0 | 1.18 | 0.01 | 0 | 0 | 0 | 0 | 0 | 0 |
| 2.05 | 0 | 0 | 1.07 | 0.42 | 0 | 0 | 0 | 0 | 0 | 0 |
| 2.15 | 0.02 | 0 | 0.37 | 4.74 | 0 | 0 | 0 | 0 | 0 | 0 |
| 2.25 | 0.67 | 0 | 0.17 | 10.27 | 0 | 0 | 0 | 0 | 0 | 0 |
| 2.35 | 2.94 | 0 | 0.30 | 6.72 | 0 | 0 | 0 | 0 | 0 | 0 |
| 2.45 | 3.07 | 0 | 0.62 | 1.71 | 0 | 0 | 0 | 0 | 0 | 0 |
| 2.55 | 1.86 | 0 | 0.67 | 0.32 | 0 | 0 | 0 | 0 | 0 | 0 |
| 2.65 | 1.38 | 0 | 0.59 | 0.07 | 0 | 0 | 0 | 0 | 0 | 0 |
| 2.75 | 1.43 | 0.01 | 0.56 | 0.03 | 0 | 0 | 0 | 0 | 0 | 0 |
| 2.85 | 1.38 | 0.01 | 0.49 | 0.05 | 0 | 0 | 0 | 0 | 0 | 0 |
| 2.95 | 1.19 | 0.04 | 0.51 | 0.04 | 0 | 0 | 0 | 0 | 0 | 0 |
| 3.05 | 1.01 | 0.06 | 0.47 | 0.03 | 0 | 0 | 0.04 | 0 | 0 | 0 |
| 3.15 | 0.87 | 0.10 | 0.42 | 0.08 | 0 | 0 | 1.25 | 0 | 0 | 0 |
| 3.25 | 0.80 | 0.24 | 0.43 | 0.14 | 0 | 0 | 6.93 | 0 | 0 | 0 |
| 3.35 | 1.00 | 0.40 | 0.38 | 0.32 | 0 | 0 | 5.36 | 0 | 0 | 0 |
| 3.45 | 0.85 | 0.86 | 0.47 | 0.40 | 0 | 0.05 | 0.82 | 0 | 0.02 | 0.15 |
| 3.55 | 0.76 | 1.20 | 0.62 | 0.66 | 0 | 0.39 | 0.05 | 0 | 0.62 | 5.41 |
| 3.65 | 0.77 | 1.46 | 0.69 | 1.01 | 0 | 1.05 | 0.44 | 0 | 1.96 | 10.06 |
| 3.75 | 0.75 | 1.52 | 0.82 | 1.33 | 0 | 1.59 | 5.62 | 0.02 | 2.38 | 2.10 |
| 3.85 | 0.70 | 1.47 | 0.93 | 1.47 | 0 | 1.77 | 13.12 | 0.12 | 2.49 | 0.08 |
| 3.95 | 0.70 | 1.50 | 0.98 | 1.32 | 0.02 | 1.21 | 9.28 | 0.98 | 2.05 | 0 |
| 4.05 | 0.76 | 1.46 | 1.10 | 1.27 | 0.03 | 1.31 | 2.59 | 1.94 | 1.17 | 0 |
| 4.15 | 0.88 | 1.54 | 1.16 | 1.29 | 0.14 | 1.06 | 0.43 | 2.51 | 0.39 | 0 |
| 4.25 | 0.99 | 1.49 | 1.23 | 1.44 | 0.19 | 1.03 | 0.20 | 1.85 | 0.69 | 0 |
| 4.35 | 1.02 | 1.28 | 1.23 | 1.60 | 0.51 | 0.92 | 0.23 | 1.79 | 1.17 | 0 |
| 4.45 | 1.00 | 1.08 | 1.14 | 1.80 | 0.80 | 1.08 | 0.24 | 1.26 | 1.54 | 0 |
| 4.55 | 0.99 | 1.02 | 1.12 | 2.19 | 1.18 | 1.11 | 0.27 | 0.84 | 1.76 | 0 |
| 4.65 | 1.05 | 1.08 | 1.08 | 1.91 | 2.56 | 1.65 | 0.33 | 0.81 | 1.58 | 0 |
| 4.75 | 1.10 | 1.00 | 1.14 | 1.44 | 2.80 | 1.45 | 0.36 | 0.75 | 0.98 | 0.10 |
| 4.85 | 1.19 | 0.86 | 1.10 | 1.16 | 2.70 | 1.60 | 0.38 | 0.79 | 0.77 | 0.54 |
| 4.95 | 1.25 | 0.77 | 1.06 | 0.88 | 3.32 | 1.66 | 0.43 | 0.79 | 0.62 | 1.94 |
| 5.05 | 1.28 | 0.73 | 1.02 | 0.62 | 4.04 | 1.41 | 0.60 | 0.92 | 0.54 | 2.81 |
| 5.15 | 1.21 | 0.74 | 1.01 | 0.50 | 2.55 | 1.21 | 0.58 | 1.00 | 0.60 | 2.46 |
| 5.25 | 1.08 | 0.80 | 1.00 | 0.52 | 1.34 | 1.15 | 0.71 | 1.03 | 0.68 | 1.09 |
| 5.35 | 0.98 | 1.00 | 0.94 | 0.71 | 0.85 | 1.00 | 0.74 | 0.86 | 0.87 | 0.65 |
| 5.45 | 0.93 | 1.13 | 0.91 | 1.07 | 0.59 | 0.95 | 0.67 | 1.06 | 0.85 | 1.61 |
| 5.55 | 0.92 | 1.25 | 0.92 | 1.16 | 0.58 | 1.20 | 0.58 | 1.07 | 0.88 | 3.39 |
| 5.65 | 0.92 | 1.38 | 0.96 | 1.11 | 0.44 | 1.12 | 0.61 | 1.33 | 0.83 | 1.83 |
| 5.75 | 0.92 | 1.32 | 0.97 | 0.78 | 0.27 | 1.10 | 0.41 | 1.41 | 0.68 | 0.50 |
| 5.85 | 0.95 | 1.31 | 1.01 | 0.57 | 0.39 | 1.32 | 0.42 | 1.55 | 0.65 | 1.10 |
| 5.95 | 0.99 | 1.41 | 1.06 | 0.59 | 0.51 | 1.17 | 0.70 | 1.42 | 0.56 | 3.02 |

At 450 K:

| r (Å) | F–F | F–Si | F–Se | F–Y | Si–Si | Si–Se | Si–Y | Se–Se | Se–Y | Y–Y |
| --- | --- | --- | --- | --- | --- | --- | --- | --- | --- | --- |
| 1.45 | 0 | 0.31 | 0 | 0 | 0 | 0 | 0 | 0 | 0 | 0 |
| 1.55 | 0 | 8.97 | 0.10 | 0 | 0 | 0 | 0 | 0 | 0 | 0 |
| 1.65 | 0 | 12.62 | 9.41 | 0 | 0 | 0 | 0 | 0 | 0 | 0 |
| 1.75 | 0 | 8.64 | 7.16 | 0 | 0 | 0 | 0 | 0 | 0 | 0 |
| 1.85 | 0 | 0.79 | 1.77 | 0 | 0 | 0 | 0 | 0 | 0 | 0 |
| 1.95 | 0 | 0.03 | 1.47 | 0 | 0 | 0 | 0 | 0 | 0 | 0 |
| 2.05 | 0 | 0 | 0.87 | 0.70 | 0 | 0 | 0 | 0 | 0 | 0 |
| 2.15 | 0.06 | 0 | 0.20 | 5.45 | 0 | 0 | 0 | 0 | 0 | 0 |
| 2.25 | 0.99 | 0 | 0.10 | 8.71 | 0 | 0 | 0 | 0 | 0 | 0 |
| 2.35 | 2.83 | 0 | 0.21 | 6.30 | 0 | 0 | 0 | 0 | 0 | 0 |
| 2.45 | 2.97 | 0 | 0.36 | 2.43 | 0 | 0 | 0 | 0 | 0 | 0 |
| 2.55 | 2.07 | 0.01 | 0.43 | 0.82 | 0 | 0 | 0 | 0 | 0 | 0 |
| 2.65 | 1.50 | 0.01 | 0.50 | 0.23 | 0 | 0 | 0 | 0 | 0 | 0 |
| 2.75 | 1.35 | 0.02 | 0.49 | 0.06 | 0 | 0 | 0 | 0 | 0 | 0 |
| 2.85 | 1.33 | 0.04 | 0.54 | 0.03 | 0 | 0 | 0 | 0 | 0 | 0 |
| 2.95 | 1.10 | 0.07 | 0.51 | 0.03 | 0 | 0 | 0 | 0 | 0 | 0 |
| 3.05 | 0.93 | 0.10 | 0.53 | 0.02 | 0 | 0 | 0 | 0 | 0 | 0 |
| 3.15 | 0.79 | 0.16 | 0.51 | 0.02 | 0 | 0.01 | 0.80 | 0 | 0 | 0 |
| 3.25 | 0.78 | 0.30 | 0.53 | 0.09 | 0 | 0 | 4.58 | 0 | 0 | 0 |
| 3.35 | 0.95 | 0.50 | 0.52 | 0.17 | 0 | 0.04 | 6.12 | 0 | 0 | 0.11 |
| 3.45 | 0.88 | 0.95 | 0.57 | 0.41 | 0 | 0.12 | 2.44 | 0.02 | 0.20 | 0.80 |
| 3.55 | 0.76 | 1.30 | 0.65 | 0.77 | 0 | 0.33 | 0.53 | 0.02 | 0.86 | 6.01 |
| 3.65 | 0.74 | 1.45 | 0.71 | 1.05 | 0.02 | 0.76 | 0.81 | 0.10 | 1.37 | 7.62 |
| 3.75 | 0.69 | 1.38 | 0.75 | 1.27 | 0.02 | 1.11 | 5.70 | 0.21 | 1.86 | 3.39 |
| 3.85 | 0.67 | 1.11 | 0.89 | 1.27 | 0.05 | 1.45 | 11.45 | 0.45 | 1.64 | 0.25 |
| 3.95 | 0.73 | 1.13 | 0.98 | 1.14 | 0.17 | 1.29 | 9.55 | 0.62 | 1.78 | 0.12 |
| 4.05 | 0.82 | 1.32 | 1.00 | 1.34 | 0.28 | 1.36 | 3.63 | 0.83 | 1.98 | 0 |
| 4.15 | 0.91 | 1.49 | 1.10 | 1.57 | 0.34 | 1.14 | 0.81 | 1.26 | 1.72 | 0 |
| 4.25 | 1.00 | 1.60 | 1.10 | 1.72 | 0.47 | 1.39 | 0.12 | 1.14 | 1.01 | 0 |
| 4.35 | 1.04 | 1.39 | 1.16 | 1.63 | 0.55 | 1.33 | 0.03 | 1.13 | 1.11 | 0 |
| 4.45 | 1.06 | 1.14 | 1.18 | 1.73 | 0.80 | 1.26 | 0.17 | 1.31 | 1.19 | 0 |
| 4.55 | 1.07 | 1.01 | 1.13 | 1.90 | 1.63 | 1.37 | 0.24 | 1.09 | 1.23 | 0 |
| 4.65 | 1.10 | 0.92 | 1.19 | 1.75 | 2.65 | 1.41 | 0.20 | 1.32 | 1.11 | 0 |
| 4.75 | 1.16 | 0.93 | 1.10 | 1.28 | 2.94 | 1.31 | 0.30 | 1.21 | 0.90 | 0 |
| 4.85 | 1.23 | 0.90 | 1.12 | 0.91 | 3.63 | 1.20 | 0.39 | 1.31 | 0.83 | 0.08 |
| 4.95 | 1.22 | 0.91 | 1.13 | 0.76 | 3.77 | 1.22 | 0.41 | 1.54 | 0.68 | 0.15 |
| 5.05 | 1.22 | 0.88 | 1.09 | 0.65 | 2.50 | 1.20 | 0.50 | 1.72 | 0.59 | 0.97 |
| 5.15 | 1.13 | 0.87 | 1.07 | 0.63 | 1.52 | 1.31 | 0.56 | 1.71 | 0.51 | 2.02 |
| 5.25 | 1.03 | 0.86 | 1.04 | 0.62 | 1.13 | 1.13 | 0.63 | 1.75 | 0.55 | 2.49 |
| 5.35 | 0.97 | 1.00 | 1.03 | 0.74 | 0.67 | 1.19 | 0.54 | 1.82 | 0.39 | 1.96 |
| 5.45 | 0.90 | 1.19 | 1.01 | 1.02 | 0.88 | 1.28 | 0.54 | 1.99 | 0.57 | 1.62 |
| 5.55 | 0.91 | 1.30 | 0.99 | 1.18 | 0.74 | 1.18 | 0.44 | 1.77 | 0.54 | 2.25 |
| 5.65 | 0.90 | 1.34 | 1.02 | 1.17 | 0.56 | 1.20 | 0.54 | 1.39 | 0.45 | 2.66 |
| 5.75 | 0.92 | 1.27 | 1.06 | 1.03 | 0.65 | 1.41 | 0.41 | 1.19 | 0.46 | 1.70 |
| 5.85 | 0.96 | 1.16 | 1.04 | 0.73 | 0.50 | 1.17 | 0.40 | 1.19 | 0.65 | 1.15 |
| 5.95 | 0.98 | 1.21 | 1.05 | 0.67 | 0.43 | 1.31 | 0.39 | 1.07 | 0.74 | 1.90 |

At 625 K:

| r (Å) | F–F | F–Si | F–Se | F–Y | Si–Si | Si–Se | Si–Y | Se–Se | Se–Y | Y–Y |
| --- | --- | --- | --- | --- | --- | --- | --- | --- | --- | --- |
| 1.45 | 0 | 0.59 | 0 | 0 | 0 | 0 | 0 | 0 | 0 | 0 |
| 1.55 | 0 | 9.25 | 0.35 | 0 | 0 | 0 | 0 | 0 | 0 | 0 |
| 1.65 | 0 | 13.21 | 9.16 | 0 | 0 | 0 | 0 | 0 | 0 | 0 |
| 1.75 | 0 | 8.76 | 8.02 | 0 | 0 | 0 | 0 | 0 | 0 | 0 |
| 1.85 | 0 | 1.47 | 2.38 | 0 | 0 | 0 | 0 | 0 | 0 | 0 |
| 1.95 | 0 | 0.08 | 1.39 | 0.06 | 0 | 0 | 0 | 0 | 0 | 0 |
| 2.05 | 0.01 | 0.01 | 0.78 | 1.25 | 0 | 0 | 0 | 0 | 0 | 0 |
| 2.15 | 0.19 | 0 | 0.31 | 5.79 | 0 | 0 | 0 | 0 | 0 | 0 |
| 2.25 | 1.21 | 0 | 0.17 | 8.34 | 0 | 0 | 0 | 0 | 0 | 0 |
| 2.35 | 2.73 | 0 | 0.19 | 5.85 | 0 | 0 | 0 | 0 | 0 | 0 |
| 2.45 | 2.95 | 0 | 0.25 | 2.83 | 0 | 0 | 0 | 0 | 0 | 0 |
| 2.55 | 2.23 | 0 | 0.37 | 1.18 | 0 | 0 | 0 | 0 | 0 | 0 |
| 2.65 | 1.57 | 0.01 | 0.42 | 0.45 | 0 | 0 | 0 | 0 | 0 | 0 |
| 2.75 | 1.32 | 0.01 | 0.51 | 0.25 | 0 | 0 | 0 | 0 | 0 | 0 |
| 2.85 | 1.20 | 0.01 | 0.51 | 0.11 | 0 | 0 | 0 | 0 | 0 | 0 |
| 2.95 | 1.04 | 0.05 | 0.50 | 0.07 | 0 | 0 | 0 | 0 | 0 | 0 |
| 3.05 | 0.94 | 0.09 | 0.48 | 0.06 | 0 | 0 | 0.09 | 0 | 0 | 0 |
| 3.15 | 0.78 | 0.14 | 0.53 | 0.05 | 0 | 0 | 0.73 | 0 | 0 | 0 |
| 3.25 | 0.81 | 0.28 | 0.53 | 0.10 | 0 | 0.03 | 3.49 | 0 | 0 | 0 |
| 3.35 | 0.89 | 0.55 | 0.50 | 0.24 | 0 | 0.01 | 5.78 | 0 | 0.08 | 0 |
| 3.45 | 0.84 | 0.93 | 0.56 | 0.48 | 0 | 0.14 | 3.40 | 0.10 | 0.54 | 1.29 |
| 3.55 | 0.76 | 1.17 | 0.57 | 0.71 | 0 | 0.34 | 1.14 | 0.05 | 0.98 | 5.31 |
| 3.65 | 0.73 | 1.23 | 0.61 | 1.08 | 0 | 0.58 | 1.94 | 0.17 | 1.58 | 7.59 |
| 3.75 | 0.72 | 1.26 | 0.77 | 1.20 | 0 | 0.94 | 6.75 | 0.37 | 2.03 | 3.81 |
| 3.85 | 0.72 | 1.15 | 0.81 | 1.26 | 0 | 1.02 | 10.39 | 0.44 | 2.17 | 1.22 |
| 3.95 | 0.74 | 1.19 | 0.93 | 1.35 | 0.04 | 1.21 | 9.58 | 0.60 | 1.98 | 0.17 |
| 4.05 | 0.83 | 1.30 | 0.95 | 1.43 | 0.07 | 1.26 | 4.45 | 0.92 | 1.63 | 0 |
| 4.15 | 0.93 | 1.47 | 1.04 | 1.60 | 0.13 | 1.20 | 1.35 | 1.31 | 1.08 | 0 |
| 4.25 | 1.00 | 1.50 | 1.07 | 1.57 | 0.17 | 1.34 | 0.30 | 1.19 | 0.61 | 0 |
| 4.35 | 1.06 | 1.39 | 1.08 | 1.67 | 0.56 | 1.24 | 0.08 | 1.27 | 0.80 | 0 |
| 4.45 | 1.08 | 1.25 | 1.13 | 1.76 | 0.84 | 1.16 | 0.12 | 1.27 | 0.64 | 0 |
| 4.55 | 1.08 | 1.11 | 1.12 | 1.85 | 1.65 | 1.16 | 0.09 | 0.98 | 0.79 | 0 |
| 4.65 | 1.12 | 0.96 | 1.13 | 1.74 | 2.54 | 1.28 | 0.08 | 1.24 | 0.82 | 0 |
| 4.75 | 1.13 | 0.90 | 1.16 | 1.31 | 3.27 | 1.31 | 0.10 | 1.17 | 0.66 | 0.03 |
| 4.85 | 1.20 | 0.87 | 1.12 | 1.05 | 3.30 | 1.46 | 0.29 | 1.22 | 0.96 | 0.14 |
| 4.95 | 1.22 | 0.91 | 1.12 | 0.78 | 3.21 | 1.44 | 0.24 | 1.26 | 1.01 | 0.34 |
| 5.05 | 1.19 | 0.92 | 1.09 | 0.69 | 2.78 | 1.48 | 0.27 | 1.31 | 0.97 | 0.86 |
| 5.15 | 1.14 | 0.89 | 1.03 | 0.63 | 1.76 | 1.44 | 0.46 | 1.20 | 0.89 | 1.60 |
| 5.25 | 1.06 | 0.95 | 1.05 | 0.67 | 1.11 | 1.47 | 0.35 | 1.28 | 0.79 | 1.70 |
| 5.35 | 1.00 | 1.09 | 1.04 | 0.76 | 0.77 | 1.46 | 0.40 | 1.30 | 0.79 | 2.18 |
| 5.45 | 0.94 | 1.20 | 1.06 | 1.03 | 0.61 | 1.37 | 0.41 | 1.52 | 0.97 | 2.02 |
| 5.55 | 0.92 | 1.37 | 1.05 | 1.21 | 0.82 | 1.48 | 0.29 | 1.29 | 0.70 | 2.57 |
| 5.65 | 0.94 | 1.34 | 1.03 | 1.19 | 0.50 | 1.35 | 0.40 | 1.36 | 0.81 | 2.50 |
| 5.75 | 0.94 | 1.32 | 1.05 | 1.02 | 0.52 | 1.30 | 0.34 | 1.07 | 1.01 | 2.38 |
| 5.85 | 0.95 | 1.24 | 1.07 | 0.78 | 0.63 | 1.27 | 0.48 | 1.20 | 1.03 | 2.03 |
| 5.95 | 0.98 | 1.26 | 1.09 | 0.73 | 0.54 | 1.29 | 0.47 | 1.01 | 0.90 | 2.04 |

At 800 K:

| r (Å) | F–F | F–Si | F–Se | F–Y | Si–Si | Si–Se | Si–Y | Se–Se | Se–Y | Y–Y |
| --- | --- | --- | --- | --- | --- | --- | --- | --- | --- | --- |
| 1.45 | 0 | 0.91 | 0 | 0 | 0 | 0 | 0 | 0 | 0 | 0 |
| 1.55 | 0 | 9.76 | 0.66 | 0 | 0 | 0 | 0 | 0 | 0 | 0 |
| 1.65 | 0 | 13.32 | 9.08 | 0 | 0 | 0 | 0 | 0 | 0 | 0 |
| 1.75 | 0 | 8.97 | 8.61 | 0 | 0 | 0 | 0 | 0 | 0 | 0 |
| 1.85 | 0 | 1.97 | 2.89 | 0 | 0 | 0 | 0 | 0 | 0 | 0 |
| 1.95 | 0 | 0.25 | 1.39 | 0.13 | 0 | 0 | 0 | 0 | 0 | 0 |
| 2.05 | 0.01 | 0.01 | 0.74 | 1.81 | 0 | 0 | 0 | 0 | 0 | 0 |
| 2.15 | 0.25 | 0 | 0.32 | 5.78 | 0 | 0 | 0 | 0 | 0 | 0 |
| 2.25 | 1.36 | 0 | 0.14 | 7.89 | 0 | 0 | 0 | 0 | 0 | 0 |
| 2.35 | 2.75 | 0 | 0.18 | 5.83 | 0 | 0 | 0 | 0 | 0 | 0 |
| 2.45 | 3.11 | 0 | 0.23 | 3.31 | 0 | 0 | 0 | 0 | 0 | 0 |
| 2.55 | 2.30 | 0.01 | 0.29 | 1.39 | 0 | 0 | 0 | 0 | 0 | 0 |
| 2.65 | 1.65 | 0.01 | 0.38 | 0.62 | 0 | 0 | 0 | 0 | 0 | 0 |
| 2.75 | 1.32 | 0.02 | 0.44 | 0.29 | 0 | 0 | 0 | 0 | 0 | 0 |
| 2.85 | 1.14 | 0.03 | 0.49 | 0.15 | 0 | 0 | 0 | 0 | 0 | 0 |
| 2.95 | 1.03 | 0.06 | 0.48 | 0.08 | 0 | 0 | 0 | 0 | 0 | 0 |
| 3.05 | 0.89 | 0.11 | 0.46 | 0.08 | 0 | 0 | 0.14 | 0 | 0 | 0 |
| 3.15 | 0.77 | 0.17 | 0.51 | 0.10 | 0 | 0 | 1.11 | 0 | 0 | 0 |
| 3.25 | 0.83 | 0.30 | 0.49 | 0.15 | 0 | 0.04 | 3.62 | 0 | 0 | 0 |
| 3.35 | 0.91 | 0.59 | 0.59 | 0.33 | 0 | 0.07 | 5.32 | 0 | 0.04 | 0.30 |
| 3.45 | 0.87 | 0.94 | 0.58 | 0.47 | 0 | 0.20 | 3.63 | 0.05 | 0.19 | 2.79 |
| 3.55 | 0.77 | 1.17 | 0.65 | 0.83 | 0 | 0.29 | 1.91 | 0.07 | 0.88 | 6.31 |
| 3.65 | 0.76 | 1.29 | 0.67 | 1.04 | 0 | 0.41 | 2.85 | 0.16 | 1.27 | 7.11 |
| 3.75 | 0.71 | 1.19 | 0.76 | 1.32 | 0 | 0.80 | 6.84 | 0.34 | 1.71 | 3.05 |
| 3.85 | 0.73 | 1.20 | 0.80 | 1.29 | 0.10 | 1.04 | 10.14 | 0.55 | 1.90 | 1.06 |
| 3.95 | 0.76 | 1.17 | 0.88 | 1.36 | 0.02 | 1.13 | 9.49 | 0.81 | 1.85 | 0.09 |
| 4.05 | 0.84 | 1.25 | 0.93 | 1.48 | 0.15 | 1.07 | 4.83 | 1.09 | 1.55 | 0.08 |
| 4.15 | 0.92 | 1.41 | 0.98 | 1.46 | 0.26 | 1.10 | 1.66 | 1.28 | 1.48 | 0 |
| 4.25 | 0.99 | 1.41 | 1.04 | 1.57 | 0.42 | 1.06 | 0.59 | 1.36 | 1.18 | 0 |
| 4.35 | 1.02 | 1.31 | 1.06 | 1.72 | 0.53 | 1.18 | 0.19 | 1.06 | 0.65 | 0 |
| 4.45 | 1.06 | 1.24 | 1.07 | 1.87 | 0.94 | 1.20 | 0.08 | 1.36 | 0.65 | 0 |
| 4.55 | 1.09 | 1.09 | 1.08 | 1.92 | 1.69 | 1.04 | 0.15 | 1.28 | 0.65 | 0 |
| 4.65 | 1.11 | 0.95 | 1.09 | 1.74 | 2.39 | 1.08 | 0.13 | 1.45 | 0.74 | 0.03 |
| 4.75 | 1.19 | 0.91 | 1.05 | 1.35 | 3.49 | 1.19 | 0.10 | 1.39 | 0.85 | 0 |
| 4.85 | 1.21 | 0.87 | 1.13 | 1.02 | 3.45 | 1.26 | 0.09 | 1.44 | 1.02 | 0.03 |
| 4.95 | 1.22 | 0.89 | 1.08 | 0.84 | 3.72 | 1.49 | 0.09 | 1.59 | 0.86 | 0.25 |
| 5.05 | 1.18 | 0.91 | 1.08 | 0.63 | 2.35 | 1.43 | 0.20 | 1.53 | 0.87 | 0.67 |
| 5.15 | 1.15 | 0.94 | 1.10 | 0.67 | 1.37 | 1.34 | 0.20 | 1.42 | 0.78 | 1.33 |
| 5.25 | 1.07 | 1.03 | 1.09 | 0.65 | 1.02 | 1.47 | 0.25 | 1.40 | 0.73 | 1.82 |
| 5.35 | 1.00 | 1.10 | 1.09 | 0.83 | 0.76 | 1.57 | 0.21 | 1.29 | 0.78 | 2.68 |
| 5.45 | 0.96 | 1.26 | 1.07 | 1.05 | 0.66 | 1.43 | 0.28 | 1.18 | 0.89 | 2.91 |
| 5.55 | 0.93 | 1.31 | 1.04 | 1.24 | 0.63 | 1.29 | 0.20 | 1.21 | 0.94 | 2.94 |
| 5.65 | 0.94 | 1.34 | 1.07 | 1.26 | 0.44 | 1.39 | 0.19 | 1.15 | 0.82 | 2.75 |
| 5.75 | 0.96 | 1.31 | 1.08 | 1.00 | 0.49 | 1.49 | 0.34 | 1.14 | 1.05 | 1.85 |
| 5.85 | 0.97 | 1.27 | 1.09 | 0.84 | 0.46 | 1.49 | 0.38 | 1.09 | 1.09 | 1.75 |
| 5.95 | 1.02 | 1.23 | 1.10 | 0.75 | 0.43 | 1.17 | 0.44 | 0.99 | 0.92 | 2.00 |

At 950 K:

| r (Å) | F–F | F–Si | F–Se | F–Y | Si–Si | Si–Se | Si–Y | Se–Se | Se–Y | Y–Y |
| --- | --- | --- | --- | --- | --- | --- | --- | --- | --- | --- |
| 1.45 | 0 | 1.16 | 0 | 0 | 0 | 0 | 0 | 0 | 0 | 0 |
| 1.55 | 0 | 10.05 | 0.67 | 0 | 0 | 0 | 0 | 0 | 0 | 0 |
| 1.65 | 0 | 13.57 | 9.29 | 0 | 0 | 0 | 0 | 0 | 0 | 0 |
| 1.75 | 0 | 8.69 | 9.08 | 0 | 0 | 0 | 0 | 0 | 0 | 0 |
| 1.85 | 0 | 2.54 | 3.10 | 0.01 | 0 | 0 | 0 | 0 | 0 | 0 |
| 1.95 | 0 | 0.52 | 1.24 | 0.35 | 0 | 0 | 0 | 0 | 0 | 0 |
| 2.05 | 0.04 | 0.08 | 0.80 | 2.17 | 0 | 0 | 0 | 0 | 0 | 0 |
| 2.15 | 0.38 | 0 | 0.37 | 5.95 | 0 | 0 | 0 | 0 | 0 | 0 |
| 2.25 | 1.46 | 0.01 | 0.28 | 7.01 | 0 | 0 | 0 | 0 | 0 | 0 |
| 2.35 | 2.73 | 0 | 0.22 | 5.72 | 0 | 0 | 0 | 0 | 0 | 0 |
| 2.45 | 3.00 | 0 | 0.25 | 3.48 | 0 | 0 | 0 | 0 | 0 | 0 |
| 2.55 | 2.46 | 0.01 | 0.31 | 1.70 | 0 | 0 | 0 | 0 | 0 | 0 |
| 2.65 | 1.70 | 0.01 | 0.36 | 0.84 | 0 | 0 | 0 | 0 | 0 | 0 |
| 2.75 | 1.30 | 0.03 | 0.38 | 0.45 | 0 | 0 | 0 | 0 | 0 | 0 |
| 2.85 | 1.13 | 0.03 | 0.37 | 0.26 | 0 | 0 | 0 | 0 | 0 | 0 |
| 2.95 | 1.01 | 0.07 | 0.47 | 0.14 | 0 | 0 | 0 | 0 | 0 | 0 |
| 3.05 | 0.90 | 0.08 | 0.47 | 0.14 | 0 | 0 | 0.03 | 0 | 0 | 0 |
| 3.15 | 0.81 | 0.19 | 0.50 | 0.16 | 0 | 0 | 0.95 | 0 | 0 | 0 |
| 3.25 | 0.84 | 0.36 | 0.56 | 0.19 | 0 | 0.10 | 3.25 | 0 | 0 | 0 |
| 3.35 | 0.89 | 0.59 | 0.55 | 0.35 | 0 | 0.10 | 4.91 | 0 | 0.17 | 0.38 |
| 3.45 | 0.85 | 0.83 | 0.61 | 0.50 | 0 | 0.24 | 3.53 | 0.11 | 0.46 | 2.62 |
| 3.55 | 0.79 | 1.08 | 0.61 | 0.79 | 0 | 0.39 | 2.79 | 0.10 | 1.01 | 5.86 |
| 3.65 | 0.75 | 1.18 | 0.64 | 1.12 | 0 | 0.57 | 2.95 | 0.05 | 1.66 | 6.19 |
| 3.75 | 0.74 | 1.27 | 0.79 | 1.26 | 0.02 | 0.83 | 6.84 | 0.32 | 2.02 | 4.25 |
| 3.85 | 0.76 | 1.23 | 0.76 | 1.36 | 0.04 | 0.95 | 9.50 | 0.43 | 2.04 | 1.39 |
| 3.95 | 0.75 | 1.25 | 0.85 | 1.38 | 0.08 | 1.11 | 9.52 | 0.59 | 1.92 | 0.27 |
| 4.05 | 0.83 | 1.25 | 0.92 | 1.37 | 0.27 | 0.96 | 5.53 | 0.44 | 1.65 | 0.26 |
| 4.15 | 0.91 | 1.31 | 0.98 | 1.55 | 0.26 | 1.19 | 2.54 | 0.83 | 1.24 | 0.13 |
| 4.25 | 0.96 | 1.36 | 0.98 | 1.63 | 0.26 | 1.21 | 0.99 | 1.29 | 0.73 | 0.08 |
| 4.35 | 1.04 | 1.36 | 1.07 | 1.78 | 0.37 | 1.22 | 0.24 | 1.27 | 0.91 | 0 |
| 4.45 | 1.06 | 1.19 | 1.08 | 1.91 | 0.64 | 1.09 | 0.12 | 1.36 | 0.89 | 0 |
| 4.55 | 1.10 | 1.08 | 1.07 | 1.84 | 1.66 | 1.20 | 0.13 | 1.21 | 0.98 | 0 |
| 4.65 | 1.12 | 1.00 | 1.07 | 1.71 | 2.44 | 1.33 | 0.08 | 1.08 | 0.69 | 0 |
| 4.75 | 1.16 | 0.90 | 1.07 | 1.42 | 2.72 | 1.30 | 0.08 | 1.38 | 0.71 | 0.06 |
| 4.85 | 1.17 | 0.89 | 1.06 | 1.09 | 3.09 | 1.49 | 0.04 | 1.24 | 0.71 | 0.09 |
| 4.95 | 1.16 | 0.88 | 1.08 | 0.86 | 3.29 | 1.43 | 0.17 | 1.06 | 0.87 | 0.38 |
| 5.05 | 1.16 | 0.91 | 1.09 | 0.71 | 2.56 | 1.45 | 0.07 | 1.41 | 0.74 | 0.44 |
| 5.15 | 1.14 | 0.92 | 1.04 | 0.71 | 1.78 | 1.42 | 0.15 | 1.18 | 0.76 | 1.37 |
| 5.25 | 1.08 | 0.98 | 1.05 | 0.70 | 1.07 | 1.38 | 0.24 | 1.29 | 0.86 | 1.83 |
| 5.35 | 1.02 | 1.12 | 1.04 | 0.85 | 0.77 | 1.53 | 0.15 | 1.30 | 0.90 | 2.46 |
| 5.45 | 0.99 | 1.20 | 1.05 | 0.96 | 0.47 | 1.47 | 0.25 | 1.30 | 0.94 | 2.44 |
| 5.55 | 0.97 | 1.28 | 1.07 | 1.19 | 0.41 | 1.51 | 0.15 | 1.11 | 0.83 | 2.49 |
| 5.65 | 0.95 | 1.30 | 1.07 | 1.17 | 0.49 | 1.36 | 0.15 | 1.08 | 0.83 | 2.63 |
| 5.75 | 0.98 | 1.29 | 1.08 | 1.01 | 0.48 | 1.40 | 0.29 | 1.10 | 0.96 | 2.32 |
| 5.85 | 0.98 | 1.27 | 1.09 | 0.89 | 0.56 | 1.33 | 0.33 | 0.90 | 0.86 | 2.52 |
| 5.95 | 1.01 | 1.33 | 1.07 | 0.80 | 0.46 | 1.33 | 0.29 | 0.84 | 0.94 | 1.99 |

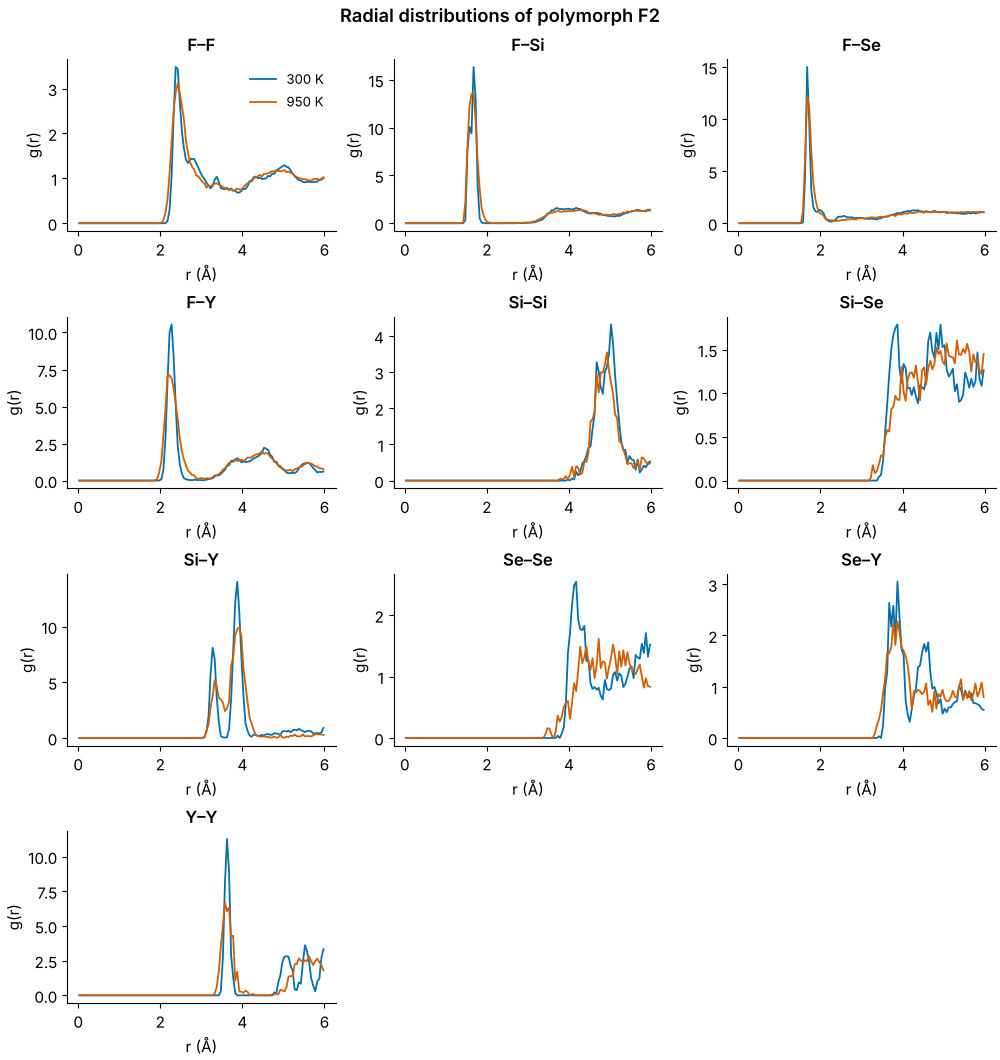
The radial distribution of each pair of elements in polymorph F2, at 300 and 950 K.

The number of neighbours is the integral of 4πr²ρ g(r) out to the minimum after the first peak, on the finer steps. A peak under 0.8 doesn't count, and a pair is left out unless g(r), smoothed, then falls to under 1 and under 0.6 of the peak within the range gathered.

| T (K) | Pair | Peak (Å) | Height | Minimum (Å) | Of the second round the first | Of the first round the second |
| --- | --- | --- | --- | --- | --- | --- |
| 300 | F–F | 2.38 | 3.5 | 3.90 | 11.57 | 11.57 |
| 450 | F–F | 2.43 | 3.2 | 3.85 | 10.78 | 10.78 |
| 625 | F–F | 2.43 | 3.1 | 3.85 | 10.11 | 10.11 |
| 800 | F–F | 2.43 | 3.2 | 3.80 | 9.46 | 9.46 |
| 950 | F–F | 2.43 | 3.1 | 3.80 | 9.18 | 9.18 |
| 300 | F–Si | 1.68 | 16.3 | 2.10 | 0.53 | 5.33 |
| 450 | F–Si | 1.68 | 14.6 | 2.15 | 0.53 | 5.33 |
| 625 | F–Si | 1.68 | 14.3 | 2.35 | 0.53 | 5.33 |
| 800 | F–Si | 1.68 | 13.7 | 2.25 | 0.53 | 5.33 |
| 950 | F–Si | 1.68 | 13.7 | 2.40 | 0.53 | 5.33 |
| 300 | F–Se | 1.68 | 15.0 | 2.30 | 0.40 | 4.02 |
| 450 | F–Se | 1.68 | 13.9 | 2.25 | 0.40 | 4.00 |
| 625 | F–Se | 1.68 | 12.3 | 2.30 | 0.40 | 4.04 |
| 800 | F–Se | 1.68 | 11.8 | 2.30 | 0.40 | 4.03 |
| 950 | F–Se | 1.68 | 12.2 | 2.40 | 0.41 | 4.10 |
| 300 | F–Y | 2.27 | 10.5 | 3.00 | 0.54 | 8.09 |
| 450 | F–Y | 2.27 | 8.8 | 3.10 | 0.54 | 8.07 |
| 625 | F–Y | 2.23 | 8.6 | 3.10 | 0.54 | 8.06 |
| 800 | F–Y | 2.23 | 8.1 | 3.05 | 0.53 | 7.96 |
| 950 | F–Y | 2.23 | 7.1 | 3.10 | 0.53 | 7.96 |
| 300 | Si–Si | 5.03 | 4.3 | 5.80 | 3.90 | 3.90 |
| 625 | Si–Si | 4.88 | 3.4 | 5.75 | 3.44 | 3.44 |
| 800 | Si–Si | 4.93 | 3.9 | 5.85 | 3.33 | 3.33 |
| 950 | Si–Si | 4.93 | 3.5 | 5.65 | 2.82 | 2.82 |
| 300 | Si–Se | 3.88 | 1.8 | 4.35 | 0.98 | 0.98 |
| 300 | Si–Y | 3.28 | 8.1 | 3.60 | 0.67 | 1.00 |
| 450 | Si–Y | 3.33 | 6.8 | 3.60 | 0.67 | 1.00 |
| 300 | Se–Se | 4.17 | 2.5 | 4.80 | 1.51 | 1.51 |
| 300 | Se–Y | 3.88 | 3.0 | 4.20 | 0.69 | 1.04 |
| 450 | Se–Y | 4.03 | 2.2 | 5.35 | 1.61 | 2.42 |
| 625 | Se–Y | 3.83 | 2.3 | 4.35 | 0.76 | 1.14 |
| 800 | Se–Y | 3.83 | 1.9 | 4.50 | 0.77 | 1.15 |
| 950 | Se–Y | 3.88 | 2.3 | 4.75 | 0.94 | 1.41 |
| 300 | Y–Y | 3.62 | 11.3 | 4.00 | 1.00 | 1.00 |
| 450 | Y–Y | 3.62 | 9.0 | 4.15 | 1.00 | 1.00 |
| 625 | Y–Y | 3.62 | 7.7 | 4.15 | 1.00 | 1.00 |
| 800 | Y–Y | 3.62 | 8.1 | 4.20 | 1.00 | 1.00 |
| 950 | Y–Y | 3.58 | 6.7 | 4.45 | 1.00 | 1.00 |

### Vibrational spectra

Each element's spectrum is the power of the Fourier transform of its velocities, in overlapping windows of 4 ps, with the frequencies corrected for the time step. For comparison the 912 harmonic modes of the same box were found at 0 K by finite displacements, up to 31.8 THz, and none is imaginary beyond 0.3i THz. The difference between the two is from expansion and anharmonic motion.

The spectrum of F in 1/THz, smoothed by a Gaussian of σ = 0.30 THz, up to 36.2 THz and without the empty rows:

| THz | Harmonic | 300 K | 450 K | 625 K | 800 K | 950 K |
| --- | --- | --- | --- | --- | --- | --- |
| 0.25 | 0.010 | 0.025 | 0.033 | 0.043 | 0.054 | 0.060 |
| 0.75 | 0.035 | 0.059 | 0.063 | 0.073 | 0.080 | 0.087 |
| 1.25 | 0.058 | 0.079 | 0.076 | 0.078 | 0.078 | 0.085 |
| 1.75 | 0.068 | 0.076 | 0.076 | 0.071 | 0.070 | 0.074 |
| 2.25 | 0.061 | 0.067 | 0.070 | 0.066 | 0.064 | 0.066 |
| 2.75 | 0.061 | 0.067 | 0.065 | 0.061 | 0.060 | 0.058 |
| 3.25 | 0.080 | 0.067 | 0.061 | 0.054 | 0.052 | 0.052 |
| 3.75 | 0.080 | 0.058 | 0.055 | 0.047 | 0.047 | 0.047 |
| 4.25 | 0.072 | 0.049 | 0.050 | 0.043 | 0.044 | 0.042 |
| 4.75 | 0.059 | 0.046 | 0.044 | 0.041 | 0.042 | 0.039 |
| 5.25 | 0.036 | 0.039 | 0.042 | 0.039 | 0.040 | 0.038 |
| 5.75 | 0.031 | 0.043 | 0.045 | 0.039 | 0.037 | 0.037 |
| 6.25 | 0.037 | 0.041 | 0.041 | 0.038 | 0.038 | 0.038 |
| 6.75 | 0.036 | 0.035 | 0.036 | 0.038 | 0.038 | 0.040 |
| 7.25 | 0.030 | 0.037 | 0.037 | 0.044 | 0.044 | 0.048 |
| 7.75 | 0.049 | 0.056 | 0.056 | 0.063 | 0.060 | 0.061 |
| 8.25 | 0.086 | 0.074 | 0.074 | 0.075 | 0.066 | 0.063 |
| 8.75 | 0.074 | 0.060 | 0.055 | 0.056 | 0.049 | 0.049 |
| 9.25 | 0.039 | 0.040 | 0.035 | 0.037 | 0.037 | 0.038 |
| 9.75 | 0.021 | 0.037 | 0.037 | 0.036 | 0.038 | 0.038 |
| 10.25 | 0.067 | 0.046 | 0.045 | 0.045 | 0.047 | 0.044 |
| 10.75 | 0.061 | 0.055 | 0.051 | 0.054 | 0.055 | 0.054 |
| 11.25 | 0.054 | 0.068 | 0.063 | 0.070 | 0.068 | 0.071 |
| 11.75 | 0.097 | 0.088 | 0.085 | 0.090 | 0.081 | 0.080 |
| 12.25 | 0.090 | 0.070 | 0.077 | 0.076 | 0.065 | 0.065 |
| 12.75 | 0.044 | 0.040 | 0.048 | 0.046 | 0.045 | 0.046 |
| 13.25 | 0.031 | 0.029 | 0.032 | 0.033 | 0.035 | 0.037 |
| 13.75 | 0.019 | 0.027 | 0.030 | 0.031 | 0.033 | 0.035 |
| 14.25 | 0.028 | 0.039 | 0.037 | 0.037 | 0.037 | 0.037 |
| 14.75 | 0.044 | 0.044 | 0.044 | 0.042 | 0.041 | 0.041 |
| 15.25 | 0.049 | 0.044 | 0.044 | 0.039 | 0.037 | 0.034 |
| 15.75 | 0.043 | 0.033 | 0.032 | 0.027 | 0.026 | 0.022 |
| 16.25 | 0.023 | 0.015 | 0.016 | 0.015 | 0.016 | 0.015 |
| 16.75 | 0.006 | 0.006 | 0.009 | 0.010 | 0.012 | 0.012 |
| 17.25 | 0.002 | 0.004 | 0.007 | 0.008 | 0.010 | 0.011 |
| 17.75 | 0.000 | 0.005 | 0.007 | 0.009 | 0.010 | 0.011 |
| 18.25 | 0.000 | 0.008 | 0.008 | 0.009 | 0.011 | 0.012 |
| 18.75 | 0.003 | 0.006 | 0.009 | 0.011 | 0.014 | 0.014 |
| 19.25 | 0.017 | 0.008 | 0.014 | 0.017 | 0.020 | 0.019 |
| 19.75 | 0.017 | 0.021 | 0.021 | 0.023 | 0.024 | 0.022 |
| 20.25 | 0.019 | 0.033 | 0.027 | 0.025 | 0.022 | 0.019 |
| 20.75 | 0.034 | 0.027 | 0.025 | 0.021 | 0.020 | 0.017 |
| 21.25 | 0.039 | 0.019 | 0.020 | 0.021 | 0.022 | 0.020 |
| 21.75 | 0.026 | 0.024 | 0.025 | 0.025 | 0.028 | 0.024 |
| 22.25 | 0.027 | 0.033 | 0.030 | 0.030 | 0.032 | 0.026 |
| 22.75 | 0.030 | 0.036 | 0.029 | 0.028 | 0.027 | 0.023 |
| 23.25 | 0.023 | 0.023 | 0.019 | 0.018 | 0.019 | 0.016 |
| 23.75 | 0.013 | 0.014 | 0.017 | 0.015 | 0.017 | 0.012 |
| 24.25 | 0.022 | 0.013 | 0.016 | 0.014 | 0.014 | 0.009 |
| 24.75 | 0.011 | 0.006 | 0.008 | 0.007 | 0.007 | 0.006 |
| 25.25 | 0.002 | 0.004 | 0.005 | 0.005 | 0.004 | 0.005 |
| 25.75 | 0.000 | 0.004 | 0.003 | 0.003 | 0.003 | 0.004 |
| 26.25 | 0.000 | 0.003 | 0.002 | 0.002 | 0.003 | 0.003 |
| 26.75 | 0.000 | 0.001 | 0.001 | 0.001 | 0.002 | 0.002 |
| 27.25 | 0.000 | 0.000 | 0.001 | 0.001 | 0.001 | 0.001 |
| 27.75 | 0.000 | 0.000 | 0.000 | 0.001 | 0.001 | 0.001 |
| 28.25 | 0.000 | 0.000 | 0.000 | 0.001 | 0.001 | 0.001 |
| 28.75 | 0.000 | 0.001 | 0.001 | 0.001 | 0.002 | 0.002 |
| 29.25 | 0.000 | 0.003 | 0.001 | 0.002 | 0.003 | 0.004 |
| 29.75 | 0.004 | 0.007 | 0.003 | 0.004 | 0.005 | 0.007 |
| 30.25 | 0.006 | 0.006 | 0.006 | 0.008 | 0.007 | 0.009 |
| 30.75 | 0.004 | 0.009 | 0.008 | 0.008 | 0.007 | 0.008 |
| 31.25 | 0.009 | 0.010 | 0.007 | 0.005 | 0.004 | 0.005 |
| 31.75 | 0.008 | 0.005 | 0.003 | 0.002 | 0.002 | 0.002 |
| 32.25 | 0.002 | 0.001 | 0.001 | 0.001 | 0.001 | 0.001 |
| 32.75 | 0.000 | 0.000 | 0.000 | 0.000 | 0.000 | 0.001 |

The spectrum of Si in 1/THz, smoothed by a Gaussian of σ = 0.30 THz, up to 36.2 THz and without the empty rows:

| THz | Harmonic | 300 K | 450 K | 625 K | 800 K | 950 K |
| --- | --- | --- | --- | --- | --- | --- |
| 0.25 | 0.010 | 0.023 | 0.026 | 0.036 | 0.048 | 0.055 |
| 0.75 | 0.031 | 0.050 | 0.049 | 0.058 | 0.057 | 0.061 |
| 1.25 | 0.051 | 0.056 | 0.055 | 0.053 | 0.048 | 0.051 |
| 1.75 | 0.053 | 0.044 | 0.048 | 0.044 | 0.039 | 0.042 |
| 2.25 | 0.038 | 0.033 | 0.040 | 0.037 | 0.033 | 0.035 |
| 2.75 | 0.035 | 0.030 | 0.032 | 0.030 | 0.031 | 0.030 |
| 3.25 | 0.038 | 0.029 | 0.031 | 0.029 | 0.028 | 0.026 |
| 3.75 | 0.040 | 0.024 | 0.028 | 0.028 | 0.025 | 0.023 |
| 4.25 | 0.033 | 0.022 | 0.026 | 0.027 | 0.025 | 0.020 |
| 4.75 | 0.030 | 0.027 | 0.026 | 0.025 | 0.024 | 0.019 |
| 5.25 | 0.025 | 0.025 | 0.024 | 0.021 | 0.021 | 0.017 |
| 5.75 | 0.020 | 0.020 | 0.021 | 0.015 | 0.015 | 0.013 |
| 6.25 | 0.016 | 0.014 | 0.015 | 0.011 | 0.011 | 0.010 |
| 6.75 | 0.009 | 0.007 | 0.008 | 0.008 | 0.008 | 0.008 |
| 7.25 | 0.004 | 0.004 | 0.005 | 0.006 | 0.006 | 0.006 |
| 7.75 | 0.003 | 0.003 | 0.005 | 0.005 | 0.005 | 0.005 |
| 8.25 | 0.003 | 0.003 | 0.004 | 0.004 | 0.005 | 0.005 |
| 8.75 | 0.004 | 0.004 | 0.004 | 0.004 | 0.004 | 0.004 |
| 9.25 | 0.003 | 0.003 | 0.003 | 0.003 | 0.004 | 0.004 |
| 9.75 | 0.003 | 0.003 | 0.004 | 0.004 | 0.004 | 0.005 |
| 10.25 | 0.010 | 0.005 | 0.006 | 0.007 | 0.007 | 0.008 |
| 10.75 | 0.016 | 0.014 | 0.015 | 0.017 | 0.017 | 0.016 |
| 11.25 | 0.047 | 0.046 | 0.041 | 0.045 | 0.040 | 0.034 |
| 11.75 | 0.061 | 0.059 | 0.053 | 0.063 | 0.052 | 0.046 |
| 12.25 | 0.022 | 0.024 | 0.029 | 0.036 | 0.038 | 0.033 |
| 12.75 | 0.007 | 0.010 | 0.014 | 0.018 | 0.023 | 0.021 |
| 13.25 | 0.006 | 0.010 | 0.013 | 0.016 | 0.018 | 0.021 |
| 13.75 | 0.009 | 0.019 | 0.019 | 0.023 | 0.024 | 0.029 |
| 14.25 | 0.037 | 0.039 | 0.038 | 0.043 | 0.041 | 0.043 |
| 14.75 | 0.067 | 0.057 | 0.062 | 0.065 | 0.059 | 0.059 |
| 15.25 | 0.079 | 0.066 | 0.069 | 0.064 | 0.057 | 0.052 |
| 15.75 | 0.051 | 0.045 | 0.045 | 0.041 | 0.035 | 0.032 |
| 16.25 | 0.018 | 0.016 | 0.017 | 0.018 | 0.017 | 0.020 |
| 16.75 | 0.002 | 0.005 | 0.007 | 0.010 | 0.012 | 0.016 |
| 17.25 | 0.001 | 0.003 | 0.006 | 0.009 | 0.013 | 0.018 |
| 17.75 | 0.000 | 0.003 | 0.006 | 0.012 | 0.016 | 0.022 |
| 18.25 | 0.000 | 0.004 | 0.009 | 0.017 | 0.022 | 0.030 |
| 18.75 | 0.000 | 0.007 | 0.015 | 0.029 | 0.033 | 0.037 |
| 19.25 | 0.002 | 0.019 | 0.030 | 0.048 | 0.048 | 0.045 |
| 19.75 | 0.006 | 0.043 | 0.053 | 0.065 | 0.061 | 0.049 |
| 20.25 | 0.032 | 0.062 | 0.072 | 0.068 | 0.060 | 0.048 |
| 20.75 | 0.048 | 0.076 | 0.081 | 0.061 | 0.056 | 0.048 |
| 21.25 | 0.087 | 0.071 | 0.068 | 0.052 | 0.053 | 0.044 |
| 21.75 | 0.085 | 0.060 | 0.061 | 0.045 | 0.046 | 0.039 |
| 22.25 | 0.090 | 0.052 | 0.055 | 0.039 | 0.040 | 0.032 |
| 22.75 | 0.068 | 0.055 | 0.046 | 0.031 | 0.033 | 0.027 |
| 23.25 | 0.060 | 0.048 | 0.030 | 0.024 | 0.030 | 0.027 |
| 23.75 | 0.061 | 0.029 | 0.028 | 0.022 | 0.033 | 0.029 |
| 24.25 | 0.102 | 0.043 | 0.047 | 0.034 | 0.036 | 0.033 |
| 24.75 | 0.106 | 0.050 | 0.064 | 0.046 | 0.038 | 0.037 |
| 25.25 | 0.027 | 0.039 | 0.052 | 0.046 | 0.033 | 0.039 |
| 25.75 | 0.007 | 0.046 | 0.028 | 0.033 | 0.028 | 0.037 |
| 26.25 | 0.000 | 0.027 | 0.016 | 0.021 | 0.025 | 0.028 |
| 26.75 | 0.000 | 0.008 | 0.008 | 0.012 | 0.018 | 0.017 |
| 27.25 | 0.000 | 0.003 | 0.004 | 0.006 | 0.010 | 0.011 |
| 27.75 | 0.000 | 0.002 | 0.003 | 0.004 | 0.008 | 0.007 |
| 28.25 | 0.000 | 0.002 | 0.003 | 0.004 | 0.009 | 0.008 |
| 28.75 | 0.000 | 0.005 | 0.005 | 0.006 | 0.015 | 0.014 |
| 29.25 | 0.002 | 0.024 | 0.012 | 0.015 | 0.028 | 0.032 |
| 29.75 | 0.042 | 0.061 | 0.029 | 0.041 | 0.053 | 0.063 |
| 30.25 | 0.062 | 0.058 | 0.057 | 0.090 | 0.082 | 0.098 |
| 30.75 | 0.045 | 0.089 | 0.088 | 0.101 | 0.082 | 0.095 |
| 31.25 | 0.088 | 0.102 | 0.075 | 0.051 | 0.044 | 0.045 |
| 31.75 | 0.080 | 0.042 | 0.031 | 0.015 | 0.014 | 0.014 |
| 32.25 | 0.016 | 0.007 | 0.007 | 0.005 | 0.005 | 0.005 |
| 32.75 | 0.000 | 0.002 | 0.002 | 0.002 | 0.003 | 0.003 |
| 33.25 | 0.000 | 0.001 | 0.001 | 0.002 | 0.002 | 0.002 |
| 33.75 | 0.000 | 0.001 | 0.001 | 0.002 | 0.002 | 0.002 |
| 34.25 | 0.000 | 0.001 | 0.001 | 0.002 | 0.002 | 0.002 |
| 34.75 | 0.000 | 0.001 | 0.001 | 0.002 | 0.002 | 0.002 |
| 35.25 | 0.000 | 0.001 | 0.001 | 0.002 | 0.002 | 0.002 |
| 35.75 | 0.000 | 0.001 | 0.001 | 0.002 | 0.002 | 0.001 |
| 36.25 | 0.000 | 0.001 | 0.001 | 0.001 | 0.001 | 0.001 |

The spectrum of Se in 1/THz, smoothed by a Gaussian of σ = 0.30 THz, up to 36.2 THz and without the empty rows:

| THz | Harmonic | 300 K | 450 K | 625 K | 800 K | 950 K |
| --- | --- | --- | --- | --- | --- | --- |
| 0.25 | 0.035 | 0.087 | 0.112 | 0.137 | 0.179 | 0.199 |
| 0.75 | 0.121 | 0.183 | 0.197 | 0.201 | 0.228 | 0.238 |
| 1.25 | 0.193 | 0.216 | 0.210 | 0.194 | 0.188 | 0.192 |
| 1.75 | 0.200 | 0.183 | 0.181 | 0.161 | 0.143 | 0.139 |
| 2.25 | 0.166 | 0.130 | 0.133 | 0.117 | 0.104 | 0.105 |
| 2.75 | 0.085 | 0.099 | 0.093 | 0.085 | 0.076 | 0.077 |
| 3.25 | 0.082 | 0.077 | 0.068 | 0.064 | 0.055 | 0.057 |
| 3.75 | 0.090 | 0.056 | 0.051 | 0.044 | 0.040 | 0.040 |
| 4.25 | 0.070 | 0.044 | 0.038 | 0.032 | 0.030 | 0.028 |
| 4.75 | 0.054 | 0.032 | 0.027 | 0.024 | 0.020 | 0.021 |
| 5.25 | 0.029 | 0.022 | 0.019 | 0.018 | 0.015 | 0.016 |
| 5.75 | 0.014 | 0.016 | 0.016 | 0.016 | 0.014 | 0.016 |
| 6.25 | 0.019 | 0.018 | 0.018 | 0.018 | 0.017 | 0.018 |
| 6.75 | 0.031 | 0.024 | 0.022 | 0.023 | 0.021 | 0.021 |
| 7.25 | 0.028 | 0.029 | 0.026 | 0.026 | 0.023 | 0.024 |
| 7.75 | 0.021 | 0.023 | 0.026 | 0.023 | 0.020 | 0.020 |
| 8.25 | 0.024 | 0.018 | 0.018 | 0.016 | 0.015 | 0.016 |
| 8.75 | 0.022 | 0.016 | 0.012 | 0.014 | 0.013 | 0.016 |
| 9.25 | 0.009 | 0.017 | 0.013 | 0.015 | 0.015 | 0.018 |
| 9.75 | 0.013 | 0.024 | 0.023 | 0.023 | 0.024 | 0.025 |
| 10.25 | 0.060 | 0.041 | 0.042 | 0.043 | 0.041 | 0.040 |
| 10.75 | 0.080 | 0.062 | 0.059 | 0.067 | 0.058 | 0.057 |
| 11.25 | 0.045 | 0.059 | 0.056 | 0.067 | 0.060 | 0.060 |
| 11.75 | 0.054 | 0.047 | 0.048 | 0.054 | 0.049 | 0.043 |
| 12.25 | 0.039 | 0.029 | 0.033 | 0.031 | 0.027 | 0.026 |
| 12.75 | 0.010 | 0.010 | 0.013 | 0.013 | 0.013 | 0.013 |
| 13.25 | 0.004 | 0.005 | 0.006 | 0.007 | 0.007 | 0.008 |
| 13.75 | 0.001 | 0.006 | 0.005 | 0.005 | 0.006 | 0.005 |
| 14.25 | 0.001 | 0.006 | 0.005 | 0.004 | 0.005 | 0.004 |
| 14.75 | 0.001 | 0.005 | 0.005 | 0.004 | 0.005 | 0.004 |
| 15.25 | 0.000 | 0.003 | 0.005 | 0.005 | 0.005 | 0.004 |
| 15.75 | 0.000 | 0.002 | 0.005 | 0.005 | 0.005 | 0.004 |
| 16.25 | 0.000 | 0.001 | 0.004 | 0.004 | 0.005 | 0.005 |
| 16.75 | 0.000 | 0.001 | 0.005 | 0.005 | 0.007 | 0.007 |
| 17.25 | 0.000 | 0.002 | 0.007 | 0.008 | 0.010 | 0.010 |
| 17.75 | 0.000 | 0.007 | 0.011 | 0.013 | 0.013 | 0.016 |
| 18.25 | 0.000 | 0.013 | 0.014 | 0.015 | 0.015 | 0.019 |
| 18.75 | 0.005 | 0.010 | 0.015 | 0.016 | 0.020 | 0.019 |
| 19.25 | 0.034 | 0.010 | 0.020 | 0.023 | 0.025 | 0.023 |
| 19.75 | 0.034 | 0.026 | 0.025 | 0.024 | 0.024 | 0.023 |
| 20.25 | 0.024 | 0.035 | 0.018 | 0.017 | 0.020 | 0.018 |
| 20.75 | 0.024 | 0.018 | 0.014 | 0.018 | 0.023 | 0.020 |
| 21.25 | 0.045 | 0.020 | 0.024 | 0.033 | 0.038 | 0.032 |
| 21.75 | 0.043 | 0.045 | 0.049 | 0.053 | 0.058 | 0.046 |
| 22.25 | 0.050 | 0.071 | 0.064 | 0.067 | 0.067 | 0.055 |
| 22.75 | 0.063 | 0.074 | 0.060 | 0.059 | 0.051 | 0.044 |
| 23.25 | 0.046 | 0.040 | 0.033 | 0.028 | 0.023 | 0.020 |
| 23.75 | 0.009 | 0.010 | 0.011 | 0.008 | 0.008 | 0.008 |
| 24.25 | 0.005 | 0.003 | 0.004 | 0.003 | 0.003 | 0.004 |
| 24.75 | 0.004 | 0.002 | 0.002 | 0.002 | 0.002 | 0.002 |
| 25.25 | 0.001 | 0.001 | 0.001 | 0.001 | 0.001 | 0.001 |
| 25.75 | 0.000 | 0.001 | 0.001 | 0.001 | 0.001 | 0.001 |
| 26.25 | 0.000 | 0.000 | 0.000 | 0.000 | 0.000 | 0.001 |

The spectrum of Y in 1/THz, smoothed by a Gaussian of σ = 0.30 THz, up to 36.2 THz and without the empty rows:

| THz | Harmonic | 300 K | 450 K | 625 K | 800 K | 950 K |
| --- | --- | --- | --- | --- | --- | --- |
| 0.25 | 0.024 | 0.024 | 0.026 | 0.032 | 0.046 | 0.045 |
| 0.75 | 0.030 | 0.043 | 0.047 | 0.043 | 0.050 | 0.051 |
| 1.25 | 0.049 | 0.055 | 0.051 | 0.053 | 0.054 | 0.066 |
| 1.75 | 0.059 | 0.063 | 0.058 | 0.069 | 0.064 | 0.087 |
| 2.25 | 0.061 | 0.061 | 0.069 | 0.077 | 0.078 | 0.094 |
| 2.75 | 0.064 | 0.067 | 0.078 | 0.085 | 0.089 | 0.098 |
| 3.25 | 0.087 | 0.093 | 0.097 | 0.104 | 0.105 | 0.118 |
| 3.75 | 0.106 | 0.099 | 0.109 | 0.115 | 0.122 | 0.133 |
| 4.25 | 0.115 | 0.095 | 0.116 | 0.123 | 0.142 | 0.142 |
| 4.75 | 0.145 | 0.127 | 0.135 | 0.152 | 0.164 | 0.156 |
| 5.25 | 0.187 | 0.187 | 0.175 | 0.185 | 0.171 | 0.160 |
| 5.75 | 0.205 | 0.215 | 0.184 | 0.163 | 0.133 | 0.131 |
| 6.25 | 0.155 | 0.159 | 0.149 | 0.125 | 0.116 | 0.115 |
| 6.75 | 0.129 | 0.137 | 0.135 | 0.125 | 0.118 | 0.104 |
| 7.25 | 0.154 | 0.138 | 0.135 | 0.122 | 0.108 | 0.088 |
| 7.75 | 0.096 | 0.082 | 0.091 | 0.082 | 0.080 | 0.063 |
| 8.25 | 0.049 | 0.046 | 0.052 | 0.051 | 0.050 | 0.044 |
| 8.75 | 0.055 | 0.042 | 0.036 | 0.039 | 0.035 | 0.035 |
| 9.25 | 0.046 | 0.036 | 0.034 | 0.032 | 0.028 | 0.029 |
| 9.75 | 0.018 | 0.030 | 0.033 | 0.026 | 0.026 | 0.023 |
| 10.25 | 0.015 | 0.021 | 0.022 | 0.021 | 0.023 | 0.020 |
| 10.75 | 0.016 | 0.019 | 0.016 | 0.018 | 0.019 | 0.018 |
| 11.25 | 0.011 | 0.019 | 0.015 | 0.017 | 0.017 | 0.017 |
| 11.75 | 0.014 | 0.021 | 0.018 | 0.018 | 0.017 | 0.016 |
| 12.25 | 0.020 | 0.020 | 0.020 | 0.018 | 0.017 | 0.016 |
| 12.75 | 0.013 | 0.017 | 0.015 | 0.014 | 0.014 | 0.014 |
| 13.25 | 0.009 | 0.011 | 0.009 | 0.010 | 0.010 | 0.012 |
| 13.75 | 0.007 | 0.006 | 0.006 | 0.007 | 0.008 | 0.010 |
| 14.25 | 0.004 | 0.006 | 0.006 | 0.007 | 0.008 | 0.009 |
| 14.75 | 0.007 | 0.009 | 0.009 | 0.009 | 0.010 | 0.011 |
| 15.25 | 0.012 | 0.011 | 0.011 | 0.010 | 0.011 | 0.010 |
| 15.75 | 0.010 | 0.009 | 0.008 | 0.008 | 0.008 | 0.007 |
| 16.25 | 0.004 | 0.004 | 0.004 | 0.004 | 0.004 | 0.005 |
| 16.75 | 0.001 | 0.002 | 0.002 | 0.002 | 0.003 | 0.003 |
| 17.25 | 0.000 | 0.001 | 0.001 | 0.002 | 0.002 | 0.003 |
| 17.75 | 0.000 | 0.001 | 0.001 | 0.001 | 0.002 | 0.002 |
| 18.25 | 0.000 | 0.001 | 0.001 | 0.001 | 0.002 | 0.002 |
| 18.75 | 0.000 | 0.001 | 0.001 | 0.001 | 0.002 | 0.002 |
| 19.25 | 0.000 | 0.001 | 0.001 | 0.002 | 0.002 | 0.002 |
| 19.75 | 0.000 | 0.001 | 0.002 | 0.002 | 0.003 | 0.003 |
| 20.25 | 0.001 | 0.002 | 0.003 | 0.003 | 0.003 | 0.002 |
| 20.75 | 0.002 | 0.003 | 0.003 | 0.002 | 0.002 | 0.002 |
| 21.25 | 0.002 | 0.002 | 0.002 | 0.002 | 0.002 | 0.002 |
| 21.75 | 0.001 | 0.001 | 0.001 | 0.001 | 0.001 | 0.001 |
| 22.25 | 0.001 | 0.001 | 0.001 | 0.001 | 0.001 | 0.001 |
| 22.75 | 0.001 | 0.001 | 0.001 | 0.001 | 0.001 | 0.001 |
| 23.25 | 0.001 | 0.001 | 0.001 | 0.001 | 0.001 | 0.001 |
| 23.75 | 0.001 | 0.000 | 0.000 | 0.000 | 0.001 | 0.001 |
| 24.25 | 0.001 | 0.000 | 0.000 | 0.000 | 0.001 | 0.001 |
| 24.75 | 0.001 | 0.000 | 0.001 | 0.000 | 0.000 | 0.001 |

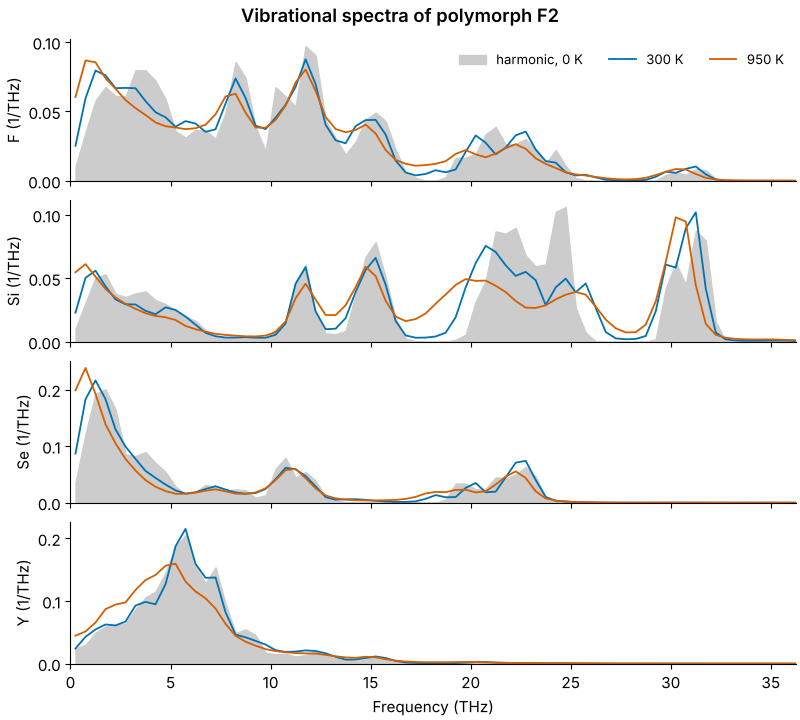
Each element's vibrational spectrum in polymorph F2, from its velocities at 300 and 950 K, over the harmonic spectrum of the same box at 0 K (grey). Each curve has an area of 1.

Each element's mean frequency is the first moment of its spectrum before smoothing, from 0.2 THz to a quarter above the highest harmonic mode. Broad tails count in it, so it can rise while the peaks fall. The table has it in THz, with the error from the scatter between parts of the run, and its change from the harmonic one.

| Element | Harmonic | 300 K | 450 K | 625 K | 800 K | 950 K |
| --- | --- | --- | --- | --- | --- | --- |
| F | 10.33 | 10.21 ± 0.01 (−1.1%) | 10.10 ± 0.12 (−2.2%) | 10.11 ± 0.08 (−2.1%) | 10.17 ± 0.09 (−1.5%) | 9.91 ± 0.07 (−4.0%) |
| Si | 17.83 | 18.19 ± 0.24 (+2.0%) | 17.48 ± 0.11 (−1.9%) | 17.29 ± 0.04 (−3.0%) | 17.47 ± 0.16 (−2.0%) | 17.72 ± 0.19 (−0.6%) |
| Se | 7.85 | 7.72 ± 0.17 (−1.6%) | 7.60 ± 0.12 (−3.1%) | 7.85 ± 0.19 (+0.1%) | 7.87 ± 0.19 (+0.4%) | 7.42 ± 0.23 (−5.4%) |
| Y | 5.89 | 6.01 ± 0.05 (+2.1%) | 5.92 ± 0.06 (+0.6%) | 5.82 ± 0.06 (−1.2%) | 5.78 ± 0.04 (−1.9%) | 5.60 ± 0.08 (−4.9%) |

